# Simulated properties of KRb3Ca6Au2F18, polymorph F1 (part 1 of 3)

The nominal charges in KRb3Ca6Au2F18 are K +1, Rb +1, Ca +2, Au +1 and F -1. A structure search gave the polymorphs and their orderings their names. “The learned potential” is the interatomic potential of that search. PET-MAD and PET-OMat are open learned potentials, and are named wherever they're used. Our DFT code, like VASP, is a plane-wave DFT code. These logs supplement a report on the compound, whose other calculations supply the inputs that aren't derived here.

F1-1, one ordering of polymorph F1, as relaxed in r²SCAN+rVV10 with no U, in fractional coordinates:
P21; a 3.534, b 22.392, c 12.176, α 90.0, β 91.4, γ 90.0
K 2a 0.617 0.606 0.746
Rb 2a 0.495 0.945 0.761
Rb 2a 0.480 0.860 0.017
Rb 2a 0.482 0.615 0.245
Ca 2a 0.454 0.701 0.001
Ca 2a 0.987 0.773 0.755
Ca 2a 0.976 0.778 0.283
Ca 2a 0.483 0.857 0.518
Ca 2a 0.020 0.523 0.491
Ca 2a 0.496 0.690 0.507
Au 2a 0.091 0.528 0.978
Au 2a 0.944 0.949 0.244
F 2a 0.001 0.530 0.313
F 2a 0.104 0.529 0.679
F 2a 0.987 0.683 0.379
F 2a 0.990 0.870 0.634
F 2a 0.489 0.830 0.810
F 2a 0.008 0.674 0.619
F 2a 0.480 0.961 0.515
F 2a 0.995 0.866 0.182
F 2a 0.487 0.709 0.816
F 2a 0.955 0.660 0.094
F 2a 0.484 0.773 0.398
F 2a 0.969 0.764 0.962
F 2a 0.469 0.756 0.171
F 2a 0.990 0.950 0.944
F 2a 0.175 0.607 0.908
F 2a 0.492 0.771 0.617
F 2a 0.520 0.588 0.498
F 2a 0.976 0.861 0.403
K has 6 F at 2.51–2.76 Å; Rb has 7 or 8 F at 2.61–3.14 Å; Ca has 6 to 8 F at 2.18–2.63 Å; Au has 2 F at 2.00–2.02 Å.
By those neighbours, the K polyhedra share edges with one another and form chains; the Rb polyhedra share corners, edges and faces with one another and form chains; the Ca polyhedra share corners, edges and faces with one another and form a three-dimensional network; no two Au share an anion. All the bonds between cations and anions together form a three-dimensional network.

F1-10, an ordering of polymorph F1, as relaxed in r²SCAN+rVV10 with no U, in fractional coordinates:
P1; a 3.536, b 12.183, c 22.401, α 89.8, β 89.9, γ 88.5
K 0.735 0.016 0.941
K 0.865 0.024 0.607
Rb 0.718 0.755 0.863
Rb 0.726 0.527 0.614
Rb 0.750 0.531 0.445
Rb 0.766 0.789 0.363
Rb 0.762 0.015 0.112
Rb 0.591 0.528 0.101
Ca 0.696 0.769 0.703
Ca 0.230 0.014 0.775
Ca 0.218 0.487 0.777
Ca 0.726 0.251 0.856
Ca 0.265 0.279 0.523
Ca 0.742 0.263 0.689
Ca 0.796 0.778 0.205
Ca 0.269 0.054 0.279
Ca 0.263 0.528 0.274
Ca 0.762 0.290 0.356
Ca 0.222 0.253 0.021
Ca 0.744 0.276 0.189
Au 0.339 0.792 0.529
Au 0.170 0.520 0.945
Au 0.302 0.016 0.451
Au 0.126 0.772 0.027
F 0.246 0.458 0.530
F 0.352 0.092 0.530
F 0.231 0.392 0.683
F 0.232 0.134 0.870
F 0.732 0.961 0.833
F 0.254 0.152 0.673
F 0.721 0.249 0.959
F 0.234 0.588 0.864
F 0.730 0.953 0.711
F 0.198 0.676 0.662
F 0.727 0.371 0.772
F 0.211 0.808 0.766
F 0.710 0.598 0.756
F 0.228 0.844 0.949
F 0.426 0.862 0.609
F 0.737 0.152 0.770
F 0.764 0.273 0.587
F 0.218 0.366 0.859
F 0.107 0.439 0.023
F 0.241 0.074 0.023
F 0.232 0.385 0.171
F 0.270 0.175 0.360
F 0.250 0.955 0.368
F 0.256 0.147 0.183
F 0.765 0.287 0.460
F 0.760 0.582 0.331
F 0.778 0.942 0.261
F 0.294 0.874 0.167
F 0.751 0.389 0.269
F 0.282 0.734 0.266
F 0.774 0.591 0.210
F 0.256 0.714 0.452
F 0.018 0.705 0.106
F 0.760 0.170 0.273
F 0.722 0.257 0.086
F 0.256 0.406 0.369
K has 7 or 8 F at 2.52–3.02 Å (uncounted ones from 3.08); Rb has 6 to 8 F at 2.60–3.15 Å (uncounted ones from 3.23); Ca has 6 to 8 F at 2.18–2.59 Å; Au has 2 F at 1.99–2.02 Å.
By those neighbours, the K polyhedra share faces with one another and form chains; the Rb polyhedra share corners, edges and faces with one another and form chains; the Ca polyhedra share corners, edges and faces with one another and form a three-dimensional network; no two Au share an anion. All the bonds between cations and anions together form a three-dimensional network.

A calculation below may use another cell or other axes, or relax the structure again.

## Charges and bonding of KRb3Ca6Au2F18 in polymorph F1

Values are weighted means over 2 orderings of this polymorph, ordering F1-1 (P21) (82%) and ordering F1-10 (P1) (13%), which together stand for 96% of its weight at 300 K. Each one's share includes the orderings that it stands for, which have no DFT of their own.

Bader's analysis divides space at the surfaces across which the electron density has no gradient, so that each nucleus has a basin. The basins were found in the density of all electrons, rebuilt from the projector-augmented waves, with the weights of Yu and Trinkle in critic2. The smooth valence density was then added up in them, since a grid can't resolve the cusps at the nuclei.

### Ordering F1-1 (P21)

The cell has 60 atoms, and these vectors in Å, which fix the axes x, y and z and all fractional coordinates: a₁ = (-3.5336, 0.0000, 0.0026); a₂ = (0.2879, 0.0000, -12.1730); a₃ = (0.0000, -22.3917, 0.0000). The density is that of r²SCAN+rVV10 in VASP at 600 eV, on a 5×2×1 mesh of k-points, and is tabulated on a grid of 54×180×320 points.

```
       N       E                     dE             d eps       ncg     rms          rms(c)
DAV:   1    -0.755690406919E+03   -0.75569E+03   -0.13542E+01  5648   0.169E+01    0.352E+01
DAV:   2    -0.755604649980E+03    0.85757E-01   -0.15727E+00  6568   0.760E+00    0.261E+01
DAV:   3    -0.755628995262E+03   -0.24345E-01   -0.91234E-01  7120   0.431E+00    0.128E+01
DAV:   4    -0.755573125555E+03    0.55870E-01   -0.38603E-01  7072   0.305E+00    0.630E+00
DAV:   5    -0.755574385260E+03   -0.12597E-02   -0.41966E-02  7016   0.988E-01    0.674E-01
DAV:   6    -0.755574787659E+03   -0.40240E-03   -0.10491E-02  7536   0.434E-01    0.265E+00
DAV:   7    -0.755574812550E+03   -0.24891E-04   -0.28193E-03  7464   0.234E-01    0.226E+00
DAV:   8    -0.755574298498E+03    0.51405E-03   -0.16327E-03  7360   0.254E-01    0.190E-01
DAV:   9    -0.755574238592E+03    0.59906E-04   -0.88802E-04  7504   0.122E-01    0.519E-01
DAV:  10    -0.755574220530E+03    0.18061E-04   -0.20902E-04  5496   0.793E-02    0.157E-01
DAV:  11    -0.755574170579E+03    0.49952E-04   -0.10570E-04  4344   0.565E-02    0.397E-02
DAV:  12    -0.755574144130E+03    0.26448E-04   -0.62231E-05  3744   0.432E-02    0.930E-02
DAV:  13    -0.755574130021E+03    0.14109E-04   -0.47368E-05  3360   0.379E-02
   1 F= -.75557413E+03 E0= -.75557413E+03  d E =-.243864E-17
```

This is critic2's table, with the atoms in order of atomic number. Volumes are in bohr³, each of 0.14818 Å³. The last column has the valence electrons in each basin, and the columns cp, ncp and mult, which label the sites, aren't used. Nor are Pop and Lap, the sums of the whole density and its Laplacian, which the cusps spoil.

```
* Integrated atomic properties
# Integrable properties 1 to 4
# Id   cp   ncp   Name  Z   mult     Volume            Pop             Lap          electrons
  1    1    1      F    9   --   1.08246308E+02  9.79884769E+00 -9.59265680E-01  7.85307320E+00
  2    2    2      F    9   --   9.58655374E+01  9.68162773E+00 -7.20903114E-01  7.71384560E+00
  3    3    3      F    9   --   1.02654834E+02  9.81719574E+00  2.15754344E-02  7.85360741E+00
  4    4    4      F    9   --   9.99860416E+01  9.79220430E+00  5.13065966E-02  7.84928814E+00
  5    5    5      F    9   --   9.89346575E+01  9.79666865E+00 -7.51896716E-01  7.84555239E+00
  6    6    6      F    9   --   1.02716352E+02  9.77798057E+00  5.77332399E-02  7.84461875E+00
  7    7    7      F    9   --   1.06965105E+02  9.80112153E+00  1.84852498E-02  7.84313804E+00
  8    8    8      F    9   --   9.40224895E+01  9.75655887E+00 -2.47871164E-01  7.70992888E+00
  9    9    9      F    9   --   9.70685614E+01  9.87655707E+00 -1.06261263E-01  7.84134132E+00
  10   10   10     F    9   --   1.04805424E+02  9.81044123E+00 -5.90272978E-02  7.85057662E+00
  11   11   11     F    9   --   9.00572873E+01  9.78539478E+00  7.60718739E-02  7.83672484E+00
  12   12   12     F    9   --   9.87237269E+01  9.82502392E+00  1.75661138E-01  7.84658632E+00
  13   13   13     F    9   --   1.04872616E+02  9.86776941E+00 -1.18131158E-01  7.84533509E+00
  14   14   14     F    9   --   1.00265763E+02  9.73623346E+00  3.94576449E-02  7.70169881E+00
  15   15   15     F    9   --   9.83188592E+01  9.61540915E+00 -2.06377639E-01  7.69563386E+00
  16   16   16     F    9   --   9.38912696E+01  9.82409771E+00  1.08127653E-02  7.84040940E+00
  17   17   17     F    9   --   1.04151246E+02  9.93980130E+00 -2.74295022E-01  7.84405442E+00
  18   18   18     F    9   --   1.00250755E+02  9.74931150E+00  5.51669996E-02  7.83381243E+00
  19   19   2      F    9   --   9.58655374E+01  9.68162773E+00 -7.20903114E-01  7.71384560E+00
  20   20   1      F    9   --   1.08246308E+02  9.79884769E+00 -9.59265681E-01  7.85307320E+00
  21   21   6      F    9   --   1.02716352E+02  9.77798057E+00  5.77332400E-02  7.84461875E+00
  22   22   18     F    9   --   1.00250755E+02  9.74931150E+00  5.51669996E-02  7.83381243E+00
  23   23   8      F    9   --   9.40224895E+01  9.75655887E+00 -2.47871164E-01  7.70992888E+00
  24   24   3      F    9   --   1.02654834E+02  9.81719574E+00  2.15754344E-02  7.85360741E+00
  25   25   7      F    9   --   1.06965105E+02  9.80112153E+00  1.84852496E-02  7.84313804E+00
  26   26   5      F    9   --   9.89346575E+01  9.79666865E+00 -7.51896716E-01  7.84555239E+00
  27   27   13     F    9   --   1.04872616E+02  9.86776941E+00 -1.18131158E-01  7.84533509E+00
  28   28   10     F    9   --   1.04805424E+02  9.81044123E+00 -5.90272978E-02  7.85057662E+00
  29   29   16     F    9   --   9.38912696E+01  9.82409771E+00  1.08127653E-02  7.84040940E+00
  30   30   12     F    9   --   9.87237269E+01  9.82502392E+00  1.75661138E-01  7.84658632E+00
  31   31   9      F    9   --   9.70685614E+01  9.87655707E+00 -1.06261263E-01  7.84134132E+00
  32   32   14     F    9   --   1.00265763E+02  9.73623346E+00  3.94576449E-02  7.70169881E+00
  33   33   15     F    9   --   9.83188592E+01  9.61540915E+00 -2.06377639E-01  7.69563386E+00
  34   34   11     F    9   --   9.00572873E+01  9.78539478E+00  7.60718739E-02  7.83672484E+00
  35   35   17     F    9   --   1.04151246E+02  9.93980130E+00 -2.74295022E-01  7.84405442E+00
  36   36   4      F    9   --   9.99860416E+01  9.79220430E+00  5.13065965E-02  7.84928814E+00
  37   37   19     K    19  --   1.19225700E+02  1.79698626E+01 -7.94633298E-03  8.11711580E+00
  38   38   19     K    19  --   1.19225700E+02  1.79698626E+01 -7.94633312E-03  8.11711580E+00
  39   39   20     Ca   20  --   8.04037279E+01  1.77124271E+01  1.15541448E-02  8.32406756E+00
  40   40   21     Ca   20  --   7.87897409E+01  1.81319139E+01 -5.87093724E-02  8.30608939E+00
  41   41   22     Ca   20  --   7.92101746E+01  1.93054571E+01 -1.90328976E-01  8.31940345E+00
  42   42   23     Ca   20  --   7.63017745E+01  1.84199295E+01  2.48804333E-02  8.33171860E+00
  43   43   24     Ca   20  --   8.01461081E+01  1.76063082E+01  6.99524536E-01  8.32923683E+00
  44   44   25     Ca   20  --   7.64931149E+01  1.83132525E+01 -6.32183120E-02  8.33573047E+00
  45   45   20     Ca   20  --   8.04037279E+01  1.77124271E+01  1.15541445E-02  8.32406756E+00
  46   46   22     Ca   20  --   7.92101746E+01  1.93054571E+01 -1.90328976E-01  8.31940345E+00
  47   47   21     Ca   20  --   7.87897409E+01  1.81319139E+01 -5.87093724E-02  8.30608939E+00
  48   48   23     Ca   20  --   7.63017745E+01  1.84199295E+01  2.48804333E-02  8.33171860E+00
  49   49   24     Ca   20  --   8.01461081E+01  1.76063082E+01  6.99524536E-01  8.32923683E+00
  50   50   25     Ca   20  --   7.64931149E+01  1.83132525E+01 -6.32183120E-02  8.33573047E+00
  51   51   26     Rb   37  --   1.56264361E+02  3.49610708E+01 -1.87351557E-01  8.11094544E+00
  52   52   27     Rb   37  --   1.51936505E+02  4.30868063E+01  1.03149141E+00  8.10717208E+00
  53   53   28     Rb   37  --   1.61546294E+02  3.60218112E+01  4.42262881E-01  8.11583226E+00
  54   54   26     Rb   37  --   1.56264361E+02  3.49610708E+01 -1.87351557E-01  8.11094544E+00
  55   55   27     Rb   37  --   1.51936505E+02  4.30868063E+01  1.03149141E+00  8.10717208E+00
  56   56   28     Rb   37  --   1.61546294E+02  3.60218112E+01  4.42262881E-01  8.11583226E+00
  57   57   29     Au   79  --   2.01295969E+02  9.09642564E+01  5.62578543E-01  1.85019539E+01
  58   58   30     Au   79  --   1.86446234E+02  8.58471032E+01  6.73020715E-01  1.84515049E+01
  59   59   30     Au   79  --   1.86446234E+02  8.58471032E+01  6.73020715E-01  1.84515049E+01
  60   60   29     Au   79  --   2.01295969E+02  9.09642564E+01  5.62578544E-01  1.85019539E+01
------------------------------------------------------------------------------------------------
  Sum                            6.49971308E+03  1.18918489E+03  1.32219791E-11  5.19999992E+02
```

critic2 took 8.4 s, reading the grids included, with 16 threads (Intel(R) Xeon(R) Processor @ 2.80GHz).

The basins hold 520.000 of the cell's 520 valence electrons, and fill 963.16 of its 963.16 Å³. An atom's charge is the valence count that the calculation gives it, less the electrons N in its basin. Its radius is that of a sphere of the basin's volume.

| Site | Atoms | Fractional position | Valence | N | Charge (e) | Volume (Å³) | Radius (Å) |
| --- | --- | --- | --- | --- | --- | --- | --- |
| K | 2 | 0.383 0.254 0.894 | 9 | 8.117 | +0.883 | 17.67 | 1.62 |
| Rb1 | 2 | 0.505 0.239 0.555 | 9 | 8.111 | +0.889 | 23.16 | 1.77 |
| Rb2 | 2 | 0.520 0.983 0.640 | 9 | 8.107 | +0.893 | 22.51 | 1.75 |
| Rb3 | 2 | 0.518 0.755 0.885 | 9 | 8.116 | +0.884 | 23.94 | 1.79 |
| Ca1 | 2 | 0.546 0.999 0.799 | 10 | 8.324 | +1.676 | 11.91 | 1.42 |
| Ca2 | 2 | 0.013 0.245 0.727 | 10 | 8.306 | +1.694 | 11.68 | 1.41 |
| Ca3 | 2 | 0.024 0.717 0.722 | 10 | 8.319 | +1.681 | 11.74 | 1.41 |
| Ca4 | 2 | 0.517 0.482 0.643 | 10 | 8.332 | +1.668 | 11.31 | 1.39 |
| Ca5 | 2 | 0.980 0.509 0.977 | 10 | 8.329 | +1.671 | 11.88 | 1.42 |
| Ca6 | 2 | 0.504 0.493 0.810 | 10 | 8.336 | +1.664 | 11.34 | 1.39 |
| Au1 | 2 | 0.909 0.022 0.972 | 19 | 18.502 | +0.498 | 29.83 | 1.92 |
| Au2 | 2 | 0.056 0.756 0.551 | 19 | 18.451 | +0.549 | 27.63 | 1.88 |
| F1 | 2 | 0.999 0.687 0.970 | 7 | 7.853 | -0.853 | 16.04 | 1.56 |
| F2 | 2 | 0.896 0.321 0.971 | 7 | 7.714 | -0.714 | 14.21 | 1.50 |
| F3 | 2 | 0.013 0.621 0.817 | 7 | 7.854 | -0.854 | 15.21 | 1.54 |
| F4 | 2 | 0.010 0.366 0.630 | 7 | 7.849 | -0.849 | 14.82 | 1.52 |
| F5 | 2 | 0.511 0.190 0.670 | 7 | 7.846 | -0.846 | 14.66 | 1.52 |
| F6 | 2 | 0.992 0.381 0.826 | 7 | 7.845 | -0.845 | 15.22 | 1.54 |
| F7 | 2 | 0.520 0.485 0.539 | 7 | 7.843 | -0.843 | 15.85 | 1.56 |
| F8 | 2 | 0.005 0.818 0.634 | 7 | 7.710 | -0.710 | 13.93 | 1.49 |
| F9 | 2 | 0.513 0.184 0.791 | 7 | 7.841 | -0.841 | 14.38 | 1.51 |
| F10 | 2 | 0.045 0.906 0.840 | 7 | 7.851 | -0.851 | 15.53 | 1.55 |
| F11 | 2 | 0.516 0.602 0.727 | 7 | 7.837 | -0.837 | 13.35 | 1.47 |
| F12 | 2 | 0.031 0.038 0.736 | 7 | 7.847 | -0.847 | 14.63 | 1.52 |
| F13 | 2 | 0.531 0.829 0.744 | 7 | 7.845 | -0.845 | 15.54 | 1.55 |
| F14 | 2 | 0.010 0.056 0.550 | 7 | 7.702 | -0.702 | 14.86 | 1.53 |
| F15 | 2 | 0.825 0.092 0.893 | 7 | 7.696 | -0.696 | 14.57 | 1.52 |
| F16 | 2 | 0.508 0.383 0.729 | 7 | 7.840 | -0.840 | 13.91 | 1.49 |
| F17 | 2 | 0.480 0.502 0.912 | 7 | 7.844 | -0.844 | 15.43 | 1.54 |
| F18 | 2 | 0.024 0.597 0.639 | 7 | 7.834 | -0.834 | 14.86 | 1.52 |

For an error bar the charges were found again in r²SCAN with lighter settings: 500 eV, a 3×1×1 mesh, a grid of 48×144×270 points and no rVV10.

```
* Integrated atomic properties
# Integrable properties 1 to 4
# Id   cp   ncp   Name  Z   mult     Volume            Pop             Lap          electrons
  1    1    1      F    9   --   1.07745293E+02  1.04737550E+01 -4.25489482E-01  7.85144150E+00
  2    2    2      F    9   --   9.52119926E+01  9.85430407E+00 -5.21902358E-01  7.71159333E+00
  3    3    3      F    9   --   1.02693372E+02  9.69321765E+00 -1.78357095E-02  7.85306403E+00
  4    4    4      F    9   --   1.00061563E+02  9.81581548E+00 -2.98647275E-02  7.84966944E+00
  5    5    5      F    9   --   9.85734708E+01  9.75707849E+00 -2.16720427E-01  7.84531641E+00
  6    6    6      F    9   --   1.02762969E+02  9.90873738E+00  1.13027689E-01  7.84560820E+00
  7    7    7      F    9   --   1.06994047E+02  9.89679568E+00  1.75034502E-01  7.84414984E+00
  8    8    8      F    9   --   9.34877083E+01  9.71993889E+00 -2.62947292E-01  7.70784465E+00
  9    9    9      F    9   --   9.66902771E+01  9.67445862E+00 -3.93231943E-01  7.84104003E+00
  10   10   10     F    9   --   1.04551806E+02  9.73456337E+00 -4.22680447E-02  7.85010582E+00
  11   11   11     F    9   --   8.99804012E+01  9.78917704E+00 -2.72153771E-02  7.83684930E+00
  12   12   12     F    9   --   9.86474923E+01  9.73326398E+00  1.45914424E-01  7.84628619E+00
  13   13   13     F    9   --   1.04516435E+02  9.80737013E+00 -3.21910504E-01  7.84447494E+00
  14   14   14     F    9   --   9.98756979E+01  9.61700696E+00  4.95118871E-02  7.69944890E+00
  15   15   15     F    9   --   9.80183954E+01  9.70125921E+00 -4.40114435E-02  7.69373680E+00
  16   16   16     F    9   --   9.33814329E+01  9.85549216E+00 -3.02518481E-02  7.83930840E+00
  17   17   17     F    9   --   1.03980367E+02  9.84921926E+00  2.02848052E-01  7.84447428E+00
  18   18   18     F    9   --   9.99120825E+01  9.85680981E+00  1.12699941E-02  7.83277721E+00
  19   19   2      F    9   --   9.52119926E+01  9.85430407E+00 -5.21902358E-01  7.71159333E+00
  20   20   1      F    9   --   1.07745293E+02  1.04737550E+01 -4.25489482E-01  7.85144150E+00
  21   21   6      F    9   --   1.02762969E+02  9.90873738E+00  1.13027689E-01  7.84560820E+00
  22   22   18     F    9   --   9.99120825E+01  9.85680981E+00  1.12699941E-02  7.83277721E+00
  23   23   8      F    9   --   9.34877083E+01  9.71993889E+00 -2.62947292E-01  7.70784465E+00
  24   24   3      F    9   --   1.02693372E+02  9.69321765E+00 -1.78357095E-02  7.85306403E+00
  25   25   7      F    9   --   1.06994047E+02  9.89679568E+00  1.75034502E-01  7.84414984E+00
  26   26   5      F    9   --   9.85734708E+01  9.75707849E+00 -2.16720427E-01  7.84531641E+00
  27   27   13     F    9   --   1.04516435E+02  9.80737013E+00 -3.21910504E-01  7.84447494E+00
  28   28   10     F    9   --   1.04551806E+02  9.73456337E+00 -4.22680447E-02  7.85010582E+00
  29   29   16     F    9   --   9.33814329E+01  9.85549216E+00 -3.02518481E-02  7.83930840E+00
  30   30   12     F    9   --   9.86474923E+01  9.73326398E+00  1.45914424E-01  7.84628619E+00
  31   31   9      F    9   --   9.66902771E+01  9.67445862E+00 -3.93231943E-01  7.84104003E+00
  32   32   14     F    9   --   9.98756979E+01  9.61700696E+00  4.95118871E-02  7.69944890E+00
  33   33   15     F    9   --   9.80183954E+01  9.70125921E+00 -4.40114435E-02  7.69373680E+00
  34   34   11     F    9   --   8.99804012E+01  9.78917704E+00 -2.72153772E-02  7.83684930E+00
  35   35   17     F    9   --   1.03980367E+02  9.84921926E+00  2.02848052E-01  7.84447428E+00
  36   36   4      F    9   --   1.00061563E+02  9.81581548E+00 -2.98647275E-02  7.84966944E+00
  37   37   19     K    19  --   1.19766842E+02  1.70097364E+01  1.02995412E-01  8.11895687E+00
  38   38   19     K    19  --   1.19766842E+02  1.70097364E+01  1.02995412E-01  8.11895687E+00
  39   39   20     Ca   20  --   8.07648688E+01  1.84432840E+01  3.17638006E-01  8.32461920E+00
  40   40   21     Ca   20  --   7.97029250E+01  1.74498097E+01 -6.17512315E-03  8.31032274E+00
  41   41   22     Ca   20  --   7.95352608E+01  1.88028048E+01  1.57781333E-01  8.31896225E+00
  42   42   23     Ca   20  --   7.66830191E+01  1.71824012E+01 -1.77847350E-02  8.33131780E+00
  43   43   24     Ca   20  --   8.04732812E+01  1.86460738E+01  9.66019735E-01  8.32767331E+00
  44   44   25     Ca   20  --   7.68422431E+01  1.85434840E+01  1.53928149E-01  8.33566325E+00
  45   45   20     Ca   20  --   8.07648688E+01  1.84432840E+01  3.17638006E-01  8.32461920E+00
  46   46   22     Ca   20  --   7.95352608E+01  1.88028048E+01  1.57781333E-01  8.31896225E+00
  47   47   21     Ca   20  --   7.97029250E+01  1.74498097E+01 -6.17512316E-03  8.31032274E+00
  48   48   23     Ca   20  --   7.66830191E+01  1.71824012E+01 -1.77847350E-02  8.33131780E+00
  49   49   24     Ca   20  --   8.04732812E+01  1.86460738E+01  9.66019735E-01  8.32767331E+00
  50   50   25     Ca   20  --   7.68422431E+01  1.85434840E+01  1.53928149E-01  8.33566325E+00
  51   51   26     Rb   37  --   1.56372597E+02  3.45229588E+01  5.04307657E-01  8.11248405E+00
  52   52   27     Rb   37  --   1.52442807E+02  3.45987298E+01 -2.07070873E-02  8.10966782E+00
  53   53   28     Rb   37  --   1.61870065E+02  3.57505077E+01  4.34621415E-04  8.11684280E+00
  54   54   26     Rb   37  --   1.56372597E+02  3.45229588E+01  5.04307657E-01  8.11248405E+00
  55   55   27     Rb   37  --   1.52442807E+02  3.45987298E+01 -2.07070873E-02  8.10966782E+00
  56   56   28     Rb   37  --   1.61870065E+02  3.57505077E+01  4.34621443E-04  8.11684280E+00
  57   57   29     Au   79  --   2.01667866E+02  7.17666680E+01 -3.08764547E-01  1.85035274E+01
  58   58   30     Au   79  --   1.86535805E+02  7.49130726E+01 -2.18187767E-01  1.84524135E+01
  59   59   30     Au   79  --   1.86535805E+02  7.49130726E+01 -2.18187767E-01  1.84524135E+01
  60   60   29     Au   79  --   2.01667866E+02  7.17666680E+01 -3.08764547E-01  1.85035274E+01
  61    --   --    ??   --  --   1.14156447E-01  3.58542374E-04  4.55695413E-03  3.58170412E-04
  62    --   --    ??   --  --   1.14156447E-01  3.58542374E-04  4.55695413E-03  3.58170412E-04
------------------------------------------------------------------------------------------------
  Sum                            6.49971308E+03  1.10873630E+03  3.65131710E-12  5.19999997E+02
```

critic2 took 5.5 s, reading the grids included, with 16 threads (AMD EPYC).

Then they were found with those settings in the hybrid HSE06.

```
       N       E                     dE             d eps       ncg     rms          rms(c)
DAV:   1    -0.435687038861E+03   -0.43569E+03   -0.67068E+00  1552   0.135E+01    0.138E+01
DAV:   2    -0.435795588148E+03   -0.10855E+00   -0.70658E-01  1992   0.415E+00    0.125E+01
DAV:   3    -0.435795479350E+03    0.10880E-03   -0.72250E-02  1872   0.106E+00    0.100E+01
DAV:   4    -0.435790722254E+03    0.47571E-02   -0.23194E-02  1240   0.490E-01    0.761E+00
DAV:   5    -0.435789057903E+03    0.16644E-02   -0.10694E-02   824   0.377E-01    0.592E+00
DAV:   6    -0.435788515330E+03    0.54257E-03   -0.77780E-03   880   0.378E-01    0.452E+00
DAV:   7    -0.435788323706E+03    0.19162E-03   -0.38474E-03   776   0.336E-01    0.345E+00
DAV:   8    -0.435788209095E+03    0.11461E-03   -0.22474E-03   696   0.298E-01    0.263E+00
DAV:   9    -0.435788133087E+03    0.76008E-04   -0.12907E-03   600   0.275E-01    0.197E+00
DAV:  10    -0.435788116129E+03    0.16958E-04   -0.10897E-03   592   0.240E-01    0.149E+00
DAV:  11    -0.435788131131E+03   -0.15002E-04   -0.90015E-04   624   0.227E-01    0.111E+00
DAV:  12    -0.435788152146E+03   -0.21015E-04   -0.67238E-04   592   0.193E-01    0.830E-01
DAV:  13    -0.435788174161E+03   -0.22015E-04   -0.52183E-04   592   0.185E-01    0.616E-01
DAV:  14    -0.435788197395E+03   -0.23234E-04   -0.44367E-04   592   0.156E-01
   1 F= -.43578820E+03 E0= -.43578820E+03  d E =-.385102E-35
```

```
* Integrated atomic properties
# Integrable properties 1 to 4
# Id   cp   ncp   Name  Z   mult     Volume            Pop             Lap          electrons
  1    1    1      F    9   --   1.07885086E+02  1.04825159E+01 -3.60991490E-01  7.86065714E+00
  2    2    2      F    9   --   9.56581192E+01  9.86798022E+00 -5.49903519E-01  7.72597871E+00
  3    3    3      F    9   --   1.02827909E+02  9.70163779E+00 -1.69415751E-02  7.86155458E+00
  4    4    4      F    9   --   1.00160125E+02  9.82496020E+00 -2.97360054E-02  7.85777386E+00
  5    5    5      F    9   --   9.86493200E+01  9.76670717E+00 -2.01327370E-01  7.85317167E+00
  6    6    6      F    9   --   1.02859141E+02  9.91817693E+00  1.16935744E-01  7.85402865E+00
  7    7    7      F    9   --   1.07313806E+02  9.90607739E+00  1.82941972E-01  7.85393384E+00
  8    8    8      F    9   --   9.39523576E+01  9.73452560E+00 -2.48691633E-01  7.72290094E+00
  9    9    9      F    9   --   9.67581977E+01  9.68430030E+00 -3.97761085E-01  7.84923741E+00
  10   10   10     F    9   --   1.04739661E+02  9.74416755E+00 -3.18673391E-02  7.85982621E+00
  11   11   11     F    9   --   9.01036592E+01  9.79842325E+00 -3.61737020E-02  7.84600623E+00
  12   12   12     F    9   --   9.87429784E+01  9.74276119E+00  1.40749428E-01  7.85440740E+00
  13   13   13     F    9   --   1.04641302E+02  9.81658159E+00 -3.11476296E-01  7.85359876E+00
  14   14   14     F    9   --   1.00373760E+02  9.63196458E+00  3.21817458E-02  7.71448975E+00
  15   15   15     F    9   --   9.84789351E+01  9.71619063E+00 -4.24133439E-02  7.70874279E+00
  16   16   16     F    9   --   9.35658005E+01  9.86516788E+00 -2.38587280E-02  7.84776462E+00
  17   17   17     F    9   --   1.04112175E+02  9.85795647E+00  1.95666490E-01  7.85331884E+00
  18   18   18     F    9   --   1.00266155E+02  9.86819217E+00 -1.80868240E-03  7.84471358E+00
  19   19   2      F    9   --   9.56581226E+01  9.86798016E+00 -5.49903700E-01  7.72597883E+00
  20   20   1      F    9   --   1.07885090E+02  1.04825159E+01 -3.60991447E-01  7.86065733E+00
  21   21   6      F    9   --   1.02859136E+02  9.91817702E+00  1.16935366E-01  7.85402872E+00
  22   22   18     F    9   --   1.00266157E+02  9.86819217E+00 -1.80793040E-03  7.84471352E+00
  23   23   8      F    9   --   9.39523563E+01  9.73452563E+00 -2.48691410E-01  7.72290078E+00
  24   24   3      F    9   --   1.02827912E+02  9.70163774E+00 -1.69413178E-02  7.86155466E+00
  25   25   7      F    9   --   1.07313805E+02  9.90607736E+00  1.82942119E-01  7.85393360E+00
  26   26   5      F    9   --   9.86493208E+01  9.76670726E+00 -2.01327293E-01  7.85317167E+00
  27   27   13     F    9   --   1.04641303E+02  9.81658156E+00 -3.11476334E-01  7.85359875E+00
  28   28   10     F    9   --   1.04739660E+02  9.74416753E+00 -3.18674572E-02  7.85982622E+00
  29   29   16     F    9   --   9.35657984E+01  9.86516791E+00 -2.38600749E-02  7.84776469E+00
  30   30   12     F    9   --   9.87429739E+01  9.74276115E+00  1.40749494E-01  7.85440732E+00
  31   31   9      F    9   --   9.67581965E+01  9.68430033E+00 -3.97761059E-01  7.84923750E+00
  32   32   14     F    9   --   1.00373751E+02  9.63196444E+00  3.21817135E-02  7.71448980E+00
  33   33   15     F    9   --   9.84789376E+01  9.71619083E+00 -4.24132441E-02  7.70874278E+00
  34   34   11     F    9   --   9.01036541E+01  9.79842331E+00 -3.61728029E-02  7.84600621E+00
  35   35   17     F    9   --   1.04112175E+02  9.85795658E+00  1.95666387E-01  7.85331919E+00
  36   36   4      F    9   --   1.00160123E+02  9.82496019E+00 -2.97361867E-02  7.85777368E+00
  37   37   19     K    19  --   1.19803014E+02  1.70037787E+01  1.04118470E-01  8.11303044E+00
  38   38   19     K    19  --   1.19803012E+02  1.70037787E+01  1.04118589E-01  8.11303054E+00
  39   39   20     Ca   20  --   8.04490894E+01  1.84240103E+01  3.19114391E-01  8.30521932E+00
  40   40   21     Ca   20  --   7.94010865E+01  1.74316896E+01 -1.11684245E-02  8.29134080E+00
  41   41   22     Ca   20  --   7.92036672E+01  1.87840874E+01  1.54139494E-01  8.30078672E+00
  42   42   23     Ca   20  --   7.63324693E+01  1.71635574E+01 -1.85769203E-02  8.31264668E+00
  43   43   24     Ca   20  --   8.01282337E+01  1.86268299E+01  9.61757088E-01  8.30909319E+00
  44   44   25     Ca   20  --   7.64990881E+01  1.85240661E+01  1.52408540E-01  8.31624550E+00
  45   45   20     Ca   20  --   8.04490948E+01  1.84240102E+01  3.19114462E-01  8.30521931E+00
  46   46   22     Ca   20  --   7.92036645E+01  1.87840874E+01  1.54139347E-01  8.30078653E+00
  47   47   21     Ca   20  --   7.94010875E+01  1.74316896E+01 -1.11684358E-02  8.29134081E+00
  48   48   23     Ca   20  --   7.63324677E+01  1.71635575E+01 -1.85769348E-02  8.31264661E+00
  49   49   24     Ca   20  --   8.01282387E+01  1.86268298E+01  9.61757389E-01  8.30909313E+00
  50   50   25     Ca   20  --   7.64990940E+01  1.85240663E+01  1.52408638E-01  8.31624560E+00
  51   51   26     Rb   37  --   1.56356271E+02  3.45169293E+01  4.76045582E-01  8.10572528E+00
  52   52   27     Rb   37  --   1.52520555E+02  3.45931857E+01  1.94675961E-03  8.10340176E+00
  53   53   28     Rb   37  --   1.62106394E+02  3.57439361E+01 -1.58324981E-02  8.11125051E+00
  54   54   26     Rb   37  --   1.56356283E+02  3.45169512E+01  4.76047933E-01  8.10572565E+00
  55   55   27     Rb   37  --   1.52520563E+02  3.45931886E+01  1.94704724E-03  8.10340197E+00
  56   56   28     Rb   37  --   1.62106401E+02  3.57439379E+01 -1.58300476E-02  8.11125068E+00
  57   57   29     Au   79  --   2.00517545E+02  7.17399646E+01 -3.13244213E-01  1.84793724E+01
  58   58   30     Au   79  --   1.85450623E+02  7.48875948E+01 -2.26235464E-01  1.84297804E+01
  59   59   30     Au   79  --   1.85450631E+02  7.48875945E+01 -2.26235913E-01  1.84297804E+01
  60   60   29     Au   79  --   2.00517541E+02  7.17399645E+01 -3.13244312E-01  1.84793724E+01
------------------------------------------------------------------------------------------------
  Sum                            6.49971308E+03  1.10873586E+03 -1.07856502E-11  5.19999997E+02
```

The error bar is the root of the sum of the squares of the two changes in each element's mean. It covers the settings and the choice between these two functionals, and not the choice of how to divide space.

| Element | First run (e) | Lighter settings (e) | HSE06 (e) | ± |
| --- | --- | --- | --- | --- |
| Rb | +0.889 | +0.887 | +0.893 | 0.006 |
| K | +0.883 | +0.881 | +0.887 | 0.006 |
| Ca | +1.676 | +1.675 | +1.694 | 0.019 |
| Au | +0.523 | +0.522 | +0.545 | 0.023 |
| F | -0.814 | -0.813 | -0.823 | 0.010 |

Hirshfeld's rule divides space otherwise. It shares the density at each point among the atoms in proportion to their free, neutral densities, and usually gives smaller charges. Here it was applied to the smooth valence density of the first run.

```
* Integrated atomic properties
# Integrable properties 1 to 4
# Id   cp   ncp   Name  Z   mult     Volume            Pop             Lap          electrons
  1    1    1      F    9   --   6.68500106E+01  9.28437882E+00 -2.12178079E+00  7.33844741E+00
  2    2    2      F    9   --   6.26376957E+01  9.18517937E+00 -2.08362463E+00  7.21648539E+00
  3    3    3      F    9   --   6.09029701E+01  9.20901277E+00 -2.50161123E+00  7.24581734E+00
  4    4    4      F    9   --   6.08024241E+01  9.19335834E+00 -2.46448018E+00  7.25075912E+00
  5    5    5      F    9   --   6.12062676E+01  9.24231373E+00 -2.31820663E+00  7.29114899E+00
  6    6    6      F    9   --   6.14581266E+01  9.18212009E+00 -2.44254348E+00  7.24910972E+00
  7    7    7      F    9   --   6.17503723E+01  9.19562481E+00 -2.48703912E+00  7.23805545E+00
  8    8    8      F    9   --   6.14558801E+01  9.26644761E+00 -2.09173763E+00  7.21866174E+00
  9    9    9      F    9   --   5.94974555E+01  9.28622997E+00 -2.45334101E+00  7.25137061E+00
  10   10   10     F    9   --   6.44874032E+01  9.26125258E+00 -2.24751050E+00  7.30156908E+00
  11   11   11     F    9   --   5.42926568E+01  9.15936041E+00 -2.63497531E+00  7.21119154E+00
  12   12   12     F    9   --   6.04753617E+01  9.22576773E+00 -2.47902158E+00  7.24767478E+00
  13   13   13     F    9   --   6.14969925E+01  9.26014112E+00 -2.49999961E+00  7.23816209E+00
  14   14   14     F    9   --   6.79276309E+01  9.29029235E+00 -1.87872987E+00  7.25446138E+00
  15   15   15     F    9   --   6.36503243E+01  9.12763020E+00 -2.03981066E+00  7.20684303E+00
  16   16   16     F    9   --   5.59146233E+01  9.19172958E+00 -2.64193210E+00  7.20850276E+00
  17   17   17     F    9   --   6.06953489E+01  9.32337958E+00 -2.54781332E+00  7.22809590E+00
  18   18   18     F    9   --   5.95211721E+01  9.16907390E+00 -2.39032245E+00  7.25394637E+00
  19   19   2      F    9   --   6.26376957E+01  9.18517937E+00 -2.08362463E+00  7.21648539E+00
  20   20   1      F    9   --   6.68500106E+01  9.28437882E+00 -2.12178079E+00  7.33844741E+00
  21   21   6      F    9   --   6.14581266E+01  9.18212009E+00 -2.44254348E+00  7.24910972E+00
  22   22   18     F    9   --   5.95211721E+01  9.16907390E+00 -2.39032245E+00  7.25394637E+00
  23   23   8      F    9   --   6.14558801E+01  9.26644761E+00 -2.09173763E+00  7.21866174E+00
  24   24   3      F    9   --   6.09029701E+01  9.20901277E+00 -2.50161123E+00  7.24581734E+00
  25   25   7      F    9   --   6.17503723E+01  9.19562481E+00 -2.48703912E+00  7.23805545E+00
  26   26   5      F    9   --   6.12062676E+01  9.24231373E+00 -2.31820663E+00  7.29114899E+00
  27   27   13     F    9   --   6.14969925E+01  9.26014112E+00 -2.49999961E+00  7.23816209E+00
  28   28   10     F    9   --   6.44874032E+01  9.26125258E+00 -2.24751050E+00  7.30156908E+00
  29   29   16     F    9   --   5.59146233E+01  9.19172958E+00 -2.64193210E+00  7.20850276E+00
  30   30   12     F    9   --   6.04753617E+01  9.22576773E+00 -2.47902158E+00  7.24767478E+00
  31   31   9      F    9   --   5.94974555E+01  9.28622997E+00 -2.45334101E+00  7.25137061E+00
  32   32   14     F    9   --   6.79276309E+01  9.29029235E+00 -1.87872987E+00  7.25446138E+00
  33   33   15     F    9   --   6.36503243E+01  9.12763020E+00 -2.03981066E+00  7.20684303E+00
  34   34   11     F    9   --   5.42926568E+01  9.15936041E+00 -2.63497531E+00  7.21119154E+00
  35   35   17     F    9   --   6.06953489E+01  9.32337958E+00 -2.54781332E+00  7.22809590E+00
  36   36   4      F    9   --   6.08024241E+01  9.19335834E+00 -2.46448018E+00  7.25075912E+00
  37   37   19     K    19  --   1.66562091E+02  1.85601787E+01  2.49174966E+00  8.70529074E+00
  38   38   19     K    19  --   1.66562091E+02  1.85601787E+01  2.49174966E+00  8.70529074E+00
  39   39   20     Ca   20  --   1.72354740E+02  1.90014589E+01  5.21650135E+00  9.60986213E+00
  40   40   21     Ca   20  --   1.60232574E+02  1.94174925E+01  5.29027803E+00  9.58980872E+00
  41   41   22     Ca   20  --   1.68924275E+02  2.05639662E+01  5.14438547E+00  9.57553493E+00
  42   42   23     Ca   20  --   1.63658769E+02  1.96974775E+01  5.18922143E+00  9.60709377E+00
  43   43   24     Ca   20  --   1.78308474E+02  1.88698181E+01  5.07184049E+00  9.58994102E+00
  44   44   25     Ca   20  --   1.59297341E+02  1.95725486E+01  5.13772092E+00  9.59317313E+00
  45   45   20     Ca   20  --   1.72354740E+02  1.90014589E+01  5.21650135E+00  9.60986213E+00
  46   46   22     Ca   20  --   1.68924275E+02  2.05639662E+01  5.14438547E+00  9.57553493E+00
  47   47   21     Ca   20  --   1.60232574E+02  1.94174925E+01  5.29027803E+00  9.58980872E+00
  48   48   23     Ca   20  --   1.63658769E+02  1.96974775E+01  5.18922143E+00  9.60709377E+00
  49   49   24     Ca   20  --   1.78308474E+02  1.88698181E+01  5.07184049E+00  9.58994102E+00
  50   50   25     Ca   20  --   1.59297341E+02  1.95725486E+01  5.13772092E+00  9.59317313E+00
  51   51   26     Rb   37  --   2.01645265E+02  3.54904966E+01  2.34655300E+00  8.64188569E+00
  52   52   27     Rb   37  --   1.98389841E+02  4.36589367E+01  2.55224358E+00  8.67987825E+00
  53   53   28     Rb   37  --   2.03230736E+02  3.65206348E+01  2.19887424E+00  8.61715930E+00
  54   54   26     Rb   37  --   2.01645265E+02  3.54904966E+01  2.34655300E+00  8.64188569E+00
  55   55   27     Rb   37  --   1.98389841E+02  4.36589367E+01  2.55224358E+00  8.67987825E+00
  56   56   28     Rb   37  --   2.03230736E+02  3.65206348E+01  2.19887424E+00  8.61715930E+00
  57   57   29     Au   79  --   1.90292878E+02  9.11421194E+01  8.02271514E-01  1.86858702E+01
  58   58   30     Au   79  --   1.81936837E+02  8.60440225E+01  8.82840412E-01  1.86541956E+01
  59   59   30     Au   79  --   1.81936837E+02  8.60440225E+01  8.82840413E-01  1.86541956E+01
  60   60   29     Au   79  --   1.90292878E+02  9.11421194E+01  8.02271512E-01  1.86858702E+01
------------------------------------------------------------------------------------------------
  Sum                            6.49971308E+03  1.18918489E+03 -2.77708956E-09  5.19999992E+02
```

critic2 took 34.0 s, reading the grids included, with 16 threads (Intel(R) Xeon(R) Processor @ 2.80GHz).

| Element | Valence | Mean N | Hirshfeld charge (e) | Bader charge (e) |
| --- | --- | --- | --- | --- |
| Rb | 9 | 8.646 | +0.354 | +0.889 |
| K | 9 | 8.705 | +0.295 | +0.883 |
| Ca | 10 | 9.594 | +0.406 | +1.676 |
| Au | 19 | 18.670 | +0.330 | +0.523 |
| F | 7 | 7.247 | -0.247 | -0.814 |

The nominal charges are oxidation states that were assumed with the composition, and not calculated, so they need not be this structure's. Against them the mean Bader charges are Rb +0.89 for +1 (89%), K +0.88 for +1 (88%), Ca +1.68 for +2 (84%), Au +0.52 for +1 (52%) and F -0.81 for -1 (81%).

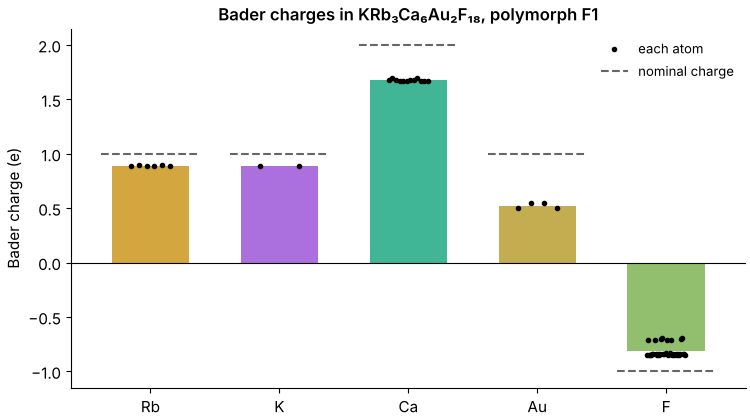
Ordering F1-1 (P21). The Bader charge of each atom (dots) and each element's mean (bars), with the assumed nominal charges (dashed).

Neighbours are pairs with no third atom in the sphere that they span, and within 1.2 times either atom's nearest distance, with each distance scaled by the two covalent radii. A contact with under a fifth of the density of the densest one between the same elements is left out, as is one whose line dips twice. Along each pair's straight line the density of all electrons was interpolated, and its least value found. That lies close to the bond critical point of an unbent bond. It is low where closed shells touch, and higher where electrons are shared. Its place divides the distance into two radii.

| Pair | Distance (Å) | In the cell | Least density (e/Å³) | First radius (Å) | Second radius (Å) |
| --- | --- | --- | --- | --- | --- |
| Au1–F14 | 1.999 | 2 | 0.766 | 1.06 | 0.94 |
| Au1–F15 | 2.001 | 2 | 0.762 | 1.06 | 0.94 |
| Au2–F8 | 2.018 | 2 | 0.727 | 1.07 | 0.95 |
| Au2–F2 | 2.022 | 2 | 0.717 | 1.07 | 0.95 |
| Ca5–F1 | 2.177 | 2 | 0.360 | 1.11 | 1.07 |
| Ca4–F18 | 2.247 | 2 | 0.296 | 1.15 | 1.10 |
| Ca1–F12 | 2.252 | 2 | 0.296 | 1.15 | 1.10 |
| Ca6–F16 | 2.252 | 2 | 0.292 | 1.15 | 1.10 |
| Ca6–F6 | 2.254 | 2 | 0.292 | 1.15 | 1.10 |
| Ca3–F11 | 2.257 | 2 | 0.285 | 1.15 | 1.11 |
| Ca5–F7 | 2.257 | 2 | 0.289 | 1.15 | 1.11 |
| Ca5–F7 | 2.259 | 2 | 0.287 | 1.15 | 1.11 |
| Ca4–F18 | 2.260 | 2 | 0.287 | 1.15 | 1.11 |
| Ca1–F9 | 2.262 | 2 | 0.287 | 1.15 | 1.11 |
| Ca6–F6 | 2.265 | 2 | 0.286 | 1.16 | 1.11 |
| Ca3–F11 | 2.267 | 2 | 0.278 | 1.16 | 1.11 |
| Ca1–F10 | 2.273 | 2 | 0.281 | 1.16 | 1.11 |
| Ca4–F4 | 2.274 | 2 | 0.280 | 1.16 | 1.11 |
| Ca2–F5 | 2.276 | 2 | 0.276 | 1.16 | 1.12 |
| Ca3–F13 | 2.277 | 2 | 0.276 | 1.16 | 1.12 |
| Ca4–F16 | 2.279 | 2 | 0.270 | 1.16 | 1.12 |
| Ca5–F17 | 2.280 | 2 | 0.272 | 1.16 | 1.12 |
| Ca5–F17 | 2.286 | 2 | 0.267 | 1.17 | 1.12 |
| Ca3–F13 | 2.287 | 2 | 0.269 | 1.17 | 1.12 |
| Ca6–F11 | 2.289 | 2 | 0.261 | 1.17 | 1.12 |
| Ca2–F5 | 2.292 | 2 | 0.265 | 1.17 | 1.12 |
| Ca4–F4 | 2.292 | 2 | 0.267 | 1.17 | 1.12 |
| Ca6–F17 | 2.298 | 2 | 0.256 | 1.17 | 1.13 |
| Ca5–F2 | 2.301 | 2 | 0.254 | 1.17 | 1.13 |
| Ca1–F10 | 2.307 | 2 | 0.256 | 1.18 | 1.13 |
| Ca4–F7 | 2.311 | 2 | 0.245 | 1.18 | 1.13 |
| Ca3–F8 | 2.317 | 2 | 0.237 | 1.18 | 1.14 |
| Ca1–F12 | 2.352 | 2 | 0.228 | 1.20 | 1.15 |
| Ca3–F18 | 2.355 | 2 | 0.223 | 1.20 | 1.15 |
| Ca6–F3 | 2.358 | 2 | 0.224 | 1.20 | 1.16 |
| Ca6–F3 | 2.365 | 2 | 0.220 | 1.21 | 1.16 |
| Ca4–F11 | 2.374 | 2 | 0.207 | 1.21 | 1.16 |
| Ca2–F9 | 2.379 | 2 | 0.210 | 1.21 | 1.17 |
| Ca2–F16 | 2.397 | 2 | 0.197 | 1.22 | 1.17 |
| Ca2–F9 | 2.404 | 2 | 0.197 | 1.23 | 1.18 |
| Ca1–F13 | 2.411 | 2 | 0.190 | 1.23 | 1.18 |
| Ca3–F3 | 2.426 | 2 | 0.187 | 1.21 | 1.21 |
| Ca2–F16 | 2.482 | 2 | 0.158 | 1.24 | 1.24 |
| Ca2–F12 | 2.528 | 2 | 0.141 | 1.26 | 1.26 |
| Ca1–F15 | 2.571 | 2 | 0.121 | 1.29 | 1.29 |
| Ca2–F4 | 2.630 | 2 | 0.109 | 1.31 | 1.31 |
| Au1–Au2 | 3.221 | 2 | 0.149 | 1.61 | 1.61 |
| K–F9 | 2.509 | 2 | 0.164 | 1.30 | 1.20 |
| K–F15 | 2.548 | 2 | 0.147 | 1.32 | 1.22 |
| K–F2 | 2.579 | 2 | 0.137 | 1.34 | 1.24 |
| K–F6 | 2.595 | 2 | 0.135 | 1.35 | 1.25 |
| K–F2 | 2.615 | 2 | 0.123 | 1.36 | 1.26 |
| K–F15 | 2.757 | 2 | 0.090 | 1.43 | 1.32 |
| K–F17 | 3.050 | 2 | 0.048 | 1.56 | 1.49 |
| Rb2–F5 | 2.607 | 2 | 0.173 | 1.41 | 1.20 |
| Rb1–F5 | 2.636 | 2 | 0.161 | 1.42 | 1.21 |
| Rb2–F8 | 2.682 | 2 | 0.142 | 1.45 | 1.23 |
| Rb2–F8 | 2.684 | 2 | 0.143 | 1.45 | 1.23 |
| Rb3–F1 | 2.695 | 2 | 0.143 | 1.46 | 1.24 |
| Rb3–F10 | 2.719 | 2 | 0.136 | 1.47 | 1.25 |
| Rb1–F1 | 2.720 | 2 | 0.136 | 1.47 | 1.25 |
| Rb3–F1 | 2.756 | 2 | 0.125 | 1.49 | 1.27 |
| Rb1–F1 | 2.767 | 2 | 0.122 | 1.49 | 1.27 |
| Rb3–F10 | 2.784 | 2 | 0.118 | 1.50 | 1.28 |
| Rb2–F14 | 2.789 | 2 | 0.111 | 1.51 | 1.28 |
| Rb1–F14 | 2.808 | 2 | 0.108 | 1.52 | 1.29 |
| Rb3–F3 | 2.841 | 2 | 0.103 | 1.53 | 1.31 |
| Rb2–F12 | 2.855 | 2 | 0.099 | 1.54 | 1.31 |
| Rb2–F14 | 2.858 | 2 | 0.097 | 1.54 | 1.31 |
| Rb3–F3 | 2.869 | 2 | 0.097 | 1.55 | 1.32 |
| Rb1–F4 | 2.870 | 2 | 0.096 | 1.55 | 1.32 |
| Rb2–F12 | 2.884 | 2 | 0.094 | 1.56 | 1.33 |
| Rb1–F4 | 2.894 | 2 | 0.091 | 1.56 | 1.33 |
| Rb1–F14 | 2.898 | 2 | 0.088 | 1.56 | 1.33 |
| Rb2–F13 | 3.002 | 2 | 0.072 | 1.59 | 1.41 |
| Rb1–F7 | 3.015 | 2 | 0.071 | 1.60 | 1.42 |
| Rb3–F17 | 3.141 | 2 | 0.054 | 1.66 | 1.48 |
| Rb1–Rb1 | 3.534 | 2 | 0.037 | 1.77 | 1.77 |
| Rb2–Rb2 | 3.534 | 2 | 0.038 | 1.77 | 1.77 |
| Rb3–Rb3 | 3.534 | 2 | 0.037 | 1.77 | 1.77 |
| Rb1–Rb2 | 3.655 | 2 | 0.031 | 1.83 | 1.83 |
| Rb1–Rb3 | 3.802 | 2 | 0.025 | 1.90 | 1.90 |
| Rb1–Ca4 | 3.550 | 2 | 0.029 | 1.88 | 1.67 |
| Rb2–Ca1 | 3.563 | 2 | 0.029 | 1.89 | 1.67 |
| Rb3–Ca6 | 3.610 | 2 | 0.027 | 1.91 | 1.70 |
| Rb3–Au1 | 4.011 | 2 | 0.024 | 1.89 | 2.13 |
| K–K | 3.534 | 2 | 0.022 | 1.77 | 1.77 |

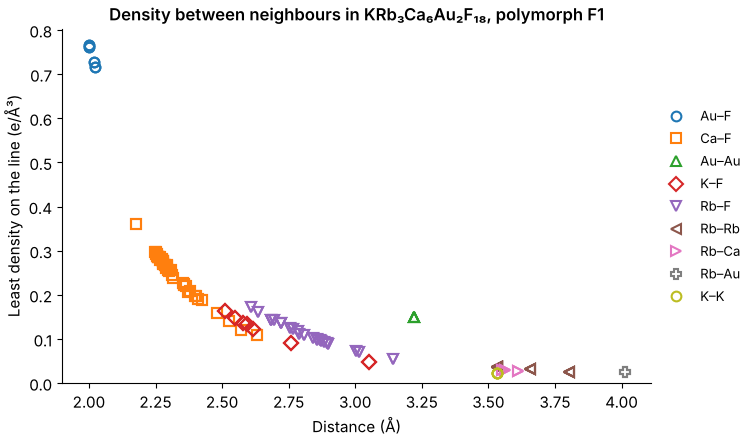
Ordering F1-1 (P21). The least electron density on the straight line between each pair of neighbours, against their distance.

This is the density in e/Å³ along the densest contact of each pair of elements, against the share of the way from the first atom to the second.

| Share | Au–F, 2.00 Å | Ca–F, 2.18 Å | Au–Au, 3.22 Å | K–F, 2.51 Å | Rb–F, 2.61 Å | Rb–Rb, 3.53 Å | Rb–Ca, 3.55 Å | Rb–Au, 4.01 Å | K–K, 3.53 Å |
| --- | --- | --- | --- | --- | --- | --- | --- | --- | --- |
| 0.15 | 82.2 | 8.76 | 13.7 | 5.56 | 14.8 | 4.01 | 3.95 | 2.87 | 3.54 |
| 0.20 | 24.7 | 5.56 | 5.46 | 3.81 | 4.21 | 1.99 | 1.96 | 1.41 | 1.84 |
| 0.25 | 12.3 | 3.96 | 2.22 | 2.55 | 2.38 | 1.02 | 0.997 | 0.616 | 0.785 |
| 0.30 | 6.55 | 2.42 | 0.971 | 1.48 | 1.49 | 0.477 | 0.46 | 0.246 | 0.311 |
| 0.35 | 3.42 | 1.36 | 0.471 | 0.794 | 0.884 | 0.213 | 0.203 | 0.0977 | 0.123 |
| 0.40 | 1.84 | 0.758 | 0.261 | 0.421 | 0.503 | 0.0963 | 0.0921 | 0.0423 | 0.0526 |
| 0.45 | 1.1 | 0.463 | 0.173 | 0.238 | 0.291 | 0.0496 | 0.0473 | 0.0257 | 0.0279 |
| 0.50 | 0.811 | 0.363 | 0.149 | 0.169 | 0.192 | 0.0376 | 0.0318 | 0.0267 | 0.022 |
| 0.55 | 0.777 | 0.398 | 0.178 | 0.178 | 0.176 | 0.0496 | 0.0302 | 0.0413 | 0.0278 |
| 0.60 | 0.948 | 0.562 | 0.271 | 0.263 | 0.234 | 0.0963 | 0.0416 | 0.0772 | 0.0526 |
| 0.65 | 1.36 | 0.916 | 0.489 | 0.459 | 0.396 | 0.213 | 0.0848 | 0.157 | 0.123 |
| 0.70 | 2.12 | 1.59 | 0.999 | 0.878 | 0.754 | 0.477 | 0.224 | 0.34 | 0.311 |
| 0.75 | 3.44 | 2.82 | 2.26 | 1.75 | 1.53 | 1.02 | 0.652 | 0.822 | 0.786 |
| 0.80 | 5.61 | 5.02 | 5.52 | 3.5 | 3.14 | 1.99 | 1.81 | 2.26 | 1.85 |
| 0.85 | 8.72 | 8.5 | 13.7 | 6.8 | 6.31 | 4 | 4.18 | 6.95 | 3.55 |

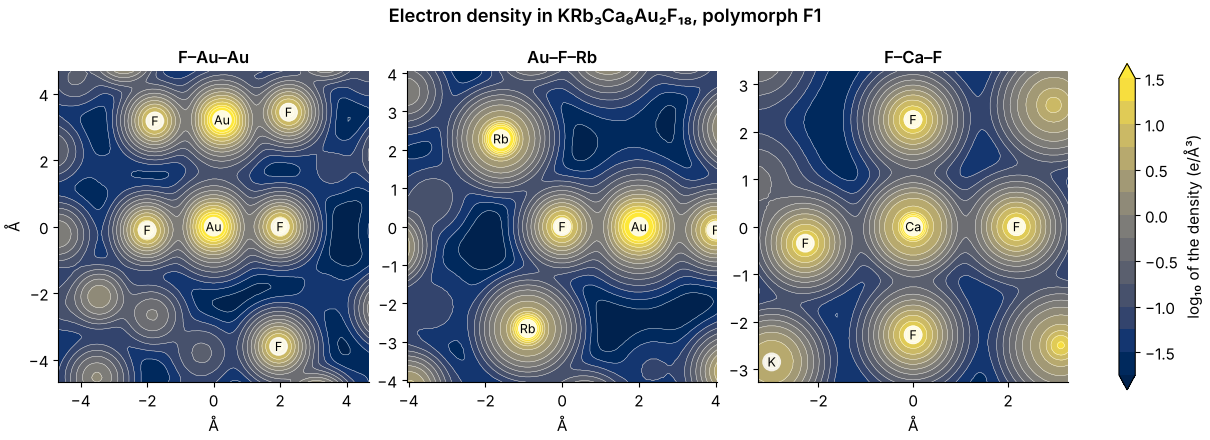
Ordering F1-1 (P21). The density of all electrons in planes through F–Au–Au, Au–F–Rb and F–Ca–F, with contours a quarter of a decade apart. Atoms within 0.35 Å of a plane are labelled.

The electron localisation function, ELF, is near 1 where electrons pair, 0.5 in a uniform gas, and near 0 between closed shells. It was found from the smooth valence orbitals on a grid of 24×80×140 points, so it is only qualitative near a nucleus, and means nothing inside the cores. These are its values along the same lines.

| Share | Au–F | Ca–F | Au–Au | K–F | Rb–F | Rb–Rb | Rb–Ca | Rb–Au | K–K |
| --- | --- | --- | --- | --- | --- | --- | --- | --- | --- |
| 0.25 | 0.59 | 0.86 | 0.51 | 0.87 | 0.88 | 0.88 | 0.88 | 0.85 | 0.83 |
| 0.30 | 0.52 | 0.85 | 0.42 | 0.86 | 0.88 | 0.82 | 0.80 | 0.71 | 0.67 |
| 0.35 | 0.41 | 0.76 | 0.35 | 0.79 | 0.85 | 0.63 | 0.58 | 0.37 | 0.32 |
| 0.40 | 0.27 | 0.47 | 0.26 | 0.49 | 0.67 | 0.24 | 0.20 | 0.06 | 0.05 |
| 0.45 | 0.17 | 0.15 | 0.15 | 0.16 | 0.32 | 0.03 | 0.03 | 0.01 | 0.01 |
| 0.50 | 0.13 | 0.07 | 0.11 | 0.04 | 0.08 | 0.01 | 0.01 | 0.02 | 0.00 |
| 0.55 | 0.22 | 0.17 | 0.17 | 0.06 | 0.05 | 0.03 | 0.01 | 0.12 | 0.01 |
| 0.60 | 0.47 | 0.41 | 0.29 | 0.26 | 0.17 | 0.24 | 0.01 | 0.28 | 0.06 |
| 0.65 | 0.70 | 0.69 | 0.38 | 0.58 | 0.47 | 0.63 | 0.05 | 0.36 | 0.32 |
| 0.70 | 0.79 | 0.81 | 0.45 | 0.77 | 0.73 | 0.82 | 0.33 | 0.39 | 0.68 |
| 0.75 | 0.78 | 0.83 | 0.52 | 0.83 | 0.82 | 0.88 | 0.72 | 0.44 | 0.83 |

| Pair | Mean ELF where the density is least |
| --- | --- |
| Au–F | 0.16 |
| Ca–F | 0.05 |
| Au–Au | 0.11 |
| K–F | 0.03 |
| Rb–F | 0.03 |
| Rb–Rb | 0.01 |
| Rb–Ca | 0.01 |
| Rb–Au | 0.01 |
| K–K | 0.00 |

Its maxima above 0.6 that lie over 0.45 Å from every nucleus mark bonding pairs, lone pairs, or the closed outer shell of an anion or a cation. One this close to a heavy atom can lie inside its core. In a void with almost no density the function is unreliable. Those over 0.5 Å beyond the nearest atom's covalent radius aren't listed. This is the highest beside each site.

| Nearest site | ELF | Fractional position | Distance (Å) | Next nearest | Its distance (Å) |
| --- | --- | --- | --- | --- | --- |
| Rb1 | 0.90 | 0.500 0.225 0.521 | 0.77 | F1 | 2.34 |
| Rb2 | 0.90 | 0.333 0.012 0.643 | 0.76 | F5 | 2.32 |
| Rb3 | 0.90 | 0.458 0.300 0.400 | 0.75 | F1 | 2.27 |
| K | 0.88 | 0.250 0.225 0.879 | 0.68 | F15 | 2.21 |
| Ca6 | 0.87 | 0.500 0.550 0.321 | 0.58 | F6 | 1.95 |
| Ca3 | 0.87 | 0.167 0.725 0.707 | 0.61 | F13 | 1.97 |
| Ca2 | 0.87 | 0.000 0.200 0.714 | 0.62 | F5 | 1.99 |
| Ca1 | 0.87 | 0.458 0.050 0.300 | 0.60 | F13 | 1.93 |
| Ca4 | 0.87 | 0.500 0.525 0.629 | 0.61 | F18 | 1.93 |
| Ca5 | 0.87 | 0.958 0.512 0.950 | 0.61 | F17 | 1.89 |
| F15 | 0.86 | 0.833 0.138 0.893 | 0.56 | K | 2.16 |
| F8 | 0.86 | 0.000 0.138 0.129 | 0.56 | Au2 | 2.18 |
| F14 | 0.86 | 0.125 0.962 0.057 | 0.55 | Au1 | 2.17 |
| F2 | 0.86 | 0.750 0.312 0.964 | 0.54 | K | 2.15 |
| F9 | 0.84 | 0.542 0.200 0.814 | 0.56 | K | 1.99 |
| F11 | 0.84 | 0.500 0.425 0.207 | 0.54 | Ca4 | 1.83 |
| F12 | 0.84 | 0.958 0.925 0.221 | 0.56 | Ca2 | 2.08 |
| F6 | 0.84 | 0.000 0.650 0.307 | 0.56 | Ca2 | 2.20 |
| F3 | 0.84 | 0.000 0.650 0.836 | 0.56 | Rb3 | 2.42 |
| F4 | 0.84 | 0.000 0.325 0.621 | 0.54 | Rb1 | 2.50 |
| F10 | 0.84 | 0.958 0.125 0.357 | 0.55 | Rb3 | 2.35 |
| F13 | 0.84 | 0.458 0.125 0.250 | 0.58 | Ca1 | 1.87 |
| F5 | 0.84 | 0.458 0.788 0.150 | 0.53 | Rb1 | 2.15 |
| F18 | 0.84 | 0.958 0.362 0.150 | 0.55 | Ca3 | 1.88 |
| F7 | 0.84 | 0.500 0.488 0.564 | 0.56 | Ca4 | 1.76 |
| F16 | 0.84 | 0.542 0.400 0.707 | 0.54 | Ca4 | 1.76 |
| F1 | 0.84 | 0.083 0.275 0.471 | 0.55 | Rb3 | 2.42 |
| F17 | 0.84 | 0.500 0.525 0.393 | 0.55 | Ca6 | 1.87 |

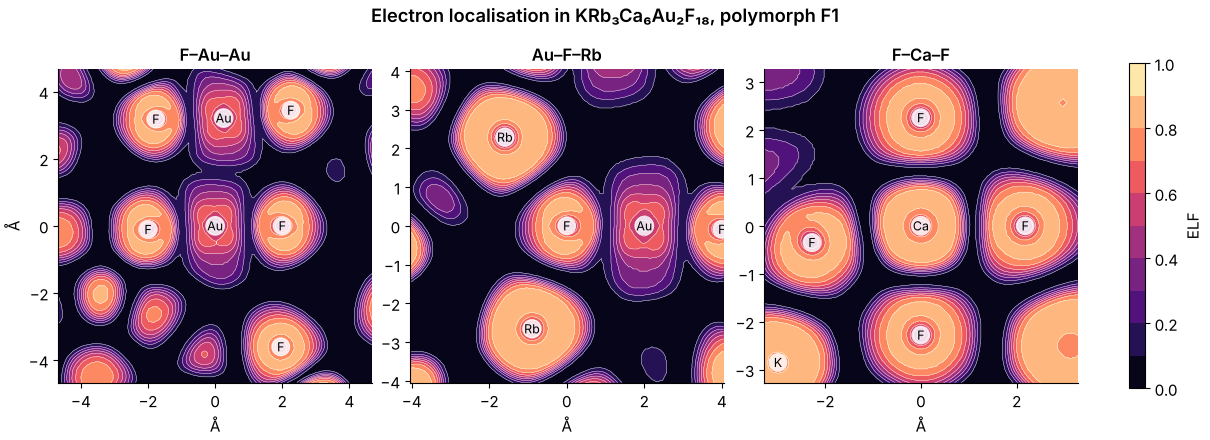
Ordering F1-1 (P21). The electron localisation function of the valence electrons in planes through F–Au–Au, Au–F–Rb and F–Ca–F. Atoms within 0.35 Å of a plane are labelled, and values inside their cores mean nothing. Any specks or ragged edges where the density is low are numerical noise.

VASP averages an electron's electrostatic energy in the smooth density over a small sphere round each nucleus. Between atoms of one element, a lower energy tends to bind the core electrons more tightly. It isn't a core level, which also feels exchange and correlation, and the true shape of the atom's own shells inside its sphere. So calculated core levels can split by more or less. These are VASP's values in eV, with the atoms in order of atomic number.

```
 average (electrostatic) potential at core
       1-118.2607       2-120.0740       3-118.8365       4-118.2576       5-117.7253
       6-118.5097       7-119.0390       8-119.8185       9-118.1596      10-118.1993
      11-119.1998      12-118.2963      13-118.7830      14-119.5892      15-119.5901
      16-118.6402      17-119.1226      18-118.5411      19-120.0740      20-118.2607
      21-118.5097      22-118.5411      23-119.8185      24-118.8365      25-119.0390
      26-117.7253      27-118.7830      28-118.1993      29-118.6402      30-118.2963
      31-118.1596      32-119.5892      33-119.5901      34-119.1998      35-119.1226
      36-118.2576      37 -82.1709      38 -82.1709      39 -99.2268      40 -99.0502
      41 -99.4904      42 -98.9149      43 -99.4683      44 -99.2254      45 -99.2268
      46 -99.4904      47 -99.0502      48 -98.9149      49 -99.4683      50 -99.2254
      51 -56.9743      52 -56.8966      53 -57.2201      54 -56.9743      55 -56.8966
      56 -57.2201      57 -96.1776      58 -96.0259      59 -96.0259      60 -96.1776
```

| Site | Energy at the core (eV) | Below the element's mean (eV) | Madelung potential of the Bader charges (V) | Of the nominal charges (V) |
| --- | --- | --- | --- | --- |
| K | -82.171 | 0.00 | -8.92 | -10.71 |
| Rb1 | -56.974 | -0.06 | -8.33 | -9.94 |
| Rb2 | -56.897 | -0.13 | -8.65 | -10.59 |
| Rb3 | -57.220 | +0.19 | -7.60 | -8.65 |
| Ca1 | -99.227 | 0.00 | -16.61 | -20.33 |
| Ca2 | -99.050 | -0.18 | -17.38 | -21.18 |
| Ca3 | -99.490 | +0.26 | -16.21 | -19.58 |
| Ca4 | -98.915 | -0.31 | -16.48 | -19.59 |
| Ca5 | -99.468 | +0.24 | -15.79 | -18.90 |
| Ca6 | -99.225 | 0.00 | -16.14 | -19.51 |
| Au1 | -96.178 | +0.08 | -5.48 | -8.62 |
| Au2 | -96.026 | -0.08 | -6.05 | -8.78 |
| F1 | -118.261 | -0.55 | +8.89 | +10.32 |
| F2 | -120.074 | +1.26 | +7.68 | +11.19 |
| F3 | -118.837 | +0.02 | +9.49 | +11.05 |
| F4 | -118.258 | -0.56 | +8.51 | +9.79 |
| F5 | -117.725 | -1.09 | +7.56 | +8.10 |
| F6 | -118.510 | -0.30 | +8.64 | +9.81 |
| F7 | -119.039 | +0.23 | +9.79 | +11.90 |
| F8 | -119.819 | +1.01 | +6.90 | +9.96 |
| F9 | -118.160 | -0.65 | +8.08 | +8.82 |
| F10 | -118.199 | -0.61 | +8.68 | +10.11 |
| F11 | -119.200 | +0.39 | +10.16 | +12.12 |
| F12 | -118.296 | -0.52 | +8.21 | +8.92 |
| F13 | -118.783 | -0.03 | +9.03 | +10.22 |
| F14 | -119.589 | +0.78 | +6.50 | +9.68 |
| F15 | -119.590 | +0.78 | +6.24 | +9.49 |
| F16 | -118.640 | -0.17 | +9.10 | +10.54 |
| F17 | -119.123 | +0.31 | +9.74 | +11.38 |
| F18 | -118.541 | -0.27 | +8.98 | +11.22 |

The Madelung potentials are Ewald sums over point charges at the other nuclei. A higher one binds electrons more tightly, but it leaves out the atom's own charge and the shapes of its neighbours, so it need not follow small shifts. Their energy, E = ½ Σ qV, is -5.43 eV per atom with the Bader charges and -8.00 with the nominal ones.

### Ordering F1-10 (P1)

The cell has 60 atoms, and these vectors in Å, which fix the axes x, y and z and all fractional coordinates: a₁ = (3.5362, 0.0019, 0.0004); a₂ = (0.3208, 12.1790, -0.0032); a₃ = (0.0376, 0.0818, 22.4005). The density is that of r²SCAN+rVV10 in VASP at 600 eV, on a 5×2×1 mesh of k-points, and is tabulated on a grid of 54×180×324 points.

```
       N       E                     dE             d eps       ncg     rms          rms(c)
DAV:   1    -0.755878388937E+03   -0.75588E+03   -0.16977E+01  6304   0.243E+01    0.815E+01
DAV:   2    -0.755607120322E+03    0.27127E+00   -0.42283E+00  6536   0.129E+01    0.528E+01
DAV:   3    -0.755572871956E+03    0.34248E-01   -0.11890E+00  7088   0.683E+00    0.857E+00
DAV:   4    -0.755524549991E+03    0.48322E-01   -0.33255E-01  7032   0.423E+00    0.564E+00
DAV:   5    -0.755525662720E+03   -0.11127E-02   -0.78811E-02  7472   0.106E+00    0.262E+00
DAV:   6    -0.755525105500E+03    0.55722E-03   -0.19281E-02  7528   0.807E-01    0.301E+00
DAV:   7    -0.755523335815E+03    0.17697E-02   -0.47554E-03  7392   0.321E-01    0.116E+00
DAV:   8    -0.755521870130E+03    0.14657E-02   -0.34040E-03  7456   0.348E-01    0.159E+00
DAV:   9    -0.755520861691E+03    0.10084E-02   -0.14386E-03  6912   0.241E-01    0.166E-01
DAV:  10    -0.755520885068E+03   -0.23377E-04   -0.97427E-04  7088   0.153E-01    0.111E-01
DAV:  11    -0.755520692287E+03    0.19278E-03   -0.25391E-04  5816   0.895E-02    0.731E-02
DAV:  12    -0.755520514670E+03    0.17762E-03   -0.25415E-04  5256   0.116E-01    0.134E-01
DAV:  13    -0.755520525166E+03   -0.10496E-04   -0.33463E-04  6016   0.614E-02    0.129E-01
DAV:  14    -0.755520515331E+03    0.98352E-05   -0.16418E-05  2872   0.340E-02
   1 F= -.75552052E+03 E0= -.75552052E+03  d E =-.137105E-18
```

This is critic2's table, with the atoms in order of atomic number. Volumes are in bohr³, each of 0.14818 Å³. The last column has the valence electrons in each basin, and the columns cp, ncp and mult, which label the sites, aren't used. Nor are Pop and Lap, the sums of the whole density and its Laplacian, which the cusps spoil.

```
* Integrated atomic properties
# Integrable properties 1 to 4
# Id   cp   ncp   Name  Z   mult     Volume            Pop             Lap          electrons
  1    1    1      F    9   --   1.07660745E+02  9.77742905E+00  9.28401141E-02  7.85293599E+00
  2    2    2      F    9   --   9.59374160E+01  9.69261823E+00 -1.16507744E-01  7.71360691E+00
  3    3    3      F    9   --   1.02565251E+02  9.79412641E+00  2.98690294E-02  7.85353622E+00
  4    4    4      F    9   --   9.99909258E+01  9.82237328E+00  1.33405799E-02  7.84744606E+00
  5    5    5      F    9   --   9.87165440E+01  9.84114845E+00 -2.22842464E-01  7.84343473E+00
  6    6    6      F    9   --   1.03210613E+02  9.83901792E+00 -2.10600212E-02  7.84424370E+00
  7    7    7      F    9   --   1.05474117E+02  9.83416254E+00 -2.31773650E-01  7.84171516E+00
  8    8    8      F    9   --   9.39630768E+01  9.74730239E+00 -4.33909109E-02  7.70745311E+00
  9    9    9      F    9   --   9.77597921E+01  9.77685234E+00 -6.35661249E-02  7.84193630E+00
  10   10   10     F    9   --   1.04502095E+02  9.78214465E+00  7.73113037E-02  7.85072166E+00
  11   11   11     F    9   --   9.00674154E+01  9.85063251E+00 -3.53508611E-02  7.83714355E+00
  12   12   12     F    9   --   9.92717441E+01  9.80212326E+00 -1.75189404E-02  7.84703913E+00
  13   13   13     F    9   --   1.04327877E+02  9.83438475E+00  2.05733840E-01  7.84394283E+00
  14   14   14     F    9   --   1.00993337E+02  9.65520306E+00  1.23874743E-03  7.69398141E+00
  15   15   15     F    9   --   9.83776226E+01  9.85040681E+00 -1.34009835E-01  7.69615409E+00
  16   16   16     F    9   --   9.42608979E+01  9.77237961E+00 -4.59495700E-02  7.84057439E+00
  17   17   17     F    9   --   1.04046460E+02  9.86846780E+00 -2.90741514E-01  7.84361784E+00
  18   18   18     F    9   --   9.93100681E+01  9.82451057E+00  5.27173255E-02  7.83319614E+00
  19   19   19     F    9   --   9.52032078E+01  9.69483227E+00 -2.80434147E-01  7.71474661E+00
  20   20   20     F    9   --   1.08398925E+02  9.82137688E+00  9.38214039E-01  7.84996530E+00
  21   21   21     F    9   --   1.04771681E+02  9.75383979E+00 -3.94940655E-03  7.84645208E+00
  22   22   22     F    9   --   1.00721326E+02  9.77138260E+00 -2.03138230E-02  7.83411241E+00
  23   23   23     F    9   --   9.34895577E+01  9.69624497E+00 -7.06024125E-02  7.70647980E+00
  24   24   24     F    9   --   1.03472322E+02  9.80925812E+00 -1.12738461E-01  7.85424242E+00
  25   25   25     F    9   --   1.07337511E+02  9.83553612E+00 -2.66910632E-01  7.84436750E+00
  26   26   26     F    9   --   9.84623514E+01  9.87364683E+00 -1.03760327E-01  7.84480302E+00
  27   27   27     F    9   --   1.02641744E+02  9.78598238E+00 -9.73352776E-02  7.84223138E+00
  28   28   28     F    9   --   1.03084874E+02  9.96278964E+00 -1.29682353E-02  7.84974675E+00
  29   29   29     F    9   --   9.57343431E+01  9.82554828E+00  3.17910588E-03  7.84267703E+00
  30   30   30     F    9   --   9.82095969E+01  9.85060157E+00  7.91503201E-02  7.84630800E+00
  31   31   31     F    9   --   9.99828107E+01  9.82970785E+00  4.89737847E-02  7.84615785E+00
  32   32   32     F    9   --   1.00250068E+02  9.62670767E+00  2.48288084E-02  7.70226111E+00
  33   33   33     F    9   --   9.74942838E+01  9.68462615E+00 -1.13971051E-01  7.69927214E+00
  34   34   34     F    9   --   9.05419466E+01  9.78882801E+00 -6.12959366E-03  7.83726823E+00
  35   35   35     F    9   --   1.05041749E+02  9.95299074E+00  2.23490014E-01  7.84530427E+00
  36   36   36     F    9   --   9.96736270E+01  9.82539908E+00  4.12090974E-02  7.84918565E+00
  37   37   37     K    19  --   1.21191080E+02  1.88549860E+01  1.54115592E-01  8.11944862E+00
  38   38   38     K    19  --   1.19545286E+02  1.76056935E+01  1.83557085E-02  8.11661253E+00
  39   39   39     Ca   20  --   8.02687435E+01  1.75466343E+01  4.75298950E-02  8.32409894E+00
  40   40   40     Ca   20  --   7.89377725E+01  1.76985681E+01 -1.74220022E-02  8.30587890E+00
  41   41   41     Ca   20  --   7.90031776E+01  1.79157967E+01 -3.97633776E-02  8.31891751E+00
  42   42   42     Ca   20  --   7.62045758E+01  1.82835559E+01  1.00055053E-01  8.33262279E+00
  43   43   43     Ca   20  --   8.01973229E+01  1.76404883E+01  7.33822073E-02  8.32872006E+00
  44   44   44     Ca   20  --   7.65621581E+01  1.80816028E+01 -5.81097001E-02  8.33529828E+00
  45   45   45     Ca   20  --   7.92943972E+01  1.82112501E+01  7.09718966E-02  8.32661227E+00
  46   46   46     Ca   20  --   7.89077412E+01  1.76687472E+01 -2.52202576E-01  8.31762948E+00
  47   47   47     Ca   20  --   7.93714065E+01  1.94300332E+01 -7.55838656E-02  8.30588162E+00
  48   48   48     Ca   20  --   7.64955218E+01  1.81307837E+01  2.80411926E-01  8.33098365E+00
  49   49   49     Ca   20  --   8.02042309E+01  1.82081791E+01  3.64082995E-01  8.32907166E+00
  50   50   50     Ca   20  --   7.68896498E+01  1.86174698E+01  2.09654448E-01  8.33381741E+00
  51   51   51     Rb   37  --   1.53764493E+02  3.47302036E+01  1.57990462E-01  8.10693731E+00
  52   52   52     Rb   37  --   1.61530264E+02  3.87101069E+01  5.68933633E-01  8.11587135E+00
  53   53   53     Rb   37  --   1.55715626E+02  3.45136717E+01 -2.90533863E-01  8.11126331E+00
  54   54   54     Rb   37  --   1.51661930E+02  3.46771901E+01  1.51425274E-01  8.10720390E+00
  55   55   55     Rb   37  --   1.60061466E+02  3.53594161E+01  2.24761663E-01  8.11810781E+00
  56   56   56     Rb   37  --   1.56252408E+02  3.82357707E+01 -7.49401979E-01  8.10730328E+00
  57   57   57     Au   79  --   2.00995889E+02  7.14918159E+01 -7.24383596E-02  1.85021789E+01
  58   58   58     Au   79  --   1.92606639E+02  7.34135793E+01  1.78225719E-01  1.84578487E+01
  59   59   59     Au   79  --   1.87578554E+02  8.38063257E+01  2.71308927E-01  1.84546233E+01
  60   60   60     Au   79  --   2.02070025E+02  8.43598324E+01 -8.36020784E-01  1.85048109E+01
------------------------------------------------------------------------------------------------
  Sum                            6.51025828E+03  1.13594628E+03 -1.23979715E-11  5.20000003E+02
```

critic2 took 10.0 s, reading the grids included, with 16 threads (AMD EPYC).

The basins hold 520.000 of the cell's 520 valence electrons, and fill 964.72 of its 964.72 Å³. An atom's charge is the valence count that the calculation gives it, less the electrons N in its basin. Its radius is that of a sphere of the basin's volume.

| Site | Atoms | Fractional position | Valence | N | Charge (e) | Volume (Å³) | Radius (Å) |
| --- | --- | --- | --- | --- | --- | --- | --- |
| K1 | 1 | 0.735 0.016 0.941 | 9 | 8.119 | +0.881 | 17.96 | 1.62 |
| K2 | 1 | 0.865 0.024 0.607 | 9 | 8.117 | +0.883 | 17.71 | 1.62 |
| Rb1 | 1 | 0.718 0.755 0.863 | 9 | 8.107 | +0.893 | 22.79 | 1.76 |
| Rb2 | 1 | 0.726 0.527 0.614 | 9 | 8.116 | +0.884 | 23.94 | 1.79 |
| Rb3 | 1 | 0.750 0.531 0.445 | 9 | 8.111 | +0.889 | 23.07 | 1.77 |
| Rb4 | 1 | 0.766 0.789 0.363 | 9 | 8.107 | +0.893 | 22.47 | 1.75 |
| Rb5 | 1 | 0.762 0.015 0.112 | 9 | 8.118 | +0.882 | 23.72 | 1.78 |
| Rb6 | 1 | 0.591 0.528 0.101 | 9 | 8.107 | +0.893 | 23.15 | 1.77 |
| Ca1 | 1 | 0.696 0.769 0.703 | 10 | 8.324 | +1.676 | 11.89 | 1.42 |
| Ca2 | 1 | 0.230 0.014 0.775 | 10 | 8.306 | +1.694 | 11.70 | 1.41 |
| Ca3 | 1 | 0.218 0.487 0.777 | 10 | 8.319 | +1.681 | 11.71 | 1.41 |
| Ca4 | 1 | 0.726 0.251 0.856 | 10 | 8.333 | +1.667 | 11.29 | 1.39 |
| Ca5 | 1 | 0.265 0.279 0.523 | 10 | 8.329 | +1.671 | 11.88 | 1.42 |
| Ca6 | 1 | 0.742 0.263 0.689 | 10 | 8.335 | +1.665 | 11.35 | 1.39 |
| Ca7 | 1 | 0.796 0.778 0.205 | 10 | 8.327 | +1.673 | 11.75 | 1.41 |
| Ca8 | 1 | 0.269 0.054 0.279 | 10 | 8.318 | +1.682 | 11.69 | 1.41 |
| Ca9 | 1 | 0.263 0.528 0.274 | 10 | 8.306 | +1.694 | 11.76 | 1.41 |
| Ca10 | 1 | 0.762 0.290 0.356 | 10 | 8.331 | +1.669 | 11.34 | 1.39 |
| Ca11 | 1 | 0.222 0.253 0.021 | 10 | 8.329 | +1.671 | 11.89 | 1.42 |
| Ca12 | 1 | 0.744 0.276 0.189 | 10 | 8.334 | +1.666 | 11.39 | 1.40 |
| Au1 | 1 | 0.339 0.792 0.529 | 19 | 18.502 | +0.498 | 29.78 | 1.92 |
| Au2 | 1 | 0.170 0.520 0.945 | 19 | 18.458 | +0.542 | 28.54 | 1.90 |
| Au3 | 1 | 0.302 0.016 0.451 | 19 | 18.455 | +0.545 | 27.80 | 1.88 |
| Au4 | 1 | 0.126 0.772 0.027 | 19 | 18.505 | +0.495 | 29.94 | 1.93 |
| F1 | 1 | 0.246 0.458 0.530 | 7 | 7.853 | -0.853 | 15.95 | 1.56 |
| F2 | 1 | 0.352 0.092 0.530 | 7 | 7.714 | -0.714 | 14.22 | 1.50 |
| F3 | 1 | 0.231 0.392 0.683 | 7 | 7.854 | -0.854 | 15.20 | 1.54 |
| F4 | 1 | 0.232 0.134 0.870 | 7 | 7.847 | -0.847 | 14.82 | 1.52 |
| F5 | 1 | 0.732 0.961 0.833 | 7 | 7.843 | -0.843 | 14.63 | 1.52 |
| F6 | 1 | 0.254 0.152 0.673 | 7 | 7.844 | -0.844 | 15.29 | 1.54 |
| F7 | 1 | 0.721 0.249 0.959 | 7 | 7.842 | -0.842 | 15.63 | 1.55 |
| F8 | 1 | 0.234 0.588 0.864 | 7 | 7.707 | -0.707 | 13.92 | 1.49 |
| F9 | 1 | 0.730 0.953 0.711 | 7 | 7.842 | -0.842 | 14.49 | 1.51 |
| F10 | 1 | 0.198 0.676 0.662 | 7 | 7.851 | -0.851 | 15.49 | 1.55 |
| F11 | 1 | 0.727 0.371 0.772 | 7 | 7.837 | -0.837 | 13.35 | 1.47 |
| F12 | 1 | 0.211 0.808 0.766 | 7 | 7.847 | -0.847 | 14.71 | 1.52 |
| F13 | 1 | 0.710 0.598 0.756 | 7 | 7.844 | -0.844 | 15.46 | 1.55 |
| F14 | 1 | 0.228 0.844 0.949 | 7 | 7.694 | -0.694 | 14.97 | 1.53 |
| F15 | 1 | 0.426 0.862 0.609 | 7 | 7.696 | -0.696 | 14.58 | 1.52 |
| F16 | 1 | 0.737 0.152 0.770 | 7 | 7.841 | -0.841 | 13.97 | 1.49 |
| F17 | 1 | 0.764 0.273 0.587 | 7 | 7.844 | -0.844 | 15.42 | 1.54 |
| F18 | 1 | 0.218 0.366 0.859 | 7 | 7.833 | -0.833 | 14.72 | 1.52 |
| F19 | 1 | 0.107 0.439 0.023 | 7 | 7.715 | -0.715 | 14.11 | 1.50 |
| F20 | 1 | 0.241 0.074 0.023 | 7 | 7.850 | -0.850 | 16.06 | 1.57 |
| F21 | 1 | 0.232 0.385 0.171 | 7 | 7.846 | -0.846 | 15.53 | 1.55 |
| F22 | 1 | 0.270 0.175 0.360 | 7 | 7.834 | -0.834 | 14.93 | 1.53 |
| F23 | 1 | 0.250 0.955 0.368 | 7 | 7.707 | -0.707 | 13.85 | 1.49 |
| F24 | 1 | 0.256 0.147 0.183 | 7 | 7.854 | -0.854 | 15.33 | 1.54 |
| F25 | 1 | 0.765 0.287 0.460 | 7 | 7.844 | -0.844 | 15.91 | 1.56 |
| F26 | 1 | 0.760 0.582 0.331 | 7 | 7.845 | -0.845 | 14.59 | 1.52 |
| F27 | 1 | 0.778 0.942 0.261 | 7 | 7.842 | -0.842 | 15.21 | 1.54 |
| F28 | 1 | 0.294 0.874 0.167 | 7 | 7.850 | -0.850 | 15.28 | 1.54 |
| F29 | 1 | 0.751 0.389 0.269 | 7 | 7.843 | -0.843 | 14.19 | 1.50 |
| F30 | 1 | 0.282 0.734 0.266 | 7 | 7.846 | -0.846 | 14.55 | 1.51 |
| F31 | 1 | 0.774 0.591 0.210 | 7 | 7.846 | -0.846 | 14.82 | 1.52 |
| F32 | 1 | 0.256 0.714 0.452 | 7 | 7.702 | -0.702 | 14.86 | 1.52 |
| F33 | 1 | 0.018 0.705 0.106 | 7 | 7.699 | -0.699 | 14.45 | 1.51 |
| F34 | 1 | 0.760 0.170 0.273 | 7 | 7.837 | -0.837 | 13.42 | 1.47 |
| F35 | 1 | 0.722 0.257 0.086 | 7 | 7.845 | -0.845 | 15.57 | 1.55 |
| F36 | 1 | 0.256 0.406 0.369 | 7 | 7.849 | -0.849 | 14.77 | 1.52 |

For an error bar the charges were found again in r²SCAN with lighter settings: 500 eV, a 3×1×1 mesh, a grid of 48×144×270 points and no rVV10.

```
* Integrated atomic properties
# Integrable properties 1 to 4
# Id   cp   ncp   Name  Z   mult     Volume            Pop             Lap          electrons
  1    1    1      F    9   --   1.07209189E+02  1.01747928E+01  7.51537223E-01  7.85156980E+00
  2    2    2      F    9   --   9.52676246E+01  9.85402910E+00 -6.75538933E-01  7.71101256E+00
  3    3    3      F    9   --   1.02595151E+02  9.76975747E+00 -8.68068291E-02  7.85316302E+00
  4    4    4      F    9   --   1.00045264E+02  9.82613803E+00  2.03157852E-01  7.84811291E+00
  5    5    5      F    9   --   9.84324676E+01  9.80555206E+00 -1.29268436E-03  7.84383812E+00
  6    6    6      F    9   --   1.03263529E+02  9.94132691E+00  8.60014337E-02  7.84538962E+00
  7    7    7      F    9   --   1.05482189E+02  9.87564683E+00  2.72222973E-01  7.84265123E+00
  8    8    8      F    9   --   9.34817549E+01  9.60358641E+00  3.59090163E-01  7.70515358E+00
  9    9    9      F    9   --   9.73412063E+01  9.92348951E+00 -2.60150041E-01  7.84084054E+00
  10   10   10     F    9   --   1.04311510E+02  9.73233611E+00 -5.93105799E-02  7.85031619E+00
  11   11   11     F    9   --   8.99804720E+01  9.69735900E+00  2.39724611E-02  7.83764665E+00
  12   12   12     F    9   --   9.91962509E+01  9.76891055E+00 -7.60203396E-02  7.84665132E+00
  13   13   13     F    9   --   1.04002263E+02  1.01488022E+01 -4.56189513E-01  7.84306899E+00
  14   14   14     F    9   --   1.00869786E+02  9.62962141E+00 -8.18731926E-02  7.69227447E+00
  15   15   15     F    9   --   9.80463280E+01  9.65024593E+00  3.08625201E-01  7.69397989E+00
  16   16   16     F    9   --   9.37668595E+01  9.97758812E+00  8.73257074E-02  7.83944468E+00
  17   17   17     F    9   --   1.03808529E+02  9.69981123E+00  3.31600762E-01  7.84385266E+00
  18   18   18     F    9   --   9.89624438E+01  9.77169378E+00  3.13657190E-01  7.83199453E+00
  19   19   19     F    9   --   9.45699133E+01  9.79111048E+00  3.09038466E-02  7.71178454E+00
  20   20   20     F    9   --   1.07973094E+02  9.76775524E+00  3.46518721E-01  7.84880388E+00
  21   21   21     F    9   --   1.04827808E+02  9.76628837E+00 -4.65760240E-02  7.84753954E+00
  22   22   22     F    9   --   1.00388686E+02  9.81574544E+00  4.31164222E-02  7.83294112E+00
  23   23   23     F    9   --   9.29236170E+01  9.59677850E+00 -2.07022418E-01  7.70406572E+00
  24   24   24     F    9   --   1.03361622E+02  9.77321821E+00  1.07727890E-01  7.85329103E+00
  25   25   25     F    9   --   1.07313458E+02  9.82340163E+00  5.05941950E-01  7.84498049E+00
  26   26   26     F    9   --   9.80882668E+01  9.74460710E+00 -3.09903803E-01  7.84471968E+00
  27   27   27     F    9   --   1.02345834E+02  9.69629177E+00  1.41454839E-01  7.84174821E+00
  28   28   28     F    9   --   1.02946065E+02  1.01010023E+01 -9.41725161E-02  7.84967854E+00
  29   29   29     F    9   --   9.51627890E+01  9.97293175E+00 -1.38610636E-01  7.84110393E+00
  30   30   30     F    9   --   9.81519357E+01  9.77986495E+00  1.11352066E-01  7.84615938E+00
  31   31   31     F    9   --   9.95987676E+01  9.80861449E+00 -2.58110693E-01  7.84538379E+00
  32   32   32     F    9   --   9.97721551E+01  9.81588413E+00 -7.48540413E-02  7.69960400E+00
  33   33   33     F    9   --   9.71697866E+01  9.60562652E+00  1.63413682E-01  7.69693569E+00
  34   34   34     F    9   --   9.04162499E+01  9.69576902E+00 -7.13351502E-03  7.83744871E+00
  35   35   35     F    9   --   1.04701632E+02  9.93237063E+00 -2.49870780E-01  7.84509562E+00
  36   36   36     F    9   --   9.97236782E+01  9.68922848E+00  4.81152793E-02  7.84951509E+00
  37   37   37     K    19  --   1.21355327E+02  1.77591562E+01 -7.63382258E-02  8.12120295E+00
  38   38   38     K    19  --   1.20116795E+02  1.72979237E+01  1.39160120E-01  8.11827990E+00
  39   39   39     Ca   20  --   8.06477918E+01  1.77324909E+01  1.20486090E-01  8.32470237E+00
  40   40   40     Ca   20  --   7.98169801E+01  2.26470653E+01  5.38438764E-02  8.30998860E+00
  41   41   41     Ca   20  --   7.93282178E+01  1.77264512E+01 -1.93234044E-01  8.31855643E+00
  42   42   42     Ca   20  --   7.65668294E+01  2.11990099E+01 -5.76497476E-01  8.33258996E+00
  43   43   43     Ca   20  --   8.05862715E+01  1.86382363E+01  1.33248640E+00  8.32758016E+00
  44   44   44     Ca   20  --   7.69124657E+01  1.85982005E+01  1.73123197E-01  8.33522292E+00
  45   45   45     Ca   20  --   7.96309791E+01  1.79159191E+01  1.47897845E-01  8.32697492E+00
  46   46   46     Ca   20  --   7.92126933E+01  1.89364436E+01 -2.57830346E-02  8.31731666E+00
  47   47   47     Ca   20  --   8.02883925E+01  1.91744296E+01  2.01169689E-01  8.30996821E+00
  48   48   48     Ca   20  --   7.69084981E+01  1.77658689E+01 -2.09946226E-01  8.33105359E+00
  49   49   49     Ca   20  --   8.06030601E+01  1.73738113E+01 -8.51528853E-02  8.32821854E+00
  50   50   50     Ca   20  --   7.72766916E+01  1.87781713E+01 -1.84099403E-01  8.33371244E+00
  51   51   51     Rb   37  --   1.54121477E+02  3.45878460E+01  1.19651579E-01  8.10867073E+00
  52   52   52     Rb   37  --   1.61833471E+02  3.69634989E+01 -2.73153328E-01  8.11700452E+00
  53   53   53     Rb   37  --   1.55880147E+02  3.46680155E+01  2.37063402E-01  8.11311451E+00
  54   54   54     Rb   37  --   1.52420428E+02  3.47549412E+01  6.95552944E-02  8.11058757E+00
  55   55   55     Rb   37  --   1.60197049E+02  3.51610293E+01  1.33288232E-01  8.11904693E+00
  56   56   56     Rb   37  --   1.56861293E+02  3.49192552E+01  3.30109934E-01  8.10898433E+00
  57   57   57     Au   79  --   2.01355099E+02  9.08501477E+01 -1.55194832E+00  1.85036531E+01
  58   58   58     Au   79  --   1.92838909E+02  8.18413431E+01 -4.40956065E-01  1.84595999E+01
  59   59   59     Au   79  --   1.87642993E+02  7.12696518E+01 -2.36697589E-01  1.84559675E+01
  60   60   60     Au   79  --   2.02358250E+02  7.88203043E+01 -3.56328186E-01  1.85062528E+01
------------------------------------------------------------------------------------------------
  Sum                            6.51025828E+03  1.14840639E+03 -1.88146720E-11  5.20000009E+02
```

critic2 took 5.9 s, reading the grids included, with 16 threads (AMD EPYC).

Then they were found with those settings in the hybrid HSE06.

```
       N       E                     dE             d eps       ncg     rms          rms(c)
DAV:   1    -0.435675551697E+03   -0.43568E+03   -0.67504E+00  1568   0.135E+01    0.138E+01
DAV:   2    -0.435782504029E+03   -0.10695E+00   -0.69269E-01  2008   0.404E+00    0.125E+01
DAV:   3    -0.435781497721E+03    0.10063E-02   -0.70451E-02  1824   0.102E+00    0.995E+00
DAV:   4    -0.435776617889E+03    0.48798E-02   -0.23152E-02  1224   0.491E-01    0.756E+00
DAV:   5    -0.435774990492E+03    0.16274E-02   -0.11288E-02   872   0.377E-01    0.586E+00
DAV:   6    -0.435774406107E+03    0.58438E-03   -0.67834E-03   848   0.364E-01    0.449E+00
DAV:   7    -0.435774185313E+03    0.22079E-03   -0.39819E-03   792   0.346E-01    0.343E+00
DAV:   8    -0.435774078584E+03    0.10673E-03   -0.23751E-03   688   0.296E-01    0.262E+00
DAV:   9    -0.435774006141E+03    0.72443E-04   -0.12823E-03   600   0.280E-01    0.195E+00
DAV:  10    -0.435773990361E+03    0.15780E-04   -0.10996E-03   592   0.242E-01    0.149E+00
DAV:  11    -0.435774001900E+03   -0.11540E-04   -0.84962E-04   592   0.230E-01    0.111E+00
DAV:  12    -0.435774026130E+03   -0.24230E-04   -0.70546E-04   608   0.199E-01    0.830E-01
DAV:  13    -0.435774051898E+03   -0.25768E-04   -0.54611E-04   592   0.187E-01    0.619E-01
DAV:  14    -0.435774076879E+03   -0.24981E-04   -0.44984E-04   592   0.160E-01
   1 F= -.43577408E+03 E0= -.43577408E+03  d E =-.207994E-35
```

```
* Integrated atomic properties
# Integrable properties 1 to 4
# Id   cp   ncp   Name  Z   mult     Volume            Pop             Lap          electrons
  1    1    1      F    9   --   1.07337601E+02  1.01836711E+01  8.33326384E-01  7.86056196E+00
  2    2    2      F    9   --   9.57049539E+01  9.86771815E+00 -7.10568642E-01  7.72536646E+00
  3    3    3      F    9   --   1.02723587E+02  9.77819838E+00 -8.25819889E-02  7.86151768E+00
  4    4    4      F    9   --   1.00131243E+02  9.83524845E+00  2.02123886E-01  7.85579263E+00
  5    5    5      F    9   --   9.84891623E+01  9.81504156E+00  3.47540750E-02  7.85163103E+00
  6    6    6      F    9   --   1.03363778E+02  9.95077209E+00  9.03147197E-02  7.85389647E+00
  7    7    7      F    9   --   1.05769263E+02  9.88489543E+00  2.54017087E-01  7.85197380E+00
  8    8    8      F    9   --   9.39428067E+01  9.61851798E+00  3.32615912E-01  7.72047060E+00
  9    9    9      F    9   --   9.74178875E+01  9.93320398E+00 -2.42961915E-01  7.84926551E+00
  10   10   10     F    9   --   1.04494367E+02  9.74201442E+00 -5.56712001E-02  7.86025431E+00
  11   11   11     F    9   --   9.01037837E+01  9.70673765E+00  2.77569796E-03  7.84669612E+00
  12   12   12     F    9   --   9.92925171E+01  9.77833707E+00 -5.40170939E-02  7.85491966E+00
  13   13   13     F    9   --   1.04121833E+02  1.01579977E+01 -4.45329137E-01  7.85234358E+00
  14   14   14     F    9   --   1.01344325E+02  9.64470167E+00 -8.66287963E-02  7.70735683E+00
  15   15   15     F    9   --   9.84993218E+01  9.66516643E+00  2.90275069E-01  7.70904325E+00
  16   16   16     F    9   --   9.39471307E+01  9.98709799E+00  1.16301032E-01  7.84769446E+00
  17   17   17     F    9   --   1.03933021E+02  9.70872994E+00  3.15775206E-01  7.85264109E+00
  18   18   18     F    9   --   9.93112669E+01  9.78314659E+00  3.02584869E-01  7.84395740E+00
  19   19   19     F    9   --   9.50166003E+01  9.80518416E+00  5.44428442E-02  7.72676832E+00
  20   20   20     F    9   --   1.08126291E+02  9.77731729E+00  4.25549705E-01  7.85802764E+00
  21   21   21     F    9   --   1.04942833E+02  9.77579497E+00 -4.70197770E-02  7.85659337E+00
  22   22   22     F    9   --   1.00743964E+02  9.82717500E+00  3.62785611E-02  7.84485412E+00
  23   23   23     F    9   --   9.33775209E+01  9.61171141E+00 -2.08257748E-01  7.71908791E+00
  24   24   24     F    9   --   1.03486867E+02  9.78178611E+00  1.02036007E-01  7.86166617E+00
  25   25   25     F    9   --   1.07630280E+02  9.83270037E+00  4.95764821E-01  7.85456246E+00
  26   26   26     F    9   --   9.81710064E+01  9.75421926E+00 -2.94916374E-01  7.85275133E+00
  27   27   27     F    9   --   1.02459260E+02  9.70570002E+00  1.38656578E-01  7.85064772E+00
  28   28   28     F    9   --   1.03093835E+02  1.01105037E+01 -9.24669377E-02  7.85920121E+00
  29   29   29     F    9   --   9.53432245E+01  9.98236497E+00 -1.17405816E-01  7.84951541E+00
  30   30   30     F    9   --   9.82444818E+01  9.78931546E+00  1.18211204E-01  7.85424544E+00
  31   31   31     F    9   --   9.96854515E+01  9.81811709E+00 -2.73860284E-01  7.85384511E+00
  32   32   32     F    9   --   1.00248566E+02  9.83072633E+00 -6.54654784E-02  7.71447801E+00
  33   33   33     F    9   --   9.76227847E+01  9.62064725E+00  1.74082885E-01  7.71233945E+00
  34   34   34     F    9   --   9.05406663E+01  9.70506166E+00 -2.00874718E-02  7.84642763E+00
  35   35   35     F    9   --   1.04833873E+02  9.94110225E+00 -2.69108608E-01  7.85390599E+00
  36   36   36     F    9   --   9.98226687E+01  9.69838618E+00  5.12454154E-02  7.85753903E+00
  37   37   37     K    19  --   1.21370947E+02  1.77533996E+01 -6.91748330E-02  8.11461886E+00
  38   38   38     K    19  --   1.20169844E+02  1.72919450E+01  1.35700069E-01  8.11262689E+00
  39   39   39     Ca   20  --   8.03347726E+01  1.77130927E+01  1.01767592E-01  8.30540945E+00
  40   40   40     Ca   20  --   7.95176504E+01  2.26293621E+01  1.28232874E-02  8.29100973E+00
  41   41   41     Ca   20  --   7.90008278E+01  1.77076556E+01 -1.85234868E-01  8.30034630E+00
  42   42   42     Ca   20  --   7.62207946E+01  2.11805048E+01 -5.53608397E-01  8.31378894E+00
  43   43   43     Ca   20  --   8.02449371E+01  1.86189378E+01  1.29506595E+00  8.30889827E+00
  44   44   44     Ca   20  --   7.65696198E+01  1.85788272E+01  1.77209688E-01  8.31585725E+00
  45   45   45     Ca   20  --   7.93080710E+01  1.78965004E+01  1.48393655E-01  8.30753763E+00
  46   46   46     Ca   20  --   7.88841583E+01  1.89179671E+01 -1.82775536E-02  8.29917311E+00
  47   47   47     Ca   20  --   7.99946469E+01  1.91562893E+01  1.81716385E-01  8.29105361E+00
  48   48   48     Ca   20  --   7.65588171E+01  1.77470627E+01 -2.01032496E-01  8.31240244E+00
  49   49   49     Ca   20  --   8.02568087E+01  1.73543333E+01 -8.76307390E-02  8.30936443E+00
  50   50   50     Ca   20  --   7.69287687E+01  1.87587764E+01 -1.69176972E-01  8.31448970E+00
  51   51   51     Rb   37  --   1.54148824E+02  3.45820154E+01  8.59852413E-02  8.10251799E+00
  52   52   52     Rb   37  --   1.62087410E+02  3.69569811E+01 -2.73669535E-01  8.11136976E+00
  53   53   53     Rb   37  --   1.55860871E+02  3.46619556E+01  2.15334387E-01  8.10624669E+00
  54   54   54     Rb   37  --   1.52414200E+02  3.47490860E+01  9.41404099E-02  8.10397691E+00
  55   55   55     Rb   37  --   1.60431358E+02  3.51546049E+01  1.25082041E-01  8.11313959E+00
  56   56   56     Rb   37  --   1.56971416E+02  3.49131290E+01  3.42170333E-01  8.10380928E+00
  57   57   57     Au   79  --   2.00194892E+02  9.08225096E+01 -1.58792654E+00  1.84793534E+01
  58   58   58     Au   79  --   1.91713548E+02  8.18148389E+01 -5.02715258E-01  1.84366754E+01
  59   59   59     Au   79  --   1.86556343E+02  7.12443498E+01 -2.01202149E-01  1.84331923E+01
  60   60   60     Au   79  --   2.01200734E+02  7.87922819E+01 -3.70524397E-01  1.84813120E+01
------------------------------------------------------------------------------------------------
  Sum                            6.51025828E+03  1.14840542E+03 -1.37441170E-11  5.20000009E+02
```

The error bar is the root of the sum of the squares of the two changes in each element's mean. It covers the settings and the choice between these two functionals, and not the choice of how to divide space.

| Element | First run (e) | Lighter settings (e) | HSE06 (e) | ± |
| --- | --- | --- | --- | --- |
| Rb | +0.889 | +0.887 | +0.893 | 0.006 |
| K | +0.882 | +0.880 | +0.886 | 0.006 |
| Ca | +1.676 | +1.675 | +1.694 | 0.019 |
| Au | +0.520 | +0.519 | +0.542 | 0.024 |
| F | -0.814 | -0.813 | -0.823 | 0.010 |

Hirshfeld's rule divides space otherwise. It shares the density at each point among the atoms in proportion to their free, neutral densities, and usually gives smaller charges. Here it was applied to the smooth valence density of the first run.

```
* Integrated atomic properties
# Integrable properties 1 to 4
# Id   cp   ncp   Name  Z   mult     Volume            Pop             Lap          electrons
  1    1    1      F    9   --   6.66815831E+01  9.26326263E+00 -2.12133130E+00  7.33863658E+00
  2    2    2      F    9   --   6.26967452E+01  9.19571515E+00 -2.08433206E+00  7.21577567E+00
  3    3    3      F    9   --   6.09005815E+01  9.18600351E+00 -2.50054623E+00  7.24586576E+00
  4    4    4      F    9   --   6.06543875E+01  9.21898160E+00 -2.48001187E+00  7.24445437E+00
  5    5    5      F    9   --   6.12669096E+01  9.28698342E+00 -2.31208266E+00  7.28933053E+00
  6    6    6      F    9   --   6.16990978E+01  9.24619482E+00 -2.43143141E+00  7.25179322E+00
  7    7    7      F    9   --   6.13010406E+01  9.22845658E+00 -2.49373379E+00  7.23642217E+00
  8    8    8      F    9   --   6.16033720E+01  9.25695952E+00 -2.09036950E+00  7.21593164E+00
  9    9    9      F    9   --   5.96994004E+01  9.18621553E+00 -2.44766970E+00  7.25167422E+00
  10   10   10     F    9   --   6.43767100E+01  9.23160161E+00 -2.25111604E+00  7.30040038E+00
  11   11   11     F    9   --   5.43171088E+01  9.22502115E+00 -2.63652516E+00  7.21203955E+00
  12   12   12     F    9   --   6.06667646E+01  9.20242954E+00 -2.47687883E+00  7.24770464E+00
  13   13   13     F    9   --   6.13391012E+01  9.22783731E+00 -2.49756180E+00  7.23788099E+00
  14   14   14     F    9   --   6.80762416E+01  9.20477668E+00 -1.88535569E+00  7.24231585E+00
  15   15   15     F    9   --   6.36607540E+01  9.36226949E+00 -2.04862016E+00  7.20697599E+00
  16   16   16     F    9   --   5.60100515E+01  9.13949909E+00 -2.64102370E+00  7.20814979E+00
  17   17   17     F    9   --   6.06750546E+01  9.25261810E+00 -2.54243145E+00  7.22826370E+00
  18   18   18     F    9   --   5.90749503E+01  9.24296331E+00 -2.40297846E+00  7.25199409E+00
  19   19   19     F    9   --   6.22679787E+01  9.19763384E+00 -2.10361570E+00  7.21640889E+00
  20   20   20     F    9   --   6.73742895E+01  9.30599923E+00 -2.10660814E+00  7.33463860E+00
  21   21   21     F    9   --   6.22345003E+01  9.16614953E+00 -2.40758750E+00  7.25901075E+00
  22   22   22     F    9   --   5.97121678E+01  9.19129497E+00 -2.39006266E+00  7.25437315E+00
  23   23   23     F    9   --   6.14370442E+01  9.20781303E+00 -2.08349004E+00  7.21684620E+00
  24   24   24     F    9   --   6.12792165E+01  9.20193167E+00 -2.49275114E+00  7.24736175E+00
  25   25   25     F    9   --   6.18996294E+01  9.22987647E+00 -2.48529082E+00  7.23910847E+00
  26   26   26     F    9   --   6.10235108E+01  9.31880504E+00 -2.32371998E+00  7.28992857E+00
  27   27   27     F    9   --   6.06424251E+01  9.18100383E+00 -2.49944247E+00  7.23768415E+00
  28   28   28     F    9   --   6.37837899E+01  9.40983416E+00 -2.27333621E+00  7.29699921E+00
  29   29   29     F    9   --   5.66216299E+01  9.19327778E+00 -2.63163700E+00  7.21088970E+00
  30   30   30     F    9   --   6.02379033E+01  9.25081721E+00 -2.48370017E+00  7.24688096E+00
  31   31   31     F    9   --   6.03647013E+01  9.23822456E+00 -2.45109905E+00  7.25495576E+00
  32   32   32     F    9   --   6.78382036E+01  9.17968008E+00 -1.87945201E+00  7.25389443E+00
  33   33   33     F    9   --   6.34296242E+01  9.19577629E+00 -2.06116657E+00  7.20923896E+00
  34   34   34     F    9   --   5.44059650E+01  9.16240408E+00 -2.63663022E+00  7.21133581E+00
  35   35   35     F    9   --   6.10085039E+01  9.33836417E+00 -2.53826589E+00  7.23114630E+00
  36   36   36     F    9   --   6.06401342E+01  9.22497691E+00 -2.47465447E+00  7.24909180E+00
  37   37   37     K    19  --   1.68095707E+02  1.94143298E+01  2.31608146E+00  8.67630922E+00
  38   38   38     K    19  --   1.67250133E+02  1.81962957E+01  2.49388557E+00  8.70506467E+00
  39   39   39     Ca   20  --   1.72322835E+02  1.88359618E+01  5.21777770E+00  9.61024731E+00
  40   40   40     Ca   20  --   1.60609970E+02  1.89811501E+01  5.29062156E+00  9.58695931E+00
  41   41   41     Ca   20  --   1.68442567E+02  1.91772459E+01  5.17257339E+00  9.57794774E+00
  42   42   42     Ca   20  --   1.62687749E+02  1.95587436E+01  5.21553668E+00  9.60647237E+00
  43   43   43     Ca   20  --   1.78501266E+02  1.89051590E+01  5.07004175E+00  9.59050505E+00
  44   44   44     Ca   20  --   1.59699464E+02  1.93411703E+01  5.13902688E+00  9.59297146E+00
  45   45   45     Ca   20  --   1.70232976E+02  1.95045997E+01  5.23087539E+00  9.61627981E+00
  46   46   46     Ca   20  --   1.68330539E+02  1.89287793E+01  5.17558562E+00  9.57540720E+00
  47   47   47     Ca   20  --   1.62230795E+02  2.07137621E+01  5.24633617E+00  9.58737319E+00
  48   48   48     Ca   20  --   1.64143339E+02  1.94070624E+01  5.18461225E+00  9.60512636E+00
  49   49   49     Ca   20  --   1.78214218E+02  1.94712517E+01  5.08140578E+00  9.58950191E+00
  50   50   50     Ca   20  --   1.61897462E+02  1.98795087E+01  5.11119749E+00  9.59333676E+00
  51   51   51     Rb   37  --   2.01894853E+02  3.53020149E+01  2.54909999E+00  8.67996380E+00
  52   52   52     Rb   37  --   2.02862604E+02  3.92102062E+01  2.19837873E+00  8.61835631E+00
  53   53   53     Rb   37  --   2.00602432E+02  3.50423734E+01  2.34833107E+00  8.64156280E+00
  54   54   54     Rb   37  --   1.98003490E+02  3.52499958E+01  2.55537474E+00  8.68057223E+00
  55   55   55     Rb   37  --   1.99834915E+02  3.58618431E+01  2.23179781E+00  8.62334652E+00
  56   56   56     Rb   37  --   2.02818912E+02  3.88072780E+01  2.52418419E+00  8.67917823E+00
  57   57   57     Au   79  --   1.90327018E+02  7.16686220E+01  7.98265992E-01  1.86850796E+01
  58   58   58     Au   79  --   1.85530205E+02  7.36074197E+01  8.78407600E-01  1.86576654E+01
  59   59   59     Au   79  --   1.82546475E+02  8.40016405E+01  8.76725173E-01  1.86557783E+01
  60   60   60     Au   79  --   1.92277286E+02  8.45282181E+01  7.60386877E-01  1.86795951E+01
------------------------------------------------------------------------------------------------
  Sum                            6.51025828E+03  1.13594628E+03  2.26694996E-10  5.20000003E+02
```

critic2 took 23.4 s, reading the grids included, with 16 threads (AMD EPYC).

| Element | Valence | Mean N | Hirshfeld charge (e) | Bader charge (e) |
| --- | --- | --- | --- | --- |
| Rb | 9 | 8.654 | +0.346 | +0.889 |
| K | 9 | 8.691 | +0.309 | +0.882 |
| Ca | 10 | 9.594 | +0.406 | +1.676 |
| Au | 19 | 18.670 | +0.330 | +0.520 |
| F | 7 | 7.247 | -0.247 | -0.814 |

The nominal charges are oxidation states that were assumed with the composition, and not calculated, so they need not be this structure's. Against them the mean Bader charges are Rb +0.89 for +1 (89%), K +0.88 for +1 (88%), Ca +1.68 for +2 (84%), Au +0.52 for +1 (52%) and F -0.81 for -1 (81%).

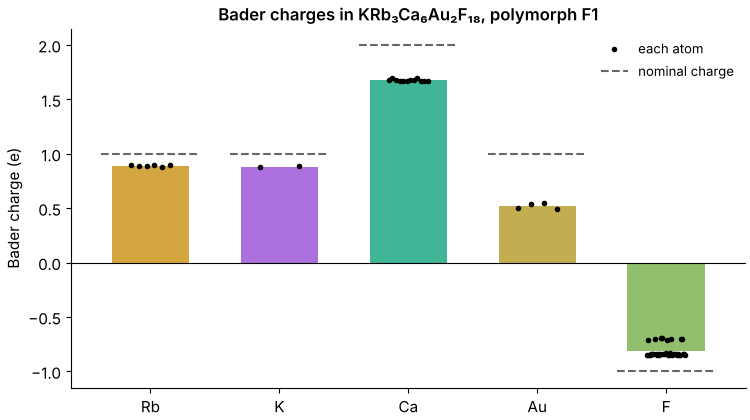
Ordering F1-10 (P1). The Bader charge of each atom (dots) and each element's mean (bars), with the assumed nominal charges (dashed).

Neighbours are pairs with no third atom in the sphere that they span, and within 1.2 times either atom's nearest distance, with each distance scaled by the two covalent radii. A contact with under a fifth of the density of the densest one between the same elements is left out, as is one whose line dips twice. Along each pair's straight line the density of all electrons was interpolated, and its least value found. That lies close to the bond critical point of an unbent bond. It is low where closed shells touch, and higher where electrons are shared. Its place divides the distance into two radii.

| Pair | Distance (Å) | In the cell | Least density (e/Å³) | First radius (Å) | Second radius (Å) |
| --- | --- | --- | --- | --- | --- |
| Au4–F14 | 1.993 | 1 | 0.779 | 1.06 | 0.94 |
| Au4–F33 | 1.996 | 1 | 0.768 | 1.06 | 0.94 |
| Au1–F32 | 1.998 | 1 | 0.767 | 1.06 | 0.94 |
| Au1–F15 | 2.001 | 1 | 0.763 | 1.06 | 0.94 |
| Au2–F8 | 2.009 | 1 | 0.742 | 1.06 | 0.94 |
| Au2–F19 | 2.011 | 1 | 0.736 | 1.07 | 0.95 |
| Au3–F23 | 2.011 | 1 | 0.740 | 1.07 | 0.95 |
| Au3–F2 | 2.020 | 1 | 0.721 | 1.07 | 0.95 |
| Ca5–F1 | 2.178 | 1 | 0.359 | 1.11 | 1.07 |
| Ca11–F20 | 2.178 | 1 | 0.360 | 1.11 | 1.07 |
| Ca12–F21 | 2.239 | 1 | 0.304 | 1.14 | 1.10 |
| Ca10–F22 | 2.245 | 1 | 0.298 | 1.14 | 1.10 |
| Ca4–F18 | 2.247 | 1 | 0.296 | 1.15 | 1.10 |
| Ca6–F6 | 2.249 | 1 | 0.296 | 1.15 | 1.10 |
| Ca7–F30 | 2.253 | 1 | 0.295 | 1.15 | 1.10 |
| Ca11–F7 | 2.254 | 1 | 0.291 | 1.15 | 1.10 |
| Ca12–F21 | 2.255 | 1 | 0.293 | 1.15 | 1.10 |
| Ca1–F12 | 2.256 | 1 | 0.293 | 1.15 | 1.11 |
| Ca10–F22 | 2.260 | 1 | 0.286 | 1.15 | 1.11 |
| Ca1–F9 | 2.261 | 1 | 0.288 | 1.15 | 1.11 |
| Ca3–F11 | 2.261 | 1 | 0.283 | 1.15 | 1.11 |
| Ca6–F16 | 2.261 | 1 | 0.285 | 1.15 | 1.11 |
| Ca4–F18 | 2.262 | 1 | 0.284 | 1.15 | 1.11 |
| Ca6–F6 | 2.262 | 1 | 0.288 | 1.15 | 1.11 |
| Ca11–F7 | 2.262 | 1 | 0.284 | 1.15 | 1.11 |
| Ca5–F25 | 2.263 | 1 | 0.284 | 1.15 | 1.11 |
| Ca5–F25 | 2.264 | 1 | 0.283 | 1.15 | 1.11 |
| Ca8–F34 | 2.264 | 1 | 0.281 | 1.15 | 1.11 |
| Ca8–F27 | 2.265 | 1 | 0.284 | 1.16 | 1.11 |
| Ca4–F16 | 2.267 | 1 | 0.280 | 1.16 | 1.11 |
| Ca7–F28 | 2.269 | 1 | 0.283 | 1.16 | 1.11 |
| Ca3–F13 | 2.270 | 1 | 0.281 | 1.16 | 1.11 |
| Ca9–F26 | 2.270 | 1 | 0.280 | 1.16 | 1.11 |
| Ca3–F11 | 2.271 | 1 | 0.275 | 1.16 | 1.11 |
| Ca1–F10 | 2.272 | 1 | 0.282 | 1.16 | 1.11 |
| Ca8–F34 | 2.273 | 1 | 0.274 | 1.16 | 1.11 |
| Ca8–F27 | 2.273 | 1 | 0.278 | 1.16 | 1.11 |
| Ca7–F31 | 2.275 | 1 | 0.278 | 1.16 | 1.11 |
| Ca10–F36 | 2.275 | 1 | 0.279 | 1.16 | 1.11 |
| Ca4–F4 | 2.276 | 1 | 0.278 | 1.16 | 1.12 |
| Ca5–F17 | 2.278 | 1 | 0.273 | 1.16 | 1.12 |
| Ca2–F5 | 2.279 | 1 | 0.274 | 1.16 | 1.12 |
| Ca12–F29 | 2.279 | 1 | 0.272 | 1.16 | 1.12 |
| Ca3–F13 | 2.280 | 1 | 0.273 | 1.16 | 1.12 |
| Ca11–F35 | 2.281 | 1 | 0.272 | 1.16 | 1.12 |
| Ca5–F17 | 2.283 | 1 | 0.270 | 1.16 | 1.12 |
| Ca9–F26 | 2.284 | 1 | 0.270 | 1.16 | 1.12 |
| Ca12–F34 | 2.285 | 1 | 0.263 | 1.17 | 1.12 |
| Ca6–F11 | 2.286 | 1 | 0.263 | 1.17 | 1.12 |
| Ca11–F35 | 2.288 | 1 | 0.266 | 1.17 | 1.12 |
| Ca10–F29 | 2.289 | 1 | 0.264 | 1.17 | 1.12 |
| Ca2–F5 | 2.291 | 1 | 0.266 | 1.17 | 1.12 |
| Ca11–F19 | 2.293 | 1 | 0.258 | 1.17 | 1.12 |
| Ca6–F17 | 2.294 | 1 | 0.258 | 1.17 | 1.12 |
| Ca4–F4 | 2.298 | 1 | 0.263 | 1.17 | 1.13 |
| Ca10–F36 | 2.298 | 1 | 0.263 | 1.17 | 1.13 |
| Ca4–F7 | 2.300 | 1 | 0.252 | 1.17 | 1.13 |
| Ca5–F2 | 2.302 | 1 | 0.253 | 1.17 | 1.13 |
| Ca7–F28 | 2.305 | 1 | 0.258 | 1.18 | 1.13 |
| Ca1–F10 | 2.309 | 1 | 0.255 | 1.18 | 1.13 |
| Ca12–F35 | 2.318 | 1 | 0.242 | 1.18 | 1.14 |
| Ca3–F8 | 2.322 | 1 | 0.234 | 1.18 | 1.14 |
| Ca10–F25 | 2.322 | 1 | 0.239 | 1.18 | 1.14 |
| Ca8–F23 | 2.333 | 1 | 0.227 | 1.19 | 1.14 |
| Ca7–F30 | 2.347 | 1 | 0.231 | 1.20 | 1.15 |
| Ca8–F22 | 2.357 | 1 | 0.222 | 1.20 | 1.15 |
| Ca3–F18 | 2.360 | 1 | 0.220 | 1.20 | 1.16 |
| Ca1–F12 | 2.363 | 1 | 0.222 | 1.21 | 1.16 |
| Ca6–F3 | 2.364 | 1 | 0.221 | 1.21 | 1.16 |
| Ca7–F27 | 2.364 | 1 | 0.214 | 1.21 | 1.16 |
| Ca10–F34 | 2.366 | 1 | 0.212 | 1.21 | 1.16 |
| Ca12–F24 | 2.368 | 1 | 0.219 | 1.21 | 1.16 |
| Ca9–F31 | 2.369 | 1 | 0.216 | 1.21 | 1.16 |
| Ca12–F24 | 2.369 | 1 | 0.219 | 1.21 | 1.16 |
| Ca6–F3 | 2.370 | 1 | 0.217 | 1.21 | 1.16 |
| Ca4–F11 | 2.374 | 1 | 0.207 | 1.21 | 1.16 |
| Ca2–F9 | 2.377 | 1 | 0.211 | 1.21 | 1.16 |
| Ca1–F13 | 2.388 | 1 | 0.201 | 1.22 | 1.17 |
| Ca9–F29 | 2.388 | 1 | 0.203 | 1.22 | 1.17 |
| Ca2–F16 | 2.396 | 1 | 0.198 | 1.22 | 1.17 |
| Ca2–F9 | 2.410 | 1 | 0.194 | 1.23 | 1.18 |
| Ca3–F3 | 2.414 | 1 | 0.193 | 1.23 | 1.18 |
| Ca8–F24 | 2.422 | 1 | 0.189 | 1.21 | 1.21 |
| Ca9–F31 | 2.451 | 1 | 0.175 | 1.23 | 1.23 |
| Ca2–F16 | 2.495 | 1 | 0.153 | 1.25 | 1.25 |
| Ca7–F33 | 2.504 | 1 | 0.142 | 1.28 | 1.23 |
| Ca9–F30 | 2.509 | 1 | 0.148 | 1.25 | 1.25 |
| Ca9–F29 | 2.513 | 1 | 0.146 | 1.26 | 1.26 |
| Ca2–F12 | 2.517 | 1 | 0.146 | 1.26 | 1.26 |
| Ca1–F15 | 2.563 | 1 | 0.124 | 1.28 | 1.28 |
| Ca9–F36 | 2.580 | 1 | 0.123 | 1.29 | 1.29 |
| Ca2–F4 | 2.592 | 1 | 0.120 | 1.30 | 1.30 |
| Au1–Au3 | 3.255 | 1 | 0.141 | 1.63 | 1.63 |
| K1–F5 | 2.523 | 1 | 0.160 | 1.31 | 1.21 |
| K2–F9 | 2.523 | 1 | 0.159 | 1.31 | 1.21 |
| K2–F15 | 2.545 | 1 | 0.148 | 1.32 | 1.22 |
| K2–F2 | 2.584 | 1 | 0.135 | 1.34 | 1.24 |
| K2–F6 | 2.585 | 1 | 0.138 | 1.34 | 1.24 |
| K1–F20 | 2.611 | 1 | 0.131 | 1.36 | 1.25 |
| K2–F2 | 2.618 | 1 | 0.122 | 1.36 | 1.26 |
| K1–F20 | 2.669 | 1 | 0.115 | 1.39 | 1.28 |
| K1–F14 | 2.697 | 1 | 0.104 | 1.40 | 1.29 |
| K2–F15 | 2.762 | 1 | 0.089 | 1.44 | 1.33 |
| K1–F4 | 2.766 | 1 | 0.090 | 1.44 | 1.33 |
| K1–F4 | 2.800 | 1 | 0.084 | 1.46 | 1.34 |
| K1–F14 | 2.801 | 1 | 0.080 | 1.46 | 1.34 |
| K1–F7 | 2.863 | 1 | 0.073 | 1.49 | 1.37 |
| Rb1–F5 | 2.601 | 1 | 0.175 | 1.40 | 1.20 |
| Rb4–F26 | 2.624 | 1 | 0.166 | 1.42 | 1.21 |
| Rb3–F26 | 2.628 | 1 | 0.165 | 1.42 | 1.21 |
| Rb6–F31 | 2.640 | 1 | 0.159 | 1.43 | 1.21 |
| Rb6–F33 | 2.665 | 1 | 0.149 | 1.44 | 1.23 |
| Rb6–F21 | 2.683 | 1 | 0.145 | 1.45 | 1.23 |
| Rb4–F23 | 2.686 | 1 | 0.141 | 1.45 | 1.24 |
| Rb4–F23 | 2.688 | 1 | 0.142 | 1.45 | 1.24 |
| Rb1–F8 | 2.690 | 1 | 0.140 | 1.45 | 1.24 |
| Rb1–F8 | 2.692 | 1 | 0.140 | 1.45 | 1.24 |
| Rb2–F1 | 2.696 | 1 | 0.142 | 1.46 | 1.24 |
| Rb6–F19 | 2.698 | 1 | 0.139 | 1.46 | 1.24 |
| Rb5–F28 | 2.710 | 1 | 0.139 | 1.46 | 1.25 |
| Rb3–F1 | 2.711 | 1 | 0.138 | 1.46 | 1.25 |
| Rb5–F20 | 2.718 | 1 | 0.136 | 1.47 | 1.25 |
| Rb2–F10 | 2.730 | 1 | 0.133 | 1.47 | 1.26 |
| Rb6–F19 | 2.731 | 1 | 0.126 | 1.47 | 1.26 |
| Rb2–F1 | 2.754 | 1 | 0.125 | 1.49 | 1.27 |
| Rb3–F1 | 2.759 | 1 | 0.125 | 1.49 | 1.27 |
| Rb4–F32 | 2.784 | 1 | 0.113 | 1.50 | 1.28 |
| Rb2–F10 | 2.790 | 1 | 0.116 | 1.51 | 1.28 |
| Rb5–F20 | 2.793 | 1 | 0.116 | 1.51 | 1.28 |
| Rb1–F14 | 2.796 | 1 | 0.109 | 1.51 | 1.29 |
| Rb5–F28 | 2.800 | 1 | 0.114 | 1.51 | 1.29 |
| Rb3–F32 | 2.804 | 1 | 0.109 | 1.51 | 1.29 |
| Rb2–F3 | 2.842 | 1 | 0.103 | 1.53 | 1.31 |
| Rb4–F30 | 2.853 | 1 | 0.100 | 1.54 | 1.31 |
| Rb4–F32 | 2.855 | 1 | 0.098 | 1.54 | 1.31 |
| Rb5–F24 | 2.867 | 1 | 0.097 | 1.55 | 1.32 |
| Rb1–F12 | 2.869 | 1 | 0.096 | 1.55 | 1.32 |
| Rb2–F3 | 2.871 | 1 | 0.097 | 1.55 | 1.32 |
| Rb3–F36 | 2.878 | 1 | 0.094 | 1.55 | 1.32 |
| Rb1–F14 | 2.879 | 1 | 0.093 | 1.55 | 1.32 |
| Rb1–F12 | 2.884 | 1 | 0.094 | 1.56 | 1.33 |
| Rb4–F30 | 2.897 | 1 | 0.092 | 1.56 | 1.33 |
| Rb5–F24 | 2.900 | 1 | 0.091 | 1.57 | 1.33 |
| Rb3–F32 | 2.902 | 1 | 0.087 | 1.57 | 1.33 |
| Rb3–F36 | 2.909 | 1 | 0.089 | 1.57 | 1.34 |
| Rb6–F33 | 2.919 | 1 | 0.085 | 1.58 | 1.34 |
| Rb4–F27 | 2.944 | 1 | 0.081 | 1.59 | 1.35 |
| Rb3–F25 | 2.984 | 1 | 0.076 | 1.58 | 1.40 |
| Rb5–F35 | 3.001 | 1 | 0.073 | 1.59 | 1.41 |
| Rb1–F13 | 3.067 | 1 | 0.062 | 1.63 | 1.44 |
| Rb2–F17 | 3.147 | 1 | 0.053 | 1.67 | 1.48 |
| Rb1–Rb1 | 3.536 | 1 | 0.037 | 1.77 | 1.77 |
| Rb2–Rb2 | 3.536 | 1 | 0.037 | 1.77 | 1.77 |
| Rb3–Rb3 | 3.536 | 1 | 0.037 | 1.77 | 1.77 |
| Rb4–Rb4 | 3.536 | 1 | 0.037 | 1.77 | 1.77 |
| Rb5–Rb5 | 3.536 | 1 | 0.037 | 1.77 | 1.77 |
| Rb6–Rb6 | 3.536 | 1 | 0.037 | 1.77 | 1.77 |
| Rb3–Rb4 | 3.642 | 1 | 0.032 | 1.82 | 1.82 |
| Rb2–Rb3 | 3.786 | 1 | 0.025 | 1.89 | 1.89 |
| Rb5–Au4 | 3.714 | 1 | 0.042 | 1.78 | 1.93 |
| Rb2–Au1 | 3.953 | 1 | 0.027 | 1.86 | 2.10 |
| Rb5–Au4 | 4.215 | 1 | 0.018 | 1.98 | 2.23 |
| K1–Ca4 | 3.432 | 1 | 0.029 | 1.75 | 1.68 |
| Rb4–Ca7 | 3.537 | 1 | 0.030 | 1.87 | 1.66 |
| Rb3–Ca10 | 3.553 | 1 | 0.029 | 1.88 | 1.67 |
| Rb1–Ca1 | 3.586 | 1 | 0.028 | 1.90 | 1.69 |
| Rb2–Ca6 | 3.619 | 1 | 0.027 | 1.92 | 1.70 |
| Rb5–Ca12 | 3.628 | 1 | 0.027 | 1.92 | 1.71 |
| K1–K1 | 3.536 | 1 | 0.021 | 1.77 | 1.77 |
| K2–K2 | 3.536 | 1 | 0.022 | 1.77 | 1.77 |

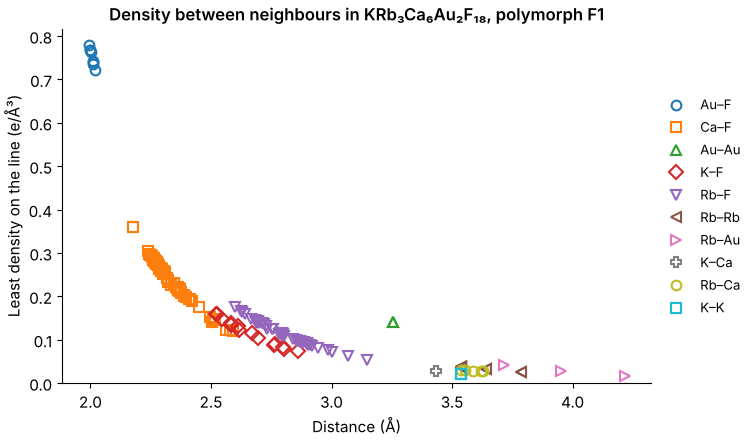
Ordering F1-10 (P1). The least electron density on the straight line between each pair of neighbours, against their distance.

This is the density in e/Å³ along the densest contact of each pair of elements, against the share of the way from the first atom to the second.

| Share | Au–F, 1.99 Å | Ca–F, 2.18 Å | Au–Au, 3.25 Å | K–F, 2.52 Å | Rb–F, 2.60 Å | Rb–Rb, 3.54 Å | Rb–Au, 3.71 Å | K–Ca, 3.43 Å | Rb–Ca, 3.54 Å | K–K, 3.54 Å |
| --- | --- | --- | --- | --- | --- | --- | --- | --- | --- | --- |
| 0.15 | 83.4 | 8.75 | 13.3 | 5.46 | 14.9 | 4 | 3.47 | 3.69 | 4 | 3.54 |
| 0.20 | 25 | 5.55 | 5.26 | 3.77 | 4.25 | 1.98 | 1.75 | 2.01 | 1.98 | 1.84 |
| 0.25 | 12.4 | 3.96 | 2.12 | 2.51 | 2.4 | 1.02 | 0.848 | 0.89 | 1.01 | 0.783 |
| 0.30 | 6.61 | 2.42 | 0.924 | 1.45 | 1.5 | 0.475 | 0.373 | 0.365 | 0.47 | 0.31 |
| 0.35 | 3.45 | 1.36 | 0.447 | 0.774 | 0.891 | 0.212 | 0.16 | 0.149 | 0.209 | 0.122 |
| 0.40 | 1.86 | 0.756 | 0.247 | 0.409 | 0.508 | 0.0958 | 0.0736 | 0.0664 | 0.0949 | 0.0522 |
| 0.45 | 1.12 | 0.462 | 0.163 | 0.231 | 0.294 | 0.0493 | 0.0445 | 0.0368 | 0.0486 | 0.0277 |
| 0.50 | 0.824 | 0.362 | 0.141 | 0.165 | 0.195 | 0.0374 | 0.0441 | 0.0288 | 0.0323 | 0.0219 |
| 0.55 | 0.791 | 0.398 | 0.168 | 0.174 | 0.178 | 0.0494 | 0.0655 | 0.0316 | 0.0302 | 0.0277 |
| 0.60 | 0.964 | 0.562 | 0.257 | 0.258 | 0.237 | 0.0959 | 0.119 | 0.0487 | 0.0416 | 0.0523 |
| 0.65 | 1.38 | 0.916 | 0.464 | 0.449 | 0.4 | 0.212 | 0.234 | 0.105 | 0.0852 | 0.122 |
| 0.70 | 2.14 | 1.59 | 0.952 | 0.859 | 0.761 | 0.476 | 0.499 | 0.277 | 0.226 | 0.31 |
| 0.75 | 3.46 | 2.82 | 2.16 | 1.72 | 1.54 | 1.02 | 1.18 | 0.777 | 0.658 | 0.783 |
| 0.80 | 5.64 | 5.01 | 5.31 | 3.44 | 3.16 | 1.99 | 3.15 | 2.06 | 1.83 | 1.84 |
| 0.85 | 8.74 | 8.49 | 13.3 | 6.71 | 6.34 | 4 | 8.98 | 4.45 | 4.19 | 3.54 |

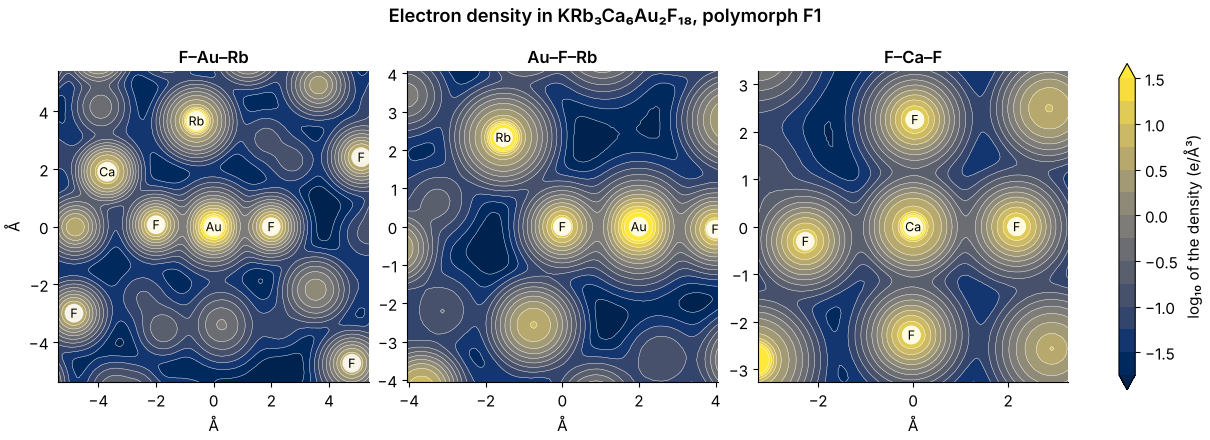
Ordering F1-10 (P1). The density of all electrons in planes through F–Au–Rb, Au–F–Rb and F–Ca–F, with contours a quarter of a decade apart. Atoms within 0.35 Å of a plane are labelled.

The electron localisation function, ELF, is near 1 where electrons pair, 0.5 in a uniform gas, and near 0 between closed shells. It was found from the smooth valence orbitals on a grid of 24×80×140 points, so it is only qualitative near a nucleus, and means nothing inside the cores. These are its values along the same lines.

| Share | Au–F | Ca–F | Au–Au | K–F | Rb–F | Rb–Rb | Rb–Au | K–Ca | Rb–Ca | K–K |
| --- | --- | --- | --- | --- | --- | --- | --- | --- | --- | --- |
| 0.25 | 0.59 | 0.86 | 0.50 | 0.87 | 0.89 | 0.88 | 0.88 | 0.84 | 0.88 | 0.83 |
| 0.30 | 0.52 | 0.85 | 0.42 | 0.86 | 0.89 | 0.82 | 0.78 | 0.70 | 0.81 | 0.68 |
| 0.35 | 0.41 | 0.76 | 0.34 | 0.78 | 0.85 | 0.63 | 0.50 | 0.35 | 0.59 | 0.32 |
| 0.40 | 0.27 | 0.46 | 0.25 | 0.49 | 0.69 | 0.23 | 0.11 | 0.07 | 0.21 | 0.06 |
| 0.45 | 0.17 | 0.15 | 0.15 | 0.14 | 0.31 | 0.03 | 0.02 | 0.01 | 0.04 | 0.01 |
| 0.50 | 0.13 | 0.08 | 0.11 | 0.04 | 0.08 | 0.01 | 0.03 | 0.01 | 0.01 | 0.00 |
| 0.55 | 0.23 | 0.16 | 0.17 | 0.06 | 0.05 | 0.03 | 0.14 | 0.01 | 0.01 | 0.01 |
| 0.60 | 0.47 | 0.41 | 0.29 | 0.26 | 0.17 | 0.24 | 0.30 | 0.01 | 0.01 | 0.05 |
| 0.65 | 0.70 | 0.70 | 0.38 | 0.58 | 0.48 | 0.63 | 0.37 | 0.08 | 0.05 | 0.32 |
| 0.70 | 0.79 | 0.81 | 0.45 | 0.77 | 0.73 | 0.82 | 0.41 | 0.41 | 0.35 | 0.67 |
| 0.75 | 0.78 | 0.83 | 0.52 | 0.83 | 0.82 | 0.88 | 0.47 | 0.77 | 0.73 | 0.83 |

| Pair | Mean ELF where the density is least |
| --- | --- |
| Au–F | 0.16 |
| Ca–F | 0.06 |
| Au–Au | 0.11 |
| K–F | 0.03 |
| Rb–F | 0.03 |
| Rb–Rb | 0.01 |
| Rb–Au | 0.01 |
| K–Ca | 0.01 |
| Rb–Ca | 0.01 |
| K–K | 0.00 |

Its maxima above 0.6 that lie over 0.45 Å from every nucleus mark bonding pairs, lone pairs, or the closed outer shell of an anion or a cation. One this close to a heavy atom can lie inside its core. In a void with almost no density the function is unreliable. Those over 0.5 Å beyond the nearest atom's covalent radius aren't listed. This is the highest beside each site.

| Nearest site | ELF | Fractional position | Distance (Å) | Next nearest | Its distance (Å) |
| --- | --- | --- | --- | --- | --- |
| Rb3 | 0.90 | 0.750 0.550 0.479 | 0.79 | F1 | 2.35 |
| Rb6 | 0.90 | 0.458 0.562 0.121 | 0.77 | F31 | 2.30 |
| Rb4 | 0.90 | 0.750 0.838 0.386 | 0.78 | F23 | 2.28 |
| Rb1 | 0.90 | 0.542 0.788 0.857 | 0.74 | F5 | 2.30 |
| Rb5 | 0.90 | 0.750 0.988 0.143 | 0.78 | F28 | 2.22 |
| Rb2 | 0.90 | 0.708 0.462 0.607 | 0.80 | F17 | 2.35 |
| K1 | 0.88 | 0.917 0.012 0.929 | 0.70 | F4 | 2.29 |
| K2 | 0.88 | 0.000 0.012 0.629 | 0.69 | F6 | 2.19 |
| Ca6 | 0.87 | 0.750 0.225 0.671 | 0.61 | F6 | 1.97 |
| Ca12 | 0.87 | 0.750 0.312 0.171 | 0.59 | F21 | 1.94 |
| Ca3 | 0.87 | 0.208 0.500 0.750 | 0.62 | F3 | 2.01 |
| Ca8 | 0.87 | 0.250 0.025 0.257 | 0.61 | F27 | 1.97 |
| Ca9 | 0.87 | 0.208 0.575 0.279 | 0.60 | F26 | 1.97 |
| Ca10 | 0.87 | 0.750 0.250 0.371 | 0.59 | F22 | 1.96 |
| Ca1 | 0.87 | 0.750 0.762 0.729 | 0.61 | F12 | 1.93 |
| Ca2 | 0.87 | 0.250 0.962 0.779 | 0.63 | F12 | 1.91 |
| Ca7 | 0.87 | 0.917 0.750 0.193 | 0.60 | F33 | 2.04 |
| Ca4 | 0.87 | 0.750 0.288 0.871 | 0.57 | F18 | 1.95 |
| Ca5 | 0.87 | 0.250 0.288 0.550 | 0.62 | F17 | 1.92 |
| Ca11 | 0.87 | 0.250 0.225 0.000 | 0.59 | F20 | 1.91 |
| F15 | 0.86 | 0.500 0.900 0.607 | 0.54 | K2 | 2.01 |
| F33 | 0.86 | 0.917 0.675 0.100 | 0.54 | Au4 | 2.15 |
| F23 | 0.86 | 0.208 0.912 0.371 | 0.55 | Rb4 | 2.21 |
| F14 | 0.86 | 0.375 0.862 0.950 | 0.57 | Au4 | 2.24 |
| F19 | 0.86 | 0.000 0.462 0.036 | 0.55 | Rb6 | 2.19 |
| F2 | 0.86 | 0.500 0.088 0.536 | 0.54 | K2 | 2.18 |
| F32 | 0.86 | 0.333 0.738 0.436 | 0.55 | Au1 | 2.20 |
| F8 | 0.85 | 0.333 0.625 0.864 | 0.58 | Rb1 | 2.11 |
| F31 | 0.84 | 0.833 0.562 0.193 | 0.55 | Rb6 | 2.27 |
| F9 | 0.84 | 0.708 0.988 0.693 | 0.58 | K2 | 2.05 |
| F34 | 0.84 | 0.750 0.200 0.293 | 0.57 | Ca10 | 1.79 |
| F30 | 0.84 | 0.292 0.688 0.271 | 0.57 | Ca9 | 1.95 |
| F4 | 0.84 | 0.250 0.100 0.886 | 0.55 | K1 | 2.33 |
| F6 | 0.84 | 0.250 0.112 0.686 | 0.56 | Ca2 | 2.33 |
| F11 | 0.84 | 0.750 0.350 0.793 | 0.53 | Ca4 | 1.86 |
| F13 | 0.84 | 0.708 0.638 0.743 | 0.56 | Ca1 | 1.83 |
| F29 | 0.84 | 0.750 0.362 0.250 | 0.54 | Ca12 | 1.73 |
| F18 | 0.84 | 0.208 0.400 0.843 | 0.55 | Ca3 | 1.82 |
| F28 | 0.84 | 0.292 0.888 0.143 | 0.56 | Rb5 | 2.40 |
| F36 | 0.84 | 0.208 0.438 0.386 | 0.56 | Rb3 | 2.36 |
| F5 | 0.84 | 0.708 0.962 0.857 | 0.55 | K1 | 2.00 |
| F12 | 0.84 | 0.167 0.850 0.771 | 0.55 | Ca2 | 2.02 |
| F24 | 0.84 | 0.333 0.125 0.164 | 0.56 | Rb5 | 2.32 |
| F16 | 0.84 | 0.708 0.175 0.750 | 0.54 | Ca6 | 1.74 |
| F25 | 0.84 | 0.750 0.275 0.436 | 0.56 | Ca10 | 1.79 |
| F26 | 0.84 | 0.750 0.550 0.350 | 0.58 | Rb3 | 2.14 |
| F3 | 0.84 | 0.125 0.400 0.664 | 0.56 | Ca6 | 2.25 |
| F27 | 0.84 | 0.792 0.900 0.250 | 0.57 | Ca7 | 1.80 |
| F10 | 0.84 | 0.208 0.650 0.643 | 0.54 | Rb2 | 2.40 |
| F21 | 0.84 | 0.208 0.425 0.186 | 0.59 | Ca9 | 2.36 |
| F7 | 0.84 | 0.750 0.262 0.936 | 0.55 | Ca4 | 1.80 |
| F22 | 0.84 | 0.125 0.175 0.371 | 0.57 | Ca10 | 1.90 |
| F20 | 0.84 | 0.208 0.038 0.036 | 0.54 | Rb5 | 2.34 |
| F35 | 0.84 | 0.750 0.275 0.107 | 0.54 | Ca12 | 1.83 |
| F1 | 0.84 | 0.125 0.488 0.529 | 0.55 | Rb3 | 2.34 |
| F17 | 0.84 | 0.792 0.250 0.607 | 0.54 | Ca6 | 1.85 |

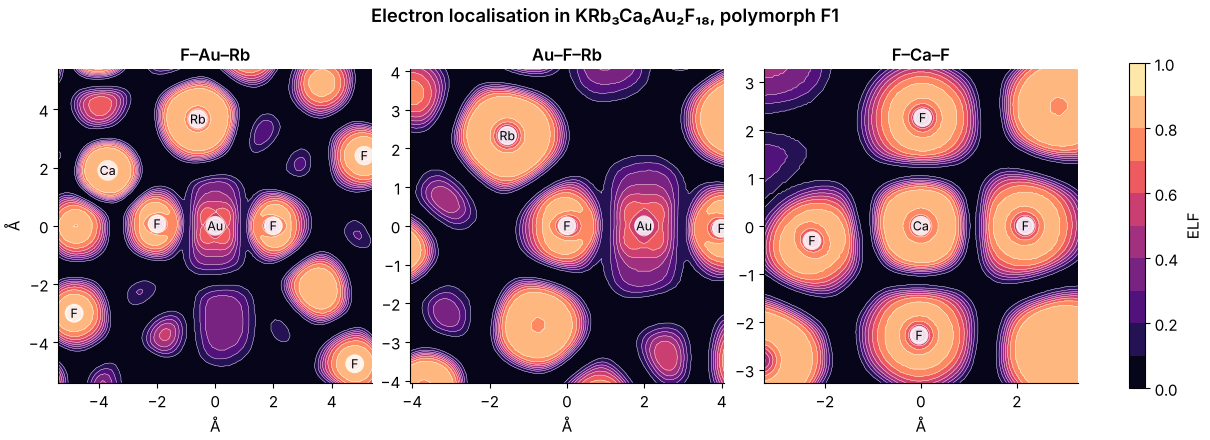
Ordering F1-10 (P1). The electron localisation function of the valence electrons in planes through F–Au–Rb, Au–F–Rb and F–Ca–F. Atoms within 0.35 Å of a plane are labelled, and values inside their cores mean nothing. Any specks or ragged edges where the density is low are numerical noise.

VASP averages an electron's electrostatic energy in the smooth density over a small sphere round each nucleus. Between atoms of one element, a lower energy tends to bind the core electrons more tightly. It isn't a core level, which also feels exchange and correlation, and the true shape of the atom's own shells inside its sphere. So calculated core levels can split by more or less. These are VASP's values in eV, with the atoms in order of atomic number.

```
 average (electrostatic) potential at core
       1-118.2600       2-120.0737       3-118.8379       4-118.2980       5-117.7561
       6-118.4922       7-119.0616       8-119.9058       9-118.1745      10-118.2115
      11-119.2084      12-118.3193      13-118.8031      14-119.6549      15-119.6104
      16-118.6729      17-119.0994      18-118.6333      19-120.1575      20-118.2521
      21-118.4689      22-118.5103      23-119.7605      24-118.7381      25-119.0180
      26-117.7615      27-118.7703      28-118.1728      29-118.5837      30-118.2931
      31-118.1703      32-119.6081      33-119.7092      34-119.1648      35-119.1120
      36-118.2982      37 -82.0827      38 -82.1803      39 -99.2324      40 -99.0818
      41 -99.5016      42 -98.9528      43 -99.4671      44 -99.2304      45 -99.1559
      46 -99.4218      47 -99.0848      48 -98.9291      49 -99.4899      50 -99.1908
      51 -56.9548      52 -57.2412      53 -56.9818      54 -56.8935      55 -57.2266
      56 -57.1535      57 -96.1894      58 -96.1081      59 -96.0270      60 -96.2949
```

| Site | Energy at the core (eV) | Below the element's mean (eV) | Madelung potential of the Bader charges (V) | Of the nominal charges (V) |
| --- | --- | --- | --- | --- |
| K1 | -82.083 | -0.05 | -9.01 | -10.83 |
| K2 | -82.180 | +0.05 | -8.96 | -10.76 |
| Rb1 | -56.955 | -0.12 | -8.53 | -10.46 |
| Rb2 | -57.241 | +0.17 | -7.61 | -8.65 |
| Rb3 | -56.982 | -0.09 | -8.33 | -9.94 |
| Rb4 | -56.894 | -0.18 | -8.70 | -10.62 |
| Rb5 | -57.227 | +0.15 | -7.59 | -8.57 |
| Rb6 | -57.154 | +0.08 | -8.03 | -9.45 |
| Ca1 | -99.232 | 0.00 | -16.62 | -20.37 |
| Ca2 | -99.082 | -0.15 | -17.35 | -21.19 |
| Ca3 | -99.502 | +0.27 | -16.23 | -19.61 |
| Ca4 | -98.953 | -0.28 | -16.44 | -19.59 |
| Ca5 | -99.467 | +0.24 | -15.84 | -18.93 |
| Ca6 | -99.230 | 0.00 | -16.18 | -19.58 |
| Ca7 | -99.156 | -0.07 | -16.70 | -20.45 |
| Ca8 | -99.422 | +0.19 | -16.40 | -19.78 |
| Ca9 | -99.085 | -0.14 | -17.33 | -21.03 |
| Ca10 | -98.929 | -0.30 | -16.49 | -19.57 |
| Ca11 | -99.490 | +0.26 | -15.79 | -18.93 |
| Ca12 | -99.191 | -0.04 | -16.23 | -19.53 |
| Au1 | -96.189 | +0.03 | -5.50 | -8.66 |
| Au2 | -96.108 | -0.05 | -5.89 | -8.80 |
| Au3 | -96.027 | -0.13 | -6.09 | -8.87 |
| Au4 | -96.295 | +0.14 | -5.31 | -8.59 |
| F1 | -118.260 | -0.56 | +8.85 | +10.28 |
| F2 | -120.074 | +1.25 | +7.62 | +11.12 |
| F3 | -118.838 | +0.02 | +9.45 | +10.99 |
| F4 | -118.298 | -0.52 | +8.51 | +9.77 |
| F5 | -117.756 | -1.07 | +7.55 | +8.06 |
| F6 | -118.492 | -0.33 | +8.57 | +9.71 |
| F7 | -119.062 | +0.24 | +9.77 | +11.83 |
| F8 | -119.906 | +1.08 | +6.98 | +10.04 |
| F9 | -118.174 | -0.65 | +8.08 | +8.79 |
| F10 | -118.212 | -0.61 | +8.67 | +10.08 |
| F11 | -119.208 | +0.39 | +10.16 | +12.08 |
| F12 | -118.319 | -0.50 | +8.21 | +8.88 |
| F13 | -118.803 | -0.02 | +9.04 | +10.21 |
| F14 | -119.655 | +0.83 | +6.34 | +9.47 |
| F15 | -119.610 | +0.79 | +6.24 | +9.48 |
| F16 | -118.673 | -0.15 | +9.12 | +10.52 |
| F17 | -119.099 | +0.28 | +9.66 | +11.29 |
| F18 | -118.633 | -0.19 | +9.03 | +11.30 |
| F19 | -120.157 | +1.33 | +7.82 | +11.31 |
| F20 | -118.252 | -0.57 | +8.79 | +10.29 |
| F21 | -118.469 | -0.35 | +8.64 | +9.88 |
| F22 | -118.510 | -0.31 | +8.91 | +11.14 |
| F23 | -119.760 | +0.94 | +6.67 | +9.73 |
| F24 | -118.738 | -0.08 | +9.32 | +10.89 |
| F25 | -119.018 | +0.20 | +9.74 | +11.84 |
| F26 | -117.761 | -1.06 | +7.59 | +8.21 |
| F27 | -118.770 | -0.05 | +8.95 | +10.13 |
| F28 | -118.173 | -0.65 | +8.56 | +9.95 |
| F29 | -118.584 | -0.24 | +9.01 | +10.48 |
| F30 | -118.293 | -0.53 | +8.18 | +8.94 |
| F31 | -118.170 | -0.65 | +8.13 | +8.93 |
| F32 | -119.608 | +0.79 | +6.50 | +9.68 |
| F33 | -119.709 | +0.89 | +6.58 | +9.91 |
| F34 | -119.165 | +0.34 | +10.08 | +12.04 |
| F35 | -119.112 | +0.29 | +9.73 | +11.40 |
| F36 | -118.298 | -0.52 | +8.56 | +9.89 |

The Madelung potentials are Ewald sums over point charges at the other nuclei. A higher one binds electrons more tightly, but it leaves out the atom's own charge and the shapes of its neighbours, so it need not follow small shifts. Their energy, E = ½ Σ qV, is -5.43 eV per atom with the Bader charges and -8.00 with the nominal ones.

### Means over the orderings

The weights are scaled to add to one: 0.859 and 0.141. The spread is the weighted standard deviation.

| Element | Bader charge (e) | Spread between orderings (e) | Volume (Å³) |
| --- | --- | --- | --- |
| Rb | +0.889 | 0.000 | 23.20 |
| K | +0.883 | 0.000 | 17.69 |
| Ca | +1.676 | 0.000 | 11.64 |
| Au | +0.523 | 0.001 | 28.77 |
| F | -0.814 | 0.000 | 14.83 |

| Pair | Distance (Å) | Least density (e/Å³) | Orderings that have it |
| --- | --- | --- | --- |
| Au–F | 2.009 | 0.744 | F1-1 (P21) and F1-10 (P1) |
| Ca–F | 2.325 | 0.247 | F1-1 (P21) and F1-10 (P1) |
| Au–Au | 3.226 | 0.148 | F1-1 (P21) and F1-10 (P1) |
| K–F | 2.665 | 0.120 | F1-1 (P21) and F1-10 (P1) |
| Rb–F | 2.814 | 0.113 | F1-1 (P21) and F1-10 (P1) |
| Rb–Rb | 3.607 | 0.034 | F1-1 (P21) and F1-10 (P1) |
| Rb–Ca | 3.576 | 0.028 | F1-1 (P21) and F1-10 (P1) |
| Rb–Au | 4.004 | 0.025 | F1-1 (P21) and F1-10 (P1) |
| K–K | 3.534 | 0.022 | F1-1 (P21) and F1-10 (P1) |
| K–Ca | 3.432 | 0.029 | F1-10 (P1) |

## Elastic constants of KRb3Ca6Au2F18, polymorph F1

The elastic tensor says how hard the crystal is to deform in each way, and so whether it is mechanically stable, how stiff a polycrystal or a film of it would be, and how fast sound travels in it. It is found here by straining the cell a little, relaxing the atoms and reading the stress.

This polymorph has several orderings, and the values are for one of them: F1-1, 60 atoms in P21, standing for 82% of the weight at 300 K.

### The set-up

The calculations are in VASP, with the projector augmented-wave method, plane waves up to 600 eV and r²SCAN+rVV10. The cell has 60 atoms, and its k-mesh is 5×2×1, centred on Γ. There is no spin polarisation or spin–orbit coupling. Every distorted cell keeps that mesh and the same Fourier grids, of which the finer is 54×180×320, so that the errors of the grids cancel between cells. VASP calculates one fixed geometry at a time, which is called a point, and a quasi-Newton optimiser outside it moves the atoms between points, with a first guess at the curvatures that it corrects as it goes. The first point of a run starts from rough orbitals in PBE.

These settings move the minimum a little, so the cell was relaxed again, from where an earlier relaxation had ended, and then the atoms alone. The points' volumes were 963.16, 944.02, 962.85, 962.85, 962.85, 962.85, 962.85, 962.85, 962.85, 962.85, 962.85, 962.85, 962.85, 962.85, 962.85, 962.85, 962.85 and 962.85 Å³. The second is a deliberate change, which tests the stress against the energy. A soft crystal's stress depends strongly on where its atoms sit, so the limit on forces is 3 meV/Å, or 6 after eight points. VASP's input for the last of these points was:

```
ENCUT = 600
PREC = Normal
LASPH = True
GGA_COMPAT = False
LMAXMIX = 6
LREAL = False
ISIF = 2
ALGO = Normal
EDIFF = 3e-06
NELM = 100
NELMIN = 14
NBANDS = 314
ISMEAR = 0
SIGMA = 0.03
NGXF = 54
NGYF = 180
NGZF = 320
NGX = 24
NGY = 80
NGZ = 144
AMIX = 0.4
AMIX_MAG = 0.6
BMIX_MAG = 0.3
AMIN = 0.1
METAGGA = R2SCAN
LUSE_VDW = True
IVDW_NL = 2
BPARAM = 11.95
CPARAM = 0.0093
```

At the first point the electrons settled in these cycles, whose columns are the step, the energy in eV, its change, the change of the band energy, the number of evaluations, and the residuals of the orbitals and of the density:

```
DAV:   1    -0.755690703814E+03   -0.75569E+03   -0.13542E+01  5648   0.169E+01    0.352E+01
DAV:   2    -0.755604937352E+03    0.85766E-01   -0.15726E+00  6568   0.760E+00    0.261E+01
DAV:   3    -0.755629301712E+03   -0.24364E-01   -0.91240E-01  7120   0.431E+00    0.128E+01
DAV:   4    -0.755573407732E+03    0.55894E-01   -0.38608E-01  7072   0.305E+00    0.630E+00
DAV:   5    -0.755574679005E+03   -0.12713E-02   -0.41974E-02  7016   0.988E-01    0.675E-01
DAV:   6    -0.755575082404E+03   -0.40340E-03   -0.10493E-02  7536   0.434E-01    0.265E+00
DAV:   7    -0.755575106623E+03   -0.24219E-04   -0.28194E-03  7464   0.233E-01    0.226E+00
DAV:   8    -0.755574592589E+03    0.51403E-03   -0.16357E-03  7384   0.254E-01    0.189E-01
DAV:   9    -0.755574532544E+03    0.60045E-04   -0.88470E-04  7504   0.122E-01    0.520E-01
DAV:  10    -0.755574517938E+03    0.14606E-04   -0.24496E-04  7424   0.794E-02    0.138E-01
DAV:  11    -0.755574473611E+03    0.44327E-04   -0.10563E-04  7200   0.478E-02    0.583E-02
DAV:  12    -0.755574444605E+03    0.29007E-04   -0.56037E-05  6560   0.440E-02    0.848E-02
DAV:  13    -0.755574432269E+03    0.12336E-04   -0.37402E-05  6048   0.293E-02    0.820E-02
DAV:  14    -0.755574433069E+03   -0.80015E-06   -0.16187E-05  4232   0.209E-02
```

For each point the next listing has VASP's last cycle, its energy in eV and its stress, and then the largest force. The stress is in kbar, in the order xx, yy, zz, xy, yz, zx, and is positive in compression. Below, stresses are multiplied by −0.1, to be in GPa and positive in tension, and are put in the order xx, yy, zz, yz, xz, xy.

```
point 1
DAV:  14    -0.755574433069E+03   -0.80015E-06   -0.16187E-05  4232   0.209E-02
   1 F= -.75557443E+03 E0= -.75557443E+03  d E =-.428853E-16
  in kB      -2.89512    -2.62106    -2.46170     0.00000     0.00000     0.11643
  largest force 18.2 meV/Å
point 2
DAV:  18    -0.755507533512E+03   -0.31727E-06   -0.46316E-06  2960   0.141E-02
   1 F= -.75550753E+03 E0= -.75550753E+03  d E =-.129186E-33
  in kB       8.57164     8.89325     8.87640     0.00000     0.00000     0.11753
  largest force 19.5 meV/Å
point 3
DAV:  18    -0.755576560170E+03   -0.39786E-06   -0.26473E-05  3688   0.246E-02
   1 F= -.75557656E+03 E0= -.75557656E+03  d E =-.104578E-99
  in kB      -2.41256    -2.42738    -2.41295     0.00000     0.00000     0.03933
  largest force 9.7 meV/Å
point 4
DAV:   5    -0.755576558443E+03   -0.10791E-06   -0.10636E-06  2448   0.688E-03
   1 F= -.75557656E+03 E0= -.75557656E+03  d E =-.146297E-97
  in kB      -2.51563    -2.53750    -2.52483     0.00000    -0.00000     0.03702
  largest force 7.5 meV/Å
point 5
DAV:   9    -0.755577002788E+03   -0.10697E-05   -0.16403E-05  4328   0.175E-02
   1 F= -.75557700E+03 E0= -.75557700E+03  d E =-.827838E-94
  in kB      -2.58100    -2.57500    -2.58211     0.00000    -0.00000     0.10930
  largest force 8.2 meV/Å
point 6
DAV:   9    -0.755576986327E+03   -0.99475E-06   -0.90220E-06  3216   0.130E-02
   1 F= -.75557699E+03 E0= -.75557699E+03  d E =-.768219E-92
  in kB      -2.58840    -2.54493    -2.56439     0.00000    -0.00000     0.16549
  largest force 5.1 meV/Å
point 7
DAV:  19    -0.755551627713E+03    0.12285E-05   -0.87620E-06  2912   0.174E-02
   1 F= -.75555163E+03 E0= -.75555163E+03  d E =-.134885E-79
  in kB      -3.28540    -2.83474    -3.01101     0.00000    -0.00000     0.98318
  largest force 89.2 meV/Å
point 8
DAV:  19    -0.755576754126E+03    0.18419E-05   -0.39258E-06  2832   0.969E-03
   1 F= -.75557675E+03 E0= -.75557675E+03  d E =-.397558E-87
  in kB      -2.67172    -2.56808    -2.61612     0.00000    -0.00000     0.19389
  largest force 10.4 meV/Å
point 9
DAV:  14    -0.755576960203E+03    0.13196E-05   -0.19133E-06  2400   0.140E-02
   1 F= -.75557696E+03 E0= -.75557696E+03  d E =-.853151E-87
  in kB      -2.58730    -2.52617    -2.56519     0.00000    -0.00000     0.17200
  largest force 18.4 meV/Å
point 10
DAV:  14    -0.755576806807E+03   -0.17011E-07   -0.26146E-07  2224   0.340E-03
   1 F= -.75557681E+03 E0= -.75557681E+03  d E =-.180503E-85
  in kB      -2.61635    -2.51562    -2.58031     0.00000    -0.00000     0.19444
  largest force 16.6 meV/Å
point 11
DAV:  14    -0.755576901281E+03   -0.25182E-07   -0.25885E-07  2136   0.376E-03
   1 F= -.75557690E+03 E0= -.75557690E+03  d E =-.102099E-84
  in kB      -2.60832    -2.54331    -2.56586     0.00000    -0.00000     0.17948
  largest force 6.0 meV/Å
point 12
DAV:  14    -0.755576770835E+03   -0.41073E-07   -0.39512E-07  2336   0.396E-03
   1 F= -.75557677E+03 E0= -.75557677E+03  d E =-.117893E-84
  in kB      -2.60410    -2.52066    -2.55043     0.00000    -0.00000     0.18821
  largest force 21.0 meV/Å
point 13
DAV:  14    -0.755576930820E+03   -0.22555E-07   -0.26971E-07  2272   0.307E-03
   1 F= -.75557693E+03 E0= -.75557693E+03  d E =-.420831E-84
  in kB      -2.60661    -2.53874    -2.57626     0.00000    -0.00000     0.17421
  largest force 8.6 meV/Å
point 14
DAV:  14    -0.755576917837E+03   -0.59801E-07   -0.11260E-06  2376   0.731E-03
   1 F= -.75557692E+03 E0= -.75557692E+03  d E =-.477670E-84
  in kB      -2.58851    -2.54375    -2.55373     0.00000    -0.00000     0.15048
  largest force 10.2 meV/Å
point 15
DAV:  14    -0.755576969704E+03   -0.49680E-07   -0.49100E-07  2232   0.496E-03
   1 F= -.75557697E+03 E0= -.75557697E+03  d E =-.724784E-84
  in kB      -2.60223    -2.55133    -2.57265     0.00000    -0.00000     0.16657
  largest force 8.5 meV/Å
point 16
DAV:  14    -0.755576976994E+03   -0.33615E-07   -0.36430E-07  2144   0.389E-03
   1 F= -.75557698E+03 E0= -.75557698E+03  d E =-.151195E-83
  in kB      -2.60369    -2.54775    -2.58392     0.00000    -0.00000     0.16196
  largest force 7.8 meV/Å
point 17
DAV:  14    -0.755577005241E+03   -0.24804E-07   -0.25116E-07  2048   0.331E-03
   1 F= -.75557701E+03 E0= -.75557701E+03  d E =-.116101E-83
  in kB      -2.59669    -2.54843    -2.57970     0.00000    -0.00000     0.15527
  largest force 4.8 meV/Å
point 18
DAV:  14    -0.755577005464E+03   -0.11591E-07   -0.75657E-08  1968   0.173E-03
   1 F= -.75557701E+03 E0= -.75557701E+03  d E =-.149513E-83
  in kB      -2.59880    -2.55010    -2.58165     0.00000    -0.00000     0.15551
  largest force 5.9 meV/Å
```

The last point's cell, and its atoms' positions in Å and forces in eV/Å, follow. The atoms are in the order 36 F, 2 K, 12 Ca, 6 Rb and 4 Au.

```
  volume of cell :      962.85
      direct lattice vectors                 reciprocal lattice vectors
    -3.531308703 -0.000000000 -0.001593805    -0.283178077  0.000000000 -0.006772150
     0.291152908 -0.000000000-12.174584870     0.000037072  0.000000000 -0.082137438
    -0.000000000-22.395616581 -0.000000000    -0.000000000 -0.044651595  0.000000000

 POSITION                                       TOTAL-FORCE (eV/Angst)
 -----------------------------------------------------------------------------------
     -3.32723    -21.73620     -8.36806        -0.000168      0.000006     -0.000460
     -3.11131    -21.75217     -3.90955        -0.000101      0.000034     -0.000325
      0.14577    -18.29163     -7.57080         0.000302      0.000705      0.000599
      0.08196    -14.11178     -4.46787         0.000273      0.000673     -0.000065
     -1.73496    -15.00096     -2.32730         0.000382     -0.000751     -0.000061
     -3.38266    -18.50366     -4.64864        -0.000127      0.000353     -0.000227
     -1.68884    -12.08701     -5.91019         0.000299      0.000528     -0.000075
      0.21229    -14.19614     -9.96929         0.000336      0.000264     -0.000187
     -1.74211    -17.71342     -2.25441         0.000480      0.001072      0.000195
      0.12186    -18.79382    -11.03366         0.000059     -0.000508      0.000532
     -1.63449    -16.27588     -7.33917         0.000010     -0.000361      0.000721
     -0.08365    -16.49285     -0.47939         0.000111      0.000048     -0.000225
     -1.62165    -16.66329    -10.10463         0.000339     -0.001128     -0.000399
     -0.02004    -12.30202     -0.67135         0.000793      0.000414      0.000376
     -2.91899    -19.98128     -1.14213        -0.000650     -0.000187      0.000016
     -1.66894    -16.33100     -4.67772        -0.000093      0.000317      0.000437
     -1.55407    -20.43693     -6.11179        -0.000422      0.000989      0.000449
      0.10185    -14.32169     -7.28312         0.000090      0.000206      0.000492
     -0.12885    -10.55436     -8.26663         0.000101      0.000034      0.000325
      0.08708    -10.53839     -3.80812         0.000168      0.000006      0.000460
      0.14250     -7.30585     -7.52754         0.000127      0.000353      0.000227
     -3.34201     -3.12388     -4.89305        -0.000090      0.000206     -0.000492
     -3.45245     -2.99833     -2.20689        -0.000336      0.000264      0.000187
     -3.38593     -7.09382     -4.60538        -0.000302      0.000705     -0.000599
     -1.55131     -0.88920     -6.26599        -0.000299      0.000528      0.000075
     -1.50519     -3.80315     -9.84888        -0.000382     -0.000751      0.000061
     -1.61851     -5.46548     -2.07154        -0.000339     -0.001128      0.000399
     -3.36202     -7.59601     -1.14252        -0.000059     -0.000508     -0.000532
     -1.57122     -5.13319     -7.49846         0.000093      0.000317     -0.000437
     -3.15650     -5.29504    -11.69678        -0.000111      0.000048      0.000225
     -1.49804     -6.51561     -9.92177        -0.000480      0.001072     -0.000195
     -3.22011     -1.10421    -11.50483        -0.000793      0.000414     -0.000376
     -0.32117     -8.78347    -11.03405         0.000650     -0.000187     -0.000016
     -1.60567     -5.07807     -4.83700        -0.000010     -0.000361     -0.000721
     -1.68608     -9.23912     -6.06439         0.000422      0.000989     -0.000449
     -3.32211     -2.91397     -7.70831        -0.000273      0.000673      0.000065
     -1.31561    -20.02216     -3.12148        -0.000744      0.000641     -0.001908
     -1.92455     -8.82435     -9.05470         0.000744      0.000641      0.001908
     -1.91251    -17.88923     -0.00577         0.000316      0.000169      0.000317
      0.03954    -16.28650     -2.99327        -0.000413      0.000534      0.000665
      0.13759    -16.16493     -8.74907        -0.000297      0.000417     -0.000524
     -1.67208    -14.39766     -5.88563         0.000028     -0.000307      0.000090
     -3.31734    -21.88027     -6.19593        -0.000445     -0.000562     -0.000488
     -1.62361    -18.14203     -6.01348         0.000074      0.000417     -0.000351
     -1.32765     -6.69142    -12.17041        -0.000316      0.000169     -0.000317
     -3.37775     -4.96713     -3.42710         0.000297      0.000417      0.000524
     -3.27970     -5.08869     -9.18291         0.000413      0.000534     -0.000665
     -1.56808     -3.19985     -6.29055        -0.000028     -0.000307     -0.000090
      0.07718    -10.68246     -5.98025         0.000445     -0.000562      0.000488
     -1.61655     -6.94422     -6.16270        -0.000074      0.000417      0.000351
     -1.71124    -12.43565     -2.91795         0.000951     -0.000754      0.000476
     -1.54830    -14.33081    -11.98338        -0.000117     -0.001944      0.000154
     -1.60114    -19.83467     -9.19984        -0.001445      0.001295     -0.001198
     -1.52892     -1.23784     -9.25822        -0.000951     -0.000754     -0.000476
     -1.69185     -3.13301     -0.19280         0.000117     -0.001944     -0.000154
     -1.63901     -8.63686     -2.97634         0.001445      0.001295      0.001198
     -3.21939    -21.76518     -0.28368        -0.003415     -0.001437      0.002687
      0.04040    -12.33503     -9.21019         0.005582     -0.001143     -0.001411
     -3.28056     -1.13723     -2.96598        -0.005582     -0.001143      0.001411
     -0.02076    -10.56737    -11.89249         0.003415     -0.001437     -0.002687
 -----------------------------------------------------------------------------------
    total drift:                                0.000000     -0.006163      0.000001
```

This is the unstrained structure of polymorph F1. Reduced by its symmetry, with the conventional cell in Å and degrees and one atom of each site, it is:

```
P21; a 3.531, b 22.396, c 12.178, α 90.0, β 91.3, γ 90.0
K 2a 0.606 0.606 0.744
Rb 2a 0.496 0.945 0.760
Rb 2a 0.480 0.860 0.016
Rb 2a 0.484 0.614 0.244
Ca 2a 0.458 0.701 0.000
Ca 2a 0.991 0.773 0.754
Ca 2a 0.980 0.778 0.281
Ca 2a 0.487 0.857 0.517
Ca 2a 0.019 0.523 0.491
Ca 2a 0.500 0.690 0.506
Au 2a 0.086 0.528 0.977
Au 2a 0.949 0.949 0.243
F 2a 0.001 0.529 0.313
F 2a 0.092 0.529 0.679
F 2a 0.990 0.683 0.378
F 2a 0.993 0.870 0.633
F 2a 0.493 0.830 0.809
F 2a 0.011 0.674 0.618
F 2a 0.482 0.960 0.515
F 2a 0.993 0.866 0.181
F 2a 0.491 0.709 0.815
F 2a 0.960 0.661 0.094
F 2a 0.487 0.773 0.397
F 2a 0.973 0.764 0.961
F 2a 0.472 0.756 0.170
F 2a 0.990 0.951 0.945
F 2a 0.166 0.608 0.906
F 2a 0.496 0.771 0.616
F 2a 0.519 0.587 0.498
F 2a 0.980 0.861 0.402
K has 7 F at 2.50–2.99 Å; Rb has 7 or 8 F at 2.61–3.15 Å; Ca has 6 to 8 F at 2.18–2.63 Å; Au has 2 F at 2.00–2.02 Å.
```

Tensors and directions refer to the frame that has x along a and y along b. In it the conventional cell's vectors, in Å, are:

```
a = 3.5313 0.0000 0.0016
b = 0.0000 22.3956 0.0000
c = -0.2912 0.0000 12.1746
```

### The strained cells

Hooke's law in Voigt's notation is σ = C ε, where the indices 1 to 6 stand for xx, yy, zz, yz, xz and xy, and a shear is the engineering strain, twice the tensor's entry. The symmetry of this cell leaves 13 independent constants. Each strain gives six stresses, and 4 strains fix them all. Each is taken with both signs, and half the difference of the two stresses is used, which cancels the stress at rest and the term of second order. In each run the first point has the atoms carried along by the strain, and the later ones relax them at a fixed cell. The last geometry is calculated again, from its own orbitals, since the stress settles later than the energy. The forces' change between such repeats is their noise, and can take them a little over the limit.

Strain 1 is ε₁ = 1%.

```
point 1
DAV:  28    -0.755544361639E+03    0.91735E-05   -0.35805E-05  3176   0.370E-02
   1 F= -.75554436E+03 E0= -.75554436E+03  d E =-.335338E-23
  in kB     -14.05452    -7.25317    -7.18251     0.00000     0.00000     0.09698
  largest force 67.8 meV/Å
point 2
DAV:   9    -0.755549337537E+03   -0.13459E-05   -0.19598E-05  3784   0.243E-02
   1 F= -.75554934E+03 E0= -.75554934E+03  d E =-.162097E-15
  in kB     -11.75911    -6.18761    -6.09602     0.00000     0.00000     0.07782
  largest force 10.9 meV/Å
point 3
DAV:  10    -0.755548902764E+03    0.15639E-05   -0.14780E-05  3456   0.191E-02
   1 F= -.75554890E+03 E0= -.75554890E+03  d E =-.200985E-98
  in kB     -11.85955    -6.31528    -6.20558     0.00000     0.00000     0.30594
  largest force 6.2 meV/Å
point 4
DAV:  12    -0.755549363867E+03    0.22774E-06   -0.74529E-06  3400   0.137E-02
   1 F= -.75554936E+03 E0= -.75554936E+03  d E =-.104173E-86
  in kB     -11.81400    -6.24003    -6.10823     0.00000     0.00000     0.12131
  largest force 9.3 meV/Å
point 5
DAV:  14    -0.755549186552E+03   -0.48625E-07   -0.41503E-07  2432   0.386E-03
   1 F= -.75554919E+03 E0= -.75554919E+03  d E =-.173101E-87
  in kB     -11.80700    -6.24867    -6.15906     0.00000     0.00000     0.21178
  largest force 12.1 meV/Å
point 6
DAV:  14    -0.755549361296E+03   -0.32538E-07   -0.30690E-07  2232   0.420E-03
   1 F= -.75554936E+03 E0= -.75554936E+03  d E =-.126202E-84
  in kB     -11.78832    -6.22094    -6.15377     0.00000     0.00000     0.18029
  largest force 2.9 meV/Å
point 7
DAV:  14    -0.755549427195E+03    0.88548E-08   -0.54159E-07  2384   0.498E-03
   1 F= -.75554943E+03 E0= -.75554943E+03  d E =-.620487E-83
  in kB     -11.79293    -6.22401    -6.16471     0.00000     0.00000     0.12889
  largest force 3.5 meV/Å
point 8
DAV:  14    -0.755549433094E+03   -0.30006E-07   -0.46743E-07  2136   0.412E-03
   1 F= -.75554943E+03 E0= -.75554943E+03  d E =-.431256E-82
  in kB     -11.77074    -6.20980    -6.15052     0.00000     0.00000     0.15575
  largest force 6.8 meV/Å
point 9
DAV:  14    -0.755549438466E+03   -0.24069E-07   -0.23766E-07  2112   0.352E-03
   1 F= -.75554944E+03 E0= -.75554944E+03  d E =-.614275E-81
  in kB     -11.74615    -6.20988    -6.14394     0.00000     0.00000     0.14424
  largest force 4.3 meV/Å
point 10
DAV:  14    -0.755549438593E+03   -0.42928E-08   -0.60654E-08  2088   0.156E-03
   1 F= -.75554944E+03 E0= -.75554944E+03  d E =-.117189E-79
  in kB     -11.74563    -6.21041    -6.14388     0.00000     0.00000     0.14425
  largest force 1.8 meV/Å
```

The last point's cell, positions and forces are:

```
  volume of cell :      972.48
      direct lattice vectors                 reciprocal lattice vectors
    -3.566621800  0.000000000 -0.001593800    -0.280374333 -0.000000000 -0.006772150
     0.294064400 -0.000000000-12.174584900     0.000036704  0.000000000 -0.082137438
     0.000000000-22.395616600  0.000000000    -0.000000000 -0.044651595  0.000000000

 POSITION                                       TOTAL-FORCE (eV/Angst)
 -----------------------------------------------------------------------------------
     -3.36167    -21.73146     -8.36920        -0.000284     -0.000384     -0.000100
     -3.14417    -21.75252     -3.90669         0.000512     -0.000156     -0.000194
      0.14324    -18.29061     -7.56486        -0.000643      0.000223      0.000132
      0.08100    -14.11812     -4.47129        -0.000145      0.000336      0.000215
     -1.75753    -15.00194     -2.32835        -0.000554      0.000533      0.000344
     -3.42266    -18.49865     -4.65420        -0.000506      0.000260     -0.000021
     -1.70552    -12.08224     -5.90743         0.000224      0.000118      0.000254
      0.21472    -14.19786     -9.96882         0.000417      0.000042      0.000427
     -1.76542    -17.71131     -2.25128        -0.000786      0.000098     -0.000155
      0.11606    -18.78010    -11.03514        -0.000542      0.000352     -0.000016
     -1.65403    -16.27941     -7.34595        -0.000430     -0.000108      0.000316
     -0.08692    -16.49050     -0.48428        -0.000709      0.000563      0.000194
     -1.64100    -16.65812    -10.10082        -0.000758     -0.000148      0.000179
     -0.01845    -12.30598     -0.67913         0.000734     -0.000911     -0.000404
     -2.93195    -19.99074     -1.13522         0.001182     -0.000567      0.000337
     -1.68518    -16.33154     -4.67586        -0.000565      0.000283     -0.000100
     -1.57107    -20.44269     -6.10876        -0.000423      0.000272     -0.000150
      0.10151    -14.33503     -7.27226        -0.000410     -0.000096     -0.000138
     -0.12838    -10.55471     -8.26949        -0.000512     -0.000156      0.000194
      0.08911    -10.53366     -3.80698         0.000284     -0.000384      0.000100
      0.15010     -7.30084     -7.52198         0.000506      0.000260      0.000021
     -3.37407     -3.13722     -4.90392         0.000410     -0.000096      0.000138
     -3.48728     -3.00005     -2.20736        -0.000417      0.000042     -0.000427
     -3.41580     -7.09280     -4.61132         0.000643      0.000223     -0.000132
     -1.56703     -0.88443     -6.26875        -0.000224      0.000118     -0.000254
     -1.51503     -3.80413     -9.84783         0.000554      0.000533     -0.000344
     -1.63156     -5.46032     -2.07536         0.000758     -0.000148     -0.000179
     -3.38861     -7.58229     -1.14104         0.000542      0.000352      0.000016
     -1.58737     -5.13373     -7.50032         0.000565      0.000283      0.000100
     -3.18564     -5.29269    -11.69190         0.000709      0.000563     -0.000194
     -1.50714     -6.51350     -9.92490         0.000786      0.000098      0.000155
     -3.25411     -1.10817    -11.49705        -0.000734     -0.000911      0.000404
     -0.34060     -8.79293    -11.04096        -0.001182     -0.000567     -0.000337
     -1.61852     -5.08160     -4.83023         0.000430     -0.000108     -0.000316
     -1.70149     -9.24488     -6.06742         0.000423      0.000272      0.000150
     -3.35356     -2.92031     -7.70489         0.000145      0.000336     -0.000215
     -1.32257    -20.02434     -3.11549         0.000194     -0.000019      0.000006
     -1.94999     -8.82653     -9.06069        -0.000194     -0.000019     -0.000006
     -1.93849    -17.87844     -0.00207        -0.000312      0.000733     -0.000282
      0.03525    -16.28135     -2.99035        -0.000536     -0.000063      0.000034
      0.13590    -16.17141     -8.74530        -0.000517      0.000399     -0.000181
     -1.69002    -14.40026     -5.88550        -0.000309     -0.000098      0.000135
     -3.35090    -21.88002     -6.19644        -0.000298      0.000224      0.000047
     -1.64520    -18.14265     -6.00990        -0.000393      0.000030      0.000038
     -1.33406     -6.68063    -12.17411         0.000312      0.000733      0.000282
     -3.40845     -4.97360     -3.43088         0.000517      0.000399      0.000181
     -3.30781     -5.08354     -9.18583         0.000536     -0.000063     -0.000034
     -1.58254     -3.20245     -6.29068         0.000309     -0.000098     -0.000135
      0.07835    -10.68221     -5.97974         0.000298      0.000224     -0.000047
     -1.62735     -6.94484     -6.16628         0.000393      0.000030     -0.000038
     -1.72812    -12.43344     -2.92312         0.000163     -0.000492      0.000479
     -1.56304    -14.32613    -11.97883        -0.000660      0.000545      0.000236
     -1.62008    -19.83066     -9.20080        -0.000396     -0.000248     -0.000106
     -1.54443     -1.23563     -9.25306        -0.000163     -0.000492     -0.000479
     -1.70952     -3.12832     -0.19735         0.000660      0.000545     -0.000236
     -1.65248     -8.63285     -2.97538         0.000396     -0.000248      0.000106
     -3.24621    -21.77048     -0.27512         0.001279     -0.001118      0.000572
      0.04389    -12.33783     -9.20811        -0.000750     -0.000605      0.000062
     -3.31645     -1.14002     -2.96807         0.000750     -0.000605     -0.000062
     -0.02635    -10.57268    -11.90106        -0.001279     -0.001118     -0.000572
 -----------------------------------------------------------------------------------
    total drift:                                0.000002     -0.005757      0.000002
```

Strain 1 reversed is ε₁ = −1%.

```
point 1
DAV:  16    -0.755541855487E+03   -0.12785E-05   -0.18130E-05  4104   0.257E-02
   1 F= -.75554186E+03 E0= -.75554186E+03  d E =-.279287E-14
  in kB       8.98302     1.92213     1.76972     0.00000     0.00000     0.22008
  largest force 75.6 meV/Å
point 2
DAV:  10    -0.755548136209E+03    0.14016E-05   -0.56423E-06  3136   0.137E-02
   1 F= -.75554814E+03 E0= -.75554814E+03  d E =-.396019E-21
  in kB       6.81836     1.13527     1.06033     0.00000     0.00000     0.22681
  largest force 8.4 meV/Å
point 3
DAV:   9    -0.755548424712E+03   -0.80492E-06   -0.23068E-05  4616   0.193E-02
   1 F= -.75554842E+03 E0= -.75554842E+03  d E =-.347147E-15
  in kB       6.41793     0.92478     0.97600     0.00000     0.00000     0.38177
  largest force 11.8 meV/Å
point 4
DAV:  13    -0.755544681106E+03   -0.12866E-05   -0.91100E-06  3440   0.165E-02
   1 F= -.75554468E+03 E0= -.75554468E+03  d E =-.269924E-99
  in kB       5.72286     0.45597     0.80195     0.00000     0.00000     1.05740
  largest force 35.2 meV/Å
point 5
DAV:  14    -0.755548506737E+03   -0.99390E-07   -0.11280E-06  2712   0.742E-03
   1 F= -.75554851E+03 E0= -.75554851E+03  d E =-.197114E-11
  in kB       6.47791     1.01423     1.07061     0.00000     0.00000     0.58699
  largest force 9.6 meV/Å
point 6
DAV:  14    -0.755548569511E+03    0.12410E-06   -0.42145E-06  2648   0.997E-03
   1 F= -.75554857E+03 E0= -.75554857E+03  d E =-.304022E-11
  in kB       6.54684     1.06055     1.04836     0.00000     0.00000     0.59201
  largest force 8.5 meV/Å
point 7
DAV:  14    -0.755548709521E+03   -0.49491E-07   -0.52019E-07  2440   0.541E-03
   1 F= -.75554871E+03 E0= -.75554871E+03  d E =-.250066E-11
  in kB       6.74472     1.15884     1.09555     0.00000     0.00000     0.55756
  largest force 3.5 meV/Å
point 8
DAV:  14    -0.755548791654E+03   -0.27161E-07   -0.28644E-07  2368   0.401E-03
   1 F= -.75554879E+03 E0= -.75554879E+03  d E =-.933121E-11
  in kB       6.71749     1.15735     1.13744     0.00000     0.00000     0.50537
  largest force 1.9 meV/Å
point 9
DAV:  14    -0.755548772744E+03   -0.24287E-07   -0.28629E-07  2120   0.365E-03
   1 F= -.75554877E+03 E0= -.75554877E+03  d E =-.865152E-99
  in kB       6.67227     1.13476     1.11131     0.00000     0.00000     0.50970
  largest force 3.9 meV/Å
point 10
DAV:  14    -0.755548772919E+03   -0.54279E-08   -0.51249E-08  2040   0.144E-03
   1 F= -.75554877E+03 E0= -.75554877E+03  d E =-.386481E-97
  in kB       6.67248     1.13577     1.11178     0.00000     0.00000     0.50982
  largest force 1.6 meV/Å
```

The last point's cell, positions and forces are:

```
  volume of cell :      953.22
      direct lattice vectors                 reciprocal lattice vectors
    -3.495995600 -0.000000000 -0.001593800    -0.286038463  0.000000000 -0.006772151
     0.288241400  0.000000000-12.174584900     0.000037446  0.000000000 -0.082137438
     0.000000000-22.395616600 -0.000000000     0.000000000 -0.044651595  0.000000000

 POSITION                                       TOTAL-FORCE (eV/Angst)
 -----------------------------------------------------------------------------------
      0.19636    -21.74363     -8.36438         0.000344     -0.000731     -0.000127
     -3.13335    -21.75341     -3.91075         0.000601      0.000241     -0.000107
      0.15157    -18.29568     -7.57125        -0.000185      0.001489      0.000567
      0.09004    -14.10755     -4.46086        -0.000337     -0.000912     -0.000602
     -1.70587    -14.99829     -2.32259        -0.000109     -0.000840     -0.000237
     -3.34327    -18.51612     -4.63660         0.000017      0.001406      0.000078
     -1.66136    -12.09569     -5.91365        -0.000463      0.000398      0.000326
     -3.25868    -14.19866     -9.96978         0.000090     -0.000574      0.000078
     -1.71219    -17.71294     -2.25042        -0.000127      0.000704     -0.000053
      0.13851    -18.80259    -11.01838        -0.000900      0.000533     -0.000350
     -1.60747    -16.27604     -7.32884        -0.000337      0.000490     -0.000350
     -0.06856    -16.49429     -0.46938        -0.000357     -0.001009     -0.000344
     -1.59182    -16.66723    -10.10685        -0.000484     -0.000506      0.001049
      0.00295    -12.28797     -0.66181        -0.000100     -0.000569      0.000127
     -2.97311    -19.95784     -1.15782         0.001313      0.000223     -0.000322
     -1.64896    -16.33381     -4.67505        -0.000054      0.000526     -0.000076
     -1.54806    -20.43421     -6.11210         0.000474     -0.000145      0.000290
      0.10878    -14.31197     -7.29169        -0.000103     -0.000412      0.001349
     -0.07441    -10.55561     -8.26542        -0.000601      0.000241      0.000107
     -3.40411    -10.54582     -3.81179        -0.000344     -0.000731      0.000127
      0.13552     -7.31831     -7.53958        -0.000017      0.001406     -0.000078
     -3.31653     -3.11416     -4.88449         0.000103     -0.000412     -0.001349
      0.05093     -3.00085     -2.20640        -0.000090     -0.000574     -0.000078
     -3.35933     -7.09787     -4.60493         0.000185      0.001489     -0.000567
     -1.54640     -0.89788     -6.26253         0.000463      0.000398     -0.000326
     -1.50188     -3.80048     -9.85358         0.000109     -0.000840      0.000237
     -1.61593     -5.46942     -2.06933         0.000484     -0.000506     -0.001049
     -3.34626     -7.60478     -1.15780         0.000900      0.000533      0.000350
     -1.55880     -5.13600     -7.50113         0.000054      0.000526      0.000076
     -3.13919     -5.29649    -11.70680         0.000357     -0.001009      0.000344
     -1.49556     -6.51514     -9.92576         0.000127      0.000704      0.000053
     -3.21071     -1.09016    -11.51437         0.000100     -0.000569     -0.000127
     -0.23464     -8.76003    -11.01836        -0.001313      0.000223      0.000322
     -1.60028     -5.07823     -4.84734         0.000337      0.000490      0.000350
     -1.65970     -9.23640     -6.06408        -0.000474     -0.000145     -0.000290
     -3.29779     -2.90974     -7.71532         0.000337     -0.000912      0.000602
     -1.36346    -20.01707     -3.13649        -0.000770     -0.000216     -0.000286
     -1.84429     -8.81927     -9.03969         0.000770     -0.000216      0.000286
     -1.87514    -17.90045     -0.00458         0.000086      0.000080      0.000447
      0.04954    -16.29163     -2.98969         0.000345      0.000226      0.000105
      0.14798    -16.16134     -8.75073         0.000097     -0.000106      0.000180
     -1.64712    -14.39847     -5.88287         0.000339     -0.000116     -0.000160
     -3.29468    -21.88436     -6.19490        -0.000118     -0.000637     -0.000521
     -1.60066    -18.14371     -6.01275         0.000356      0.000351      0.000391
     -1.33262     -6.70264    -12.17160        -0.000086      0.000080     -0.000447
     -3.35573     -4.96353     -3.42545        -0.000097     -0.000106     -0.000180
     -3.25730     -5.09382     -9.18649        -0.000345      0.000226     -0.000105
     -1.56064     -3.20066     -6.29331        -0.000339     -0.000116      0.000160
      0.08692    -10.68655     -5.98128         0.000118     -0.000637      0.000521
     -1.60709     -6.94590     -6.16343        -0.000356      0.000351     -0.000391
     -1.68222    -12.43723     -2.90945        -0.000164      0.000128      0.000346
     -1.50945    -14.33144    -11.98527        -0.000494     -0.000113     -0.000000
     -1.58153    -19.84059     -9.19299         0.000228      0.000384     -0.000150
     -1.52553     -1.23942     -9.26673         0.000164      0.000128     -0.000346
     -1.69830     -3.13363     -0.19091         0.000494     -0.000113      0.000000
     -1.62623     -8.64278     -2.98319        -0.000228      0.000384      0.000150
     -3.24035    -21.74709     -0.29620         0.001420     -0.000454      0.000534
      0.08276    -12.33453     -9.21313        -0.001145      0.000158      0.000243
     -3.29052     -1.13672     -2.96305         0.001145      0.000158     -0.000243
      0.03260    -10.54928    -11.87998        -0.001420     -0.000454     -0.000534
 -----------------------------------------------------------------------------------
    total drift:                               -0.000000     -0.012726      0.000001
```

Strain 2 is ε₂ = 1%.

```
point 1
DAV:  14    -0.755535668472E+03   -0.10356E-05   -0.29997E-05  5616   0.230E-02
   1 F= -.75553567E+03 E0= -.75553567E+03  d E =-.982456E-32
  in kB      -6.50181   -16.09514    -6.53037     0.00000     0.00000     0.46916
  largest force 222.6 meV/Å
point 2
DAV:  11    -0.755551412512E+03   -0.11615E-05   -0.69343E-06  3364   0.123E-02
   1 F= -.75555141E+03 E0= -.75555141E+03  d E =-.325682E-11
  in kB      -6.44701   -11.13151    -6.46254     0.00000     0.00000     0.29559
  largest force 11.7 meV/Å
point 3
DAV:  13    -0.755549803138E+03    0.21268E-07   -0.99413E-06  3400   0.167E-02
   1 F= -.75554980E+03 E0= -.75554980E+03  d E =-.409598E-90
  in kB      -5.87511    -9.86935    -6.15739     0.00000     0.00000     0.36478
  largest force 30.5 meV/Å
point 4
DAV:  11    -0.755551347598E+03   -0.11792E-05   -0.72199E-06  3144   0.227E-02
   1 F= -.75555135E+03 E0= -.75555135E+03  d E =-.957224E-81
  in kB      -6.12848   -10.79975    -6.26513     0.00000     0.00000     0.33578
  largest force 17.1 meV/Å
point 5
DAV:  14    -0.755551442506E+03   -0.45329E-07   -0.46785E-07  2440   0.508E-03
   1 F= -.75555144E+03 E0= -.75555144E+03  d E =-.117060E-76
  in kB      -6.09532   -10.85257    -6.19563     0.00000     0.00000     0.34089
  largest force 6.5 meV/Å
point 6
DAV:  14    -0.755551525908E+03   -0.59583E-07   -0.58717E-07  2560   0.525E-03
   1 F= -.75555153E+03 E0= -.75555153E+03  d E =-.474442E-74
  in kB      -6.18751   -11.05648    -6.16683     0.00000     0.00000     0.34552
  largest force 2.7 meV/Å
point 7
DAV:  14    -0.755551425315E+03   -0.77780E-08   -0.48071E-07  2504   0.473E-03
   1 F= -.75555143E+03 E0= -.75555143E+03  d E =-.170464E-72
  in kB      -6.23781   -11.18431    -6.09445     0.00000     0.00000     0.38635
  largest force 6.1 meV/Å
point 8
DAV:  14    -0.755551540161E+03   -0.39094E-07   -0.44041E-07  2376   0.397E-03
   1 F= -.75555154E+03 E0= -.75555154E+03  d E =-.957879E-73
  in kB      -6.19965   -11.09492    -6.14212     0.00000     0.00000     0.36846
  largest force 2.2 meV/Å
point 9
DAV:  14    -0.755551562886E+03   -0.16233E-07   -0.57210E-07  2376   0.441E-03
   1 F= -.75555156E+03 E0= -.75555156E+03  d E =-.333885E-72
  in kB      -6.16567   -11.01995    -6.13277     0.00000     0.00000     0.36684
  largest force 4.1 meV/Å
point 10
DAV:  14    -0.755551563146E+03   -0.42201E-08   -0.64186E-08  2112   0.160E-03
   1 F= -.75555156E+03 E0= -.75555156E+03  d E =-.661510E-72
  in kB      -6.16727   -11.02383    -6.13479     0.00000     0.00000     0.36673
  largest force 1.7 meV/Å
```

The last point's cell, positions and forces are:

```
  volume of cell :      972.48
      direct lattice vectors                 reciprocal lattice vectors
    -3.531308700  0.000000000 -0.001593800    -0.283178077 -0.000000000 -0.006772150
     0.291152900 -0.000000000-12.174584900     0.000037071  0.000000000 -0.082137438
     0.000000000-22.619572800  0.000000000    -0.000000000 -0.044209500  0.000000000

 POSITION                                       TOTAL-FORCE (eV/Angst)
 -----------------------------------------------------------------------------------
     -3.32944    -21.96192     -8.37317         0.000009      0.001243      0.000545
     -3.13219    -21.97841     -3.90447        -0.000161      0.000701      0.000532
      0.13831    -18.46465     -7.57409        -0.000074     -0.001056     -0.000099
      0.07655    -14.26196     -4.45884        -0.000024      0.000230     -0.000171
     -1.74374    -15.15689     -2.32302        -0.000048      0.000001      0.000020
     -3.39084    -18.69017     -4.65188        -0.000057     -0.000354      0.000279
     -1.68636    -12.21063     -5.90296         0.000090      0.000351     -0.000366
      0.19983    -14.32963     -9.95216         0.000193      0.000896      0.000054
     -1.75446    -17.88834     -2.24786        -0.000018     -0.000531     -0.000034
      0.11495    -18.95768    -11.02655         0.000081     -0.000603      0.000652
     -1.64150    -16.44004     -7.33119         0.000046     -0.000747      0.000130
     -0.09322    -16.65412     -0.47607         0.000017     -0.000082      0.000052
     -1.62914    -16.80739    -10.10385        -0.000014     -0.000080     -0.000076
     -0.02936    -12.42573     -0.65348         0.000061      0.000836     -0.000002
     -2.92674    -20.19573     -1.12969         0.000067     -0.000383     -0.000021
     -1.67516    -16.49833     -4.67594         0.000033     -0.000643     -0.000087
     -1.55947    -20.64218     -6.11593        -0.000036      0.000133      0.000500
      0.09616    -14.47828     -7.27200         0.000021      0.000472     -0.000469
     -0.10796    -10.66862     -8.27170         0.000161      0.000701     -0.000532
      0.08929    -10.65213     -3.80301        -0.000009      0.001243     -0.000545
      0.15068     -7.38038     -7.52430         0.000057     -0.000354     -0.000279
     -3.33632     -3.16849     -4.90418        -0.000021      0.000472      0.000469
     -3.43998     -3.01985     -2.22402        -0.000193      0.000896     -0.000054
     -3.37847     -7.15486     -4.60209         0.000074     -0.001056      0.000099
     -1.55380     -0.90084     -6.27322        -0.000090      0.000351      0.000366
     -1.49641     -3.84711     -9.85316         0.000048      0.000001     -0.000020
     -1.61101     -5.49760     -2.07232         0.000014     -0.000080      0.000076
     -3.35511     -7.64789     -1.14963        -0.000081     -0.000603     -0.000652
     -1.56500     -5.18855     -7.50024        -0.000033     -0.000643      0.000087
     -3.14694     -5.34433    -11.70011        -0.000017     -0.000082     -0.000052
     -1.48570     -6.57855     -9.92831         0.000018     -0.000531      0.000034
     -3.21080     -1.11595    -11.52270        -0.000061      0.000836      0.000002
     -0.31342     -8.88594    -11.04648        -0.000067     -0.000383      0.000021
     -1.59866     -5.13025     -4.84499        -0.000046     -0.000747     -0.000130
     -1.68069     -9.33239     -6.06025         0.000036      0.000133     -0.000500
     -3.31671     -2.95217     -7.71734         0.000024      0.000230      0.000171
     -1.32987    -20.21458     -3.11993        -0.000194      0.000208      0.000041
     -1.91029     -8.90480     -9.05625         0.000194      0.000208     -0.000041
     -1.62986    -18.05027    -12.17011         0.000101     -0.000820      0.000174
      0.03025    -16.44854     -2.98568        -0.000118     -0.000385     -0.000041
      0.13034    -16.31776     -8.74152        -0.000194     -0.000275      0.000639
     -1.67744    -14.54642     -5.87612        -0.000136     -0.000054      0.000292
     -3.32086    -22.10181     -6.19782        -0.000116      0.000581      0.000309
     -1.63112    -18.32179     -6.01441        -0.000126     -0.000536      0.000123
     -1.61029     -6.74049     -0.00607        -0.000101     -0.000820     -0.000174
     -3.37050     -5.00798     -3.43466         0.000194     -0.000275     -0.000639
     -3.27041     -5.13875     -9.19050         0.000118     -0.000385      0.000041
     -1.56272     -3.23663     -6.30006         0.000136     -0.000054     -0.000292
      0.08070    -10.79202     -5.97835         0.000116      0.000581     -0.000309
     -1.60904     -7.01201     -6.16177         0.000126     -0.000536     -0.000123
     -1.71326    -12.57114     -2.91298         0.000040      0.001138     -0.001226
     -1.55936    -14.47617    -11.97489         0.001118      0.001002     -0.000654
     -1.60618    -20.03903     -9.19796         0.000656     -0.000732      0.000271
     -1.52689     -1.26136     -9.26320        -0.000040      0.001138      0.001226
     -1.68079     -3.16638     -0.20129        -0.001118      0.001002      0.000654
     -1.63398     -8.72924     -2.97821        -0.000656     -0.000732     -0.000271
     -3.21915    -21.98866     -0.28607        -0.000238     -0.000257      0.000023
      0.04624    -12.46235     -9.19914         0.000316     -0.000254     -0.000335
     -3.28640     -1.15256     -2.97704        -0.000316     -0.000254      0.000335
     -0.02101    -10.67888    -11.89011         0.000238     -0.000257     -0.000023
 -----------------------------------------------------------------------------------
    total drift:                                0.000003     -0.006685     -0.000000
```

Strain 2 reversed is ε₂ = −1%.

```
point 1
DAV:  16    -0.755532624598E+03    0.28867E-06   -0.36630E-06  2832   0.122E-02
   1 F= -.75553262E+03 E0= -.75553262E+03  d E =-.578512E-24
  in kB       1.81977    12.35619     1.93759     0.00000     0.00000    -0.19680
  largest force 239.2 meV/Å
point 2
DAV:  12    -0.755549912549E+03    0.17881E-05   -0.86399E-06  3392   0.233E-02
   1 F= -.75554991E+03 E0= -.75554991E+03  d E =-.694200E-21
  in kB       1.30387     6.73009     1.41083     0.00000     0.00000    -0.00971
  largest force 16.8 meV/Å
point 3
DAV:   9    -0.755550016653E+03    0.21352E-05   -0.21798E-05  4032   0.177E-02
   1 F= -.75555002E+03 E0= -.75555002E+03  d E =-.259840E-19
  in kB       0.97617     6.07470     1.13954     0.00000     0.00000     0.13187
  largest force 15.3 meV/Å
point 4
DAV:  13    -0.755534368370E+03    0.21220E-05   -0.16746E-05  4416   0.218E-02
   1 F= -.75553437E+03 E0= -.75553437E+03  d E =-.301471E-20
  in kB       0.17689     3.73613     0.47440     0.00000     0.00000     1.17100
  largest force 123.7 meV/Å
point 5
DAV:  14    -0.755549138851E+03   -0.20229E-06   -0.20662E-06  2808   0.118E-02
   1 F= -.75554914E+03 E0= -.75554914E+03  d E =-.246151E-17
  in kB       0.84511     5.83736     1.08720     0.00000     0.00000     0.37158
  largest force 32.5 meV/Å
point 6
DAV:  14    -0.755550024677E+03   -0.83674E-07   -0.11027E-06  2544   0.678E-03
   1 F= -.75555002E+03 E0= -.75555002E+03  d E =-.395220E-16
  in kB       1.01825     6.15474     1.18456     0.00000     0.00000     0.22517
  largest force 14.4 meV/Å
point 7
DAV:  14    -0.755550104700E+03    0.42884E-07   -0.43547E-07  2328   0.466E-03
   1 F= -.75555010E+03 E0= -.75555010E+03  d E =-.130257E-15
  in kB       1.02108     6.25151     1.16240     0.00000     0.00000     0.21576
  largest force 12.3 meV/Å
point 8
DAV:  14    -0.755549368742E+03   -0.36843E-06   -0.15384E-06  2608   0.889E-03
   1 F= -.75554937E+03 E0= -.75554937E+03  d E =-.897247E-16
  in kB       1.06030     6.52970     1.18998     0.00000     0.00000     0.17170
  largest force 13.9 meV/Å
point 9
DAV:  14    -0.755550122961E+03   -0.13388E-07   -0.12542E-06  2568   0.780E-03
   1 F= -.75555012E+03 E0= -.75555012E+03  d E =-.165355E-14
  in kB       0.99850     6.30827     1.19664     0.00000     0.00000     0.21951
  largest force 11.2 meV/Å
point 10
DAV:  14    -0.755550184723E+03    0.27925E-06   -0.74427E-07  2320   0.824E-03
   1 F= -.75555018E+03 E0= -.75555018E+03  d E =-.403478E-14
  in kB       1.06524     6.35216     1.30840     0.00000     0.00000     0.24792
  largest force 5.8 meV/Å
point 11
DAV:  14    -0.755550185064E+03   -0.57407E-08   -0.64276E-08  2088   0.161E-03
   1 F= -.75555019E+03 E0= -.75555019E+03  d E =-.120361E-13
  in kB       1.06040     6.34833     1.30251     0.00000     0.00000     0.24615
  largest force 5.6 meV/Å
```

The last point's cell, positions and forces are:

```
  volume of cell :      953.22
      direct lattice vectors                 reciprocal lattice vectors
    -3.531308700  0.000000000 -0.001593800    -0.283178077  0.000000000 -0.006772150
     0.291152900 -0.000000000-12.174584900     0.000037071 -0.000000000 -0.082137438
    -0.000000000-22.171660400  0.000000000    -0.000000000 -0.045102621  0.000000000

 POSITION                                       TOTAL-FORCE (eV/Angst)
 -----------------------------------------------------------------------------------
      0.19861    -21.51151     -8.36486        -0.000181     -0.001674     -0.002079
     -3.14458    -21.52603     -3.91813         0.000476     -0.004322      0.002164
      0.15430    -18.11891     -7.55757        -0.000000      0.001791     -0.001349
      0.09223    -13.96414     -4.46644         0.000150      0.000434      0.000471
     -1.72180    -14.84355     -2.32128        -0.000020      0.000299      0.000854
     -3.37569    -18.32508     -4.63709        -0.000122      0.000168      0.000175
     -1.68163    -11.96535     -5.91120         0.000250     -0.001157      0.000301
     -3.27986    -14.06660     -9.97919         0.001647      0.003000      0.000626
     -1.72504    -17.53530     -2.24959        -0.000764      0.000890      0.001444
      0.13688    -18.62813    -11.02895         0.000042      0.001337      0.000126
     -1.62296    -16.11329     -7.33836         0.000302      0.001207     -0.000519
     -0.06526    -16.33025     -0.47172        -0.000044      0.000184      0.001486
     -1.60654    -16.52101    -10.09607         0.000305      0.001320     -0.000378
      0.01358    -12.17461     -0.68302        -0.000203      0.004388      0.001539
     -2.97834    -19.75808     -1.16659        -0.002251     -0.004284      0.002443
     -1.66059    -16.16702     -4.66846        -0.000001      0.001187     -0.000951
     -1.55918    -20.23466     -6.10795        -0.000295     -0.000090     -0.000153
      0.11149    -14.16725     -7.28387        -0.000759     -0.001163     -0.000360
     -0.09558    -10.44020     -8.25805        -0.000476     -0.004322     -0.002164
     -3.43876    -10.42568     -3.81132         0.000181     -0.001674      0.002079
      0.13553     -7.23925     -7.53909         0.000122      0.000168     -0.000175
     -3.35164     -3.08142     -4.89230         0.000759     -0.001163      0.000360
      0.03971     -2.98077     -2.19699        -0.001647      0.003000     -0.000626
     -3.39445     -7.03308     -4.61860         0.000000      0.001791      0.001349
     -1.55852     -0.87952     -6.26498        -0.000250     -0.001157     -0.000301
     -1.51836     -3.75772     -9.85490         0.000020      0.000299     -0.000854
     -1.63361     -5.43518     -2.08011        -0.000305      0.001320      0.000378
     -3.37704     -7.54230     -1.14723        -0.000042      0.001337     -0.000126
     -1.57956     -5.08119     -7.50772         0.000001      0.001187      0.000951
     -3.17489     -5.24442    -11.70446         0.000044      0.000184     -0.001486
     -1.51512     -6.44947     -9.92659         0.000764      0.000890     -0.001444
     -3.25374     -1.08878    -11.49316         0.000203      0.004388     -0.001539
     -0.26182     -8.67225    -11.00959         0.002251     -0.004284     -0.002443
     -1.61719     -5.02746     -4.83782        -0.000302      0.001207      0.000519
     -1.68098     -9.14883     -6.06823         0.000295     -0.000090      0.000153
     -3.33238     -2.87831     -7.70974        -0.000150      0.000434     -0.000471
     -1.35670    -19.82678     -3.13288        -0.000693     -0.000947      0.000192
     -1.88346     -8.74095     -9.04330         0.000693     -0.000947     -0.000192
     -1.89526    -17.72742     -0.00753         0.000592     -0.001562     -0.001066
      0.05266    -16.12356     -2.98849         0.000896      0.000167     -0.000627
      0.15068    -16.01319     -8.74776        -0.000731      0.000320     -0.000374
     -1.66226    -14.25172     -5.88468         0.000775      0.000102     -0.001220
     -3.32403    -21.66197     -6.19824        -0.000030      0.000217      0.001571
     -1.61596    -17.96322     -6.00495         0.000491      0.001064     -0.000178
     -1.34489     -6.64159    -12.16865        -0.000592     -0.001562      0.001066
     -3.39083     -4.92736     -3.42842         0.000731      0.000320      0.000374
     -3.29282     -5.03773     -9.18769        -0.000896      0.000167      0.000627
     -1.57789     -3.16589     -6.29150        -0.000775      0.000102      0.001220
      0.08388    -10.57614     -5.97794         0.000030      0.000217     -0.001571
     -1.62419     -6.87739     -6.17123        -0.000491      0.001064      0.000178
     -1.69757    -12.29839     -2.91341         0.000204      0.000643     -0.001214
     -1.51248    -14.18245    -11.98162        -0.001874     -0.000044     -0.002306
     -1.59772    -19.62869     -9.19410         0.000694      0.000310     -0.000746
     -1.54259     -1.21256     -9.26277        -0.000204      0.000643      0.001214
     -1.72768     -3.09662     -0.19456         0.001874     -0.000044      0.002306
     -1.64244     -8.54286     -2.98208        -0.000694      0.000310      0.000746
     -3.26779    -21.53426     -0.28890         0.005077     -0.001018     -0.002236
      0.08005    -12.20862     -9.21631        -0.002538     -0.002767      0.001319
     -3.32020     -1.12279     -2.95987         0.002538     -0.002767     -0.001319
      0.02763    -10.44843    -11.88728        -0.005077     -0.001018      0.002236
 -----------------------------------------------------------------------------------
    total drift:                               -0.000001     -0.011823      0.000001
```

Strain 3 is ε₃ = 1%, ε₄ = 1.5%.

```
point 1
DAV:  14    -0.755521563097E+03   -0.25739E-05   -0.28605E-05  5344   0.214E-02
   1 F= -.75552156E+03 E0= -.75552156E+03  d E =-.846332E-96
  in kB      -6.40224    -6.45973   -13.15448     0.46198    -5.11670     0.23950
  largest force 229.9 meV/Å
point 2
DAV:  12    -0.755543935365E+03    0.25534E-05   -0.12312E-05  3200   0.205E-02
   1 F= -.75554394E+03 E0= -.75554394E+03  d E =-.628193E-60
  in kB      -6.11788    -6.17391   -10.33983     0.23413    -2.16894     0.23633
  largest force 19.2 meV/Å
point 3
DAV:  13    -0.755544260074E+03    0.10254E-05   -0.42518E-06  2872   0.158E-02
   1 F= -.75554426E+03 E0= -.75554426E+03  d E =-.343772E-55
  in kB      -6.26779    -6.36099    -9.87533     0.24318    -1.84389     0.31637
  largest force 19.9 meV/Å
point 4
DAV:  10    -0.755544467917E+03   -0.20417E-05   -0.16651E-05  4296   0.190E-02
   1 F= -.75554447E+03 E0= -.75554447E+03  d E =-.187979E-52
  in kB      -6.15835    -6.20826    -9.66413     0.29188    -1.92125     0.46466
  largest force 21.4 meV/Å
point 5
DAV:  14    -0.755544939732E+03   -0.58055E-07   -0.86813E-07  2528   0.683E-03
   1 F= -.75554494E+03 E0= -.75554494E+03  d E =-.567306E-48
  in kB      -6.17321    -6.16179    -9.96268     0.28314    -2.14990     0.39244
  largest force 6.9 meV/Å
point 6
DAV:  14    -0.755545126546E+03    0.67230E-07   -0.21123E-06  2464   0.122E-02
   1 F= -.75554513E+03 E0= -.75554513E+03  d E =-.311794E-44
  in kB      -6.17552    -6.12250    -9.98278     0.28352    -2.18872     0.35236
  largest force 7.2 meV/Å
point 7
DAV:  14    -0.755545077005E+03   -0.48036E-07   -0.50335E-07  2240   0.584E-03
   1 F= -.75554508E+03 E0= -.75554508E+03  d E =-.433895E-40
  in kB      -6.16062    -6.13438    -9.97873     0.28149    -2.13209     0.36688
  largest force 5.9 meV/Å
point 8
DAV:  14    -0.755545138377E+03   -0.68540E-07   -0.72851E-07  2216   0.702E-03
   1 F= -.75554514E+03 E0= -.75554514E+03  d E =-.164790E-38
  in kB      -6.15833    -6.12861    -9.96859     0.27116    -2.15231     0.36598
  largest force 4.2 meV/Å
point 9
DAV:  14    -0.755545113186E+03   -0.27672E-06   -0.36103E-07  2176   0.438E-03
   1 F= -.75554511E+03 E0= -.75554511E+03  d E =-.671133E-38
  in kB      -6.15596    -6.13365    -9.95549     0.27872    -2.14745     0.34830
  largest force 7.1 meV/Å
point 10
DAV:  27    -0.755522188453E+03   -0.96468E-05   -0.11006E-04  4528   0.473E-02
   1 F= -.75552219E+03 E0= -.75552219E+03  d E =-.801503E-11
  in kB      -5.80804    -6.13977    -9.40984     0.54322    -1.98729    -0.11301
  largest force 68.6 meV/Å
point 11
DAV:  18    -0.755544696820E+03    0.25600E-05   -0.25595E-05  5000   0.275E-02
   1 F= -.75554470E+03 E0= -.75554470E+03  d E =-.520377E-63
  in kB      -5.84732    -5.85329    -9.61244     0.30380    -2.10630     0.33300
  largest force 15.5 meV/Å
point 12
DAV:  14    -0.755545035184E+03    0.33918E-06   -0.10958E-06  2496   0.942E-03
   1 F= -.75554504E+03 E0= -.75554504E+03  d E =-.128668E-57
  in kB      -6.16203    -6.14664    -9.94046     0.28416    -2.13235     0.36119
  largest force 5.1 meV/Å
point 13
DAV:  14    -0.755545035119E+03   -0.74870E-08   -0.76487E-08  2272   0.192E-03
   1 F= -.75554504E+03 E0= -.75554504E+03  d E =-.343116E-56
  in kB      -6.15182    -6.13999    -9.93284     0.28453    -2.13260     0.36110
  largest force 6.3 meV/Å
```

The last point's cell, positions and forces are:

```
  volume of cell :      972.42
      direct lattice vectors                 reciprocal lattice vectors
    -3.531308700 -0.000012000 -0.001609700    -0.283178077  0.000050291 -0.006705473
     0.291152900 -0.091309400-12.296330700     0.000037071  0.000609965 -0.081328725
    -0.000000000-22.395616600 -0.167967100     0.000000001 -0.044654082  0.000331590

 POSITION                                       TOTAL-FORCE (eV/Angst)
 -----------------------------------------------------------------------------------
     -3.32907    -21.78799     -8.61659         0.000331     -0.000160      0.000693
     -3.17869    -21.78038     -4.14224         0.000555      0.000293      0.000075
      0.15175    -18.31940     -7.74418        -0.000182     -0.001153      0.000042
      0.09116    -14.16498     -4.59843        -0.000382      0.000506     -0.000338
     -1.72745    -15.02134     -2.43686        -0.000195      0.000221      0.000584
     -3.37682    -18.57316     -4.82034        -0.000246      0.000032     -0.000128
     -1.68099    -12.12881     -6.01919        -0.001085     -0.000220     -0.000597
      0.20922    -14.24626    -10.15815        -0.000330     -0.000104      0.000639
     -1.73169    -17.73004     -2.37142        -0.000175      0.000160      0.000362
      0.13530    -18.89587    -11.27520        -0.000150      0.000175      0.000542
     -1.62692    -16.30904     -7.49737        -0.000156     -0.000129      0.000227
     -0.07409    -16.49830     -0.58007        -0.000244     -0.000076      0.000213
     -1.61309    -16.74611    -10.27546        -0.000326      0.000390     -0.000339
     -0.02524    -12.29597     -0.76686        -0.000286     -0.000507      0.000376
     -3.00250    -19.98013     -1.31252         0.000126     -0.000683      0.000262
     -1.65932    -16.37922     -4.81427        -0.000445     -0.000088      0.000305
     -1.56112    -20.47853     -6.35034         0.000184     -0.000397      0.001645
      0.11183    -14.35880     -7.43054        -0.000589     -0.000611      0.000075
     -0.12707    -10.62479     -8.39541        -0.000179     -0.000373      0.000069
     -3.43768    -10.55556     -3.92902        -0.000352     -0.000031      0.000018
      0.15445     -7.35083     -7.66216        -0.000469      0.000469     -0.000166
     -3.33514     -3.16483     -5.01231        -0.000563      0.000011     -0.000152
     -3.45468     -3.04212     -2.29931        -0.000257      0.000531     -0.000890
     -3.37493     -7.13478     -4.72733        -0.000590      0.000004     -0.000043
     -1.55658     -0.93661     -6.35912         0.000142     -0.000302      0.000299
     -1.49337     -3.86595    -10.01441        -0.000583      0.000289     -0.000448
     -1.60786     -5.51682     -2.18398        -0.000275      0.000588     -0.000164
     -3.34653     -7.62979     -1.18681        -0.000632     -0.000012     -0.000834
     -1.56402     -5.18131     -7.64339        -0.000743      0.000212     -0.000377
     -3.14147     -5.39151    -11.88949        -0.000378      0.000091     -0.000691
     -1.48003     -6.58328    -10.08912        -0.000562      0.000027     -0.000562
     -3.22424     -1.21468    -11.65132         0.000453     -0.000857     -0.000265
     -0.33653     -8.89444    -11.19198         0.000373      0.000112     -0.000868
     -1.59570     -5.12034     -4.96119        -0.000402      0.000040     -0.000499
     -1.67772     -9.28047     -6.20214        -0.001214     -0.000306     -0.000710
     -3.31661     -2.96236     -7.83930        -0.000479      0.000009      0.000041
     -1.38441    -20.05097     -3.29378        -0.000616     -0.000012      0.000057
     -1.92884     -8.88751     -9.19950         0.000262     -0.000051      0.000237
     -1.60858    -17.98772    -12.41480        -0.000094      0.000065      0.000707
      0.04675    -16.30256     -3.11576        -0.000070     -0.000312      0.000421
      0.14518    -16.20362     -8.91527         0.000020     -0.000349     -0.000086
     -1.66246    -14.44085     -6.02610        -0.000336     -0.000186     -0.000028
     -3.32354    -21.92703     -6.44014        -0.000012     -0.000441      0.000969
     -1.61708    -18.18441     -6.18024        -0.000270     -0.000900      0.000187
     -1.60291     -6.70293     -0.05354        -0.000639      0.000899     -0.000698
     -3.36761     -4.99972     -3.54200        -0.000249      0.000200     -0.000217
     -3.26787     -5.15162     -9.33911        -0.000448     -0.000004     -0.000427
     -1.56197     -3.24708     -6.41784        -0.000423     -0.000043     -0.000237
      0.08500    -10.71859     -6.10197        -0.000478     -0.000779     -0.000729
     -1.60505     -6.98657     -6.29235        -0.000551      0.000352     -0.000411
     -1.70577    -12.45839     -3.03617         0.000273     -0.000170      0.000743
     -1.54884    -14.42474    -12.19400        -0.000590     -0.000389      0.000513
     -1.59765    -19.85707     -9.38958         0.000218      0.000262      0.000573
     -1.52994     -1.28908     -9.39118        -0.000260      0.000474     -0.000483
     -1.69342     -3.13831     -0.25995        -0.002029      0.000739     -0.000940
     -1.62922     -8.64893     -3.05990         0.000354      0.000051     -0.000305
     -3.26391    -21.77167     -0.46231         0.001310      0.002560      0.001013
      0.03915    -12.38935     -9.37553         0.004788     -0.001698      0.001555
     -3.31879     -1.17625     -3.05089         0.004541     -0.001107     -0.001943
     -0.03077    -10.66728    -12.07775         0.005604      0.002690      0.001131
 -----------------------------------------------------------------------------------
    total drift:                                0.008900     -0.014463      0.008071
```

Strain 3 reversed is ε₃ = −1%, ε₄ = −1.5%.

```
point 1
DAV:  16    -0.755517136901E+03   -0.25379E-05   -0.63416E-06  3016   0.134E-02
   1 F= -.75551714E+03 E0= -.75551714E+03  d E =-.225285E-14
  in kB       1.76567     2.13602     9.11177    -0.49585     5.47860     0.05600
  largest force 250.4 meV/Å
point 2
DAV:  14    -0.755540471608E+03    0.77467E-06   -0.59303E-06  3104   0.161E-02
   1 F= -.75554047E+03 E0= -.75554047E+03  d E =-.557650E-88
  in kB       1.00297     1.29658     5.75340    -0.24171     2.36536     0.04534
  largest force 15.2 meV/Å
point 3
DAV:  10    -0.755540178530E+03   -0.46039E-06   -0.20442E-05  4008   0.189E-02
   1 F= -.75554018E+03 E0= -.75554018E+03  d E =-.327737E-79
  in kB       1.08208     1.22385     5.84038    -0.23224     2.49768     0.17018
  largest force 13.1 meV/Å
point 4
DAV:  13    -0.755540694542E+03    0.25244E-05   -0.74794E-06  3392   0.117E-02
   1 F= -.75554069E+03 E0= -.75554069E+03  d E =-.210374E-70
  in kB       1.12096     1.28165     5.82412    -0.24671     2.44150     0.07869
  largest force 5.4 meV/Å
point 5
DAV:  14    -0.755540726723E+03   -0.24716E-07   -0.63123E-07  2376   0.498E-03
   1 F= -.75554073E+03 E0= -.75554073E+03  d E =-.111384E-66
  in kB       1.16954     1.21824     5.79308    -0.25090     2.46315     0.06660
  largest force 9.2 meV/Å
point 6
DAV:  14    -0.755540882153E+03    0.38205E-06   -0.95316E-07  2344   0.811E-03
   1 F= -.75554088E+03 E0= -.75554088E+03  d E =-.130240E-62
  in kB       1.13637     1.26224     5.80177    -0.24996     2.40343     0.10471
  largest force 4.2 meV/Å
point 7
DAV:  14    -0.755540853017E+03   -0.47323E-07   -0.37436E-07  2200   0.430E-03
   1 F= -.75554085E+03 E0= -.75554085E+03  d E =-.144535E-60
  in kB       1.14015     1.26541     5.83495    -0.24978     2.41944     0.09400
  largest force 3.2 meV/Å
point 8
DAV:  14    -0.755540870269E+03   -0.39057E-07   -0.37817E-07  2392   0.371E-03
   1 F= -.75554087E+03 E0= -.75554087E+03  d E =-.590981E-60
  in kB       1.11027     1.23761     5.82847    -0.25257     2.42002     0.13196
  largest force 4.2 meV/Å
point 9
DAV:  14    -0.755540912385E+03   -0.23618E-07   -0.24847E-07  2192   0.293E-03
   1 F= -.75554091E+03 E0= -.75554091E+03  d E =-.386565E-60
  in kB       1.12687     1.24449     5.82187    -0.25793     2.41954     0.12404
  largest force 2.9 meV/Å
point 10
DAV:  14    -0.755540912493E+03   -0.34561E-08   -0.36690E-08  2064   0.130E-03
   1 F= -.75554091E+03 E0= -.75554091E+03  d E =-.664173E-60
  in kB       1.12630     1.24350     5.82141    -0.25799     2.41957     0.12391
  largest force 4.3 meV/Å
```

The last point's cell, positions and forces are:

```
  volume of cell :      953.16
      direct lattice vectors                 reciprocal lattice vectors
    -3.531308700  0.000012000 -0.001577900    -0.283178077 -0.000051307 -0.006840944
     0.291152900  0.091309400-12.052839100     0.000037072 -0.000622289 -0.082971823
     0.000000000-22.395616600  0.167967100    -0.000000001 -0.044654132 -0.000338289

 POSITION                                       TOTAL-FORCE (eV/Angst)
 -----------------------------------------------------------------------------------
     -3.33091    -21.68264     -8.12941         0.000311     -0.000661     -0.000051
     -3.09552    -21.72590     -3.68676        -0.000176     -0.000083      0.000301
      0.14474    -18.25930     -7.38099        -0.000282     -0.001178     -0.000337
      0.08162    -14.06608     -4.31064        -0.000118      0.000132      0.000158
     -1.73296    -14.97722     -2.19565         0.000087     -0.000033     -0.000309
     -3.38568    -18.45276     -4.46528        -0.000026      0.000111      0.000111
     -1.68659    -12.04758     -5.77935        -0.000026     -0.000417     -0.000601
      0.23765    -14.14502     -9.75782        -0.000729     -0.000551      0.000298
     -1.74342    -17.69518     -2.11575        -0.000273      0.000485     -0.000297
      0.12173    -18.68460    -10.76988        -0.000287      0.000189      0.000151
     -1.63369    -16.24105     -7.15546        -0.000136     -0.000008      0.000314
     -0.08011    -16.48621     -0.35771        -0.000511     -0.000107     -0.000187
     -1.61892    -16.57109     -9.90798        -0.000651      0.000637     -0.000756
      0.00353    -12.31256     -0.56326        -0.001242     -0.000682      0.000390
     -2.90076    -19.97316     -0.97511        -0.000386      0.000109     -0.000127
     -1.67175    -16.29050     -4.51660         0.000069      0.000007     -0.000293
     -1.55525    -20.39726     -5.88043         0.000008     -0.000390     -0.000359
      0.10003    -14.28182     -7.10908         0.000110     -0.000945      0.000216
     -0.10630    -10.48074     -8.12708         0.001336      0.000267     -0.000675
      0.08870    -10.51947     -3.68047        -0.000522     -0.000885     -0.000743
      0.13371     -7.26449     -7.41084         0.000065     -0.000554      0.000068
     -3.34907     -3.08307     -4.79720        -0.000070      0.000584      0.001019
     -3.47789     -2.96221     -2.13597        -0.000087      0.000422      0.000554
     -3.39513     -7.05142     -4.50368         0.000155      0.000538      0.000779
     -1.55333     -0.84251     -6.18737         0.000039      0.000060      0.000248
     -1.51698     -3.73911     -9.70381        -0.000445      0.000416     -0.000245
     -1.63223     -5.42625     -1.98672         0.000144      0.000669      0.000478
     -3.37781     -7.56721     -1.10890        -0.000436      0.000455     -0.000817
     -1.57688     -5.08603     -7.37596        -0.000204      0.000147      0.000481
     -3.17383     -5.19915    -11.52756        -0.000151     -0.000134      0.000015
     -1.51679     -6.44751     -9.77217        -0.000464      0.000151     -0.000665
     -3.24086     -0.99483    -11.37210         0.000311      0.000692      0.000042
     -0.27994     -8.67033    -10.87864         0.002156      0.000198     -0.000727
     -1.61636     -5.03468     -4.73744        -0.000133     -0.000101      0.000578
     -1.68509     -9.19912     -5.92807         0.000001     -0.000143      0.000717
     -3.32910     -2.86392     -7.59999        -0.000088     -0.000082     -0.000101
     -1.29867    -19.99374     -2.95106        -0.000556      0.000900     -0.000059
     -1.89501     -8.76240     -8.91367         0.000263     -0.000369      0.000072
     -1.91163    -17.88196      0.12277        -0.000083      0.000676     -0.000861
      0.04094    -16.26657     -2.84623         0.000310      0.001130     -0.000028
      0.13934    -16.12307     -8.55918         0.000359      0.000803      0.000448
     -1.67307    -14.35763     -5.71920         0.000395      0.000660     -0.000004
     -3.31905    -21.83514     -5.96239        -0.000006      0.000583     -0.000400
     -1.62618    -18.10291     -5.83138         0.000220      0.001241     -0.000496
     -1.63579     -6.68320      0.04667        -0.000270     -0.000614     -0.000078
     -3.38959     -4.93644     -3.33611        -0.000302     -0.001118      0.000314
     -3.29164     -5.02423     -9.04641        -0.000152     -0.000506     -0.000272
     -1.57511     -3.15187     -6.18630        -0.000245     -0.001039     -0.000604
      0.07936    -10.64880     -5.84911        -0.000019     -0.001050     -0.000461
     -1.62535     -6.90257     -6.05192        -0.000374     -0.000484      0.000266
     -1.70589    -12.40803     -2.78198        -0.000379      0.000425     -0.000530
     -1.52765    -14.23526    -11.74956        -0.001250      0.000274     -0.000892
     -1.60240    -19.80464     -8.99636         0.000515     -0.000095      0.000137
     -1.53759     -1.18204     -9.14443        -0.000479     -0.000561     -0.000198
     -1.71264     -3.12741     -0.14580        -0.000643     -0.000956      0.001089
     -1.64435     -8.61644     -2.90563        -0.000693     -0.000013     -0.000318
     -3.22183    -21.75303     -0.11146         0.000832     -0.000335      0.000752
      0.06731    -12.27873     -9.02798         0.000406     -0.000435      0.001153
     -3.28809     -1.10354     -2.89919         0.001059     -0.000394      0.000909
      0.01019    -10.46746    -11.70499         0.003748      0.001969      0.000433
 -----------------------------------------------------------------------------------
    total drift:                                0.000636     -0.005767      0.004996
```

Strain 4 is ε₅ = 1.5%, ε₆ = 1.5%.

```
point 1
DAV:  20    -0.755530847720E+03   -0.18291E-05   -0.16045E-05  4000   0.228E-02
   1 F= -.75553085E+03 E0= -.75553085E+03  d E =-.753294E-82
  in kB      -2.48323    -1.98075    -2.33746    -5.28367     0.54392    -5.10833
  largest force 148.3 meV/Å
point 2
DAV:  13    -0.755551078429E+03    0.20675E-05   -0.17149E-05  4528   0.193E-02
   1 F= -.75555108E+03 E0= -.75555108E+03  d E =-.627810E-78
  in kB      -2.31382    -2.15954    -2.04482    -2.99723     0.21868    -2.68327
  largest force 39.1 meV/Å
point 3
DAV:  17    -0.755549924057E+03   -0.21783E-05   -0.14070E-06  2768   0.813E-03
   1 F= -.75554992E+03 E0= -.75554992E+03  d E =-.571240E-71
  in kB      -2.80198    -2.65386    -2.37593    -2.38094     0.27159    -1.63539
  largest force 68.0 meV/Å
point 4
DAV:  12    -0.755551971880E+03   -0.61216E-06   -0.70553E-06  3656   0.139E-02
   1 F= -.75555197E+03 E0= -.75555197E+03  d E =-.161579E-64
  in kB      -2.76639    -2.19921    -2.36204    -2.88898     0.25268    -2.52781
  largest force 16.4 meV/Å
point 5
DAV:  14    -0.755553032913E+03    0.37900E-07   -0.20200E-06  2768   0.804E-03
   1 F= -.75555303E+03 E0= -.75555303E+03  d E =-.110375E-63
  in kB      -2.84207    -2.68664    -2.43818    -2.80155     0.28695    -2.25467
  largest force 48.1 meV/Å
point 6
DAV:  14    -0.755553075293E+03   -0.19779E-05   -0.87192E-06  3904   0.157E-02
   1 F= -.75555308E+03 E0= -.75555308E+03  d E =-.261314E-60
  in kB      -2.95468    -2.76340    -2.42061    -2.78828     0.36670    -1.94261
  largest force 72.8 meV/Å
point 7
DAV:  14    -0.755554045393E+03    0.38306E-06   -0.12205E-06  2704   0.104E-02
   1 F= -.75555405E+03 E0= -.75555405E+03  d E =-.310902E-56
  in kB      -2.96985    -2.36456    -2.39889    -2.95187     0.29667    -2.27593
  largest force 13.1 meV/Å
point 8
DAV:  14    -0.755554387830E+03   -0.81847E-07   -0.94529E-07  2520   0.704E-03
   1 F= -.75555439E+03 E0= -.75555439E+03  d E =-.189691E-54
  in kB      -2.96899    -2.46435    -2.37180    -2.96216     0.24676    -2.13764
  largest force 15.6 meV/Å
point 9
DAV:  14    -0.755554538382E+03   -0.30988E-07   -0.28992E-07  2360   0.345E-03
   1 F= -.75555454E+03 E0= -.75555454E+03  d E =-.294870E-53
  in kB      -3.00662    -2.33432    -2.34414    -3.00690     0.28616    -2.14979
  largest force 3.5 meV/Å
point 10
DAV:  14    -0.755554541930E+03   -0.71363E-07   -0.65200E-07  2520   0.587E-03
   1 F= -.75555454E+03 E0= -.75555454E+03  d E =-.310122E-52
  in kB      -3.08141    -2.16712    -2.29315    -3.08803     0.34855    -2.05278
  largest force 16.0 meV/Å
point 11
DAV:  18    -0.755553920532E+03   -0.16093E-05   -0.21039E-05  4312   0.141E-02
   1 F= -.75555392E+03 E0= -.75555392E+03  d E =-.116262E-50
  in kB      -3.22022    -2.09217    -2.23090    -3.15692     0.40833    -1.71599
  largest force 31.4 meV/Å
point 12
DAV:  14    -0.755554628006E+03   -0.70220E-07   -0.96937E-07  2624   0.580E-03
   1 F= -.75555463E+03 E0= -.75555463E+03  d E =-.344421E-51
  in kB      -3.11742    -2.21886    -2.28967    -3.05984     0.33531    -1.92303
  largest force 12.8 meV/Å
point 13
DAV:  14    -0.755554452504E+03   -0.66015E-07   -0.82803E-07  2512   0.653E-03
   1 F= -.75555445E+03 E0= -.75555445E+03  d E =-.343114E-51
  in kB      -3.05838    -2.48730    -2.32103    -2.92048     0.25520    -1.84144
  largest force 23.9 meV/Å
point 14
DAV:  14    -0.755554767188E+03    0.27057E-06   -0.35106E-07  2384   0.503E-03
   1 F= -.75555477E+03 E0= -.75555477E+03  d E =-.130030E-51
  in kB      -3.08596    -2.30742    -2.30141    -3.00687     0.29347    -1.88471
  largest force 4.4 meV/Å
point 15
DAV:  14    -0.755554767112E+03   -0.36380E-08   -0.55660E-08  2040   0.163E-03
   1 F= -.75555477E+03 E0= -.75555477E+03  d E =-.155677E-51
  in kB      -3.08309    -2.30757    -2.29803    -3.00301     0.29146    -1.88313
  largest force 3.7 meV/Å
```

The last point's cell, positions and forces are:

```
  volume of cell :      962.74
      direct lattice vectors                 reciprocal lattice vectors
    -3.531320700 -0.026484800 -0.028078600    -0.283159137  0.002123693 -0.004648456
     0.199843500  0.002183600-12.172401300     0.000653175 -0.000004899 -0.082142336
    -0.167967100-22.395616600  0.000000000     0.000334924 -0.044654107 -0.000002512

 POSITION                                       TOTAL-FORCE (eV/Angst)
 -----------------------------------------------------------------------------------
     -3.53697    -21.76749     -8.40004         0.000163     -0.000026     -0.000207
     -3.43121    -21.77993     -3.94440         0.000957     -0.000988      0.000824
     -0.01736    -18.29630     -7.55538         0.000895      0.000700     -0.000074
     -0.06458    -14.12033     -4.45804        -0.000119     -0.000053      0.000114
     -1.88057    -15.01916     -2.32912        -0.000050      0.000210      0.000041
     -3.56163    -18.54951     -4.65917         0.000598     -0.000523      0.000533
     -1.77988    -12.10690     -5.91950         0.000675      0.000420     -0.000178
      0.01440    -14.20241     -9.96129        -0.002072     -0.001102     -0.000502
     -1.86359    -17.72517     -2.24627         0.002018      0.000422      0.000396
     -0.02046    -18.76882    -10.99014         0.000699      0.000138     -0.000256
     -1.79676    -16.29644     -7.34248        -0.000269      0.000424      0.000118
     -0.17574    -16.49453     -0.46532         0.000222      0.000520     -0.000114
     -1.77636    -16.66221    -10.11206         0.000459      0.000648     -0.000232
     -0.12006    -12.30311     -0.67183        -0.001506     -0.000816     -0.000774
     -3.35067    -19.97163     -1.21938         0.000184     -0.001495      0.001278
     -1.82020    -16.35489     -4.67651         0.000745      0.000355     -0.000068
     -1.78547    -20.45487     -6.12894        -0.000341      0.000472      0.000162
     -0.04141    -14.33000     -7.27219         0.000711      0.000395      0.000143
     -0.16494    -10.55188     -8.26129         0.000138      0.000141      0.000536
     -3.52971    -10.57162     -3.83152         0.000062      0.000488     -0.000328
      0.05908     -7.30914     -7.53203         0.000420     -0.000359      0.000412
     -3.44909     -3.15377     -4.92708        -0.001045     -0.000325      0.000272
     -3.48565     -3.02938     -2.23504         0.000602     -0.000728      0.000327
     -3.47357     -7.12242     -4.63673        -0.000207     -0.000292      0.000038
     -1.61375     -0.90636     -6.28622         0.000109     -0.000646     -0.000216
     -1.62584     -3.81438     -9.86867        -0.000391     -0.000414     -0.000172
     -1.70049     -5.46752     -2.08659        -0.000290      0.000223      0.000077
     -3.42635     -7.60396     -1.18681         0.000371      0.000078      0.000413
     -1.67334     -5.14937     -7.51840        -0.000585     -0.000469      0.000000
     -3.30121     -5.31421    -11.72652        -0.000246     -0.000096     -0.000140
     -1.61804     -6.52417     -9.94108        -0.000106     -0.000406      0.000475
     -3.32910     -1.10539    -11.53906         0.000673     -0.000385      0.000203
     -0.32730     -8.76700    -11.01624         0.000377     -0.000754     -0.000442
     -1.68902     -5.09401     -4.85500         0.000201     -0.000096      0.000148
     -1.78064     -9.25619     -6.07370        -0.000232     -0.000209      0.000073
     -3.41792     -2.94353     -7.74279        -0.000211     -0.000584     -0.000229
     -1.66605    -20.03142     -3.16541         0.000345     -0.000280      0.000018
     -1.96386     -8.83891     -9.06047        -0.001123      0.000370     -0.000621
     -1.77289    -17.89354    -12.17509         0.000148     -0.000655      0.000047
     -0.09550    -16.29563     -2.97639         0.000120     -0.000280      0.000010
     -0.02197    -16.17023     -8.74090        -0.000133      0.000492     -0.000148
     -1.81690    -14.41901     -5.88780        -0.000112      0.000367     -0.000175
     -3.54968    -21.91302     -6.22862         0.000410      0.000043      0.000185
     -1.79423    -18.16009     -6.01646        -0.000255      0.000070      0.000142
     -1.67886     -6.69298     -0.01653        -0.000296      0.000226      0.000195
     -3.46423     -4.99516     -3.45750        -0.000294      0.000005      0.000187
     -3.39487     -5.11469     -9.21526        -0.000215     -0.000263     -0.000241
     -1.66686     -3.21625     -6.31130         0.000217     -0.000273      0.000012
     -0.01506    -10.68822     -5.97480        -0.000065      0.000151     -0.000565
     -1.70697     -6.95913     -6.17996        -0.000296      0.000047     -0.000236
     -1.80534    -12.45449     -2.92395         0.000025     -0.000257     -0.000067
     -1.72937    -14.33627    -11.98529        -0.000501     -0.000842     -0.000038
     -1.77779    -19.85077     -9.19706        -0.000341      0.000568     -0.000445
     -1.58879     -1.24891     -9.28299         0.000266     -0.000002     -0.000920
     -1.73397     -3.13252     -0.21099        -0.000147      0.000273      0.000379
     -1.71979     -8.65062     -2.99641        -0.000136     -0.000325      0.000508
     -3.52464    -21.76132     -0.33929        -0.001439      0.001831     -0.001440
     -0.07636    -12.33800     -9.20211         0.002481      0.000948      0.000988
     -3.37497     -1.16611     -2.99722        -0.003301      0.000950     -0.001351
     -0.11889    -10.55763    -11.88383         0.001033      0.001967      0.000923
 -----------------------------------------------------------------------------------
    total drift:                               -0.006709     -0.003320      0.003541
```

Strain 4 reversed is ε₅ = −1.5%, ε₆ = −1.5%.

```
point 1
DAV:  13    -0.755528022157E+03    0.17469E-05   -0.20702E-05  4096   0.188E-02
   1 F= -.75552802E+03 E0= -.75552802E+03  d E =-.288877E-28
  in kB      -3.96027    -4.69676    -4.27442     5.30331    -0.41035     5.44683
  largest force 149.2 meV/Å
point 2
DAV:  12    -0.755546435829E+03   -0.25966E-05   -0.26052E-05  4800   0.219E-02
   1 F= -.75554644E+03 E0= -.75554644E+03  d E =-.139654E-12
  in kB      -2.57912    -2.82571    -2.72284     3.16424    -0.23690     3.17463
  largest force 15.1 meV/Å
point 3
DAV:  10    -0.755546778676E+03   -0.32131E-06   -0.51403E-06  3136   0.112E-02
   1 F= -.75554678E+03 E0= -.75554678E+03  d E =-.205494E-94
  in kB      -2.61506    -2.87033    -2.67123     2.99589    -0.22237     3.03009
  largest force 22.5 meV/Å
point 4
DAV:  19    -0.755525918653E+03    0.25271E-06   -0.45050E-06  3024   0.129E-02
   1 F= -.75552592E+03 E0= -.75552592E+03  d E =-.263095E-11
  in kB      -2.53159    -3.03229    -2.25206     2.14967    -0.19002     2.49985
  largest force 97.1 meV/Å
point 5
DAV:  14    -0.755545822129E+03    0.28528E-05   -0.11618E-05  3920   0.235E-02
   1 F= -.75554582E+03 E0= -.75554582E+03  d E =-.573294E-79
  in kB      -2.70775    -3.03164    -2.74667     2.91079    -0.23559     3.01256
  largest force 29.6 meV/Å
point 6
DAV:  14    -0.755546906240E+03   -0.14290E-07   -0.16815E-06  2624   0.876E-03
   1 F= -.75554691E+03 E0= -.75554691E+03  d E =-.172789E-70
  in kB      -2.39961    -2.69423    -2.45151     3.03835    -0.23093     3.11588
  largest force 9.5 meV/Å
point 7
DAV:  14    -0.755547011707E+03    0.20827E-06   -0.11699E-06  2528   0.846E-03
   1 F= -.75554701E+03 E0= -.75554701E+03  d E =-.433953E-66
  in kB      -2.48106    -2.66460    -2.54633     3.09705    -0.23547     3.24817
  largest force 14.4 meV/Å
point 8
DAV:  14    -0.755546818185E+03    0.12805E-05   -0.29952E-06  2480   0.214E-02
   1 F= -.75554682E+03 E0= -.75554682E+03  d E =-.340717E-64
  in kB      -2.37587    -2.56129    -2.56011     3.13161    -0.25894     3.35740
  largest force 18.3 meV/Å
point 9
DAV:  14    -0.755547126922E+03   -0.35646E-06   -0.40624E-06  2832   0.103E-02
   1 F= -.75554713E+03 E0= -.75554713E+03  d E =-.258171E-59
  in kB      -2.39415    -2.63555    -2.53776     3.11559    -0.24954     3.28523
  largest force 8.1 meV/Å
point 10
DAV:  14    -0.755547079143E+03   -0.21281E-06   -0.67842E-06  2824   0.125E-02
   1 F= -.75554708E+03 E0= -.75554708E+03  d E =-.123206E-56
  in kB      -2.42538    -2.71449    -2.68983     3.15403    -0.27354     3.30907
  largest force 11.3 meV/Å
point 11
DAV:  14    -0.755547163814E+03   -0.48429E-07   -0.50714E-07  2288   0.549E-03
   1 F= -.75554716E+03 E0= -.75554716E+03  d E =-.354659E-55
  in kB      -2.41013    -2.66781    -2.60485     3.15451    -0.26484     3.29583
  largest force 4.8 meV/Å
point 12
DAV:  14    -0.755547164030E+03   -0.44602E-08   -0.64356E-08  2064   0.178E-03
   1 F= -.75554716E+03 E0= -.75554716E+03  d E =-.230368E-54
  in kB      -2.41083    -2.66858    -2.60590     3.15539    -0.26472     3.29603
  largest force 5.4 meV/Å
```

The last point's cell, positions and forces are:

```
  volume of cell :      962.74
      direct lattice vectors                 reciprocal lattice vectors
    -3.531296700  0.026484800  0.024891000    -0.283260739 -0.002124455 -0.008896606
     0.382462300 -0.002183600-12.176768500    -0.000579024 -0.000004343 -0.082141781
     0.167967100-22.395616600  0.000000000    -0.000334924 -0.044654107 -0.000002512

 POSITION                                       TOTAL-FORCE (eV/Angst)
 -----------------------------------------------------------------------------------
      0.41801    -21.73482     -8.36493        -0.001324     -0.000180      0.000765
     -2.89573    -21.72082     -3.87751        -0.000516     -0.000102      0.000044
      0.31388    -18.28700     -7.57892        -0.000100      0.000133      0.000279
      0.23889    -14.11184     -4.46610         0.000330     -0.000321     -0.000708
     -1.57896    -14.97891     -2.31382         0.000539     -0.001577     -0.000842
     -3.21258    -18.46938     -4.63047         0.000096     -0.001014     -0.000515
     -1.58218    -12.07195     -5.89334         0.000421     -0.001248     -0.000387
     -3.09711    -14.16616     -9.94346        -0.000123     -0.001115      0.000909
     -1.61917    -17.69749     -2.24596         0.000598      0.000147     -0.000273
      0.30885    -18.80805    -11.06025         0.000360      0.001095      0.000477
     -1.45864    -16.25798     -7.32566         0.000347     -0.002302     -0.000145
      0.03537    -16.48395     -0.47954         0.000410      0.000043     -0.000187
     -1.44566    -16.65762    -10.08921         0.000827     -0.000297     -0.000026
      0.09974    -12.28945     -0.66337         0.001021      0.000619     -0.000883
     -2.67290    -19.97810     -1.09535        -0.000082     -0.000193     -0.000031
     -1.51638    -16.31337     -4.66730         0.000133     -0.000952      0.000084
     -1.33825    -20.42249     -6.10059        -0.000291     -0.000107      0.000297
      0.25685    -14.31526     -7.28373         0.000150     -0.001298     -0.000536
     -0.02825    -10.55917     -8.27024         0.000540     -0.002111     -0.001393
      0.18071    -10.53407     -3.81108         0.000619     -0.001239     -0.000407
      0.23044     -7.31300     -7.53221         0.000099      0.000208      0.001150
     -3.23644     -3.09854     -4.86773         0.000168     -0.000232      0.000188
     -3.43500     -2.97246     -2.18839        -0.001478      0.001346      0.000474
     -3.29636     -7.06781     -4.58369        -0.000086      0.000684      0.000333
     -1.50142     -0.87604     -6.24984        -0.000187      0.000025      0.001048
     -1.38721     -3.79184     -9.83946         0.000661      0.000490      0.000894
     -1.54066     -5.46927     -2.06549        -0.000536     -0.000393     -0.000009
     -3.30660     -7.59021     -1.10991        -0.000060      0.002456     -0.000023
     -1.46859     -5.12230     -7.48776         0.000382      0.000460     -0.000377
     -3.01877     -5.27669    -11.67853         0.000319      0.001696      0.000098
     -1.38045     -6.50591     -9.91380         0.000595      0.002056      0.000052
     -3.12330     -1.09789    -11.47914        -0.002290      0.001679      0.000492
     -0.23152     -8.78881    -11.03511         0.000372      0.000678     -0.000206
     -1.52365     -5.06585     -4.82770        -0.000322     -0.000333      0.000427
     -1.57586     -9.22627     -6.05700         0.000643      0.000321      0.000123
     -3.22902     -2.89087     -7.68288        -0.000047      0.000289      0.000446
     -1.08055    -20.00557     -3.08581         0.000599      0.001254      0.000057
     -1.81642     -8.80725     -9.03566         0.000331     -0.000854      0.000024
     -1.80889    -17.87061      0.00506        -0.000567     -0.000581      0.000404
      0.18239    -16.27515     -2.99622        -0.001355      0.001125     -0.000442
      0.31345    -16.16058     -8.74796        -0.000116      0.003552      0.000497
     -1.51559    -14.38125     -5.87230        -0.001903      0.002894      0.000063
     -3.09909    -21.85118     -6.16711         0.000237      0.001577     -0.001461
     -1.45541    -18.12803     -6.00377        -0.000445      0.002685      0.000085
     -1.18441     -6.69452    -12.15989         0.000036     -0.003799      0.000536
     -3.29343     -4.94172     -3.40471         0.000573     -0.002056     -0.002644
     -3.16621     -5.06327     -9.16223        -0.000708     -0.000554     -0.000461
     -1.47183     -3.18748     -6.27815         0.000011      0.001194     -0.000588
      0.18524    -10.68188     -5.98367        -0.001633      0.000526      0.002102
     -1.52305     -6.93254     -6.15327         0.000075      0.000756     -0.000202
     -1.60636    -12.41246     -2.90046        -0.000102     -0.000265     -0.000756
     -1.34505    -14.31360    -11.97155         0.000750      0.000046     -0.001519
     -1.40553    -19.82047     -9.19795         0.000819      0.000519     -0.000908
     -1.47145     -1.22857     -9.24067         0.000543     -0.000417      0.000531
     -1.66438     -3.13269     -0.18497        -0.000621      0.000063      0.000688
     -1.55603     -8.62169     -2.96645         0.000037     -0.000612      0.000517
     -3.01194    -21.75845     -0.24519        -0.000727     -0.003809     -0.001669
      0.20374    -12.33457     -9.21325         0.003289      0.003616      0.002385
     -3.24811     -1.10847     -2.93971        -0.003714     -0.003127     -0.001102
      0.12943    -10.56470    -11.89099         0.002406     -0.003143      0.002230
 -----------------------------------------------------------------------------------
    total drift:                                0.002087     -0.014823     -0.001807
```

### From the stresses to their changes

With a finite basis, VASP's normal stresses carry an offset, which its energies don't, and which falls as one over the volume. It can be read from any strain that changes the volume, provided that both its cells settled and stayed in the same state. Between the two signs, Simpson's rule gives the work per volume as (σ₊ + 4σ₀ + σ₋)·ε/3, and the excess of that over the rise in energy per volume, divided by the change in relative volume, is the offset.

| strain | work (MPa) | rise in energy (MPa) | change in relative volume | offset (GPa) |
| --- | --- | --- | --- | --- |
| 1 | 5.16 | -0.11 | 0.020 | 0.263 |
| 2 | 4.96 | -0.23 | 0.020 | 0.259 |
| 3 | 4.67 | -0.69 | 0.020 | 0.268 |

Their median, 0.263 GPa, times the unstrained volume over the cell's own, is taken off every normal stress from here on. The values span 0.008 GPa. That leaves the unstrained cell with a stress of -0.003 -0.008 -0.005 0.000 -0.016 0.000 GPa.

Strain 1. Less the offset, the relaxed stress is 0.914 0.360 0.354 0.000 -0.014 0.000 GPa, and the opposite strain's -0.933 -0.380 -0.377 0.000 -0.051 0.000. Half their difference is 0.924 0.370 0.365 0.000 0.018 0.000 GPa. From the first points, with the atoms clamped, it is 1.155 0.461 0.450 0.000 0.006 0.000 GPa. The atoms relaxed away from where the strain put them. Taking half the difference between the two signs, the root mean square and the largest shift of each element are, in mÅ: F 17.6 and 53.6; K 35.4 and 35.4; Ca 9.5 and 16.7; Rb 9.7 and 12.1; Au 27.4 and 33.2.

Strain 2. Less the offset, the relaxed stress is 0.356 0.842 0.353 0.000 -0.037 0.000 GPa, and the opposite strain's -0.372 -0.901 -0.396 0.000 -0.025 0.000. Half their difference is 0.364 0.871 0.374 0.000 -0.006 0.000 GPa. From the first points, with the atoms clamped, it is 0.419 1.425 0.426 0.000 -0.033 0.000 GPa. The atoms relaxed away from where the strain put them. Taking half the difference between the two signs, the root mean square and the largest shift of each element are, in mÅ: F 18.4 and 37.0; K 16.2 and 16.2; Ca 13.0 and 22.5; Rb 16.8 and 23.9; Au 23.0 and 26.2.

Strain 3. Less the offset, the relaxed stress is 0.354 0.353 0.733 0.213 -0.036 -0.028 GPa, and the opposite strain's -0.379 -0.390 -0.848 -0.242 -0.012 0.026. Half their difference is 0.367 0.372 0.790 0.228 -0.012 -0.027 GPa. From the first points, with the atoms clamped, it is 0.411 0.432 1.116 0.530 -0.009 -0.048 GPa. The atoms relaxed away from where the strain put them. Taking half the difference between the two signs, the root mean square and the largest shift of each element are, in mÅ: F 30.5 and 51.7; K 35.2 and 44.3; Ca 23.0 and 39.9; Rb 32.2 and 61.5; Au 30.1 and 43.0.

Strain 4. Less the offset, the relaxed stress is 0.045 -0.033 -0.034 -0.029 0.188 0.300 GPa, and the opposite strain's -0.022 0.003 -0.003 0.026 -0.330 -0.316. Half their difference is 0.034 -0.018 -0.015 -0.028 0.259 0.308 GPa. From the first points, with the atoms clamped, it is -0.074 -0.136 -0.097 -0.048 0.528 0.529 GPa. The atoms relaxed away from where the strain put them. Taking half the difference between the two signs, the root mean square and the largest shift of each element are, in mÅ: F 46.1 and 186.6; K 96.8 and 122.9; Ca 22.7 and 53.4; Rb 19.7 and 34.1; Au 56.8 and 96.5.

### Checks

The energies give a second estimate of each strain's stiffness, ε·Cε/|ε|², which owes nothing to the stresses. It can be much noisier, since the number of plane waves changes in steps with the cell, and so is only a check against gross errors. The sag is the work done on a cell, by the trapezoid rule, less its rise in energy, as a mean over the two signs. It is near zero if the response is linear, and large if the atoms or electrons fell into another state.

| strain | stiffness from the stresses (GPa) | from the energies (GPa) | mean sag (meV/atom) | largest shift of an atom (mÅ) | largest stress that the fit misses (GPa) |
| --- | --- | --- | --- | --- | --- |
| 1 | 92.4 | 92.9 | -0.002 | 88.0 | 0.003 |
| 2 | 87.1 | 87.0 | 0.001 | 68.3 | 0.004 |
| 3 | 34.8 | 34.8 | 0.000 | 84.6 | 0.001 |
| 4 | 18.9 | 19.3 | -0.008 | 280.6 | 0.003 |

To test the k-mesh, strain 1's relaxed cells were calculated again on a 7×2×1 mesh, without relaxing further. Less the offset, the stress came out, in GPa, as:

```
strain 1          0.9073 0.3545 0.3509 0.0000 -0.0129 0.0000
strain 1 reversed -0.9423 -0.3870 -0.3799 0.0000 -0.0496 0.0000
```

Divided by the strain's smallest component, 1%, the change in half their difference moves a constant by at most 0.13 GPa.

To test the strain's size, strain 4 was repeated at half of it.

For ε₅ = 0.75%, ε₆ = 0.75%, the points were:

```
point 1
DAV:  19    -0.755565555981E+03   -0.14643E-05   -0.13953E-05  3928   0.216E-02
   1 F= -.75556556E+03 E0= -.75556556E+03  d E =-.501525E-94
  in kB      -2.50575    -2.18916    -2.39404    -2.63887     0.25560    -2.47388
  largest force 74.1 meV/Å
point 2
DAV:  16    -0.755570741467E+03    0.39725E-06   -0.31139E-06  2760   0.148E-02
   1 F= -.75557074E+03 E0= -.75557074E+03  d E =-.168607E-81
  in kB      -2.68052    -2.53044    -2.54025    -1.52728     0.10589    -1.31803
  largest force 13.4 meV/Å
point 3
DAV:   9    -0.755571167795E+03   -0.54487E-06   -0.98318E-06  4032   0.143E-02
   1 F= -.75557117E+03 E0= -.75557117E+03  d E =-.112337E-72
  in kB      -2.74618    -2.52968    -2.47949    -1.40415     0.12755    -1.04603
  largest force 17.0 meV/Å
point 4
DAV:   8    -0.755571047018E+03   -0.45278E-06   -0.25542E-05  4488   0.271E-02
   1 F= -.75557105E+03 E0= -.75557105E+03  d E =-.217372E-69
  in kB      -2.75205    -2.46319    -2.50381    -1.53840     0.12151    -1.22200
  largest force 13.8 meV/Å
point 5
DAV:  14    -0.755571046862E+03    0.71741E-08   -0.12128E-06  2408   0.809E-03
   1 F= -.75557105E+03 E0= -.75557105E+03  d E =-.135359E-67
  in kB      -2.73356    -2.40578    -2.54806    -1.57720     0.13594    -1.34859
  largest force 11.5 meV/Å
point 6
DAV:  14    -0.755571169450E+03   -0.45206E-07   -0.47970E-07  2336   0.506E-03
   1 F= -.75557117E+03 E0= -.75557117E+03  d E =-.780307E-66
  in kB      -2.73840    -2.43309    -2.51425    -1.54359     0.13209    -1.24387
  largest force 6.8 meV/Å
point 7
DAV:  14    -0.755571171172E+03   -0.31439E-07   -0.31658E-07  2184   0.403E-03
   1 F= -.75557117E+03 E0= -.75557117E+03  d E =-.200310E-64
  in kB      -2.72438    -2.44039    -2.50088    -1.54620     0.12624    -1.27248
  largest force 9.7 meV/Å
point 8
DAV:  14    -0.755571213964E+03   -0.18328E-07   -0.18975E-07  2136   0.300E-03
   1 F= -.75557121E+03 E0= -.75557121E+03  d E =-.193296E-62
  in kB      -2.74060    -2.45022    -2.50171    -1.54879     0.12484    -1.25474
  largest force 6.6 meV/Å
point 9
DAV:  14    -0.755571284997E+03   -0.27379E-07   -0.29347E-07  2248   0.367E-03
   1 F= -.75557128E+03 E0= -.75557128E+03  d E =-.554919E-60
  in kB      -2.75650    -2.46361    -2.50226    -1.55568     0.12341    -1.23883
  largest force 3.1 meV/Å
point 10
DAV:  14    -0.755571285151E+03   -0.36162E-08   -0.40231E-08  2064   0.127E-03
   1 F= -.75557129E+03 E0= -.75557129E+03  d E =-.466062E-58
  in kB      -2.75686    -2.46395    -2.50238    -1.55565     0.12339    -1.23916
  largest force 3.2 meV/Å
```

For ε₅ = −0.75%, ε₆ = −0.75%, the points were:

```
point 1
DAV:  15    -0.755564160907E+03    0.19143E-05   -0.25487E-05  3864   0.225E-02
   1 F= -.75556416E+03 E0= -.75556416E+03  d E =-.104118E-10
  in kB      -2.63375    -2.91403    -2.74977     2.64707    -0.22541     2.79612
  largest force 74.2 meV/Å
point 2
DAV:  12    -0.755568919470E+03   -0.83579E-06   -0.87451E-06  3560   0.146E-02
   1 F= -.75556892E+03 E0= -.75556892E+03  d E =-.303578E-82
  in kB      -2.61085    -2.74983    -2.69902     1.57391    -0.12864     1.68555
  largest force 7.2 meV/Å
point 3
DAV:   9    -0.755569013948E+03   -0.19511E-05   -0.27306E-05  4592   0.192E-02
   1 F= -.75556901E+03 E0= -.75556901E+03  d E =-.902398E-76
  in kB      -2.61875    -2.69605    -2.65613     1.53803    -0.11300     1.65775
  largest force 14.4 meV/Å
point 4
DAV:  33    -0.755555648651E+03   -0.17996E-05   -0.10196E-04  4088   0.476E-02
   1 F= -.75555565E+03 E0= -.75555565E+03  d E =-.429834E-97
  in kB      -2.51838    -2.33562    -2.32834     1.27523    -0.07181     1.56452
  largest force 52.9 meV/Å
point 5
DAV:  29    -0.755568424673E+03    0.65418E-05   -0.15482E-04  5312   0.453E-02
   1 F= -.75556842E+03 E0= -.75556842E+03  d E =-.174109E-88
  in kB      -2.63428    -2.60723    -2.60386     1.51937    -0.11527     1.65081
  largest force 15.8 meV/Å
point 6
DAV:  14    -0.755568980245E+03   -0.26550E-06   -0.16652E-06  2552   0.884E-03
   1 F= -.75556898E+03 E0= -.75556898E+03  d E =-.297339E-79
  in kB      -2.58877    -2.66395    -2.61871     1.54901    -0.11827     1.69154
  largest force 16.3 meV/Å
point 7
DAV:  14    -0.755568979517E+03   -0.21333E-07   -0.23985E-07  2352   0.334E-03
   1 F= -.75556898E+03 E0= -.75556898E+03  d E =-.100579E-70
  in kB      -2.59829    -2.65420    -2.61566     1.58789    -0.11658     1.77244
  largest force 8.5 meV/Å
point 8
DAV:  14    -0.755569071191E+03   -0.23334E-07   -0.30738E-07  2328   0.318E-03
   1 F= -.75556907E+03 E0= -.75556907E+03  d E =-.496333E-60
  in kB      -2.57351    -2.68097    -2.61395     1.57084    -0.12886     1.71507
  largest force 2.9 meV/Å
point 9
DAV:  14    -0.755569067695E+03   -0.27008E-07   -0.22505E-07  2208   0.321E-03
   1 F= -.75556907E+03 E0= -.75556907E+03  d E =-.222216E-55
  in kB      -2.57555    -2.66111    -2.63332     1.56971    -0.12465     1.72568
  largest force 3.7 meV/Å
point 10
DAV:  14    -0.755569067827E+03   -0.44820E-08   -0.41160E-08  2160   0.121E-03
   1 F= -.75556907E+03 E0= -.75556907E+03  d E =-.237479E-54
  in kB      -2.57637    -2.66121    -2.63361     1.56976    -0.12455     1.72580
  largest force 2.8 meV/Å
```

Less the offset, the relaxed stress is 0.012 -0.017 -0.013 -0.012 0.124 0.156 GPa, and the opposite strain's -0.006 0.003 0.000 0.012 -0.173 -0.157. Half their difference is 0.009 -0.010 -0.007 -0.012 0.148 0.156 GPa. Doubled, that is 0.018 -0.020 -0.013 -0.025 0.296 0.313 GPa, against the whole strain's 0.034 -0.018 -0.015 -0.028 0.259 0.308. The difference has a part of 0.0050 GPa that is common to the three normal stresses, and at most 0.0375 GPa besides. The first is read as noise in the pressure, which any strain would have, and over a normal strain of 1% it is 0.50 GPa in a constant. The second holds noise as well as any curvature, and over the whole strain's smallest component, 1.5%, it is 2.50 GPa.

### The tensor

A least-squares fit of a tensor with the crystal's symmetry to all these stresses has 7 to spare. It leaves at most 0.42 GPa unexplained in a constant, and a standard deviation of 0.28 GPa. With the atoms relaxed it is, in GPa:

```
    92.4     36.7     36.6      0.0      2.1      0.0
    36.7     87.1     37.3      0.0     -1.0      0.0
    36.6     37.3     79.0      0.0     -1.1      0.0
     0.0      0.0      0.0     15.2      0.0     -1.8
     2.1     -1.0     -1.1      0.0     17.3      0.0
     0.0      0.0      0.0     -1.8      0.0     20.5
```

With the atoms clamped it is:

```
   115.5     44.0     43.1      0.0     -3.2      0.0
    44.0    142.5     42.9      0.0     -7.3      0.0
    43.1     42.9    111.6      0.0     -4.8      0.0
     0.0      0.0      0.0     35.3      0.0     -3.2
    -3.2     -7.3     -4.8      0.0     35.2      0.0
     0.0      0.0      0.0     -3.2      0.0     35.3
```

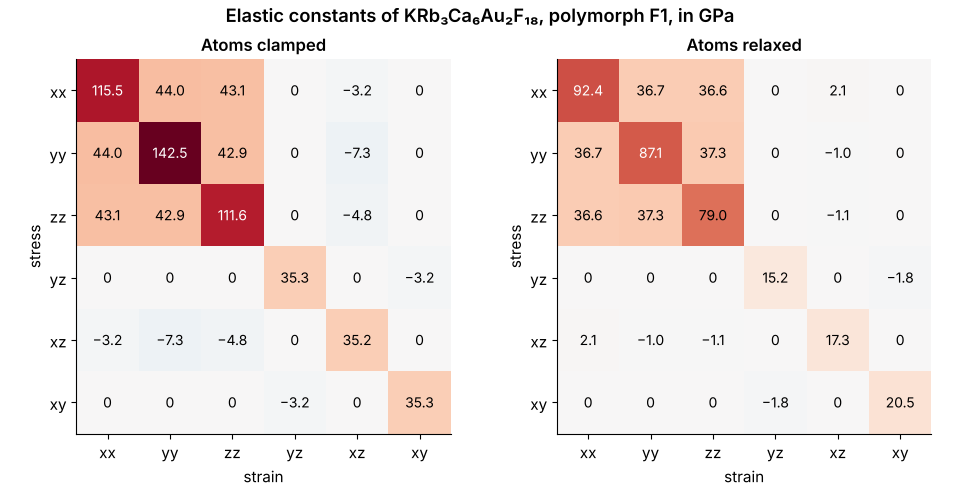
The elastic constants of polymorph F1 in GPa, with the atoms carried along by the strain (left) and after they relax (right). The atoms' own relaxation lowers the six diagonal constants by 20 to 57%.

The error bar of a constant is taken as the root of the summed squares of the fit's scatter, the change with the mesh and the change with the size of the strain, which is √(0.28² + 0.13² + 2.50²) = 2.52 GPa. A constant with an index of 1, 2 or 3 also has the noise in the pressure, which makes √(2.52² + 0.50²) = 2.57 GPa. It covers those alone, as far as the runs here test them. It leaves out the cutoff, the Fourier grids, the limit on forces, the stress left in the unstrained cell, the functional's error and the effect of temperature.

A crystal is mechanically stable if every strain costs energy, which needs all six eigenvalues to be positive in Kelvin's form, where each shear's row and column is multiplied by √2. They are 29.2, 33.8, 42.2, 45.0, 54.0 and 160.2 GPa. It is mechanically stable, since the tensor's least eigenvalue is 29.2 GPa, for a strain in the proportions ε₄ = 1, ε₆ = 0.31. This tests uniform strains only. The atoms relax within each strained cell's own size and symmetry, so an unstable vibration need not show.

A strain moves atoms by up to 0.28 Å, so the softer constants may depend on the strain's size.

### A polycrystal's moduli

The compliance is the tensor's inverse. In 1/TPa it is:

```
   14.38    -4.03    -4.79     0.00    -2.30     0.00
   -4.03    15.52    -5.45     0.00     1.07     0.00
   -4.79    -5.45    17.46     0.00     1.35     0.00
    0.00     0.00     0.00    66.62     0.00     5.94
   -2.30     1.07     1.35     0.00    58.35     0.00
    0.00     0.00     0.00     5.94     0.00    49.24
```

Voigt's bound gives every grain the same strain. With A = C₁₁ + C₂₂ + C₃₃ = 258.5, B = C₁₂ + C₁₃ + C₂₃ = 110.6 and D = C₄₄ + C₅₅ + C₆₆ = 53.0 GPa, the bulk modulus is (A + 2B)/9 = 53.3 GPa and the shear modulus (A − B + 3D)/15 = 20.5 GPa. Reuss's bound gives every grain the same stress. The same sums of the compliance are A′ = 47.36, B′ = -14.27 and D′ = 174.22 per TPa, so the bulk modulus is 1/(A′ + 2B′) = 53.1 GPa and the shear modulus 15/(4A′ − 4B′ + 3D′) = 19.5 GPa.

Hill's means of the two bounds are K = 53.2 GPa and G = 20.0 GPa. Young's modulus is then 9KG/(3K + G) = 53.3 GPa, and Poisson's ratio (3K − 2G)/(6K + 2G) = 0.333. The universal index of anisotropy comes from the ratios of the bounds, as 5 × 20.453/19.502 + 53.304/53.109 − 6 = 0.25, where an isotropic solid has 0.

Pugh's ratio K/G is 2.66. The larger it is, the more easily the crystal shears for its resistance to compression.

### How it depends on direction

Written with four indices, C_ijkl is the entry of Voigt's matrix, and S_ijkl is that of the compliance above, halved for each of its two pairs of indices that is a shear. Along a unit vector n, Young's modulus is 1/(S_ijkl n_i n_j n_k n_l), and the linear compressibility, by which a pressure shortens that direction, is S_ijkk n_i n_j. The shear modulus and Poisson's ratio also depend on a second direction at right angles, so the table has their ranges. The squares of the three sound speeds are the eigenvalues of C_ijkl n_j n_l over the density. The directions are those of the conventional cell.

| direction | Young's modulus (GPa) | linear compressibility (1/TPa) | shear modulus (GPa) | Poisson's ratio | sound speeds (km/s) |
| --- | --- | --- | --- | --- | --- |
| [1 0 0] | 69.6 | 5.56 | 17.1 to 20.3 | 0.28 to 0.33 | 1.98, 2.16, 4.59 |
| [0 1 0] | 64.4 | 6.04 | 14.6 to 21.1 | 0.25 to 0.36 | 1.82, 2.19, 4.46 |
| [0 0 1] | 57.5 | 7.22 | 15.1 to 17.0 | 0.27 to 0.31 | 1.87, 1.98, 4.25 |
| [1 1 0] | 63.4 | 6.03 | 14.7 to 21.4 | 0.26 to 0.35 | 1.84, 2.21, 4.45 |
| [1 0 1] | 53.0 | 7.15 | 14.6 to 19.6 | 0.27 to 0.35 | 1.83, 2.16, 4.20 |
| [1 0 −1] | 55.6 | 7.04 | 16.2 to 17.8 | 0.30 to 0.31 | 1.95, 2.03, 4.24 |
| [0 1 1] | 50.2 | 6.31 | 18.5 to 20.8 | 0.21 to 0.47 | 2.07, 2.19, 4.28 |
| [1 1 1] | 48.3 | 6.31 | 19.5 to 20.9 | 0.23 to 0.46 | 2.13, 2.19, 4.25 |
| [1 1 −1] | 51.9 | 6.29 | 17.8 to 20.9 | 0.20 to 0.47 | 2.04, 2.20, 4.30 |

Over all directions, given as Cartesian unit vectors, Young's modulus runs from 42.1 GPa along (0.37, -0.63, 0.68) to 70.8 GPa along (0.99, 0.00, 0.11), and the linear compressibility runs from 5.56 per TPa along (1.00, 0.00, -0.04) to 7.23 per TPa along (0.04, 0.00, 1.00). The shear modulus runs from 14.6 to 26.7 GPa, and Poisson's ratio from 0.18 to 0.51.

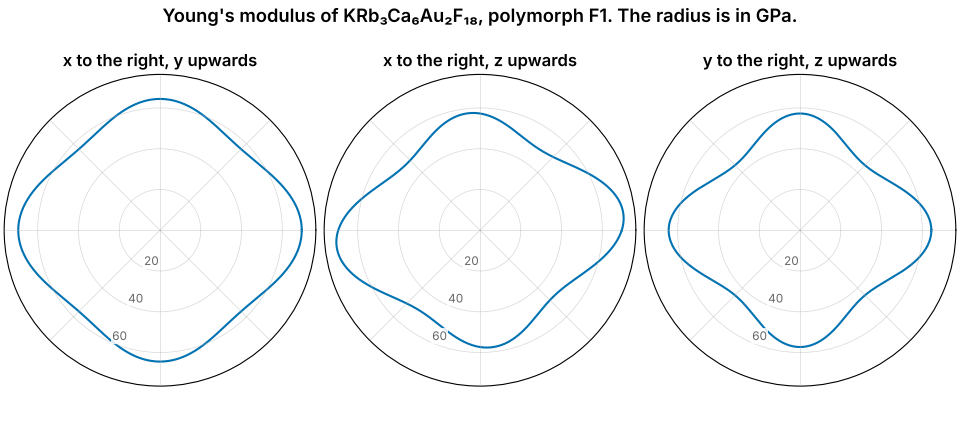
Young's modulus of polymorph F1 along each direction in the three Cartesian planes. An isotropic solid would give three equal circles. Over all directions, in these planes or not, it runs from 42.1 to 70.8 GPa.

### Sound and the Debye temperature

With the standard atomic masses, the cell's 2543.75 u in 962.85 Å³ make a density ρ of 4.387 g/cm³. In a polycrystal the longitudinal speed is √((K + 4G/3)/ρ) = 4.266 km/s and the transverse √(G/ρ) = 2.134 km/s. With these as v_l and v_t, Debye's mean speed is v = [(2/v_t³ + 1/v_l³)/3]^(−1/3) = 2.394 km/s. Averaging the single crystal's own 1/v³ over directions gives 2.384 km/s instead. With 60 atoms in the cell, Debye's wave number is k_D = (6π² N/V)^(1/3) = 1.5453 per Å, and the Debye temperature is ħ k_D v/k_B = 283 K. It governs the lattice's heat capacity at low temperatures, and ignores the optical branches.

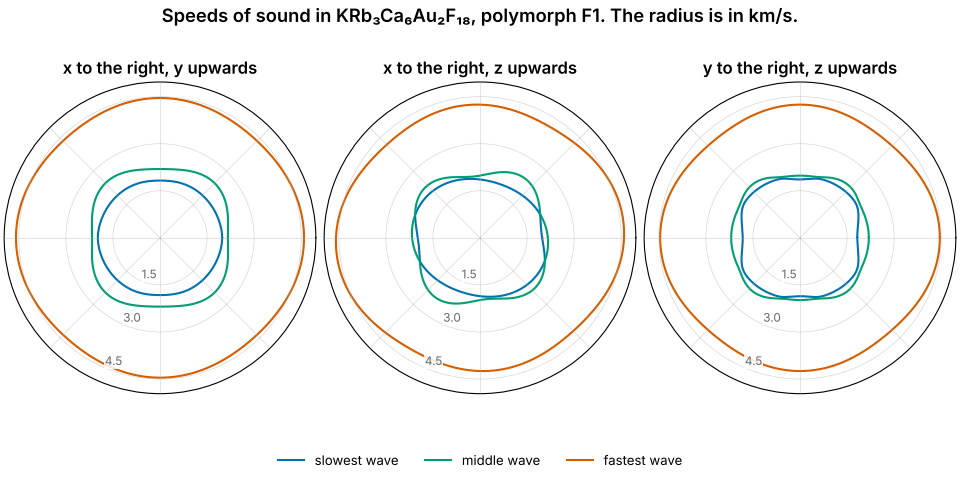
The phase speeds of the three sound waves of polymorph F1 along each direction in the three Cartesian planes. In these planes the slowest falls to 1.82 km/s, and the fastest reaches 4.60 km/s.

For error bars, the working above was repeated on 1,000 tensors. In each, every independent constant was shifted by a Gaussian draw with a standard deviation of 2.52 GPa. The noise in the pressure, 0.50 GPa, was drawn once for all the constants whose indices are both at most 3, and separately for each that has one such index. Half the range that holds the middle 68% of the results gives K = 53.2 ± 1.1 GPa, G = 20.0 ± 1.2 GPa, a Young's modulus of 53.3 ± 2.7 GPa, a Poisson's ratio of 0.333 ± 0.009, a longitudinal speed of 4.27 ± 0.05 km/s, a transverse speed of 2.13 ± 0.06 km/s and a Debye temperature of 283 ± 8 K. These leave out the uncertainty of Hill's mean itself, which the bounds put within ±0.1 GPa for K and ±0.5 GPa for G.

### Films

A film that is held to a substrate has an equal strain e in its plane and no stress on its faces. Its energy per volume is M e², where M is the plane's biaxial modulus, and its strain along the normal is proportional to e. The tensor gives these for the low-index planes:

| plane | biaxial modulus (GPa) | normal strain over e | energy at a misfit of 2% (meV/atom) |
| --- | --- | --- | --- |
| (1 0 0) | 91.3 | -0.79 | 3.7 |
| (0 1 0) | 90.9 | -0.85 | 3.6 |
| (0 0 1) | 91.8 | -0.94 | 3.7 |
| (1 1 0) | 90.2 | -0.81 | 3.6 |
| (1 0 1) | 90.4 | -0.82 | 3.6 |
| (1 0 −1) | 83.5 | -0.91 | 3.3 |
| (0 1 1) | 79.4 | -1.06 | 3.2 |
| (1 1 1) | 89.0 | -0.84 | 3.6 |
| (1 1 −1) | 83.1 | -0.91 | 3.3 |

### How far to trust it

These are the constants of a perfect crystal at 0 K without vibrations. Warming usually softens a crystal, and pores soften a polycrystal much more. No error bar here covers the functional's own error. The cell has no centre of inversion, so a strain may polarise it. These constants are at zero electric field, and the sound speeds leave out the stiffening that such a polarisation would bring.

## Vibrations at the zone centre, in DFT: polymorph F1 of KRb3Ca6Au2F18

Polymorph F1 of KRb3Ca6Au2F18 has several orderings, and each that is calculated stands for those nearest to it. At 300 K, ordering F1-1 (P2_1) stands for 82% and ordering F1-10 (P1) stands for 13% of the polymorph. Orderings that stand for the other 4% weren't taken further.

### Ordering F1-1 (P2_1)

#### The relaxed cell

Frequencies are curvatures of the energy at its minimum, and a low one moves a lot with a small error in the structure. So the cell and the atoms were relaxed again with the settings that give the forces: r²SCAN+rVV10 in our DFT code, with projector-augmented waves up to 500 eV and a mesh of 7×2×1 k-points through Γ. All the runs here are without spin polarisation or spin–orbit coupling. Our DFT code's steps follow, between which the energy can also shift slightly as the basis follows the cell. The aim was forces under 0.004 eV/Å and stresses under 0.01 GPa.

| Step | Energy above the lowest (meV/atom) | Largest force component (eV/Å) | Pressure (GPa) |
| --- | --- | --- | --- |
| 1 | 0.056 | 0.0608 | 0.005 |
| 2 | 0.029 | 0.0232 | 0.004 |
| 3 | 0.010 | 0.0207 | -0.010 |
| 4 | 0.009 | 0.0156 | -0.003 |
| 5 | 0.001 | 0.0045 | 0.002 |
| 6 | 0.000 | 0.0009 | -0.001 |

The volume went from 16.053 to 16.055 Å³ per atom. The total energy at rest is -2107.8837 eV per atom, which compares only with runs of the same build and settings. The space group is P2_1 and the point group 2. The gap on this mesh is 2.90 eV. The primitive cell that it returned, averaged over that symmetry, has these vectors, as rows in Å. They fix the Cartesian axes x, y and z of every tensor below:

```
 -3.5328    0.0000   -0.0043
  0.2818    0.0000  -12.1748
  0.0000  -22.3958    0.0000
```

The conventional cell, to whose axes a, b and c the modes' labels refer, is:

```
 3.5328   0.0000   0.0043
 0.0000  22.3958   0.0000
-0.2818   0.0000  12.1748
```

| Atom | Fractional coordinates in the primitive cell |
| --- | --- |
| F1 | 0.99960 0.68781 0.47068 |
| F2 | 0.91546 0.32124 0.47132 |
| F3 | 0.00916 0.62100 0.31681 |
| F4 | 0.00638 0.36547 0.13027 |
| F5 | 0.50647 0.18973 0.16960 |
| F6 | 0.98964 0.38069 0.32674 |
| F7 | 0.51641 0.48438 0.03987 |
| F8 | 0.00484 0.81781 0.13375 |
| F9 | 0.50751 0.18365 0.29084 |
| F10 | 0.03830 0.90443 0.33883 |
| F11 | 0.51154 0.60150 0.22684 |
| F12 | 0.02539 0.03809 0.23620 |
| F13 | 0.52575 0.82895 0.24372 |
| F14 | 0.00764 0.05463 0.04936 |
| F15 | 0.84531 0.09289 0.39199 |
| F16 | 0.50390 0.38270 0.22942 |
| F17 | 0.48325 0.50226 0.41273 |
| F18 | 0.01901 0.59696 0.13959 |
| F19 | 0.08454 0.67876 0.97132 |
| F20 | 0.00040 0.31219 0.97068 |
| F21 | 0.01036 0.61931 0.82674 |
| F22 | 0.98099 0.40304 0.63959 |
| F23 | 0.99516 0.18219 0.63375 |
| F24 | 0.99084 0.37900 0.81681 |
| F25 | 0.48359 0.51562 0.53987 |
| F26 | 0.49353 0.81027 0.66960 |
| F27 | 0.47425 0.17105 0.74372 |
| F28 | 0.96170 0.09557 0.83883 |
| F29 | 0.49610 0.61730 0.72942 |
| F30 | 0.97461 0.96191 0.73620 |
| F31 | 0.49249 0.81635 0.79084 |
| F32 | 0.99236 0.94537 0.54936 |
| F33 | 0.15469 0.90711 0.89199 |
| F34 | 0.48846 0.39850 0.72684 |
| F35 | 0.51675 0.49774 0.91273 |
| F36 | 0.99362 0.63453 0.63027 |
| K1 | 0.40226 0.25572 0.39414 |
| K2 | 0.59774 0.74428 0.89414 |
| Ca1 | 0.53978 0.99899 0.29861 |
| Ca2 | 0.00826 0.24437 0.22707 |
| Ca3 | 0.01881 0.71754 0.22180 |
| Ca4 | 0.51231 0.48202 0.14302 |
| Ca5 | 0.98321 0.50928 0.47718 |
| Ca6 | 0.50016 0.49287 0.31025 |
| Ca7 | 0.46022 0.00101 0.79861 |
| Ca8 | 0.98119 0.28246 0.72180 |
| Ca9 | 0.99174 0.75563 0.72707 |
| Ca10 | 0.48769 0.51798 0.64302 |
| Ca11 | 0.01679 0.49072 0.97718 |
| Ca12 | 0.49984 0.50713 0.81025 |
| Rb1 | 0.50337 0.23864 0.05517 |
| Rb2 | 0.51656 0.98304 0.13968 |
| Rb3 | 0.51509 0.75464 0.38564 |
| Rb4 | 0.49663 0.76136 0.55517 |
| Rb5 | 0.48344 0.01696 0.63968 |
| Rb6 | 0.48491 0.24536 0.88564 |
| Au1 | 0.92038 0.02283 0.47170 |
| Au2 | 0.04509 0.75581 0.05076 |
| Au3 | 0.95491 0.24419 0.55076 |
| Au4 | 0.07962 0.97717 0.97170 |

#### Displaced cells and force constants

Each atom that symmetry doesn't relate to an earlier one was moved by 0.015 Å, in as many directions as its site's symmetry needs, and in both senses unless symmetry turns one into the other. That takes 180 cells, where there would be 360 without symmetry. Our DFT code returned these energies in eV (at zero smearing) and forces along x, y and z in eV/Å, with the shifts in Å:

```
at rest; energy -126473.020103
F1 -0.00011 -0.00007 0.00001
F2 0.00002 0.00059 0.00077
F3 -0.00008 -0.00017 0.00023
F4 0.00000 0.00004 -0.00015
F5 -0.00008 -0.00009 0.00013
F6 0.00017 -0.00035 0.00023
F7 -0.00010 -0.00007 0.00003
F8 0.00001 0.00020 -0.00015
F9 0.00020 0.00031 0.00026
F10 -0.00017 0.00043 -0.00012
F11 -0.00007 0.00006 0.00007
F12 0.00007 0.00007 0.00033
F13 0.00005 0.00018 -0.00013
F14 0.00004 0.00095 0.00058
F15 0.00017 -0.00029 -0.00048
F16 -0.00010 -0.00010 -0.00031
F17 0.00005 0.00022 0.00045
F18 0.00000 -0.00009 0.00044
F19 -0.00002 0.00059 -0.00077
F20 0.00011 -0.00007 -0.00001
F21 -0.00017 -0.00035 -0.00023
F22 0.00000 -0.00009 -0.00044
F23 -0.00001 0.00020 0.00015
F24 0.00008 -0.00017 -0.00023
F25 0.00010 -0.00007 -0.00003
F26 0.00008 -0.00009 -0.00013
F27 -0.00005 0.00018 0.00013
F28 0.00017 0.00043 0.00012
F29 0.00010 -0.00010 0.00031
F30 -0.00007 0.00007 -0.00033
F31 -0.00020 0.00031 -0.00026
F32 -0.00004 0.00095 -0.00058
F33 -0.00017 -0.00029 0.00048
F34 0.00007 0.00006 -0.00007
F35 -0.00005 0.00022 -0.00045
F36 0.00000 0.00004 0.00015
K1 0.00007 0.00050 -0.00059
K2 -0.00007 0.00050 0.00059
Ca1 -0.00006 0.00015 -0.00037
Ca2 -0.00002 -0.00040 0.00011
Ca3 -0.00003 -0.00044 0.00004
Ca4 0.00018 0.00027 0.00011
Ca5 0.00002 -0.00039 -0.00017
Ca6 -0.00011 0.00034 -0.00021
Ca7 0.00006 0.00015 0.00037
Ca8 0.00003 -0.00044 -0.00004
Ca9 0.00002 -0.00040 -0.00011
Ca10 -0.00018 0.00027 -0.00011
Ca11 -0.00002 -0.00039 0.00017
Ca12 0.00011 0.00034 0.00021
Rb1 -0.00005 -0.00023 -0.00022
Rb2 0.00014 -0.00011 0.00018
Rb3 0.00008 0.00011 0.00016
Rb4 0.00005 -0.00023 0.00022
Rb5 -0.00014 -0.00011 -0.00018
Rb6 -0.00008 0.00011 -0.00016
Au1 -0.00011 -0.00095 0.00047
Au2 0.00004 -0.00066 0.00007
Au3 -0.00004 -0.00066 -0.00007
Au4 0.00011 -0.00095 -0.00047

F1 moved by -0.01500 0.00000 -0.00002; energy -126473.019810
F1 0.03915 0.00393 0.00055
F2 -0.00031 0.00061 0.00087
F3 -0.00024 -0.00016 0.00018
F4 0.00000 0.00004 -0.00015
F5 -0.00008 -0.00010 0.00013
F6 0.00014 -0.00036 0.00023
F7 -0.00010 -0.00009 0.00003
F8 0.00002 0.00017 -0.00015
F9 0.00020 0.00030 0.00027
F10 -0.00102 0.00040 0.00001
F11 -0.00007 0.00004 0.00006
F12 0.00006 0.00005 0.00034
F13 0.00009 0.00014 -0.00013
F14 0.00004 0.00093 0.00058
F15 0.00017 -0.00025 -0.00049
F16 -0.00012 -0.00010 -0.00033
F17 -0.00296 0.00029 0.00061
F18 0.00000 -0.00011 0.00043
F19 -0.00001 0.00058 -0.00078
F20 0.00011 -0.00009 -0.00001
F21 -0.00017 -0.00037 -0.00023
F22 -0.00002 -0.00007 -0.00042
F23 -0.00001 0.00023 0.00014
F24 0.00007 -0.00018 -0.00023
F25 -0.00276 -0.00009 0.00011
F26 0.00049 -0.00023 -0.00015
F27 -0.00005 0.00018 0.00012
F28 0.00017 0.00041 0.00012
F29 0.00008 -0.00013 0.00031
F30 -0.00007 0.00005 -0.00035
F31 -0.00020 0.00027 -0.00027
F32 -0.00014 0.00105 -0.00070
F33 -0.00019 -0.00031 0.00047
F34 0.00006 0.00007 -0.00006
F35 -0.00005 0.00020 -0.00045
F36 -0.00009 0.00006 0.00022
K1 0.00004 0.00050 -0.00060
K2 -0.00009 0.00053 0.00057
Ca1 -0.00007 0.00017 -0.00043
Ca2 -0.00004 -0.00039 0.00009
Ca3 0.00001 -0.00039 0.00006
Ca4 0.00017 0.00030 0.00011
Ca5 -0.00183 -0.00038 -0.00086
Ca6 -0.00005 0.00034 -0.00018
Ca7 0.00006 0.00018 0.00039
Ca8 0.00002 -0.00044 -0.00003
Ca9 0.00001 -0.00032 -0.00015
Ca10 -0.00013 0.00024 -0.00019
Ca11 -0.00002 -0.00037 0.00017
Ca12 0.00010 0.00038 0.00019
Rb1 -0.00005 -0.00022 -0.00022
Rb2 0.00014 -0.00010 0.00017
Rb3 -0.01483 -0.00181 0.00086
Rb4 -0.01552 -0.00234 -0.00077
Rb5 -0.00017 -0.00012 -0.00011
Rb6 -0.00008 0.00012 -0.00016
Au1 -0.00017 -0.00104 0.00051
Au2 0.00003 -0.00064 0.00008
Au3 -0.00005 -0.00070 -0.00006
Au4 0.00010 -0.00092 -0.00047

F1 moved by 0.01500 0.00000 0.00002; energy -126473.019807
F1 -0.03938 -0.00418 0.00063
F2 0.00034 0.00059 0.00058
F3 0.00005 -0.00021 0.00028
F4 0.00000 0.00006 -0.00014
F5 -0.00008 -0.00007 0.00013
F6 0.00020 -0.00036 0.00024
F7 -0.00010 -0.00005 0.00003
F8 0.00002 0.00023 -0.00015
F9 0.00020 0.00030 0.00024
F10 0.00067 0.00044 -0.00029
F11 -0.00007 0.00006 0.00009
F12 0.00007 0.00009 0.00031
F13 0.00000 0.00024 -0.00014
F14 0.00003 0.00096 0.00058
F15 0.00014 -0.00033 -0.00051
F16 -0.00011 -0.00009 -0.00033
F17 0.00305 0.00017 0.00042
F18 0.00000 -0.00007 0.00044
F19 -0.00002 0.00061 -0.00077
F20 0.00011 -0.00006 -0.00001
F21 -0.00017 -0.00034 -0.00024
F22 0.00001 -0.00010 -0.00046
F23 -0.00002 0.00018 0.00017
F24 0.00007 -0.00016 -0.00024
F25 0.00297 -0.00009 -0.00006
F26 -0.00032 0.00001 -0.00012
F27 -0.00005 0.00019 0.00014
F28 0.00017 0.00044 0.00013
F29 0.00008 -0.00009 0.00027
F30 -0.00007 0.00009 -0.00032
F31 -0.00019 0.00033 -0.00026
F32 0.00007 0.00086 -0.00047
F33 -0.00019 -0.00026 0.00048
F34 0.00006 0.00008 -0.00007
F35 -0.00005 0.00024 -0.00046
F36 0.00010 0.00005 0.00010
K1 0.00007 0.00053 -0.00060
K2 -0.00009 0.00048 0.00058
Ca1 -0.00004 0.00013 -0.00027
Ca2 -0.00004 -0.00041 0.00011
Ca3 -0.00006 -0.00051 0.00000
Ca4 0.00017 0.00025 0.00010
Ca5 0.00188 -0.00036 0.00005
Ca6 -0.00019 0.00036 -0.00027
Ca7 0.00006 0.00011 0.00036
Ca8 0.00002 -0.00044 -0.00003
Ca9 -0.00001 -0.00047 -0.00012
Ca10 -0.00023 0.00027 -0.00006
Ca11 -0.00002 -0.00042 0.00016
Ca12 0.00010 0.00032 0.00022
Rb1 -0.00005 -0.00025 -0.00021
Rb2 0.00014 -0.00014 0.00018
Rb3 0.01501 0.00298 -0.00094
Rb4 0.01560 0.00102 0.00078
Rb5 -0.00012 -0.00012 -0.00021
Rb6 -0.00008 0.00010 -0.00016
Au1 -0.00004 -0.00086 0.00044
Au2 0.00004 -0.00069 0.00007
Au3 -0.00002 -0.00066 -0.00008
Au4 0.00011 -0.00097 -0.00048

F1 moved by 0.00035 0.00000 -0.01500; energy -126473.019305
F1 -0.00122 -0.00522 0.10514
F2 -0.00046 0.00393 -0.01273
F3 -0.00006 -0.00107 0.00536
F4 0.00000 -0.00027 -0.00020
F5 -0.00008 -0.00028 -0.00040
F6 0.00022 -0.00301 -0.00097
F7 -0.00010 -0.00019 0.00010
F8 0.00000 0.00055 0.00000
F9 0.00034 0.00002 -0.00166
F10 -0.00012 0.00268 -0.00290
F11 -0.00006 -0.00066 0.00142
F12 0.00004 0.00095 -0.00066
F13 0.00005 0.00170 0.00040
F14 0.00003 0.00101 0.00049
F15 0.00042 0.00107 -0.00304
F16 -0.00012 -0.00148 -0.00084
F17 0.00027 -0.01100 -0.00332
F18 0.00000 -0.00015 0.00083
F19 -0.00002 0.00065 -0.00066
F20 0.00011 -0.00007 -0.00005
F21 -0.00018 -0.00030 0.00010
F22 -0.00001 0.00155 -0.00150
F23 0.00001 0.00084 -0.00129
F24 0.00007 0.00018 -0.00022
F25 0.00024 0.01195 -0.00148
F26 0.00014 -0.00322 0.00004
F27 -0.00004 0.00031 -0.00066
F28 0.00017 0.00033 -0.00017
F29 0.00010 0.00049 0.00153
F30 -0.00008 -0.00057 -0.00068
F31 -0.00020 -0.00018 -0.00015
F32 0.00027 0.00087 -0.00422
F33 -0.00017 -0.00039 0.00045
F34 0.00007 0.00105 -0.00028
F35 -0.00005 0.00032 -0.00039
F36 0.00001 0.00055 0.00485
K1 -0.00013 0.00198 0.00382
K2 -0.00008 0.00057 0.00043
Ca1 -0.00005 -0.00229 0.00301
Ca2 -0.00004 0.00057 0.00201
Ca3 -0.00004 -0.00158 -0.00222
Ca4 0.00017 0.00100 -0.00036
Ca5 0.00086 0.00411 -0.07260
Ca6 -0.00018 0.00822 -0.00274
Ca7 0.00006 0.00070 0.00102
Ca8 0.00002 -0.00167 0.00128
Ca9 -0.00001 0.00100 -0.00181
Ca10 -0.00020 -0.00656 -0.00312
Ca11 -0.00003 -0.00040 0.00002
Ca12 0.00010 -0.00024 -0.00030
Rb1 -0.00004 -0.00016 -0.00006
Rb2 0.00014 -0.00048 0.00040
Rb3 0.00135 0.00686 -0.00852
Rb4 -0.00047 -0.00546 -0.00945
Rb5 -0.00014 0.00105 0.00202
Rb6 -0.00008 0.00003 -0.00001
Au1 -0.00066 -0.00346 0.00202
Au2 0.00005 -0.00084 -0.00007
Au3 -0.00047 -0.00499 0.00329
Au4 0.00010 -0.00091 -0.00047

F1 moved by -0.00035 0.00000 0.01500; energy -126473.019270
F1 0.00094 0.00567 -0.11227
F2 0.00051 -0.00276 0.01452
F3 -0.00013 0.00069 -0.00498
F4 0.00000 0.00036 -0.00009
F5 -0.00008 0.00011 0.00066
F6 0.00012 0.00234 0.00142
F7 -0.00010 0.00005 -0.00003
F8 0.00003 -0.00017 -0.00030
F9 0.00005 0.00061 0.00220
F10 -0.00023 -0.00184 0.00272
F11 -0.00007 0.00075 -0.00130
F12 0.00010 -0.00082 0.00133
F13 0.00005 -0.00136 -0.00065
F14 0.00004 0.00089 0.00068
F15 -0.00011 -0.00161 0.00206
F16 -0.00011 0.00130 0.00018
F17 -0.00018 0.01161 0.00417
F18 0.00000 -0.00004 0.00004
F19 -0.00001 0.00054 -0.00089
F20 0.00011 -0.00008 0.00002
F21 -0.00017 -0.00041 -0.00057
F22 0.00000 -0.00176 0.00060
F23 -0.00004 -0.00048 0.00161
F24 0.00007 -0.00053 -0.00025
F25 -0.00004 -0.01225 0.00130
F26 0.00003 0.00310 -0.00029
F27 -0.00005 0.00004 0.00093
F28 0.00018 0.00051 0.00042
F29 0.00006 -0.00071 -0.00097
F30 -0.00005 0.00071 0.00002
F31 -0.00019 0.00080 -0.00037
F32 -0.00034 0.00096 0.00310
F33 -0.00020 -0.00018 0.00049
F34 0.00006 -0.00092 0.00014
F35 -0.00005 0.00011 -0.00052
F36 0.00001 -0.00043 -0.00460
K1 0.00024 -0.00102 -0.00506
K2 -0.00009 0.00044 0.00072
Ca1 -0.00006 0.00259 -0.00382
Ca2 -0.00003 -0.00140 -0.00183
Ca3 -0.00002 0.00073 0.00230
Ca4 0.00018 -0.00045 0.00059
Ca5 -0.00080 -0.00547 0.07928
Ca6 -0.00007 -0.00761 0.00239
Ca7 0.00005 -0.00040 -0.00029
Ca8 0.00003 0.00083 -0.00134
Ca9 0.00002 -0.00183 0.00156
Ca10 -0.00015 0.00715 0.00298
Ca11 -0.00002 -0.00039 0.00032
Ca12 0.00010 0.00095 0.00074
Rb1 -0.00005 -0.00030 -0.00038
Rb2 0.00014 0.00025 -0.00005
Rb3 -0.00117 -0.00646 0.00886
Rb4 0.00057 0.00477 0.00989
Rb5 -0.00015 -0.00127 -0.00240
Rb6 -0.00008 0.00020 -0.00032
Au1 0.00045 0.00158 -0.00107
Au2 0.00002 -0.00048 0.00022
Au3 0.00040 0.00376 -0.00347
Au4 0.00011 -0.00098 -0.00048

F1 moved by 0.00000 -0.01500 0.00000; energy -126473.019657
F1 0.00394 0.05945 -0.00459
F2 0.00015 0.00299 0.00098
F3 -0.00007 -0.00497 -0.00330
F4 -0.00001 -0.00108 -0.00048
F5 -0.00008 -0.00110 0.00009
F6 0.00024 0.00028 -0.00207
F7 -0.00010 -0.00183 0.00003
F8 0.00009 -0.00242 -0.00014
F9 0.00018 0.00091 0.00077
F10 -0.00034 -0.00116 0.00636
F11 -0.00006 -0.00227 -0.00065
F12 0.00010 -0.00115 0.00128
F13 0.00004 -0.00222 0.00078
F14 0.00015 -0.00049 0.00027
F15 0.00055 0.00356 -0.00071
F16 -0.00011 -0.00130 -0.00122
F17 0.00005 0.00550 -0.00662
F18 0.00002 -0.00205 0.00023
F19 0.00003 -0.00094 -0.00120
F20 0.00012 -0.00143 -0.00002
F21 -0.00015 -0.00205 -0.00014
F22 0.00003 -0.00017 0.00221
F23 0.00004 0.00147 -0.00029
F24 0.00008 -0.00140 0.00010
F25 0.00009 0.00291 0.00748
F26 0.00015 -0.00447 -0.00148
F27 -0.00004 -0.00053 0.00019
F28 0.00014 -0.00097 -0.00019
F29 0.00008 -0.00264 0.00100
F30 -0.00010 -0.00137 -0.00133
F31 -0.00021 -0.00194 -0.00093
F32 0.00043 0.00566 -0.00636
F33 0.00006 -0.00230 0.00001
F34 0.00006 -0.00119 0.00074
F35 -0.00005 -0.00174 -0.00039
F36 0.00000 -0.00473 0.00311
K1 0.00003 -0.00191 0.00025
K2 -0.00009 0.00240 0.00069
Ca1 -0.00025 0.00086 -0.00569
Ca2 -0.00003 0.00059 0.00046
Ca3 -0.00001 0.00544 -0.00044
Ca4 0.00017 0.00337 0.00094
Ca5 -0.00005 -0.01954 0.00373
Ca6 -0.00012 0.00238 0.00592
Ca7 0.00000 0.00316 0.00131
Ca8 0.00003 0.00083 -0.00110
Ca9 -0.00001 0.00499 0.00070
Ca10 -0.00019 0.00387 -0.00572
Ca11 -0.00002 0.00239 0.00031
Ca12 0.00013 0.00382 -0.00063
Rb1 -0.00004 0.00120 -0.00021
Rb2 0.00014 0.00144 -0.00009
Rb3 -0.00209 -0.02203 0.00532
Rb4 -0.00167 -0.02007 -0.00615
Rb5 -0.00016 0.00014 0.00234
Rb6 -0.00010 0.00157 -0.00017
Au1 -0.00088 -0.00730 0.00350
Au2 -0.00014 0.00171 0.00059
Au3 -0.00019 -0.00313 0.00013
Au4 -0.00014 0.00100 0.00035

F1 moved by 0.00000 0.01500 0.00000; energy -126473.019654
F1 -0.00419 -0.05982 0.00609
F2 -0.00013 -0.00178 0.00047
F3 -0.00012 0.00465 0.00377
F4 0.00001 0.00117 0.00019
F5 -0.00008 0.00093 0.00017
F6 0.00010 -0.00101 0.00254
F7 -0.00010 0.00169 0.00004
F8 -0.00006 0.00283 -0.00017
F9 0.00021 -0.00031 -0.00025
F10 0.00000 0.00201 -0.00666
F11 -0.00007 0.00238 0.00080
F12 0.00003 0.00129 -0.00063
F13 0.00005 0.00259 -0.00105
F14 -0.00008 0.00238 0.00089
F15 -0.00024 -0.00414 -0.00030
F16 -0.00012 0.00110 0.00056
F17 0.00005 -0.00517 0.00754
F18 -0.00002 0.00188 0.00065
F19 -0.00006 0.00214 -0.00034
F20 0.00009 0.00128 0.00000
F21 -0.00019 0.00133 -0.00032
F22 -0.00003 0.00001 -0.00308
F23 -0.00007 -0.00105 0.00060
F24 0.00007 0.00105 -0.00057
F25 0.00011 -0.00295 -0.00749
F26 0.00001 0.00430 0.00121
F27 -0.00005 0.00089 0.00007
F28 0.00020 0.00181 0.00044
F29 0.00009 0.00242 -0.00042
F30 -0.00004 0.00152 0.00066
F31 -0.00018 0.00255 0.00041
F32 -0.00050 -0.00374 0.00517
F33 -0.00043 0.00173 0.00094
F34 0.00007 0.00134 -0.00087
F35 -0.00004 0.00218 -0.00052
F36 0.00001 0.00478 -0.00278
K1 0.00008 0.00294 -0.00145
K2 -0.00009 -0.00139 0.00046
Ca1 0.00015 -0.00056 0.00499
Ca2 -0.00005 -0.00139 -0.00026
Ca3 -0.00005 -0.00634 0.00051
Ca4 0.00018 -0.00282 -0.00073
Ca5 0.00010 0.01886 -0.00447
Ca6 -0.00012 -0.00166 -0.00640
Ca7 0.00012 -0.00287 -0.00056
Ca8 0.00002 -0.00172 0.00103
Ca9 0.00001 -0.00578 -0.00096
Ca10 -0.00016 -0.00336 0.00544
Ca11 -0.00003 -0.00318 0.00002
Ca12 0.00007 -0.00313 0.00105
Rb1 -0.00005 -0.00167 -0.00022
Rb2 0.00015 -0.00168 0.00045
Rb3 0.00236 0.02318 -0.00551
Rb4 0.00168 0.01879 0.00606
Rb5 -0.00013 -0.00038 -0.00267
Rb6 -0.00006 -0.00135 -0.00015
Au1 0.00066 0.00540 -0.00254
Au2 0.00021 -0.00304 -0.00044
Au3 0.00011 0.00176 -0.00026
Au4 0.00035 -0.00289 -0.00130

F2 moved by -0.01500 0.00000 -0.00002; energy -126473.019842
F1 -0.00043 0.00006 -0.00048
F2 0.03464 0.01194 -0.00436
F3 -0.00011 -0.00021 0.00035
F4 0.00000 0.00000 -0.00015
F5 -0.00008 -0.00012 0.00011
F6 0.00015 -0.00058 0.00038
F7 -0.00010 -0.00012 0.00004
F8 0.00002 0.00015 -0.00015
F9 0.00036 0.00054 0.00029
F10 -0.00017 0.00048 -0.00014
F11 -0.00007 -0.00002 0.00012
F12 0.00007 0.00006 0.00031
F13 0.00005 0.00018 -0.00011
F14 0.00004 0.00091 0.00057
F15 0.00011 -0.00009 -0.00080
F16 -0.00011 -0.00020 -0.00036
F17 -0.00223 -0.00052 0.00190
F18 0.00000 -0.00013 0.00045
F19 -0.00001 0.00057 -0.00078
F20 0.00011 -0.00011 -0.00001
F21 -0.00017 -0.00038 -0.00024
F22 0.00020 -0.00029 -0.00070
F23 0.01028 0.00024 0.00053
F24 0.00008 -0.00022 -0.00025
F25 -0.00085 0.00053 0.00085
F26 0.00008 -0.00009 -0.00009
F27 0.00005 0.00014 0.00014
F28 0.00017 0.00038 0.00012
F29 0.00008 -0.00011 0.00029
F30 -0.00007 0.00002 -0.00030
F31 -0.00020 0.00028 -0.00025
F32 -0.00001 0.00091 -0.00050
F33 -0.00018 -0.00033 0.00047
F34 0.00006 0.00003 -0.00011
F35 -0.00005 0.00017 -0.00046
F36 0.00000 0.00010 0.00016
K1 -0.01943 0.00367 0.00065
K2 -0.00009 0.00054 0.00058
Ca1 -0.00006 0.00013 -0.00032
Ca2 -0.00003 -0.00029 0.00020
Ca3 -0.00003 -0.00038 -0.00004
Ca4 0.00017 0.00038 0.00009
Ca5 -0.00047 -0.00088 -0.00506
Ca6 -0.00008 0.00064 -0.00036
Ca7 0.00006 0.00024 0.00034
Ca8 0.00009 -0.00028 0.00005
Ca9 0.00000 -0.00038 -0.00016
Ca10 -0.00016 0.00004 0.00002
Ca11 -0.00002 -0.00032 0.00017
Ca12 0.00010 0.00042 0.00024
Rb1 -0.00005 -0.00019 -0.00021
Rb2 0.00014 -0.00009 0.00018
Rb3 0.00007 0.00001 0.00006
Rb4 0.00004 -0.00023 0.00012
Rb5 -0.00006 -0.00011 -0.00023
Rb6 -0.00008 0.00016 -0.00016
Au1 0.00004 -0.00111 0.00091
Au2 0.00003 -0.00062 0.00008
Au3 -0.02215 -0.01463 0.00633
Au4 0.00010 -0.00090 -0.00046

F2 moved by 0.01500 0.00000 0.00002; energy -126473.019841
F1 0.00021 -0.00022 0.00054
F2 -0.03494 -0.01280 0.00564
F3 -0.00008 -0.00014 0.00007
F4 0.00000 0.00010 -0.00014
F5 -0.00008 -0.00004 0.00016
F6 0.00019 -0.00011 0.00006
F7 -0.00010 -0.00001 0.00003
F8 0.00001 0.00025 -0.00015
F9 0.00001 0.00012 0.00026
F10 -0.00017 0.00035 -0.00010
F11 -0.00007 0.00013 0.00002
F12 0.00006 0.00008 0.00036
F13 0.00005 0.00018 -0.00016
F14 0.00003 0.00099 0.00059
F15 0.00019 -0.00054 -0.00015
F16 -0.00012 0.00002 -0.00030
F17 0.00233 0.00100 -0.00111
F18 0.00000 -0.00004 0.00042
F19 -0.00002 0.00063 -0.00076
F20 0.00011 -0.00003 -0.00001
F21 -0.00017 -0.00032 -0.00022
F22 -0.00020 0.00014 -0.00014
F23 -0.01029 -0.00013 -0.00014
F24 0.00007 -0.00012 -0.00022
F25 0.00105 -0.00073 -0.00098
F26 0.00008 -0.00007 -0.00017
F27 -0.00015 0.00023 0.00012
F28 0.00017 0.00048 0.00012
F29 0.00008 -0.00011 0.00029
F30 -0.00006 0.00012 -0.00036
F31 -0.00020 0.00034 -0.00027
F32 -0.00007 0.00100 -0.00068
F33 -0.00019 -0.00023 0.00047
F34 0.00006 0.00012 -0.00002
F35 -0.00005 0.00027 -0.00045
F36 0.00002 -0.00002 0.00014
K1 0.01951 -0.00160 -0.00142
K2 -0.00009 0.00046 0.00057
Ca1 -0.00005 0.00019 -0.00046
Ca2 -0.00004 -0.00056 -0.00002
Ca3 -0.00003 -0.00051 0.00013
Ca4 0.00017 0.00015 0.00013
Ca5 0.00059 0.00015 0.00509
Ca6 -0.00016 0.00001 -0.00003
Ca7 0.00006 0.00004 0.00040
Ca8 -0.00004 -0.00062 -0.00011
Ca9 0.00000 -0.00043 -0.00009
Ca10 -0.00020 0.00052 -0.00027
Ca11 -0.00002 -0.00048 0.00016
Ca12 0.00010 0.00027 0.00017
Rb1 -0.00005 -0.00028 -0.00022
Rb2 0.00014 -0.00015 0.00017
Rb3 0.00009 0.00022 0.00028
Rb4 0.00005 -0.00023 0.00032
Rb5 -0.00022 -0.00014 -0.00011
Rb6 -0.00008 0.00005 -0.00017
Au1 -0.00025 -0.00075 -0.00001
Au2 0.00004 -0.00072 0.00006
Au3 0.02235 0.01450 -0.00698
Au4 0.00011 -0.00100 -0.00050

F2 moved by 0.00035 0.00000 -0.01500; energy -126473.019259
F1 0.00006 0.00020 -0.01375
F2 -0.00562 -0.06108 0.11228
F3 -0.00009 0.00190 -0.00135
F4 0.00000 0.00052 0.00015
F5 -0.00008 0.00000 0.00051
F6 -0.00016 0.00211 0.00332
F7 -0.00010 0.00051 0.00005
F8 0.00001 0.00079 -0.00036
F9 0.00018 -0.00119 0.00128
F10 -0.00006 -0.00063 -0.00247
F11 -0.00007 0.00149 -0.00054
F12 0.00008 -0.00050 0.00035
F13 0.00005 0.00014 -0.00128
F14 0.00001 0.00121 0.00067
F15 -0.00042 -0.00419 -0.00075
F16 -0.00011 0.00130 0.00079
F17 0.00104 0.00910 -0.00467
F18 0.00000 0.00063 0.00033
F19 -0.00002 0.00090 -0.00071
F20 0.00010 0.00036 0.00010
F21 -0.00018 -0.00030 -0.00012
F22 0.00009 0.00091 0.00399
F23 -0.00048 0.00002 0.00936
F24 0.00008 0.00039 0.00021
F25 0.00056 -0.01014 -0.00186
F26 0.00011 -0.00051 -0.00166
F27 -0.00003 0.00144 0.00014
F28 0.00018 0.00107 0.00009
F29 0.00007 -0.00089 0.00017
F30 -0.00004 0.00090 -0.00108
F31 -0.00019 0.00043 -0.00075
F32 0.00028 0.00360 -0.00408
F33 -0.00025 0.00022 0.00044
F34 0.00006 0.00012 0.00119
F35 -0.00005 0.00063 -0.00037
F36 0.00002 -0.00222 -0.00035
K1 0.00197 -0.00841 -0.01056
K2 -0.00009 0.00019 0.00065
Ca1 0.00015 0.00288 0.00129
Ca2 -0.00004 -0.00047 -0.00203
Ca3 -0.00003 -0.00206 0.00184
Ca4 0.00018 -0.00120 -0.00013
Ca5 -0.00405 0.00060 -0.03955
Ca6 -0.00009 -0.00679 -0.00119
Ca7 0.00006 -0.00120 0.00114
Ca8 0.00007 -0.00302 -0.00257
Ca9 0.00000 0.00022 0.00129
Ca10 -0.00017 0.00619 -0.00316
Ca11 -0.00003 -0.00113 0.00003
Ca12 0.00010 0.00007 -0.00052
Rb1 -0.00005 -0.00062 -0.00034
Rb2 0.00014 -0.00018 0.00032
Rb3 0.00007 -0.00110 0.00466
Rb4 0.00012 0.00186 0.00468
Rb5 -0.00018 -0.00163 0.00220
Rb6 -0.00007 -0.00048 -0.00030
Au1 -0.00038 -0.00249 -0.00278
Au2 0.00007 -0.00120 0.00005
Au3 0.00688 0.07213 -0.05381
Au4 0.00016 -0.00140 -0.00064

F2 moved by -0.00035 0.00000 0.01500; energy -126473.019301
F1 -0.00027 -0.00031 0.01346
F2 0.00625 0.06526 -0.10692
F3 -0.00010 -0.00221 0.00177
F4 0.00000 -0.00043 -0.00044
F5 -0.00008 -0.00018 -0.00024
F6 0.00050 -0.00281 -0.00278
F7 -0.00010 -0.00065 0.00002
F8 0.00003 -0.00039 0.00006
F9 0.00021 0.00175 -0.00076
F10 -0.00028 0.00147 0.00218
F11 -0.00006 -0.00137 0.00068
F12 0.00005 0.00063 0.00031
F13 0.00004 0.00021 0.00100
F14 0.00006 0.00068 0.00049
F15 0.00074 0.00360 -0.00023
F16 -0.00012 -0.00148 -0.00142
F17 -0.00091 -0.00846 0.00554
F18 0.00000 -0.00081 0.00055
F19 -0.00001 0.00029 -0.00083
F20 0.00011 -0.00051 -0.00012
F21 -0.00017 -0.00042 -0.00034
F22 -0.00009 -0.00106 -0.00479
F23 0.00042 0.00004 -0.00921
F24 0.00007 -0.00073 -0.00068
F25 -0.00035 0.00983 0.00177
F26 0.00006 0.00033 0.00138
F27 -0.00007 -0.00108 0.00013
F28 0.00016 -0.00022 0.00015
F29 0.00009 0.00066 0.00040
F30 -0.00009 -0.00076 0.00041
F31 -0.00020 0.00017 0.00022
F32 -0.00035 -0.00165 0.00287
F33 -0.00013 -0.00079 0.00049
F34 0.00007 0.00002 -0.00131
F35 -0.00005 -0.00019 -0.00054
F36 0.00000 0.00226 0.00064
K1 -0.00189 0.00958 0.00917
K2 -0.00008 0.00082 0.00050
Ca1 -0.00025 -0.00255 -0.00199
Ca2 -0.00004 -0.00031 0.00219
Ca3 -0.00002 0.00116 -0.00175
Ca4 0.00017 0.00174 0.00033
Ca5 0.00370 -0.00168 0.03521
Ca6 -0.00016 0.00737 0.00070
Ca7 0.00005 0.00149 -0.00040
Ca8 -0.00002 0.00212 0.00250
Ca9 0.00000 -0.00101 -0.00153
Ca10 -0.00018 -0.00554 0.00289
Ca11 -0.00002 0.00035 0.00030
Ca12 0.00010 0.00065 0.00094
Rb1 -0.00004 0.00016 -0.00009
Rb2 0.00015 -0.00005 0.00004
Rb3 0.00010 0.00128 -0.00427
Rb4 -0.00003 -0.00229 -0.00417
Rb5 -0.00011 0.00137 -0.00253
Rb6 -0.00009 0.00070 -0.00002
Au1 0.00016 0.00057 0.00375
Au2 0.00000 -0.00013 0.00010
Au3 -0.00717 -0.07601 0.05441
Au4 0.00006 -0.00049 -0.00030

F2 moved by 0.00000 -0.01500 0.00000; energy -126473.018628
F1 -0.00010 0.00230 0.00341
F2 0.01312 0.19774 -0.06612
F3 -0.00009 -0.00073 0.00326
F4 -0.00001 -0.00165 -0.00009
F5 -0.00009 -0.00215 -0.00063
F6 0.00034 -0.00650 0.00321
F7 -0.00010 -0.00189 0.00016
F8 0.00007 -0.00143 -0.00024
F9 0.00075 -0.00295 -0.00300
F10 -0.00019 0.00233 -0.00034
F11 -0.00006 -0.00165 0.00132
F12 0.00005 -0.00049 -0.00095
F13 0.00004 0.00002 0.00022
F14 0.00015 -0.00046 0.00012
F15 0.00130 0.00790 -0.00849
F16 -0.00011 -0.00303 -0.00020
F17 -0.00089 0.00116 0.00907
F18 0.00001 -0.00149 0.00100
F19 0.00002 -0.00063 -0.00108
F20 0.00012 -0.00161 -0.00006
F21 -0.00015 -0.00144 -0.00057
F22 -0.00013 -0.00417 -0.00576
F23 -0.00005 0.00697 0.00583
F24 0.00008 -0.00193 -0.00061
F25 0.00037 0.00614 -0.00229
F26 0.00005 -0.00016 0.00087
F27 -0.00007 -0.00201 0.00076
F28 0.00015 -0.00120 0.00017
F29 0.00008 -0.00088 -0.00012
F30 -0.00011 -0.00142 0.00036
F31 -0.00020 -0.00082 -0.00006
F32 -0.00007 0.00140 0.00127
F33 0.00002 -0.00205 0.00022
F34 0.00007 -0.00169 -0.00110
F35 -0.00006 -0.00160 -0.00053
F36 0.00001 0.00106 -0.00087
K1 0.00201 -0.01672 -0.00259
K2 -0.00009 0.00193 0.00065
Ca1 -0.00026 -0.00132 0.00299
Ca2 -0.00005 0.00446 0.00195
Ca3 -0.00002 0.00145 -0.00177
Ca4 0.00017 0.00381 -0.00075
Ca5 -0.00060 -0.01460 -0.01352
Ca6 -0.00009 0.00582 -0.00624
Ca7 0.00001 0.00332 -0.00059
Ca8 -0.00002 0.00532 0.00140
Ca9 0.00001 0.00074 -0.00048
Ca10 -0.00016 -0.00107 0.00424
Ca11 -0.00002 0.00233 0.00026
Ca12 0.00012 0.00329 0.00114
Rb1 -0.00004 0.00153 -0.00012
Rb2 0.00013 0.00112 0.00068
Rb3 0.00005 -0.00163 -0.00236
Rb4 0.00002 -0.00235 -0.00137
Rb5 -0.00012 0.00069 -0.00323
Rb6 -0.00010 0.00190 -0.00007
Au1 -0.00101 -0.00724 0.00649
Au2 -0.00009 0.00112 0.00037
Au3 -0.01420 -0.17577 0.07430
Au4 -0.00012 0.00087 0.00029

F2 moved by 0.00000 0.01500 0.00000; energy -126473.018698
F1 -0.00012 -0.00247 -0.00327
F2 -0.01182 -0.18625 0.05984
F3 -0.00010 0.00036 -0.00285
F4 0.00001 0.00175 -0.00021
F5 -0.00007 0.00199 0.00090
F6 -0.00001 0.00587 -0.00279
F7 -0.00011 0.00175 -0.00010
F8 -0.00003 0.00182 -0.00006
F9 -0.00036 0.00358 0.00354
F10 -0.00015 -0.00150 0.00011
F11 -0.00008 0.00175 -0.00118
F12 0.00008 0.00062 0.00162
F13 0.00005 0.00033 -0.00048
F14 -0.00008 0.00235 0.00105
F15 -0.00099 -0.00847 0.00754
F16 -0.00012 0.00285 -0.00046
F17 0.00101 -0.00084 -0.00822
F18 -0.00001 0.00130 -0.00012
F19 -0.00005 0.00182 -0.00047
F20 0.00009 0.00147 0.00004
F21 -0.00020 0.00074 0.00010
F22 0.00013 0.00402 0.00482
F23 -0.00005 -0.00689 -0.00516
F24 0.00007 0.00159 0.00013
F25 -0.00016 -0.00621 0.00228
F26 0.00011 0.00000 -0.00112
F27 -0.00003 0.00234 -0.00050
F28 0.00020 0.00204 0.00008
F29 0.00009 0.00068 0.00070
F30 -0.00003 0.00156 -0.00101
F31 -0.00019 0.00143 -0.00045
F32 0.00000 0.00049 -0.00239
F33 -0.00040 0.00148 0.00072
F34 0.00006 0.00185 0.00094
F35 -0.00004 0.00204 -0.00038
F36 0.00001 -0.00094 0.00118
K1 -0.00200 0.01854 0.00188
K2 -0.00009 -0.00092 0.00050
Ca1 0.00016 0.00163 -0.00377
Ca2 -0.00003 -0.00530 -0.00177
Ca3 -0.00003 -0.00232 0.00185
Ca4 0.00018 -0.00326 0.00098
Ca5 0.00067 0.01407 0.01332
Ca6 -0.00015 -0.00511 0.00587
Ca7 0.00010 -0.00302 0.00131
Ca8 0.00007 -0.00615 -0.00138
Ca9 -0.00001 -0.00157 0.00020
Ca10 -0.00019 0.00152 -0.00446
Ca11 -0.00003 -0.00312 0.00007
Ca12 0.00009 -0.00260 -0.00070
Rb1 -0.00005 -0.00200 -0.00031
Rb2 0.00016 -0.00136 -0.00033
Rb3 0.00011 0.00188 0.00267
Rb4 0.00007 0.00186 0.00176
Rb5 -0.00017 -0.00093 0.00283
Rb6 -0.00006 -0.00168 -0.00025
Au1 0.00080 0.00535 -0.00563
Au2 0.00017 -0.00245 -0.00022
Au3 0.01298 0.16339 -0.06767
Au4 0.00033 -0.00276 -0.00124

F3 moved by -0.01500 0.00000 -0.00002; energy -126473.019629
F1 -0.00025 -0.00004 0.00006
F2 0.00000 0.00059 0.00078
F3 0.06321 0.00110 -0.00020
F4 0.00001 0.00005 -0.00015
F5 -0.00008 -0.00009 0.00013
F6 -0.00354 -0.00036 0.00022
F7 -0.00011 -0.00008 0.00003
F8 -0.00007 0.00022 -0.00016
F9 0.00018 0.00031 0.00026
F10 -0.00022 0.00042 -0.00009
F11 -0.01792 -0.00028 0.00000
F12 0.00006 0.00007 0.00033
F13 -0.00089 0.00018 -0.00013
F14 0.00004 0.00094 0.00058
F15 0.00016 -0.00027 -0.00050
F16 0.00011 -0.00005 -0.00032
F17 -0.00326 -0.00015 0.00071
F18 -0.00043 -0.00013 0.00043
F19 -0.00001 0.00059 -0.00077
F20 0.00011 -0.00008 -0.00001
F21 -0.00017 -0.00036 -0.00023
F22 0.00000 -0.00010 -0.00044
F23 -0.00001 0.00019 0.00016
F24 0.00007 -0.00018 -0.00024
F25 0.00009 -0.00008 -0.00004
F26 0.00008 -0.00009 -0.00013
F27 -0.00005 0.00017 0.00013
F28 0.00017 0.00042 0.00012
F29 0.00008 -0.00011 0.00029
F30 -0.00007 0.00006 -0.00033
F31 -0.00019 0.00030 -0.00026
F32 -0.00004 0.00094 -0.00057
F33 -0.00019 -0.00029 0.00047
F34 0.00006 0.00007 -0.00007
F35 -0.00005 0.00021 -0.00045
F36 0.00001 0.00004 0.00015
K1 0.00005 0.00048 -0.00060
K2 -0.00009 0.00051 0.00057
Ca1 -0.00002 0.00013 -0.00038
Ca2 -0.00004 -0.00041 0.00010
Ca3 -0.00443 -0.00042 0.00003
Ca4 0.00008 0.00029 0.00013
Ca5 -0.00021 -0.00051 -0.00009
Ca6 -0.02554 0.00035 0.00061
Ca7 0.00006 0.00016 0.00037
Ca8 0.00002 -0.00043 -0.00003
Ca9 0.00000 -0.00040 -0.00013
Ca10 -0.00018 0.00028 -0.00011
Ca11 -0.00002 -0.00039 0.00017
Ca12 0.00010 0.00036 0.00021
Rb1 -0.00004 -0.00023 -0.00021
Rb2 0.00014 -0.00011 0.00018
Rb3 -0.00672 -0.00041 -0.00051
Rb4 0.00004 -0.00023 0.00021
Rb5 -0.00014 -0.00011 -0.00018
Rb6 -0.00008 0.00011 -0.00016
Au1 -0.00012 -0.00096 0.00046
Au2 0.00003 -0.00066 0.00006
Au3 -0.00004 -0.00066 -0.00007
Au4 0.00011 -0.00094 -0.00047

F3 moved by 0.01500 0.00000 0.00002; energy -126473.019627
F1 0.00004 -0.00009 -0.00003
F2 0.00003 0.00059 0.00077
F3 -0.06340 -0.00187 -0.00146
F4 -0.00001 0.00006 -0.00015
F5 -0.00008 -0.00007 0.00015
F6 0.00388 -0.00037 0.00022
F7 -0.00010 -0.00006 0.00003
F8 0.00011 0.00012 -0.00012
F9 0.00020 0.00030 0.00029
F10 -0.00012 0.00046 -0.00012
F11 0.01779 0.00102 0.00019
F12 0.00007 0.00007 0.00035
F13 0.00098 0.00020 -0.00012
F14 0.00004 0.00095 0.00059
F15 0.00016 -0.00030 -0.00049
F16 -0.00034 -0.00004 -0.00031
F17 0.00336 0.00049 0.00023
F18 0.00043 -0.00007 0.00041
F19 -0.00002 0.00059 -0.00078
F20 0.00011 -0.00007 -0.00001
F21 -0.00017 -0.00036 -0.00023
F22 0.00000 -0.00009 -0.00044
F23 -0.00001 0.00020 0.00016
F24 0.00007 -0.00017 -0.00024
F25 0.00012 -0.00007 -0.00003
F26 0.00008 -0.00009 -0.00013
F27 -0.00005 0.00018 0.00013
F28 0.00017 0.00042 0.00012
F29 0.00008 -0.00011 0.00029
F30 -0.00007 0.00007 -0.00033
F31 -0.00020 0.00030 -0.00026
F32 -0.00003 0.00095 -0.00059
F33 -0.00019 -0.00029 0.00047
F34 0.00006 0.00007 -0.00007
F35 -0.00005 0.00022 -0.00046
F36 0.00001 0.00004 0.00015
K1 0.00006 0.00054 -0.00064
K2 -0.00009 0.00051 0.00058
Ca1 -0.00009 0.00015 -0.00041
Ca2 -0.00004 -0.00043 0.00005
Ca3 0.00437 -0.00036 0.00001
Ca4 0.00027 0.00023 0.00012
Ca5 0.00026 -0.00029 -0.00022
Ca6 0.02532 0.00051 0.00140
Ca7 0.00006 0.00015 0.00037
Ca8 0.00002 -0.00044 -0.00003
Ca9 0.00000 -0.00040 -0.00013
Ca10 -0.00018 0.00028 -0.00012
Ca11 -0.00002 -0.00040 0.00017
Ca12 0.00010 0.00035 0.00021
Rb1 -0.00005 -0.00024 -0.00022
Rb2 0.00015 -0.00012 0.00016
Rb3 0.00688 0.00019 0.00041
Rb4 0.00005 -0.00023 0.00022
Rb5 -0.00014 -0.00012 -0.00017
Rb6 -0.00008 0.00011 -0.00016
Au1 -0.00010 -0.00094 0.00049
Au2 0.00004 -0.00065 0.00009
Au3 -0.00004 -0.00066 -0.00008
Au4 0.00011 -0.00094 -0.00048

F3 moved by 0.00035 0.00000 -0.01500; energy -126473.019588
F1 -0.00016 -0.00360 0.00519
F2 0.00016 0.00365 -0.00079
F3 -0.00096 0.00297 0.06821
F4 -0.00001 -0.00196 -0.00002
F5 -0.00008 -0.00164 -0.00225
F6 0.00052 0.00275 -0.01876
F7 -0.00010 -0.00090 0.00049
F8 0.00000 0.00424 -0.00090
F9 0.00027 0.00004 -0.00522
F10 -0.00028 0.00036 -0.00736
F11 0.00025 -0.00481 0.01427
F12 0.00003 0.00111 -0.00332
F13 0.00010 0.00427 -0.00349
F14 0.00004 0.00102 0.00005
F15 0.00034 -0.00011 -0.00323
F16 -0.00012 -0.00730 -0.00327
F17 0.00035 0.01023 0.00230
F18 -0.00001 0.00042 0.00392
F19 -0.00003 0.00097 -0.00033
F20 0.00011 -0.00041 0.00000
F21 -0.00018 -0.00031 -0.00010
F22 0.00000 0.00016 -0.00040
F23 -0.00001 0.00043 -0.00014
F24 0.00007 -0.00014 -0.00020
F25 0.00010 0.00173 0.00090
F26 0.00009 -0.00039 -0.00013
F27 -0.00005 0.00026 -0.00001
F28 0.00018 0.00048 -0.00001
F29 0.00008 -0.00004 0.00047
F30 -0.00007 0.00005 -0.00040
F31 -0.00019 0.00033 -0.00025
F32 -0.00003 0.00071 -0.00086
F33 -0.00021 -0.00013 0.00048
F34 0.00006 0.00021 -0.00005
F35 -0.00005 0.00009 -0.00031
F36 0.00001 -0.00003 0.00068
K1 -0.00020 -0.00232 0.00388
K2 -0.00008 0.00034 0.00049
Ca1 0.00001 -0.00127 0.01004
Ca2 -0.00005 0.00404 0.00800
Ca3 -0.00002 -0.00505 -0.01519
Ca4 0.00017 0.00506 -0.00351
Ca5 0.00001 -0.00725 -0.00509
Ca6 0.00014 0.00062 -0.03484
Ca7 0.00007 0.00005 0.00056
Ca8 0.00003 -0.00072 0.00009
Ca9 0.00000 -0.00030 -0.00032
Ca10 -0.00018 -0.00040 -0.00069
Ca11 -0.00003 0.00011 -0.00056
Ca12 0.00010 0.00030 0.00002
Rb1 -0.00004 0.00057 0.00039
Rb2 0.00013 -0.00105 0.00211
Rb3 -0.00003 -0.00216 -0.01108
Rb4 0.00005 0.00110 -0.00011
Rb5 -0.00014 0.00003 0.00021
Rb6 -0.00008 0.00020 -0.00002
Au1 -0.00030 -0.00122 0.00069
Au2 0.00017 -0.00212 -0.00080
Au3 -0.00018 -0.00232 0.00097
Au4 0.00010 -0.00097 -0.00049

F3 moved by -0.00035 0.00000 0.01500; energy -126473.019587
F1 -0.00005 0.00347 -0.00514
F2 -0.00013 -0.00246 0.00232
F3 0.00088 -0.00336 -0.06916
F4 0.00001 0.00206 -0.00029
F5 -0.00008 0.00149 0.00251
F6 -0.00019 -0.00352 0.01964
F7 -0.00011 0.00076 -0.00043
F8 0.00004 -0.00384 0.00061
F9 0.00012 0.00058 0.00575
F10 -0.00007 0.00046 0.00706
F11 -0.00039 0.00462 -0.01419
F12 0.00010 -0.00096 0.00398
F13 0.00000 -0.00386 0.00323
F14 0.00003 0.00087 0.00111
F15 -0.00003 -0.00047 0.00224
F16 -0.00011 0.00715 0.00259
F17 -0.00026 -0.00979 -0.00146
F18 0.00001 -0.00063 -0.00304
F19 0.00000 0.00023 -0.00122
F20 0.00010 0.00026 -0.00003
F21 -0.00017 -0.00040 -0.00036
F22 0.00000 -0.00034 -0.00048
F23 -0.00002 -0.00004 0.00045
F24 0.00007 -0.00021 -0.00027
F25 0.00010 -0.00186 -0.00097
F26 0.00008 0.00022 -0.00013
F27 -0.00005 0.00010 0.00028
F28 0.00017 0.00037 0.00026
F29 0.00008 -0.00018 0.00011
F30 -0.00007 0.00009 -0.00026
F31 -0.00020 0.00028 -0.00027
F32 -0.00004 0.00118 -0.00029
F33 -0.00017 -0.00045 0.00046
F34 0.00006 -0.00007 -0.00009
F35 -0.00004 0.00035 -0.00060
F36 0.00001 0.00012 -0.00038
K1 0.00031 0.00336 -0.00510
K2 -0.00009 0.00067 0.00066
Ca1 -0.00012 0.00156 -0.01077
Ca2 -0.00003 -0.00491 -0.00781
Ca3 -0.00003 0.00465 0.01490
Ca4 0.00017 -0.00449 0.00379
Ca5 0.00003 0.00642 0.00480
Ca6 -0.00045 0.00024 0.03618
Ca7 0.00005 0.00025 0.00018
Ca8 0.00002 -0.00014 -0.00015
Ca9 0.00000 -0.00050 0.00006
Ca10 -0.00017 0.00094 0.00047
Ca11 -0.00002 -0.00089 0.00090
Ca12 0.00010 0.00040 0.00041
Rb1 -0.00005 -0.00104 -0.00082
Rb2 0.00016 0.00081 -0.00177
Rb3 0.00020 0.00205 0.01108
Rb4 0.00004 -0.00157 0.00053
Rb5 -0.00014 -0.00026 -0.00056
Rb6 -0.00008 0.00002 -0.00030
Au1 0.00009 -0.00065 0.00026
Au2 -0.00010 0.00079 0.00095
Au3 0.00011 0.00100 -0.00112
Au4 0.00012 -0.00092 -0.00046

F3 moved by 0.00000 -0.01500 0.00000; energy -126473.019614
F1 -0.00008 -0.00490 -0.00088
F2 -0.00002 0.00006 0.00283
F3 0.00139 0.06506 0.00407
F4 0.00000 -0.00017 -0.00234
F5 -0.00009 0.00103 -0.00002
F6 0.00015 0.00589 0.00142
F7 -0.00010 -0.00225 -0.00043
F8 0.00001 -0.00487 0.00227
F9 0.00016 0.00310 -0.00008
F10 -0.00015 0.00627 -0.00329
F11 -0.00067 -0.01874 -0.00482
F12 -0.00001 0.00275 0.00090
F13 0.00008 0.00466 0.00699
F14 0.00008 0.00037 0.00063
F15 0.00043 0.00180 -0.00088
F16 -0.00018 0.00363 -0.00319
F17 -0.00043 -0.00276 0.00796
F18 0.00001 -0.00523 -0.00109
F19 0.00004 -0.00116 -0.00133
F20 0.00012 -0.00130 -0.00037
F21 -0.00015 -0.00189 -0.00039
F22 -0.00001 -0.00159 -0.00001
F23 -0.00006 -0.00149 0.00035
F24 0.00008 -0.00171 -0.00027
F25 0.00009 -0.00310 0.00052
F26 0.00009 -0.00210 -0.00021
F27 -0.00005 -0.00122 0.00042
F28 0.00014 -0.00113 -0.00001
F29 0.00007 -0.00207 0.00030
F30 -0.00011 -0.00158 -0.00048
F31 -0.00021 -0.00149 -0.00050
F32 -0.00003 0.00058 -0.00120
F33 0.00005 -0.00226 0.00019
F34 0.00006 -0.00160 -0.00002
F35 -0.00005 -0.00184 -0.00057
F36 0.00002 -0.00184 0.00022
K1 0.00011 -0.00192 -0.00183
K2 -0.00008 0.00240 0.00061
Ca1 -0.00009 -0.00760 -0.00086
Ca2 0.00000 -0.00470 0.00203
Ca3 0.00013 -0.01299 -0.00639
Ca4 0.00017 0.00488 0.00686
Ca5 -0.00004 0.00720 -0.00538
Ca6 -0.00012 -0.03001 -0.00099
Ca7 0.00000 0.00343 0.00039
Ca8 0.00002 0.00272 -0.00018
Ca9 0.00000 0.00299 0.00018
Ca10 -0.00017 0.00414 -0.00055
Ca11 -0.00001 0.00272 0.00093
Ca12 0.00013 0.00383 0.00027
Rb1 -0.00004 0.00042 0.00017
Rb2 0.00016 -0.00039 -0.00157
Rb3 -0.00035 -0.01158 -0.00227
Rb4 0.00006 0.00254 0.00126
Rb5 -0.00013 0.00129 -0.00012
Rb6 -0.00010 0.00168 -0.00013
Au1 -0.00030 -0.00206 0.00079
Au2 -0.00020 0.00251 0.00050
Au3 0.00009 0.00097 -0.00065
Au4 -0.00006 0.00056 0.00005

F3 moved by 0.00000 0.01500 0.00000; energy -126473.019601
F1 -0.00014 0.00472 0.00088
F2 0.00005 0.00115 -0.00128
F3 -0.00157 -0.06706 -0.00231
F4 0.00001 0.00024 0.00206
F5 -0.00007 -0.00122 0.00027
F6 0.00019 -0.00654 -0.00111
F7 -0.00010 0.00211 0.00050
F8 0.00002 0.00534 -0.00261
F9 0.00023 -0.00250 0.00057
F10 -0.00020 -0.00542 0.00306
F11 0.00057 0.01926 0.00508
F12 0.00014 -0.00263 -0.00025
F13 0.00002 -0.00437 -0.00728
F14 -0.00001 0.00152 0.00053
F15 -0.00012 -0.00235 -0.00013
F16 -0.00004 -0.00391 0.00252
F17 0.00051 0.00320 -0.00693
F18 -0.00001 0.00508 0.00200
F19 -0.00007 0.00236 -0.00021
F20 0.00010 0.00115 0.00035
F21 -0.00020 0.00118 -0.00008
F22 0.00001 0.00141 -0.00086
F23 0.00004 0.00190 -0.00003
F24 0.00007 0.00137 -0.00020
F25 0.00011 0.00295 -0.00058
F26 0.00007 0.00193 -0.00006
F27 -0.00005 0.00158 -0.00016
F28 0.00020 0.00198 0.00025
F29 0.00009 0.00186 0.00027
F30 -0.00003 0.00172 -0.00019
F31 -0.00018 0.00210 -0.00003
F32 -0.00004 0.00132 0.00003
F33 -0.00043 0.00169 0.00075
F34 0.00007 0.00174 -0.00012
F35 -0.00004 0.00228 -0.00034
F36 0.00000 0.00192 0.00008
K1 0.00000 0.00290 0.00063
K2 -0.00009 -0.00140 0.00054
Ca1 -0.00002 0.00792 0.00014
Ca2 -0.00008 0.00394 -0.00180
Ca3 -0.00019 0.01366 0.00560
Ca4 0.00018 -0.00431 -0.00672
Ca5 0.00008 -0.00796 0.00499
Ca6 -0.00012 0.03062 0.00045
Ca7 0.00011 -0.00314 0.00035
Ca8 0.00003 -0.00361 0.00011
Ca9 0.00000 -0.00380 -0.00044
Ca10 -0.00019 -0.00360 0.00032
Ca11 -0.00004 -0.00351 -0.00061
Ca12 0.00008 -0.00313 0.00015
Rb1 -0.00005 -0.00088 -0.00060
Rb2 0.00013 0.00016 0.00195
Rb3 0.00050 0.01157 0.00228
Rb4 0.00003 -0.00301 -0.00083
Rb5 -0.00015 -0.00153 -0.00022
Rb6 -0.00006 -0.00146 -0.00019
Au1 0.00008 0.00015 0.00017
Au2 0.00028 -0.00386 -0.00036
Au3 -0.00016 -0.00231 0.00050
Au4 0.00027 -0.00244 -0.00100

F4 moved by -0.01500 0.00000 -0.00002; energy -126473.019495
F1 -0.00011 -0.00008 0.00001
F2 0.00001 0.00059 0.00078
F3 -0.00008 -0.00019 0.00020
F4 0.08101 0.00150 0.00507
F5 -0.00762 0.00021 -0.00058
F6 0.00003 -0.00038 0.00025
F7 -0.00467 0.00000 0.00005
F8 0.00003 0.00021 -0.00017
F9 0.00036 0.00032 0.00029
F10 -0.00017 0.00043 -0.00014
F11 0.00008 -0.00002 0.00002
F12 -0.00002 0.00011 0.00030
F13 0.00005 0.00018 -0.00017
F14 -0.00024 0.00094 0.00050
F15 0.00016 -0.00028 -0.00050
F16 -0.00985 -0.00069 -0.00043
F17 0.00005 0.00020 0.00046
F18 -0.00516 0.00001 0.00042
F19 -0.00003 0.00060 -0.00076
F20 0.00001 -0.00009 0.00000
F21 -0.00017 -0.00036 -0.00023
F22 0.00000 -0.00010 -0.00044
F23 -0.00001 0.00019 0.00016
F24 0.00007 -0.00018 -0.00023
F25 0.00010 -0.00008 -0.00003
F26 0.00008 -0.00009 -0.00013
F27 -0.00005 0.00017 0.00013
F28 0.00017 0.00042 0.00012
F29 0.00008 -0.00012 0.00029
F30 -0.00007 0.00006 -0.00033
F31 -0.00020 0.00030 -0.00026
F32 -0.00004 0.00094 -0.00058
F33 -0.00019 -0.00029 0.00046
F34 0.00006 0.00006 -0.00007
F35 -0.00007 0.00022 -0.00045
F36 0.00001 0.00004 0.00015
K1 0.00005 0.00051 -0.00062
K2 -0.00009 0.00050 0.00058
Ca1 -0.00006 0.00012 -0.00035
Ca2 -0.00401 -0.00038 -0.00005
Ca3 -0.00004 -0.00043 0.00012
Ca4 -0.04424 -0.00077 -0.00388
Ca5 0.00002 -0.00038 -0.00017
Ca6 -0.00017 0.00039 -0.00021
Ca7 0.00006 0.00016 0.00037
Ca8 0.00002 -0.00042 -0.00003
Ca9 0.00000 -0.00039 -0.00013
Ca10 -0.00018 0.00029 -0.00011
Ca11 -0.00032 -0.00037 0.00012
Ca12 0.00010 0.00036 0.00021
Rb1 -0.00502 -0.00057 -0.00044
Rb2 0.00015 -0.00012 0.00023
Rb3 0.00008 0.00012 0.00017
Rb4 0.00004 -0.00023 0.00022
Rb5 -0.00014 -0.00011 -0.00017
Rb6 -0.00009 0.00013 -0.00016
Au1 -0.00011 -0.00094 0.00047
Au2 0.00003 -0.00069 0.00008
Au3 -0.00004 -0.00065 -0.00008
Au4 0.00010 -0.00092 -0.00046

F4 moved by 0.01500 0.00000 0.00002; energy -126473.019496
F1 -0.00011 -0.00007 0.00001
F2 0.00001 0.00061 0.00077
F3 -0.00011 -0.00018 0.00023
F4 -0.08093 -0.00068 -0.00245
F5 0.00744 -0.00046 0.00102
F6 0.00031 -0.00032 0.00024
F7 0.00446 0.00000 -0.00001
F8 0.00000 0.00018 -0.00015
F9 0.00003 0.00032 0.00022
F10 -0.00017 0.00042 -0.00013
F11 -0.00021 0.00003 0.00008
F12 0.00016 0.00003 0.00033
F13 0.00005 0.00017 -0.00013
F14 0.00031 0.00093 0.00064
F15 0.00016 -0.00028 -0.00051
F16 0.00962 0.00019 -0.00019
F17 0.00005 0.00023 0.00046
F18 0.00515 -0.00015 0.00046
F19 0.00000 0.00060 -0.00078
F20 0.00020 -0.00009 -0.00002
F21 -0.00017 -0.00035 -0.00023
F22 0.00000 -0.00008 -0.00044
F23 -0.00001 0.00021 0.00016
F24 0.00007 -0.00017 -0.00024
F25 0.00010 -0.00006 -0.00003
F26 0.00008 -0.00008 -0.00013
F27 -0.00005 0.00019 0.00013
F28 0.00017 0.00043 0.00013
F29 0.00008 -0.00010 0.00029
F30 -0.00007 0.00008 -0.00033
F31 -0.00020 0.00031 -0.00026
F32 -0.00004 0.00095 -0.00058
F33 -0.00019 -0.00027 0.00048
F34 0.00006 0.00008 -0.00007
F35 -0.00003 0.00023 -0.00046
F36 0.00001 0.00005 0.00015
K1 0.00006 0.00049 -0.00060
K2 -0.00009 0.00050 0.00057
Ca1 -0.00005 0.00017 -0.00035
Ca2 0.00392 -0.00065 0.00035
Ca3 -0.00002 -0.00042 0.00002
Ca4 0.04451 0.00065 0.00061
Ca5 0.00002 -0.00041 -0.00017
Ca6 -0.00007 0.00030 -0.00027
Ca7 0.00006 0.00013 0.00037
Ca8 0.00002 -0.00045 -0.00003
Ca9 0.00000 -0.00042 -0.00013
Ca10 -0.00018 0.00026 -0.00011
Ca11 0.00027 -0.00039 0.00016
Ca12 0.00010 0.00034 0.00021
Rb1 0.00494 0.00049 0.00034
Rb2 0.00014 -0.00010 0.00016
Rb3 0.00008 0.00011 0.00016
Rb4 0.00005 -0.00024 0.00021
Rb5 -0.00014 -0.00013 -0.00017
Rb6 -0.00007 0.00009 -0.00016
Au1 -0.00011 -0.00096 0.00048
Au2 0.00004 -0.00065 0.00007
Au3 -0.00004 -0.00068 -0.00007
Au4 0.00011 -0.00096 -0.00049

F4 moved by 0.00035 0.00000 -0.01500; energy -126473.019459
F1 -0.00011 -0.00041 -0.00004
F2 0.00001 0.00065 0.00107
F3 -0.00010 -0.00237 0.00036
F4 0.00174 0.01032 0.08627
F5 -0.00068 0.00788 -0.01132
F6 0.00012 -0.00041 0.00258
F7 0.00002 0.01005 0.00120
F8 0.00008 0.00047 -0.00411
F9 0.00013 0.00368 -0.00021
F10 -0.00020 0.00083 -0.00168
F11 -0.00005 -0.00581 -0.00187
F12 0.00003 0.00203 -0.00306
F13 0.00004 -0.00069 -0.00395
F14 0.00039 -0.00224 -0.00368
F15 0.00027 0.00062 -0.00080
F16 0.00022 -0.00352 0.01054
F17 0.00006 -0.00052 0.00081
F18 0.00001 -0.00124 -0.02399
F19 0.00000 0.00162 -0.00126
F20 0.00016 -0.00303 0.00470
F21 -0.00017 0.00004 -0.00020
F22 0.00000 -0.00008 -0.00031
F23 -0.00001 0.00024 0.00017
F24 0.00007 -0.00025 0.00029
F25 0.00010 -0.00025 0.00005
F26 0.00008 -0.00006 -0.00024
F27 -0.00005 0.00004 0.00018
F28 0.00018 0.00019 -0.00014
F29 0.00008 0.00004 0.00026
F30 -0.00007 0.00000 -0.00048
F31 -0.00016 0.00041 -0.00055
F32 -0.00001 0.00114 -0.00075
F33 -0.00013 -0.00065 -0.00020
F34 0.00007 0.00012 0.00011
F35 -0.00004 0.00193 0.00028
F36 0.00001 0.00003 0.00015
K1 0.00009 -0.00029 -0.00135
K2 -0.00012 -0.00025 0.00130
Ca1 -0.00005 -0.00210 0.00399
Ca2 -0.00009 -0.01487 -0.00696
Ca3 -0.00006 0.00491 0.00840
Ca4 -0.00106 -0.00533 -0.05033
Ca5 0.00002 0.00016 -0.00062
Ca6 -0.00011 0.00444 -0.00380
Ca7 0.00005 0.00044 0.00078
Ca8 0.00002 -0.00032 -0.00028
Ca9 0.00000 -0.00055 0.00012
Ca10 -0.00018 0.00029 -0.00026
Ca11 -0.00004 -0.00692 -0.00401
Ca12 0.00010 -0.00038 -0.00033
Rb1 -0.00036 0.00111 -0.00808
Rb2 0.00010 0.00030 0.00626
Rb3 0.00008 0.00075 0.00088
Rb4 0.00005 -0.00012 0.00038
Rb5 -0.00014 -0.00013 -0.00011
Rb6 -0.00008 0.00128 -0.00043
Au1 -0.00020 -0.00150 0.00071
Au2 0.00008 -0.00269 0.00233
Au3 -0.00004 -0.00070 -0.00012
Au4 -0.00035 0.00166 0.00118

F4 moved by -0.00035 0.00000 0.01500; energy -126473.019462
F1 -0.00011 0.00026 0.00007
F2 0.00002 0.00054 0.00048
F3 -0.00009 0.00202 0.00009
F4 -0.00181 -0.00975 -0.08507
F5 0.00054 -0.00822 0.01175
F6 0.00022 -0.00027 -0.00212
F7 -0.00022 -0.01020 -0.00106
F8 -0.00004 -0.00006 0.00380
F9 0.00026 -0.00308 0.00071
F10 -0.00014 0.00001 0.00143
F11 -0.00009 0.00589 0.00204
F12 0.00010 -0.00192 0.00373
F13 0.00005 0.00104 0.00368
F14 -0.00032 0.00414 0.00483
F15 0.00004 -0.00119 -0.00020
F16 -0.00044 0.00353 -0.01117
F17 0.00004 0.00097 0.00010
F18 -0.00001 0.00101 0.02432
F19 -0.00003 -0.00042 -0.00027
F20 0.00006 0.00286 -0.00476
F21 -0.00017 -0.00075 -0.00026
F22 0.00000 -0.00011 -0.00057
F23 -0.00002 0.00017 0.00014
F24 0.00008 -0.00010 -0.00077
F25 0.00010 0.00011 -0.00011
F26 0.00008 -0.00011 -0.00003
F27 -0.00005 0.00031 0.00008
F28 0.00016 0.00066 0.00038
F29 0.00008 -0.00026 0.00032
F30 -0.00006 0.00014 -0.00019
F31 -0.00023 0.00020 0.00003
F32 -0.00006 0.00075 -0.00041
F33 -0.00025 0.00009 0.00114
F34 0.00006 0.00002 -0.00025
F35 -0.00006 -0.00150 -0.00119
F36 0.00001 0.00005 0.00015
K1 0.00002 0.00130 0.00014
K2 -0.00005 0.00125 -0.00016
Ca1 -0.00006 0.00243 -0.00473
Ca2 0.00000 0.01386 0.00749
Ca3 0.00001 -0.00574 -0.00832
Ca4 0.00145 0.00539 0.04882
Ca5 0.00003 -0.00095 0.00028
Ca6 -0.00013 -0.00381 0.00331
Ca7 0.00006 -0.00015 -0.00004
Ca8 0.00002 -0.00055 0.00022
Ca9 0.00000 -0.00025 -0.00038
Ca10 -0.00018 0.00026 0.00003
Ca11 -0.00001 0.00619 0.00430
Ca12 0.00011 0.00109 0.00075
Rb1 0.00027 -0.00133 0.00790
Rb2 0.00018 -0.00053 -0.00592
Rb3 0.00008 -0.00053 -0.00057
Rb4 0.00004 -0.00035 0.00005
Rb5 -0.00014 -0.00009 -0.00024
Rb6 -0.00008 -0.00105 0.00012
Au1 -0.00002 -0.00040 0.00023
Au2 -0.00001 0.00133 -0.00218
Au3 -0.00004 -0.00063 -0.00002
Au4 0.00056 -0.00357 -0.00214

F4 moved by 0.00000 -0.01500 0.00000; energy -126473.019787
F1 -0.00012 -0.00120 -0.00031
F2 -0.00004 -0.00111 0.00125
F3 -0.00010 -0.00037 -0.00181
F4 0.00106 0.04203 0.00948
F5 0.00028 0.00796 0.00772
F6 0.00015 -0.00385 -0.00020
F7 -0.00012 -0.00322 0.00858
F8 -0.00010 0.00396 0.00001
F9 0.00020 -0.00183 0.00345
F10 -0.00016 0.00009 0.00020
F11 -0.00008 0.00216 -0.00294
F12 -0.00001 0.00143 0.00315
F13 0.00005 0.00142 -0.00035
F14 0.00002 0.00181 -0.00256
F15 -0.00005 -0.00198 0.00036
F16 -0.00048 -0.01430 -0.00385
F17 0.00006 -0.00215 -0.00001
F18 -0.00009 0.00675 -0.00254
F19 -0.00008 0.00159 0.00145
F20 0.00010 -0.00481 -0.00050
F21 -0.00017 -0.00157 0.00022
F22 -0.00002 -0.00161 -0.00055
F23 -0.00008 -0.00186 0.00032
F24 0.00007 -0.00205 -0.00016
F25 0.00010 -0.00183 -0.00017
F26 0.00008 -0.00155 0.00007
F27 -0.00005 -0.00124 0.00014
F28 0.00017 -0.00086 -0.00078
F29 0.00007 -0.00176 0.00049
F30 -0.00010 -0.00134 -0.00043
F31 -0.00021 -0.00086 -0.00032
F32 -0.00015 -0.00041 -0.00021
F33 -0.00010 -0.00100 0.00031
F34 0.00006 -0.00159 -0.00016
F35 -0.00008 -0.00276 0.00049
F36 0.00001 -0.00121 0.00016
K1 0.00008 0.00283 -0.00124
K2 -0.00007 0.00124 0.00008
Ca1 0.00002 0.00030 -0.00318
Ca2 -0.00005 -0.00153 -0.01264
Ca3 -0.00004 -0.00435 0.00309
Ca4 -0.00022 -0.02914 -0.00443
Ca5 0.00002 0.00256 0.00019
Ca6 -0.00018 0.00589 0.00538
Ca7 0.00005 0.00259 0.00095
Ca8 0.00001 0.00297 0.00033
Ca9 0.00000 0.00213 -0.00028
Ca10 -0.00017 0.00320 -0.00005
Ca11 -0.00007 0.00731 -0.00640
Ca12 0.00013 0.00404 -0.00042
Rb1 -0.00045 -0.01095 -0.00075
Rb2 0.00018 -0.00407 -0.00039
Rb3 0.00009 0.00085 0.00060
Rb4 0.00004 0.00119 0.00026
Rb5 -0.00013 0.00137 -0.00035
Rb6 -0.00011 0.00275 0.00089
Au1 0.00014 0.00082 -0.00031
Au2 0.00032 -0.00442 -0.00083
Au3 0.00013 0.00151 -0.00061
Au4 -0.00005 -0.00003 -0.00004

F4 moved by 0.00000 0.01500 0.00000; energy -126473.019790
F1 -0.00010 0.00105 0.00032
F2 0.00007 0.00230 0.00030
F3 -0.00009 0.00004 0.00222
F4 -0.00109 -0.04172 -0.01062
F5 -0.00044 -0.00802 -0.00751
F6 0.00019 0.00312 0.00066
F7 -0.00009 0.00309 -0.00865
F8 0.00013 -0.00357 -0.00029
F9 0.00019 0.00242 -0.00290
F10 -0.00019 0.00076 -0.00044
F11 -0.00005 -0.00198 0.00309
F12 0.00014 -0.00128 -0.00246
F13 0.00004 -0.00104 0.00010
F14 0.00005 0.00008 0.00375
F15 0.00037 0.00141 -0.00135
F16 0.00022 0.01379 0.00310
F17 0.00004 0.00259 0.00091
F18 0.00010 -0.00691 0.00363
F19 0.00005 -0.00041 -0.00302
F20 0.00011 0.00470 0.00049
F21 -0.00017 0.00086 -0.00069
F22 0.00001 0.00143 -0.00033
F23 0.00005 0.00226 0.00000
F24 0.00008 0.00171 -0.00032
F25 0.00010 0.00168 0.00010
F26 0.00008 0.00138 -0.00033
F27 -0.00005 0.00160 0.00012
F28 0.00017 0.00171 0.00103
F29 0.00009 0.00154 0.00008
F30 -0.00003 0.00148 -0.00023
F31 -0.00018 0.00146 -0.00020
F32 0.00008 0.00230 -0.00095
F33 -0.00027 0.00042 0.00063
F34 0.00007 0.00173 0.00002
F35 -0.00002 0.00320 -0.00141
F36 0.00000 0.00130 0.00014
K1 0.00003 -0.00181 0.00002
K2 -0.00010 -0.00023 0.00107
Ca1 -0.00013 -0.00001 0.00241
Ca2 -0.00004 0.00012 0.01310
Ca3 -0.00001 0.00341 -0.00307
Ca4 0.00059 0.02988 0.00487
Ca5 0.00003 -0.00335 -0.00052
Ca6 -0.00006 -0.00523 -0.00574
Ca7 0.00006 -0.00229 -0.00021
Ca8 0.00003 -0.00384 -0.00039
Ca9 0.00000 -0.00293 0.00003
Ca10 -0.00018 -0.00265 -0.00018
Ca11 0.00002 -0.00812 0.00680
Ca12 0.00007 -0.00334 0.00085
Rb1 0.00037 0.01079 0.00062
Rb2 0.00011 0.00384 0.00074
Rb3 0.00008 -0.00064 -0.00028
Rb4 0.00005 -0.00166 0.00017
Rb5 -0.00015 -0.00160 0.00001
Rb6 -0.00005 -0.00254 -0.00122
Au1 -0.00035 -0.00271 0.00126
Au2 -0.00025 0.00312 0.00098
Au3 -0.00020 -0.00284 0.00046
Au4 0.00026 -0.00186 -0.00091

F5 moved by -0.01500 0.00000 -0.00002; energy -126473.019717
F1 -0.00011 -0.00008 0.00000
F2 0.00001 0.00058 0.00078
F3 -0.00010 -0.00018 0.00020
F4 -0.00752 0.00049 -0.00107
F5 0.05148 0.00151 0.00254
F6 0.00032 -0.00037 0.00019
F7 -0.00016 -0.00004 0.00008
F8 0.00045 0.00024 -0.00007
F9 -0.00023 0.00031 0.00027
F10 -0.00019 0.00046 -0.00016
F11 -0.00006 0.00005 0.00008
F12 -0.00625 0.00122 -0.00085
F13 0.00001 0.00014 -0.00015
F14 -0.00011 0.00087 0.00046
F15 0.00015 -0.00030 -0.00048
F16 0.00015 0.00038 -0.00016
F17 0.00005 0.00021 0.00045
F18 -0.00003 -0.00008 0.00043
F19 -0.00002 0.00062 -0.00075
F20 0.00051 -0.00016 0.00007
F21 -0.00017 -0.00036 -0.00023
F22 0.00000 -0.00010 -0.00044
F23 -0.00001 0.00019 0.00016
F24 0.00007 -0.00019 -0.00023
F25 0.00010 -0.00008 -0.00004
F26 0.00008 -0.00009 -0.00013
F27 -0.00005 0.00017 0.00013
F28 0.00017 0.00041 0.00011
F29 0.00008 -0.00012 0.00029
F30 -0.00007 0.00006 -0.00034
F31 -0.00019 0.00030 -0.00027
F32 -0.00004 0.00094 -0.00058
F33 -0.00017 -0.00029 0.00046
F34 0.00006 0.00006 -0.00007
F35 -0.00005 0.00021 -0.00044
F36 0.00001 0.00003 0.00015
K1 0.00006 0.00054 -0.00062
K2 -0.00009 0.00050 0.00058
Ca1 -0.00028 0.00029 -0.00055
Ca2 -0.03916 -0.00410 -0.00125
Ca3 -0.00003 -0.00040 0.00003
Ca4 -0.00015 0.00024 -0.00010
Ca5 0.00002 -0.00037 -0.00016
Ca6 -0.00009 0.00033 -0.00017
Ca7 0.00006 0.00016 0.00038
Ca8 0.00002 -0.00041 -0.00003
Ca9 0.00000 -0.00039 -0.00013
Ca10 -0.00018 0.00029 -0.00011
Ca11 -0.00003 -0.00041 0.00007
Ca12 0.00010 0.00037 0.00020
Rb1 0.00052 -0.00052 -0.00020
Rb2 0.00104 0.00017 0.00145
Rb3 0.00008 0.00011 0.00017
Rb4 0.00004 -0.00023 0.00022
Rb5 -0.00014 -0.00011 -0.00017
Rb6 -0.00008 0.00015 -0.00015
Au1 -0.00011 -0.00093 0.00047
Au2 0.00004 -0.00074 0.00005
Au3 -0.00004 -0.00065 -0.00008
Au4 0.00002 -0.00093 -0.00046

F5 moved by 0.01500 0.00000 0.00002; energy -126473.019715
F1 -0.00011 -0.00008 0.00001
F2 0.00001 0.00060 0.00077
F3 -0.00009 -0.00016 0.00021
F4 0.00754 -0.00024 0.00053
F5 -0.05156 0.00133 -0.00063
F6 0.00003 -0.00039 0.00022
F7 -0.00005 -0.00008 0.00000
F8 -0.00041 0.00018 -0.00026
F9 0.00062 0.00042 0.00036
F10 -0.00016 0.00038 -0.00007
F11 -0.00007 0.00007 0.00005
F12 0.00636 -0.00119 0.00173
F13 0.00009 0.00026 -0.00011
F14 0.00018 0.00103 0.00070
F15 0.00016 -0.00029 -0.00051
F16 -0.00040 -0.00041 -0.00044
F17 0.00005 0.00022 0.00046
F18 0.00003 -0.00008 0.00042
F19 -0.00001 0.00057 -0.00080
F20 -0.00029 -0.00002 -0.00006
F21 -0.00017 -0.00036 -0.00024
F22 0.00000 -0.00009 -0.00044
F23 -0.00001 0.00020 0.00016
F24 0.00007 -0.00017 -0.00024
F25 0.00010 -0.00007 -0.00003
F26 0.00008 -0.00009 -0.00013
F27 -0.00005 0.00018 0.00013
F28 0.00017 0.00042 0.00013
F29 0.00008 -0.00011 0.00029
F30 -0.00007 0.00007 -0.00033
F31 -0.00020 0.00030 -0.00026
F32 -0.00004 0.00094 -0.00058
F33 -0.00021 -0.00030 0.00047
F34 0.00006 0.00007 -0.00007
F35 -0.00005 0.00022 -0.00047
F36 0.00001 0.00004 0.00015
K1 0.00005 0.00050 -0.00060
K2 -0.00009 0.00052 0.00058
Ca1 0.00016 -0.00003 -0.00023
Ca2 0.03902 0.00029 -0.00012
Ca3 -0.00002 -0.00053 0.00007
Ca4 0.00050 0.00024 0.00029
Ca5 0.00002 -0.00039 -0.00017
Ca6 -0.00015 0.00033 -0.00020
Ca7 0.00006 0.00016 0.00036
Ca8 0.00002 -0.00043 -0.00003
Ca9 0.00000 -0.00039 -0.00013
Ca10 -0.00018 0.00028 -0.00011
Ca11 -0.00002 -0.00038 0.00024
Ca12 0.00010 0.00035 0.00022
Rb1 -0.00061 -0.00011 -0.00021
Rb2 -0.00074 -0.00049 -0.00126
Rb3 0.00008 0.00011 0.00015
Rb4 0.00004 -0.00023 0.00021
Rb5 -0.00014 -0.00011 -0.00017
Rb6 -0.00009 0.00009 -0.00017
Au1 -0.00011 -0.00094 0.00047
Au2 0.00003 -0.00059 0.00011
Au3 -0.00004 -0.00066 -0.00007
Au4 0.00019 -0.00094 -0.00048

F5 moved by 0.00035 0.00000 -0.01500; energy -126473.019504
F1 -0.00010 -0.00012 -0.00052
F2 -0.00001 -0.00016 0.00115
F3 -0.00010 -0.00033 -0.00216
F4 -0.00062 0.00771 -0.01175
F5 0.00021 0.01671 0.07944
F6 0.00017 -0.00314 0.00008
F7 -0.00012 0.00292 -0.00163
F8 0.00025 -0.00118 -0.00568
F9 0.00011 -0.00090 0.00934
F10 -0.00023 0.00251 -0.00148
F11 -0.00006 -0.00013 -0.00441
F12 -0.00110 0.01136 -0.00286
F13 0.00007 0.00194 -0.00379
F14 0.00035 -0.00345 0.00177
F15 0.00021 0.00013 0.00033
F16 0.00049 -0.01254 -0.01744
F17 0.00006 -0.00131 -0.00001
F18 -0.00003 0.00079 -0.00504
F19 0.00003 -0.00039 -0.00229
F20 0.00008 0.00125 0.00016
F21 -0.00016 -0.00050 -0.00061
F22 0.00000 -0.00027 -0.00042
F23 -0.00002 -0.00005 0.00027
F24 0.00008 -0.00010 -0.00023
F25 0.00010 -0.00058 -0.00012
F26 0.00008 -0.00034 -0.00016
F27 -0.00005 -0.00002 0.00036
F28 0.00015 0.00005 0.00060
F29 0.00008 -0.00028 0.00013
F30 -0.00008 -0.00025 -0.00032
F31 -0.00018 -0.00014 -0.00043
F32 -0.00004 0.00091 -0.00060
F33 -0.00005 -0.00140 0.00003
F34 0.00006 -0.00003 -0.00004
F35 -0.00004 0.00095 -0.00091
F36 0.00001 -0.00016 0.00005
K1 0.00011 0.00167 -0.00171
K2 -0.00011 0.00098 0.00117
Ca1 0.00007 -0.00819 -0.00093
Ca2 -0.00033 -0.01156 -0.02944
Ca3 -0.00003 -0.00208 0.00804
Ca4 0.00018 -0.00358 0.01327
Ca5 0.00002 0.00086 0.00029
Ca6 -0.00018 0.00516 0.00452
Ca7 0.00002 0.00107 0.00000
Ca8 0.00002 -0.00015 -0.00024
Ca9 0.00000 0.00012 0.00014
Ca10 -0.00018 0.00073 0.00000
Ca11 0.00000 -0.00288 0.00256
Ca12 0.00010 0.00024 0.00059
Rb1 -0.00006 0.00389 -0.00567
Rb2 0.00120 -0.00688 -0.02749
Rb3 0.00007 -0.00036 0.00139
Rb4 0.00005 -0.00006 0.00037
Rb5 -0.00014 0.00008 -0.00027
Rb6 -0.00008 -0.00033 -0.00086
Au1 -0.00010 -0.00107 0.00047
Au2 -0.00019 0.00163 0.00236
Au3 0.00001 -0.00013 -0.00035
Au4 -0.00021 0.00134 0.00084

F5 moved by -0.00035 0.00000 0.01500; energy -126473.019499
F1 -0.00011 -0.00003 0.00054
F2 0.00004 0.00136 0.00040
F3 -0.00009 -0.00004 0.00260
F4 0.00061 -0.00750 0.01132
F5 -0.00037 -0.01706 -0.08100
F6 0.00017 0.00245 0.00043
F7 -0.00009 -0.00306 0.00172
F8 -0.00022 0.00159 0.00544
F9 0.00028 0.00171 -0.00888
F10 -0.00011 -0.00167 0.00121
F11 -0.00007 0.00022 0.00456
F12 0.00126 -0.01138 0.00351
F13 0.00002 -0.00162 0.00352
F14 -0.00028 0.00535 -0.00066
F15 0.00011 -0.00068 -0.00134
F16 -0.00070 0.01197 0.01641
F17 0.00004 0.00175 0.00093
F18 0.00003 -0.00097 0.00594
F19 -0.00006 0.00160 0.00076
F20 0.00014 -0.00143 -0.00016
F21 -0.00019 -0.00020 0.00015
F22 0.00000 0.00009 -0.00045
F23 0.00000 0.00046 0.00005
F24 0.00007 -0.00025 -0.00024
F25 0.00010 0.00044 0.00006
F26 0.00008 0.00018 -0.00011
F27 -0.00005 0.00038 -0.00009
F28 0.00019 0.00080 -0.00036
F29 0.00008 0.00007 0.00045
F30 -0.00006 0.00040 -0.00035
F31 -0.00021 0.00075 -0.00009
F32 -0.00003 0.00099 -0.00056
F33 -0.00033 0.00084 0.00091
F34 0.00006 0.00017 -0.00009
F35 -0.00006 -0.00050 0.00001
F36 0.00001 0.00025 0.00025
K1 0.00000 -0.00069 0.00048
K2 -0.00006 0.00001 -0.00002
Ca1 -0.00018 0.00854 0.00029
Ca2 0.00031 0.01045 0.02976
Ca3 -0.00002 0.00125 -0.00801
Ca4 0.00016 0.00413 -0.01306
Ca5 0.00002 -0.00165 -0.00063
Ca6 -0.00006 -0.00447 -0.00500
Ca7 0.00010 -0.00079 0.00074
Ca8 0.00003 -0.00073 0.00017
Ca9 0.00000 -0.00093 -0.00040
Ca10 -0.00018 -0.00019 -0.00023
Ca11 -0.00005 0.00209 -0.00227
Ca12 0.00011 0.00045 -0.00017
Rb1 -0.00003 -0.00434 0.00532
Rb2 -0.00099 0.00732 0.02996
Rb3 0.00010 0.00059 -0.00107
Rb4 0.00004 -0.00041 0.00006
Rb5 -0.00014 -0.00032 -0.00007
Rb6 -0.00009 0.00056 0.00054
Au1 -0.00012 -0.00083 0.00048
Au2 0.00027 -0.00301 -0.00224
Au3 -0.00008 -0.00121 0.00020
Au4 0.00042 -0.00323 -0.00179

F5 moved by 0.00000 -0.01500 0.00000; energy -126473.019341
F1 -0.00012 -0.00108 -0.00018
F2 -0.00003 -0.00147 0.00086
F3 -0.00010 0.00096 -0.00135
F4 0.00032 0.00796 0.00795
F5 0.00000 0.10165 0.01772
F6 0.00020 -0.00216 -0.00311
F7 -0.00011 0.00165 0.00235
F8 -0.00004 0.00362 -0.00142
F9 0.00030 -0.02337 0.00450
F10 -0.00012 -0.00030 0.00194
F11 -0.00007 0.00333 -0.00165
F12 0.00084 0.00177 0.01084
F13 0.00010 0.00350 0.00156
F14 0.00034 -0.00182 -0.00379
F15 -0.00032 -0.00382 0.00105
F16 -0.00009 0.00208 -0.01643
F17 0.00004 -0.00129 -0.00034
F18 -0.00002 0.00328 0.00080
F19 0.00000 0.00051 -0.00036
F20 0.00022 -0.00443 0.00312
F21 -0.00016 -0.00168 -0.00013
F22 -0.00002 -0.00193 -0.00068
F23 -0.00010 -0.00245 0.00038
F24 0.00007 -0.00218 0.00006
F25 0.00010 -0.00187 -0.00028
F26 0.00008 -0.00193 0.00013
F27 -0.00005 -0.00168 0.00035
F28 0.00016 -0.00146 -0.00053
F29 0.00007 -0.00198 0.00037
F30 -0.00012 -0.00189 -0.00044
F31 -0.00018 -0.00138 -0.00057
F32 -0.00021 -0.00107 0.00011
F33 0.00007 -0.00231 -0.00027
F34 0.00006 -0.00180 -0.00013
F35 -0.00006 -0.00152 0.00037
F36 0.00001 -0.00142 0.00013
K1 -0.00004 0.00429 0.00020
K2 -0.00010 0.00165 0.00087
Ca1 0.00019 0.00185 -0.01083
Ca2 -0.00140 -0.04865 -0.01147
Ca3 -0.00004 -0.00693 0.00066
Ca4 0.00019 -0.01162 -0.00207
Ca5 0.00002 0.00223 0.00068
Ca6 -0.00016 0.00050 0.00564
Ca7 0.00001 0.00391 0.00080
Ca8 0.00001 0.00369 0.00018
Ca9 0.00000 0.00282 -0.00004
Ca10 -0.00017 0.00361 0.00010
Ca11 -0.00005 0.00066 -0.00390
Ca12 0.00013 0.00394 -0.00028
Rb1 -0.00046 -0.02673 0.00419
Rb2 0.00051 -0.00842 -0.00727
Rb3 0.00009 0.00046 -0.00021
Rb4 0.00004 0.00139 0.00006
Rb5 -0.00013 0.00188 -0.00047
Rb6 -0.00011 0.00332 0.00016
Au1 0.00031 0.00208 -0.00088
Au2 0.00017 -0.00252 0.00014
Au3 0.00016 0.00204 -0.00066
Au4 -0.00044 0.00256 0.00131

F5 moved by 0.00000 0.01500 0.00000; energy -126473.019338
F1 -0.00010 0.00095 0.00021
F2 0.00005 0.00267 0.00068
F3 -0.00009 -0.00130 0.00178
F4 -0.00032 -0.00801 -0.00817
F5 -0.00014 -0.10191 -0.01604
F6 0.00014 0.00149 0.00357
F7 -0.00010 -0.00184 -0.00230
F8 0.00007 -0.00325 0.00108
F9 0.00008 0.02326 -0.00394
F10 -0.00022 0.00116 -0.00220
F11 -0.00006 -0.00322 0.00179
F12 -0.00069 -0.00155 -0.01016
F13 0.00000 -0.00313 -0.00184
F14 -0.00026 0.00369 0.00500
F15 0.00063 0.00326 -0.00204
F16 -0.00014 -0.00220 0.01571
F17 0.00006 0.00175 0.00125
F18 0.00002 -0.00349 0.00009
F19 -0.00003 0.00067 -0.00120
F20 -0.00001 0.00434 -0.00320
F21 -0.00019 0.00098 -0.00034
F22 0.00002 0.00175 -0.00020
F23 0.00007 0.00286 -0.00007
F24 0.00008 0.00185 -0.00054
F25 0.00010 0.00173 0.00021
F26 0.00008 0.00177 -0.00039
F27 -0.00005 0.00205 -0.00008
F28 0.00019 0.00232 0.00079
F29 0.00009 0.00177 0.00021
F30 -0.00002 0.00204 -0.00022
F31 -0.00021 0.00200 0.00004
F32 0.00014 0.00297 -0.00127
F33 -0.00045 0.00174 0.00121
F34 0.00007 0.00195 -0.00001
F35 -0.00004 0.00197 -0.00129
F36 0.00000 0.00151 0.00017
K1 0.00015 -0.00329 -0.00141
K2 -0.00007 -0.00064 0.00028
Ca1 -0.00030 -0.00162 0.01007
Ca2 0.00126 0.04666 0.01073
Ca3 -0.00002 0.00605 -0.00058
Ca4 0.00016 0.01224 0.00221
Ca5 0.00003 -0.00304 -0.00101
Ca6 -0.00008 0.00013 -0.00608
Ca7 0.00010 -0.00362 -0.00007
Ca8 0.00004 -0.00458 -0.00024
Ca9 0.00000 -0.00363 -0.00021
Ca10 -0.00019 -0.00308 -0.00033
Ca11 0.00001 -0.00142 0.00431
Ca12 0.00008 -0.00325 0.00071
Rb1 0.00039 0.02830 -0.00513
Rb2 -0.00023 0.00814 0.00770
Rb3 0.00007 -0.00026 0.00053
Rb4 0.00005 -0.00186 0.00037
Rb5 -0.00016 -0.00212 0.00012
Rb6 -0.00006 -0.00314 -0.00049
Au1 -0.00053 -0.00398 0.00183
Au2 -0.00010 0.00124 0.00002
Au3 -0.00024 -0.00338 0.00051
Au4 0.00065 -0.00446 -0.00226

F6 moved by -0.01500 0.00000 -0.00002; energy -126473.019456
F1 -0.00014 -0.00001 0.00006
F2 0.00000 0.00080 0.00044
F3 -0.00380 -0.00022 0.00046
F4 -0.00014 0.00002 -0.00018
F5 0.00006 -0.00008 0.00013
F6 0.08609 0.00843 -0.00409
F7 -0.00011 -0.00011 0.00003
F8 0.00002 0.00017 -0.00014
F9 -0.00357 0.00003 -0.00088
F10 -0.00017 0.00050 -0.00004
F11 0.00031 -0.00003 0.00012
F12 -0.00002 0.00006 0.00031
F13 0.00004 0.00020 -0.00008
F14 0.00004 0.00093 0.00058
F15 -0.00013 -0.00017 -0.00018
F16 -0.01149 -0.00115 -0.00047
F17 -0.00546 -0.00009 0.00009
F18 0.00002 -0.00013 0.00045
F19 -0.00001 0.00058 -0.00078
F20 0.00011 -0.00009 -0.00002
F21 -0.00017 -0.00037 -0.00023
F22 0.00000 -0.00011 -0.00047
F23 -0.00002 0.00015 0.00015
F24 0.00007 -0.00020 -0.00024
F25 0.00008 -0.00002 -0.00005
F26 0.00008 -0.00010 -0.00012
F27 -0.00005 0.00015 0.00013
F28 0.00017 0.00040 0.00012
F29 0.00008 -0.00013 0.00029
F30 -0.00007 0.00004 -0.00033
F31 -0.00020 0.00028 -0.00026
F32 -0.00004 0.00088 -0.00054
F33 -0.00018 -0.00031 0.00047
F34 0.00006 0.00005 -0.00008
F35 -0.00005 0.00019 -0.00046
F36 0.00001 0.00004 0.00015
K1 -0.00520 -0.00624 0.00601
K2 -0.00009 0.00053 0.00057
Ca1 -0.00010 -0.00007 -0.00037
Ca2 -0.00312 -0.00091 -0.00024
Ca3 -0.00002 -0.00037 -0.00008
Ca4 0.00012 0.00038 0.00011
Ca5 -0.00029 -0.00083 -0.00020
Ca6 -0.05291 0.00063 -0.00063
Ca7 0.00006 0.00020 0.00037
Ca8 0.00002 -0.00038 -0.00001
Ca9 0.00000 -0.00037 -0.00014
Ca10 -0.00018 0.00027 -0.00009
Ca11 -0.00002 -0.00035 0.00017
Ca12 0.00010 0.00039 0.00022
Rb1 -0.00005 -0.00022 -0.00021
Rb2 0.00014 -0.00011 0.00016
Rb3 0.00008 0.00004 0.00005
Rb4 0.00004 -0.00025 0.00017
Rb5 -0.00014 -0.00008 -0.00019
Rb6 -0.00008 0.00013 -0.00016
Au1 -0.00008 -0.00081 0.00039
Au2 0.00003 -0.00063 0.00008
Au3 -0.00002 -0.00064 -0.00001
Au4 0.00010 -0.00092 -0.00047

F6 moved by 0.01500 0.00000 0.00002; energy -126473.019461
F1 -0.00008 -0.00015 -0.00004
F2 0.00003 0.00044 0.00110
F3 0.00361 -0.00018 -0.00004
F4 0.00014 0.00007 -0.00008
F5 -0.00022 -0.00012 0.00013
F6 -0.08569 -0.01014 0.00779
F7 -0.00010 -0.00003 0.00004
F8 0.00002 0.00024 -0.00018
F9 0.00394 0.00060 0.00145
F10 -0.00018 0.00035 -0.00023
F11 -0.00044 0.00026 -0.00003
F12 0.00015 0.00007 0.00032
F13 0.00005 0.00016 -0.00023
F14 0.00003 0.00095 0.00058
F15 0.00044 -0.00038 -0.00084
F16 0.01125 0.00132 -0.00012
F17 0.00557 0.00035 0.00078
F18 -0.00002 -0.00003 0.00043
F19 -0.00002 0.00062 -0.00077
F20 0.00011 -0.00006 0.00000
F21 -0.00017 -0.00034 -0.00023
F22 0.00000 -0.00007 -0.00041
F23 -0.00001 0.00026 0.00016
F24 0.00007 -0.00015 -0.00023
F25 0.00013 -0.00013 -0.00001
F26 0.00008 -0.00007 -0.00015
F27 -0.00005 0.00021 0.00013
F28 0.00017 0.00045 0.00013
F29 0.00008 -0.00009 0.00029
F30 -0.00007 0.00010 -0.00034
F31 -0.00020 0.00033 -0.00027
F32 -0.00003 0.00102 -0.00063
F33 -0.00019 -0.00026 0.00047
F34 0.00006 0.00009 -0.00006
F35 -0.00005 0.00025 -0.00045
F36 0.00001 0.00004 0.00015
K1 0.00523 0.00684 -0.00683
K2 -0.00009 0.00048 0.00058
Ca1 -0.00001 0.00037 -0.00030
Ca2 0.00303 0.00031 0.00054
Ca3 -0.00003 -0.00055 0.00022
Ca4 0.00023 0.00014 0.00005
Ca5 0.00033 0.00001 -0.00019
Ca6 0.05272 0.00100 -0.00353
Ca7 0.00006 0.00009 0.00038
Ca8 0.00002 -0.00050 -0.00005
Ca9 0.00000 -0.00044 -0.00012
Ca10 -0.00018 0.00027 -0.00014
Ca11 -0.00002 -0.00044 0.00015
Ca12 0.00010 0.00030 0.00020
Rb1 -0.00004 -0.00024 -0.00023
Rb2 0.00014 -0.00012 0.00021
Rb3 0.00009 0.00020 0.00030
Rb4 0.00005 -0.00022 0.00027
Rb5 -0.00014 -0.00016 -0.00016
Rb6 -0.00008 0.00009 -0.00016
Au1 -0.00013 -0.00109 0.00056
Au2 0.00004 -0.00071 0.00008
Au3 -0.00006 -0.00070 -0.00013
Au4 0.00011 -0.00096 -0.00048

F6 moved by 0.00035 0.00000 -0.01500; energy -126473.019491
F1 -0.00011 -0.00239 -0.00117
F2 0.00017 0.00360 0.00382
F3 0.00001 0.00111 -0.01917
F4 0.00000 -0.00039 0.00220
F5 -0.00010 -0.00342 -0.00006
F6 -0.00786 -0.01739 0.08143
F7 -0.00010 0.00056 0.00043
F8 0.00001 0.00156 -0.00139
F9 -0.00079 -0.00505 -0.01019
F10 -0.00016 0.00093 -0.00472
F11 -0.00013 0.00667 -0.00223
F12 0.00002 -0.00147 -0.00329
F13 0.00004 0.00009 -0.00465
F14 0.00009 0.00035 0.00022
F15 0.00065 0.00281 -0.00470
F16 0.00023 0.00110 0.01158
F17 -0.00024 -0.01086 0.00130
F18 0.00000 0.00246 0.00105
F19 -0.00003 0.00093 -0.00066
F20 0.00011 -0.00016 0.00032
F21 -0.00018 -0.00025 -0.00019
F22 0.00001 0.00015 0.00039
F23 0.00002 0.00111 0.00005
F24 0.00007 -0.00002 -0.00011
F25 0.00009 -0.00228 0.00071
F26 0.00009 -0.00019 -0.00051
F27 -0.00005 0.00047 0.00014
F28 0.00018 0.00060 0.00010
F29 0.00008 -0.00018 0.00028
F30 -0.00006 0.00033 -0.00051
F31 -0.00019 0.00041 -0.00039
F32 0.00013 0.00232 -0.00172
F33 -0.00021 -0.00013 0.00040
F34 0.00006 0.00017 0.00019
F35 -0.00005 0.00046 -0.00035
F36 0.00001 -0.00042 0.00018
K1 0.00620 0.00153 -0.00992
K2 -0.00009 0.00027 0.00065
Ca1 -0.00014 0.00056 0.01038
Ca2 -0.00026 0.01554 -0.00283
Ca3 -0.00004 -0.00667 0.00745
Ca4 0.00017 -0.00324 -0.00414
Ca5 -0.00002 0.00711 -0.00435
Ca6 0.00292 0.00790 -0.05516
Ca7 0.00006 -0.00025 0.00056
Ca8 0.00003 -0.00108 -0.00051
Ca9 0.00000 -0.00038 0.00018
Ca10 -0.00018 0.00113 -0.00089
Ca11 -0.00003 -0.00091 -0.00035
Ca12 0.00010 0.00011 0.00000
Rb1 -0.00005 0.00056 -0.00065
Rb2 0.00012 0.00080 0.00214
Rb3 0.00008 0.00215 0.00489
Rb4 0.00007 0.00075 0.00145
Rb5 -0.00015 -0.00062 0.00026
Rb6 -0.00008 0.00002 -0.00020
Au1 -0.00073 -0.00439 0.00199
Au2 0.00009 -0.00151 0.00018
Au3 -0.00015 -0.00222 0.00023
Au4 0.00006 -0.00073 -0.00029

F6 moved by -0.00035 0.00000 0.01500; energy -126473.019504
F1 -0.00010 0.00223 0.00122
F2 -0.00015 -0.00238 -0.00231
F3 -0.00020 -0.00142 0.01924
F4 0.00000 0.00046 -0.00250
F5 -0.00007 0.00326 0.00030
F6 0.00820 0.01642 -0.07965
F7 -0.00010 -0.00071 -0.00036
F8 0.00002 -0.00115 0.00110
F9 0.00122 0.00575 0.01085
F10 -0.00018 -0.00009 0.00447
F11 0.00000 -0.00655 0.00240
F12 0.00011 0.00162 0.00396
F13 0.00005 0.00028 0.00439
F14 -0.00002 0.00155 0.00094
F15 -0.00034 -0.00340 0.00371
F16 -0.00047 -0.00150 -0.01224
F17 0.00034 0.01130 -0.00031
F18 0.00000 -0.00264 -0.00016
F19 -0.00001 0.00026 -0.00088
F20 0.00010 0.00001 -0.00034
F21 -0.00017 -0.00046 -0.00028
F22 -0.00002 -0.00033 -0.00127
F23 -0.00004 -0.00071 0.00026
F24 0.00007 -0.00033 -0.00037
F25 0.00012 0.00215 -0.00078
F26 0.00008 0.00002 0.00025
F27 -0.00005 -0.00011 0.00012
F28 0.00017 0.00025 0.00014
F29 0.00008 -0.00004 0.00030
F30 -0.00007 -0.00019 -0.00015
F31 -0.00020 0.00020 -0.00014
F32 -0.00020 -0.00044 0.00057
F33 -0.00017 -0.00044 0.00054
F34 0.00006 -0.00002 -0.00033
F35 -0.00005 -0.00002 -0.00056
F36 0.00001 0.00050 0.00012
K1 -0.00634 -0.00087 0.00905
K2 -0.00008 0.00074 0.00050
Ca1 0.00004 -0.00026 -0.01115
Ca2 0.00018 -0.01631 0.00328
Ca3 -0.00002 0.00575 -0.00738
Ca4 0.00017 0.00383 0.00431
Ca5 0.00007 -0.00795 0.00397
Ca6 -0.00293 -0.00656 0.05306
Ca7 0.00005 0.00055 0.00018
Ca8 0.00002 0.00021 0.00044
Ca9 0.00000 -0.00042 -0.00044
Ca10 -0.00018 -0.00059 0.00066
Ca11 -0.00002 0.00013 0.00068
Ca12 0.00010 0.00059 0.00042
Rb1 -0.00004 -0.00103 0.00023
Rb2 0.00017 -0.00104 -0.00178
Rb3 0.00008 -0.00190 -0.00457
Rb4 0.00002 -0.00121 -0.00102
Rb5 -0.00014 0.00039 -0.00061
Rb6 -0.00008 0.00020 -0.00012
Au1 0.00052 0.00252 -0.00105
Au2 -0.00002 0.00018 -0.00004
Au3 0.00007 0.00088 -0.00037
Au4 0.00015 -0.00116 -0.00066

F6 moved by 0.00000 -0.01500 0.00000; energy -126473.019770
F1 -0.00010 0.00058 -0.00267
F2 -0.00022 -0.00563 0.00325
F3 -0.00009 0.00604 0.00343
F4 -0.00003 -0.00343 -0.00022
F5 -0.00007 -0.00191 -0.00266
F6 0.00959 0.04477 -0.01678
F7 -0.00010 -0.00248 0.00045
F8 0.00003 -0.00016 -0.00003
F9 -0.00022 0.00734 -0.00478
F10 -0.00025 0.00333 -0.00032
F11 -0.00008 0.00140 0.00320
F12 0.00005 0.00220 -0.00187
F13 0.00004 0.00182 0.00087
F14 0.00014 -0.00022 -0.00017
F15 0.00011 0.00195 0.00215
F16 -0.00153 -0.01569 0.00109
F17 -0.00075 -0.00232 -0.00924
F18 0.00002 -0.00094 0.00269
F19 0.00001 -0.00050 -0.00083
F20 0.00012 -0.00176 -0.00006
F21 -0.00015 -0.00166 -0.00034
F22 -0.00002 -0.00174 -0.00064
F23 -0.00009 -0.00203 0.00067
F24 0.00008 -0.00171 -0.00028
F25 0.00010 -0.00264 -0.00083
F26 0.00008 -0.00142 0.00002
F27 -0.00005 -0.00127 0.00045
F28 0.00015 -0.00103 -0.00006
F29 0.00007 -0.00176 0.00019
F30 -0.00010 -0.00142 -0.00032
F31 -0.00020 -0.00117 -0.00041
F32 -0.00009 0.00028 -0.00031
F33 0.00002 -0.00199 0.00016
F34 0.00006 -0.00155 -0.00018
F35 -0.00006 -0.00176 -0.00038
F36 0.00001 -0.00117 -0.00025
K1 -0.00586 -0.01170 0.00163
K2 -0.00008 0.00199 0.00061
Ca1 -0.00019 -0.00641 0.00089
Ca2 -0.00015 0.00143 0.01480
Ca3 -0.00003 -0.00273 -0.00351
Ca4 0.00016 0.00659 -0.00453
Ca5 0.00001 0.00682 0.00568
Ca6 -0.00061 -0.03083 0.00714
Ca7 0.00001 0.00312 0.00030
Ca8 0.00001 0.00297 0.00007
Ca9 0.00000 0.00224 0.00008
Ca10 -0.00017 0.00356 0.00049
Ca11 -0.00002 0.00273 -0.00022
Ca12 0.00012 0.00355 0.00030
Rb1 -0.00004 0.00192 0.00042
Rb2 0.00014 0.00002 0.00119
Rb3 0.00004 -0.00320 0.00109
Rb4 0.00004 0.00055 0.00063
Rb5 -0.00013 0.00120 -0.00074
Rb6 -0.00010 0.00181 -0.00002
Au1 0.00000 -0.00075 0.00024
Au2 -0.00004 0.00050 0.00000
Au3 0.00034 0.00346 -0.00191
Au4 -0.00012 0.00079 0.00025

F6 moved by 0.00000 0.01500 0.00000; energy -126473.019760
F1 -0.00012 -0.00071 0.00268
F2 0.00025 0.00674 -0.00167
F3 -0.00010 -0.00639 -0.00284
F4 0.00003 0.00354 -0.00008
F5 -0.00009 0.00174 0.00294
F6 -0.00902 -0.04538 0.01660
F7 -0.00011 0.00234 -0.00038
F8 0.00000 0.00054 -0.00026
F9 0.00061 -0.00678 0.00525
F10 -0.00009 -0.00247 0.00008
F11 -0.00005 -0.00138 -0.00305
F12 0.00008 -0.00208 0.00255
F13 0.00005 -0.00147 -0.00112
F14 -0.00007 0.00211 0.00134
F15 0.00020 -0.00250 -0.00313
F16 0.00136 0.01585 -0.00179
F17 0.00083 0.00276 0.00999
F18 -0.00002 0.00074 -0.00183
F19 -0.00004 0.00168 -0.00072
F20 0.00009 0.00162 0.00004
F21 -0.00019 0.00095 -0.00013
F22 0.00002 0.00156 -0.00024
F23 0.00006 0.00242 -0.00036
F24 0.00007 0.00136 -0.00019
F25 0.00010 0.00250 0.00075
F26 0.00008 0.00125 -0.00028
F27 -0.00005 0.00163 -0.00019
F28 0.00019 0.00187 0.00031
F29 0.00009 0.00154 0.00038
F30 -0.00003 0.00156 -0.00034
F31 -0.00019 0.00178 -0.00011
F32 0.00002 0.00162 -0.00085
F33 -0.00040 0.00142 0.00078
F34 0.00007 0.00169 0.00005
F35 -0.00004 0.00220 -0.00053
F36 0.00000 0.00125 0.00054
K1 0.00574 0.01240 -0.00249
K2 -0.00009 -0.00098 0.00054
Ca1 0.00008 0.00671 -0.00164
Ca2 0.00007 -0.00197 -0.01454
Ca3 -0.00003 0.00191 0.00355
Ca4 0.00019 -0.00605 0.00480
Ca5 0.00003 -0.00758 -0.00595
Ca6 0.00035 0.03124 -0.00739
Ca7 0.00010 -0.00282 0.00044
Ca8 0.00004 -0.00384 -0.00013
Ca9 0.00000 -0.00304 -0.00033
Ca10 -0.00019 -0.00300 -0.00071
Ca11 -0.00003 -0.00352 0.00055
Ca12 0.00008 -0.00284 0.00012
Rb1 -0.00005 -0.00239 -0.00085
Rb2 0.00015 -0.00025 -0.00085
Rb3 0.00013 0.00339 -0.00078
Rb4 0.00005 -0.00102 -0.00020
Rb5 -0.00015 -0.00143 0.00039
Rb6 -0.00006 -0.00159 -0.00030
Au1 -0.00022 -0.00115 0.00071
Au2 0.00011 -0.00182 0.00015
Au3 -0.00041 -0.00476 0.00176
Au4 0.00033 -0.00268 -0.00120

F7 moved by -0.01500 0.00000 -0.00002; energy -126473.019530
F1 -0.00011 -0.00007 0.00001
F2 0.00001 0.00060 0.00077
F3 -0.00010 -0.00016 0.00023
F4 -0.00457 -0.00003 -0.00010
F5 -0.00014 -0.00009 0.00010
F6 0.00017 -0.00033 0.00023
F7 0.07648 -0.00210 -0.00036
F8 -0.00002 0.00017 -0.00015
F9 0.00020 0.00032 0.00025
F10 -0.00017 0.00043 -0.00012
F11 -0.00023 0.00007 0.00011
F12 0.00007 0.00006 0.00032
F13 0.00005 0.00017 -0.00013
F14 0.00011 0.00093 0.00058
F15 0.00016 -0.00027 -0.00050
F16 -0.00036 -0.00003 -0.00037
F17 0.00005 0.00024 0.00046
F18 -0.00264 -0.00031 0.00039
F19 -0.00098 0.00030 -0.00041
F20 -0.00276 -0.00008 0.00016
F21 -0.00020 -0.00034 -0.00026
F22 0.00000 -0.00008 -0.00044
F23 -0.00001 0.00022 0.00015
F24 0.00006 -0.00015 -0.00023
F25 0.00010 -0.00006 -0.00003
F26 0.00008 -0.00008 -0.00013
F27 -0.00005 0.00019 0.00014
F28 0.00017 0.00043 0.00013
F29 0.00008 -0.00010 0.00028
F30 -0.00007 0.00007 -0.00033
F31 -0.00019 0.00030 -0.00026
F32 -0.00004 0.00095 -0.00058
F33 -0.00019 -0.00029 0.00047
F34 0.00006 0.00009 -0.00007
F35 -0.00560 0.00029 -0.00048
F36 0.00001 0.00005 0.00015
K1 0.00005 0.00049 -0.00060
K2 -0.00012 0.00050 0.00061
Ca1 -0.00005 0.00015 -0.00036
Ca2 -0.00009 -0.00042 0.00013
Ca3 -0.00007 -0.00042 0.00000
Ca4 -0.00289 0.00046 0.00004
Ca5 0.00002 -0.00041 -0.00017
Ca6 -0.00012 0.00030 -0.00023
Ca7 0.00006 0.00015 0.00036
Ca8 0.00002 -0.00046 -0.00004
Ca9 0.00000 -0.00041 -0.00012
Ca10 -0.00018 0.00025 -0.00011
Ca11 -0.05522 0.00200 0.00027
Ca12 0.00007 0.00029 0.00022
Rb1 -0.00117 -0.00018 -0.00020
Rb2 0.00015 -0.00010 0.00020
Rb3 0.00008 0.00010 0.00016
Rb4 0.00005 -0.00024 0.00022
Rb5 -0.00014 -0.00012 -0.00018
Rb6 -0.00014 0.00012 -0.00018
Au1 -0.00011 -0.00096 0.00048
Au2 0.00012 -0.00079 -0.00009
Au3 -0.00004 -0.00068 -0.00007
Au4 0.00011 -0.00094 -0.00047

F7 moved by 0.01500 0.00000 0.00002; energy -126473.019527
F1 -0.00011 -0.00007 0.00001
F2 0.00001 0.00060 0.00077
F3 -0.00009 -0.00017 0.00021
F4 0.00456 -0.00002 -0.00013
F5 -0.00003 -0.00008 0.00015
F6 0.00017 -0.00035 0.00023
F7 -0.07667 -0.00210 0.00057
F8 0.00006 0.00020 -0.00015
F9 0.00019 0.00031 0.00026
F10 -0.00017 0.00043 -0.00012
F11 0.00010 0.00007 0.00006
F12 0.00007 0.00007 0.00034
F13 0.00005 0.00019 -0.00013
F14 -0.00003 0.00093 0.00056
F15 0.00016 -0.00028 -0.00050
F16 0.00013 -0.00011 -0.00032
F17 0.00005 0.00023 0.00045
F18 0.00265 0.00003 0.00049
F19 0.00093 0.00083 -0.00127
F20 0.00297 -0.00008 0.00002
F21 -0.00015 -0.00035 -0.00023
F22 0.00000 -0.00009 -0.00044
F23 -0.00001 0.00021 0.00016
F24 0.00009 -0.00017 -0.00023
F25 0.00010 -0.00007 -0.00003
F26 0.00008 -0.00008 -0.00013
F27 -0.00005 0.00018 0.00013
F28 0.00018 0.00042 0.00013
F29 0.00008 -0.00010 0.00029
F30 -0.00007 0.00007 -0.00034
F31 -0.00019 0.00031 -0.00027
F32 -0.00004 0.00095 -0.00058
F33 -0.00019 -0.00030 0.00045
F34 0.00007 0.00008 -0.00006
F35 0.00551 0.00018 -0.00044
F36 0.00001 0.00005 0.00015
K1 0.00005 0.00050 -0.00061
K2 -0.00006 0.00051 0.00058
Ca1 -0.00005 0.00014 -0.00038
Ca2 0.00001 -0.00041 0.00009
Ca3 0.00001 -0.00047 0.00003
Ca4 0.00324 0.00017 0.00017
Ca5 0.00002 -0.00040 -0.00017
Ca6 -0.00012 0.00033 -0.00021
Ca7 0.00006 0.00015 0.00037
Ca8 0.00002 -0.00044 -0.00004
Ca9 0.00000 -0.00041 -0.00012
Ca10 -0.00018 0.00026 -0.00011
Ca11 0.05518 0.00130 -0.00019
Ca12 0.00014 0.00033 0.00020
Rb1 0.00108 -0.00024 -0.00021
Rb2 0.00013 -0.00012 0.00016
Rb3 0.00008 0.00010 0.00016
Rb4 0.00004 -0.00024 0.00022
Rb5 -0.00014 -0.00012 -0.00017
Rb6 -0.00002 0.00010 -0.00017
Au1 -0.00011 -0.00095 0.00048
Au2 -0.00005 -0.00047 0.00025
Au3 -0.00004 -0.00067 -0.00007
Au4 0.00010 -0.00092 -0.00046

F7 moved by 0.00035 0.00000 -0.01500; energy -126473.019892
F1 -0.00011 -0.00008 0.00007
F2 0.00002 0.00073 0.00079
F3 -0.00009 -0.00064 0.00068
F4 0.00013 0.00864 0.00095
F5 -0.00004 0.00222 -0.00155
F6 0.00017 0.00006 0.00063
F7 -0.00238 -0.00325 0.02787
F8 0.00011 -0.00248 -0.00191
F9 0.00019 0.00112 -0.00028
F10 -0.00018 0.00035 -0.00045
F11 -0.00009 -0.00066 0.00152
F12 0.00007 0.00020 -0.00075
F13 0.00005 -0.00058 -0.00082
F14 0.00025 -0.00122 -0.00355
F15 0.00018 -0.00007 -0.00066
F16 -0.00010 0.00078 0.00110
F17 0.00005 0.00032 0.00060
F18 0.00001 -0.00554 0.00236
F19 0.00094 0.00293 -0.00257
F20 0.00026 -0.00750 -0.00142
F21 -0.00019 0.00043 0.00052
F22 0.00000 -0.00010 -0.00032
F23 -0.00001 0.00020 0.00011
F24 0.00007 -0.00073 0.00069
F25 0.00010 0.00002 0.00002
F26 0.00008 0.00016 -0.00022
F27 -0.00005 -0.00003 -0.00006
F28 0.00021 0.00024 -0.00107
F29 0.00008 0.00017 0.00047
F30 -0.00007 0.00016 -0.00062
F31 -0.00013 0.00099 -0.00062
F32 -0.00002 0.00106 -0.00065
F33 -0.00021 0.00014 -0.00038
F34 0.00006 0.00002 0.00019
F35 0.00009 0.00166 0.00363
F36 0.00001 0.00018 0.00023
K1 0.00006 0.00019 -0.00062
K2 -0.00010 -0.00182 0.00146
Ca1 -0.00006 0.00004 0.00096
Ca2 -0.00006 -0.00380 0.00115
Ca3 -0.00002 0.00266 0.00009
Ca4 0.00018 0.00017 -0.01486
Ca5 0.00002 -0.00052 -0.00035
Ca6 -0.00011 0.00012 -0.00164
Ca7 0.00009 -0.00012 0.00169
Ca8 0.00002 -0.00003 -0.00013
Ca9 0.00000 -0.00110 -0.00007
Ca10 -0.00018 0.00010 -0.00039
Ca11 0.00099 0.00285 -0.02024
Ca12 0.00010 -0.00014 -0.00144
Rb1 0.00014 -0.00152 0.00162
Rb2 0.00012 0.00021 0.00346
Rb3 0.00008 0.00028 0.00017
Rb4 0.00005 -0.00033 0.00024
Rb5 -0.00014 -0.00020 -0.00003
Rb6 -0.00010 0.00264 0.00098
Au1 -0.00014 -0.00112 0.00056
Au2 -0.00027 0.00146 0.00194
Au3 -0.00004 -0.00075 -0.00005
Au4 -0.00026 0.00083 0.00083

F7 moved by -0.00035 0.00000 0.01500; energy -126473.019891
F1 -0.00011 -0.00007 -0.00005
F2 0.00001 0.00047 0.00076
F3 -0.00010 0.00029 -0.00024
F4 -0.00014 -0.00859 -0.00131
F5 -0.00012 -0.00242 0.00180
F6 0.00018 -0.00077 -0.00016
F7 0.00215 0.00342 -0.02833
F8 -0.00008 0.00285 0.00160
F9 0.00020 -0.00052 0.00079
F10 -0.00017 0.00049 0.00021
F11 -0.00004 0.00078 -0.00135
F12 0.00007 -0.00008 0.00142
F13 0.00004 0.00093 0.00056
F14 -0.00018 0.00312 0.00473
F15 0.00013 -0.00050 -0.00034
F16 -0.00013 -0.00095 -0.00179
F17 0.00005 0.00012 0.00031
F18 -0.00001 0.00533 -0.00142
F19 -0.00094 -0.00165 0.00104
F20 -0.00005 0.00747 0.00137
F21 -0.00015 -0.00115 -0.00097
F22 0.00000 -0.00009 -0.00056
F23 -0.00001 0.00020 0.00020
F24 0.00008 0.00037 -0.00118
F25 0.00010 -0.00016 -0.00009
F26 0.00008 -0.00033 -0.00004
F27 -0.00005 0.00039 0.00032
F28 0.00013 0.00062 0.00131
F29 0.00008 -0.00040 0.00011
F30 -0.00007 -0.00001 -0.00004
F31 -0.00026 -0.00038 0.00010
F32 -0.00005 0.00083 -0.00051
F33 -0.00017 -0.00068 0.00133
F34 0.00006 0.00011 -0.00033
F35 -0.00019 -0.00138 -0.00452
F36 0.00001 -0.00009 0.00007
K1 0.00005 0.00082 -0.00060
K2 -0.00007 0.00281 -0.00034
Ca1 -0.00005 0.00027 -0.00170
Ca2 -0.00002 0.00300 -0.00093
Ca3 -0.00003 -0.00353 -0.00005
Ca4 0.00017 0.00058 0.01508
Ca5 0.00002 -0.00026 0.00001
Ca6 -0.00013 0.00054 0.00121
Ca7 0.00002 0.00040 -0.00095
Ca8 0.00003 -0.00084 0.00008
Ca9 0.00000 0.00029 -0.00020
Ca10 -0.00018 0.00046 0.00016
Ca11 -0.00102 -0.00409 0.02067
Ca12 0.00010 0.00089 0.00186
Rb1 -0.00024 0.00102 -0.00161
Rb2 0.00016 -0.00043 -0.00311
Rb3 0.00008 -0.00006 0.00015
Rb4 0.00004 -0.00014 0.00019
Rb5 -0.00014 -0.00004 -0.00032
Rb6 -0.00006 -0.00244 -0.00127
Au1 -0.00008 -0.00076 0.00039
Au2 0.00034 -0.00278 -0.00180
Au3 -0.00003 -0.00058 -0.00009
Au4 0.00048 -0.00275 -0.00179

F7 moved by 0.00000 -0.01500 0.00000; energy -126473.019125
F1 -0.00012 -0.00184 -0.00011
F2 -0.00004 -0.00123 0.00135
F3 -0.00010 -0.00236 -0.00062
F4 -0.00001 -0.00307 0.01006
F5 -0.00006 0.00168 0.00314
F6 0.00013 -0.00277 0.00087
F7 -0.00011 0.13081 -0.00326
F8 -0.00009 0.00457 -0.00115
F9 0.00020 -0.00129 0.00180
F10 -0.00016 -0.00071 -0.00033
F11 -0.00002 -0.00473 -0.00383
F12 0.00006 0.00017 0.00125
F13 0.00004 -0.00004 -0.00209
F14 -0.00017 0.00389 0.00154
F15 -0.00008 -0.00226 0.00008
F16 -0.00002 -0.00687 0.00381
F17 0.00006 -0.00258 0.00039
F18 -0.00020 -0.00239 -0.00988
F19 -0.00065 0.00676 0.00922
F20 0.00012 0.00281 -0.01212
F21 -0.00023 -0.00293 0.00198
F22 -0.00002 -0.00216 -0.00067
F23 -0.00009 -0.00231 0.00020
F24 0.00008 -0.00320 -0.00202
F25 0.00010 -0.00238 -0.00012
F26 0.00009 -0.00189 0.00038
F27 -0.00005 -0.00109 -0.00050
F28 0.00020 0.00001 -0.00142
F29 0.00007 -0.00298 0.00119
F30 -0.00009 -0.00108 -0.00020
F31 -0.00028 -0.00057 0.00068
F32 -0.00017 -0.00068 -0.00015
F33 -0.00045 0.00170 0.00174
F34 0.00005 -0.00266 -0.00079
F35 -0.00022 -0.02184 0.00114
F36 0.00002 -0.00172 0.00033
K1 0.00007 0.00260 -0.00115
K2 0.00003 0.00068 -0.00330
Ca1 0.00003 0.00183 -0.00066
Ca2 -0.00009 0.00244 -0.00578
Ca3 -0.00006 0.00113 0.00697
Ca4 0.00035 -0.03837 0.00059
Ca5 0.00001 0.00331 -0.00025
Ca6 -0.00017 0.00671 0.00025
Ca7 0.00014 0.00103 0.00098
Ca8 0.00001 0.00389 0.00167
Ca9 0.00000 0.00280 -0.00164
Ca10 -0.00017 0.00449 -0.00009
Ca11 0.00009 -0.05733 0.00212
Ca12 0.00020 0.00978 -0.00047
Rb1 -0.00006 -0.01000 -0.00083
Rb2 0.00016 -0.00231 -0.00045
Rb3 0.00010 0.00194 0.00061
Rb4 0.00004 0.00171 0.00020
Rb5 -0.00013 0.00153 -0.00034
Rb6 -0.00012 0.00148 0.00389
Au1 0.00016 0.00114 -0.00042
Au2 0.00078 -0.01103 -0.00154
Au3 0.00015 0.00191 -0.00061
Au4 0.00051 -0.00417 -0.00178

F7 moved by 0.00000 0.01500 0.00000; energy -126473.019132
F1 -0.00009 0.00168 0.00013
F2 0.00007 0.00241 0.00020
F3 -0.00009 0.00200 0.00104
F4 0.00001 0.00323 -0.01020
F5 -0.00010 -0.00180 -0.00285
F6 0.00021 0.00205 -0.00039
F7 -0.00012 -0.12904 0.00341
F8 0.00012 -0.00411 0.00084
F9 0.00019 0.00190 -0.00126
F10 -0.00019 0.00156 0.00008
F11 -0.00012 0.00477 0.00388
F12 0.00008 -0.00002 -0.00058
F13 0.00005 0.00041 0.00180
F14 0.00025 -0.00198 -0.00039
F15 0.00040 0.00168 -0.00107
F16 -0.00021 0.00657 -0.00437
F17 0.00003 0.00300 0.00052
F18 0.00019 0.00224 0.01062
F19 0.00062 -0.00559 -0.01073
F20 0.00010 -0.00305 0.01208
F21 -0.00011 0.00221 -0.00246
F22 0.00002 0.00197 -0.00020
F23 0.00006 0.00270 0.00012
F24 0.00007 0.00285 0.00156
F25 0.00010 0.00223 0.00005
F26 0.00008 0.00171 -0.00064
F27 -0.00005 0.00143 0.00077
F28 0.00015 0.00082 0.00167
F29 0.00009 0.00275 -0.00062
F30 -0.00004 0.00121 -0.00047
F31 -0.00011 0.00116 -0.00121
F32 0.00010 0.00256 -0.00101
F33 0.00008 -0.00229 -0.00080
F34 0.00008 0.00280 0.00066
F35 0.00013 0.02274 -0.00208
F36 0.00000 0.00179 -0.00003
K1 0.00004 -0.00158 -0.00007
K2 -0.00020 0.00035 0.00446
Ca1 -0.00013 -0.00154 -0.00009
Ca2 0.00001 -0.00327 0.00589
Ca3 0.00001 -0.00204 -0.00681
Ca4 0.00003 0.03483 -0.00036
Ca5 0.00003 -0.00408 -0.00009
Ca6 -0.00008 -0.00598 -0.00068
Ca7 -0.00003 -0.00070 -0.00024
Ca8 0.00004 -0.00474 -0.00175
Ca9 0.00000 -0.00358 0.00140
Ca10 -0.00019 -0.00392 -0.00014
Ca11 -0.00015 0.05846 -0.00198
Ca12 0.00000 -0.00909 0.00089
Rb1 -0.00003 0.00946 0.00044
Rb2 0.00013 0.00204 0.00080
Rb3 0.00006 -0.00171 -0.00028
Rb4 0.00005 -0.00216 0.00023
Rb5 -0.00015 -0.00175 -0.00001
Rb6 -0.00005 -0.00123 -0.00422
Au1 -0.00037 -0.00302 0.00137
Au2 -0.00070 0.00963 0.00169
Au3 -0.00023 -0.00322 0.00046
Au4 -0.00030 0.00229 0.00083

F8 moved by -0.01500 0.00000 -0.00002; energy -126473.019833
F1 -0.00011 0.00000 0.00000
F2 0.00002 0.00064 0.00076
F3 -0.00019 -0.00017 0.00019
F4 0.00002 -0.00006 -0.00010
F5 0.00035 -0.00015 0.00033
F6 0.00017 -0.00034 0.00023
F7 -0.00014 -0.00018 0.00012
F8 0.03589 -0.01258 -0.00629
F9 0.00019 0.00032 0.00034
F10 -0.00022 0.00055 -0.00011
F11 0.00002 0.00008 -0.00017
F12 -0.00008 0.00016 0.00050
F13 -0.00291 0.00099 -0.00006
F14 0.00000 0.00048 0.00048
F15 0.00017 -0.00019 -0.00049
F16 -0.00012 -0.00016 -0.00032
F17 0.00005 0.00028 0.00044
F18 0.00231 -0.00065 0.00103
F19 0.01028 0.00072 -0.00089
F20 0.00011 -0.00012 0.00001
F21 -0.00018 -0.00028 -0.00021
F22 0.00000 -0.00003 -0.00043
F23 -0.00001 0.00029 0.00015
F24 0.00007 -0.00013 -0.00023
F25 0.00010 0.00000 -0.00003
F26 0.00008 0.00000 -0.00014
F27 -0.00005 0.00025 0.00011
F28 0.00017 0.00052 0.00010
F29 0.00008 -0.00004 0.00030
F30 -0.00007 0.00015 -0.00033
F31 -0.00020 0.00039 -0.00025
F32 -0.00003 0.00102 -0.00060
F33 -0.00019 -0.00013 0.00049
F34 0.00006 0.00013 -0.00006
F35 0.00001 0.00023 -0.00045
F36 0.00001 0.00010 0.00015
K1 0.00006 0.00045 -0.00062
K2 -0.00001 0.00047 0.00055
Ca1 -0.00004 -0.00007 -0.00057
Ca2 -0.00003 -0.00032 -0.00005
Ca3 -0.00143 -0.00204 0.00136
Ca4 0.00024 0.00059 0.00020
Ca5 0.00002 -0.00050 -0.00015
Ca6 -0.00013 0.00028 -0.00014
Ca7 0.00006 -0.00003 0.00039
Ca8 0.00002 -0.00057 -0.00003
Ca9 0.00000 -0.00054 -0.00014
Ca10 -0.00018 0.00015 -0.00012
Ca11 -0.00002 -0.00034 0.00001
Ca12 0.00010 0.00024 0.00018
Rb1 -0.00007 -0.00007 -0.00024
Rb2 -0.02240 0.00000 -0.00130
Rb3 0.00007 0.00000 0.00020
Rb4 0.00004 -0.00031 0.00022
Rb5 -0.00014 -0.00019 -0.00016
Rb6 -0.00008 0.00009 -0.00012
Au1 -0.00012 -0.00104 0.00051
Au2 -0.02201 0.01299 0.00591
Au3 -0.00004 -0.00075 -0.00006
Au4 0.00018 -0.00060 -0.00057

F8 moved by 0.01500 0.00000 0.00002; energy -126473.019832
F1 -0.00011 -0.00015 0.00003
F2 0.00001 0.00054 0.00078
F3 0.00000 -0.00016 0.00023
F4 -0.00002 0.00017 -0.00021
F5 -0.00051 -0.00004 -0.00014
F6 0.00017 -0.00037 0.00024
F7 -0.00006 0.00004 -0.00007
F8 -0.03617 0.01384 0.00788
F9 0.00020 0.00028 0.00017
F10 -0.00013 0.00028 -0.00013
F11 -0.00015 0.00003 0.00032
F12 0.00021 -0.00005 0.00016
F13 0.00301 -0.00077 -0.00020
F14 0.00006 0.00149 0.00070
F15 0.00014 -0.00039 -0.00050
F16 -0.00011 -0.00002 -0.00036
F17 0.00005 0.00016 0.00047
F18 -0.00230 0.00052 -0.00027
F19 -0.01029 0.00074 -0.00049
F20 0.00010 -0.00002 -0.00004
F21 -0.00017 -0.00043 -0.00026
F22 0.00000 -0.00016 -0.00045
F23 -0.00002 0.00010 0.00017
F24 0.00007 -0.00023 -0.00024
F25 0.00010 -0.00015 -0.00003
F26 0.00008 -0.00017 -0.00013
F27 -0.00005 0.00011 0.00016
F28 0.00017 0.00032 0.00015
F29 0.00008 -0.00019 0.00028
F30 -0.00007 -0.00002 -0.00033
F31 -0.00019 0.00021 -0.00028
F32 -0.00004 0.00087 -0.00056
F33 -0.00019 -0.00046 0.00045
F34 0.00006 0.00000 -0.00007
F35 -0.00011 0.00021 -0.00046
F36 0.00001 -0.00002 0.00015
K1 0.00005 0.00056 -0.00059
K2 -0.00016 0.00055 0.00060
Ca1 -0.00007 0.00040 -0.00017
Ca2 -0.00005 -0.00048 0.00028
Ca3 0.00141 0.00140 -0.00148
Ca4 0.00011 -0.00006 0.00004
Ca5 0.00002 -0.00029 -0.00019
Ca6 -0.00012 0.00039 -0.00028
Ca7 0.00005 0.00034 0.00035
Ca8 0.00002 -0.00029 -0.00004
Ca9 0.00000 -0.00025 -0.00011
Ca10 -0.00018 0.00041 -0.00010
Ca11 -0.00003 -0.00044 0.00034
Ca12 0.00010 0.00046 0.00024
Rb1 -0.00003 -0.00043 -0.00018
Rb2 0.02268 -0.00033 0.00045
Rb3 0.00009 0.00022 0.00012
Rb4 0.00004 -0.00015 0.00021
Rb5 -0.00014 -0.00003 -0.00019
Rb6 -0.00008 0.00013 -0.00021
Au1 -0.00010 -0.00084 0.00043
Au2 0.02234 -0.01550 -0.00631
Au3 -0.00003 -0.00057 -0.00009
Au4 0.00004 -0.00134 -0.00037

F8 moved by 0.00035 0.00000 -0.01500; energy -126473.019329
F1 -0.00011 -0.00006 0.00016
F2 0.00002 0.00050 0.00056
F3 -0.00011 0.00227 -0.00054
F4 -0.00001 0.00021 -0.00411
F5 0.00001 -0.00134 -0.00546
F6 0.00019 -0.00024 -0.00102
F7 -0.00010 -0.00105 -0.00174
F8 -0.00796 0.05079 0.10328
F9 0.00019 -0.00084 -0.00115
F10 -0.00013 -0.00079 0.00131
F11 -0.00008 0.00245 -0.00098
F12 0.00020 -0.00495 -0.00110
F13 0.00026 -0.00143 0.00641
F14 -0.00050 0.00791 0.00090
F15 0.00003 -0.00125 -0.00049
F16 -0.00015 0.00057 -0.00312
F17 0.00004 0.00066 0.00027
F18 0.00071 0.00186 -0.01822
F19 0.00005 -0.00471 0.00853
F20 0.00009 0.00038 -0.00147
F21 -0.00018 -0.00087 -0.00033
F22 0.00000 -0.00030 -0.00055
F23 -0.00002 -0.00010 0.00015
F24 0.00007 -0.00037 -0.00053
F25 0.00010 -0.00012 -0.00008
F26 0.00008 -0.00032 -0.00002
F27 -0.00005 0.00007 0.00008
F28 0.00016 0.00045 0.00008
F29 0.00008 -0.00044 0.00033
F30 -0.00007 -0.00007 -0.00023
F31 -0.00024 0.00003 0.00000
F32 -0.00007 0.00058 -0.00040
F33 -0.00025 0.00015 0.00132
F34 0.00006 -0.00018 -0.00020
F35 -0.00005 -0.00051 -0.00095
F36 0.00001 -0.00012 0.00016
K1 0.00002 0.00097 0.00001
K2 -0.00006 0.00135 -0.00023
Ca1 -0.00011 0.00504 -0.00184
Ca2 -0.00002 0.00098 0.00589
Ca3 0.00080 0.01296 -0.01999
Ca4 0.00021 -0.00042 0.00731
Ca5 0.00003 -0.00061 0.00003
Ca6 -0.00013 -0.00149 0.00208
Ca7 0.00007 0.00017 0.00019
Ca8 0.00002 -0.00005 0.00020
Ca9 0.00000 0.00009 -0.00035
Ca10 -0.00018 0.00063 -0.00001
Ca11 0.00001 0.00123 0.00304
Ca12 0.00011 0.00118 0.00059
Rb1 -0.00004 -0.00193 0.00270
Rb2 0.00032 -0.00227 -0.02845
Rb3 0.00009 0.00002 -0.00073
Rb4 0.00004 -0.00008 0.00008
Rb5 -0.00014 0.00012 -0.00023
Rb6 -0.00009 -0.00003 0.00017
Au1 -0.00001 -0.00025 0.00019
Au2 0.00592 -0.06121 -0.04894
Au3 -0.00002 -0.00043 -0.00005
Au4 0.00068 -0.00480 -0.00269

F8 moved by -0.00035 0.00000 0.01500; energy -126473.019327
F1 -0.00011 -0.00009 -0.00014
F2 0.00001 0.00068 0.00098
F3 -0.00008 -0.00261 0.00097
F4 0.00001 -0.00009 0.00381
F5 -0.00017 0.00116 0.00566
F6 0.00015 -0.00047 0.00148
F7 -0.00010 0.00093 0.00178
F8 0.00813 -0.05111 -0.10299
F9 0.00020 0.00143 0.00167
F10 -0.00022 0.00162 -0.00155
F11 -0.00006 -0.00234 0.00110
F12 -0.00006 0.00502 0.00176
F13 -0.00016 0.00184 -0.00662
F14 0.00056 -0.00586 0.00028
F15 0.00028 0.00066 -0.00050
F16 -0.00008 -0.00076 0.00244
F17 0.00006 -0.00023 0.00064
F18 -0.00075 -0.00202 0.01983
F19 -0.00011 0.00627 -0.01007
F20 0.00012 -0.00051 0.00143
F21 -0.00017 0.00016 -0.00014
F22 0.00000 0.00011 -0.00033
F23 0.00000 0.00049 0.00016
F24 0.00007 0.00001 0.00006
F25 0.00010 -0.00004 0.00001
F26 0.00008 0.00014 -0.00024
F27 -0.00005 0.00028 0.00019
F28 0.00018 0.00039 0.00018
F29 0.00008 0.00021 0.00025
F30 -0.00007 0.00019 -0.00043
F31 -0.00015 0.00056 -0.00053
F32 0.00000 0.00130 -0.00076
F33 -0.00013 -0.00075 -0.00038
F34 0.00007 0.00031 0.00007
F35 -0.00004 0.00095 0.00004
F36 0.00001 0.00020 0.00013
K1 0.00009 0.00005 -0.00122
K2 -0.00011 -0.00031 0.00139
Ca1 0.00000 -0.00468 0.00107
Ca2 -0.00006 -0.00176 -0.00565
Ca3 -0.00088 -0.01466 0.02026
Ca4 0.00014 0.00093 -0.00707
Ca5 0.00002 -0.00017 -0.00037
Ca6 -0.00012 0.00217 -0.00250
Ca7 0.00005 0.00015 0.00055
Ca8 0.00003 -0.00080 -0.00027
Ca9 0.00000 -0.00087 0.00009
Ca10 -0.00018 -0.00007 -0.00021
Ca11 -0.00005 -0.00202 -0.00266
Ca12 0.00010 -0.00047 -0.00016
Rb1 -0.00006 0.00142 -0.00311
Rb2 0.00001 0.00191 0.02749
Rb3 0.00008 0.00020 0.00105
Rb4 0.00005 -0.00037 0.00035
Rb5 -0.00014 -0.00034 -0.00012
Rb6 -0.00008 0.00025 -0.00050
Au1 -0.00020 -0.00162 0.00075
Au2 -0.00594 0.06108 0.04884
Au3 -0.00005 -0.00089 -0.00010
Au4 -0.00045 0.00281 0.00173

F8 moved by 0.00000 -0.01500 0.00000; energy -126473.018558
F1 -0.00014 -0.00270 0.00037
F2 -0.00003 -0.00103 0.00136
F3 -0.00005 -0.00532 0.00429
F4 0.00002 0.00381 0.00012
F5 -0.00005 0.00337 -0.00121
F6 0.00013 -0.00070 0.00160
F7 -0.00012 0.00424 -0.00262
F8 -0.01257 0.20403 0.04658
F9 0.00021 0.00057 -0.00164
F10 -0.00015 -0.00295 -0.00173
F11 -0.00005 0.00250 0.00841
F12 0.00012 0.00062 -0.00406
F13 0.00072 -0.01133 -0.00344
F14 -0.00079 0.01020 0.00454
F15 -0.00012 -0.00268 -0.00065
F16 -0.00014 0.00256 0.00075
F17 0.00005 -0.00214 0.00114
F18 -0.00040 0.01593 0.00193
F19 -0.00023 0.00765 -0.00059
F20 0.00008 0.00117 -0.00065
F21 -0.00012 -0.00257 -0.00114
F22 -0.00002 -0.00223 -0.00062
F23 -0.00011 -0.00285 0.00045
F24 0.00008 -0.00187 -0.00047
F25 0.00010 -0.00258 -0.00003
F26 0.00009 -0.00274 0.00012
F27 -0.00005 -0.00193 0.00075
F28 0.00008 -0.00214 0.00072
F29 0.00007 -0.00258 0.00009
F30 -0.00013 -0.00255 -0.00030
F31 -0.00023 -0.00258 -0.00055
F32 -0.00021 -0.00128 -0.00008
F33 0.00030 -0.00413 0.00035
F34 0.00006 -0.00203 -0.00022
F35 -0.00001 -0.00095 -0.00181
F36 0.00002 -0.00202 0.00011
K1 0.00005 0.00188 -0.00061
K2 -0.00010 0.00426 0.00103
Ca1 0.00003 0.00442 0.00710
Ca2 -0.00007 -0.00450 0.00218
Ca3 -0.00105 -0.02818 0.00179
Ca4 0.00019 -0.01110 -0.00174
Ca5 0.00001 0.00348 -0.00107
Ca6 -0.00012 0.00194 -0.00538
Ca7 -0.00007 0.00554 -0.00032
Ca8 0.00001 0.00403 -0.00006
Ca9 0.00000 0.00435 0.00025
Ca10 -0.00017 0.00461 0.00014
Ca11 0.00009 -0.00184 0.00655
Ca12 0.00012 0.00437 0.00123
Rb1 -0.00009 -0.00490 -0.00074
Rb2 0.00015 -0.00796 0.00385
Rb3 0.00013 0.00395 -0.00023
Rb4 0.00005 0.00241 0.00031
Rb5 -0.00013 0.00239 -0.00052
Rb6 -0.00011 0.00109 -0.00121
Au1 0.00019 0.00170 -0.00061
Au2 0.01330 -0.17902 -0.06402
Au3 0.00017 0.00220 -0.00063
Au4 0.00084 -0.00588 0.00065

F8 moved by 0.00000 0.01500 0.00000; energy -126473.018508
F1 -0.00008 0.00255 -0.00035
F2 0.00006 0.00222 0.00019
F3 -0.00014 0.00489 -0.00380
F4 -0.00002 -0.00372 -0.00041
F5 -0.00011 -0.00350 0.00155
F6 0.00021 0.00001 -0.00111
F7 -0.00009 -0.00443 0.00271
F8 0.01402 -0.21484 -0.05488
F9 0.00018 0.00007 0.00216
F10 -0.00019 0.00379 0.00144
F11 -0.00009 -0.00233 -0.00818
F12 0.00001 -0.00040 0.00469
F13 -0.00059 0.01150 0.00310
F14 0.00087 -0.00842 -0.00339
F15 0.00043 0.00213 -0.00035
F16 -0.00009 -0.00271 -0.00137
F17 0.00004 0.00258 -0.00022
F18 0.00041 -0.01602 -0.00128
F19 0.00014 -0.00622 -0.00061
F20 0.00013 -0.00134 0.00067
F21 -0.00023 0.00188 0.00068
F22 0.00002 0.00204 -0.00026
F23 0.00009 0.00324 -0.00014
F24 0.00007 0.00152 0.00001
F25 0.00011 0.00243 -0.00004
F26 0.00008 0.00257 -0.00039
F27 -0.00004 0.00228 -0.00048
F28 0.00027 0.00297 -0.00047
F29 0.00009 0.00236 0.00048
F30 -0.00001 0.00268 -0.00037
F31 -0.00016 0.00318 0.00001
F32 0.00014 0.00317 -0.00109
F33 -0.00067 0.00354 0.00056
F34 0.00007 0.00217 0.00009
F35 -0.00008 0.00139 0.00093
F36 0.00000 0.00210 0.00018
K1 0.00006 -0.00088 -0.00061
K2 -0.00007 -0.00329 0.00015
Ca1 -0.00014 -0.00417 -0.00775
Ca2 -0.00001 0.00361 -0.00203
Ca3 0.00090 0.02500 -0.00028
Ca4 0.00016 0.01162 0.00198
Ca5 0.00004 -0.00426 0.00072
Ca6 -0.00013 -0.00128 0.00487
Ca7 0.00018 -0.00522 0.00108
Ca8 0.00004 -0.00489 -0.00002
Ca9 0.00000 -0.00515 -0.00050
Ca10 -0.00019 -0.00406 -0.00037
Ca11 -0.00014 0.00110 -0.00633
Ca12 0.00008 -0.00368 -0.00083
Rb1 0.00000 0.00446 0.00027
Rb2 0.00014 0.00765 -0.00333
Rb3 0.00003 -0.00370 0.00056
Rb4 0.00004 -0.00287 0.00013
Rb5 -0.00016 -0.00261 0.00017
Rb6 -0.00005 -0.00085 0.00087
Au1 -0.00040 -0.00359 0.00156
Au2 -0.01452 0.19117 0.07030
Au3 -0.00025 -0.00352 0.00049
Au4 -0.00063 0.00406 -0.00154

F9 moved by -0.01500 0.00000 -0.00002; energy -126473.019803
F1 -0.00011 -0.00009 0.00015
F2 0.00019 0.00115 0.00077
F3 -0.00011 -0.00021 0.00027
F4 0.00016 0.00009 -0.00024
F5 -0.00051 -0.00003 0.00009
F6 -0.00358 -0.00081 -0.00094
F7 -0.00010 -0.00006 0.00002
F8 0.00002 0.00021 -0.00016
F9 0.03973 -0.00091 -0.00184
F10 0.00036 0.00032 -0.00017
F11 -0.00007 0.00001 0.00013
F12 -0.01287 -0.00198 -0.00217
F13 -0.00013 0.00041 0.00008
F14 0.00003 0.00096 0.00060
F15 -0.00181 -0.00457 0.00125
F16 0.00041 -0.00061 -0.00017
F17 0.00003 0.00016 0.00068
F18 0.00000 -0.00009 0.00043
F19 -0.00002 0.00061 -0.00077
F20 0.00011 -0.00005 -0.00002
F21 -0.00017 -0.00034 -0.00023
F22 0.00000 -0.00006 -0.00043
F23 -0.00002 0.00024 0.00011
F24 0.00007 -0.00015 -0.00024
F25 0.00010 0.00001 0.00003
F26 0.00008 -0.00009 -0.00012
F27 -0.00005 0.00020 0.00012
F28 0.00017 0.00044 0.00012
F29 0.00008 -0.00009 0.00030
F30 -0.00007 0.00007 -0.00034
F31 -0.00020 0.00031 -0.00026
F32 -0.00003 0.00070 -0.00048
F33 -0.00019 -0.00027 0.00047
F34 0.00006 0.00010 -0.00007
F35 -0.00005 0.00024 -0.00046
F36 0.00001 0.00006 0.00019
K1 -0.00018 0.00495 0.00125
K2 -0.00009 0.00049 0.00057
Ca1 -0.00419 0.00039 0.00263
Ca2 -0.01689 0.00263 -0.00050
Ca3 -0.00004 -0.00046 -0.00005
Ca4 0.00020 0.00033 0.00015
Ca5 0.00002 -0.00051 -0.00050
Ca6 -0.00037 0.00055 -0.00062
Ca7 0.00006 0.00013 0.00038
Ca8 0.00002 -0.00050 -0.00002
Ca9 0.00000 -0.00041 -0.00015
Ca10 -0.00018 0.00020 -0.00016
Ca11 -0.00002 -0.00042 0.00018
Ca12 0.00010 0.00031 0.00020
Rb1 -0.00004 -0.00028 -0.00022
Rb2 0.00005 -0.00015 0.00012
Rb3 0.00008 0.00017 0.00003
Rb4 0.00004 -0.00023 0.00014
Rb5 -0.00014 -0.00009 -0.00013
Rb6 -0.00008 0.00009 -0.00016
Au1 -0.00018 -0.00044 0.00027
Au2 0.00004 -0.00067 0.00007
Au3 -0.00006 -0.00098 0.00009
Au4 0.00011 -0.00096 -0.00048

F9 moved by 0.01500 0.00000 0.00002; energy -126473.019809
F1 -0.00011 -0.00006 -0.00013
F2 -0.00016 0.00006 0.00079
F3 -0.00008 -0.00015 0.00014
F4 -0.00016 0.00007 -0.00010
F5 0.00035 -0.00026 0.00026
F6 0.00393 0.00003 0.00127
F7 -0.00011 -0.00007 0.00004
F8 0.00002 0.00018 -0.00014
F9 -0.03931 -0.00040 0.00314
F10 -0.00070 0.00053 -0.00011
F11 -0.00006 0.00008 -0.00001
F12 0.01299 0.00235 0.00327
F13 0.00023 -0.00010 -0.00039
F14 0.00004 0.00095 0.00057
F15 0.00217 0.00394 -0.00221
F16 -0.00065 0.00032 -0.00045
F17 0.00007 0.00026 0.00023
F18 0.00000 -0.00010 0.00042
F19 -0.00002 0.00059 -0.00078
F20 0.00011 -0.00008 -0.00001
F21 -0.00017 -0.00036 -0.00024
F22 0.00000 -0.00011 -0.00044
F23 -0.00001 0.00018 0.00020
F24 0.00007 -0.00019 -0.00024
F25 0.00010 -0.00015 -0.00010
F26 0.00008 -0.00007 -0.00015
F27 -0.00005 0.00017 0.00015
F28 0.00017 0.00042 0.00013
F29 0.00008 -0.00012 0.00027
F30 -0.00007 0.00008 -0.00033
F31 -0.00020 0.00030 -0.00027
F32 -0.00004 0.00120 -0.00069
F33 -0.00019 -0.00029 0.00047
F34 0.00006 0.00005 -0.00007
F35 -0.00005 0.00021 -0.00046
F36 0.00001 0.00003 0.00011
K1 0.00025 -0.00382 -0.00246
K2 -0.00009 0.00051 0.00058
Ca1 0.00409 0.00001 -0.00355
Ca2 0.01677 -0.00166 -0.00029
Ca3 -0.00002 -0.00039 0.00016
Ca4 0.00015 0.00022 0.00012
Ca5 0.00002 -0.00027 0.00016
Ca6 0.00013 0.00016 0.00020
Ca7 0.00006 0.00015 0.00036
Ca8 0.00002 -0.00040 -0.00004
Ca9 0.00000 -0.00040 -0.00011
Ca10 -0.00018 0.00034 -0.00007
Ca11 -0.00002 -0.00039 0.00016
Ca12 0.00010 0.00037 0.00022
Rb1 -0.00005 -0.00021 -0.00022
Rb2 0.00024 -0.00007 0.00022
Rb3 0.00008 0.00004 0.00031
Rb4 0.00005 -0.00024 0.00029
Rb5 -0.00014 -0.00015 -0.00022
Rb6 -0.00008 0.00012 -0.00016
Au1 -0.00003 -0.00146 0.00068
Au2 0.00004 -0.00066 0.00008
Au3 -0.00002 -0.00037 -0.00024
Au4 0.00011 -0.00094 -0.00047

F9 moved by 0.00035 0.00000 -0.01500; energy -126473.019344
F1 -0.00009 0.00042 -0.00191
F2 0.00003 -0.00267 0.00179
F3 -0.00011 -0.00049 -0.00525
F4 0.00003 0.00321 -0.00058
F5 -0.00013 0.00401 0.00923
F6 -0.00091 -0.00539 -0.01033
F7 -0.00011 0.00146 -0.00049
F8 0.00010 -0.00169 -0.00156
F9 -0.00319 -0.00037 0.10009
F10 -0.00025 0.00567 -0.00640
F11 -0.00007 0.00083 -0.00524
F12 -0.00200 -0.01526 -0.00597
F13 -0.00006 -0.00414 -0.00829
F14 0.00008 0.00025 0.00135
F15 0.00239 0.00886 0.00122
F16 0.00022 0.01059 -0.01494
F17 0.00002 -0.00283 -0.00174
F18 -0.00001 0.00020 -0.00237
F19 0.00000 0.00040 -0.00126
F20 0.00010 0.00059 0.00010
F21 -0.00017 -0.00020 -0.00036
F22 0.00000 -0.00002 -0.00029
F23 0.00000 0.00048 0.00042
F24 0.00007 0.00006 -0.00023
F25 0.00010 -0.00102 -0.00039
F26 0.00008 0.00022 -0.00030
F27 -0.00005 0.00036 0.00025
F28 0.00017 0.00058 0.00032
F29 0.00008 0.00003 0.00014
F30 -0.00006 0.00034 -0.00033
F31 -0.00019 0.00046 -0.00031
F32 0.00005 0.00229 -0.00121
F33 -0.00019 -0.00028 0.00043
F34 0.00007 0.00020 -0.00001
F35 -0.00004 0.00075 -0.00061
F36 0.00001 0.00010 -0.00014
K1 0.00215 -0.00571 -0.00921
K2 -0.00009 0.00042 0.00073
Ca1 0.00301 0.00237 -0.04498
Ca2 -0.00093 0.00029 -0.02688
Ca3 -0.00002 0.00138 0.00921
Ca4 0.00019 -0.00477 0.00501
Ca5 0.00001 0.00262 0.00204
Ca6 -0.00024 0.00293 0.01357
Ca7 0.00005 -0.00018 0.00023
Ca8 0.00003 -0.00075 -0.00027
Ca9 0.00000 -0.00076 0.00013
Ca10 -0.00018 0.00050 0.00006
Ca11 -0.00002 -0.00165 0.00097
Ca12 0.00010 -0.00012 0.00035
Rb1 -0.00005 -0.00155 -0.00140
Rb2 0.00012 0.00408 -0.00054
Rb3 0.00003 -0.00157 0.00449
Rb4 0.00005 -0.00058 0.00091
Rb5 -0.00015 -0.00064 -0.00037
Rb6 -0.00008 -0.00027 -0.00040
Au1 -0.00028 -0.00420 0.00191
Au2 -0.00006 0.00031 0.00095
Au3 0.00009 0.00068 -0.00116
Au4 0.00010 -0.00081 -0.00034

F9 moved by -0.00035 0.00000 0.01500; energy -126473.019330
F1 -0.00012 -0.00059 0.00195
F2 0.00000 0.00389 -0.00024
F3 -0.00008 0.00015 0.00572
F4 -0.00003 -0.00314 0.00034
F5 -0.00003 -0.00442 -0.00899
F6 0.00122 0.00462 0.01072
F7 -0.00010 -0.00160 0.00057
F8 -0.00007 0.00212 0.00125
F9 0.00388 0.00107 -0.10401
F10 -0.00010 -0.00492 0.00620
F11 -0.00006 -0.00071 0.00542
F12 0.00219 0.01567 0.00657
F13 0.00016 0.00460 0.00813
F14 -0.00001 0.00163 -0.00021
F15 -0.00209 -0.00943 -0.00230
F16 -0.00044 -0.01049 0.01403
F17 0.00007 0.00326 0.00267
F18 0.00001 -0.00036 0.00326
F19 -0.00003 0.00079 -0.00028
F20 0.00011 -0.00075 -0.00011
F21 -0.00018 -0.00051 -0.00011
F22 0.00000 -0.00016 -0.00058
F23 -0.00003 -0.00008 -0.00011
F24 0.00007 -0.00041 -0.00025
F25 0.00010 0.00087 0.00033
F26 0.00008 -0.00039 0.00004
F27 -0.00005 0.00000 0.00001
F28 0.00017 0.00027 -0.00007
F29 0.00008 -0.00025 0.00044
F30 -0.00007 -0.00020 -0.00034
F31 -0.00020 0.00015 -0.00021
F32 -0.00012 -0.00039 0.00005
F33 -0.00018 -0.00029 0.00051
F34 0.00006 -0.00006 -0.00013
F35 -0.00005 -0.00031 -0.00029
F36 0.00001 -0.00002 0.00044
K1 -0.00201 0.00648 0.00802
K2 -0.00008 0.00058 0.00042
Ca1 -0.00348 -0.00255 0.04912
Ca2 0.00087 -0.00070 0.02694
Ca3 -0.00003 -0.00232 -0.00921
Ca4 0.00016 0.00530 -0.00486
Ca5 0.00003 -0.00340 -0.00241
Ca6 0.00000 -0.00226 -0.01402
Ca7 0.00006 0.00048 0.00052
Ca8 0.00002 -0.00011 0.00021
Ca9 0.00000 -0.00003 -0.00038
Ca10 -0.00018 0.00006 -0.00030
Ca11 -0.00003 0.00087 -0.00066
Ca12 0.00011 0.00083 0.00007
Rb1 -0.00004 0.00111 0.00097
Rb2 0.00016 -0.00434 0.00095
Rb3 0.00014 0.00183 -0.00421
Rb4 0.00004 0.00012 -0.00048
Rb5 -0.00014 0.00042 0.00002
Rb6 -0.00009 0.00050 0.00007
Au1 0.00006 0.00229 -0.00096
Au2 0.00014 -0.00166 -0.00081
Au3 -0.00016 -0.00202 0.00102
Au4 0.00012 -0.00107 -0.00060

F9 moved by 0.00000 -0.01500 0.00000; energy -126473.019376
F1 -0.00010 0.00054 -0.00029
F2 0.00023 -0.00269 -0.00070
F3 -0.00009 0.00263 -0.00006
F4 0.00000 -0.00208 0.00323
F5 -0.00014 -0.02302 -0.00117
F6 -0.00011 0.00675 -0.00515
F7 -0.00010 -0.00167 0.00085
F8 0.00004 0.00044 -0.00129
F9 -0.00016 0.09670 0.00037
F10 -0.00021 0.00441 0.00096
F11 -0.00009 0.00272 0.00133
F12 -0.00178 0.00412 -0.01356
F13 0.00006 0.00353 0.00019
F14 0.00025 -0.00151 -0.00082
F15 -0.00311 -0.01103 0.00703
F16 -0.00015 0.00242 0.01206
F17 -0.00003 0.00234 -0.00139
F18 0.00001 0.00065 0.00215
F19 0.00002 -0.00053 -0.00090
F20 0.00014 -0.00232 0.00048
F21 -0.00015 -0.00183 -0.00034
F22 -0.00003 -0.00192 -0.00107
F23 -0.00010 -0.00269 0.00042
F24 0.00008 -0.00198 -0.00026
F25 0.00011 -0.00094 -0.00072
F26 0.00008 -0.00178 0.00031
F27 -0.00005 -0.00163 0.00039
F28 0.00014 -0.00139 -0.00014
F29 0.00007 -0.00188 0.00030
F30 -0.00012 -0.00190 -0.00028
F31 -0.00020 -0.00148 -0.00041
F32 -0.00023 -0.00176 0.00072
F33 0.00008 -0.00245 -0.00002
F34 0.00006 -0.00171 -0.00031
F35 -0.00006 -0.00189 -0.00029
F36 0.00001 -0.00112 0.00004
K1 0.00428 -0.02641 -0.00738
K2 -0.00009 0.00218 0.00072
Ca1 0.00007 -0.01940 0.00155
Ca2 0.00096 -0.03176 0.00377
Ca3 -0.00004 -0.00497 -0.00012
Ca4 0.00016 0.00072 -0.00524
Ca5 0.00003 -0.00052 0.00296
Ca6 -0.00004 -0.01033 0.00089
Ca7 0.00000 0.00393 0.00033
Ca8 0.00001 0.00361 0.00040
Ca9 0.00000 0.00274 -0.00019
Ca10 -0.00017 0.00308 0.00057
Ca11 -0.00003 0.00257 -0.00072
Ca12 0.00013 0.00394 0.00027
Rb1 -0.00005 0.00347 -0.00064
Rb2 0.00009 0.00125 0.00440
Rb3 0.00006 -0.00202 -0.00051
Rb4 0.00003 0.00065 -0.00051
Rb5 -0.00012 0.00199 -0.00071
Rb6 -0.00011 0.00226 -0.00004
Au1 0.00038 0.00429 -0.00195
Au2 -0.00003 0.00026 0.00034
Au3 0.00020 0.00268 -0.00077
Au4 -0.00026 0.00174 0.00077

F9 moved by 0.00000 0.01500 0.00000; energy -126473.019386
F1 -0.00011 -0.00067 0.00031
F2 -0.00019 0.00384 0.00223
F3 -0.00010 -0.00297 0.00048
F4 0.00000 0.00217 -0.00353
F5 -0.00003 0.02360 0.00144
F6 0.00045 -0.00737 0.00568
F7 -0.00011 0.00152 -0.00079
F8 -0.00001 -0.00007 0.00098
F9 0.00035 -0.09577 0.00181
F10 -0.00013 -0.00350 -0.00125
F11 -0.00005 -0.00262 -0.00120
F12 0.00193 -0.00413 0.01426
F13 0.00004 -0.00320 -0.00050
F14 -0.00018 0.00339 0.00199
F15 0.00331 0.01028 -0.00788
F16 -0.00008 -0.00267 -0.01279
F17 0.00013 -0.00187 0.00228
F18 -0.00001 -0.00084 -0.00128
F19 -0.00005 0.00172 -0.00065
F20 0.00008 0.00217 -0.00050
F21 -0.00020 0.00111 -0.00013
F22 0.00002 0.00173 0.00019
F23 0.00007 0.00307 -0.00011
F24 0.00007 0.00162 -0.00021
F25 0.00010 0.00079 0.00065
F26 0.00008 0.00160 -0.00058
F27 -0.00005 0.00199 -0.00013
F28 0.00020 0.00223 0.00039
F29 0.00009 0.00166 0.00027
F30 -0.00002 0.00203 -0.00039
F31 -0.00019 0.00208 -0.00011
F32 0.00016 0.00364 -0.00188
F33 -0.00045 0.00187 0.00097
F34 0.00007 0.00185 0.00017
F35 -0.00004 0.00232 -0.00063
F36 0.00000 0.00120 0.00025
K1 -0.00384 0.02557 0.00538
K2 -0.00008 -0.00116 0.00043
Ca1 -0.00016 0.01967 -0.00245
Ca2 -0.00111 0.03203 -0.00434
Ca3 -0.00002 0.00411 0.00022
Ca4 0.00019 -0.00014 0.00547
Ca5 0.00002 -0.00029 -0.00325
Ca6 -0.00020 0.01096 -0.00136
Ca7 0.00011 -0.00363 0.00041
Ca8 0.00004 -0.00446 -0.00046
Ca9 0.00000 -0.00353 -0.00006
Ca10 -0.00018 -0.00252 -0.00079
Ca11 -0.00002 -0.00335 0.00106
Ca12 0.00008 -0.00322 0.00015
Rb1 -0.00004 -0.00394 0.00021
Rb2 0.00020 -0.00145 -0.00406
Rb3 0.00011 0.00221 0.00085
Rb4 0.00006 -0.00112 0.00093
Rb5 -0.00016 -0.00222 0.00036
Rb6 -0.00006 -0.00204 -0.00029
Au1 -0.00060 -0.00616 0.00290
Au2 0.00010 -0.00157 -0.00019
Au3 -0.00027 -0.00398 0.00062
Au4 0.00048 -0.00362 -0.00172

F10 moved by -0.01500 0.00000 -0.00002; energy -126473.019601
F1 -0.00095 -0.00024 0.00004
F2 0.00001 0.00056 0.00088
F3 -0.00015 -0.00015 0.00007
F4 0.00000 0.00006 -0.00019
F5 -0.00010 -0.00002 0.00007
F6 0.00017 -0.00044 0.00023
F7 -0.00010 -0.00005 0.00003
F8 -0.00003 0.00021 -0.00010
F9 0.00073 0.00025 0.00011
F10 0.06713 -0.00491 -0.00276
F11 -0.00011 0.00002 0.00005
F12 -0.00339 0.00065 0.00064
F13 -0.00792 0.00057 0.00030
F14 0.00003 0.00101 0.00059
F15 0.00057 0.00227 0.00439
F16 -0.00012 -0.00012 -0.00040
F17 0.00012 0.00018 0.00054
F18 0.00000 -0.00012 0.00042
F19 -0.00002 0.00062 -0.00076
F20 0.00011 -0.00004 -0.00002
F21 -0.00017 -0.00033 -0.00023
F22 0.00000 -0.00005 -0.00040
F23 -0.00001 0.00030 0.00015
F24 0.00007 -0.00014 -0.00023
F25 0.00010 -0.00010 0.00000
F26 0.00008 -0.00007 -0.00015
F27 -0.00005 0.00022 0.00013
F28 0.00017 0.00046 0.00012
F29 0.00008 -0.00008 0.00029
F30 -0.00007 0.00011 -0.00034
F31 -0.00020 0.00034 -0.00026
F32 0.00002 0.00113 -0.00067
F33 -0.00019 -0.00024 0.00048
F34 0.00006 0.00010 -0.00006
F35 -0.00005 0.00025 -0.00045
F36 0.00001 0.00004 0.00016
K1 0.00007 0.00070 -0.00055
K2 -0.00009 0.00047 0.00057
Ca1 -0.04210 0.00370 -0.00626
Ca2 -0.00003 -0.00043 0.00035
Ca3 -0.00066 -0.00009 0.00017
Ca4 0.00017 0.00028 0.00016
Ca5 0.00005 -0.00032 -0.00033
Ca6 -0.00013 0.00039 -0.00019
Ca7 0.00006 0.00007 0.00038
Ca8 0.00002 -0.00052 -0.00005
Ca9 0.00000 -0.00045 -0.00012
Ca10 -0.00018 0.00025 -0.00016
Ca11 -0.00002 -0.00044 0.00017
Ca12 0.00010 0.00029 0.00020
Rb1 -0.00004 -0.00028 -0.00020
Rb2 0.00015 -0.00023 0.00012
Rb3 -0.01308 -0.00141 0.00285
Rb4 0.00004 -0.00019 0.00025
Rb5 -0.00015 -0.00016 -0.00015
Rb6 -0.00008 0.00007 -0.00016
Au1 -0.00026 -0.00158 0.00068
Au2 0.00003 -0.00070 0.00005
Au3 -0.00004 -0.00072 -0.00010
Au4 0.00012 -0.00100 -0.00050

F10 moved by 0.01500 0.00000 0.00002; energy -126473.019597
F1 0.00074 0.00008 -0.00003
F2 0.00002 0.00061 0.00067
F3 -0.00004 -0.00019 0.00030
F4 0.00000 0.00004 -0.00012
F5 -0.00007 -0.00013 0.00019
F6 0.00017 -0.00028 0.00022
F7 -0.00010 -0.00008 0.00004
F8 0.00006 0.00018 -0.00019
F9 -0.00033 0.00034 0.00025
F10 -0.06720 0.00397 0.00414
F11 -0.00002 0.00008 0.00008
F12 0.00348 -0.00053 0.00014
F13 0.00803 -0.00003 -0.00043
F14 0.00004 0.00090 0.00057
F15 -0.00037 -0.00286 -0.00532
F16 -0.00011 -0.00006 -0.00028
F17 -0.00002 0.00025 0.00038
F18 0.00000 -0.00007 0.00045
F19 -0.00002 0.00058 -0.00078
F20 0.00011 -0.00010 -0.00001
F21 -0.00017 -0.00038 -0.00024
F22 0.00000 -0.00013 -0.00047
F23 -0.00001 0.00011 0.00017
F24 0.00007 -0.00020 -0.00024
F25 0.00011 -0.00005 -0.00007
F26 0.00008 -0.00010 -0.00012
F27 -0.00005 0.00015 0.00014
F28 0.00017 0.00039 0.00012
F29 0.00008 -0.00013 0.00029
F30 -0.00007 0.00004 -0.00033
F31 -0.00020 0.00028 -0.00026
F32 -0.00009 0.00078 -0.00049
F33 -0.00018 -0.00032 0.00046
F34 0.00006 0.00004 -0.00008
F35 -0.00005 0.00019 -0.00046
F36 0.00001 0.00004 0.00014
K1 0.00003 0.00034 -0.00067
K2 -0.00009 0.00053 0.00058
Ca1 0.04186 -0.00134 0.00289
Ca2 -0.00005 -0.00042 -0.00011
Ca3 0.00061 -0.00068 -0.00004
Ca4 0.00017 0.00027 0.00007
Ca5 -0.00001 -0.00046 -0.00001
Ca6 -0.00011 0.00029 -0.00020
Ca7 0.00006 0.00021 0.00036
Ca8 0.00002 -0.00036 -0.00002
Ca9 0.00000 -0.00037 -0.00013
Ca10 -0.00018 0.00029 -0.00007
Ca11 -0.00002 -0.00036 0.00017
Ca12 0.00010 0.00040 0.00022
Rb1 -0.00005 -0.00020 -0.00023
Rb2 0.00014 -0.00003 0.00022
Rb3 0.01323 0.00115 -0.00167
Rb4 0.00005 -0.00028 0.00019
Rb5 -0.00014 -0.00009 -0.00020
Rb6 -0.00008 0.00014 -0.00016
Au1 0.00005 -0.00033 0.00026
Au2 0.00004 -0.00064 0.00009
Au3 -0.00003 -0.00061 -0.00005
Au4 0.00010 -0.00090 -0.00045

F10 moved by 0.00035 0.00000 -0.01500; energy -126473.019546
F1 0.00007 0.00641 -0.00279
F2 0.00000 0.00037 -0.00155
F3 -0.00007 -0.00333 -0.00696
F4 0.00000 0.00037 -0.00170
F5 -0.00012 0.00198 -0.00121
F6 0.00027 -0.00055 -0.00435
F7 -0.00010 -0.00027 -0.00030
F8 0.00003 -0.00139 0.00127
F9 0.00016 0.00142 -0.00602
F10 -0.00530 -0.02524 0.07434
F11 -0.00006 -0.00229 -0.00180
F12 -0.00024 0.01549 -0.00353
F13 0.00037 -0.00845 0.00595
F14 -0.00005 0.00199 0.00091
F15 0.00451 -0.01668 -0.01320
F16 -0.00015 -0.00079 -0.00375
F17 0.00001 0.00081 -0.00327
F18 0.00001 -0.00185 -0.00054
F19 -0.00001 0.00055 -0.00080
F20 0.00010 0.00024 -0.00030
F21 -0.00017 -0.00017 -0.00025
F22 -0.00001 -0.00010 -0.00130
F23 -0.00004 -0.00039 0.00011
F24 0.00007 -0.00005 -0.00037
F25 0.00011 0.00147 -0.00122
F26 0.00007 0.00057 0.00035
F27 -0.00005 0.00015 0.00005
F28 0.00017 0.00055 0.00017
F29 0.00008 0.00033 0.00025
F30 -0.00007 0.00010 -0.00009
F31 -0.00020 0.00056 -0.00007
F32 -0.00031 -0.00129 0.00146
F33 -0.00022 -0.00003 0.00063
F34 0.00007 0.00027 -0.00034
F35 -0.00005 0.00036 -0.00055
F36 0.00001 0.00095 -0.00011
K1 -0.00007 0.00230 0.00378
K2 -0.00008 0.00040 0.00047
Ca1 -0.00257 0.01491 -0.03914
Ca2 -0.00004 -0.00309 0.00759
Ca3 0.00001 0.01072 0.00195
Ca4 0.00017 0.00164 0.00306
Ca5 0.00007 -0.00303 0.00623
Ca6 -0.00016 0.00282 0.00902
Ca7 0.00007 -0.00008 0.00015
Ca8 0.00002 -0.00040 0.00046
Ca9 0.00000 -0.00115 -0.00052
Ca10 -0.00018 -0.00107 0.00091
Ca11 -0.00002 -0.00043 0.00058
Ca12 0.00010 -0.00006 0.00044
Rb1 -0.00004 -0.00110 0.00028
Rb2 0.00019 -0.00230 -0.00242
Rb3 0.00243 0.00597 -0.01664
Rb4 0.00001 -0.00282 -0.00144
Rb5 -0.00014 0.00029 -0.00063
Rb6 -0.00008 -0.00010 -0.00011
Au1 0.00108 0.00651 -0.00282
Au2 0.00001 -0.00013 0.00000
Au3 -0.00003 -0.00030 0.00035
Au4 0.00021 -0.00160 -0.00085

F10 moved by -0.00035 0.00000 0.01500; energy -126473.019544
F1 -0.00029 -0.00661 0.00282
F2 0.00003 0.00081 0.00311
F3 -0.00012 0.00301 0.00746
F4 0.00000 -0.00027 0.00141
F5 -0.00004 -0.00215 0.00148
F6 0.00007 -0.00015 0.00484
F7 -0.00010 0.00014 0.00036
F8 0.00001 0.00178 -0.00158
F9 0.00022 -0.00080 0.00658
F10 0.00490 0.02595 -0.07430
F11 -0.00007 0.00241 0.00193
F12 0.00038 -0.01522 0.00420
F13 -0.00028 0.00878 -0.00634
F14 0.00012 -0.00010 0.00026
F15 -0.00400 0.01576 0.01182
F16 -0.00008 0.00061 0.00311
F17 0.00009 -0.00038 0.00420
F18 -0.00001 0.00168 0.00141
F19 -0.00002 0.00064 -0.00075
F20 0.00011 -0.00039 0.00028
F21 -0.00017 -0.00054 -0.00021
F22 0.00001 -0.00008 0.00043
F23 0.00001 0.00080 0.00021
F24 0.00007 -0.00030 -0.00010
F25 0.00009 -0.00163 0.00116
F26 0.00009 -0.00074 -0.00062
F27 -0.00005 0.00021 0.00021
F28 0.00017 0.00030 0.00008
F29 0.00008 -0.00056 0.00032
F30 -0.00007 0.00004 -0.00057
F31 -0.00019 0.00004 -0.00046
F32 0.00024 0.00320 -0.00263
F33 -0.00016 -0.00054 0.00031
F34 0.00006 -0.00013 0.00021
F35 -0.00005 0.00008 -0.00037
F36 0.00001 -0.00087 0.00041
K1 0.00018 -0.00128 -0.00501
K2 -0.00009 0.00061 0.00068
Ca1 0.00245 -0.01368 0.03778
Ca2 -0.00004 0.00226 -0.00742
Ca3 -0.00006 -0.01167 -0.00181
Ca4 0.00017 -0.00110 -0.00284
Ca5 -0.00003 0.00226 -0.00660
Ca6 -0.00008 -0.00218 -0.00950
Ca7 0.00005 0.00037 0.00059
Ca8 0.00003 -0.00047 -0.00053
Ca9 0.00000 0.00035 0.00026
Ca10 -0.00018 0.00162 -0.00115
Ca11 -0.00003 -0.00036 -0.00025
Ca12 0.00011 0.00077 -0.00002
Rb1 -0.00005 0.00063 -0.00071
Rb2 0.00010 0.00208 0.00276
Rb3 -0.00240 -0.00627 0.01767
Rb4 0.00008 0.00237 0.00188
Rb5 -0.00015 -0.00053 0.00029
Rb6 -0.00008 0.00032 -0.00021
Au1 -0.00129 -0.00839 0.00375
Au2 0.00006 -0.00120 0.00015
Au3 -0.00005 -0.00103 -0.00051
Au4 0.00000 -0.00028 -0.00009

F10 moved by 0.00000 -0.01500 0.00000; energy -126473.019674
F1 -0.00013 -0.00165 0.00227
F2 0.00008 0.00252 -0.00028
F3 -0.00012 0.00567 0.00015
F4 0.00000 -0.00029 0.00027
F5 -0.00004 -0.00082 0.00222
F6 0.00024 0.00255 0.00075
F7 -0.00010 -0.00120 -0.00004
F8 0.00015 -0.00317 -0.00136
F9 0.00008 0.00425 0.00557
F10 -0.00456 0.05671 -0.02552
F11 -0.00008 0.00214 -0.00304
F12 -0.00046 -0.01167 0.01197
F13 0.00053 -0.00944 -0.00923
F14 0.00021 -0.00119 0.00040
F15 0.00347 0.00396 -0.01029
F16 -0.00009 0.00170 0.00088
F17 0.00006 0.00295 0.00174
F18 0.00002 -0.00087 -0.00061
F19 0.00003 -0.00102 -0.00142
F20 0.00012 -0.00147 0.00008
F21 -0.00015 -0.00181 -0.00041
F22 -0.00002 -0.00164 -0.00084
F23 -0.00011 -0.00236 0.00013
F24 0.00008 -0.00174 -0.00029
F25 0.00010 -0.00047 0.00015
F26 0.00009 -0.00198 0.00024
F27 -0.00005 -0.00144 0.00033
F28 0.00014 -0.00129 0.00000
F29 0.00008 -0.00181 0.00037
F30 -0.00011 -0.00185 -0.00033
F31 -0.00020 -0.00151 -0.00042
F32 -0.00018 -0.00178 0.00013
F33 0.00008 -0.00248 0.00004
F34 0.00006 -0.00150 -0.00024
F35 -0.00005 -0.00162 -0.00053
F36 0.00001 -0.00124 0.00039
K1 0.00005 -0.00367 0.00036
K2 -0.00009 0.00233 0.00075
Ca1 0.00266 -0.03285 0.01110
Ca2 0.00001 -0.00243 -0.00601
Ca3 -0.00001 0.00117 0.01191
Ca4 0.00017 0.00046 0.00066
Ca5 0.00003 -0.00178 -0.00185
Ca6 -0.00007 -0.00666 -0.00117
Ca7 0.00000 0.00382 0.00029
Ca8 0.00001 0.00303 0.00033
Ca9 0.00000 0.00282 -0.00022
Ca10 -0.00017 0.00275 0.00000
Ca11 -0.00001 0.00202 0.00058
Ca12 0.00012 0.00363 0.00035
Rb1 -0.00005 0.00124 -0.00084
Rb2 0.00012 0.00366 -0.00019
Rb3 -0.00122 -0.01022 0.00835
Rb4 0.00004 0.00165 -0.00055
Rb5 -0.00014 0.00205 -0.00033
Rb6 -0.00010 0.00182 -0.00019
Au1 -0.00031 -0.00171 0.00089
Au2 -0.00019 0.00213 0.00109
Au3 -0.00001 0.00017 0.00071
Au4 -0.00019 0.00138 0.00057

F10 moved by 0.00000 0.01500 0.00000; energy -126473.019684
F1 -0.00008 0.00153 -0.00224
F2 -0.00006 -0.00131 0.00181
F3 -0.00007 -0.00602 0.00026
F4 0.00000 0.00038 -0.00056
F5 -0.00012 0.00064 -0.00196
F6 0.00010 -0.00325 -0.00028
F7 -0.00010 0.00106 0.00011
F8 -0.00012 0.00357 0.00106
F9 0.00031 -0.00365 -0.00500
F10 0.00425 -0.05626 0.02588
F11 -0.00005 -0.00205 0.00319
F12 0.00062 0.01197 -0.01156
F13 -0.00045 0.00995 0.00907
F14 -0.00013 0.00307 0.00076
F15 -0.00312 -0.00436 0.00917
F16 -0.00014 -0.00189 -0.00153
F17 0.00004 -0.00250 -0.00084
F18 -0.00002 0.00068 0.00149
F19 -0.00007 0.00221 -0.00013
F20 0.00009 0.00131 -0.00010
F21 -0.00020 0.00109 -0.00006
F22 0.00001 0.00145 -0.00005
F23 0.00009 0.00275 0.00018
F24 0.00007 0.00138 -0.00018
F25 0.00011 0.00033 -0.00023
F26 0.00008 0.00181 -0.00050
F27 -0.00005 0.00179 -0.00007
F28 0.00020 0.00214 0.00025
F29 0.00009 0.00158 0.00020
F30 -0.00002 0.00199 -0.00033
F31 -0.00019 0.00212 -0.00010
F32 0.00011 0.00364 -0.00128
F33 -0.00045 0.00191 0.00090
F34 0.00007 0.00163 0.00011
F35 -0.00004 0.00205 -0.00038
F36 0.00000 0.00132 -0.00009
K1 0.00006 0.00465 -0.00158
K2 -0.00008 -0.00132 0.00040
Ca1 -0.00282 0.03316 -0.01246
Ca2 -0.00008 0.00164 0.00618
Ca3 -0.00004 -0.00202 -0.01186
Ca4 0.00017 0.00010 -0.00045
Ca5 0.00002 0.00097 0.00153
Ca6 -0.00017 0.00733 0.00075
Ca7 0.00011 -0.00352 0.00044
Ca8 0.00004 -0.00389 -0.00039
Ca9 0.00000 -0.00362 -0.00004
Ca10 -0.00018 -0.00220 -0.00023
Ca11 -0.00004 -0.00279 -0.00025
Ca12 0.00008 -0.00292 0.00008
Rb1 -0.00004 -0.00170 0.00041
Rb2 0.00017 -0.00389 0.00055
Rb3 0.00136 0.01042 -0.00779
Rb4 0.00005 -0.00212 0.00097
Rb5 -0.00015 -0.00227 -0.00002
Rb6 -0.00006 -0.00159 -0.00013
Au1 0.00008 -0.00027 0.00008
Au2 0.00026 -0.00346 -0.00095
Au3 -0.00006 -0.00150 -0.00084
Au4 0.00040 -0.00327 -0.00152

F11 moved by -0.01500 0.00000 -0.00002; energy -126473.019355
F1 -0.00011 -0.00007 0.00003
F2 0.00001 0.00061 0.00076
F3 -0.01794 -0.00111 0.00012
F4 0.00015 0.00002 -0.00014
F5 -0.00008 -0.00010 0.00012
F6 0.00055 -0.00035 0.00016
F7 -0.00027 -0.00005 0.00002
F8 0.00010 0.00029 -0.00017
F9 0.00019 0.00029 0.00023
F10 -0.00022 0.00039 -0.00013
F11 0.09971 0.00138 0.00337
F12 0.00006 0.00006 0.00030
F13 -0.00409 0.00005 -0.00014
F14 0.00004 0.00095 0.00058
F15 0.00016 -0.00029 -0.00051
F16 0.00387 -0.00018 -0.00016
F17 -0.00015 0.00028 0.00048
F18 -0.02163 -0.00125 0.00044
F19 -0.00002 0.00060 -0.00077
F20 0.00011 -0.00007 -0.00001
F21 -0.00017 -0.00035 -0.00023
F22 0.00000 -0.00009 -0.00044
F23 -0.00001 0.00021 0.00015
F24 0.00007 -0.00017 -0.00024
F25 0.00010 -0.00006 -0.00003
F26 0.00008 -0.00008 -0.00013
F27 -0.00005 0.00018 0.00013
F28 0.00017 0.00043 0.00012
F29 0.00008 -0.00010 0.00029
F30 -0.00007 0.00008 -0.00033
F31 -0.00019 0.00031 -0.00026
F32 -0.00004 0.00095 -0.00058
F33 -0.00019 -0.00028 0.00047
F34 0.00006 0.00008 -0.00007
F35 -0.00005 0.00023 -0.00045
F36 0.00001 0.00005 0.00015
K1 0.00005 0.00049 -0.00058
K2 -0.00009 0.00050 0.00057
Ca1 -0.00009 0.00020 -0.00031
Ca2 -0.00006 -0.00035 0.00017
Ca3 -0.05321 0.00011 -0.00327
Ca4 -0.00364 0.00045 0.00014
Ca5 0.00001 -0.00043 -0.00018
Ca6 -0.00327 0.00049 -0.00025
Ca7 0.00006 0.00013 0.00037
Ca8 0.00002 -0.00045 -0.00003
Ca9 0.00000 -0.00041 -0.00013
Ca10 -0.00018 0.00026 -0.00012
Ca11 -0.00004 -0.00040 0.00017
Ca12 0.00010 0.00034 0.00021
Rb1 -0.00004 -0.00023 -0.00022
Rb2 0.00015 -0.00013 0.00021
Rb3 -0.00003 0.00010 0.00012
Rb4 0.00004 -0.00024 0.00021
Rb5 -0.00014 -0.00012 -0.00017
Rb6 -0.00008 0.00010 -0.00016
Au1 -0.00011 -0.00095 0.00047
Au2 0.00005 -0.00070 0.00004
Au3 -0.00004 -0.00068 -0.00006
Au4 0.00011 -0.00095 -0.00048

F11 moved by 0.01500 0.00000 0.00002; energy -126473.019354
F1 -0.00011 -0.00008 0.00001
F2 0.00001 0.00059 0.00078
F3 0.01776 0.00013 0.00028
F4 -0.00015 0.00005 -0.00018
F5 -0.00008 -0.00009 0.00011
F6 -0.00021 -0.00033 0.00028
F7 0.00006 -0.00014 0.00007
F8 -0.00007 0.00022 -0.00015
F9 0.00020 0.00033 0.00025
F10 -0.00012 0.00043 -0.00014
F11 -0.09981 -0.00191 0.00099
F12 0.00008 0.00008 0.00032
F13 0.00419 0.00024 -0.00010
F14 0.00004 0.00094 0.00057
F15 0.00016 -0.00028 -0.00050
F16 -0.00409 -0.00001 -0.00070
F17 0.00025 0.00022 0.00045
F18 0.02163 0.00186 0.00050
F19 -0.00002 0.00061 -0.00076
F20 0.00011 -0.00009 -0.00001
F21 -0.00017 -0.00036 -0.00023
F22 0.00000 -0.00010 -0.00044
F23 -0.00001 0.00020 0.00016
F24 0.00007 -0.00018 -0.00024
F25 0.00010 -0.00008 -0.00003
F26 0.00008 -0.00009 -0.00013
F27 -0.00005 0.00017 0.00013
F28 0.00017 0.00042 0.00012
F29 0.00008 -0.00012 0.00029
F30 -0.00007 0.00007 -0.00033
F31 -0.00020 0.00030 -0.00026
F32 -0.00004 0.00094 -0.00058
F33 -0.00019 -0.00029 0.00047
F34 0.00006 0.00007 -0.00007
F35 -0.00005 0.00021 -0.00045
F36 0.00001 0.00004 0.00015
K1 0.00005 0.00050 -0.00062
K2 -0.00009 0.00050 0.00057
Ca1 -0.00002 0.00013 -0.00036
Ca2 -0.00001 -0.00045 0.00010
Ca3 0.05311 -0.00065 -0.00051
Ca4 0.00399 0.00016 0.00002
Ca5 0.00003 -0.00038 -0.00017
Ca6 0.00303 0.00025 -0.00033
Ca7 0.00006 0.00015 0.00037
Ca8 0.00002 -0.00043 -0.00003
Ca9 0.00000 -0.00039 -0.00013
Ca10 -0.00018 0.00028 -0.00011
Ca11 -0.00001 -0.00038 0.00015
Ca12 0.00010 0.00036 0.00021
Rb1 -0.00005 -0.00021 -0.00020
Rb2 0.00014 -0.00011 0.00019
Rb3 0.00019 0.00012 0.00018
Rb4 0.00005 -0.00023 0.00022
Rb5 -0.00014 -0.00011 -0.00018
Rb6 -0.00008 0.00012 -0.00016
Au1 -0.00011 -0.00095 0.00047
Au2 0.00003 -0.00068 0.00008
Au3 -0.00004 -0.00066 -0.00007
Au4 0.00011 -0.00094 -0.00047

F11 moved by 0.00035 0.00000 -0.01500; energy -126473.019252
F1 -0.00013 -0.00079 0.00137
F2 0.00007 0.00184 0.00016
F3 0.00021 -0.00495 0.01448
F4 -0.00003 -0.00296 -0.00212
F5 -0.00006 -0.00180 -0.00435
F6 0.00024 0.00277 -0.00210
F7 -0.00008 -0.00392 0.00146
F8 -0.00023 0.00852 -0.00118
F9 0.00028 0.00156 -0.00506
F10 -0.00018 -0.00271 -0.00198
F11 -0.00137 -0.00780 0.11342
F12 0.00008 0.00025 -0.00470
F13 0.00013 -0.00618 -0.02523
F14 0.00003 0.00125 -0.00062
F15 0.00014 -0.00067 -0.00190
F16 -0.00005 0.00027 -0.02582
F17 -0.00006 0.00465 0.00236
F18 0.00049 -0.00029 0.01585
F19 -0.00006 0.00161 0.00048
F20 0.00011 -0.00087 -0.00022
F21 -0.00018 -0.00024 0.00003
F22 0.00000 0.00005 -0.00045
F23 -0.00001 0.00035 0.00002
F24 0.00007 -0.00023 -0.00022
F25 0.00010 0.00066 0.00022
F26 0.00008 -0.00003 -0.00011
F27 -0.00005 0.00028 -0.00001
F28 0.00018 0.00060 -0.00015
F29 0.00008 0.00000 0.00042
F30 -0.00006 0.00021 -0.00036
F31 -0.00019 0.00054 -0.00020
F32 -0.00004 0.00082 -0.00058
F33 -0.00025 0.00022 0.00053
F34 0.00006 0.00014 -0.00008
F35 -0.00006 -0.00032 -0.00010
F36 0.00001 0.00013 0.00033
K1 -0.00002 -0.00109 0.00143
K2 -0.00008 0.00004 0.00033
Ca1 -0.00001 0.00366 0.01001
Ca2 0.00009 -0.00018 0.01130
Ca3 -0.00009 0.00174 -0.05319
Ca4 0.00040 0.00046 -0.01830
Ca5 0.00002 -0.00233 -0.00165
Ca6 0.00000 0.00949 -0.02521
Ca7 0.00008 -0.00028 0.00062
Ca8 0.00002 -0.00062 0.00010
Ca9 0.00000 -0.00065 -0.00031
Ca10 -0.00018 -0.00014 -0.00030
Ca11 -0.00005 0.00132 -0.00163
Ca12 0.00010 0.00042 -0.00008
Rb1 -0.00003 0.00128 0.00169
Rb2 0.00011 -0.00199 0.00453
Rb3 0.00013 0.00380 -0.00151
Rb4 0.00004 -0.00004 0.00002
Rb5 -0.00014 -0.00015 -0.00003
Rb6 -0.00008 0.00036 0.00022
Au1 -0.00016 -0.00076 0.00050
Au2 0.00038 -0.00483 -0.00207
Au3 -0.00010 -0.00137 0.00036
Au4 0.00011 -0.00114 -0.00058

F11 moved by -0.00035 0.00000 0.01500; energy -126473.019255
F1 -0.00009 0.00066 -0.00135
F2 -0.00004 -0.00066 0.00138
F3 -0.00039 0.00492 -0.01399
F4 0.00004 0.00307 0.00180
F5 -0.00010 0.00165 0.00463
F6 0.00010 -0.00349 0.00253
F7 -0.00013 0.00379 -0.00141
F8 0.00026 -0.00808 0.00090
F9 0.00011 -0.00098 0.00559
F10 -0.00016 0.00352 0.00175
F11 0.00115 0.00816 -0.11305
F12 0.00006 -0.00011 0.00536
F13 -0.00002 0.00641 0.02436
F14 0.00004 0.00066 0.00178
F15 0.00017 0.00009 0.00091
F16 -0.00019 -0.00049 0.02606
F17 0.00016 -0.00423 -0.00148
F18 -0.00050 -0.00026 -0.01502
F19 0.00003 -0.00042 -0.00203
F20 0.00010 0.00073 0.00019
F21 -0.00016 -0.00047 -0.00049
F22 0.00000 -0.00023 -0.00043
F23 -0.00002 0.00005 0.00029
F24 0.00008 -0.00012 -0.00026
F25 0.00010 -0.00080 -0.00029
F26 0.00008 -0.00014 -0.00016
F27 -0.00005 0.00008 0.00028
F28 0.00016 0.00025 0.00040
F29 0.00008 -0.00022 0.00016
F30 -0.00007 -0.00007 -0.00030
F31 -0.00020 0.00006 -0.00032
F32 -0.00003 0.00107 -0.00057
F33 -0.00013 -0.00079 0.00041
F34 0.00006 0.00000 -0.00006
F35 -0.00004 0.00076 -0.00081
F36 0.00001 -0.00005 -0.00003
K1 0.00013 0.00212 -0.00264
K2 -0.00009 0.00097 0.00082
Ca1 -0.00010 -0.00331 -0.01072
Ca2 -0.00017 -0.00064 -0.01114
Ca3 0.00013 -0.00240 0.05132
Ca4 -0.00006 0.00099 0.01927
Ca5 0.00003 0.00152 0.00133
Ca6 -0.00023 -0.01000 0.02553
Ca7 0.00004 0.00058 0.00012
Ca8 0.00002 -0.00025 -0.00017
Ca9 0.00000 -0.00016 0.00005
Ca10 -0.00018 0.00068 0.00008
Ca11 0.00000 -0.00210 0.00198
Ca12 0.00010 0.00029 0.00050
Rb1 -0.00006 -0.00176 -0.00212
Rb2 0.00018 0.00173 -0.00417
Rb3 0.00004 -0.00359 0.00179
Rb4 0.00005 -0.00043 0.00041
Rb5 -0.00014 -0.00008 -0.00032
Rb6 -0.00008 -0.00015 -0.00055
Au1 -0.00006 -0.00112 0.00044
Au2 -0.00031 0.00349 0.00219
Au3 0.00002 0.00004 -0.00051
Au4 0.00011 -0.00076 -0.00038

F11 moved by 0.00000 -0.01500 0.00000; energy -126473.019283
F1 -0.00012 -0.00240 -0.00070
F2 -0.00006 -0.00111 0.00220
F3 -0.00075 -0.01936 -0.00457
F4 -0.00002 0.00211 -0.00598
F5 -0.00009 0.00318 -0.00004
F6 0.00001 0.00105 0.00687
F7 -0.00010 -0.00480 -0.00069
F8 0.00004 0.00256 0.00225
F9 0.00016 0.00298 0.00105
F10 -0.00020 0.00254 -0.00247
F11 0.00157 0.10940 -0.00957
F12 0.00000 0.00307 0.00027
F13 0.00013 0.00711 -0.00170
F14 -0.00001 0.00149 0.00067
F15 0.00020 0.00001 -0.00010
F16 -0.00020 0.01235 0.00066
F17 0.00015 -0.00565 0.00099
F18 -0.00152 -0.02300 -0.00029
F19 0.00002 -0.00118 -0.00083
F20 0.00011 -0.00134 -0.00099
F21 -0.00015 -0.00197 -0.00033
F22 -0.00002 -0.00175 -0.00035
F23 -0.00008 -0.00190 0.00040
F24 0.00008 -0.00184 -0.00038
F25 0.00010 -0.00281 0.00001
F26 0.00009 -0.00196 -0.00003
F27 -0.00005 -0.00133 0.00039
F28 0.00014 -0.00114 -0.00008
F29 0.00007 -0.00208 0.00031
F30 -0.00011 -0.00164 -0.00039
F31 -0.00022 -0.00148 -0.00039
F32 -0.00011 -0.00006 -0.00060
F33 0.00003 -0.00211 0.00034
F34 0.00006 -0.00170 -0.00014
F35 -0.00006 -0.00237 -0.00055
F36 0.00001 -0.00162 0.00010
K1 0.00015 0.00081 -0.00290
K2 -0.00007 0.00247 0.00040
Ca1 -0.00001 -0.00445 0.00065
Ca2 -0.00004 -0.00906 -0.00035
Ca3 -0.00009 -0.02746 0.00170
Ca4 0.00055 -0.02067 0.00187
Ca5 0.00000 0.00495 -0.00120
Ca6 0.00011 -0.03685 0.01064
Ca7 0.00001 0.00345 0.00034
Ca8 0.00001 0.00305 0.00006
Ca9 0.00000 0.00293 0.00001
Ca10 -0.00017 0.00397 -0.00012
Ca11 -0.00002 0.00424 0.00108
Ca12 0.00013 0.00414 0.00033
Rb1 -0.00003 -0.00028 0.00138
Rb2 0.00017 -0.00247 -0.00115
Rb3 0.00007 0.00227 0.00412
Rb4 0.00005 0.00185 0.00074
Rb5 -0.00013 0.00149 -0.00035
Rb6 -0.00011 0.00176 0.00007
Au1 -0.00005 -0.00042 0.00017
Au2 -0.00001 0.00137 -0.00178
Au3 0.00014 0.00166 -0.00079
Au4 0.00003 0.00001 -0.00038

F11 moved by 0.00000 0.01500 0.00000; energy -126473.019288
F1 -0.00010 0.00225 0.00071
F2 0.00009 0.00229 -0.00065
F3 0.00054 0.01863 0.00489
F4 0.00002 -0.00204 0.00573
F5 -0.00007 -0.00337 0.00031
F6 0.00032 -0.00172 -0.00634
F7 -0.00010 0.00470 0.00075
F8 0.00000 -0.00227 -0.00255
F9 0.00023 -0.00236 -0.00050
F10 -0.00014 -0.00165 0.00223
F11 -0.00174 -0.10850 0.00633
F12 0.00014 -0.00293 0.00043
F13 -0.00004 -0.00666 0.00166
F14 0.00008 0.00039 0.00050
F15 0.00011 -0.00056 -0.00088
F16 -0.00002 -0.01250 -0.00152
F17 -0.00005 0.00602 -0.00010
F18 0.00159 0.02330 0.00118
F19 -0.00006 0.00236 -0.00073
F20 0.00010 0.00119 0.00098
F21 -0.00019 0.00126 -0.00014
F22 0.00001 0.00156 -0.00053
F23 0.00005 0.00230 -0.00009
F24 0.00007 0.00150 -0.00010
F25 0.00011 0.00265 -0.00008
F26 0.00008 0.00179 -0.00023
F27 -0.00005 0.00169 -0.00013
F28 0.00020 0.00199 0.00033
F29 0.00009 0.00186 0.00026
F30 -0.00003 0.00178 -0.00028
F31 -0.00017 0.00208 -0.00014
F32 0.00003 0.00196 -0.00057
F33 -0.00041 0.00153 0.00060
F34 0.00007 0.00184 0.00001
F35 -0.00004 0.00281 -0.00036
F36 0.00000 0.00170 0.00020
K1 -0.00004 0.00020 0.00165
K2 -0.00010 -0.00146 0.00075
Ca1 -0.00010 0.00469 -0.00147
Ca2 -0.00004 0.00823 0.00052
Ca3 0.00005 0.02649 -0.00133
Ca4 -0.00023 0.02266 -0.00042
Ca5 0.00004 -0.00571 0.00087
Ca6 -0.00034 0.03527 -0.00922
Ca7 0.00011 -0.00315 0.00040
Ca8 0.00003 -0.00392 -0.00012
Ca9 0.00000 -0.00372 -0.00026
Ca10 -0.00019 -0.00341 -0.00010
Ca11 -0.00003 -0.00505 -0.00073
Ca12 0.00008 -0.00343 0.00010
Rb1 -0.00006 -0.00018 -0.00183
Rb2 0.00012 0.00227 0.00148
Rb3 0.00009 -0.00207 -0.00376
Rb4 0.00004 -0.00232 -0.00030
Rb5 -0.00015 -0.00172 0.00000
Rb6 -0.00006 -0.00154 -0.00040
Au1 -0.00016 -0.00148 0.00078
Au2 0.00008 -0.00266 0.00196
Au3 -0.00022 -0.00298 0.00064
Au4 0.00018 -0.00189 -0.00056

F12 moved by -0.01500 0.00000 -0.00002; energy -126473.019544
F1 -0.00011 -0.00004 -0.00002
F2 0.00002 0.00058 0.00078
F3 -0.00010 -0.00024 0.00018
F4 -0.00009 -0.00004 -0.00018
F5 -0.00638 0.00073 -0.00127
F6 0.00009 -0.00036 0.00018
F7 -0.00010 -0.00008 0.00004
F8 -0.00013 0.00024 -0.00003
F9 -0.01272 -0.00164 -0.00233
F10 -0.00360 -0.00006 -0.00050
F11 -0.00008 -0.00001 0.00008
F12 0.07438 -0.01039 0.00798
F13 -0.00369 -0.00008 -0.00054
F14 -0.00031 0.00108 0.00055
F15 0.00015 -0.00034 -0.00055
F16 0.00009 -0.00014 -0.00027
F17 0.00005 0.00020 0.00044
F18 0.00000 -0.00014 0.00047
F19 -0.00002 0.00063 -0.00075
F20 0.00011 -0.00005 -0.00003
F21 -0.00017 -0.00032 -0.00023
F22 0.00000 -0.00006 -0.00043
F23 -0.00001 0.00026 0.00015
F24 0.00007 -0.00014 -0.00024
F25 0.00010 -0.00005 -0.00004
F26 0.00008 -0.00004 -0.00014
F27 -0.00005 0.00022 0.00013
F28 0.00017 0.00047 0.00012
F29 0.00008 -0.00007 0.00029
F30 -0.00007 0.00012 -0.00033
F31 -0.00020 0.00035 -0.00026
F32 -0.00003 0.00100 -0.00060
F33 -0.00019 -0.00022 0.00049
F34 0.00007 0.00011 -0.00006
F35 -0.00005 0.00025 -0.00045
F36 0.00001 0.00007 0.00015
K1 0.00005 0.00058 -0.00065
K2 -0.00009 0.00046 0.00056
Ca1 -0.03701 0.01159 -0.00288
Ca2 -0.00462 -0.00008 -0.00038
Ca3 -0.00022 -0.00023 -0.00019
Ca4 0.00017 0.00039 0.00009
Ca5 0.00002 -0.00040 -0.00015
Ca6 -0.00013 0.00039 -0.00019
Ca7 0.00006 0.00006 0.00037
Ca8 0.00002 -0.00052 -0.00004
Ca9 0.00000 -0.00048 -0.00013
Ca10 -0.00018 0.00021 -0.00012
Ca11 -0.00002 -0.00042 0.00016
Ca12 0.00010 0.00028 0.00021
Rb1 -0.00004 -0.00025 -0.00016
Rb2 -0.00558 0.00039 0.00042
Rb3 0.00007 0.00007 0.00029
Rb4 0.00004 -0.00027 0.00023
Rb5 -0.00014 -0.00016 -0.00017
Rb6 -0.00008 0.00007 -0.00016
Au1 -0.00012 -0.00104 0.00050
Au2 0.00005 -0.00072 0.00002
Au3 -0.00004 -0.00070 -0.00008
Au4 0.00012 -0.00103 -0.00052

F12 moved by 0.01500 0.00000 0.00002; energy -126473.019543
F1 -0.00011 -0.00011 0.00005
F2 0.00001 0.00061 0.00076
F3 -0.00009 -0.00010 0.00026
F4 0.00009 0.00011 -0.00010
F5 0.00623 -0.00082 0.00140
F6 0.00025 -0.00032 0.00029
F7 -0.00010 -0.00007 0.00004
F8 0.00016 0.00015 -0.00029
F9 0.01314 0.00210 0.00247
F10 0.00328 0.00099 0.00029
F11 -0.00006 0.00013 0.00007
F12 -0.07473 0.01314 -0.00794
F13 0.00377 0.00049 0.00039
F14 0.00038 0.00080 0.00060
F15 0.00014 -0.00026 -0.00048
F16 -0.00032 -0.00003 -0.00035
F17 0.00005 0.00025 0.00048
F18 0.00000 -0.00003 0.00041
F19 -0.00001 0.00056 -0.00080
F20 0.00011 -0.00011 0.00001
F21 -0.00017 -0.00039 -0.00024
F22 0.00000 -0.00013 -0.00045
F23 -0.00002 0.00013 0.00016
F24 0.00007 -0.00022 -0.00024
F25 0.00010 -0.00010 -0.00003
F26 0.00008 -0.00014 -0.00012
F27 -0.00005 0.00013 0.00014
F28 0.00017 0.00037 0.00012
F29 0.00008 -0.00016 0.00029
F30 -0.00007 0.00002 -0.00033
F31 -0.00020 0.00025 -0.00027
F32 -0.00004 0.00088 -0.00056
F33 -0.00018 -0.00036 0.00045
F34 0.00006 0.00003 -0.00007
F35 -0.00005 0.00018 -0.00046
F36 0.00001 0.00001 0.00015
K1 0.00006 0.00041 -0.00055
K2 -0.00009 0.00055 0.00059
Ca1 0.03735 -0.01442 0.00316
Ca2 0.00456 -0.00076 0.00035
Ca3 0.00016 -0.00069 0.00027
Ca4 0.00018 0.00016 0.00009
Ca5 0.00002 -0.00039 -0.00019
Ca6 -0.00012 0.00024 -0.00027
Ca7 0.00006 0.00026 0.00037
Ca8 0.00002 -0.00034 -0.00003
Ca9 0.00000 -0.00031 -0.00013
Ca10 -0.00018 0.00035 -0.00011
Ca11 -0.00002 -0.00035 0.00017
Ca12 0.00010 0.00044 0.00021
Rb1 -0.00005 -0.00019 -0.00027
Rb2 0.00586 -0.00011 0.00013
Rb3 0.00010 0.00016 0.00000
Rb4 0.00004 -0.00018 0.00020
Rb5 -0.00014 -0.00006 -0.00018
Rb6 -0.00008 0.00016 -0.00017
Au1 -0.00010 -0.00082 0.00044
Au2 0.00002 -0.00060 0.00012
Au3 -0.00003 -0.00063 -0.00007
Au4 0.00010 -0.00085 -0.00042

F12 moved by 0.00035 0.00000 -0.01500; energy -126473.019688
F1 -0.00009 0.00088 -0.00099
F2 -0.00001 -0.00069 0.00080
F3 -0.00010 0.00039 -0.00344
F4 -0.00001 0.00287 -0.00355
F5 -0.00123 0.01047 -0.00305
F6 0.00017 -0.00258 -0.00340
F7 -0.00011 0.00086 -0.00105
F8 0.00019 -0.00416 -0.00159
F9 -0.00224 -0.01369 -0.00603
F10 0.00015 0.01215 -0.00402
F11 -0.00007 -0.00003 -0.00497
F12 0.00629 -0.01125 0.05538
F13 -0.00048 0.00060 -0.01117
F14 0.00005 0.00061 0.00231
F15 0.00024 -0.00127 0.00238
F16 -0.00031 -0.00028 -0.00654
F17 0.00004 -0.00064 -0.00090
F18 0.00000 -0.00094 -0.00294
F19 0.00001 -0.00009 -0.00152
F20 0.00009 0.00093 -0.00036
F21 -0.00017 -0.00036 -0.00041
F22 0.00000 -0.00010 -0.00052
F23 -0.00001 0.00017 0.00025
F24 0.00008 -0.00002 -0.00031
F25 0.00010 -0.00021 -0.00033
F26 0.00008 0.00003 -0.00011
F27 -0.00005 0.00020 0.00022
F28 0.00017 0.00042 0.00037
F29 0.00008 -0.00005 0.00019
F30 -0.00007 0.00008 -0.00028
F31 -0.00020 0.00025 -0.00026
F32 -0.00007 0.00097 -0.00044
F33 -0.00017 -0.00050 0.00048
F34 0.00006 0.00013 -0.00010
F35 -0.00004 0.00055 -0.00078
F36 0.00001 0.00014 0.00001
K1 0.00004 0.00413 -0.00050
K2 -0.00009 0.00075 0.00069
Ca1 -0.00338 0.00843 -0.02952
Ca2 0.00047 -0.00258 0.00321
Ca3 -0.00003 0.00220 0.01207
Ca4 0.00019 -0.00128 0.00693
Ca5 0.00003 0.00024 0.00151
Ca6 -0.00017 0.00201 0.00731
Ca7 0.00005 0.00022 0.00013
Ca8 0.00002 -0.00051 -0.00007
Ca9 0.00000 -0.00046 -0.00005
Ca10 -0.00018 0.00024 0.00012
Ca11 -0.00001 -0.00126 0.00183
Ca12 0.00010 0.00014 0.00048
Rb1 -0.00005 -0.00328 -0.00078
Rb2 0.00047 -0.00165 -0.00904
Rb3 0.00004 -0.00218 0.00231
Rb4 0.00004 -0.00065 0.00022
Rb5 -0.00014 -0.00018 -0.00032
Rb6 -0.00008 -0.00032 -0.00043
Au1 0.00012 -0.00057 0.00006
Au2 -0.00019 0.00179 0.00126
Au3 0.00001 -0.00008 -0.00043
Au4 0.00016 -0.00100 -0.00049

F12 moved by -0.00035 0.00000 0.01500; energy -126473.019707
F1 -0.00013 -0.00103 0.00100
F2 0.00004 0.00187 0.00076
F3 -0.00009 -0.00075 0.00385
F4 0.00001 -0.00274 0.00324
F5 0.00104 -0.01050 0.00332
F6 0.00017 0.00184 0.00386
F7 -0.00010 -0.00098 0.00112
F8 -0.00016 0.00458 0.00127
F9 0.00258 0.01404 0.00653
F10 -0.00051 -0.01139 0.00368
F11 -0.00006 0.00013 0.00509
F12 -0.00603 0.01145 -0.05302
F13 0.00059 -0.00030 0.01104
F14 0.00002 0.00126 -0.00114
F15 0.00008 0.00074 -0.00335
F16 0.00007 0.00008 0.00583
F17 0.00006 0.00106 0.00180
F18 0.00000 0.00077 0.00379
F19 -0.00005 0.00129 -0.00003
F20 0.00012 -0.00107 0.00034
F21 -0.00018 -0.00034 -0.00005
F22 0.00000 -0.00008 -0.00035
F23 -0.00001 0.00024 0.00006
F24 0.00007 -0.00032 -0.00017
F25 0.00010 0.00006 0.00026
F26 0.00009 -0.00020 -0.00015
F27 -0.00005 0.00016 0.00005
F28 0.00018 0.00043 -0.00012
F29 0.00008 -0.00016 0.00038
F30 -0.00007 0.00006 -0.00039
F31 -0.00019 0.00036 -0.00027
F32 -0.00001 0.00093 -0.00073
F33 -0.00021 -0.00007 0.00046
F34 0.00006 0.00002 -0.00004
F35 -0.00005 -0.00010 -0.00013
F36 0.00001 -0.00005 0.00029
K1 0.00007 -0.00311 -0.00074
K2 -0.00008 0.00026 0.00046
Ca1 0.00317 -0.00812 0.02860
Ca2 -0.00048 0.00188 -0.00448
Ca3 -0.00002 -0.00308 -0.01201
Ca4 0.00016 0.00179 -0.00667
Ca5 0.00002 -0.00101 -0.00184
Ca6 -0.00007 -0.00128 -0.00770
Ca7 0.00007 0.00007 0.00060
Ca8 0.00002 -0.00037 0.00001
Ca9 0.00000 -0.00034 -0.00020
Ca10 -0.00018 0.00030 -0.00035
Ca11 -0.00004 0.00046 -0.00149
Ca12 0.00011 0.00056 -0.00006
Rb1 -0.00004 0.00279 0.00034
Rb2 -0.00019 0.00148 0.00937
Rb3 0.00012 0.00240 -0.00196
Rb4 0.00005 0.00019 0.00022
Rb5 -0.00014 -0.00005 -0.00003
Rb6 -0.00008 0.00053 0.00010
Au1 -0.00034 -0.00135 0.00089
Au2 0.00026 -0.00313 -0.00112
Au3 -0.00009 -0.00124 0.00029
Au4 0.00006 -0.00089 -0.00045

F12 moved by 0.00000 -0.01500 0.00000; energy -126473.019480
F1 -0.00013 -0.00129 0.00090
F2 0.00001 0.00005 0.00020
F3 -0.00010 0.00253 0.00126
F4 0.00004 0.00139 0.00183
F5 0.00110 0.00153 0.01148
F6 0.00017 0.00179 -0.00130
F7 -0.00011 0.00002 0.00018
F8 0.00013 0.00070 -0.00511
F9 -0.00197 0.00450 -0.01528
F10 0.00040 -0.01150 0.01539
F11 -0.00008 0.00305 0.00024
F12 -0.01192 0.08313 -0.01179
F13 0.00007 0.00939 0.00197
F14 0.00044 -0.00413 0.00053
F15 -0.00027 -0.00546 -0.00133
F16 -0.00010 0.00418 0.00048
F17 0.00004 0.00094 0.00060
F18 0.00000 0.00223 0.00001
F19 0.00003 -0.00089 -0.00160
F20 0.00013 -0.00152 0.00063
F21 -0.00014 -0.00184 -0.00049
F22 -0.00002 -0.00181 -0.00079
F23 -0.00010 -0.00241 0.00028
F24 0.00008 -0.00182 -0.00022
F25 0.00010 -0.00122 -0.00012
F26 0.00008 -0.00205 0.00020
F27 -0.00005 -0.00159 0.00045
F28 0.00014 -0.00149 0.00009
F29 0.00007 -0.00194 0.00029
F30 -0.00012 -0.00199 -0.00035
F31 -0.00019 -0.00166 -0.00053
F32 -0.00027 -0.00151 0.00032
F33 0.00013 -0.00293 -0.00027
F34 0.00006 -0.00164 -0.00021
F35 -0.00005 -0.00140 -0.00050
F36 0.00002 -0.00137 0.00022
K1 -0.00003 0.00147 0.00212
K2 -0.00010 0.00232 0.00103
Ca1 0.01190 -0.05023 0.00632
Ca2 0.00009 -0.02211 -0.00341
Ca3 -0.00006 -0.01000 0.00096
Ca4 0.00018 -0.00351 -0.00122
Ca5 0.00002 0.00030 -0.00029
Ca6 -0.00010 -0.00470 -0.00012
Ca7 -0.00001 0.00424 0.00025
Ca8 0.00001 0.00334 0.00018
Ca9 0.00000 0.00303 -0.00004
Ca10 -0.00017 0.00324 0.00013
Ca11 -0.00001 0.00118 0.00037
Ca12 0.00012 0.00370 0.00036
Rb1 -0.00006 0.00170 -0.00263
Rb2 0.00050 -0.01059 0.00080
Rb3 0.00012 0.00075 -0.00321
Rb4 0.00004 0.00149 -0.00027
Rb5 -0.00013 0.00204 -0.00044
Rb6 -0.00010 0.00195 -0.00041
Au1 0.00045 0.00311 -0.00118
Au2 -0.00014 0.00107 0.00150
Au3 0.00010 0.00132 -0.00013
Au4 -0.00041 0.00291 0.00149

F12 moved by 0.00000 0.01500 0.00000; energy -126473.019486
F1 -0.00009 0.00115 -0.00087
F2 0.00002 0.00116 0.00134
F3 -0.00009 -0.00286 -0.00082
F4 -0.00004 -0.00132 -0.00212
F5 -0.00128 -0.00179 -0.01132
F6 0.00017 -0.00248 0.00178
F7 -0.00010 -0.00017 -0.00010
F8 -0.00009 -0.00033 0.00486
F9 0.00233 -0.00375 0.01576
F10 -0.00074 0.01213 -0.01536
F11 -0.00006 -0.00296 -0.00011
F12 0.01158 -0.08214 0.01147
F13 0.00002 -0.00903 -0.00235
F14 -0.00037 0.00605 0.00062
F15 0.00059 0.00488 0.00032
F16 -0.00013 -0.00438 -0.00111
F17 0.00006 -0.00049 0.00032
F18 0.00000 -0.00243 0.00088
F19 -0.00007 0.00209 0.00006
F20 0.00009 0.00137 -0.00066
F21 -0.00020 0.00113 0.00003
F22 0.00002 0.00162 -0.00009
F23 0.00007 0.00282 0.00003
F24 0.00007 0.00148 -0.00026
F25 0.00010 0.00108 0.00005
F26 0.00008 0.00188 -0.00046
F27 -0.00005 0.00195 -0.00018
F28 0.00021 0.00235 0.00016
F29 0.00009 0.00172 0.00029
F30 -0.00002 0.00213 -0.00032
F31 -0.00020 0.00227 0.00001
F32 0.00019 0.00340 -0.00148
F33 -0.00051 0.00237 0.00121
F34 0.00007 0.00178 0.00007
F35 -0.00004 0.00184 -0.00041
F36 0.00000 0.00145 0.00008
K1 0.00014 -0.00049 -0.00333
K2 -0.00007 -0.00131 0.00011
Ca1 -0.01146 0.04902 -0.00630
Ca2 -0.00017 0.02140 0.00347
Ca3 0.00000 0.00916 -0.00084
Ca4 0.00016 0.00410 0.00142
Ca5 0.00002 -0.00110 -0.00005
Ca6 -0.00015 0.00535 -0.00033
Ca7 0.00013 -0.00395 0.00050
Ca8 0.00004 -0.00422 -0.00025
Ca9 0.00000 -0.00384 -0.00022
Ca10 -0.00018 -0.00271 -0.00036
Ca11 -0.00004 -0.00196 -0.00004
Ca12 0.00008 -0.00300 0.00006
Rb1 -0.00003 -0.00216 0.00222
Rb2 -0.00023 0.01110 -0.00020
Rb3 0.00004 -0.00054 0.00351
Rb4 0.00005 -0.00195 0.00070
Rb5 -0.00016 -0.00227 0.00009
Rb6 -0.00006 -0.00174 0.00009
Au1 -0.00066 -0.00501 0.00212
Au2 0.00021 -0.00240 -0.00137
Au3 -0.00017 -0.00266 -0.00001
Au4 0.00063 -0.00482 -0.00245

F13 moved by -0.01500 0.00000 -0.00002; energy -126473.019551
F1 -0.00006 -0.00007 0.00001
F2 0.00001 0.00059 0.00078
F3 -0.00103 -0.00019 0.00025
F4 0.00000 0.00005 -0.00014
F5 -0.00012 -0.00004 0.00016
F6 0.00016 -0.00036 0.00024
F7 -0.00010 -0.00007 0.00004
F8 -0.00294 0.00093 -0.00002
F9 0.00002 0.00031 0.00018
F10 -0.00815 0.00081 -0.00004
F11 -0.00420 0.00009 0.00002
F12 -0.00366 0.00008 -0.00035
F13 0.07356 -0.00095 -0.00022
F14 0.00012 0.00087 0.00057
F15 0.00019 -0.00017 -0.00040
F16 -0.00009 -0.00009 -0.00033
F17 0.00004 0.00021 0.00046
F18 0.00035 -0.00006 0.00047
F19 0.00008 0.00062 -0.00075
F20 0.00011 -0.00008 0.00000
F21 -0.00017 -0.00035 -0.00023
F22 0.00000 -0.00009 -0.00044
F23 -0.00001 0.00021 0.00015
F24 0.00007 -0.00017 -0.00024
F25 0.00010 -0.00007 -0.00003
F26 0.00008 -0.00008 -0.00013
F27 -0.00005 0.00018 0.00013
F28 0.00017 0.00043 0.00012
F29 0.00008 -0.00011 0.00029
F30 -0.00007 0.00007 -0.00033
F31 -0.00020 0.00031 -0.00026
F32 -0.00004 0.00096 -0.00059
F33 -0.00019 -0.00028 0.00046
F34 0.00006 0.00007 -0.00007
F35 -0.00005 0.00022 -0.00045
F36 0.00001 0.00004 0.00015
K1 0.00006 0.00052 -0.00061
K2 -0.00008 0.00049 0.00058
Ca1 -0.00404 0.00013 -0.00030
Ca2 -0.00009 -0.00044 0.00013
Ca3 -0.04775 -0.00044 0.00047
Ca4 0.00018 0.00028 0.00009
Ca5 0.00002 -0.00038 -0.00017
Ca6 -0.00020 0.00034 -0.00022
Ca7 0.00006 0.00014 0.00037
Ca8 0.00002 -0.00044 -0.00004
Ca9 0.00000 -0.00041 -0.00013
Ca10 -0.00018 0.00027 -0.00012
Ca11 -0.00002 -0.00040 0.00015
Ca12 0.00010 0.00034 0.00021
Rb1 -0.00004 -0.00022 -0.00024
Rb2 -0.00094 -0.00016 0.00017
Rb3 -0.00074 0.00010 0.00019
Rb4 0.00005 -0.00023 0.00022
Rb5 -0.00014 -0.00012 -0.00017
Rb6 -0.00008 0.00011 -0.00016
Au1 -0.00012 -0.00097 0.00049
Au2 -0.00040 -0.00075 0.00000
Au3 -0.00004 -0.00067 -0.00007
Au4 0.00011 -0.00091 -0.00046

F13 moved by 0.01500 0.00000 0.00002; energy -126473.019552
F1 -0.00015 -0.00007 0.00001
F2 0.00001 0.00060 0.00077
F3 0.00084 -0.00026 0.00020
F4 0.00000 0.00004 -0.00012
F5 -0.00004 -0.00014 0.00013
F6 0.00018 -0.00035 0.00026
F7 -0.00010 -0.00005 0.00003
F8 0.00298 -0.00037 -0.00032
F9 0.00037 0.00029 0.00042
F10 0.00780 -0.00016 -0.00033
F11 0.00408 -0.00007 0.00012
F12 0.00380 0.00003 0.00092
F13 -0.07351 0.00019 -0.00320
F14 -0.00004 0.00099 0.00058
F15 0.00013 -0.00036 -0.00059
F16 -0.00014 -0.00011 -0.00029
F17 0.00005 0.00021 0.00045
F18 -0.00036 0.00001 0.00048
F19 -0.00011 0.00058 -0.00079
F20 0.00011 -0.00007 -0.00001
F21 -0.00017 -0.00035 -0.00023
F22 0.00000 -0.00009 -0.00044
F23 -0.00001 0.00020 0.00015
F24 0.00008 -0.00017 -0.00024
F25 0.00010 -0.00007 -0.00004
F26 0.00008 -0.00008 -0.00013
F27 -0.00005 0.00018 0.00013
F28 0.00017 0.00043 0.00013
F29 0.00008 -0.00011 0.00029
F30 -0.00007 0.00007 -0.00033
F31 -0.00020 0.00031 -0.00026
F32 -0.00004 0.00094 -0.00058
F33 -0.00019 -0.00028 0.00047
F34 0.00006 0.00007 -0.00007
F35 -0.00005 0.00023 -0.00046
F36 0.00001 0.00004 0.00015
K1 0.00006 0.00048 -0.00062
K2 -0.00009 0.00050 0.00057
Ca1 0.00392 0.00016 -0.00053
Ca2 0.00001 -0.00034 -0.00001
Ca3 0.04773 0.00082 0.00296
Ca4 0.00017 0.00025 0.00003
Ca5 0.00002 -0.00039 -0.00016
Ca6 -0.00004 0.00040 -0.00026
Ca7 0.00006 0.00014 0.00037
Ca8 0.00002 -0.00044 -0.00003
Ca9 0.00000 -0.00041 -0.00013
Ca10 -0.00018 0.00027 -0.00011
Ca11 -0.00002 -0.00041 0.00018
Ca12 0.00010 0.00035 0.00021
Rb1 -0.00005 -0.00023 -0.00021
Rb2 0.00123 -0.00003 0.00020
Rb3 0.00090 0.00008 0.00018
Rb4 0.00004 -0.00024 0.00021
Rb5 -0.00014 -0.00012 -0.00018
Rb6 -0.00008 0.00011 -0.00016
Au1 -0.00010 -0.00094 0.00047
Au2 0.00047 -0.00061 0.00015
Au3 -0.00004 -0.00067 -0.00007
Au4 0.00011 -0.00097 -0.00048

F13 moved by 0.00035 0.00000 -0.01500; energy -126473.019417
F1 -0.00010 0.00085 0.00053
F2 0.00004 0.00094 -0.00037
F3 -0.00007 0.00695 -0.00316
F4 -0.00002 -0.00017 -0.00397
F5 -0.00010 0.00163 -0.00352
F6 0.00025 0.00064 -0.00430
F7 -0.00010 -0.00201 -0.00066
F8 0.00015 -0.00317 0.00635
F9 0.00045 0.00066 -0.00798
F10 0.00038 -0.00871 0.00612
F11 0.00004 -0.00158 -0.02445
F12 -0.00031 0.00225 -0.01085
F13 -0.00023 0.02678 0.09156
F14 -0.00020 0.00377 0.00083
F15 -0.00068 -0.00423 -0.00138
F16 -0.00017 0.00017 -0.00677
F17 0.00002 0.00279 -0.00041
F18 0.00003 -0.00704 -0.00258
F19 -0.00001 -0.00004 -0.00077
F20 0.00010 -0.00013 -0.00081
F21 -0.00017 -0.00068 -0.00022
F22 -0.00001 -0.00037 -0.00077
F23 -0.00004 -0.00042 0.00010
F24 0.00007 -0.00047 -0.00038
F25 0.00010 0.00057 -0.00023
F26 0.00008 -0.00030 0.00009
F27 -0.00005 -0.00010 0.00009
F28 0.00017 0.00022 0.00005
F29 0.00008 -0.00035 0.00035
F30 -0.00007 -0.00025 -0.00025
F31 -0.00021 0.00004 -0.00014
F32 -0.00014 -0.00018 0.00012
F33 -0.00018 -0.00034 0.00073
F34 0.00006 -0.00019 -0.00021
F35 -0.00005 -0.00050 -0.00058
F36 0.00001 0.00003 0.00020
K1 -0.00009 0.00128 0.00216
K2 -0.00007 0.00102 0.00028
Ca1 0.00038 -0.00041 -0.01125
Ca2 -0.00003 -0.00257 0.01147
Ca3 -0.00014 -0.00985 -0.04669
Ca4 0.00016 0.00590 0.00884
Ca5 0.00004 -0.00257 0.00092
Ca6 -0.00012 -0.00658 0.01003
Ca7 0.00006 0.00060 0.00030
Ca8 0.00002 0.00021 0.00027
Ca9 0.00000 0.00004 -0.00036
Ca10 -0.00018 0.00031 0.00014
Ca11 -0.00002 0.00131 0.00093
Ca12 0.00011 0.00108 0.00034
Rb1 -0.00004 -0.00110 0.00159
Rb2 0.00027 -0.00403 -0.00375
Rb3 0.00011 -0.00226 -0.00482
Rb4 0.00004 -0.00042 -0.00044
Rb5 -0.00014 0.00040 -0.00029
Rb6 -0.00009 0.00030 0.00005
Au1 0.00019 0.00163 -0.00050
Au2 -0.00002 0.00125 -0.00062
Au3 -0.00004 -0.00049 0.00024
Au4 0.00030 -0.00212 -0.00131

F13 moved by -0.00035 0.00000 0.01500; energy -126473.019412
F1 -0.00011 -0.00098 -0.00052
F2 -0.00001 0.00024 0.00191
F3 -0.00012 -0.00731 0.00355
F4 0.00002 0.00028 0.00366
F5 -0.00007 -0.00177 0.00379
F6 0.00009 -0.00135 0.00475
F7 -0.00011 0.00188 0.00072
F8 -0.00011 0.00340 -0.00667
F9 -0.00006 -0.00003 0.00843
F10 -0.00071 0.00961 -0.00617
F11 -0.00018 0.00178 0.02513
F12 0.00042 -0.00207 0.01136
F13 0.00043 -0.02638 -0.09205
F14 0.00027 -0.00186 0.00035
F15 0.00097 0.00361 0.00040
F16 -0.00006 -0.00036 0.00611
F17 0.00007 -0.00236 0.00131
F18 -0.00003 0.00687 0.00341
F19 -0.00002 0.00121 -0.00079
F20 0.00011 -0.00001 0.00078
F21 -0.00017 -0.00004 -0.00024
F22 0.00000 0.00018 -0.00011
F23 0.00001 0.00081 0.00021
F24 0.00007 0.00012 -0.00009
F25 0.00010 -0.00071 0.00015
F26 0.00008 0.00013 -0.00035
F27 -0.00005 0.00045 0.00017
F28 0.00018 0.00063 0.00020
F29 0.00008 0.00013 0.00023
F30 -0.00006 0.00038 -0.00042
F31 -0.00018 0.00056 -0.00038
F32 0.00007 0.00207 -0.00127
F33 -0.00020 -0.00023 0.00021
F34 0.00006 0.00033 0.00008
F35 -0.00005 0.00094 -0.00034
F36 0.00001 0.00005 0.00010
K1 0.00020 -0.00025 -0.00336
K2 -0.00010 0.00000 0.00086
Ca1 -0.00048 -0.00025 0.00889
Ca2 -0.00005 0.00172 -0.01124
Ca3 0.00000 0.00976 0.04828
Ca4 0.00019 -0.00541 -0.00860
Ca5 0.00001 0.00178 -0.00123
Ca6 -0.00012 0.00730 -0.01043
Ca7 0.00006 -0.00030 0.00044
Ca8 0.00003 -0.00108 -0.00033
Ca9 0.00000 -0.00083 0.00011
Ca10 -0.00018 0.00024 -0.00036
Ca11 -0.00003 -0.00210 -0.00057
Ca12 0.00010 -0.00038 0.00009
Rb1 -0.00005 0.00062 -0.00202
Rb2 0.00002 0.00393 0.00392
Rb3 0.00005 0.00242 0.00516
Rb4 0.00005 -0.00005 0.00087
Rb5 -0.00015 -0.00063 -0.00006
Rb6 -0.00008 -0.00008 -0.00037
Au1 -0.00040 -0.00350 0.00144
Au2 0.00009 -0.00253 0.00080
Au3 -0.00004 -0.00083 -0.00038
Au4 -0.00008 0.00022 0.00036

F13 moved by 0.00000 -0.01500 0.00000; energy -126473.019752
F1 -0.00016 -0.00248 0.00155
F2 0.00002 0.00044 0.00074
F3 -0.00011 0.00437 0.00428
F4 0.00001 0.00127 -0.00102
F5 -0.00014 0.00322 0.00191
F6 0.00019 0.00130 0.00013
F7 -0.00011 -0.00031 -0.00072
F8 0.00088 -0.01113 -0.00175
F9 0.00045 0.00368 -0.00412
F10 0.00015 -0.00935 -0.00882
F11 -0.00015 0.00692 -0.00631
F12 -0.00022 0.00929 0.00083
F13 -0.00055 0.04667 0.02690
F14 0.00012 -0.00034 0.00129
F15 0.00004 -0.00174 -0.00207
F16 -0.00014 0.00295 -0.00129
F17 0.00004 0.00094 0.00156
F18 -0.00001 0.00056 -0.00233
F19 0.00003 -0.00158 -0.00203
F20 0.00011 -0.00079 -0.00015
F21 -0.00015 -0.00180 -0.00052
F22 -0.00002 -0.00155 -0.00057
F23 -0.00008 -0.00191 0.00026
F24 0.00008 -0.00158 -0.00032
F25 0.00010 -0.00133 0.00018
F26 0.00009 -0.00195 0.00007
F27 -0.00005 -0.00129 0.00041
F28 0.00014 -0.00119 0.00015
F29 0.00007 -0.00182 0.00030
F30 -0.00011 -0.00170 -0.00036
F31 -0.00021 -0.00151 -0.00044
F32 -0.00016 -0.00076 -0.00024
F33 0.00007 -0.00248 0.00013
F34 0.00006 -0.00144 -0.00017
F35 -0.00005 -0.00134 -0.00076
F36 0.00001 -0.00138 0.00028
K1 0.00000 -0.00003 0.00047
K2 -0.00009 0.00250 0.00077
Ca1 0.00024 -0.01916 0.00297
Ca2 -0.00003 -0.00652 0.00124
Ca3 -0.00041 -0.02730 -0.00840
Ca4 0.00018 -0.00202 0.00377
Ca5 0.00001 0.00059 -0.00184
Ca6 -0.00009 -0.00615 -0.00185
Ca7 0.00000 0.00364 0.00019
Ca8 0.00001 0.00275 0.00010
Ca9 0.00000 0.00279 -0.00003
Ca10 -0.00017 0.00311 -0.00012
Ca11 0.00000 0.00127 0.00176
Ca12 0.00012 0.00344 0.00048
Rb1 -0.00005 -0.00047 -0.00104
Rb2 0.00014 -0.00421 -0.00385
Rb3 0.00018 0.00434 -0.00380
Rb4 0.00004 0.00187 0.00012
Rb5 -0.00013 0.00167 -0.00030
Rb6 -0.00010 0.00147 -0.00035
Au1 0.00001 0.00100 -0.00013
Au2 -0.00029 0.00484 0.00254
Au3 0.00007 0.00085 -0.00012
Au4 -0.00008 0.00084 0.00028

F13 moved by 0.00000 0.01500 0.00000; energy -126473.019760
F1 -0.00006 0.00232 -0.00151
F2 0.00001 0.00076 0.00081
F3 -0.00008 -0.00465 -0.00384
F4 -0.00001 -0.00119 0.00072
F5 -0.00002 -0.00341 -0.00165
F6 0.00015 -0.00199 0.00033
F7 -0.00010 0.00015 0.00079
F8 -0.00087 0.01171 0.00148
F9 -0.00006 -0.00305 0.00462
F10 -0.00047 0.01004 0.00840
F11 0.00002 -0.00685 0.00629
F12 0.00035 -0.00914 -0.00007
F13 0.00066 -0.04586 -0.02621
F14 -0.00005 0.00224 -0.00013
F15 0.00028 0.00118 0.00106
F16 -0.00009 -0.00314 0.00061
F17 0.00006 -0.00048 -0.00064
F18 0.00001 -0.00081 0.00319
F19 -0.00006 0.00278 0.00049
F20 0.00010 0.00063 0.00013
F21 -0.00020 0.00109 0.00006
F22 0.00001 0.00137 -0.00031
F23 0.00006 0.00231 0.00006
F24 0.00007 0.00123 -0.00016
F25 0.00010 0.00119 -0.00024
F26 0.00008 0.00178 -0.00033
F27 -0.00005 0.00165 -0.00014
F28 0.00021 0.00204 0.00009
F29 0.00009 0.00160 0.00028
F30 -0.00002 0.00184 -0.00031
F31 -0.00018 0.00211 -0.00008
F32 0.00009 0.00265 -0.00092
F33 -0.00045 0.00191 0.00081
F34 0.00007 0.00158 0.00003
F35 -0.00005 0.00178 -0.00015
F36 0.00000 0.00146 0.00001
K1 0.00011 0.00102 -0.00167
K2 -0.00008 -0.00149 0.00038
Ca1 -0.00035 0.01910 -0.00425
Ca2 -0.00005 0.00571 -0.00105
Ca3 0.00035 0.02617 0.00846
Ca4 0.00016 0.00262 -0.00353
Ca5 0.00003 -0.00139 0.00149
Ca6 -0.00016 0.00675 0.00145
Ca7 0.00012 -0.00334 0.00055
Ca8 0.00003 -0.00362 -0.00017
Ca9 0.00000 -0.00359 -0.00023
Ca10 -0.00018 -0.00256 -0.00011
Ca11 -0.00005 -0.00204 -0.00143
Ca12 0.00008 -0.00274 -0.00006
Rb1 -0.00004 0.00001 0.00062
Rb2 0.00015 0.00423 0.00403
Rb3 -0.00002 -0.00422 0.00411
Rb4 0.00005 -0.00233 0.00031
Rb5 -0.00015 -0.00190 -0.00005
Rb6 -0.00006 -0.00124 0.00003
Au1 -0.00023 -0.00289 0.00108
Au2 0.00036 -0.00619 -0.00242
Au3 -0.00014 -0.00218 -0.00002
Au4 0.00030 -0.00273 -0.00123

F14 moved by -0.01500 0.00000 -0.00002; energy -126473.019837
F1 -0.00011 0.00004 0.00001
F2 0.00002 0.00071 0.00075
F3 -0.00009 -0.00013 0.00022
F4 -0.00027 0.00002 0.00018
F5 -0.00023 0.00020 0.00044
F6 0.00017 -0.00025 0.00028
F7 -0.00003 -0.00027 0.00023
F8 -0.00001 -0.00059 -0.00067
F9 0.00019 0.00051 0.00030
F10 -0.00018 0.00059 -0.00021
F11 -0.00007 0.00001 0.00006
F12 -0.00028 0.00046 0.00034
F13 0.00013 0.00026 -0.00035
F14 0.03535 -0.02568 -0.00927
F15 0.00018 -0.00009 -0.00053
F16 -0.00012 -0.00004 -0.00015
F17 0.00005 0.00035 0.00046
F18 -0.00001 -0.00038 0.00063
F19 0.00001 0.00062 -0.00048
F20 0.00000 -0.00051 0.00029
F21 -0.00018 -0.00030 -0.00007
F22 0.00000 0.00001 -0.00042
F23 -0.00001 0.00037 0.00012
F24 0.00007 -0.00018 -0.00023
F25 0.00010 0.00006 -0.00002
F26 0.00008 0.00009 -0.00013
F27 -0.00005 0.00030 0.00003
F28 0.00023 0.00056 -0.00014
F29 0.00008 -0.00001 0.00036
F30 -0.00006 0.00029 -0.00036
F31 -0.00019 0.00049 -0.00018
F32 -0.00002 0.00109 -0.00062
F33 0.01163 0.00096 0.00174
F34 0.00006 0.00014 -0.00007
F35 -0.00005 0.00007 -0.00034
F36 0.00001 0.00015 0.00017
K1 0.00006 0.00035 -0.00063
K2 -0.00003 0.00055 0.00024
Ca1 -0.00007 -0.00032 -0.00025
Ca2 -0.00006 -0.00082 -0.00028
Ca3 -0.00001 -0.00031 0.00026
Ca4 0.00016 0.00049 -0.00031
Ca5 0.00002 -0.00059 -0.00017
Ca6 -0.00012 0.00019 -0.00031
Ca7 0.00012 -0.00036 0.00060
Ca8 0.00003 -0.00062 0.00004
Ca9 0.00000 -0.00074 -0.00027
Ca10 -0.00018 0.00007 -0.00016
Ca11 -0.00001 -0.00010 -0.00032
Ca12 0.00010 0.00034 0.00006
Rb1 -0.00822 -0.00009 -0.00380
Rb2 -0.00967 0.00097 0.00012
Rb3 0.00008 -0.00001 0.00020
Rb4 0.00004 -0.00037 0.00021
Rb5 -0.00014 -0.00028 -0.00013
Rb6 -0.00004 0.00036 0.00006
Au1 -0.00013 -0.00114 0.00056
Au2 0.00016 -0.00012 0.00055
Au3 -0.00005 -0.00083 -0.00003
Au4 -0.02862 0.02348 0.01123

F14 moved by 0.01500 0.00000 0.00002; energy -126473.019836
F1 -0.00011 -0.00020 0.00001
F2 0.00001 0.00048 0.00080
F3 -0.00010 -0.00022 0.00021
F4 0.00027 0.00006 -0.00050
F5 0.00007 -0.00038 -0.00019
F6 0.00017 -0.00046 0.00018
F7 -0.00017 0.00015 -0.00020
F8 0.00004 0.00106 0.00040
F9 0.00020 0.00009 0.00022
F10 -0.00017 0.00025 -0.00003
F11 -0.00007 0.00010 0.00007
F12 0.00041 -0.00035 0.00032
F13 -0.00003 0.00009 0.00011
F14 -0.03575 0.02888 0.01108
F15 0.00013 -0.00049 -0.00046
F16 -0.00011 -0.00015 -0.00052
F17 0.00005 0.00009 0.00045
F18 0.00001 0.00022 0.00022
F19 -0.00004 0.00056 -0.00110
F20 0.00021 0.00040 -0.00031
F21 -0.00017 -0.00041 -0.00040
F22 0.00000 -0.00020 -0.00046
F23 -0.00002 0.00002 0.00019
F24 0.00008 -0.00017 -0.00024
F25 0.00010 -0.00021 -0.00004
F26 0.00008 -0.00027 -0.00013
F27 -0.00005 0.00005 0.00024
F28 0.00011 0.00027 0.00040
F29 0.00008 -0.00022 0.00021
F30 -0.00007 -0.00017 -0.00031
F31 -0.00020 0.00010 -0.00035
F32 -0.00005 0.00079 -0.00054
F33 -0.01196 -0.00128 -0.00071
F34 0.00006 0.00000 -0.00006
F35 -0.00005 0.00038 -0.00058
F36 0.00001 -0.00008 0.00012
K1 0.00005 0.00067 -0.00059
K2 -0.00014 0.00047 0.00093
Ca1 -0.00003 0.00066 -0.00050
Ca2 -0.00002 0.00003 0.00049
Ca3 -0.00004 -0.00059 -0.00020
Ca4 0.00019 0.00006 0.00057
Ca5 0.00002 -0.00018 -0.00016
Ca6 -0.00012 0.00049 -0.00012
Ca7 -0.00001 0.00070 0.00013
Ca8 0.00002 -0.00023 -0.00011
Ca9 0.00000 -0.00005 0.00002
Ca10 -0.00018 0.00050 -0.00007
Ca11 -0.00004 -0.00072 0.00070
Ca12 0.00010 0.00037 0.00037
Rb1 0.00812 -0.00044 0.00283
Rb2 0.00995 -0.00179 0.00045
Rb3 0.00008 0.00024 0.00012
Rb4 0.00004 -0.00008 0.00022
Rb5 -0.00014 0.00006 -0.00022
Rb6 -0.00012 -0.00016 -0.00040
Au1 -0.00008 -0.00074 0.00039
Au2 -0.00008 -0.00125 -0.00043
Au3 -0.00002 -0.00048 -0.00011
Au4 0.02928 -0.02630 -0.01256

F14 moved by 0.00035 0.00000 -0.01500; energy -126473.019493
F1 -0.00011 -0.00039 -0.00009
F2 0.00000 0.00013 0.00087
F3 -0.00010 -0.00012 -0.00032
F4 -0.00006 -0.00313 -0.00443
F5 -0.00020 -0.00451 0.00136
F6 0.00017 -0.00111 -0.00013
F7 -0.00009 0.00090 -0.00414
F8 -0.00009 0.00419 0.00017
F9 0.00021 -0.00111 0.00105
F10 -0.00016 0.00024 0.00020
F11 -0.00006 0.00014 -0.00114
F12 0.00004 0.00002 0.00207
F13 0.00004 0.00089 0.00011
F14 -0.01074 0.08035 0.08059
F15 0.00008 -0.00092 -0.00022
F16 -0.00012 -0.00148 -0.00155
F17 0.00005 -0.00034 0.00031
F18 -0.00006 0.00157 -0.00322
F19 0.00008 -0.00126 -0.00428
F20 0.00000 0.00573 -0.00372
F21 -0.00012 -0.00063 -0.00139
F22 -0.00001 -0.00034 -0.00052
F23 -0.00003 -0.00031 0.00034
F24 0.00008 0.00045 -0.00052
F25 0.00010 -0.00050 -0.00011
F26 0.00008 -0.00077 -0.00015
F27 -0.00005 -0.00016 0.00083
F28 0.00008 -0.00029 0.00218
F29 0.00008 -0.00037 -0.00020
F30 -0.00009 -0.00083 -0.00019
F31 -0.00009 -0.00100 -0.00089
F32 -0.00008 0.00044 -0.00043
F33 -0.00013 -0.00260 0.00984
F34 0.00006 0.00009 -0.00007
F35 -0.00003 0.00156 -0.00208
F36 0.00001 -0.00033 -0.00002
K1 0.00005 0.00123 -0.00065
K2 -0.00019 0.00132 0.00264
Ca1 -0.00003 0.00061 -0.00192
Ca2 -0.00002 0.00435 0.00003
Ca3 -0.00005 -0.00247 0.00165
Ca4 0.00018 0.00152 0.00695
Ca5 0.00002 0.00034 -0.00001
Ca6 -0.00014 0.00141 0.00113
Ca7 -0.00019 0.00283 -0.00146
Ca8 0.00002 -0.00024 -0.00057
Ca9 0.00000 0.00095 0.00066
Ca10 -0.00018 0.00086 0.00021
Ca11 0.00007 -0.00268 0.00796
Ca12 0.00009 -0.00029 0.00164
Rb1 -0.00233 -0.00172 -0.01253
Rb2 -0.00032 0.00629 -0.00826
Rb3 0.00008 0.00029 0.00020
Rb4 0.00004 0.00024 0.00026
Rb5 -0.00014 0.00049 -0.00040
Rb6 -0.00006 -0.00272 -0.00204
Au1 -0.00002 -0.00031 0.00019
Au2 0.00016 -0.00162 -0.00142
Au3 0.00001 -0.00008 -0.00024
Au4 0.01398 -0.08480 -0.06424

F14 moved by -0.00035 0.00000 0.01500; energy -126473.019511
F1 -0.00010 0.00024 0.00010
F2 0.00003 0.00106 0.00068
F3 -0.00009 -0.00022 0.00074
F4 0.00006 0.00317 0.00409
F5 0.00003 0.00429 -0.00105
F6 0.00017 0.00040 0.00059
F7 -0.00011 -0.00104 0.00415
F8 0.00012 -0.00377 -0.00048
F9 0.00018 0.00171 -0.00051
F10 -0.00018 0.00061 -0.00045
F11 -0.00007 -0.00003 0.00126
F12 0.00009 0.00014 -0.00138
F13 0.00006 -0.00052 -0.00038
F14 0.01145 -0.08167 -0.07916
F15 0.00024 0.00036 -0.00077
F16 -0.00011 0.00127 0.00089
F17 0.00005 0.00078 0.00060
F18 0.00006 -0.00173 0.00404
F19 -0.00011 0.00241 0.00268
F20 0.00021 -0.00581 0.00362
F21 -0.00022 -0.00008 0.00091
F22 0.00000 0.00016 -0.00035
F23 0.00001 0.00071 -0.00002
F24 0.00007 -0.00079 0.00005
F25 0.00010 0.00036 0.00004
F26 0.00008 0.00061 -0.00011
F27 -0.00004 0.00052 -0.00056
F28 0.00027 0.00112 -0.00191
F29 0.00009 0.00016 0.00078
F30 -0.00005 0.00097 -0.00048
F31 -0.00030 0.00160 0.00037
F32 0.00001 0.00145 -0.00073
F33 -0.00031 0.00241 -0.00905
F34 0.00006 0.00006 -0.00006
F35 -0.00007 -0.00111 0.00115
F36 0.00001 0.00041 0.00031
K1 0.00006 -0.00022 -0.00057
K2 0.00002 -0.00029 -0.00148
Ca1 -0.00008 -0.00033 0.00116
Ca2 -0.00006 -0.00511 0.00014
Ca3 0.00000 0.00156 -0.00154
Ca4 0.00017 -0.00094 -0.00665
Ca5 0.00002 -0.00113 -0.00033
Ca6 -0.00011 -0.00073 -0.00155
Ca7 0.00030 -0.00253 0.00220
Ca8 0.00003 -0.00064 0.00051
Ca9 0.00000 -0.00175 -0.00091
Ca10 -0.00018 -0.00032 -0.00043
Ca11 -0.00012 0.00188 -0.00751
Ca12 0.00011 0.00098 -0.00120
Rb1 0.00213 0.00122 0.01126
Rb2 0.00059 -0.00663 0.00849
Rb3 0.00008 -0.00007 0.00012
Rb4 0.00005 -0.00071 0.00017
Rb5 -0.00015 -0.00072 0.00005
Rb6 -0.00010 0.00290 0.00170
Au1 -0.00020 -0.00158 0.00077
Au2 -0.00009 0.00030 0.00163
Au3 -0.00008 -0.00125 0.00009
Au4 -0.01422 0.08589 0.06413

F14 moved by 0.00000 -0.01500 0.00000; energy -126473.018654
F1 -0.00012 -0.00151 0.00007
F2 -0.00002 -0.00081 0.00104
F3 -0.00010 -0.00075 0.00029
F4 0.00001 0.00094 -0.00333
F5 -0.00016 -0.00283 -0.00430
F6 0.00016 -0.00152 -0.00037
F7 -0.00010 0.00286 -0.00212
F8 -0.00050 0.00952 0.00675
F9 0.00020 -0.00214 -0.00044
F10 -0.00012 -0.00171 0.00093
F11 -0.00006 0.00061 0.00037
F12 0.00021 -0.00504 0.00000
F13 -0.00002 -0.00111 0.00269
F14 -0.02628 0.19033 0.07696
F15 -0.00015 -0.00276 -0.00012
F16 -0.00014 -0.00052 -0.00249
F17 0.00005 -0.00133 0.00038
F18 -0.00009 0.00309 -0.00122
F19 0.00003 0.00105 -0.00337
F20 0.00001 0.00460 0.00006
F21 -0.00010 -0.00103 -0.00160
F22 -0.00002 -0.00147 -0.00059
F23 -0.00009 -0.00203 0.00051
F24 0.00008 -0.00055 0.00000
F25 0.00010 -0.00170 -0.00015
F26 0.00009 -0.00210 -0.00009
F27 -0.00006 -0.00153 0.00125
F28 0.00000 -0.00229 0.00234
F29 0.00007 -0.00141 -0.00034
F30 -0.00013 -0.00238 -0.00036
F31 0.00006 -0.00238 -0.00159
F32 -0.00019 -0.00085 -0.00008
F33 0.00087 0.00324 -0.00692
F34 0.00006 -0.00095 0.00006
F35 -0.00004 0.00173 -0.00127
F36 0.00001 -0.00131 -0.00005
K1 0.00004 0.00240 -0.00033
K2 -0.00028 0.00047 0.00435
Ca1 -0.00003 0.00625 -0.00171
Ca2 -0.00002 0.00398 0.00505
Ca3 -0.00005 -0.00185 -0.00311
Ca4 0.00019 -0.00274 0.00430
Ca5 0.00002 0.00209 -0.00017
Ca6 -0.00014 0.00203 0.00073
Ca7 -0.00023 0.00643 -0.00127
Ca8 0.00001 0.00235 -0.00090
Ca9 0.00001 0.00318 0.00122
Ca10 -0.00017 0.00296 0.00028
Ca11 0.00002 -0.00444 0.00360
Ca12 0.00010 0.00099 0.00126
Rb1 -0.00010 -0.00741 0.00365
Rb2 0.00201 -0.01336 0.00086
Rb3 0.00011 0.00167 -0.00033
Rb4 0.00004 0.00151 0.00024
Rb5 -0.00013 0.00190 -0.00056
Rb6 -0.00007 -0.00093 -0.00305
Au1 0.00020 0.00142 -0.00054
Au2 0.00069 -0.00830 -0.00305
Au3 0.00012 0.00151 -0.00054
Au4 0.02399 -0.17608 -0.07303

F14 moved by 0.00000 0.01500 0.00000; energy -126473.018626
F1 -0.00009 0.00136 -0.00005
F2 0.00005 0.00200 0.00051
F3 -0.00009 0.00041 0.00014
F4 -0.00001 -0.00079 0.00306
F5 -0.00001 0.00268 0.00450
F6 0.00018 0.00082 0.00083
F7 -0.00010 -0.00300 0.00222
F8 0.00053 -0.00910 -0.00700
F9 0.00019 0.00275 0.00094
F10 -0.00022 0.00255 -0.00117
F11 -0.00007 -0.00049 -0.00022
F12 -0.00007 0.00514 0.00065
F13 0.00011 0.00147 -0.00293
F14 0.02855 -0.19980 -0.08400
F15 0.00046 0.00218 -0.00088
F16 -0.00009 0.00035 0.00182
F17 0.00005 0.00177 0.00053
F18 0.00009 -0.00325 0.00211
F19 -0.00006 0.00014 0.00187
F20 0.00021 -0.00480 -0.00002
F21 -0.00025 0.00031 0.00116
F22 0.00002 0.00128 -0.00029
F23 0.00006 0.00243 -0.00020
F24 0.00007 0.00018 -0.00047
F25 0.00010 0.00155 0.00008
F26 0.00008 0.00194 -0.00017
F27 -0.00004 0.00188 -0.00100
F28 0.00035 0.00313 -0.00214
F29 0.00009 0.00118 0.00093
F30 -0.00001 0.00253 -0.00032
F31 -0.00045 0.00302 0.00108
F32 0.00011 0.00275 -0.00108
F33 -0.00139 -0.00348 0.00829
F34 0.00007 0.00108 -0.00019
F35 -0.00005 -0.00132 0.00038
F36 0.00000 0.00140 0.00035
K1 0.00007 -0.00139 -0.00088
K2 0.00011 0.00056 -0.00324
Ca1 -0.00008 -0.00592 0.00097
Ca2 -0.00005 -0.00481 -0.00480
Ca3 0.00000 0.00095 0.00314
Ca4 0.00016 0.00323 -0.00412
Ca5 0.00003 -0.00288 -0.00017
Ca6 -0.00010 -0.00138 -0.00116
Ca7 0.00036 -0.00617 0.00207
Ca8 0.00003 -0.00321 0.00084
Ca9 0.00000 -0.00400 -0.00149
Ca10 -0.00018 -0.00241 -0.00052
Ca11 -0.00007 0.00369 -0.00334
Ca12 0.00010 -0.00026 -0.00087
Rb1 0.00003 0.00685 -0.00404
Rb2 -0.00162 0.01241 -0.00013
Rb3 0.00006 -0.00145 0.00064
Rb4 0.00005 -0.00197 0.00019
Rb5 -0.00016 -0.00213 0.00022
Rb6 -0.00010 0.00121 0.00273
Au1 -0.00041 -0.00331 0.00149
Au2 -0.00061 0.00695 0.00310
Au3 -0.00020 -0.00283 0.00040
Au4 -0.02594 0.18600 0.07947

F15 moved by -0.01500 0.00000 -0.00002; energy -126473.019863
F1 -0.00009 0.00031 0.00026
F2 -0.00002 0.00170 0.00021
F3 -0.00009 0.00009 0.00039
F4 0.00000 -0.00016 -0.00003
F5 -0.00008 -0.00055 0.00018
F6 -0.00011 -0.00039 0.00071
F7 -0.00010 -0.00030 0.00006
F8 0.00003 -0.00007 -0.00027
F9 -0.00181 -0.00285 0.00244
F10 0.00035 0.00369 0.00413
F11 -0.00007 0.00010 0.00005
F12 0.00007 -0.00036 0.00042
F13 0.00008 0.00006 -0.00095
F14 0.00006 0.00065 0.00050
F15 0.03172 0.02581 -0.02682
F16 -0.00012 -0.00018 0.00003
F17 0.00010 0.00079 0.00066
F18 0.00000 -0.00020 0.00048
F19 -0.00001 0.00039 -0.00083
F20 0.00011 -0.00032 0.00000
F21 -0.00017 -0.00056 -0.00025
F22 -0.00002 -0.00035 -0.00063
F23 -0.00001 -0.00027 0.00010
F24 0.00007 -0.00041 -0.00025
F25 0.00010 0.00018 -0.00006
F26 0.00010 -0.00034 0.00000
F27 -0.00005 -0.00008 0.00014
F28 0.00017 0.00016 0.00009
F29 0.00008 -0.00032 0.00032
F30 -0.00007 -0.00024 -0.00032
F31 -0.00020 0.00004 -0.00027
F32 0.01179 -0.00029 -0.00013
F33 -0.00015 -0.00060 0.00041
F34 0.00006 -0.00015 -0.00012
F35 -0.00005 -0.00006 -0.00046
F36 0.00001 -0.00004 0.00020
K1 -0.01301 -0.00040 0.00766
K2 -0.00009 0.00076 0.00059
Ca1 0.00038 -0.00010 0.00030
Ca2 -0.00005 0.00008 -0.00047
Ca3 -0.00003 -0.00053 0.00028
Ca4 0.00017 0.00056 -0.00008
Ca5 0.00005 -0.00121 -0.00020
Ca6 -0.00013 -0.00010 -0.00079
Ca7 0.00005 0.00071 0.00036
Ca8 0.00002 0.00010 0.00009
Ca9 0.00000 0.00004 -0.00022
Ca10 -0.00018 0.00042 -0.00001
Ca11 -0.00002 0.00001 0.00017
Ca12 0.00011 0.00082 0.00023
Rb1 -0.00005 0.00007 -0.00026
Rb2 0.00014 0.00031 0.00033
Rb3 0.00010 -0.00051 0.00037
Rb4 0.00009 -0.00027 -0.00015
Rb5 -0.00009 0.00025 -0.00015
Rb6 -0.00008 0.00038 -0.00015
Au1 -0.02925 -0.02409 0.01176
Au2 0.00001 -0.00036 0.00016
Au3 0.00005 -0.00122 0.00003
Au4 0.00006 -0.00060 -0.00032

F15 moved by 0.01500 0.00000 0.00002; energy -126473.019865
F1 -0.00012 -0.00047 -0.00025
F2 0.00005 -0.00057 0.00137
F3 -0.00010 -0.00045 0.00003
F4 0.00000 0.00026 -0.00026
F5 -0.00008 0.00040 0.00008
F6 0.00046 -0.00030 -0.00027
F7 -0.00010 0.00017 0.00001
F8 0.00000 0.00048 -0.00002
F9 0.00218 0.00355 -0.00196
F10 -0.00060 -0.00287 -0.00437
F11 -0.00007 0.00001 0.00008
F12 0.00006 0.00051 0.00025
F13 0.00002 0.00030 0.00070
F14 0.00001 0.00126 0.00066
F15 -0.03203 -0.02715 0.02714
F16 -0.00011 0.00000 -0.00070
F17 0.00000 -0.00038 0.00023
F18 0.00000 0.00002 0.00039
F19 -0.00002 0.00081 -0.00071
F20 0.00010 0.00018 -0.00003
F21 -0.00018 -0.00014 -0.00022
F22 0.00002 0.00018 -0.00023
F23 -0.00001 0.00070 0.00021
F24 0.00007 0.00007 -0.00022
F25 0.00010 -0.00034 -0.00001
F26 0.00006 0.00018 -0.00027
F27 -0.00005 0.00044 0.00012
F28 0.00018 0.00070 0.00016
F29 0.00008 0.00011 0.00026
F30 -0.00006 0.00039 -0.00035
F31 -0.00019 0.00058 -0.00026
F32 -0.01180 0.00195 -0.00088
F33 -0.00023 0.00004 0.00053
F34 0.00006 0.00029 -0.00001
F35 -0.00005 0.00051 -0.00045
F36 0.00000 0.00013 0.00009
K1 0.01327 0.00144 -0.00969
K2 -0.00009 0.00024 0.00056
Ca1 -0.00038 0.00045 -0.00106
Ca2 -0.00003 -0.00092 0.00066
Ca3 -0.00003 -0.00035 -0.00021
Ca4 0.00018 -0.00003 0.00030
Ca5 0.00000 0.00046 -0.00013
Ca6 -0.00011 0.00077 0.00039
Ca7 0.00007 -0.00044 0.00038
Ca8 0.00003 -0.00099 -0.00016
Ca9 0.00000 -0.00086 -0.00003
Ca10 -0.00018 0.00012 -0.00022
Ca11 -0.00003 -0.00081 0.00017
Ca12 0.00010 -0.00013 0.00018
Rb1 -0.00004 -0.00054 -0.00017
Rb2 0.00015 -0.00055 0.00002
Rb3 0.00007 0.00075 -0.00005
Rb4 0.00000 -0.00019 0.00059
Rb5 -0.00020 -0.00050 -0.00019
Rb6 -0.00008 -0.00017 -0.00017
Au1 0.02941 0.02307 -0.01130
Au2 0.00006 -0.00097 -0.00002
Au3 -0.00012 -0.00007 -0.00018
Au4 0.00015 -0.00130 -0.00063

F15 moved by 0.00035 0.00000 -0.01500; energy -126473.019390
F1 -0.00009 -0.00029 -0.00256
F2 -0.00031 -0.00751 0.00051
F3 -0.00010 -0.00055 -0.00254
F4 0.00001 0.00091 -0.00045
F5 -0.00007 0.00148 0.00097
F6 0.00051 0.00232 -0.00399
F7 -0.00010 0.00052 -0.00013
F8 0.00002 0.00006 -0.00015
F9 0.00199 0.00786 0.00204
F10 0.00459 -0.00924 -0.01242
F11 -0.00007 0.00044 -0.00134
F12 0.00003 -0.00076 0.00320
F13 0.00015 -0.00139 -0.00101
F14 0.00000 0.00133 0.00086
F15 -0.02767 -0.07540 0.09504
F16 -0.00011 0.00143 -0.00130
F17 -0.00003 -0.00113 -0.00235
F18 0.00000 0.00007 -0.00023
F19 -0.00002 0.00085 -0.00080
F20 0.00010 0.00040 -0.00003
F21 -0.00018 -0.00004 -0.00031
F22 -0.00001 -0.00014 -0.00038
F23 0.00001 0.00033 0.00101
F24 0.00007 0.00011 -0.00023
F25 0.00011 -0.00136 -0.00089
F26 0.00008 0.00066 -0.00057
F27 -0.00005 0.00053 0.00039
F28 0.00018 0.00086 0.00029
F29 0.00008 0.00016 0.00000
F30 -0.00005 0.00082 -0.00032
F31 -0.00019 0.00081 -0.00030
F32 0.00087 0.00838 0.00887
F33 -0.00025 0.00022 0.00056
F34 0.00007 0.00021 0.00000
F35 -0.00005 0.00069 -0.00050
F36 0.00000 0.00020 -0.00052
K1 0.00970 0.00187 -0.02013
K2 -0.00009 0.00010 0.00061
Ca1 -0.00092 0.00300 -0.01289
Ca2 -0.00002 -0.00531 -0.00056
Ca3 -0.00002 0.00068 0.00237
Ca4 0.00018 -0.00105 0.00134
Ca5 0.00003 0.00254 0.00404
Ca6 -0.00012 -0.00106 0.00560
Ca7 0.00007 -0.00093 0.00019
Ca8 0.00003 -0.00078 -0.00044
Ca9 0.00000 -0.00135 0.00040
Ca10 -0.00018 0.00067 0.00052
Ca11 -0.00002 -0.00117 0.00035
Ca12 0.00010 -0.00030 0.00034
Rb1 -0.00005 -0.00095 -0.00034
Rb2 0.00015 -0.00009 -0.00052
Rb3 0.00010 0.00033 0.00325
Rb4 0.00008 -0.00064 0.00210
Rb5 -0.00014 -0.00134 -0.00094
Rb6 -0.00008 -0.00033 -0.00025
Au1 0.01104 0.07107 -0.06233
Au2 0.00005 -0.00086 0.00013
Au3 0.00034 0.00351 -0.00262
Au4 0.00018 -0.00148 -0.00070

F15 moved by -0.00035 0.00000 0.01500; energy -126473.019378
F1 -0.00012 0.00014 0.00255
F2 0.00033 0.00856 0.00101
F3 -0.00009 0.00020 0.00294
F4 0.00000 -0.00081 0.00016
F5 -0.00009 -0.00164 -0.00070
F6 -0.00017 -0.00297 0.00442
F7 -0.00010 -0.00065 0.00019
F8 0.00001 0.00034 -0.00016
F9 -0.00156 -0.00719 -0.00145
F10 -0.00513 0.01037 0.01257
F11 -0.00006 -0.00033 0.00147
F12 0.00010 0.00087 -0.00252
F13 -0.00005 0.00174 0.00072
F14 0.00007 0.00056 0.00030
F15 0.02800 0.07702 -0.09545
F16 -0.00012 -0.00160 0.00065
F17 0.00013 0.00156 0.00322
F18 0.00000 -0.00024 0.00110
F19 -0.00001 0.00035 -0.00075
F20 0.00011 -0.00054 0.00001
F21 -0.00017 -0.00067 -0.00016
F22 0.00000 -0.00003 -0.00049
F23 -0.00003 0.00009 -0.00070
F24 0.00007 -0.00046 -0.00024
F25 0.00009 0.00120 0.00081
F26 0.00009 -0.00082 0.00031
F27 -0.00004 -0.00017 -0.00013
F28 0.00016 -0.00001 -0.00004
F29 0.00008 -0.00037 0.00058
F30 -0.00009 -0.00068 -0.00034
F31 -0.00020 -0.00020 -0.00022
F32 -0.00100 -0.00688 -0.01006
F33 -0.00013 -0.00079 0.00038
F34 0.00006 -0.00006 -0.00013
F35 -0.00005 -0.00025 -0.00041
F36 0.00001 -0.00012 0.00081
K1 -0.00897 -0.00091 0.01786
K2 -0.00008 0.00091 0.00054
Ca1 0.00088 -0.00246 0.01223
Ca2 -0.00005 0.00446 0.00072
Ca3 -0.00004 -0.00156 -0.00228
Ca4 0.00017 0.00159 -0.00112
Ca5 0.00002 -0.00329 -0.00432
Ca6 -0.00012 0.00170 -0.00597
Ca7 0.00005 0.00122 0.00055
Ca8 0.00002 -0.00010 0.00038
Ca9 0.00000 0.00055 -0.00065
Ca10 -0.00018 -0.00012 -0.00074
Ca11 -0.00002 0.00038 -0.00002
Ca12 0.00011 0.00099 0.00008
Rb1 -0.00004 0.00047 -0.00009
Rb2 0.00014 -0.00014 0.00087
Rb3 0.00006 -0.00009 -0.00290
Rb4 0.00001 0.00016 -0.00166
Rb5 -0.00014 0.00109 0.00060
Rb6 -0.00009 0.00055 -0.00007
Au1 -0.01161 -0.07525 0.06341
Au2 0.00003 -0.00048 0.00002
Au3 -0.00041 -0.00476 0.00246
Au4 0.00004 -0.00041 -0.00025

F15 moved by 0.00000 -0.01500 0.00000; energy -126473.018605
F1 -0.00007 0.00379 0.00137
F2 0.00024 0.00883 -0.00311
F3 -0.00008 0.00190 0.00040
F4 0.00000 -0.00165 0.00075
F5 -0.00009 -0.00362 0.00053
F6 0.00027 0.00184 0.00336
F7 -0.00010 -0.00204 0.00025
F8 0.00011 -0.00221 -0.00111
F9 -0.00400 -0.01026 0.00920
F10 0.00240 0.00453 -0.01623
F11 -0.00007 0.00033 -0.00031
F12 0.00003 -0.00508 -0.00067
F13 0.00015 -0.00128 -0.00404
F14 0.00024 -0.00152 -0.00005
F15 0.02786 0.20203 -0.08007
F16 -0.00008 -0.00052 0.00242
F17 0.00009 0.00496 0.00100
F18 0.00002 -0.00114 0.00070
F19 0.00004 -0.00117 -0.00128
F20 0.00013 -0.00209 0.00010
F21 -0.00014 -0.00206 -0.00038
F22 -0.00004 -0.00221 -0.00204
F23 -0.00018 -0.00362 -0.00031
F24 0.00008 -0.00215 -0.00040
F25 0.00009 0.00193 -0.00043
F26 0.00008 -0.00212 0.00100
F27 -0.00005 -0.00201 0.00018
F28 0.00013 -0.00177 -0.00013
F29 0.00008 -0.00186 0.00051
F30 -0.00013 -0.00258 -0.00013
F31 -0.00020 -0.00186 -0.00027
F32 -0.00122 0.00416 0.00210
F33 0.00013 -0.00294 -0.00002
F34 0.00006 -0.00175 -0.00057
F35 -0.00006 -0.00215 -0.00047
F36 0.00002 -0.00067 0.00053
K1 0.00074 -0.00962 -0.00658
K2 -0.00008 0.00266 0.00069
Ca1 -0.00003 0.00422 0.01155
Ca2 -0.00007 0.00604 -0.00589
Ca3 -0.00002 0.00038 0.00282
Ca4 0.00017 0.00269 -0.00125
Ca5 0.00009 -0.00678 0.00092
Ca6 -0.00007 -0.00399 -0.00328
Ca7 -0.00001 0.00491 0.00022
Ca8 0.00000 0.00407 0.00103
Ca9 0.00000 0.00324 -0.00087
Ca10 -0.00017 0.00162 0.00081
Ca11 -0.00002 0.00298 0.00021
Ca12 0.00013 0.00429 0.00044
Rb1 -0.00005 0.00226 -0.00055
Rb2 0.00011 0.00309 0.00136
Rb3 0.00001 -0.00608 0.00121
Rb4 -0.00001 -0.00064 -0.00314
Rb5 -0.00010 0.00342 -0.00031
Rb6 -0.00011 0.00237 -0.00006
Au1 -0.02562 -0.19278 0.08574
Au2 -0.00016 0.00192 0.00078
Au3 -0.00039 -0.00414 0.00075
Au4 -0.00026 0.00190 0.00079

F15 moved by 0.00000 0.01500 0.00000; energy -126473.018658
F1 -0.00014 -0.00392 -0.00131
F2 -0.00021 -0.00754 0.00467
F3 -0.00011 -0.00226 0.00005
F4 0.00001 0.00174 -0.00105
F5 -0.00007 0.00346 -0.00027
F6 0.00007 -0.00261 -0.00285
F7 -0.00011 0.00190 -0.00018
F8 -0.00008 0.00260 0.00081
F9 0.00454 0.01106 -0.00890
F10 -0.00276 -0.00380 0.01610
F11 -0.00006 -0.00024 0.00046
F12 0.00011 0.00526 0.00133
F13 -0.00005 0.00164 0.00381
F14 -0.00017 0.00342 0.00121
F15 -0.02537 -0.19034 0.07135
F16 -0.00015 0.00031 -0.00310
F17 0.00001 -0.00452 -0.00005
F18 -0.00002 0.00095 0.00018
F19 -0.00007 0.00236 -0.00027
F20 0.00009 0.00194 -0.00012
F21 -0.00020 0.00135 -0.00008
F22 0.00003 0.00205 0.00118
F23 0.00015 0.00405 0.00060
F24 0.00007 0.00180 -0.00007
F25 0.00011 -0.00205 0.00039
F26 0.00009 0.00194 -0.00125
F27 -0.00005 0.00237 0.00007
F28 0.00021 0.00262 0.00038
F29 0.00009 0.00165 0.00008
F30 0.00000 0.00271 -0.00054
F31 -0.00019 0.00247 -0.00025
F32 0.00102 -0.00256 -0.00286
F33 -0.00051 0.00237 0.00097
F34 0.00007 0.00190 0.00044
F35 -0.00004 0.00259 -0.00045
F36 0.00000 0.00075 -0.00021
K1 -0.00070 0.01075 0.00544
K2 -0.00009 -0.00165 0.00046
Ca1 0.00015 -0.00333 -0.01207
Ca2 -0.00001 -0.00684 0.00614
Ca3 -0.00004 -0.00124 -0.00278
Ca4 0.00018 -0.00213 0.00147
Ca5 -0.00004 0.00597 -0.00134
Ca6 -0.00017 0.00471 0.00280
Ca7 0.00012 -0.00461 0.00053
Ca8 0.00004 -0.00497 -0.00109
Ca9 0.00000 -0.00403 0.00059
Ca10 -0.00018 -0.00109 -0.00108
Ca11 -0.00003 -0.00377 0.00012
Ca12 0.00008 -0.00359 -0.00003
Rb1 -0.00004 -0.00273 0.00012
Rb2 0.00017 -0.00334 -0.00101
Rb3 0.00015 0.00630 -0.00089
Rb4 0.00010 0.00016 0.00352
Rb5 -0.00019 -0.00363 0.00000
Rb6 -0.00005 -0.00215 -0.00026
Au1 0.02306 0.17806 -0.07778
Au2 0.00023 -0.00326 -0.00064
Au3 0.00031 0.00275 -0.00087
Au4 0.00047 -0.00379 -0.00174

F16 moved by -0.01500 0.00000 -0.00002; energy -126473.019850
F1 -0.00011 -0.00007 0.00001
F2 0.00002 0.00060 0.00077
F3 0.00013 -0.00025 0.00022
F4 -0.00974 -0.00011 -0.00003
F5 0.00020 -0.00008 0.00065
F6 -0.01120 -0.00203 0.00032
F7 -0.00034 0.00000 0.00004
F8 0.00002 0.00017 -0.00019
F9 0.00073 0.00028 0.00054
F10 -0.00017 0.00044 -0.00015
F11 0.00391 -0.00004 0.00029
F12 0.00027 0.00008 0.00018
F13 0.00007 0.00016 -0.00018
F14 0.00003 0.00092 0.00058
F15 0.00015 -0.00025 -0.00049
F16 0.03381 0.00098 0.00241
F17 -0.00025 0.00027 0.00041
F18 0.00012 -0.00006 0.00033
F19 -0.00002 0.00060 -0.00078
F20 0.00011 -0.00007 0.00001
F21 -0.00017 -0.00035 -0.00023
F22 0.00000 -0.00008 -0.00044
F23 -0.00001 0.00021 0.00016
F24 0.00007 -0.00016 -0.00023
F25 0.00010 -0.00006 -0.00003
F26 0.00008 -0.00007 -0.00013
F27 -0.00005 0.00019 0.00013
F28 0.00017 0.00043 0.00013
F29 0.00008 -0.00010 0.00029
F30 -0.00007 0.00008 -0.00033
F31 -0.00020 0.00031 -0.00026
F32 -0.00003 0.00096 -0.00058
F33 -0.00019 -0.00028 0.00047
F34 0.00006 0.00008 -0.00007
F35 -0.00005 0.00024 -0.00046
F36 0.00001 0.00005 0.00015
K1 -0.00002 0.00039 -0.00059
K2 -0.00009 0.00049 0.00058
Ca1 -0.00003 0.00008 -0.00028
Ca2 -0.01102 -0.00031 -0.00469
Ca3 0.00011 -0.00036 0.00018
Ca4 -0.00337 -0.00008 0.00026
Ca5 0.00001 -0.00040 -0.00016
Ca6 -0.00329 0.00144 0.00049
Ca7 0.00006 0.00013 0.00037
Ca8 0.00002 -0.00045 -0.00003
Ca9 0.00000 -0.00042 -0.00013
Ca10 -0.00018 0.00026 -0.00011
Ca11 -0.00003 -0.00044 0.00016
Ca12 0.00010 0.00033 0.00021
Rb1 -0.00011 -0.00023 -0.00026
Rb2 0.00015 -0.00006 0.00022
Rb3 0.00009 0.00010 0.00016
Rb4 0.00004 -0.00024 0.00022
Rb5 -0.00014 -0.00013 -0.00017
Rb6 -0.00008 0.00010 -0.00017
Au1 -0.00011 -0.00096 0.00048
Au2 0.00003 -0.00067 0.00010
Au3 -0.00004 -0.00067 -0.00007
Au4 0.00011 -0.00094 -0.00047

F16 moved by 0.01500 0.00000 0.00002; energy -126473.019846
F1 -0.00011 -0.00008 0.00001
F2 0.00001 0.00059 0.00077
F3 -0.00032 -0.00010 0.00023
F4 0.00973 0.00060 -0.00027
F5 -0.00035 -0.00009 -0.00051
F6 0.01155 0.00086 0.00011
F7 0.00014 -0.00019 0.00001
F8 0.00002 0.00022 -0.00010
F9 -0.00033 0.00032 -0.00011
F10 -0.00017 0.00039 -0.00008
F11 -0.00405 0.00014 0.00003
F12 -0.00014 0.00004 0.00057
F13 0.00003 0.00021 -0.00005
F14 0.00004 0.00098 0.00059
F15 0.00016 -0.00033 -0.00050
F16 -0.03418 -0.00117 -0.00503
F17 0.00035 0.00022 0.00048
F18 -0.00012 -0.00012 0.00055
F19 -0.00002 0.00059 -0.00077
F20 0.00011 -0.00008 -0.00003
F21 -0.00017 -0.00037 -0.00023
F22 0.00000 -0.00010 -0.00044
F23 -0.00001 0.00019 0.00016
F24 0.00007 -0.00018 -0.00024
F25 0.00010 -0.00008 -0.00003
F26 0.00008 -0.00009 -0.00013
F27 -0.00005 0.00017 0.00013
F28 0.00017 0.00042 0.00012
F29 0.00008 -0.00012 0.00029
F30 -0.00007 0.00006 -0.00033
F31 -0.00020 0.00030 -0.00026
F32 -0.00004 0.00093 -0.00058
F33 -0.00019 -0.00029 0.00047
F34 0.00006 0.00006 -0.00007
F35 -0.00005 0.00019 -0.00046
F36 0.00001 0.00004 0.00015
K1 0.00013 0.00063 -0.00062
K2 -0.00009 0.00052 0.00057
Ca1 -0.00008 0.00025 -0.00051
Ca2 0.01113 -0.00046 0.00648
Ca3 -0.00016 -0.00051 -0.00015
Ca4 0.00371 0.00047 0.00015
Ca5 0.00003 -0.00040 -0.00017
Ca6 0.00303 -0.00059 -0.00068
Ca7 0.00006 0.00016 0.00037
Ca8 0.00002 -0.00042 -0.00003
Ca9 0.00000 -0.00038 -0.00013
Ca10 -0.00018 0.00029 -0.00011
Ca11 -0.00001 -0.00034 0.00018
Ca12 0.00010 0.00038 0.00021
Rb1 0.00002 -0.00025 -0.00017
Rb2 0.00014 -0.00019 0.00010
Rb3 0.00008 0.00011 0.00015
Rb4 0.00004 -0.00023 0.00021
Rb5 -0.00014 -0.00011 -0.00017
Rb6 -0.00008 0.00012 -0.00016
Au1 -0.00010 -0.00092 0.00046
Au2 0.00004 -0.00066 0.00005
Au3 -0.00004 -0.00066 -0.00007
Au4 0.00011 -0.00096 -0.00049

F16 moved by 0.00035 0.00000 -0.01500; energy -126473.019290
F1 -0.00011 -0.00097 -0.00050
F2 -0.00002 0.00073 0.00187
F3 -0.00010 -0.00304 -0.00270
F4 0.00009 -0.00353 0.01068
F5 0.00007 -0.01595 -0.01660
F6 0.00025 0.00125 0.01214
F7 -0.00013 0.00402 0.00149
F8 0.00004 0.00127 -0.00292
F9 0.00034 0.01259 -0.01407
F10 -0.00023 0.00162 -0.00355
F11 0.00015 0.00116 -0.02631
F12 0.00011 0.00086 -0.00584
F13 0.00003 -0.00077 -0.00657
F14 0.00022 -0.00120 -0.00064
F15 0.00052 0.00246 -0.00147
F16 0.00257 0.00825 0.10873
F17 0.00020 -0.00489 0.00178
F18 -0.00003 0.00385 -0.00162
F19 -0.00002 0.00101 -0.00088
F20 0.00013 -0.00079 0.00123
F21 -0.00017 -0.00026 -0.00024
F22 0.00000 -0.00009 -0.00015
F23 -0.00001 0.00039 0.00020
F24 0.00007 -0.00019 -0.00005
F25 0.00010 -0.00098 0.00015
F26 0.00008 -0.00016 -0.00029
F27 -0.00005 0.00017 0.00019
F28 0.00017 0.00034 0.00009
F29 0.00008 -0.00016 0.00025
F30 -0.00007 0.00007 -0.00043
F31 -0.00018 0.00029 -0.00041
F32 0.00004 0.00158 -0.00107
F33 -0.00016 -0.00050 0.00018
F34 0.00006 0.00005 0.00006
F35 -0.00005 0.00072 -0.00025
F36 0.00001 -0.00016 0.00012
K1 0.00023 -0.00277 -0.00296
K2 -0.00010 0.00027 0.00086
Ca1 -0.00018 -0.00311 0.00975
Ca2 -0.00440 -0.00041 -0.02053
Ca3 -0.00002 -0.00169 0.01172
Ca4 0.00026 0.01248 -0.02607
Ca5 0.00001 0.00188 -0.00135
Ca6 0.00046 -0.01604 -0.03150
Ca7 0.00005 0.00027 0.00050
Ca8 0.00003 -0.00046 -0.00027
Ca9 0.00000 -0.00032 0.00008
Ca10 -0.00018 0.00072 -0.00035
Ca11 -0.00003 -0.00181 -0.00114
Ca12 0.00010 0.00018 0.00003
Rb1 -0.00006 0.00335 -0.00186
Rb2 0.00009 0.00166 0.00499
Rb3 0.00008 0.00123 0.00263
Rb4 0.00005 0.00016 0.00074
Rb5 -0.00014 -0.00026 -0.00007
Rb6 -0.00008 0.00041 -0.00030
Au1 -0.00037 -0.00266 0.00121
Au2 0.00007 -0.00169 0.00097
Au3 -0.00004 -0.00075 -0.00024
Au4 -0.00011 0.00031 0.00033

F16 moved by -0.00035 0.00000 0.01500; energy -126473.019280
F1 -0.00011 0.00081 0.00052
F2 0.00005 0.00047 -0.00033
F3 -0.00009 0.00267 0.00316
F4 -0.00010 0.00340 -0.01102
F5 -0.00024 0.01619 0.01728
F6 0.00010 -0.00171 -0.01166
F7 -0.00008 -0.00416 -0.00140
F8 -0.00001 -0.00085 0.00263
F9 0.00005 -0.01226 0.01490
F10 -0.00011 -0.00079 0.00331
F11 -0.00027 -0.00103 0.02557
F12 0.00002 -0.00072 0.00651
F13 0.00006 0.00113 0.00629
F14 -0.00015 0.00310 0.00179
F15 -0.00021 -0.00305 0.00047
F16 -0.00302 -0.00823 -0.10950
F17 -0.00010 0.00531 -0.00084
F18 0.00003 -0.00401 0.00255
F19 -0.00001 0.00019 -0.00066
F20 0.00009 0.00063 -0.00126
F21 -0.00017 -0.00045 -0.00023
F22 -0.00001 -0.00009 -0.00072
F23 -0.00002 0.00001 0.00012
F24 0.00008 -0.00016 -0.00042
F25 0.00010 0.00083 -0.00021
F26 0.00008 -0.00001 0.00003
F27 -0.00005 0.00019 0.00007
F28 0.00017 0.00051 0.00016
F29 0.00008 -0.00006 0.00032
F30 -0.00007 0.00007 -0.00024
F31 -0.00021 0.00032 -0.00012
F32 -0.00011 0.00031 -0.00009
F33 -0.00022 -0.00007 0.00076
F34 0.00006 0.00009 -0.00020
F35 -0.00005 -0.00029 -0.00066
F36 0.00001 0.00025 0.00018
K1 -0.00013 0.00377 0.00179
K2 -0.00007 0.00074 0.00029
Ca1 0.00007 0.00344 -0.01052
Ca2 0.00457 -0.00039 0.02232
Ca3 -0.00003 0.00079 -0.01165
Ca4 0.00008 -0.01081 0.02576
Ca5 0.00003 -0.00268 0.00100
Ca6 -0.00068 0.01521 0.03019
Ca7 0.00006 0.00003 0.00024
Ca8 0.00002 -0.00041 0.00021
Ca9 0.00000 -0.00048 -0.00034
Ca10 -0.00018 -0.00017 0.00012
Ca11 -0.00002 0.00104 0.00145
Ca12 0.00010 0.00052 0.00039
Rb1 -0.00003 -0.00381 0.00147
Rb2 0.00020 -0.00192 -0.00465
Rb3 0.00009 -0.00100 -0.00232
Rb4 0.00004 -0.00063 -0.00031
Rb5 -0.00014 0.00003 -0.00027
Rb6 -0.00008 -0.00018 -0.00002
Au1 0.00016 0.00078 -0.00027
Au2 0.00000 0.00035 -0.00083
Au3 -0.00004 -0.00059 0.00009
Au4 0.00032 -0.00221 -0.00128

F16 moved by 0.00000 -0.01500 0.00000; energy -126473.019173
F1 -0.00011 -0.00128 -0.00139
F2 -0.00010 -0.00235 0.00217
F3 -0.00009 0.00363 -0.00704
F4 -0.00044 -0.01388 -0.00363
F5 0.00032 0.00198 -0.01208
F6 -0.00109 -0.01626 0.00153
F7 -0.00006 -0.00675 0.00091
F8 -0.00005 0.00283 0.00050
F9 -0.00029 0.00291 0.01080
F10 -0.00020 0.00223 -0.00084
F11 -0.00015 0.01247 0.00055
F12 0.00001 0.00435 0.00012
F13 0.00006 0.00322 0.00012
F14 0.00009 0.00050 -0.00080
F15 0.00007 -0.00068 0.00102
F16 0.00096 0.12408 0.00978
F17 0.00014 -0.00659 -0.00062
F18 0.00008 0.00331 0.00853
F19 -0.00002 -0.00019 0.00000
F20 0.00013 -0.00261 -0.00060
F21 -0.00016 -0.00200 -0.00016
F22 -0.00002 -0.00197 -0.00049
F23 -0.00009 -0.00227 0.00048
F24 0.00007 -0.00214 -0.00030
F25 0.00010 -0.00295 -0.00032
F26 0.00009 -0.00196 0.00004
F27 -0.00005 -0.00153 0.00037
F28 0.00015 -0.00127 -0.00032
F29 0.00007 -0.00219 0.00034
F30 -0.00011 -0.00176 -0.00039
F31 -0.00021 -0.00146 -0.00040
F32 -0.00014 -0.00034 -0.00032
F33 0.00002 -0.00204 0.00021
F34 0.00006 -0.00190 -0.00018
F35 -0.00007 -0.00282 -0.00016
F36 0.00001 -0.00161 0.00000
K1 0.00019 0.00358 -0.00432
K2 -0.00008 0.00219 0.00035
Ca1 0.00006 -0.00503 -0.00226
Ca2 -0.00033 -0.02868 0.00059
Ca3 -0.00003 -0.01143 -0.00034
Ca4 0.00009 -0.03631 0.00946
Ca5 0.00002 0.00525 0.00098
Ca6 0.00065 -0.04220 -0.01630
Ca7 0.00002 0.00362 0.00051
Ca8 0.00001 0.00356 0.00016
Ca9 0.00000 0.00299 -0.00005
Ca10 -0.00017 0.00418 0.00009
Ca11 -0.00004 0.00516 -0.00128
Ca12 0.00013 0.00454 0.00009
Rb1 -0.00002 0.00256 0.00288
Rb2 0.00015 -0.00239 0.00119
Rb3 0.00006 -0.00023 0.00244
Rb4 0.00005 0.00152 0.00059
Rb5 -0.00013 0.00164 -0.00050
Rb6 -0.00011 0.00236 0.00033
Au1 0.00009 0.00031 -0.00016
Au2 0.00011 -0.00103 -0.00108
Au3 0.00020 0.00242 -0.00109
Au4 -0.00010 0.00068 0.00012

F16 moved by 0.00000 0.01500 0.00000; energy -126473.019169
F1 -0.00010 0.00113 0.00140
F2 0.00012 0.00354 -0.00061
F3 -0.00010 -0.00392 0.00741
F4 0.00044 0.01420 0.00344
F5 -0.00049 -0.00230 0.01241
F6 0.00138 0.01527 -0.00101
F7 -0.00014 0.00669 -0.00082
F8 0.00009 -0.00245 -0.00082
F9 0.00067 -0.00218 -0.01026
F10 -0.00014 -0.00136 0.00056
F11 0.00002 -0.01237 -0.00020
F12 0.00013 -0.00420 0.00048
F13 0.00004 -0.00286 -0.00041
F14 -0.00002 0.00137 0.00195
F15 0.00025 0.00015 -0.00202
F16 -0.00117 -0.12445 -0.00676
F17 -0.00004 0.00696 0.00154
F18 -0.00008 -0.00354 -0.00771
F19 -0.00001 0.00138 -0.00156
F20 0.00009 0.00246 0.00060
F21 -0.00019 0.00129 -0.00031
F22 0.00002 0.00179 -0.00038
F23 0.00006 0.00267 -0.00016
F24 0.00007 0.00179 -0.00017
F25 0.00010 0.00279 0.00025
F26 0.00008 0.00179 -0.00031
F27 -0.00005 0.00189 -0.00010
F28 0.00019 0.00212 0.00057
F29 0.00009 0.00197 0.00024
F30 -0.00002 0.00190 -0.00028
F31 -0.00018 0.00207 -0.00012
F32 0.00007 0.00224 -0.00085
F33 -0.00040 0.00147 0.00073
F34 0.00007 0.00204 0.00004
F35 -0.00003 0.00327 -0.00075
F36 0.00000 0.00169 0.00030
K1 -0.00008 -0.00259 0.00306
K2 -0.00010 -0.00119 0.00080
Ca1 -0.00017 0.00528 0.00160
Ca2 0.00020 0.02788 -0.00029
Ca3 -0.00002 0.01055 0.00042
Ca4 0.00026 0.03949 -0.01118
Ca5 0.00003 -0.00600 -0.00132
Ca6 -0.00083 0.04045 0.01369
Ca7 0.00010 -0.00332 0.00023
Ca8 0.00004 -0.00443 -0.00023
Ca9 0.00000 -0.00379 -0.00021
Ca10 -0.00019 -0.00363 -0.00032
Ca11 -0.00001 -0.00598 0.00161
Ca12 0.00007 -0.00384 0.00033
Rb1 -0.00007 -0.00300 -0.00335
Rb2 0.00014 0.00219 -0.00079
Rb3 0.00010 0.00044 -0.00208
Rb4 0.00004 -0.00198 -0.00015
Rb5 -0.00015 -0.00188 0.00015
Rb6 -0.00005 -0.00214 -0.00066
Au1 -0.00031 -0.00222 0.00111
Au2 -0.00004 -0.00029 0.00124
Au3 -0.00028 -0.00375 0.00094
Au4 0.00031 -0.00255 -0.00106

F17 moved by -0.01500 0.00000 -0.00002; energy -126473.019569
F1 -0.00311 -0.00007 0.00007
F2 -0.00226 -0.00035 0.00175
F3 -0.00341 -0.00058 0.00044
F4 0.00000 0.00005 -0.00013
F5 -0.00008 -0.00010 0.00014
F6 -0.00535 -0.00107 -0.00014
F7 -0.00010 -0.00006 0.00004
F8 0.00002 0.00020 -0.00015
F9 0.00018 0.00022 0.00022
F10 -0.00010 0.00044 -0.00016
F11 -0.00026 0.00013 -0.00002
F12 0.00007 0.00005 0.00031
F13 0.00004 0.00017 -0.00015
F14 0.00004 0.00094 0.00058
F15 0.00021 -0.00023 -0.00059
F16 -0.00042 -0.00003 -0.00020
F17 0.07110 0.00293 -0.00058
F18 0.00000 -0.00008 0.00043
F19 -0.00002 0.00060 -0.00077
F20 0.00011 -0.00007 -0.00001
F21 -0.00017 -0.00035 -0.00023
F22 -0.00001 -0.00010 -0.00047
F23 0.00005 0.00017 0.00015
F24 0.00007 -0.00017 -0.00024
F25 -0.00546 0.00009 -0.00002
F26 0.00008 -0.00008 -0.00012
F27 -0.00005 0.00017 0.00013
F28 0.00017 0.00043 0.00013
F29 0.00008 -0.00010 0.00029
F30 -0.00007 0.00007 -0.00033
F31 -0.00019 0.00031 -0.00026
F32 -0.00004 0.00095 -0.00057
F33 -0.00019 -0.00028 0.00047
F34 0.00006 0.00007 -0.00008
F35 -0.00005 0.00022 -0.00046
F36 -0.00002 0.00006 0.00015
K1 -0.00105 0.00060 -0.00025
K2 -0.00009 0.00050 0.00057
Ca1 -0.00006 0.00017 -0.00030
Ca2 -0.00008 -0.00032 0.00006
Ca3 -0.00007 -0.00042 0.00007
Ca4 0.00017 0.00024 0.00009
Ca5 -0.04563 -0.00244 -0.00022
Ca6 -0.00276 0.00122 -0.00033
Ca7 0.00006 0.00015 0.00037
Ca8 0.00002 -0.00042 -0.00002
Ca9 0.00000 -0.00041 -0.00014
Ca10 -0.00021 0.00023 -0.00009
Ca11 -0.00002 -0.00040 0.00017
Ca12 0.00010 0.00035 0.00021
Rb1 -0.00005 -0.00023 -0.00022
Rb2 0.00014 -0.00011 0.00019
Rb3 -0.00105 0.00010 0.00018
Rb4 -0.00002 -0.00025 0.00019
Rb5 -0.00014 -0.00011 -0.00019
Rb6 -0.00008 0.00011 -0.00016
Au1 -0.00012 -0.00100 0.00050
Au2 0.00004 -0.00066 0.00007
Au3 -0.00031 -0.00049 -0.00007
Au4 0.00011 -0.00094 -0.00047

F17 moved by 0.01500 0.00000 0.00002; energy -126473.019571
F1 0.00290 -0.00005 -0.00024
F2 0.00230 0.00153 -0.00008
F3 0.00321 0.00034 -0.00003
F4 0.00000 0.00003 -0.00016
F5 -0.00008 -0.00008 0.00011
F6 0.00568 0.00054 0.00069
F7 -0.00010 -0.00009 0.00004
F8 0.00002 0.00019 -0.00014
F9 0.00022 0.00039 0.00028
F10 -0.00024 0.00042 -0.00008
F11 0.00013 -0.00007 0.00021
F12 0.00007 0.00008 0.00034
F13 0.00005 0.00018 -0.00010
F14 0.00004 0.00094 0.00058
F15 0.00011 -0.00030 -0.00042
F16 0.00019 -0.00021 -0.00050
F17 -0.07099 0.00113 0.00166
F18 0.00000 -0.00012 0.00045
F19 -0.00002 0.00058 -0.00077
F20 0.00011 -0.00009 -0.00002
F21 -0.00017 -0.00037 -0.00023
F22 0.00001 -0.00011 -0.00039
F23 -0.00008 0.00023 0.00016
F24 0.00007 -0.00019 -0.00023
F25 0.00566 -0.00026 -0.00005
F26 0.00008 -0.00010 -0.00015
F27 -0.00005 0.00017 0.00014
F28 0.00017 0.00041 0.00012
F29 0.00008 -0.00014 0.00028
F30 -0.00007 0.00006 -0.00034
F31 -0.00020 0.00029 -0.00027
F32 -0.00004 0.00096 -0.00061
F33 -0.00019 -0.00030 0.00047
F34 0.00007 0.00005 -0.00006
F35 -0.00005 0.00020 -0.00045
F36 0.00003 0.00000 0.00013
K1 0.00117 0.00037 -0.00091
K2 -0.00009 0.00052 0.00058
Ca1 -0.00005 0.00012 -0.00045
Ca2 0.00001 -0.00049 0.00015
Ca3 0.00002 -0.00044 -0.00003
Ca4 0.00017 0.00035 0.00012
Ca5 0.04566 -0.00200 -0.00030
Ca6 0.00253 -0.00067 -0.00010
Ca7 0.00006 0.00017 0.00038
Ca8 0.00002 -0.00042 -0.00006
Ca9 0.00000 -0.00036 -0.00011
Ca10 -0.00014 0.00039 -0.00014
Ca11 -0.00002 -0.00036 0.00017
Ca12 0.00010 0.00039 0.00020
Rb1 -0.00005 -0.00022 -0.00021
Rb2 0.00014 -0.00011 0.00017
Rb3 0.00121 0.00007 0.00011
Rb4 0.00011 -0.00022 0.00027
Rb5 -0.00014 -0.00011 -0.00016
Rb6 -0.00008 0.00012 -0.00016
Au1 -0.00011 -0.00094 0.00046
Au2 0.00004 -0.00064 0.00007
Au3 0.00024 -0.00083 -0.00008
Au4 0.00011 -0.00093 -0.00047

F17 moved by 0.00035 0.00000 -0.01500; energy -126473.019872
F1 0.00007 -0.00721 -0.00374
F2 0.00156 0.00920 -0.00429
F3 0.00022 0.00730 0.00213
F4 0.00000 -0.00042 0.00020
F5 -0.00009 -0.00087 -0.00034
F6 -0.00005 -0.00990 0.00101
F7 -0.00010 -0.00014 0.00018
F8 0.00001 0.00089 -0.00033
F9 0.00042 -0.00152 -0.00194
F10 -0.00009 0.00173 -0.00386
F11 -0.00005 0.00059 0.00201
F12 0.00005 0.00021 -0.00102
F13 0.00005 0.00128 -0.00098
F14 0.00004 0.00087 0.00043
F15 0.00037 0.00024 -0.00327
F16 -0.00014 -0.00119 0.00096
F17 -0.00275 0.00772 0.03021
F18 0.00000 0.00039 0.00103
F19 -0.00002 0.00067 -0.00069
F20 0.00011 -0.00014 0.00005
F21 -0.00017 -0.00043 -0.00013
F22 0.00002 0.00035 0.00072
F23 -0.00001 0.00156 -0.00034
F24 0.00008 -0.00006 -0.00009
F25 0.00021 -0.00161 0.00405
F26 0.00010 -0.00092 -0.00059
F27 -0.00005 0.00048 0.00001
F28 0.00017 0.00050 0.00003
F29 0.00008 -0.00040 0.00049
F30 -0.00007 0.00011 -0.00065
F31 -0.00020 0.00014 -0.00042
F32 0.00009 0.00177 -0.00219
F33 -0.00019 -0.00028 0.00042
F34 0.00006 0.00017 0.00029
F35 -0.00005 0.00020 -0.00039
F36 0.00001 -0.00090 0.00089
K1 -0.00020 0.00209 0.00481
K2 -0.00009 0.00052 0.00058
Ca1 -0.00003 -0.00036 0.00471
Ca2 -0.00007 0.00263 0.00145
Ca3 -0.00003 -0.00383 0.00019
Ca4 0.00017 0.00058 -0.00132
Ca5 0.00095 -0.00134 -0.02210
Ca6 0.00001 -0.00070 -0.01668
Ca7 0.00006 0.00005 0.00075
Ca8 0.00003 -0.00129 -0.00053
Ca9 0.00000 0.00031 0.00006
Ca10 -0.00018 0.00101 -0.00192
Ca11 -0.00003 -0.00035 -0.00006
Ca12 0.00010 0.00041 -0.00015
Rb1 -0.00004 0.00002 -0.00016
Rb2 0.00014 -0.00019 0.00078
Rb3 0.00003 -0.00244 0.00421
Rb4 0.00007 0.00271 0.00183
Rb5 -0.00015 -0.00028 0.00095
Rb6 -0.00008 0.00007 -0.00016
Au1 -0.00048 -0.00266 0.00131
Au2 0.00006 -0.00098 -0.00003
Au3 -0.00024 -0.00547 0.00191
Au4 0.00010 -0.00089 -0.00044

F17 moved by -0.00035 0.00000 0.01500; energy -126473.019886
F1 -0.00028 0.00694 0.00375
F2 -0.00157 -0.00813 0.00589
F3 -0.00041 -0.00761 -0.00164
F4 0.00000 0.00051 -0.00050
F5 -0.00008 0.00071 0.00060
F6 0.00039 0.00928 -0.00061
F7 -0.00010 0.00000 -0.00011
F8 0.00003 -0.00048 0.00004
F9 -0.00004 0.00215 0.00246
F10 -0.00026 -0.00086 0.00360
F11 -0.00008 -0.00050 -0.00184
F12 0.00008 -0.00006 0.00168
F13 0.00004 -0.00091 0.00073
F14 0.00003 0.00102 0.00073
F15 -0.00006 -0.00082 0.00229
F16 -0.00009 0.00097 -0.00165
F17 0.00284 -0.00751 -0.02931
F18 0.00000 -0.00058 -0.00015
F19 -0.00001 0.00052 -0.00086
F20 0.00011 -0.00001 -0.00008
F21 -0.00017 -0.00028 -0.00033
F22 -0.00002 -0.00053 -0.00162
F23 -0.00002 -0.00117 0.00065
F24 0.00007 -0.00028 -0.00038
F25 0.00000 0.00163 -0.00410
F26 0.00006 0.00075 0.00033
F27 -0.00005 -0.00012 0.00025
F28 0.00017 0.00035 0.00021
F29 0.00008 0.00019 0.00009
F30 -0.00007 0.00003 -0.00001
F31 -0.00019 0.00047 -0.00010
F32 -0.00016 0.00011 0.00103
F33 -0.00019 -0.00030 0.00052
F34 0.00007 -0.00002 -0.00043
F35 -0.00005 0.00024 -0.00053
F36 0.00000 0.00100 -0.00058
K1 0.00033 -0.00108 -0.00583
K2 -0.00009 0.00049 0.00057
Ca1 -0.00008 0.00063 -0.00544
Ca2 -0.00001 -0.00345 -0.00123
Ca3 -0.00002 0.00294 -0.00015
Ca4 0.00018 -0.00002 0.00153
Ca5 -0.00090 0.00095 0.02180
Ca6 -0.00025 0.00115 0.01623
Ca7 0.00006 0.00025 -0.00001
Ca8 0.00002 0.00042 0.00047
Ca9 0.00000 -0.00111 -0.00033
Ca10 -0.00018 -0.00051 0.00170
Ca11 -0.00002 -0.00044 0.00039
Ca12 0.00010 0.00029 0.00057
Rb1 -0.00005 -0.00049 -0.00027
Rb2 0.00015 -0.00005 -0.00042
Rb3 0.00013 0.00268 -0.00413
Rb4 0.00002 -0.00316 -0.00142
Rb5 -0.00013 0.00006 -0.00130
Rb6 -0.00008 0.00015 -0.00017
Au1 0.00027 0.00079 -0.00037
Au2 0.00001 -0.00035 0.00017
Au3 0.00017 0.00418 -0.00206
Au4 0.00012 -0.00100 -0.00051

F17 moved by 0.00000 -0.01500 0.00000; energy -126473.019131
F1 -0.00004 0.00531 -0.01127
F2 -0.00076 0.00164 0.00951
F3 -0.00042 -0.00318 0.01015
F4 -0.00002 -0.00231 -0.00088
F5 -0.00008 -0.00161 -0.00138
F6 -0.00003 -0.00294 -0.01077
F7 -0.00010 -0.00285 0.00014
F8 0.00008 -0.00216 0.00029
F9 0.00015 0.00239 -0.00278
F10 -0.00021 0.00313 0.00048
F11 -0.00004 -0.00575 0.00446
F12 0.00004 0.00077 -0.00051
F13 0.00004 0.00088 0.00243
F14 0.00017 -0.00060 0.00003
F15 0.00074 0.00444 -0.00184
F16 -0.00008 -0.00682 -0.00537
F17 0.00100 0.12900 0.00805
F18 0.00002 -0.00286 0.00123
F19 0.00004 -0.00122 -0.00118
F20 0.00013 -0.00202 -0.00011
F21 -0.00014 -0.00233 -0.00047
F22 0.00001 -0.00244 0.00177
F23 -0.00002 -0.00096 0.00088
F24 0.00008 -0.00223 -0.00011
F25 0.00005 -0.02260 -0.00158
F26 0.00009 -0.00182 -0.00086
F27 -0.00005 -0.00137 0.00086
F28 0.00014 -0.00140 -0.00001
F29 0.00006 -0.00315 -0.00022
F30 -0.00010 -0.00155 -0.00066
F31 -0.00021 -0.00179 -0.00079
F32 0.00012 0.00248 -0.00191
F33 0.00010 -0.00265 0.00001
F34 0.00005 -0.00252 0.00048
F35 -0.00006 -0.00244 -0.00043
F36 0.00001 -0.00293 -0.00158
K1 -0.00010 -0.00859 0.00156
K2 -0.00009 0.00269 0.00074
Ca1 -0.00024 -0.00421 -0.00008
Ca2 -0.00001 0.00172 0.00608
Ca3 -0.00003 0.00325 -0.00619
Ca4 0.00016 0.00671 0.00005
Ca5 -0.00046 -0.05459 -0.00121
Ca6 0.00079 -0.03683 -0.00119
Ca7 -0.00001 0.00380 0.00045
Ca8 0.00002 0.00349 -0.00144
Ca9 0.00001 0.00367 0.00133
Ca10 -0.00015 0.00962 -0.00032
Ca11 -0.00002 0.00355 0.00025
Ca12 0.00013 0.00508 0.00016
Rb1 -0.00004 0.00186 0.00018
Rb2 0.00014 0.00085 0.00028
Rb3 0.00000 -0.00851 -0.00133
Rb4 0.00008 0.00063 0.00412
Rb5 -0.00014 0.00060 -0.00032
Rb6 -0.00011 0.00223 -0.00016
Au1 -0.00061 -0.00508 0.00211
Au2 -0.00014 0.00191 0.00035
Au3 0.00006 0.00122 -0.00205
Au4 -0.00018 0.00134 0.00046

F17 moved by 0.00000 0.01500 0.00000; energy -126473.019127
F1 -0.00018 -0.00536 0.01134
F2 0.00078 -0.00036 -0.00801
F3 0.00024 0.00278 -0.00986
F4 0.00002 0.00243 0.00060
F5 -0.00008 0.00144 0.00167
F6 0.00038 0.00214 0.01140
F7 -0.00011 0.00273 -0.00007
F8 -0.00004 0.00256 -0.00060
F9 0.00024 -0.00182 0.00332
F10 -0.00013 -0.00232 -0.00071
F11 -0.00009 0.00593 -0.00442
F12 0.00009 -0.00066 0.00119
F13 0.00005 -0.00054 -0.00273
F14 -0.00010 0.00250 0.00114
F15 -0.00043 -0.00503 0.00083
F16 -0.00015 0.00673 0.00483
F17 -0.00078 -0.13072 -0.00724
F18 -0.00002 0.00270 -0.00037
F19 -0.00007 0.00242 -0.00036
F20 0.00009 0.00189 0.00009
F21 -0.00020 0.00163 0.00001
F22 -0.00002 0.00227 -0.00263
F23 0.00000 0.00139 -0.00057
F24 0.00007 0.00189 -0.00037
F25 0.00015 0.02198 0.00147
F26 0.00008 0.00167 0.00059
F27 -0.00005 0.00175 -0.00059
F28 0.00020 0.00226 0.00026
F29 0.00011 0.00294 0.00079
F30 -0.00003 0.00170 -0.00001
F31 -0.00018 0.00241 0.00027
F32 -0.00019 -0.00058 0.00075
F33 -0.00048 0.00209 0.00094
F34 0.00007 0.00266 -0.00061
F35 -0.00004 0.00290 -0.00048
F36 0.00000 0.00303 0.00186
K1 0.00021 0.00967 -0.00271
K2 -0.00008 -0.00170 0.00041
Ca1 0.00013 0.00457 -0.00067
Ca2 -0.00007 -0.00250 -0.00596
Ca3 -0.00003 -0.00412 0.00634
Ca4 0.00019 -0.00623 0.00017
Ca5 0.00048 0.05188 0.00074
Ca6 -0.00115 0.04179 0.00095
Ca7 0.00013 -0.00354 0.00030
Ca8 0.00003 -0.00439 0.00136
Ca9 0.00000 -0.00449 -0.00158
Ca10 -0.00020 -0.00906 0.00009
Ca11 -0.00003 -0.00437 0.00008
Ca12 0.00007 -0.00440 0.00026
Rb1 -0.00005 -0.00234 -0.00061
Rb2 0.00015 -0.00108 0.00008
Rb3 0.00017 0.00881 0.00159
Rb4 0.00001 -0.00114 -0.00369
Rb5 -0.00014 -0.00086 -0.00002
Rb6 -0.00006 -0.00202 -0.00016
Au1 0.00040 0.00319 -0.00116
Au2 0.00022 -0.00325 -0.00020
Au3 -0.00014 -0.00261 0.00192
Au4 0.00039 -0.00324 -0.00142

F18 moved by -0.01500 0.00000 -0.00002; energy -126473.019434
F1 -0.00011 -0.00006 0.00001
F2 0.00001 0.00061 0.00077
F3 -0.00052 -0.00016 0.00018
F4 -0.00515 -0.00003 -0.00028
F5 -0.00012 -0.00010 0.00012
F6 0.00019 -0.00034 0.00023
F7 -0.00275 -0.00020 -0.00001
F8 0.00232 -0.00021 0.00068
F9 0.00019 0.00031 0.00026
F10 -0.00017 0.00045 -0.00011
F11 -0.02170 -0.00191 0.00006
F12 0.00007 0.00007 0.00034
F13 0.00040 0.00017 -0.00008
F14 0.00002 0.00086 0.00053
F15 0.00016 -0.00027 -0.00050
F16 0.00000 -0.00007 -0.00035
F17 0.00005 0.00023 0.00045
F18 0.08913 0.00161 -0.00032
F19 0.00018 0.00071 -0.00069
F20 0.00009 -0.00010 -0.00001
F21 -0.00017 -0.00034 -0.00022
F22 0.00000 -0.00008 -0.00044
F23 -0.00001 0.00022 0.00015
F24 0.00007 -0.00017 -0.00023
F25 0.00010 -0.00006 -0.00003
F26 0.00008 -0.00006 -0.00014
F27 -0.00005 0.00019 0.00013
F28 0.00017 0.00044 0.00012
F29 0.00008 -0.00009 0.00029
F30 -0.00007 0.00009 -0.00033
F31 -0.00019 0.00033 -0.00026
F32 -0.00003 0.00096 -0.00059
F33 -0.00021 -0.00026 0.00047
F34 0.00006 0.00008 -0.00007
F35 -0.00006 0.00021 -0.00044
F36 0.00001 0.00006 0.00015
K1 0.00006 0.00049 -0.00061
K2 -0.00011 0.00046 0.00057
Ca1 -0.00005 0.00013 -0.00040
Ca2 -0.00005 -0.00041 0.00012
Ca3 -0.00479 -0.00034 0.00002
Ca4 -0.05722 0.00044 0.00033
Ca5 0.00002 -0.00042 -0.00016
Ca6 -0.00018 0.00032 -0.00024
Ca7 0.00006 0.00011 0.00038
Ca8 0.00002 -0.00046 -0.00003
Ca9 0.00000 -0.00044 -0.00013
Ca10 -0.00018 0.00024 -0.00012
Ca11 -0.00024 -0.00036 0.00009
Ca12 0.00010 0.00033 0.00020
Rb1 -0.00004 -0.00019 -0.00019
Rb2 0.00018 -0.00007 0.00017
Rb3 0.00008 0.00008 0.00017
Rb4 0.00004 -0.00025 0.00021
Rb5 -0.00014 -0.00013 -0.00017
Rb6 -0.00008 0.00011 -0.00015
Au1 -0.00011 -0.00096 0.00048
Au2 0.00027 -0.00018 -0.00002
Au3 -0.00004 -0.00069 -0.00007
Au4 0.00012 -0.00092 -0.00043

F18 moved by 0.01500 0.00000 0.00002; energy -126473.019434
F1 -0.00011 -0.00009 0.00001
F2 0.00001 0.00058 0.00078
F3 0.00033 -0.00017 0.00021
F4 0.00516 0.00016 0.00000
F5 -0.00005 -0.00007 0.00019
F6 0.00015 -0.00039 0.00023
F7 0.00254 0.00021 0.00009
F8 -0.00230 0.00060 -0.00084
F9 0.00020 0.00028 0.00029
F10 -0.00017 0.00041 -0.00012
F11 0.02157 0.00120 0.00004
F12 0.00006 0.00007 0.00035
F13 -0.00031 0.00020 -0.00015
F14 0.00004 0.00105 0.00066
F15 0.00015 -0.00031 -0.00049
F16 -0.00023 -0.00026 -0.00028
F17 0.00005 0.00020 0.00045
F18 -0.08918 -0.00083 -0.00301
F19 -0.00021 0.00044 -0.00089
F20 0.00012 -0.00003 0.00000
F21 -0.00017 -0.00037 -0.00025
F22 0.00000 -0.00011 -0.00044
F23 -0.00001 0.00018 0.00016
F24 0.00007 -0.00018 -0.00024
F25 0.00010 -0.00009 -0.00003
F26 0.00008 -0.00011 -0.00013
F27 -0.00005 0.00016 0.00014
F28 0.00017 0.00041 0.00014
F29 0.00008 -0.00013 0.00028
F30 -0.00007 0.00005 -0.00033
F31 -0.00020 0.00027 -0.00026
F32 -0.00004 0.00093 -0.00058
F33 -0.00017 -0.00033 0.00047
F34 0.00006 0.00006 -0.00007
F35 -0.00004 0.00025 -0.00048
F36 0.00001 0.00003 0.00015
K1 0.00005 0.00053 -0.00061
K2 -0.00007 0.00056 0.00059
Ca1 -0.00005 0.00017 -0.00038
Ca2 -0.00003 -0.00036 0.00000
Ca3 0.00474 -0.00055 0.00007
Ca4 0.05763 -0.00007 0.00391
Ca5 0.00002 -0.00036 -0.00016
Ca6 -0.00006 0.00039 -0.00015
Ca7 0.00006 0.00020 0.00035
Ca8 0.00002 -0.00041 -0.00004
Ca9 0.00000 -0.00036 -0.00012
Ca10 -0.00018 0.00031 -0.00011
Ca11 0.00019 -0.00046 0.00029
Ca12 0.00010 0.00037 0.00023
Rb1 -0.00005 -0.00031 -0.00029
Rb2 0.00011 -0.00017 0.00014
Rb3 0.00009 0.00012 0.00016
Rb4 0.00004 -0.00022 0.00022
Rb5 -0.00014 -0.00010 -0.00018
Rb6 -0.00008 0.00010 -0.00018
Au1 -0.00010 -0.00092 0.00047
Au2 -0.00020 -0.00114 0.00020
Au3 -0.00004 -0.00064 -0.00008
Au4 0.00010 -0.00097 -0.00052

F18 moved by 0.00035 0.00000 -0.01500; energy -126473.019335
F1 -0.00011 -0.00028 0.00041
F2 0.00003 0.00116 0.00066
F3 -0.00008 -0.00171 0.00371
F4 0.00012 -0.00300 -0.02403
F5 -0.00007 0.00027 -0.00536
F6 0.00018 0.00190 0.00083
F7 -0.00009 -0.01032 0.00189
F8 0.00066 0.00184 -0.01958
F9 0.00021 0.00202 -0.00256
F10 -0.00018 -0.00063 -0.00110
F11 0.00039 -0.00047 0.01554
F12 0.00010 -0.00037 -0.00303
F13 0.00004 -0.00258 -0.00312
F14 0.00025 -0.00071 -0.00304
F15 0.00020 -0.00003 -0.00116
F16 -0.00023 0.00801 -0.00243
F17 0.00004 0.00103 0.00104
F18 -0.00083 0.00673 0.10186
F19 -0.00031 0.00590 0.00362
F20 0.00013 -0.00271 -0.00107
F21 -0.00020 -0.00016 0.00060
F22 0.00000 -0.00002 -0.00039
F23 -0.00001 0.00038 0.00005
F24 0.00007 -0.00060 -0.00020
F25 0.00010 0.00017 0.00009
F26 0.00008 0.00015 -0.00012
F27 -0.00005 0.00031 -0.00020
F28 0.00021 0.00082 -0.00074
F29 0.00008 -0.00006 0.00058
F30 -0.00006 0.00042 -0.00042
F31 -0.00019 0.00094 -0.00012
F32 -0.00002 0.00110 -0.00067
F33 -0.00039 0.00133 0.00052
F34 0.00006 -0.00002 -0.00008
F35 -0.00009 -0.00198 0.00071
F36 0.00001 0.00015 0.00028
K1 0.00004 -0.00055 -0.00014
K2 -0.00008 -0.00091 -0.00024
Ca1 -0.00007 0.00132 0.00444
Ca2 -0.00002 -0.00647 0.00869
Ca3 0.00028 -0.00478 -0.01878
Ca4 -0.00044 0.00021 -0.05280
Ca5 0.00002 -0.00098 -0.00079
Ca6 -0.00008 -0.00438 -0.00571
Ca7 0.00012 -0.00093 0.00111
Ca8 0.00002 -0.00042 0.00027
Ca9 0.00000 -0.00096 -0.00050
Ca10 -0.00018 0.00008 -0.00033
Ca11 -0.00011 0.00752 -0.00521
Ca12 0.00011 0.00112 -0.00068
Rb1 0.00002 0.00337 0.00506
Rb2 0.00010 0.00062 0.00605
Rb3 0.00010 0.00113 -0.00034
Rb4 0.00005 -0.00028 0.00018
Rb5 -0.00015 -0.00032 -0.00003
Rb6 -0.00009 0.00113 0.00112
Au1 -0.00017 -0.00119 0.00063
Au2 0.00042 -0.00155 -0.00569
Au3 -0.00007 -0.00105 0.00010
Au4 -0.00007 -0.00074 0.00048

F18 moved by -0.00035 0.00000 0.01500; energy -126473.019344
F1 -0.00010 0.00013 -0.00038
F2 0.00000 0.00004 0.00089
F3 -0.00011 0.00139 -0.00325
F4 -0.00013 0.00316 0.02427
F5 -0.00010 -0.00045 0.00563
F6 0.00017 -0.00261 -0.00038
F7 -0.00011 0.01016 -0.00189
F8 -0.00059 -0.00139 0.01848
F9 0.00018 -0.00142 0.00307
F10 -0.00016 0.00146 0.00085
F11 -0.00051 0.00092 -0.01533
F12 0.00003 0.00050 0.00370
F13 0.00006 0.00293 0.00287
F14 -0.00018 0.00261 0.00420
F15 0.00011 -0.00055 0.00016
F16 0.00000 -0.00822 0.00174
F17 0.00006 -0.00058 -0.00013
F18 0.00086 -0.00644 -0.10175
F19 0.00027 -0.00467 -0.00515
F20 0.00009 0.00257 0.00103
F21 -0.00014 -0.00055 -0.00106
F22 0.00000 -0.00016 -0.00049
F23 -0.00002 0.00002 0.00027
F24 0.00008 0.00025 -0.00027
F25 0.00010 -0.00031 -0.00015
F26 0.00008 -0.00032 -0.00015
F27 -0.00005 0.00005 0.00047
F28 0.00013 0.00003 0.00099
F29 0.00008 -0.00016 0.00000
F30 -0.00008 -0.00028 -0.00025
F31 -0.00020 -0.00033 -0.00041
F32 -0.00005 0.00079 -0.00050
F33 0.00001 -0.00189 0.00042
F34 0.00006 0.00016 -0.00006
F35 -0.00001 0.00241 -0.00163
F36 0.00001 -0.00007 0.00002
K1 0.00007 0.00156 -0.00107
K2 -0.00009 0.00192 0.00138
Ca1 -0.00004 -0.00100 -0.00518
Ca2 -0.00005 0.00571 -0.00849
Ca3 -0.00032 0.00293 0.01804
Ca4 0.00070 0.00019 0.05494
Ca5 0.00002 0.00019 0.00046
Ca6 -0.00016 0.00499 0.00535
Ca7 0.00000 0.00122 -0.00036
Ca8 0.00002 -0.00045 -0.00034
Ca9 0.00000 0.00016 0.00024
Ca10 -0.00018 0.00046 0.00011
Ca11 0.00006 -0.00826 0.00556
Ca12 0.00009 -0.00042 0.00110
Rb1 -0.00011 -0.00387 -0.00549
Rb2 0.00018 -0.00086 -0.00569
Rb3 0.00007 -0.00091 0.00065
Rb4 0.00004 -0.00019 0.00025
Rb5 -0.00014 0.00009 -0.00032
Rb6 -0.00008 -0.00091 -0.00143
Au1 -0.00004 -0.00069 0.00032
Au2 -0.00035 0.00039 0.00567
Au3 -0.00001 -0.00028 -0.00025
Au4 0.00028 -0.00117 -0.00143

F18 moved by 0.00000 -0.01500 0.00000; energy -126473.019636
F1 -0.00013 -0.00204 -0.00004
F2 -0.00003 -0.00080 0.00150
F3 -0.00012 -0.00534 0.00075
F4 0.00008 0.00684 -0.00138
F5 -0.00009 0.00330 0.00099
F6 0.00011 -0.00118 0.00279
F7 -0.00026 -0.00238 -0.00534
F8 -0.00057 0.01612 0.00183
F9 0.00020 0.00107 0.00053
F10 -0.00019 -0.00035 -0.00190
F11 -0.00165 -0.02334 0.00001
F12 0.00002 0.00240 -0.00054
F13 0.00002 0.00087 -0.00711
F14 -0.00026 0.00410 0.00221
F15 0.00004 -0.00132 -0.00035
F16 -0.00009 0.00338 0.00360
F17 0.00007 -0.00255 0.00095
F18 0.00124 0.06258 0.00806
F19 0.00020 -0.00346 -0.00174
F20 0.00010 -0.00018 -0.00166
F21 -0.00015 -0.00201 -0.00047
F22 -0.00002 -0.00167 -0.00051
F23 -0.00008 -0.00194 0.00036
F24 0.00008 -0.00167 -0.00049
F25 0.00010 -0.00214 -0.00003
F26 0.00009 -0.00192 0.00005
F27 -0.00005 -0.00128 0.00041
F28 0.00013 -0.00112 0.00013
F29 0.00007 -0.00198 0.00029
F30 -0.00011 -0.00164 -0.00032
F31 -0.00022 -0.00152 -0.00033
F32 -0.00014 -0.00043 -0.00034
F33 0.00007 -0.00241 0.00053
F34 0.00006 -0.00158 -0.00021
F35 -0.00005 -0.00214 -0.00089
F36 0.00001 -0.00148 0.00014
K1 0.00009 0.00145 -0.00140
K2 -0.00006 0.00276 0.00040
Ca1 0.00003 -0.00050 0.00320
Ca2 -0.00008 -0.00501 -0.00264
Ca3 0.00021 -0.02491 0.00214
Ca4 0.00018 -0.02488 -0.00127
Ca5 0.00001 0.00315 -0.00084
Ca6 -0.00011 0.00706 -0.00738
Ca7 0.00000 0.00347 0.00013
Ca8 0.00001 0.00289 0.00013
Ca9 0.00000 0.00288 -0.00006
Ca10 -0.00017 0.00357 -0.00001
Ca11 0.00000 0.00506 0.00351
Ca12 0.00013 0.00394 0.00060
Rb1 -0.00005 -0.00302 0.00038
Rb2 0.00016 -0.00466 -0.00017
Rb3 0.00010 0.00264 0.00118
Rb4 0.00005 0.00168 0.00041
Rb5 -0.00013 0.00157 -0.00039
Rb6 -0.00010 0.00127 -0.00011
Au1 0.00005 0.00049 -0.00014
Au2 0.00064 -0.01208 0.00296
Au3 0.00012 0.00148 -0.00058
Au4 0.00027 -0.00108 -0.00166

F18 moved by 0.00000 0.01500 0.00000; energy -126473.019641
F1 -0.00009 0.00189 0.00007
F2 0.00006 0.00200 0.00005
F3 -0.00007 0.00497 -0.00030
F4 -0.00008 -0.00681 0.00087
F5 -0.00008 -0.00347 -0.00077
F6 0.00023 0.00050 -0.00231
F7 0.00006 0.00224 0.00553
F8 0.00061 -0.01584 -0.00202
F9 0.00019 -0.00043 -0.00003
F10 -0.00015 0.00119 0.00164
F11 0.00145 0.02296 0.00012
F12 0.00012 -0.00225 0.00118
F13 0.00007 -0.00050 0.00681
F14 0.00034 -0.00224 -0.00108
F15 0.00027 0.00076 -0.00065
F16 -0.00014 -0.00347 -0.00427
F17 0.00003 0.00300 -0.00003
F18 -0.00118 -0.06115 -0.00519
F19 -0.00023 0.00473 0.00022
F20 0.00012 0.00000 0.00165
F21 -0.00020 0.00130 0.00001
F22 0.00001 0.00149 -0.00037
F23 0.00005 0.00234 -0.00005
F24 0.00007 0.00132 0.00002
F25 0.00010 0.00199 -0.00004
F26 0.00008 0.00176 -0.00031
F27 -0.00005 0.00164 -0.00014
F28 0.00021 0.00197 0.00012
F29 0.00009 0.00177 0.00029
F30 -0.00003 0.00179 -0.00034
F31 -0.00017 0.00213 -0.00019
F32 0.00007 0.00233 -0.00083
F33 -0.00045 0.00185 0.00041
F34 0.00007 0.00172 0.00007
F35 -0.00004 0.00257 -0.00001
F36 0.00000 0.00156 0.00016
K1 0.00002 -0.00046 0.00019
K2 -0.00011 -0.00176 0.00074
Ca1 -0.00014 0.00079 -0.00390
Ca2 0.00000 0.00412 0.00289
Ca3 -0.00024 0.02252 -0.00337
Ca4 0.00015 0.02556 0.00112
Ca5 0.00004 -0.00394 0.00049
Ca6 -0.00013 -0.00642 0.00687
Ca7 0.00012 -0.00317 0.00062
Ca8 0.00003 -0.00376 -0.00020
Ca9 0.00000 -0.00368 -0.00020
Ca10 -0.00018 -0.00302 -0.00022
Ca11 -0.00005 -0.00586 -0.00323
Ca12 0.00008 -0.00324 -0.00018
Rb1 -0.00004 0.00260 -0.00077
Rb2 0.00013 0.00442 0.00055
Rb3 0.00006 -0.00241 -0.00086
Rb4 0.00004 -0.00214 0.00002
Rb5 -0.00015 -0.00180 0.00004
Rb6 -0.00006 -0.00104 -0.00021
Au1 -0.00027 -0.00238 0.00110
Au2 -0.00058 0.01104 -0.00310
Au3 -0.00020 -0.00281 0.00043
Au4 -0.00005 -0.00080 0.00075

K1 moved by -0.01500 0.00000 -0.00002; energy -126473.019797
F1 -0.00012 -0.00010 -0.00017
F2 -0.01945 0.00204 0.00199
F3 -0.00010 -0.00012 -0.00003
F4 0.00000 0.00008 -0.00011
F5 -0.00007 -0.00018 0.00018
F6 -0.00500 -0.00598 0.00619
F7 -0.00010 -0.00005 0.00004
F8 0.00002 0.00020 -0.00018
F9 -0.00001 0.00432 0.00232
F10 -0.00015 0.00041 -0.00024
F11 -0.00007 0.00014 -0.00001
F12 0.00006 -0.00001 0.00032
F13 0.00005 0.00013 -0.00028
F14 0.00004 0.00093 0.00058
F15 -0.01299 0.00043 0.00901
F16 -0.00019 0.00004 -0.00016
F17 -0.00106 0.00006 0.00016
F18 0.00000 -0.00006 0.00042
F19 -0.00002 0.00060 -0.00078
F20 0.00011 -0.00007 -0.00001
F21 -0.00017 -0.00035 -0.00024
F22 -0.00002 -0.00011 -0.00043
F23 0.00007 0.00022 0.00018
F24 0.00007 -0.00018 -0.00023
F25 0.00007 -0.00019 -0.00005
F26 0.00008 -0.00007 -0.00015
F27 -0.00005 0.00018 0.00015
F28 0.00017 0.00043 0.00013
F29 0.00008 -0.00012 0.00027
F30 -0.00007 0.00008 -0.00034
F31 -0.00019 0.00031 -0.00027
F32 0.00002 0.00114 -0.00068
F33 -0.00019 -0.00028 0.00047
F34 0.00006 0.00006 -0.00006
F35 -0.00005 0.00022 -0.00045
F36 0.00001 0.00003 0.00012
K1 0.04068 -0.00050 -0.01958
K2 -0.00009 0.00050 0.00058
Ca1 0.00026 0.00072 0.00043
Ca2 -0.00055 -0.00110 -0.00036
Ca3 -0.00003 -0.00050 0.00023
Ca4 0.00017 0.00017 0.00010
Ca5 -0.00085 0.00026 0.00052
Ca6 0.00105 0.00030 -0.00032
Ca7 0.00006 0.00013 0.00037
Ca8 0.00003 -0.00042 -0.00006
Ca9 0.00000 -0.00041 -0.00010
Ca10 -0.00018 0.00034 -0.00010
Ca11 -0.00002 -0.00041 0.00017
Ca12 0.00010 0.00036 0.00021
Rb1 -0.00004 -0.00023 -0.00023
Rb2 0.00014 -0.00007 0.00021
Rb3 0.00008 0.00011 0.00035
Rb4 0.00004 -0.00022 0.00031
Rb5 -0.00015 -0.00016 -0.00020
Rb6 -0.00008 0.00011 -0.00017
Au1 -0.00107 -0.00125 0.00051
Au2 0.00004 -0.00067 0.00008
Au3 -0.00063 -0.00030 -0.00019
Au4 0.00011 -0.00094 -0.00047

K1 moved by 0.01500 0.00000 0.00002; energy -126473.019799
F1 -0.00009 -0.00005 0.00019
F2 0.01949 -0.00195 -0.00095
F3 -0.00009 -0.00023 0.00046
F4 0.00000 0.00002 -0.00018
F5 -0.00009 0.00002 0.00008
F6 0.00543 0.00561 -0.00608
F7 -0.00010 -0.00009 0.00003
F8 0.00002 0.00020 -0.00012
F9 0.00042 -0.00378 -0.00182
F10 -0.00019 0.00043 0.00000
F11 -0.00007 -0.00004 0.00015
F12 0.00007 0.00015 0.00035
F13 0.00005 0.00023 0.00001
F14 0.00003 0.00097 0.00058
F15 0.01329 -0.00100 -0.00901
F16 -0.00004 -0.00022 -0.00051
F17 0.00115 0.00037 0.00073
F18 0.00000 -0.00013 0.00045
F19 -0.00002 0.00060 -0.00077
F20 0.00011 -0.00007 -0.00002
F21 -0.00017 -0.00035 -0.00023
F22 0.00002 -0.00007 -0.00044
F23 -0.00009 0.00019 0.00013
F24 0.00007 -0.00017 -0.00024
F25 0.00013 0.00004 -0.00002
F26 0.00008 -0.00009 -0.00011
F27 -0.00005 0.00018 0.00012
F28 0.00017 0.00042 0.00012
F29 0.00008 -0.00010 0.00030
F30 -0.00007 0.00006 -0.00033
F31 -0.00020 0.00030 -0.00026
F32 -0.00009 0.00076 -0.00048
F33 -0.00019 -0.00028 0.00047
F34 0.00006 0.00008 -0.00007
F35 -0.00005 0.00022 -0.00046
F36 0.00001 0.00006 0.00018
K1 -0.04051 0.00242 0.01840
K2 -0.00009 0.00050 0.00057
Ca1 -0.00035 -0.00041 -0.00121
Ca2 0.00047 0.00030 0.00056
Ca3 -0.00003 -0.00038 -0.00016
Ca4 0.00017 0.00037 0.00012
Ca5 0.00088 -0.00106 -0.00090
Ca6 -0.00128 0.00035 -0.00006
Ca7 0.00006 0.00015 0.00038
Ca8 0.00002 -0.00046 -0.00001
Ca9 0.00000 -0.00040 -0.00016
Ca10 -0.00018 0.00021 -0.00014
Ca11 -0.00002 -0.00038 0.00017
Ca12 0.00010 0.00034 0.00021
Rb1 -0.00005 -0.00024 -0.00020
Rb2 0.00014 -0.00017 0.00015
Rb3 0.00009 0.00011 -0.00003
Rb4 0.00005 -0.00024 0.00012
Rb5 -0.00014 -0.00007 -0.00015
Rb6 -0.00008 0.00011 -0.00016
Au1 0.00084 -0.00065 0.00049
Au2 0.00004 -0.00067 0.00006
Au3 0.00055 -0.00107 0.00003
Au4 0.00011 -0.00095 -0.00048

K1 moved by 0.00035 0.00000 -0.01500; energy -126473.019668
F1 -0.00011 0.00078 0.00446
F2 0.00152 -0.00175 -0.00907
F3 -0.00008 -0.00141 0.00471
F4 -0.00001 -0.00058 -0.00089
F5 -0.00009 0.00073 -0.00096
F6 0.00686 0.00204 -0.00943
F7 -0.00010 -0.00061 0.00002
F8 0.00000 0.00019 0.00047
F9 0.00204 -0.00608 -0.00836
F10 -0.00012 0.00139 0.00427
F11 -0.00005 -0.00224 0.00210
F12 0.00002 0.00279 0.00046
F13 0.00005 0.00125 0.00263
F14 0.00001 0.00122 0.00054
F15 0.00891 -0.00629 -0.01888
F16 -0.00009 -0.00379 -0.00272
F17 0.00039 0.00234 0.00569
F18 0.00000 -0.00089 0.00090
F19 -0.00002 0.00052 -0.00070
F20 0.00011 -0.00019 -0.00015
F21 -0.00017 -0.00039 -0.00016
F22 -0.00001 0.00008 -0.00126
F23 -0.00004 -0.00025 -0.00065
F24 0.00007 -0.00021 -0.00032
F25 0.00011 0.00382 0.00086
F26 0.00008 -0.00037 0.00047
F27 -0.00005 -0.00002 -0.00016
F28 0.00017 0.00025 0.00002
F29 0.00009 0.00012 0.00058
F30 -0.00008 -0.00039 -0.00022
F31 -0.00020 0.00016 -0.00010
F32 -0.00038 -0.00285 0.00147
F33 -0.00017 -0.00040 0.00050
F34 0.00006 0.00025 -0.00031
F35 -0.00005 0.00006 -0.00045
F36 0.00001 0.00054 0.00088
K1 -0.01973 0.01299 0.05798
K2 -0.00008 0.00062 0.00048
Ca1 0.00064 -0.00902 -0.00882
Ca2 -0.00003 -0.00133 0.00811
Ca3 -0.00003 0.00062 -0.00413
Ca4 0.00017 0.00258 0.00016
Ca5 0.00055 -0.01094 -0.00819
Ca6 -0.00087 0.01354 -0.01271
Ca7 0.00006 0.00065 0.00041
Ca8 0.00002 -0.00035 0.00067
Ca9 0.00000 -0.00023 -0.00086
Ca10 -0.00018 -0.00172 -0.00018
Ca11 -0.00002 0.00003 0.00016
Ca12 0.00010 0.00036 0.00021
Rb1 -0.00004 -0.00022 0.00018
Rb2 0.00015 -0.00105 -0.00022
Rb3 0.00011 0.00028 -0.00462
Rb4 0.00000 -0.00049 -0.00242
Rb5 -0.00013 0.00117 0.00018
Rb6 -0.00008 0.00023 -0.00005
Au1 0.00090 0.00895 -0.00569
Au2 0.00004 -0.00059 -0.00014
Au3 -0.00041 -0.00493 0.00371
Au4 0.00012 -0.00098 -0.00053

K1 moved by -0.00035 0.00000 0.01500; energy -126473.019647
F1 -0.00010 -0.00092 -0.00443
F2 -0.00147 0.00280 0.01069
F3 -0.00011 0.00105 -0.00428
F4 0.00001 0.00068 0.00059
F5 -0.00007 -0.00088 0.00123
F6 -0.00624 -0.00235 0.00953
F7 -0.00010 0.00047 0.00004
F8 0.00003 0.00020 -0.00077
F9 -0.00169 0.00685 0.00888
F10 -0.00023 -0.00055 -0.00453
F11 -0.00008 0.00232 -0.00196
F12 0.00012 -0.00266 0.00022
F13 0.00005 -0.00090 -0.00290
F14 0.00006 0.00067 0.00062
F15 -0.00909 0.00576 0.01914
F16 -0.00014 0.00360 0.00204
F17 -0.00030 -0.00193 -0.00499
F18 0.00000 0.00070 -0.00003
F19 -0.00002 0.00067 -0.00085
F20 0.00011 0.00004 0.00013
F21 -0.00017 -0.00032 -0.00031
F22 0.00001 -0.00026 0.00037
F23 0.00001 0.00063 0.00097
F24 0.00007 -0.00014 -0.00015
F25 0.00009 -0.00394 -0.00094
F26 0.00008 0.00021 -0.00073
F27 -0.00005 0.00037 0.00042
F28 0.00018 0.00059 0.00023
F29 0.00008 -0.00033 0.00000
F30 -0.00006 0.00053 -0.00045
F31 -0.00019 0.00045 -0.00042
F32 0.00031 0.00474 -0.00263
F33 -0.00020 -0.00017 0.00044
F34 0.00006 -0.00011 0.00018
F35 -0.00005 0.00038 -0.00046
F36 0.00000 -0.00045 -0.00058
K1 0.02027 -0.01253 -0.05977
K2 -0.00009 0.00039 0.00067
Ca1 -0.00076 0.00944 0.00811
Ca2 -0.00005 0.00045 -0.00793
Ca3 -0.00003 -0.00148 0.00421
Ca4 0.00018 -0.00204 0.00006
Ca5 -0.00049 0.01004 0.00783
Ca6 0.00061 -0.01269 0.01224
Ca7 0.00006 -0.00035 0.00033
Ca8 0.00003 -0.00051 -0.00074
Ca9 0.00000 -0.00058 0.00060
Ca10 -0.00017 0.00226 -0.00004
Ca11 -0.00002 -0.00082 0.00017
Ca12 0.00010 0.00034 0.00021
Rb1 -0.00005 -0.00025 -0.00061
Rb2 0.00013 0.00082 0.00057
Rb3 0.00006 -0.00006 0.00494
Rb4 0.00009 0.00002 0.00285
Rb5 -0.00015 -0.00141 -0.00054
Rb6 -0.00008 -0.00001 -0.00027
Au1 -0.00110 -0.01089 0.00671
Au2 0.00003 -0.00074 0.00028
Au3 0.00034 0.00367 -0.00387
Au4 0.00010 -0.00091 -0.00042

K1 moved by 0.00000 -0.01500 0.00000; energy -126473.019534
F1 -0.00012 -0.00250 0.00151
F2 0.00271 -0.01746 -0.00843
F3 -0.00012 -0.00257 -0.00263
F4 0.00001 0.00236 -0.00094
F5 -0.00006 0.00370 0.00131
F6 -0.00623 -0.01223 0.00110
F7 -0.00011 0.00202 -0.00028
F8 -0.00004 0.00158 0.00031
F9 0.00440 -0.02473 -0.00534
F10 0.00000 -0.00372 0.00167
F11 -0.00007 0.00037 -0.00153
F12 0.00015 0.00105 0.00394
F13 0.00007 -0.00034 0.00063
F14 -0.00012 0.00284 0.00130
F15 -0.00073 -0.01048 0.00083
F16 -0.00023 0.00299 -0.00358
F17 0.00016 -0.00891 0.00203
F18 -0.00002 0.00087 -0.00062
F19 -0.00005 0.00202 -0.00046
F20 0.00009 0.00182 -0.00008
F21 -0.00020 0.00113 0.00000
F22 0.00005 0.00217 0.00098
F23 0.00003 0.00397 -0.00067
F24 0.00007 0.00173 -0.00007
F25 0.00010 0.00008 0.00229
F26 0.00010 0.00106 -0.00062
F27 -0.00004 0.00218 -0.00038
F28 0.00020 0.00224 0.00023
F29 0.00009 0.00158 0.00053
F30 -0.00002 0.00188 -0.00058
F31 -0.00019 0.00197 -0.00018
F32 -0.00008 0.00088 -0.00138
F33 -0.00045 0.00186 0.00087
F34 0.00007 0.00204 0.00039
F35 -0.00004 0.00241 -0.00047
F36 0.00000 0.00078 0.00090
K1 -0.00147 0.07510 0.01223
K2 -0.00008 -0.00127 0.00046
Ca1 0.00093 0.00492 -0.01196
Ca2 -0.00062 -0.01313 0.00017
Ca3 -0.00003 -0.00006 0.00098
Ca4 0.00018 -0.00330 0.00259
Ca5 0.00023 0.00423 -0.01070
Ca6 0.00022 0.00411 0.01429
Ca7 0.00011 -0.00355 0.00078
Ca8 0.00004 -0.00526 -0.00060
Ca9 0.00000 -0.00307 -0.00021
Ca10 -0.00019 -0.00245 -0.00217
Ca11 -0.00003 -0.00361 0.00032
Ca12 0.00008 -0.00333 -0.00020
Rb1 -0.00005 -0.00266 -0.00024
Rb2 0.00017 -0.00181 -0.00120
Rb3 0.00014 0.00391 0.00028
Rb4 0.00006 0.00004 0.00050
Rb5 -0.00016 -0.00168 0.00149
Rb6 -0.00006 -0.00193 -0.00024
Au1 0.00058 0.00331 0.00070
Au2 0.00017 -0.00253 -0.00027
Au3 -0.00017 -0.00934 0.00175
Au4 0.00040 -0.00325 -0.00148

K1 moved by 0.00000 0.01500 0.00000; energy -126473.019542
F1 -0.00009 0.00235 -0.00149
F2 -0.00258 0.01780 0.00946
F3 -0.00007 0.00224 0.00305
F4 -0.00001 -0.00228 0.00065
F5 -0.00010 -0.00388 -0.00106
F6 0.00685 0.01188 -0.00100
F7 -0.00010 -0.00217 0.00035
F8 0.00007 -0.00118 -0.00062
F9 -0.00440 0.02725 0.00668
F10 -0.00035 0.00459 -0.00192
F11 -0.00006 -0.00025 0.00168
F12 -0.00001 -0.00091 -0.00331
F13 0.00003 0.00071 -0.00090
F14 0.00020 -0.00095 -0.00014
F15 0.00111 0.00990 -0.00191
F16 0.00000 -0.00319 0.00297
F17 -0.00006 0.00934 -0.00115
F18 0.00002 -0.00104 0.00150
F19 0.00002 -0.00083 -0.00108
F20 0.00013 -0.00197 0.00006
F21 -0.00015 -0.00185 -0.00047
F22 -0.00005 -0.00235 -0.00185
F23 -0.00006 -0.00357 0.00099
F24 0.00008 -0.00208 -0.00040
F25 0.00010 -0.00024 -0.00234
F26 0.00007 -0.00123 0.00035
F27 -0.00005 -0.00182 0.00064
F28 0.00014 -0.00140 0.00001
F29 0.00007 -0.00180 0.00005
F30 -0.00011 -0.00175 -0.00009
F31 -0.00020 -0.00137 -0.00034
F32 0.00000 0.00098 0.00023
F33 0.00007 -0.00244 0.00007
F34 0.00006 -0.00190 -0.00053
F35 -0.00006 -0.00198 -0.00044
F36 0.00001 -0.00070 -0.00060
K1 0.00148 -0.07552 -0.01326
K2 -0.00009 0.00229 0.00069
Ca1 -0.00105 -0.00470 0.01130
Ca2 0.00057 0.01247 0.00001
Ca3 -0.00003 -0.00084 -0.00091
Ca4 0.00017 0.00386 -0.00240
Ca5 -0.00018 -0.00495 0.01036
Ca6 -0.00047 -0.00355 -0.01478
Ca7 0.00000 0.00385 -0.00003
Ca8 0.00001 0.00438 0.00053
Ca9 0.00001 0.00228 -0.00004
Ca10 -0.00017 0.00301 0.00193
Ca11 -0.00002 0.00283 0.00001
Ca12 0.00012 0.00404 0.00062
Rb1 -0.00004 0.00220 -0.00019
Rb2 0.00012 0.00157 0.00156
Rb3 0.00002 -0.00370 0.00005
Rb4 0.00003 -0.00050 -0.00008
Rb5 -0.00012 0.00145 -0.00182
Rb6 -0.00011 0.00216 -0.00008
Au1 -0.00078 -0.00511 0.00023
Au2 -0.00010 0.00120 0.00042
Au3 0.00011 0.00797 -0.00192
Au4 -0.00019 0.00137 0.00054

Ca1 moved by -0.01500 0.00000 -0.00002; energy -126473.019449
F1 -0.00012 -0.00027 0.00001
F2 0.00001 0.00038 0.00097
F3 -0.00006 -0.00021 0.00028
F4 0.00000 0.00012 -0.00013
F5 -0.00030 0.00017 0.00026
F6 0.00013 -0.00048 0.00014
F7 -0.00010 0.00001 0.00003
F8 0.00003 0.00029 -0.00022
F9 -0.00394 0.00044 0.00336
F10 -0.04209 0.00226 -0.00245
F11 -0.00010 0.00009 0.00013
F12 -0.03736 0.01314 -0.00427
F13 -0.00393 0.00045 0.00016
F14 0.00002 0.00096 0.00060
F15 0.00045 -0.00043 -0.00141
F16 -0.00009 0.00003 -0.00045
F17 0.00005 0.00003 0.00048
F18 0.00000 0.00000 0.00043
F19 -0.00002 0.00064 -0.00077
F20 0.00011 -0.00002 -0.00001
F21 -0.00017 -0.00031 -0.00023
F22 0.00000 -0.00004 -0.00038
F23 -0.00001 0.00033 0.00017
F24 0.00007 -0.00012 -0.00023
F25 0.00010 -0.00016 0.00000
F26 0.00008 -0.00004 -0.00017
F27 -0.00005 0.00024 0.00013
F28 0.00017 0.00048 0.00013
F29 0.00008 -0.00007 0.00028
F30 -0.00007 0.00014 -0.00034
F31 -0.00020 0.00036 -0.00027
F32 0.00003 0.00124 -0.00082
F33 -0.00019 -0.00022 0.00048
F34 0.00006 0.00012 -0.00005
F35 -0.00005 0.00029 -0.00045
F36 0.00001 0.00004 0.00014
K1 0.00035 0.00150 0.00010
K2 -0.00009 0.00045 0.00058
Ca1 0.08727 -0.01526 0.00434
Ca2 -0.00174 -0.00037 -0.00124
Ca3 -0.00071 -0.00068 -0.00005
Ca4 0.00017 0.00010 0.00012
Ca5 0.00002 -0.00014 -0.00031
Ca6 -0.00012 0.00047 -0.00015
Ca7 0.00006 0.00003 0.00038
Ca8 0.00003 -0.00056 -0.00007
Ca9 0.00000 -0.00048 -0.00010
Ca10 -0.00018 0.00026 -0.00016
Ca11 -0.00002 -0.00050 0.00017
Ca12 0.00010 0.00025 0.00020
Rb1 -0.00004 -0.00029 -0.00024
Rb2 0.00138 -0.00030 0.00024
Rb3 0.00139 0.00048 -0.00015
Rb4 0.00005 -0.00017 0.00033
Rb5 -0.00015 -0.00022 -0.00016
Rb6 -0.00008 0.00005 -0.00017
Au1 -0.00056 -0.00212 0.00122
Au2 0.00005 -0.00074 0.00007
Au3 -0.00003 -0.00063 -0.00015
Au4 0.00011 -0.00100 -0.00049

Ca1 moved by 0.01500 0.00000 0.00002; energy -126473.019450
F1 -0.00009 0.00014 0.00000
F2 0.00002 0.00079 0.00057
F3 -0.00013 -0.00015 0.00012
F4 0.00000 -0.00002 -0.00016
F5 0.00014 -0.00030 0.00003
F6 0.00021 -0.00022 0.00030
F7 -0.00010 -0.00015 0.00004
F8 0.00001 0.00010 -0.00010
F9 0.00434 0.00020 -0.00281
F10 0.04187 -0.00326 0.00462
F11 -0.00003 0.00001 0.00002
F12 0.03701 -0.01025 0.00407
F13 0.00403 -0.00015 -0.00049
F14 0.00006 0.00092 0.00056
F15 -0.00031 -0.00028 0.00040
F16 -0.00014 -0.00019 -0.00023
F17 0.00005 0.00040 0.00041
F18 0.00000 -0.00018 0.00044
F19 -0.00001 0.00055 -0.00078
F20 0.00011 -0.00013 -0.00002
F21 -0.00017 -0.00040 -0.00024
F22 0.00000 -0.00015 -0.00050
F23 -0.00002 0.00007 0.00015
F24 0.00007 -0.00023 -0.00024
F25 0.00010 0.00002 -0.00007
F26 0.00008 -0.00013 -0.00009
F27 -0.00005 0.00012 0.00013
F28 0.00017 0.00036 0.00012
F29 0.00008 -0.00015 0.00029
F30 -0.00007 0.00000 -0.00032
F31 -0.00020 0.00025 -0.00026
F32 -0.00010 0.00065 -0.00033
F33 -0.00018 -0.00035 0.00046
F34 0.00006 0.00002 -0.00009
F35 -0.00005 0.00015 -0.00046
F36 0.00001 0.00004 0.00015
K1 -0.00026 -0.00045 -0.00129
K2 -0.00009 0.00056 0.00057
Ca1 -0.08686 0.01479 -0.00648
Ca2 0.00168 -0.00051 0.00129
Ca3 0.00065 -0.00016 0.00018
Ca4 0.00017 0.00043 0.00010
Ca5 0.00003 -0.00064 -0.00001
Ca6 -0.00012 0.00021 -0.00023
Ca7 0.00006 0.00027 0.00036
Ca8 0.00002 -0.00030 0.00001
Ca9 0.00000 -0.00032 -0.00016
Ca10 -0.00018 0.00029 -0.00006
Ca11 -0.00002 -0.00029 0.00017
Ca12 0.00010 0.00046 0.00022
Rb1 -0.00005 -0.00017 -0.00020
Rb2 -0.00110 0.00004 0.00012
Rb3 -0.00123 -0.00026 0.00046
Rb4 0.00004 -0.00029 0.00010
Rb5 -0.00014 -0.00001 -0.00019
Rb6 -0.00008 0.00017 -0.00015
Au1 0.00034 0.00023 -0.00029
Au2 0.00002 -0.00059 0.00008
Au3 -0.00004 -0.00069 0.00000
Au4 0.00010 -0.00089 -0.00045

Ca1 moved by 0.00035 0.00000 -0.01500; energy -126473.018881
F1 -0.00019 -0.00540 0.00343
F2 0.00008 0.00401 0.00240
F3 -0.00009 -0.00067 0.01062
F4 -0.00001 -0.00276 0.00421
F5 -0.00024 -0.01058 -0.00052
F6 0.00013 0.00093 0.01102
F7 -0.00010 -0.00037 0.00136
F8 -0.00018 0.00761 -0.00159
F9 0.00364 0.00253 -0.04933
F10 -0.00372 0.01168 -0.03827
F11 -0.00006 0.00110 0.01043
F12 -0.00200 0.00608 -0.02870
F13 0.00027 0.00428 -0.00935
F14 0.00016 -0.00038 -0.00096
F15 0.00080 0.01145 -0.01314
F16 -0.00002 -0.00204 0.00982
F17 0.00012 0.00054 0.00553
F18 -0.00002 0.00344 0.00525
F19 -0.00005 0.00155 0.00000
F20 0.00013 -0.00102 0.00064
F21 -0.00018 -0.00029 -0.00004
F22 0.00001 0.00015 0.00029
F23 0.00000 0.00089 -0.00002
F24 0.00007 -0.00020 -0.00004
F25 0.00009 -0.00067 0.00129
F26 0.00009 -0.00052 -0.00050
F27 -0.00005 0.00036 0.00006
F28 0.00018 0.00050 -0.00009
F29 0.00008 -0.00025 0.00042
F30 -0.00006 0.00019 -0.00057
F31 -0.00019 0.00034 -0.00041
F32 0.00020 0.00259 -0.00239
F33 -0.00020 -0.00013 0.00029
F34 0.00006 0.00010 0.00018
F35 -0.00005 0.00014 -0.00008
F36 0.00001 -0.00054 0.00056
K1 0.00089 -0.01122 -0.00909
K2 -0.00009 0.00010 0.00061
Ca1 0.00293 -0.03427 0.16387
Ca2 -0.00113 0.02125 -0.02018
Ca3 -0.00007 -0.01473 -0.02095
Ca4 0.00016 0.00059 -0.01002
Ca5 -0.00002 0.00029 -0.00744
Ca6 -0.00003 -0.00012 -0.01927
Ca7 0.00006 -0.00007 0.00076
Ca8 0.00003 -0.00086 -0.00036
Ca9 0.00000 -0.00013 0.00005
Ca10 -0.00018 0.00079 -0.00119
Ca11 -0.00005 -0.00013 -0.00179
Ca12 0.00010 0.00038 -0.00023
Rb1 -0.00005 0.00276 -0.00035
Rb2 0.00000 -0.00038 0.01080
Rb3 0.00025 0.01403 -0.01370
Rb4 0.00007 0.00199 0.00124
Rb5 -0.00015 -0.00042 0.00039
Rb6 -0.00008 0.00045 -0.00002
Au1 -0.00164 -0.00811 0.00531
Au2 0.00030 -0.00417 -0.00105
Au3 -0.00018 -0.00248 0.00061
Au4 -0.00005 -0.00018 0.00001

Ca1 moved by -0.00035 0.00000 0.01500; energy -126473.018885
F1 -0.00003 0.00528 -0.00340
F2 -0.00005 -0.00276 -0.00088
F3 -0.00009 0.00033 -0.01019
F4 0.00001 0.00283 -0.00450
F5 0.00007 0.01033 0.00072
F6 0.00022 -0.00161 -0.01051
F7 -0.00011 0.00021 -0.00129
F8 0.00021 -0.00724 0.00132
F9 -0.00287 -0.00148 0.04477
F10 0.00338 -0.01176 0.03869
F11 -0.00008 -0.00102 -0.01029
F12 0.00224 -0.00598 0.02936
F13 -0.00017 -0.00290 0.01081
F14 -0.00009 0.00229 0.00212
F15 -0.00057 -0.01217 0.01191
F16 -0.00021 0.00183 -0.01046
F17 -0.00002 -0.00006 -0.00462
F18 0.00002 -0.00365 -0.00437
F19 0.00002 -0.00035 -0.00154
F20 0.00009 0.00086 -0.00067
F21 -0.00017 -0.00043 -0.00043
F22 -0.00002 -0.00034 -0.00117
F23 -0.00003 -0.00050 0.00033
F24 0.00008 -0.00016 -0.00043
F25 0.00011 0.00055 -0.00135
F26 0.00007 0.00035 0.00024
F27 -0.00005 0.00000 0.00020
F28 0.00016 0.00035 0.00034
F29 0.00008 0.00003 0.00016
F30 -0.00007 -0.00006 -0.00010
F31 -0.00020 0.00026 -0.00012
F32 -0.00028 -0.00074 0.00125
F33 -0.00018 -0.00044 0.00065
F34 0.00007 0.00004 -0.00032
F35 -0.00004 0.00029 -0.00083
F36 0.00001 0.00063 -0.00026
K1 -0.00076 0.01208 0.00784
K2 -0.00008 0.00091 0.00053
Ca1 -0.00344 0.03425 -0.16166
Ca2 0.00102 -0.02177 0.02029
Ca3 0.00001 0.01398 0.02108
Ca4 0.00019 0.00001 0.01022
Ca5 0.00006 -0.00112 0.00711
Ca6 -0.00021 0.00077 0.01881
Ca7 0.00005 0.00037 -0.00002
Ca8 0.00002 0.00000 0.00030
Ca9 0.00000 -0.00067 -0.00031
Ca10 -0.00018 -0.00025 0.00097
Ca11 0.00000 -0.00064 0.00211
Ca12 0.00010 0.00033 0.00066
Rb1 -0.00004 -0.00321 -0.00006
Rb2 0.00029 0.00001 -0.01047
Rb3 -0.00008 -0.01394 0.01403
Rb4 0.00002 -0.00247 -0.00083
Rb5 -0.00013 0.00020 -0.00074
Rb6 -0.00008 -0.00022 -0.00030
Au1 0.00143 0.00632 -0.00436
Au2 -0.00023 0.00284 0.00119
Au3 0.00010 0.00113 -0.00074
Au4 0.00026 -0.00172 -0.00096

Ca1 moved by 0.00000 -0.01500 0.00000; energy -126473.019153
F1 -0.00009 0.00062 -0.00243
F2 -0.00002 -0.00090 0.00349
F3 -0.00010 -0.00794 -0.00119
F4 -0.00002 0.00021 -0.00241
F5 0.00009 0.00167 -0.00819
F6 -0.00005 -0.00692 0.00063
F7 -0.00010 0.00163 -0.00008
F8 -0.00022 0.00450 0.00468
F9 0.00037 -0.01927 0.00282
F10 0.00237 -0.03258 0.01450
F11 -0.00004 -0.00451 0.00357
F12 0.01277 -0.04881 0.00855
F13 0.00003 -0.01877 0.00014
F14 -0.00046 0.00701 0.00105
F15 -0.00028 0.00318 0.00209
F16 -0.00020 -0.00523 -0.00362
F17 0.00007 -0.00418 -0.00004
F18 -0.00002 -0.00072 0.00160
F19 -0.00012 0.00377 0.00057
F20 0.00007 0.00294 -0.00056
F21 -0.00023 0.00262 0.00017
F22 0.00004 0.00323 0.00064
F23 0.00017 0.00559 0.00015
F24 0.00007 0.00312 -0.00014
F25 0.00010 0.00078 0.00023
F26 0.00008 0.00368 -0.00107
F27 -0.00005 0.00367 -0.00032
F28 0.00024 0.00410 0.00035
F29 0.00010 0.00336 0.00017
F30 0.00003 0.00417 -0.00041
F31 -0.00019 0.00409 0.00007
F32 0.00050 0.00726 -0.00325
F33 -0.00076 0.00447 0.00153
F34 0.00007 0.00337 0.00036
F35 -0.00004 0.00389 -0.00035
F36 -0.00001 0.00248 -0.00015
K1 0.00063 0.00536 -0.00985
K2 -0.00007 -0.00320 0.00008
Ca1 -0.01461 0.12629 -0.03522
Ca2 0.00039 0.00974 0.02072
Ca3 -0.00002 0.00883 -0.01268
Ca4 0.00017 0.00203 0.00116
Ca5 -0.00001 0.00181 -0.00034
Ca6 -0.00022 0.01307 0.00088
Ca7 0.00018 -0.00771 0.00059
Ca8 0.00005 -0.00788 -0.00086
Ca9 0.00000 -0.00699 0.00010
Ca10 -0.00019 -0.00476 -0.00079
Ca11 -0.00005 -0.00493 -0.00038
Ca12 0.00006 -0.00641 -0.00011
Rb1 -0.00003 -0.00380 0.00200
Rb2 0.00003 -0.01801 -0.00270
Rb3 0.00003 0.00167 0.01263
Rb4 0.00008 -0.00295 0.00226
Rb5 -0.00018 -0.00478 0.00033
Rb6 -0.00004 -0.00354 -0.00001
Au1 -0.00169 -0.01379 0.00515
Au2 0.00045 -0.00552 -0.00213
Au3 -0.00020 -0.00349 -0.00097
Au4 0.00085 -0.00661 -0.00316

Ca1 moved by 0.00000 0.01500 0.00000; energy -126473.019151
F1 -0.00013 -0.00080 0.00245
F2 0.00005 0.00206 -0.00193
F3 -0.00009 0.00758 0.00164
F4 0.00002 -0.00009 0.00212
F5 -0.00026 -0.00180 0.00854
F6 0.00039 0.00620 -0.00018
F7 -0.00011 -0.00175 0.00015
F8 0.00026 -0.00408 -0.00503
F9 0.00000 0.01980 -0.00209
F10 -0.00263 0.03343 -0.01420
F11 -0.00009 0.00463 -0.00340
F12 -0.01322 0.05044 -0.00863
F13 0.00006 0.01949 0.00028
F14 0.00053 -0.00515 0.00012
F15 0.00029 -0.00437 -0.00335
F16 -0.00003 0.00507 0.00294
F17 0.00003 0.00459 0.00095
F18 0.00002 0.00057 -0.00072
F19 0.00008 -0.00257 -0.00212
F20 0.00014 -0.00308 0.00054
F21 -0.00012 -0.00333 -0.00063
F22 -0.00005 -0.00341 -0.00151
F23 -0.00020 -0.00518 0.00016
F24 0.00008 -0.00346 -0.00034
F25 0.00010 -0.00095 -0.00029
F26 0.00009 -0.00385 0.00080
F27 -0.00005 -0.00331 0.00058
F28 0.00011 -0.00325 -0.00010
F29 0.00007 -0.00358 0.00041
F30 -0.00017 -0.00402 -0.00026
F31 -0.00020 -0.00347 -0.00060
F32 -0.00057 -0.00535 0.00209
F33 0.00039 -0.00504 -0.00059
F34 0.00005 -0.00323 -0.00050
F35 -0.00006 -0.00345 -0.00056
F36 0.00002 -0.00240 0.00044
K1 -0.00052 -0.00426 0.00859
K2 -0.00010 0.00420 0.00108
Ca1 0.01534 -0.12719 0.03402
Ca2 -0.00047 -0.01077 -0.02051
Ca3 -0.00003 -0.00984 0.01272
Ca4 0.00018 -0.00154 -0.00095
Ca5 0.00005 -0.00255 -0.00001
Ca6 -0.00003 -0.01238 -0.00130
Ca7 -0.00007 0.00800 0.00015
Ca8 0.00000 0.00701 0.00079
Ca9 0.00000 0.00619 -0.00035
Ca10 -0.00017 0.00532 0.00056
Ca11 0.00000 0.00412 0.00072
Ca12 0.00015 0.00711 0.00053
Rb1 -0.00006 0.00333 -0.00245
Rb2 0.00026 0.01797 0.00308
Rb3 0.00014 -0.00135 -0.01229
Rb4 0.00001 0.00250 -0.00181
Rb5 -0.00011 0.00454 -0.00068
Rb6 -0.00013 0.00376 -0.00032
Au1 0.00146 0.01184 -0.00422
Au2 -0.00038 0.00418 0.00227
Au3 0.00013 0.00218 0.00082
Au4 -0.00063 0.00473 0.00222

Ca2 moved by -0.01500 0.00000 -0.00002; energy -126473.019465
F1 -0.00011 -0.00006 0.00001
F2 0.00002 0.00058 0.00077
F3 -0.00010 -0.00013 0.00021
F4 -0.00396 0.00009 -0.00033
F5 -0.03915 -0.00011 -0.00045
F6 -0.00290 -0.00049 -0.00012
F7 -0.00015 -0.00012 0.00001
F8 0.00003 0.00017 -0.00013
F9 -0.01661 0.00058 -0.00065
F10 -0.00016 0.00046 -0.00011
F11 -0.00009 0.00006 0.00022
F12 -0.00453 0.00019 0.00076
F13 0.00000 0.00019 -0.00010
F14 0.00002 0.00096 0.00059
F15 0.00015 -0.00032 -0.00048
F16 -0.01128 -0.00036 -0.00575
F17 0.00000 0.00025 0.00042
F18 -0.00001 -0.00014 0.00046
F19 -0.00002 0.00058 -0.00078
F20 0.00012 -0.00007 -0.00002
F21 -0.00017 -0.00036 -0.00023
F22 0.00000 -0.00010 -0.00044
F23 -0.00001 0.00020 0.00015
F24 0.00007 -0.00018 -0.00024
F25 0.00010 -0.00007 -0.00004
F26 0.00008 -0.00009 -0.00013
F27 -0.00005 0.00017 0.00013
F28 0.00017 0.00042 0.00012
F29 0.00008 -0.00011 0.00029
F30 -0.00007 0.00006 -0.00033
F31 -0.00020 0.00030 -0.00026
F32 -0.00004 0.00094 -0.00058
F33 -0.00019 -0.00029 0.00047
F34 0.00006 0.00007 -0.00007
F35 -0.00005 0.00021 -0.00046
F36 0.00001 0.00004 0.00015
K1 -0.00045 -0.00010 -0.00061
K2 -0.00009 0.00051 0.00057
Ca1 -0.00178 0.00061 -0.00146
Ca2 0.08513 -0.00005 0.00892
Ca3 -0.00003 -0.00044 -0.00004
Ca4 -0.00145 0.00075 -0.00013
Ca5 0.00002 -0.00039 -0.00014
Ca6 -0.00132 -0.00027 -0.00059
Ca7 0.00006 0.00015 0.00037
Ca8 0.00002 -0.00043 -0.00003
Ca9 0.00000 -0.00039 -0.00013
Ca10 -0.00018 0.00028 -0.00011
Ca11 -0.00003 -0.00038 0.00019
Ca12 0.00010 0.00036 0.00021
Rb1 -0.00062 -0.00021 -0.00020
Rb2 -0.00063 -0.00024 -0.00011
Rb3 0.00008 0.00008 0.00015
Rb4 0.00004 -0.00023 0.00021
Rb5 -0.00014 -0.00011 -0.00018
Rb6 -0.00008 0.00011 -0.00016
Au1 -0.00010 -0.00091 0.00046
Au2 0.00004 -0.00064 0.00007
Au3 -0.00004 -0.00066 -0.00007
Au4 0.00011 -0.00095 -0.00048

Ca2 moved by 0.01500 0.00000 0.00002; energy -126473.019464
F1 -0.00011 -0.00009 0.00001
F2 0.00001 0.00060 0.00078
F3 -0.00009 -0.00021 0.00021
F4 0.00397 0.00013 -0.00004
F5 0.03904 0.00257 0.00208
F6 0.00326 -0.00032 0.00047
F7 -0.00005 -0.00001 0.00006
F8 0.00001 0.00024 -0.00018
F9 0.01705 -0.00149 0.00199
F10 -0.00018 0.00038 -0.00013
F11 -0.00004 0.00005 -0.00006
F12 0.00464 -0.00007 0.00002
F13 0.00010 0.00017 -0.00015
F14 0.00005 0.00092 0.00056
F15 0.00017 -0.00024 -0.00051
F16 0.01088 0.00017 0.00378
F17 0.00010 0.00018 0.00048
F18 0.00001 -0.00004 0.00040
F19 -0.00002 0.00060 -0.00077
F20 0.00010 -0.00009 0.00001
F21 -0.00017 -0.00035 -0.00023
F22 0.00000 -0.00009 -0.00044
F23 -0.00001 0.00021 0.00015
F24 0.00007 -0.00017 -0.00023
F25 0.00010 -0.00008 -0.00003
F26 0.00008 -0.00009 -0.00013
F27 -0.00005 0.00018 0.00013
F28 0.00017 0.00042 0.00012
F29 0.00008 -0.00011 0.00029
F30 -0.00007 0.00007 -0.00033
F31 -0.00019 0.00031 -0.00026
F32 -0.00004 0.00095 -0.00058
F33 -0.00019 -0.00029 0.00046
F34 0.00006 0.00007 -0.00007
F35 -0.00005 0.00023 -0.00045
F36 0.00001 0.00004 0.00015
K1 0.00057 0.00109 -0.00063
K2 -0.00009 0.00050 0.00058
Ca1 0.00164 -0.00031 0.00082
Ca2 -0.08513 -0.00188 -0.00957
Ca3 -0.00003 -0.00046 0.00011
Ca4 0.00180 -0.00014 0.00031
Ca5 0.00002 -0.00038 -0.00019
Ca6 0.00108 0.00086 0.00015
Ca7 0.00006 0.00015 0.00037
Ca8 0.00002 -0.00044 -0.00004
Ca9 0.00000 -0.00040 -0.00013
Ca10 -0.00018 0.00028 -0.00012
Ca11 -0.00002 -0.00042 0.00014
Ca12 0.00010 0.00035 0.00021
Rb1 0.00053 -0.00021 -0.00026
Rb2 0.00091 0.00001 0.00053
Rb3 0.00008 0.00014 0.00017
Rb4 0.00005 -0.00022 0.00022
Rb5 -0.00014 -0.00012 -0.00017
Rb6 -0.00008 0.00012 -0.00016
Au1 -0.00012 -0.00098 0.00049
Au2 0.00004 -0.00069 0.00008
Au3 -0.00004 -0.00066 -0.00007
Au4 0.00011 -0.00093 -0.00046

Ca2 moved by 0.00035 0.00000 -0.01500; energy -126473.019254
F1 -0.00012 0.00029 0.00193
F2 0.00012 0.00245 -0.00134
F3 -0.00008 0.00175 0.00812
F4 -0.00010 -0.01273 -0.00754
F5 0.00027 -0.01101 -0.02952
F6 -0.00014 0.01431 -0.00294
F7 -0.00008 -0.00591 0.00106
F8 -0.00015 0.00229 0.00561
F9 0.00050 0.00419 -0.02656
F10 0.00005 -0.00565 0.00738
F11 -0.00005 -0.00038 0.01129
F12 -0.00024 -0.00342 0.00494
F13 0.00010 0.00132 0.01121
F14 -0.00035 0.00586 0.00053
F15 -0.00041 -0.00630 -0.00113
F16 -0.00554 0.00032 -0.02256
F17 0.00000 0.00625 0.00179
F18 0.00005 -0.00287 0.00903
F19 -0.00005 0.00093 0.00063
F20 0.00009 -0.00089 -0.00171
F21 -0.00018 -0.00056 0.00008
F22 -0.00001 -0.00016 -0.00081
F23 -0.00003 -0.00017 -0.00007
F24 0.00007 -0.00048 -0.00043
F25 0.00010 0.00145 0.00003
F26 0.00008 -0.00017 0.00014
F27 -0.00005 0.00008 -0.00010
F28 0.00018 0.00052 -0.00026
F29 0.00008 -0.00019 0.00050
F30 -0.00007 -0.00002 -0.00026
F31 -0.00022 0.00037 -0.00001
F32 -0.00019 -0.00041 0.00020
F33 -0.00028 0.00044 0.00099
F34 0.00006 -0.00007 -0.00025
F35 -0.00006 -0.00123 -0.00026
F36 0.00001 0.00020 0.00040
K1 -0.00041 0.00064 0.00742
K2 -0.00006 0.00059 -0.00015
Ca1 -0.00124 0.02063 -0.02059
Ca2 0.00728 0.00268 0.11340
Ca3 -0.00001 -0.00081 -0.01862
Ca4 -0.00001 0.02051 -0.01818
Ca5 0.00004 -0.00521 -0.00080
Ca6 -0.00024 -0.01858 -0.01942
Ca7 0.00009 -0.00008 0.00055
Ca8 0.00002 -0.00011 0.00047
Ca9 0.00000 -0.00034 -0.00063
Ca10 -0.00018 -0.00027 -0.00004
Ca11 -0.00004 0.00406 -0.00093
Ca12 0.00011 0.00116 0.00007
Rb1 0.00004 -0.00161 0.00703
Rb2 0.00009 -0.01052 -0.01017
Rb3 0.00012 0.00070 -0.00482
Rb4 0.00003 -0.00034 -0.00072
Rb5 -0.00014 0.00032 -0.00014
Rb6 -0.00009 0.00042 0.00056
Au1 0.00037 0.00239 -0.00088
Au2 0.00023 -0.00197 -0.00254
Au3 -0.00012 -0.00135 0.00076
Au4 0.00047 -0.00329 -0.00197

Ca2 moved by -0.00035 0.00000 0.01500; energy -126473.019260
F1 -0.00010 -0.00043 -0.00191
F2 -0.00010 -0.00127 0.00288
F3 -0.00011 -0.00207 -0.00769
F4 0.00010 0.01300 0.00691
F5 -0.00048 0.01112 0.02964
F6 0.00049 -0.01502 0.00318
F7 -0.00013 0.00575 -0.00101
F8 0.00019 -0.00192 -0.00592
F9 -0.00013 -0.00386 0.02721
F10 -0.00040 0.00654 -0.00764
F11 -0.00009 0.00048 -0.01114
F12 0.00030 0.00346 -0.00272
F13 -0.00001 -0.00096 -0.01150
F14 0.00042 -0.00398 0.00066
F15 0.00072 0.00572 0.00017
F16 0.00507 -0.00056 0.02033
F17 0.00009 -0.00579 -0.00089
F18 -0.00005 0.00266 -0.00815
F19 0.00002 0.00025 -0.00218
F20 0.00012 0.00076 0.00167
F21 -0.00016 -0.00015 -0.00055
F22 0.00000 -0.00002 -0.00007
F23 0.00000 0.00058 0.00037
F24 0.00008 0.00014 -0.00005
F25 0.00010 -0.00159 -0.00010
F26 0.00008 0.00000 -0.00040
F27 -0.00005 0.00028 0.00037
F28 0.00017 0.00033 0.00051
F29 0.00008 -0.00003 0.00007
F30 -0.00007 0.00016 -0.00040
F31 -0.00017 0.00024 -0.00051
F32 0.00011 0.00230 -0.00136
F33 -0.00009 -0.00102 -0.00005
F34 0.00006 0.00021 0.00011
F35 -0.00003 0.00167 -0.00065
F36 0.00001 -0.00011 -0.00010
K1 0.00052 0.00045 -0.00861
K2 -0.00011 0.00042 0.00130
Ca1 0.00116 -0.02057 0.01989
Ca2 -0.00697 -0.00339 -0.11262
Ca3 -0.00004 -0.00005 0.01869
Ca4 0.00036 -0.01976 0.01838
Ca5 0.00001 0.00441 0.00048
Ca6 -0.00001 0.01910 0.01895
Ca7 0.00003 0.00037 0.00019
Ca8 0.00003 -0.00076 -0.00054
Ca9 0.00000 -0.00047 0.00037
Ca10 -0.00018 0.00081 -0.00018
Ca11 -0.00001 -0.00484 0.00130
Ca12 0.00009 -0.00046 0.00035
Rb1 -0.00013 0.00106 -0.00745
Rb2 0.00020 0.01040 0.01054
Rb3 0.00004 -0.00050 0.00514
Rb4 0.00006 -0.00012 0.00114
Rb5 -0.00015 -0.00055 -0.00022
Rb6 -0.00007 -0.00021 -0.00089
Au1 -0.00058 -0.00428 0.00182
Au2 -0.00016 0.00067 0.00269
Au3 0.00005 0.00003 -0.00090
Au4 -0.00026 0.00139 0.00101

Ca2 moved by 0.00000 -0.01500 0.00000; energy -126473.019192
F1 -0.00010 0.00091 0.00100
F2 0.00015 0.00549 0.00070
F3 -0.00009 -0.00450 0.00470
F4 0.00015 -0.00046 -0.01463
F5 -0.00223 -0.04717 -0.01050
F6 -0.00046 0.00120 0.01615
F7 -0.00011 0.00279 -0.00336
F8 0.00010 -0.00384 0.00123
F9 0.00238 -0.03214 0.00116
F10 -0.00018 -0.00163 -0.00279
F11 -0.00002 -0.00859 0.00028
F12 0.00041 -0.02171 -0.00187
F13 0.00000 -0.00594 -0.00227
F14 -0.00039 0.00533 0.00528
F15 0.00066 0.00617 -0.00540
F16 -0.00001 -0.02838 -0.00031
F17 0.00013 0.00232 0.00351
F18 -0.00002 -0.00464 -0.00565
F19 -0.00004 0.00176 -0.00138
F20 0.00004 0.00530 -0.00143
F21 -0.00021 0.00229 -0.00025
F22 0.00004 0.00319 0.00012
F23 0.00013 0.00495 -0.00032
F24 0.00007 0.00323 -0.00034
F25 0.00010 0.00312 0.00066
F26 0.00008 0.00314 -0.00066
F27 -0.00005 0.00337 -0.00031
F28 0.00021 0.00365 0.00087
F29 0.00010 0.00328 0.00021
F30 0.00002 0.00350 -0.00027
F31 -0.00019 0.00344 0.00010
F32 0.00031 0.00453 -0.00192
F33 -0.00064 0.00335 0.00141
F34 0.00007 0.00339 0.00018
F35 -0.00002 0.00430 -0.00116
F36 -0.00001 0.00257 0.00030
K1 -0.00065 -0.01235 -0.00152
K2 -0.00008 -0.00218 0.00040
Ca1 -0.00001 0.01049 0.02114
Ca2 0.00078 0.12176 0.00250
Ca3 -0.00001 0.01224 0.00069
Ca4 0.00032 0.01184 0.02036
Ca5 0.00002 -0.00532 -0.00329
Ca6 -0.00030 0.01246 -0.01770
Ca7 0.00014 -0.00644 0.00011
Ca8 0.00005 -0.00762 -0.00053
Ca9 0.00000 -0.00620 -0.00019
Ca10 -0.00019 -0.00565 -0.00077
Ca11 0.00000 -0.00662 0.00402
Ca12 0.00006 -0.00637 0.00049
Rb1 -0.00002 -0.01352 -0.00072
Rb2 0.00008 0.00357 -0.01076
Rb3 0.00009 0.00123 0.00022
Rb4 0.00006 -0.00277 0.00055
Rb5 -0.00017 -0.00361 0.00050
Rb6 -0.00004 -0.00424 -0.00066
Au1 -0.00108 -0.00663 0.00306
Au2 -0.00005 0.00028 0.00045
Au3 -0.00044 -0.00599 0.00126
Au4 0.00085 -0.00594 -0.00283

Ca2 moved by 0.00000 0.01500 0.00000; energy -126473.019178
F1 -0.00012 -0.00107 -0.00097
F2 -0.00012 -0.00427 0.00085
F3 -0.00010 0.00413 -0.00426
F4 -0.00015 0.00121 0.01409
F5 0.00214 0.04815 0.01163
F6 0.00080 -0.00221 -0.01568
F7 -0.00010 -0.00292 0.00345
F8 -0.00007 0.00426 -0.00152
F9 -0.00191 0.03164 0.00006
F10 -0.00017 0.00243 0.00256
F11 -0.00012 0.00870 -0.00018
F12 -0.00028 0.02181 0.00258
F13 0.00009 0.00629 0.00203
F14 0.00046 -0.00345 -0.00416
F15 -0.00035 -0.00672 0.00435
F16 -0.00017 0.02819 -0.00029
F17 -0.00003 -0.00190 -0.00258
F18 0.00002 0.00449 0.00653
F19 0.00001 -0.00055 -0.00015
F20 0.00018 -0.00547 0.00142
F21 -0.00014 -0.00300 -0.00021
F22 -0.00004 -0.00337 -0.00100
F23 -0.00016 -0.00455 0.00063
F24 0.00008 -0.00357 -0.00013
F25 0.00010 -0.00326 -0.00073
F26 0.00008 -0.00331 0.00039
F27 -0.00005 -0.00301 0.00057
F28 0.00013 -0.00280 -0.00063
F29 0.00007 -0.00350 0.00037
F30 -0.00015 -0.00336 -0.00039
F31 -0.00020 -0.00283 -0.00063
F32 -0.00038 -0.00264 0.00076
F33 0.00027 -0.00392 -0.00047
F34 0.00005 -0.00325 -0.00031
F35 -0.00007 -0.00386 0.00026
F36 0.00002 -0.00249 0.00000
K1 0.00074 0.01324 0.00030
K2 -0.00009 0.00318 0.00075
Ca1 -0.00010 -0.01001 -0.02189
Ca2 -0.00104 -0.12298 -0.00362
Ca3 -0.00004 -0.01313 -0.00061
Ca4 0.00003 -0.01149 -0.02020
Ca5 0.00002 0.00454 0.00292
Ca6 0.00005 -0.01159 0.01723
Ca7 -0.00003 0.00674 0.00064
Ca8 0.00000 0.00675 0.00046
Ca9 0.00000 0.00540 -0.00006
Ca10 -0.00016 0.00620 0.00054
Ca11 -0.00005 0.00583 -0.00372
Ca12 0.00015 0.00707 -0.00008
Rb1 -0.00007 0.01316 0.00030
Rb2 0.00021 -0.00388 0.01113
Rb3 0.00007 -0.00099 0.00010
Rb4 0.00003 0.00231 -0.00012
Rb5 -0.00012 0.00338 -0.00085
Rb6 -0.00013 0.00446 0.00034
Au1 0.00086 0.00473 -0.00211
Au2 0.00013 -0.00164 -0.00031
Au3 0.00036 0.00466 -0.00140
Au4 -0.00063 0.00405 0.00188

Ca3 moved by -0.01500 0.00000 -0.00002; energy -126473.019216
F1 -0.00007 -0.00005 0.00000
F2 0.00001 0.00060 0.00077
F3 -0.00450 0.00003 0.00009
F4 -0.00001 0.00002 -0.00016
F5 -0.00009 -0.00011 0.00013
F6 0.00018 -0.00036 0.00023
F7 -0.00014 -0.00010 0.00005
F8 -0.00141 -0.00082 0.00067
F9 0.00019 0.00029 0.00028
F10 -0.00081 0.00046 -0.00011
F11 -0.05321 -0.00018 0.00043
F12 -0.00012 0.00002 0.00034
F13 -0.04772 -0.00078 -0.00291
F14 0.00005 0.00091 0.00055
F15 0.00016 -0.00026 -0.00048
F16 0.00002 -0.00011 -0.00033
F17 0.00000 0.00022 0.00045
F18 -0.00476 0.00013 0.00065
F19 0.00005 0.00065 -0.00072
F20 0.00011 -0.00008 -0.00001
F21 -0.00017 -0.00034 -0.00023
F22 0.00000 -0.00008 -0.00044
F23 -0.00001 0.00023 0.00015
F24 0.00007 -0.00016 -0.00024
F25 0.00010 -0.00006 -0.00004
F26 0.00008 -0.00007 -0.00013
F27 -0.00005 0.00019 0.00013
F28 0.00017 0.00044 0.00012
F29 0.00008 -0.00009 0.00029
F30 -0.00007 0.00009 -0.00033
F31 -0.00020 0.00033 -0.00026
F32 -0.00004 0.00096 -0.00058
F33 -0.00019 -0.00026 0.00047
F34 0.00006 0.00009 -0.00007
F35 -0.00005 0.00023 -0.00045
F36 0.00001 0.00006 0.00015
K1 0.00006 0.00050 -0.00061
K2 -0.00008 0.00048 0.00057
Ca1 -0.00073 0.00012 -0.00051
Ca2 -0.00004 -0.00037 0.00008
Ca3 0.11823 0.00155 0.00209
Ca4 -0.00165 0.00022 -0.00010
Ca5 0.00002 -0.00041 -0.00016
Ca6 -0.00191 0.00030 -0.00012
Ca7 0.00006 0.00011 0.00037
Ca8 0.00002 -0.00047 -0.00003
Ca9 0.00000 -0.00044 -0.00013
Ca10 -0.00018 0.00024 -0.00011
Ca11 -0.00003 -0.00039 0.00012
Ca12 0.00010 0.00032 0.00020
Rb1 -0.00004 -0.00021 -0.00021
Rb2 -0.00071 0.00006 0.00001
Rb3 -0.00089 0.00000 0.00018
Rb4 0.00005 -0.00025 0.00021
Rb5 -0.00014 -0.00013 -0.00017
Rb6 -0.00008 0.00010 -0.00016
Au1 -0.00011 -0.00097 0.00048
Au2 0.00008 -0.00083 -0.00012
Au3 -0.00004 -0.00068 -0.00007
Au4 0.00011 -0.00094 -0.00048

Ca3 moved by 0.01500 0.00000 0.00002; energy -126473.019216
F1 -0.00014 -0.00009 0.00002
F2 0.00001 0.00060 0.00077
F3 0.00431 -0.00028 0.00032
F4 0.00001 0.00005 -0.00011
F5 -0.00008 -0.00009 0.00013
F6 0.00017 -0.00034 0.00023
F7 -0.00006 -0.00005 0.00004
F8 0.00143 0.00113 -0.00090
F9 0.00020 0.00031 0.00025
F10 0.00046 0.00040 -0.00015
F11 0.05312 -0.00005 0.00324
F12 0.00026 0.00008 0.00033
F13 0.04777 0.00001 -0.00045
F14 0.00002 0.00096 0.00060
F15 0.00016 -0.00029 -0.00051
F16 -0.00025 -0.00010 -0.00037
F17 0.00009 0.00023 0.00046
F18 0.00476 -0.00032 0.00031
F19 -0.00008 0.00057 -0.00081
F20 0.00011 -0.00007 -0.00001
F21 -0.00017 -0.00036 -0.00024
F22 0.00000 -0.00010 -0.00044
F23 -0.00001 0.00020 0.00016
F24 0.00007 -0.00018 -0.00024
F25 0.00010 -0.00008 -0.00003
F26 0.00008 -0.00009 -0.00013
F27 -0.00005 0.00017 0.00013
F28 0.00017 0.00042 0.00013
F29 0.00008 -0.00012 0.00029
F30 -0.00007 0.00006 -0.00033
F31 -0.00020 0.00030 -0.00026
F32 -0.00004 0.00094 -0.00058
F33 -0.00019 -0.00030 0.00047
F34 0.00006 0.00007 -0.00007
F35 -0.00005 0.00022 -0.00046
F36 0.00001 0.00003 0.00015
K1 0.00005 0.00050 -0.00060
K2 -0.00009 0.00051 0.00058
Ca1 0.00062 0.00014 -0.00035
Ca2 -0.00004 -0.00040 0.00010
Ca3 -0.11827 -0.00087 -0.00260
Ca4 0.00200 0.00052 0.00035
Ca5 0.00002 -0.00039 -0.00018
Ca6 0.00167 0.00024 -0.00020
Ca7 0.00006 0.00016 0.00037
Ca8 0.00002 -0.00043 -0.00003
Ca9 0.00000 -0.00039 -0.00013
Ca10 -0.00018 0.00028 -0.00011
Ca11 -0.00002 -0.00042 0.00019
Ca12 0.00010 0.00036 0.00021
Rb1 -0.00005 -0.00024 -0.00022
Rb2 0.00100 -0.00023 0.00034
Rb3 0.00105 0.00016 0.00015
Rb4 0.00005 -0.00022 0.00021
Rb5 -0.00014 -0.00011 -0.00018
Rb6 -0.00008 0.00011 -0.00017
Au1 -0.00011 -0.00094 0.00047
Au2 0.00000 -0.00060 0.00025
Au3 -0.00004 -0.00066 -0.00007
Au4 0.00011 -0.00095 -0.00047

Ca3 moved by 0.00035 0.00000 -0.01500; energy -126473.018822
F1 -0.00008 -0.00056 -0.00225
F2 -0.00007 -0.00121 0.00257
F3 0.00003 -0.00640 -0.01465
F4 0.00004 0.00311 0.00822
F5 -0.00011 0.00052 0.00817
F6 0.00001 -0.00387 0.00765
F7 -0.00012 0.00681 0.00012
F8 0.00151 0.00165 -0.02042
F9 0.00008 0.00015 0.00948
F10 -0.00005 0.01235 0.00174
F11 -0.00020 0.00149 -0.05124
F12 -0.00018 0.00099 0.01242
F13 0.00001 -0.00862 -0.04835
F14 0.00026 -0.00220 0.00218
F15 0.00040 0.00253 0.00183
F16 0.00003 -0.00047 0.01135
F17 0.00010 -0.00604 0.00064
F18 0.00010 0.00315 -0.01759
F19 0.00006 -0.00077 -0.00330
F20 0.00011 0.00098 0.00131
F21 -0.00015 -0.00045 -0.00071
F22 0.00000 -0.00026 -0.00013
F23 -0.00001 0.00022 0.00039
F24 0.00008 -0.00003 -0.00012
F25 0.00010 -0.00178 -0.00013
F26 0.00008 -0.00029 -0.00034
F27 -0.00005 0.00004 0.00043
F28 0.00015 0.00007 0.00062
F29 0.00008 -0.00031 0.00005
F30 -0.00007 -0.00015 -0.00037
F31 -0.00018 -0.00012 -0.00050
F32 0.00004 0.00182 -0.00112
F33 -0.00006 -0.00135 0.00006
F34 0.00006 -0.00002 0.00007
F35 -0.00003 0.00162 -0.00095
F36 0.00001 -0.00032 -0.00010
K1 0.00025 0.00144 -0.00478
K2 -0.00011 0.00107 0.00128
Ca1 -0.00012 -0.01261 -0.02139
Ca2 -0.00009 0.00024 -0.01857
Ca3 -0.00063 -0.00529 0.17053
Ca4 -0.00001 -0.01998 -0.02174
Ca5 0.00001 0.00471 0.00000
Ca6 -0.00004 0.02247 -0.01867
Ca7 0.00002 0.00098 0.00004
Ca8 0.00002 -0.00028 -0.00050
Ca9 0.00000 0.00009 0.00038
Ca10 -0.00018 0.00124 -0.00011
Ca11 0.00002 -0.00545 0.00210
Ca12 0.00010 0.00000 0.00057
Rb1 -0.00008 -0.00112 -0.00468
Rb2 0.00004 0.00858 -0.01098
Rb3 0.00000 -0.00330 0.00946
Rb4 0.00005 0.00004 0.00105
Rb5 -0.00014 -0.00023 -0.00026
Rb6 -0.00008 -0.00021 -0.00102
Au1 -0.00025 -0.00296 0.00099
Au2 -0.00088 0.00742 0.00926
Au3 0.00005 0.00028 -0.00089
Au4 -0.00010 0.00061 0.00078

Ca3 moved by -0.00035 0.00000 0.01500; energy -126473.018816
F1 -0.00014 0.00039 0.00228
F2 0.00010 0.00241 -0.00102
F3 -0.00022 0.00562 0.01544
F4 -0.00004 -0.00305 -0.00851
F5 -0.00005 -0.00071 -0.00789
F6 0.00033 0.00320 -0.00717
F7 -0.00009 -0.00697 -0.00003
F8 -0.00145 -0.00044 0.01981
F9 0.00031 0.00049 -0.00894
F10 -0.00029 -0.01141 -0.00203
F11 -0.00003 -0.00155 0.05328
F12 0.00031 -0.00081 -0.01166
F13 0.00018 0.00823 0.04662
F14 -0.00019 0.00405 -0.00103
F15 -0.00009 -0.00307 -0.00283
F16 -0.00026 0.00029 -0.01202
F17 0.00000 0.00649 0.00030
F18 -0.00011 -0.00236 0.01924
F19 -0.00010 0.00200 0.00177
F20 0.00011 -0.00114 -0.00132
F21 -0.00019 -0.00025 0.00024
F22 0.00000 0.00007 -0.00074
F23 -0.00002 0.00019 -0.00008
F24 0.00007 -0.00032 -0.00035
F25 0.00010 0.00164 0.00007
F26 0.00008 0.00013 0.00007
F27 -0.00005 0.00031 -0.00017
F28 0.00019 0.00078 -0.00037
F29 0.00009 0.00009 0.00053
F30 -0.00006 0.00029 -0.00029
F31 -0.00021 0.00073 -0.00002
F32 -0.00011 0.00008 -0.00004
F33 -0.00031 0.00077 0.00087
F34 0.00006 0.00016 -0.00020
F35 -0.00007 -0.00118 0.00005
F36 0.00001 0.00040 0.00040
K1 -0.00014 -0.00045 0.00356
K2 -0.00006 -0.00006 -0.00013
Ca1 0.00002 0.01279 0.02064
Ca2 0.00001 -0.00106 0.01874
Ca3 0.00058 0.00384 -0.17179
Ca4 0.00036 0.02072 0.02199
Ca5 0.00004 -0.00549 -0.00037
Ca6 -0.00020 -0.02199 0.01819
Ca7 0.00010 -0.00068 0.00071
Ca8 0.00002 -0.00059 0.00043
Ca9 0.00000 -0.00089 -0.00063
Ca10 -0.00018 -0.00069 -0.00013
Ca11 -0.00006 0.00467 -0.00180
Ca12 0.00011 0.00071 -0.00015
Rb1 -0.00001 0.00068 0.00425
Rb2 0.00024 -0.00871 0.01130
Rb3 0.00016 0.00360 -0.00910
Rb4 0.00004 -0.00049 -0.00062
Rb5 -0.00014 -0.00001 -0.00008
Rb6 -0.00009 0.00044 0.00069
Au1 0.00003 0.00105 -0.00004
Au2 0.00096 -0.00883 -0.00911
Au3 -0.00013 -0.00161 0.00075
Au4 0.00031 -0.00248 -0.00171

Ca3 moved by 0.00000 -0.01500 0.00000; energy -126473.019205
F1 -0.00005 0.00583 -0.00115
F2 0.00008 0.00247 -0.00084
F3 -0.00012 -0.01434 -0.00416
F4 -0.00001 -0.00382 0.00518
F5 -0.00001 -0.00656 -0.00153
F6 0.00027 -0.00268 -0.00598
F7 -0.00009 0.00153 0.00312
F8 -0.00166 -0.02517 0.01284
F9 0.00016 -0.00424 0.00211
F10 0.00011 0.00199 0.01114
F11 0.00030 -0.02684 0.00197
F12 0.00029 -0.00952 0.00295
F13 -0.00057 -0.02638 -0.00997
F14 0.00018 -0.00044 -0.00143
F15 0.00006 0.00051 0.00063
F16 -0.00004 -0.01109 -0.00155
F17 0.00006 0.00390 -0.00294
F18 0.00009 -0.02300 -0.00274
F19 -0.00019 0.00632 0.00179
F20 0.00011 0.00121 0.00123
F21 -0.00023 0.00305 0.00041
F22 0.00003 0.00323 -0.00046
F23 0.00013 0.00466 -0.00022
F24 0.00007 0.00299 0.00005
F25 0.00011 0.00424 -0.00045
F26 0.00007 0.00404 -0.00042
F27 -0.00005 0.00336 -0.00051
F28 0.00025 0.00388 0.00009
F29 0.00010 0.00388 0.00031
F30 0.00002 0.00385 -0.00026
F31 -0.00015 0.00434 0.00006
F32 0.00016 0.00372 -0.00078
F33 -0.00073 0.00424 0.00080
F34 0.00008 0.00355 0.00011
F35 -0.00005 0.00416 0.00039
F36 -0.00001 0.00345 0.00003
K1 -0.00001 0.00091 0.00044
K2 -0.00010 -0.00431 0.00050
Ca1 -0.00030 0.00957 -0.01470
Ca2 -0.00003 0.01228 -0.00029
Ca3 0.00116 0.11970 -0.00473
Ca4 -0.00006 0.01385 -0.01880
Ca5 0.00006 -0.00750 0.00366
Ca6 -0.00026 0.00963 0.02251
Ca7 0.00019 -0.00729 0.00080
Ca8 0.00005 -0.00749 -0.00019
Ca9 0.00000 -0.00758 -0.00046
Ca10 -0.00019 -0.00682 -0.00004
Ca11 -0.00009 -0.00555 -0.00459
Ca12 0.00006 -0.00688 -0.00049
Rb1 -0.00004 0.00152 -0.00029
Rb2 0.00011 0.00728 0.00940
Rb3 -0.00007 -0.01199 -0.00265
Rb4 0.00004 -0.00497 -0.00037
Rb5 -0.00017 -0.00375 0.00012
Rb6 -0.00004 -0.00275 0.00007
Au1 -0.00025 -0.00315 0.00135
Au2 0.00108 -0.01743 -0.00130
Au3 -0.00033 -0.00470 0.00075
Au4 0.00023 -0.00289 -0.00072

Ca3 moved by 0.00000 0.01500 0.00000; energy -126473.019177
F1 -0.00017 -0.00596 0.00116
F2 -0.00005 -0.00129 0.00238
F3 -0.00007 0.01231 0.00552
F4 0.00002 0.00394 -0.00547
F5 -0.00015 0.00641 0.00179
F6 0.00007 0.00195 0.00644
F7 -0.00012 -0.00164 -0.00307
F8 0.00180 0.02802 -0.01474
F9 0.00023 0.00483 -0.00160
F10 -0.00045 -0.00120 -0.01127
F11 -0.00045 0.02710 -0.00219
F12 -0.00016 0.00965 -0.00235
F13 0.00067 0.02708 0.00966
F14 -0.00011 0.00236 0.00260
F15 0.00025 -0.00111 -0.00161
F16 -0.00019 0.01089 0.00094
F17 0.00004 -0.00348 0.00383
F18 -0.00012 0.02443 0.00497
F19 0.00016 -0.00515 -0.00334
F20 0.00011 -0.00134 -0.00126
F21 -0.00011 -0.00376 -0.00088
F22 -0.00003 -0.00341 -0.00042
F23 -0.00015 -0.00426 0.00053
F24 0.00008 -0.00334 -0.00053
F25 0.00009 -0.00439 0.00037
F26 0.00010 -0.00421 0.00016
F27 -0.00005 -0.00301 0.00078
F28 0.00009 -0.00304 0.00016
F29 0.00006 -0.00410 0.00026
F30 -0.00016 -0.00371 -0.00040
F31 -0.00024 -0.00373 -0.00058
F32 -0.00023 -0.00184 -0.00038
F33 0.00035 -0.00481 0.00015
F34 0.00005 -0.00342 -0.00025
F35 -0.00005 -0.00372 -0.00131
F36 0.00002 -0.00336 0.00026
K1 0.00012 0.00013 -0.00165
K2 -0.00007 0.00533 0.00065
Ca1 0.00019 -0.00910 0.01403
Ca2 -0.00005 -0.01310 0.00047
Ca3 -0.00128 -0.12351 0.00438
Ca4 0.00041 -0.01352 0.01905
Ca5 -0.00002 0.00672 -0.00397
Ca6 0.00001 -0.00874 -0.02288
Ca7 -0.00007 0.00760 -0.00006
Ca8 0.00000 0.00663 0.00013
Ca9 0.00000 0.00679 0.00020
Ca10 -0.00016 0.00737 -0.00018
Ca11 0.00004 0.00475 0.00496
Ca12 0.00015 0.00759 0.00091
Rb1 -0.00005 -0.00201 -0.00015
Rb2 0.00017 -0.00762 -0.00905
Rb3 0.00023 0.01211 0.00294
Rb4 0.00005 0.00450 0.00080
Rb5 -0.00012 0.00352 -0.00047
Rb6 -0.00013 0.00296 -0.00039
Au1 0.00004 0.00128 -0.00041
Au2 -0.00101 0.01626 0.00136
Au3 0.00026 0.00338 -0.00090
Au4 -0.00001 0.00098 -0.00024

Ca4 moved by -0.01500 0.00000 -0.00002; energy -126473.019238
F1 -0.00011 -0.00008 0.00001
F2 0.00001 0.00058 0.00078
F3 -0.00019 -0.00017 0.00020
F4 -0.04434 -0.00005 -0.00092
F5 -0.00041 -0.00006 0.00016
F6 0.00011 -0.00038 0.00023
F7 -0.00317 -0.00002 -0.00005
F8 0.00008 0.00022 -0.00009
F9 0.00022 0.00029 0.00030
F10 -0.00017 0.00043 -0.00012
F11 -0.00388 0.00047 0.00017
F12 0.00006 0.00008 0.00035
F13 0.00005 0.00020 -0.00015
F14 0.00002 0.00096 0.00060
F15 0.00015 -0.00029 -0.00049
F16 -0.00365 -0.00010 -0.00038
F17 0.00005 0.00019 0.00045
F18 -0.05746 0.00002 -0.00339
F19 0.00000 0.00056 -0.00078
F20 0.00016 -0.00006 -0.00003
F21 -0.00017 -0.00036 -0.00023
F22 0.00000 -0.00010 -0.00044
F23 -0.00001 0.00019 0.00016
F24 0.00007 -0.00018 -0.00024
F25 0.00010 -0.00009 -0.00004
F26 0.00008 -0.00010 -0.00013
F27 -0.00005 0.00017 0.00013
F28 0.00017 0.00042 0.00012
F29 0.00008 -0.00012 0.00029
F30 -0.00007 0.00006 -0.00033
F31 -0.00020 0.00029 -0.00026
F32 -0.00004 0.00094 -0.00058
F33 -0.00019 -0.00030 0.00047
F34 0.00006 0.00006 -0.00007
F35 -0.00008 0.00020 -0.00046
F36 0.00001 0.00003 0.00015
K1 0.00005 0.00052 -0.00062
K2 -0.00009 0.00052 0.00057
Ca1 -0.00005 0.00014 -0.00040
Ca2 -0.00167 -0.00031 -0.00014
Ca3 -0.00185 -0.00079 -0.00025
Ca4 0.11514 -0.00017 0.00514
Ca5 0.00002 -0.00037 -0.00017
Ca6 0.00085 0.00050 -0.00018
Ca7 0.00006 0.00017 0.00037
Ca8 0.00002 -0.00041 -0.00003
Ca9 0.00000 -0.00038 -0.00013
Ca10 -0.00018 0.00029 -0.00011
Ca11 -0.00098 -0.00039 0.00021
Ca12 0.00010 0.00038 0.00021
Rb1 0.00121 -0.00024 -0.00017
Rb2 0.00015 -0.00014 0.00014
Rb3 0.00008 0.00011 0.00017
Rb4 0.00005 -0.00022 0.00022
Rb5 -0.00014 -0.00010 -0.00018
Rb6 -0.00008 0.00011 -0.00016
Au1 -0.00011 -0.00094 0.00047
Au2 -0.00015 -0.00060 0.00004
Au3 -0.00004 -0.00065 -0.00008
Au4 0.00011 -0.00095 -0.00048

Ca4 moved by 0.01500 0.00000 0.00002; energy -126473.019243
F1 -0.00011 -0.00007 0.00001
F2 0.00001 0.00060 0.00077
F3 0.00000 -0.00018 0.00021
F4 0.04442 0.00078 0.00377
F5 0.00024 -0.00008 0.00012
F6 0.00023 -0.00034 0.00025
F7 0.00296 -0.00034 0.00012
F8 -0.00005 0.00020 -0.00018
F9 0.00017 0.00032 0.00025
F10 -0.00017 0.00043 -0.00013
F11 0.00375 -0.00032 -0.00007
F12 0.00007 0.00007 0.00031
F13 0.00004 0.00017 -0.00014
F14 0.00005 0.00093 0.00056
F15 0.00016 -0.00028 -0.00050
F16 0.00343 0.00004 -0.00033
F17 0.00005 0.00023 0.00046
F18 0.05740 0.00000 0.00054
F19 -0.00003 0.00060 -0.00078
F20 0.00006 -0.00010 0.00002
F21 -0.00017 -0.00035 -0.00023
F22 0.00000 -0.00009 -0.00044
F23 -0.00001 0.00021 0.00015
F24 0.00008 -0.00017 -0.00023
F25 0.00010 -0.00007 -0.00003
F26 0.00008 -0.00008 -0.00013
F27 -0.00005 0.00018 0.00013
F28 0.00017 0.00043 0.00012
F29 0.00008 -0.00010 0.00029
F30 -0.00007 0.00007 -0.00033
F31 -0.00020 0.00031 -0.00026
F32 -0.00004 0.00095 -0.00058
F33 -0.00019 -0.00029 0.00047
F34 0.00007 0.00007 -0.00007
F35 -0.00001 0.00025 -0.00045
F36 0.00001 0.00004 0.00015
K1 0.00006 0.00050 -0.00061
K2 -0.00009 0.00050 0.00058
Ca1 -0.00005 0.00015 -0.00035
Ca2 0.00158 -0.00065 0.00035
Ca3 0.00180 -0.00027 0.00026
Ca4 -0.11482 0.00003 -0.00418
Ca5 0.00002 -0.00040 -0.00017
Ca6 -0.00110 0.00026 -0.00023
Ca7 0.00006 0.00015 0.00037
Ca8 0.00002 -0.00044 -0.00004
Ca9 0.00000 -0.00041 -0.00013
Ca10 -0.00018 0.00027 -0.00012
Ca11 0.00093 -0.00035 0.00012
Ca12 0.00010 0.00033 0.00021
Rb1 -0.00129 -0.00023 -0.00029
Rb2 0.00014 -0.00011 0.00021
Rb3 0.00008 0.00011 0.00016
Rb4 0.00004 -0.00023 0.00022
Rb5 -0.00014 -0.00012 -0.00017
Rb6 -0.00008 0.00011 -0.00017
Au1 -0.00011 -0.00095 0.00048
Au2 0.00023 -0.00067 0.00006
Au3 -0.00004 -0.00067 -0.00007
Au4 0.00011 -0.00093 -0.00047

Ca4 moved by 0.00035 0.00000 -0.01500; energy -126473.018786
F1 -0.00010 0.00076 -0.00046
F2 0.00000 -0.00027 0.00054
F3 -0.00008 0.00661 -0.00345
F4 -0.00118 -0.00440 -0.04886
F5 -0.00029 -0.00220 0.01323
F6 0.00021 -0.00502 -0.00398
F7 -0.00008 0.00038 -0.01495
F8 0.00009 -0.00168 0.00703
F9 0.00021 -0.00503 0.00520
F10 -0.00013 0.00099 0.00282
F11 0.00011 0.00075 -0.01906
F12 0.00006 -0.00124 0.00713
F13 0.00007 0.00384 0.00859
F14 -0.00041 0.00514 0.00736
F15 -0.00004 -0.00164 0.00073
F16 0.00006 0.00965 -0.02602
F17 0.00004 0.00016 -0.00097
F18 -0.00035 -0.00128 -0.05436
F19 0.00013 -0.00377 -0.00383
F20 0.00004 0.00550 -0.00302
F21 -0.00015 -0.00095 -0.00102
F22 -0.00001 -0.00019 -0.00066
F23 -0.00002 -0.00005 0.00026
F24 0.00008 0.00026 -0.00081
F25 0.00010 -0.00009 -0.00031
F26 0.00008 -0.00030 -0.00002
F27 -0.00005 0.00018 0.00038
F28 0.00013 0.00031 0.00116
F29 0.00008 -0.00031 0.00006
F30 -0.00007 -0.00018 -0.00010
F31 -0.00024 -0.00038 -0.00009
F32 -0.00008 0.00055 -0.00026
F33 -0.00009 -0.00124 0.00110
F34 0.00006 0.00008 -0.00025
F35 -0.00002 0.00046 -0.00227
F36 0.00001 -0.00002 0.00000
K1 0.00004 0.00300 -0.00056
K2 -0.00007 0.00255 0.00052
Ca1 -0.00004 0.00118 -0.01048
Ca2 -0.00020 0.01977 -0.01819
Ca3 -0.00018 -0.01945 -0.02185
Ca4 0.00192 0.00422 0.17566
Ca5 0.00003 -0.00042 0.00141
Ca6 -0.00027 -0.00031 0.02025
Ca7 0.00001 0.00083 -0.00071
Ca8 0.00002 -0.00051 -0.00003
Ca9 0.00000 0.00025 -0.00006
Ca10 -0.00018 0.00043 0.00030
Ca11 0.00009 -0.00091 0.01226
Ca12 0.00010 0.00043 0.00157
Rb1 -0.00010 -0.01526 -0.01275
Rb2 0.00024 -0.00115 -0.01008
Rb3 0.00006 -0.00213 -0.00051
Rb4 0.00004 -0.00043 0.00004
Rb5 -0.00014 0.00011 -0.00041
Rb6 -0.00007 -0.00189 -0.00104
Au1 0.00008 0.00002 0.00001
Au2 -0.00040 0.00794 -0.00347
Au3 0.00001 -0.00013 -0.00025
Au4 0.00066 -0.00355 -0.00260

Ca4 moved by -0.00035 0.00000 0.01500; energy -126473.018791
F1 -0.00012 -0.00091 0.00048
F2 0.00003 0.00146 0.00101
F3 -0.00011 -0.00696 0.00386
F4 0.00113 0.00489 0.05029
F5 0.00013 0.00208 -0.01308
F6 0.00013 0.00430 0.00447
F7 -0.00013 -0.00056 0.01500
F8 -0.00005 0.00204 -0.00735
F9 0.00018 0.00567 -0.00466
F10 -0.00021 -0.00013 -0.00308
F11 -0.00023 -0.00153 0.01851
F12 0.00007 0.00140 -0.00648
F13 0.00003 -0.00345 -0.00885
F14 0.00049 -0.00328 -0.00622
F15 0.00035 0.00108 -0.00172
F16 -0.00028 -0.01096 0.02580
F17 0.00006 0.00027 0.00188
F18 0.00044 0.00110 0.05337
F19 -0.00016 0.00493 0.00221
F20 0.00017 -0.00566 0.00308
F21 -0.00020 0.00024 0.00054
F22 0.00000 0.00002 -0.00022
F23 0.00000 0.00046 0.00006
F24 0.00007 -0.00060 0.00035
F25 0.00010 -0.00005 0.00024
F26 0.00008 0.00013 -0.00025
F27 -0.00005 0.00018 -0.00011
F28 0.00022 0.00054 -0.00090
F29 0.00008 0.00010 0.00052
F30 -0.00006 0.00032 -0.00057
F31 -0.00015 0.00098 -0.00044
F32 0.00001 0.00135 -0.00090
F33 -0.00029 0.00065 -0.00017
F34 0.00006 0.00006 0.00012
F35 -0.00007 0.00005 0.00135
F36 0.00001 0.00011 0.00029
K1 0.00007 -0.00200 -0.00066
K2 -0.00010 -0.00154 0.00065
Ca1 -0.00007 -0.00092 0.00975
Ca2 0.00012 -0.02077 0.01837
Ca3 0.00012 0.01838 0.02188
Ca4 -0.00163 -0.00184 -0.17496
Ca5 0.00001 -0.00036 -0.00174
Ca6 0.00002 0.00108 -0.02066
Ca7 0.00010 -0.00052 0.00145
Ca8 0.00002 -0.00037 -0.00005
Ca9 0.00000 -0.00106 -0.00019
Ca10 -0.00018 0.00011 -0.00053
Ca11 -0.00014 -0.00006 -0.01191
Ca12 0.00011 0.00024 -0.00115
Rb1 0.00001 0.01495 0.01232
Rb2 0.00005 0.00092 0.01044
Rb3 0.00010 0.00234 0.00084
Rb4 0.00005 -0.00005 0.00039
Rb5 -0.00015 -0.00034 0.00006
Rb6 -0.00009 0.00210 0.00070
Au1 -0.00029 -0.00191 0.00094
Au2 0.00046 -0.00922 0.00368
Au3 -0.00008 -0.00121 0.00010
Au4 -0.00046 0.00168 0.00167

Ca4 moved by 0.00000 -0.01500 0.00000; energy -126473.018858
F1 -0.00008 0.00302 0.00074
F2 0.00013 0.00413 -0.00070
F3 -0.00007 0.00442 0.00502
F4 -0.00072 -0.02959 -0.00564
F5 -0.00008 -0.01203 -0.00370
F6 0.00029 0.00597 -0.00332
F7 0.00003 -0.03453 -0.00019
F8 0.00034 -0.01115 -0.00084
F9 0.00026 0.00072 -0.00478
F10 -0.00017 0.00060 0.00125
F11 0.00009 -0.02243 -0.00078
F12 0.00018 -0.00375 -0.00120
F13 0.00006 -0.00215 0.00552
F14 0.00025 -0.00203 0.00182
F15 0.00046 0.00212 -0.00181
F16 -0.00040 -0.03942 0.01227
F17 -0.00001 0.00670 0.00076
F18 0.00026 -0.02540 0.00064
F19 0.00023 -0.00067 -0.00660
F20 0.00011 0.00354 0.00681
F21 -0.00017 0.00292 -0.00109
F22 0.00003 0.00321 -0.00025
F23 0.00012 0.00453 -0.00019
F24 0.00007 0.00369 0.00043
F25 0.00011 0.00413 0.00015
F26 0.00008 0.00326 -0.00060
F27 -0.00005 0.00302 0.00010
F28 0.00019 0.00290 0.00147
F29 0.00010 0.00379 -0.00015
F30 0.00000 0.00305 -0.00030
F31 -0.00013 0.00311 -0.00048
F32 0.00018 0.00363 -0.00117
F33 -0.00034 0.00108 0.00007
F34 0.00008 0.00376 0.00034
F35 0.00004 0.00954 -0.00121
F36 -0.00001 0.00297 0.00013
K1 -0.00005 -0.00308 0.00171
K2 -0.00015 -0.00223 0.00256
Ca1 -0.00022 0.00196 -0.00008
Ca2 0.00038 0.01135 0.02027
Ca3 -0.00015 0.01335 -0.02032
Ca4 0.00006 0.16585 0.00266
Ca5 0.00004 -0.00776 -0.00014
Ca6 0.00007 -0.02401 -0.00253
Ca7 0.00007 -0.00490 -0.00014
Ca8 0.00005 -0.00752 -0.00100
Ca9 0.00000 -0.00632 0.00041
Ca10 -0.00019 -0.00643 -0.00027
Ca11 0.00001 -0.02345 0.00257
Ca12 0.00003 -0.00876 0.00065
Rb1 -0.00008 0.00412 -0.01279
Rb2 0.00011 0.00654 0.00086
Rb3 0.00007 -0.00261 -0.00203
Rb4 0.00004 -0.00364 -0.00008
Rb5 -0.00016 -0.00326 0.00023
Rb6 -0.00002 -0.00368 -0.00252
Au1 -0.00051 -0.00399 0.00184
Au2 -0.00071 0.00779 0.00436
Au3 -0.00039 -0.00528 0.00111
Au4 0.00004 -0.00071 -0.00001

Ca4 moved by 0.00000 0.01500 0.00000; energy -126473.018868
F1 -0.00013 -0.00317 -0.00071
F2 -0.00010 -0.00294 0.00224
F3 -0.00012 -0.00477 -0.00453
F4 0.00069 0.02944 0.00511
F5 -0.00009 0.01183 0.00401
F6 0.00005 -0.00665 0.00375
F7 -0.00026 0.03867 0.00021
F8 -0.00031 0.01157 0.00050
F9 0.00013 -0.00014 0.00529
F10 -0.00018 0.00023 -0.00149
F11 -0.00019 0.02091 -0.00024
F12 -0.00005 0.00386 0.00186
F13 0.00004 0.00249 -0.00579
F14 -0.00018 0.00394 -0.00066
F15 -0.00014 -0.00270 0.00081
F16 0.00018 0.03639 -0.01104
F17 0.00010 -0.00624 0.00016
F18 -0.00024 0.02504 0.00062
F19 -0.00027 0.00191 0.00512
F20 0.00010 -0.00369 -0.00691
F21 -0.00017 -0.00364 0.00063
F22 -0.00003 -0.00339 -0.00063
F23 -0.00014 -0.00413 0.00050
F24 0.00008 -0.00405 -0.00091
F25 0.00010 -0.00427 -0.00021
F26 0.00009 -0.00343 0.00033
F27 -0.00005 -0.00266 0.00016
F28 0.00015 -0.00205 -0.00123
F29 0.00007 -0.00402 0.00073
F30 -0.00014 -0.00291 -0.00037
F31 -0.00026 -0.00250 -0.00004
F32 -0.00025 -0.00174 0.00001
F33 -0.00004 -0.00163 0.00087
F34 0.00005 -0.00362 -0.00048
F35 -0.00013 -0.00914 0.00031
F36 0.00002 -0.00289 0.00017
K1 0.00016 0.00409 -0.00291
K2 -0.00002 0.00323 -0.00142
Ca1 0.00011 -0.00162 -0.00066
Ca2 -0.00046 -0.01198 -0.02003
Ca3 0.00009 -0.01402 0.02040
Ca4 0.00027 -0.16481 -0.00336
Ca5 0.00000 0.00696 -0.00020
Ca6 -0.00031 0.02441 0.00206
Ca7 0.00004 0.00518 0.00089
Ca8 0.00000 0.00666 0.00094
Ca9 0.00000 0.00552 -0.00067
Ca10 -0.00016 0.00698 0.00004
Ca11 -0.00006 0.02290 -0.00226
Ca12 0.00017 0.00949 -0.00023
Rb1 -0.00001 -0.00472 0.01240
Rb2 0.00018 -0.00678 -0.00051
Rb3 0.00010 0.00284 0.00233
Rb4 0.00005 0.00317 0.00051
Rb5 -0.00012 0.00303 -0.00058
Rb6 -0.00014 0.00390 0.00221
Au1 0.00029 0.00211 -0.00090
Au2 0.00079 -0.00924 -0.00418
Au3 0.00031 0.00396 -0.00125
Au4 0.00017 -0.00121 -0.00094

Ca5 moved by -0.01500 0.00000 -0.00002; energy -126473.019284
F1 -0.00198 -0.00016 0.00090
F2 -0.00055 -0.00008 -0.00328
F3 -0.00033 -0.00023 0.00021
F4 0.00000 0.00004 -0.00015
F5 -0.00008 -0.00009 0.00013
F6 -0.00014 -0.00035 0.00017
F7 -0.00010 -0.00008 0.00003
F8 0.00002 0.00018 -0.00015
F9 0.00020 0.00031 0.00025
F10 -0.00014 0.00043 -0.00007
F11 -0.00008 0.00003 0.00007
F12 0.00007 0.00007 0.00034
F13 0.00005 0.00017 -0.00011
F14 0.00004 0.00094 0.00058
F15 0.00018 -0.00021 -0.00049
F16 -0.00013 -0.00011 -0.00034
F17 -0.04559 0.00137 0.00040
F18 0.00000 -0.00010 0.00044
F19 -0.00002 0.00059 -0.00078
F20 0.00011 -0.00008 -0.00001
F21 -0.00017 -0.00035 -0.00024
F22 -0.00022 -0.00012 -0.00055
F23 -0.00001 0.00007 0.00019
F24 0.00007 -0.00019 -0.00025
F25 -0.05510 -0.00204 -0.00044
F26 0.00008 -0.00005 -0.00010
F27 -0.00005 0.00015 0.00014
F28 0.00017 0.00041 0.00013
F29 0.00007 -0.00009 0.00028
F30 -0.00007 0.00006 -0.00031
F31 -0.00020 0.00031 -0.00025
F32 -0.00002 0.00089 -0.00048
F33 -0.00019 -0.00029 0.00047
F34 0.00005 0.00006 -0.00010
F35 -0.00005 0.00021 -0.00046
F36 -0.00029 0.00009 0.00013
K1 -0.00080 0.00070 -0.00010
K2 -0.00009 0.00051 0.00057
Ca1 -0.00006 0.00011 -0.00042
Ca2 -0.00004 -0.00041 0.00011
Ca3 -0.00003 -0.00040 0.00001
Ca4 0.00017 0.00030 0.00012
Ca5 0.10913 0.00069 0.00340
Ca6 -0.00097 0.00029 -0.00016
Ca7 0.00006 0.00017 0.00035
Ca8 0.00002 -0.00036 0.00002
Ca9 0.00000 -0.00043 -0.00015
Ca10 -0.00113 0.00017 -0.00001
Ca11 -0.00002 -0.00038 0.00017
Ca12 0.00010 0.00036 0.00023
Rb1 -0.00005 -0.00023 -0.00021
Rb2 0.00014 -0.00011 0.00017
Rb3 -0.00109 0.00011 0.00016
Rb4 -0.00136 -0.00038 0.00003
Rb5 -0.00013 -0.00009 -0.00024
Rb6 -0.00008 0.00012 -0.00016
Au1 -0.00010 -0.00093 0.00047
Au2 0.00004 -0.00065 0.00008
Au3 0.00039 0.00002 -0.00043
Au4 0.00011 -0.00094 -0.00047

Ca5 moved by 0.01500 0.00000 0.00002; energy -126473.019285
F1 0.00174 -0.00003 -0.00049
F2 0.00052 0.00122 0.00457
F3 0.00014 -0.00010 0.00025
F4 0.00000 0.00005 -0.00014
F5 -0.00008 -0.00008 0.00013
F6 0.00048 -0.00034 0.00028
F7 -0.00010 -0.00006 0.00003
F8 0.00002 0.00021 -0.00015
F9 0.00019 0.00030 0.00026
F10 -0.00020 0.00042 -0.00019
F11 -0.00006 0.00007 0.00008
F12 0.00007 0.00007 0.00032
F13 0.00005 0.00019 -0.00015
F14 0.00003 0.00095 0.00058
F15 0.00013 -0.00035 -0.00051
F16 -0.00010 -0.00009 -0.00032
F17 0.04571 0.00231 0.00071
F18 0.00000 -0.00008 0.00044
F19 -0.00002 0.00060 -0.00077
F20 0.00011 -0.00007 -0.00001
F21 -0.00017 -0.00035 -0.00023
F22 0.00021 -0.00006 -0.00035
F23 -0.00001 0.00032 0.00012
F24 0.00007 -0.00016 -0.00023
F25 0.05531 -0.00180 0.00016
F26 0.00009 -0.00012 -0.00016
F27 -0.00005 0.00021 0.00012
F28 0.00017 0.00043 0.00012
F29 0.00009 -0.00012 0.00030
F30 -0.00007 0.00008 -0.00035
F31 -0.00020 0.00030 -0.00027
F32 -0.00005 0.00099 -0.00069
F33 -0.00019 -0.00028 0.00047
F34 0.00008 0.00008 -0.00005
F35 -0.00005 0.00023 -0.00045
F36 0.00031 -0.00002 0.00019
K1 0.00092 0.00031 -0.00107
K2 -0.00009 0.00050 0.00058
Ca1 -0.00005 0.00017 -0.00032
Ca2 -0.00004 -0.00040 0.00009
Ca3 -0.00003 -0.00049 0.00005
Ca4 0.00017 0.00026 0.00010
Ca5 -0.10904 -0.00098 -0.00377
Ca6 0.00072 0.00050 -0.00028
Ca7 0.00006 0.00013 0.00039
Ca8 0.00003 -0.00050 -0.00006
Ca9 0.00000 -0.00037 -0.00012
Ca10 0.00077 0.00024 -0.00023
Ca11 -0.00002 -0.00041 0.00016
Ca12 0.00010 0.00034 0.00019
Rb1 -0.00005 -0.00024 -0.00022
Rb2 0.00014 -0.00012 0.00018
Rb3 0.00125 0.00009 0.00012
Rb4 0.00145 -0.00007 0.00034
Rb5 -0.00015 -0.00013 -0.00011
Rb6 -0.00008 0.00010 -0.00016
Au1 -0.00012 -0.00097 0.00049
Au2 0.00004 -0.00068 0.00007
Au3 -0.00046 -0.00127 0.00025
Au4 0.00011 -0.00095 -0.00048

Ca5 moved by 0.00035 0.00000 -0.01500; energy -126473.018734
F1 -0.00046 0.00431 -0.07962
F2 -0.00479 -0.01266 -0.03446
F3 -0.00002 -0.00534 -0.00477
F4 0.00000 0.00041 -0.00059
F5 -0.00008 0.00076 0.00060
F6 0.00017 0.00547 -0.00388
F7 -0.00010 -0.00015 -0.00015
F8 0.00004 -0.00070 0.00005
F9 -0.00014 0.00339 0.00249
F10 -0.00034 -0.00128 0.00629
F11 -0.00007 -0.00097 -0.00143
F12 0.00009 -0.00006 0.00201
F13 0.00004 -0.00150 0.00093
F14 0.00003 0.00094 0.00074
F15 0.00012 0.00083 0.00369
F16 -0.00011 0.00107 -0.00149
F17 0.00116 -0.00089 -0.02153
F18 0.00000 -0.00075 -0.00019
F19 -0.00001 0.00050 -0.00091
F20 0.00011 -0.00022 -0.00016
F21 -0.00016 0.00003 -0.00075
F22 -0.00009 -0.00347 -0.00578
F23 -0.00018 -0.00622 0.00300
F24 0.00007 -0.00095 -0.00097
F25 0.00163 -0.00194 -0.02047
F26 0.00000 0.00404 0.00227
F27 -0.00006 -0.00141 0.00089
F28 0.00017 0.00001 0.00054
F29 0.00008 0.00133 -0.00102
F30 -0.00008 -0.00013 0.00132
F31 -0.00019 0.00120 0.00055
F32 -0.00056 -0.00252 0.00715
F33 -0.00019 -0.00033 0.00066
F34 0.00008 -0.00084 -0.00186
F35 -0.00005 0.00013 -0.00068
F36 0.00000 0.00663 -0.00406
K1 0.00079 -0.00997 -0.00861
K2 -0.00009 0.00035 0.00057
Ca1 -0.00020 0.00001 -0.00766
Ca2 -0.00002 -0.00351 -0.00057
Ca3 -0.00002 0.00338 0.00024
Ca4 0.00018 0.00029 0.00168
Ca5 0.00069 0.00308 0.18331
Ca6 -0.00014 -0.00134 0.01157
Ca7 0.00006 0.00069 -0.00158
Ca8 -0.00001 0.00433 0.00189
Ca9 0.00003 -0.00427 -0.00122
Ca10 -0.00013 -0.00201 0.01198
Ca11 -0.00002 -0.00023 0.00060
Ca12 0.00009 0.00033 0.00210
Rb1 -0.00005 -0.00036 -0.00027
Rb2 0.00015 0.00005 -0.00053
Rb3 0.00040 0.01300 -0.01001
Rb4 -0.00015 -0.01412 -0.01234
Rb5 -0.00012 0.00073 -0.00599
Rb6 -0.00009 0.00057 -0.00013
Au1 0.00082 0.00286 -0.00192
Au2 0.00000 -0.00020 0.00019
Au3 0.00138 0.01855 -0.01139
Au4 0.00012 -0.00093 -0.00049

Ca5 moved by -0.00035 0.00000 0.01500; energy -126473.018743
F1 0.00019 -0.00390 0.07230
F2 0.00525 0.01416 0.04036
F3 -0.00017 0.00501 0.00511
F4 0.00000 -0.00031 0.00030
F5 -0.00009 -0.00093 -0.00032
F6 0.00017 -0.00615 0.00444
F7 -0.00010 0.00001 0.00022
F8 0.00000 0.00110 -0.00036
F9 0.00053 -0.00281 -0.00195
F10 -0.00001 0.00210 -0.00653
F11 -0.00006 0.00110 0.00155
F12 0.00005 0.00018 -0.00134
F13 0.00006 0.00183 -0.00122
F14 0.00004 0.00095 0.00042
F15 0.00019 -0.00142 -0.00468
F16 -0.00012 -0.00123 0.00086
F17 -0.00109 0.00103 0.02236
F18 0.00000 0.00058 0.00106
F19 -0.00002 0.00069 -0.00064
F20 0.00011 0.00007 0.00014
F21 -0.00018 -0.00074 0.00028
F22 0.00008 0.00327 0.00500
F23 0.00015 0.00664 -0.00269
F24 0.00008 0.00060 0.00050
F25 -0.00143 0.00214 0.02042
F26 0.00017 -0.00417 -0.00256
F27 -0.00003 0.00178 -0.00061
F28 0.00017 0.00085 -0.00029
F29 0.00009 -0.00157 0.00157
F30 -0.00006 0.00029 -0.00200
F31 -0.00020 -0.00059 -0.00108
F32 0.00049 0.00442 -0.00829
F33 -0.00019 -0.00024 0.00028
F34 0.00005 0.00096 0.00175
F35 -0.00005 0.00030 -0.00023
F36 0.00001 -0.00656 0.00426
K1 -0.00069 0.01110 0.00739
K2 -0.00008 0.00066 0.00058
Ca1 0.00009 0.00034 0.00691
Ca2 -0.00006 0.00270 0.00071
Ca3 -0.00004 -0.00426 -0.00013
Ca4 0.00017 0.00024 -0.00147
Ca5 -0.00099 -0.00477 -0.18072
Ca6 -0.00011 0.00178 -0.01202
Ca7 0.00006 -0.00041 0.00232
Ca8 0.00006 -0.00522 -0.00201
Ca9 -0.00002 0.00347 0.00101
Ca10 -0.00023 0.00281 -0.01219
Ca11 -0.00003 -0.00056 -0.00027
Ca12 0.00011 0.00039 -0.00169
Rb1 -0.00004 -0.00011 -0.00016
Rb2 0.00014 -0.00028 0.00089
Rb3 -0.00023 -0.01264 0.01032
Rb4 0.00024 0.01350 0.01275
Rb5 -0.00017 -0.00099 0.00565
Rb6 -0.00008 -0.00035 -0.00019
Au1 -0.00104 -0.00476 0.00286
Au2 0.00007 -0.00113 -0.00004
Au3 -0.00145 -0.01998 0.01139
Au4 0.00009 -0.00096 -0.00046

Ca5 moved by 0.00000 -0.01500 0.00000; energy -126473.019033
F1 -0.00012 -0.01934 0.00505
F2 -0.00052 -0.01380 0.00175
F3 -0.00019 0.00737 -0.00658
F4 0.00002 0.00300 0.00041
F5 -0.00007 0.00255 0.00139
F6 -0.00025 0.00681 0.00772
F7 -0.00011 0.00362 -0.00010
F8 -0.00009 0.00407 -0.00037
F9 0.00007 0.00020 0.00326
F10 -0.00010 -0.00094 -0.00277
F11 -0.00009 0.00537 -0.00185
F12 0.00006 0.00078 0.00095
F13 0.00006 0.00118 -0.00230
F14 -0.00017 0.00343 0.00131
F15 -0.00068 -0.00664 0.00239
F16 -0.00012 0.00552 0.00194
F17 -0.00016 -0.05209 -0.00062
F18 -0.00003 0.00345 -0.00015
F19 -0.00009 0.00332 -0.00003
F20 0.00008 0.00271 -0.00001
F21 -0.00022 0.00277 0.00029
F22 -0.00004 0.00539 -0.00838
F23 -0.00006 -0.00129 -0.00147
F24 0.00007 0.00294 -0.00074
F25 -0.00025 -0.05889 -0.00359
F26 0.00010 0.00094 0.00236
F27 -0.00005 0.00183 -0.00157
F28 0.00021 0.00283 0.00016
F29 0.00013 0.00547 0.00172
F30 -0.00004 0.00163 0.00053
F31 -0.00018 0.00326 0.00100
F32 -0.00035 -0.00312 0.00169
F33 -0.00060 0.00309 0.00124
F34 0.00008 0.00472 -0.00178
F35 -0.00003 0.00418 -0.00050
F36 -0.00001 0.00779 0.00674
K1 0.00073 0.00504 -0.01108
K2 -0.00007 -0.00272 0.00015
Ca1 0.00020 0.00231 0.00034
Ca2 -0.00004 -0.00533 -0.00470
Ca3 -0.00005 -0.00755 0.00511
Ca4 0.00019 -0.00708 0.00008
Ca5 0.00086 0.14306 0.00373
Ca6 -0.00022 -0.02312 -0.00156
Ca7 0.00017 -0.00437 0.00012
Ca8 0.00000 -0.00558 0.00505
Ca9 -0.00001 -0.00663 -0.00460
Ca10 -0.00016 -0.02296 0.00031
Ca11 -0.00004 -0.00600 0.00000
Ca12 0.00005 -0.00729 0.00044
Rb1 -0.00005 -0.00327 -0.00045
Rb2 0.00016 -0.00230 -0.00001
Rb3 0.00000 0.00250 0.01111
Rb4 -0.00006 0.00451 -0.01015
Rb5 -0.00013 0.00048 -0.00036
Rb6 -0.00005 -0.00289 0.00006
Au1 0.00077 0.00630 -0.00225
Au2 0.00032 -0.00460 -0.00060
Au3 0.00049 0.00767 0.00187
Au4 0.00053 -0.00432 -0.00190

Ca5 moved by 0.00000 0.01500 0.00000; energy -126473.019022
F1 -0.00010 0.01907 -0.00452
F2 0.00051 0.01488 -0.00052
F3 0.00000 -0.00779 0.00709
F4 -0.00002 -0.00291 -0.00070
F5 -0.00009 -0.00272 -0.00113
F6 0.00060 -0.00758 -0.00733
F7 -0.00010 -0.00377 0.00016
F8 0.00012 -0.00367 0.00007
F9 0.00032 0.00043 -0.00276
F10 -0.00025 0.00182 0.00252
F11 -0.00004 -0.00529 0.00200
F12 0.00007 -0.00063 -0.00029
F13 0.00004 -0.00081 0.00205
F14 0.00024 -0.00154 -0.00015
F15 0.00100 0.00611 -0.00340
F16 -0.00011 -0.00573 -0.00261
F17 0.00027 0.05438 0.00169
F18 0.00003 -0.00364 0.00102
F19 0.00006 -0.00213 -0.00151
F20 0.00013 -0.00286 -0.00002
F21 -0.00012 -0.00348 -0.00075
F22 0.00004 -0.00553 0.00742
F23 0.00004 0.00165 0.00178
F24 0.00008 -0.00329 0.00026
F25 0.00045 0.05690 0.00337
F26 0.00007 -0.00114 -0.00261
F27 -0.00005 -0.00148 0.00183
F28 0.00013 -0.00198 0.00009
F29 0.00003 -0.00568 -0.00113
F30 -0.00010 -0.00150 -0.00119
F31 -0.00021 -0.00266 -0.00152
F32 0.00027 0.00500 -0.00286
F33 0.00022 -0.00366 -0.00029
F34 0.00005 -0.00457 0.00163
F35 -0.00007 -0.00374 -0.00041
F36 0.00002 -0.00764 -0.00637
K1 -0.00062 -0.00413 0.00987
K2 -0.00010 0.00373 0.00100
Ca1 -0.00031 -0.00205 -0.00108
Ca2 -0.00004 0.00452 0.00492
Ca3 -0.00001 0.00667 -0.00508
Ca4 0.00016 0.00764 0.00014
Ca5 -0.00080 -0.14367 -0.00418
Ca6 -0.00002 0.02391 0.00114
Ca7 -0.00005 0.00468 0.00062
Ca8 0.00005 0.00472 -0.00507
Ca9 0.00001 0.00583 0.00431
Ca10 -0.00019 0.02339 -0.00054
Ca11 -0.00001 0.00521 0.00033
Ca12 0.00015 0.00798 -0.00002
Rb1 -0.00004 0.00280 0.00002
Rb2 0.00013 0.00206 0.00037
Rb3 0.00017 -0.00238 -0.01081
Rb4 0.00015 -0.00485 0.01059
Rb5 -0.00016 -0.00068 0.00000
Rb6 -0.00012 0.00311 -0.00038
Au1 -0.00098 -0.00820 0.00320
Au2 -0.00025 0.00327 0.00074
Au3 -0.00055 -0.00883 -0.00210
Au4 -0.00032 0.00244 0.00095

Ca6 moved by -0.01500 0.00000 -0.00002; energy -126473.019443
F1 -0.00004 -0.00006 -0.00005
F2 0.00005 0.00063 0.00081
F3 -0.02553 -0.00029 -0.00120
F4 -0.00005 0.00000 -0.00014
F5 -0.00005 -0.00013 0.00009
F6 -0.05268 -0.00129 0.00362
F7 -0.00010 -0.00010 0.00004
F8 0.00001 0.00020 -0.00015
F9 -0.00005 0.00037 0.00015
F10 -0.00018 0.00047 -0.00015
F11 -0.00322 0.00024 0.00010
F12 0.00006 0.00008 0.00029
F13 -0.00004 0.00020 -0.00014
F14 0.00004 0.00093 0.00057
F15 0.00014 -0.00023 -0.00049
F16 -0.00327 0.00052 0.00008
F17 -0.00260 0.00133 0.00052
F18 -0.00006 -0.00009 0.00046
F19 -0.00002 0.00058 -0.00077
F20 0.00011 -0.00010 -0.00001
F21 -0.00017 -0.00037 -0.00023
F22 0.00000 -0.00011 -0.00043
F23 -0.00001 0.00019 0.00016
F24 0.00007 -0.00019 -0.00024
F25 0.00007 -0.00017 -0.00004
F26 0.00008 -0.00011 -0.00013
F27 -0.00005 0.00016 0.00014
F28 0.00017 0.00041 0.00012
F29 0.00008 -0.00013 0.00029
F30 -0.00007 0.00005 -0.00034
F31 -0.00020 0.00029 -0.00027
F32 -0.00004 0.00095 -0.00059
F33 -0.00019 -0.00031 0.00046
F34 0.00006 0.00005 -0.00007
F35 -0.00005 0.00019 -0.00045
F36 0.00001 0.00002 0.00014
K1 0.00121 0.00086 -0.00134
K2 -0.00009 0.00052 0.00058
Ca1 -0.00006 0.00008 -0.00030
Ca2 -0.00125 -0.00052 -0.00006
Ca3 -0.00182 -0.00047 0.00005
Ca4 0.00115 0.00041 0.00000
Ca5 -0.00082 -0.00053 -0.00020
Ca6 0.08812 -0.00072 -0.00167
Ca7 0.00006 0.00018 0.00037
Ca8 0.00002 -0.00040 -0.00004
Ca9 0.00000 -0.00036 -0.00012
Ca10 -0.00018 0.00034 -0.00012
Ca11 -0.00002 -0.00036 0.00016
Ca12 0.00010 0.00039 0.00021
Rb1 -0.00004 -0.00020 -0.00021
Rb2 0.00014 -0.00011 0.00020
Rb3 0.00119 0.00009 0.00027
Rb4 0.00005 -0.00021 0.00024
Rb5 -0.00014 -0.00010 -0.00018
Rb6 -0.00008 0.00013 -0.00016
Au1 -0.00011 -0.00097 0.00048
Au2 0.00004 -0.00065 0.00007
Au3 -0.00003 -0.00065 -0.00008
Au4 0.00011 -0.00092 -0.00046

Ca6 moved by 0.01500 0.00000 0.00002; energy -126473.019440
F1 -0.00018 -0.00007 0.00007
F2 -0.00002 0.00059 0.00074
F3 0.02533 -0.00029 -0.00052
F4 0.00005 0.00010 -0.00014
F5 -0.00011 -0.00006 0.00020
F6 0.05296 -0.00035 0.00034
F7 -0.00010 -0.00002 0.00003
F8 0.00002 0.00020 -0.00015
F9 0.00044 0.00020 0.00037
F10 -0.00016 0.00037 -0.00009
F11 0.00308 -0.00024 0.00007
F12 0.00007 0.00003 0.00037
F13 0.00013 0.00013 -0.00016
F14 0.00003 0.00097 0.00059
F15 0.00017 -0.00033 -0.00052
F16 0.00305 -0.00091 -0.00083
F17 0.00269 -0.00059 0.00042
F18 0.00006 -0.00008 0.00040
F19 -0.00002 0.00062 -0.00077
F20 0.00011 -0.00004 -0.00001
F21 -0.00017 -0.00033 -0.00023
F22 0.00000 -0.00006 -0.00045
F23 -0.00001 0.00023 0.00015
F24 0.00007 -0.00015 -0.00024
F25 0.00014 0.00003 -0.00003
F26 0.00008 -0.00005 -0.00013
F27 -0.00005 0.00020 0.00013
F28 0.00017 0.00045 0.00013
F29 0.00008 -0.00008 0.00029
F30 -0.00007 0.00010 -0.00033
F31 -0.00020 0.00033 -0.00026
F32 -0.00004 0.00095 -0.00057
F33 -0.00019 -0.00025 0.00048
F34 0.00006 0.00010 -0.00007
F35 -0.00005 0.00026 -0.00046
F36 0.00001 0.00007 0.00016
K1 -0.00112 0.00014 0.00012
K2 -0.00009 0.00048 0.00058
Ca1 -0.00005 0.00026 -0.00043
Ca2 0.00116 -0.00013 0.00027
Ca3 0.00176 -0.00026 0.00002
Ca4 -0.00080 0.00004 0.00020
Ca5 0.00086 -0.00033 -0.00016
Ca6 -0.08822 0.00243 -0.00007
Ca7 0.00006 0.00009 0.00037
Ca8 0.00002 -0.00049 -0.00003
Ca9 0.00000 -0.00045 -0.00014
Ca10 -0.00018 0.00020 -0.00011
Ca11 -0.00002 -0.00045 0.00017
Ca12 0.00010 0.00029 0.00021
Rb1 -0.00005 -0.00027 -0.00023
Rb2 0.00014 -0.00012 0.00016
Rb3 -0.00103 0.00014 0.00007
Rb4 0.00004 -0.00026 0.00019
Rb5 -0.00014 -0.00014 -0.00017
Rb6 -0.00008 0.00008 -0.00016
Au1 -0.00011 -0.00093 0.00047
Au2 0.00004 -0.00069 0.00008
Au3 -0.00005 -0.00070 -0.00006
Au4 0.00011 -0.00097 -0.00049

Ca6 moved by 0.00035 0.00000 -0.01500; energy -126473.018753
F1 -0.00006 0.00610 -0.00259
F2 -0.00015 -0.00546 -0.00014
F3 0.00019 -0.00092 -0.03617
F4 0.00003 0.00561 -0.00369
F5 -0.00007 0.00576 0.00490
F6 0.00279 0.00665 -0.05303
F7 -0.00011 0.00040 -0.00139
F8 0.00009 -0.00494 0.00214
F9 -0.00023 0.00142 0.01400
F10 -0.00018 -0.00053 0.00914
F11 0.00007 0.01056 -0.02564
F12 0.00010 0.00016 0.00784
F13 0.00005 -0.00149 0.01011
F14 -0.00006 0.00188 0.00192
F15 -0.00044 -0.00330 0.00526
F16 0.00057 -0.01430 -0.03076
F17 0.00002 -0.00086 -0.01601
F18 -0.00004 -0.00721 -0.00511
F19 0.00002 -0.00032 -0.00150
F20 0.00009 0.00076 -0.00053
F21 -0.00017 -0.00045 -0.00045
F22 -0.00002 -0.00048 -0.00132
F23 -0.00004 -0.00083 0.00053
F24 0.00008 -0.00023 -0.00043
F25 0.00011 0.00058 -0.00169
F26 0.00007 0.00041 0.00024
F27 -0.00005 -0.00009 0.00026
F28 0.00016 0.00029 0.00035
F29 0.00008 0.00000 0.00010
F30 -0.00007 -0.00008 -0.00007
F31 -0.00020 0.00024 -0.00012
F32 -0.00019 -0.00011 0.00083
F33 -0.00016 -0.00053 0.00060
F34 0.00007 -0.00005 -0.00035
F35 -0.00004 0.00027 -0.00081
F36 0.00001 0.00067 -0.00040
K1 -0.00008 0.01495 -0.01306
K2 -0.00008 0.00091 0.00058
Ca1 0.00000 0.00124 -0.01941
Ca2 -0.00035 -0.01779 -0.01909
Ca3 0.00008 0.02235 -0.01839
Ca4 0.00015 -0.00207 0.02056
Ca5 0.00009 -0.00164 0.01165
Ca6 -0.00310 -0.00606 0.18008
Ca7 0.00005 0.00047 -0.00007
Ca8 0.00002 0.00027 0.00033
Ca9 0.00000 -0.00068 -0.00026
Ca10 -0.00018 -0.00015 0.00125
Ca11 -0.00001 -0.00063 0.00206
Ca12 0.00010 0.00042 0.00069
Rb1 -0.00005 -0.00280 -0.00066
Rb2 0.00019 -0.00025 -0.00459
Rb3 0.00005 -0.01117 -0.01309
Rb4 0.00002 -0.00253 -0.00077
Rb5 -0.00014 0.00015 -0.00098
Rb6 -0.00008 -0.00012 -0.00032
Au1 0.00060 0.00238 -0.00101
Au2 -0.00018 0.00219 0.00058
Au3 0.00022 0.00241 -0.00137
Au4 0.00022 -0.00144 -0.00084

Ca6 moved by -0.00035 0.00000 0.01500; energy -126473.018747
F1 -0.00015 -0.00622 0.00253
F2 0.00018 0.00665 0.00175
F3 -0.00029 0.00052 0.03486
F4 -0.00003 -0.00551 0.00342
F5 -0.00009 -0.00596 -0.00462
F6 -0.00269 -0.00791 0.05520
F7 -0.00009 -0.00053 0.00146
F8 -0.00005 0.00530 -0.00245
F9 0.00062 -0.00083 -0.01357
F10 -0.00017 0.00139 -0.00938
F11 -0.00022 -0.00925 0.02509
F12 0.00004 -0.00004 -0.00718
F13 0.00004 0.00181 -0.01036
F14 0.00013 0.00000 -0.00076
F15 0.00075 0.00277 -0.00627
F16 -0.00083 0.01568 0.03092
F17 0.00008 0.00132 0.01691
F18 0.00004 0.00703 0.00596
F19 -0.00005 0.00151 -0.00005
F20 0.00012 -0.00092 0.00051
F21 -0.00018 -0.00027 -0.00002
F22 0.00002 0.00030 0.00046
F23 0.00002 0.00123 -0.00021
F24 0.00007 -0.00012 -0.00004
F25 0.00009 -0.00079 0.00161
F26 0.00010 -0.00058 -0.00052
F27 -0.00005 0.00045 0.00001
F28 0.00018 0.00056 -0.00010
F29 0.00008 -0.00023 0.00047
F30 -0.00006 0.00022 -0.00060
F31 -0.00019 0.00036 -0.00040
F32 0.00012 0.00201 -0.00200
F33 -0.00021 -0.00005 0.00034
F34 0.00006 0.00018 0.00022
F35 -0.00005 0.00017 -0.00010
F36 0.00001 -0.00060 0.00069
K1 0.00021 -0.01410 0.01186
K2 -0.00009 0.00010 0.00058
Ca1 -0.00012 -0.00095 0.01868
Ca2 0.00028 0.01713 0.01929
Ca3 -0.00013 -0.02304 0.01846
Ca4 0.00020 0.00252 -0.02035
Ca5 -0.00004 0.00105 -0.01195
Ca6 0.00303 0.00452 -0.18052
Ca7 0.00007 -0.00017 0.00082
Ca8 0.00003 -0.00113 -0.00040
Ca9 0.00000 -0.00011 0.00001
Ca10 -0.00018 0.00073 -0.00148
Ca11 -0.00004 -0.00016 -0.00173
Ca12 0.00010 0.00029 -0.00027
Rb1 -0.00004 0.00234 0.00022
Rb2 0.00010 0.00004 0.00495
Rb3 0.00011 0.01125 0.01336
Rb4 0.00007 0.00206 0.00122
Rb5 -0.00015 -0.00039 0.00064
Rb6 -0.00008 0.00035 -0.00001
Au1 -0.00081 -0.00430 0.00197
Au2 0.00025 -0.00351 -0.00042
Au3 -0.00030 -0.00372 0.00121
Au4 -0.00001 -0.00043 -0.00010

Ca6 moved by 0.00000 -0.01500 0.00000; energy -126473.018677
F1 -0.00013 0.00194 0.00796
F2 0.00034 0.00607 -0.00633
F3 -0.00018 -0.03043 0.00047
F4 0.00004 0.00560 0.00396
F5 -0.00009 0.00012 0.00495
F6 -0.00002 -0.03124 0.00738
F7 -0.00012 0.00627 -0.00018
F8 -0.00003 0.00182 -0.00198
F9 0.00039 -0.01033 0.00289
F10 -0.00013 -0.00658 0.00237
F11 0.00003 -0.03477 0.00891
F12 0.00014 -0.00495 0.00198
F13 0.00003 -0.00626 -0.00708
F14 -0.00011 0.00265 0.00165
F15 -0.00028 -0.00465 -0.00188
F16 0.00088 -0.04009 -0.01489
F17 0.00106 -0.04132 -0.00056
F18 -0.00003 0.00664 -0.00422
F19 -0.00009 0.00355 -0.00048
F20 0.00008 0.00340 0.00058
F21 -0.00022 0.00284 0.00000
F22 0.00002 0.00350 -0.00121
F23 0.00010 0.00422 -0.00067
F24 0.00007 0.00331 -0.00018
F25 0.00012 0.00938 0.00048
F26 0.00007 0.00351 -0.00002
F27 -0.00005 0.00327 -0.00060
F28 0.00023 0.00370 0.00054
F29 0.00011 0.00409 0.00046
F30 0.00001 0.00342 -0.00012
F31 -0.00017 0.00389 0.00021
F32 -0.00002 0.00156 0.00006
F33 -0.00067 0.00366 0.00110
F34 0.00008 0.00386 -0.00013
F35 -0.00003 0.00496 -0.00052
F36 -0.00001 0.00374 0.00088
K1 0.00002 0.00440 0.01253
K2 -0.00009 -0.00318 0.00057
Ca1 0.00008 0.01288 -0.00082
Ca2 -0.00058 0.01153 -0.01875
Ca3 -0.00003 0.00865 0.02224
Ca4 0.00030 -0.02380 -0.00058
Ca5 -0.00009 -0.02402 -0.00174
Ca6 -0.00172 0.18966 -0.00558
Ca7 0.00016 -0.00661 0.00034
Ca8 0.00004 -0.00767 0.00033
Ca9 0.00000 -0.00712 -0.00094
Ca10 -0.00020 -0.00886 -0.00021
Ca11 -0.00003 -0.00803 0.00020
Ca12 0.00005 -0.00727 0.00015
Rb1 -0.00006 -0.00359 -0.00209
Rb2 0.00014 0.00062 0.00029
Rb3 0.00023 0.00697 -0.01107
Rb4 0.00002 -0.00376 -0.00222
Rb5 -0.00016 -0.00287 0.00035
Rb6 -0.00003 -0.00361 -0.00045
Au1 0.00006 0.00074 0.00001
Au2 0.00025 -0.00435 0.00065
Au3 -0.00051 -0.00663 0.00262
Au4 0.00053 -0.00442 -0.00177

Ca6 moved by 0.00000 0.01500 0.00000; energy -126473.018682
F1 -0.00009 -0.00210 -0.00786
F2 -0.00031 -0.00486 0.00781
F3 -0.00001 0.03021 0.00009
F4 -0.00004 -0.00552 -0.00430
F5 -0.00007 -0.00025 -0.00469
F6 0.00037 0.03082 -0.00706
F7 -0.00009 -0.00643 0.00024
F8 0.00007 -0.00139 0.00169
F9 0.00000 0.01096 -0.00232
F10 -0.00022 0.00741 -0.00263
F11 -0.00019 0.03736 -0.01062
F12 -0.00001 0.00510 -0.00131
F13 0.00007 0.00665 0.00680
F14 0.00018 -0.00075 -0.00049
F15 0.00059 0.00405 0.00090
F16 -0.00119 0.04256 0.01636
F17 -0.00083 0.03730 0.00125
F18 0.00003 -0.00684 0.00515
F19 0.00006 -0.00235 -0.00106
F20 0.00014 -0.00355 -0.00061
F21 -0.00013 -0.00355 -0.00047
F22 -0.00002 -0.00368 0.00032
F23 -0.00012 -0.00383 0.00098
F24 0.00008 -0.00365 -0.00029
F25 0.00008 -0.00949 -0.00055
F26 0.00009 -0.00368 -0.00024
F27 -0.00005 -0.00291 0.00086
F28 0.00012 -0.00285 -0.00029
F29 0.00006 -0.00430 0.00012
F30 -0.00015 -0.00328 -0.00054
F31 -0.00022 -0.00327 -0.00073
F32 -0.00005 0.00031 -0.00121
F33 0.00029 -0.00422 -0.00016
F34 0.00005 -0.00371 -0.00001
F35 -0.00007 -0.00452 -0.00039
F36 0.00002 -0.00365 -0.00058
K1 0.00010 -0.00325 -0.01371
K2 -0.00008 0.00418 0.00058
Ca1 -0.00019 -0.01257 0.00006
Ca2 0.00051 -0.01252 0.01896
Ca3 -0.00003 -0.00972 -0.02224
Ca4 0.00005 0.02462 0.00081
Ca5 0.00013 0.02300 0.00139
Ca6 0.00143 -0.19004 0.00505
Ca7 -0.00005 0.00690 0.00040
Ca8 0.00001 0.00680 -0.00039
Ca9 0.00000 0.00631 0.00068
Ca10 -0.00016 0.00939 -0.00002
Ca11 -0.00001 0.00724 0.00013
Ca12 0.00015 0.00797 0.00027
Rb1 -0.00003 0.00312 0.00167
Rb2 0.00015 -0.00087 0.00007
Rb3 -0.00007 -0.00661 0.01139
Rb4 0.00007 0.00329 0.00263
Rb5 -0.00013 0.00264 -0.00070
Rb6 -0.00013 0.00382 0.00013
Au1 -0.00027 -0.00260 0.00092
Au2 -0.00018 0.00300 -0.00051
Au3 0.00043 0.00529 -0.00275
Au4 -0.00031 0.00253 0.00082

Rb1 moved by -0.01500 0.00000 -0.00002; energy -126473.019884
F1 -0.00011 -0.00007 0.00001
F2 0.00001 0.00059 0.00077
F3 -0.00009 -0.00017 0.00022
F4 -0.00498 -0.00052 -0.00075
F5 0.00048 -0.00046 0.00011
F6 0.00017 -0.00035 0.00023
F7 -0.00123 -0.00008 0.00020
F8 0.00000 0.00016 -0.00013
F9 0.00020 0.00029 0.00025
F10 -0.00017 0.00042 -0.00012
F11 -0.00007 0.00007 0.00009
F12 0.00007 0.00005 0.00033
F13 0.00005 0.00017 -0.00012
F14 -0.00813 0.00091 -0.00158
F15 0.00016 -0.00029 -0.00050
F16 -0.00018 -0.00006 -0.00035
F17 0.00005 0.00022 0.00046
F18 0.00000 -0.00009 0.00051
F19 -0.00002 0.00063 -0.00069
F20 -0.01545 0.00204 -0.00111
F21 -0.00017 -0.00036 -0.00021
F22 0.00000 -0.00010 -0.00044
F23 -0.00001 0.00020 0.00015
F24 0.00007 -0.00020 -0.00023
F25 0.00010 -0.00007 -0.00003
F26 0.00008 -0.00008 -0.00013
F27 -0.00005 0.00018 0.00012
F28 0.00017 0.00043 0.00009
F29 0.00008 -0.00011 0.00030
F30 -0.00007 0.00008 -0.00034
F31 -0.00020 0.00032 -0.00025
F32 -0.00004 0.00095 -0.00058
F33 -0.00015 -0.00023 0.00050
F34 0.00007 0.00006 -0.00007
F35 -0.00011 0.00017 -0.00042
F36 0.00001 0.00004 0.00015
K1 0.00005 0.00050 -0.00060
K2 -0.00009 0.00049 0.00053
Ca1 -0.00005 0.00017 -0.00038
Ca2 -0.00062 -0.00039 0.00018
Ca3 -0.00003 -0.00044 -0.00001
Ca4 0.00142 0.00023 0.00009
Ca5 0.00002 -0.00040 -0.00017
Ca6 -0.00012 0.00032 -0.00022
Ca7 0.00006 0.00012 0.00040
Ca8 0.00002 -0.00042 -0.00002
Ca9 0.00000 -0.00041 -0.00014
Ca10 -0.00018 0.00028 -0.00012
Ca11 -0.00143 -0.00026 -0.00012
Ca12 0.00010 0.00038 0.00018
Rb1 0.02921 -0.00114 0.00385
Rb2 0.00086 -0.00015 0.00027
Rb3 0.00008 0.00011 0.00016
Rb4 0.00005 -0.00023 0.00021
Rb5 -0.00014 -0.00011 -0.00017
Rb6 0.00047 0.00010 -0.00012
Au1 -0.00011 -0.00095 0.00047
Au2 0.00003 -0.00066 0.00003
Au3 -0.00004 -0.00066 -0.00007
Au4 -0.00029 -0.00121 -0.00084

Rb1 moved by 0.01500 0.00000 0.00002; energy -126473.019883
F1 -0.00011 -0.00008 0.00001
F2 0.00001 0.00059 0.00078
F3 -0.00009 -0.00018 0.00021
F4 0.00498 0.00030 0.00014
F5 -0.00065 0.00038 0.00013
F6 0.00017 -0.00036 0.00024
F7 0.00102 -0.00005 -0.00013
F8 0.00004 0.00025 -0.00016
F9 0.00019 0.00030 0.00027
F10 -0.00017 0.00042 -0.00013
F11 -0.00007 0.00004 0.00005
F12 0.00007 0.00009 0.00034
F13 0.00005 0.00018 -0.00014
F14 0.00821 0.00104 0.00329
F15 0.00016 -0.00029 -0.00050
F16 -0.00005 -0.00013 -0.00032
F17 0.00005 0.00021 0.00045
F18 0.00000 -0.00008 0.00037
F19 -0.00001 0.00057 -0.00085
F20 0.01566 -0.00132 0.00068
F21 -0.00017 -0.00036 -0.00026
F22 0.00000 -0.00009 -0.00044
F23 -0.00001 0.00020 0.00016
F24 0.00008 -0.00016 -0.00024
F25 0.00010 -0.00008 -0.00003
F26 0.00008 -0.00009 -0.00013
F27 -0.00005 0.00018 0.00014
F28 0.00017 0.00042 0.00016
F29 0.00008 -0.00011 0.00028
F30 -0.00007 0.00006 -0.00033
F31 -0.00019 0.00029 -0.00027
F32 -0.00004 0.00094 -0.00058
F33 -0.00023 -0.00034 0.00043
F34 0.00006 0.00007 -0.00007
F35 0.00002 0.00026 -0.00048
F36 0.00001 0.00004 0.00015
K1 0.00005 0.00051 -0.00061
K2 -0.00008 0.00052 0.00062
Ca1 -0.00005 0.00014 -0.00037
Ca2 0.00054 -0.00043 0.00003
Ca3 -0.00003 -0.00045 0.00007
Ca4 -0.00108 0.00033 0.00017
Ca5 0.00002 -0.00039 -0.00017
Ca6 -0.00012 0.00036 -0.00021
Ca7 0.00005 0.00019 0.00034
Ca8 0.00002 -0.00044 -0.00004
Ca9 0.00000 -0.00039 -0.00011
Ca10 -0.00018 0.00028 -0.00011
Ca11 0.00138 -0.00050 0.00037
Ca12 0.00010 0.00033 0.00023
Rb1 -0.02930 -0.00006 -0.00406
Rb2 -0.00056 -0.00008 0.00005
Rb3 0.00008 0.00011 0.00016
Rb4 0.00004 -0.00023 0.00022
Rb5 -0.00014 -0.00011 -0.00018
Rb6 -0.00064 0.00012 -0.00020
Au1 -0.00011 -0.00094 0.00047
Au2 0.00004 -0.00068 0.00011
Au3 -0.00004 -0.00066 -0.00008
Au4 0.00050 -0.00067 -0.00008

Rb1 moved by 0.00035 0.00000 -0.01500; energy -126473.019700
F1 -0.00011 -0.00007 0.00017
F2 0.00002 0.00069 0.00065
F3 -0.00009 0.00021 0.00082
F4 -0.00027 -0.00078 -0.00828
F5 -0.00008 0.00459 -0.00538
F6 0.00018 0.00028 -0.00021
F7 -0.00007 -0.00067 0.00139
F8 -0.00002 -0.00030 0.00275
F9 0.00020 -0.00013 -0.00092
F10 -0.00015 -0.00020 0.00037
F11 -0.00008 0.00166 0.00197
F12 0.00012 -0.00235 -0.00021
F13 0.00003 -0.00065 0.00167
F14 -0.00301 0.00483 -0.01089
F15 0.00011 -0.00062 -0.00062
F16 -0.00016 0.00301 -0.00201
F17 0.00004 0.00061 0.00051
F18 0.00004 0.00049 0.00571
F19 -0.00012 0.00216 0.00365
F20 -0.00029 0.00608 -0.00968
F21 -0.00022 -0.00077 0.00100
F22 0.00000 -0.00028 -0.00047
F23 -0.00001 0.00011 0.00002
F24 0.00007 -0.00122 -0.00056
F25 0.00010 -0.00006 -0.00001
F26 0.00008 0.00007 0.00002
F27 -0.00005 0.00028 -0.00052
F28 0.00020 0.00118 -0.00152
F29 0.00008 -0.00048 0.00081
F30 -0.00005 0.00055 -0.00033
F31 -0.00027 0.00102 0.00043
F32 -0.00004 0.00092 -0.00054
F33 -0.00056 0.00304 0.00234
F34 0.00006 -0.00045 -0.00027
F35 -0.00009 -0.00370 0.00116
F36 0.00001 0.00000 0.00031
K1 0.00004 0.00048 -0.00021
K2 0.00001 0.00022 -0.00205
Ca1 -0.00008 0.00237 -0.00053
Ca2 -0.00001 -0.00087 0.00733
Ca3 -0.00001 -0.00052 -0.00442
Ca4 0.00022 -0.01240 -0.01244
Ca5 0.00002 -0.00062 -0.00022
Ca6 -0.00011 -0.00154 -0.00065
Ca7 0.00017 -0.00188 0.00140
Ca8 0.00002 0.00014 0.00080
Ca9 0.00000 -0.00073 -0.00106
Ca10 -0.00018 0.00057 -0.00029
Ca11 -0.00013 0.01004 -0.01239
Ca12 0.00013 0.00278 -0.00077
Rb1 0.00309 -0.01271 0.05400
Rb2 0.00024 0.00633 -0.00714
Rb3 0.00009 0.00021 -0.00028
Rb4 0.00004 -0.00025 0.00010
Rb5 -0.00014 -0.00024 -0.00006
Rb6 -0.00014 0.00176 0.00366
Au1 -0.00009 -0.00076 0.00042
Au2 0.00022 -0.00167 -0.00262
Au3 -0.00004 -0.00067 0.00000
Au4 0.00083 -0.00909 -0.00603

Rb1 moved by -0.00035 0.00000 0.01500; energy -126473.019693
F1 -0.00011 -0.00008 -0.00015
F2 0.00001 0.00050 0.00090
F3 -0.00010 -0.00056 -0.00039
F4 0.00026 0.00056 0.00770
F5 -0.00008 -0.00473 0.00560
F6 0.00016 -0.00099 0.00067
F7 -0.00013 0.00060 -0.00184
F8 0.00005 0.00070 -0.00306
F9 0.00019 0.00072 0.00145
F10 -0.00019 0.00105 -0.00062
F11 -0.00005 -0.00155 -0.00184
F12 0.00001 0.00250 0.00090
F13 0.00006 0.00102 -0.00194
F14 0.00321 -0.00286 0.01294
F15 0.00020 0.00005 -0.00037
F16 -0.00007 -0.00321 0.00132
F17 0.00005 -0.00018 0.00040
F18 -0.00004 -0.00066 -0.00485
F19 0.00009 -0.00097 -0.00520
F20 0.00052 -0.00605 0.00966
F21 -0.00012 0.00005 -0.00147
F22 0.00000 0.00010 -0.00040
F23 -0.00001 0.00029 0.00030
F24 0.00008 0.00087 0.00008
F25 0.00010 -0.00009 -0.00005
F26 0.00008 -0.00024 -0.00029
F27 -0.00005 0.00009 0.00079
F28 0.00014 -0.00033 0.00179
F29 0.00008 0.00026 -0.00024
F30 -0.00008 -0.00041 -0.00033
F31 -0.00012 -0.00042 -0.00096
F32 -0.00003 0.00097 -0.00062
F33 0.00018 -0.00362 -0.00140
F34 0.00007 0.00059 0.00013
F35 -0.00001 0.00411 -0.00209
F36 0.00001 0.00008 -0.00001
K1 0.00007 0.00053 -0.00101
K2 -0.00018 0.00080 0.00321
Ca1 -0.00003 -0.00208 -0.00023
Ca2 -0.00007 0.00014 -0.00715
Ca3 -0.00004 -0.00038 0.00450
Ca4 0.00013 0.01278 0.01263
Ca5 0.00002 -0.00016 -0.00011
Ca6 -0.00013 0.00222 0.00024
Ca7 -0.00006 0.00219 -0.00068
Ca8 0.00003 -0.00102 -0.00087
Ca9 0.00000 -0.00006 0.00080
Ca10 -0.00018 -0.00002 0.00006
Ca11 0.00008 -0.01070 0.01270
Ca12 0.00008 -0.00207 0.00121
Rb1 -0.00333 0.01232 -0.05453
Rb2 0.00005 -0.00670 0.00758
Rb3 0.00008 0.00001 0.00060
Rb4 0.00005 -0.00021 0.00033
Rb5 -0.00014 0.00001 -0.00029
Rb6 -0.00002 -0.00159 -0.00399
Au1 -0.00013 -0.00112 0.00053
Au2 -0.00014 0.00034 0.00278
Au3 -0.00003 -0.00066 -0.00015
Au4 -0.00061 0.00724 0.00515

Rb1 moved by 0.00000 -0.01500 0.00000; energy -126473.019511
F1 -0.00009 0.00137 0.00008
F2 0.00006 0.00237 0.00038
F3 -0.00009 0.00047 0.00102
F4 -0.00054 -0.01101 0.00093
F5 -0.00031 -0.02864 0.00450
F6 0.00018 0.00181 0.00103
F7 -0.00008 -0.00980 -0.00125
F8 0.00020 -0.00450 -0.00183
F9 0.00016 0.00402 -0.00108
F10 -0.00021 0.00190 -0.00100
F11 -0.00008 -0.00001 0.00159
F12 0.00004 0.00200 -0.00272
F13 0.00006 -0.00007 -0.00099
F14 0.00020 -0.00618 -0.00088
F15 0.00047 0.00222 -0.00120
F16 -0.00011 0.00269 0.00327
F17 0.00004 0.00232 0.00071
F18 0.00006 -0.00291 0.00406
F19 -0.00002 -0.00150 -0.00285
F20 0.00174 -0.01906 0.00487
F21 -0.00016 0.00044 -0.00121
F22 0.00002 0.00182 -0.00039
F23 0.00007 0.00285 0.00002
F24 0.00008 0.00260 -0.00156
F25 0.00010 0.00187 0.00006
F26 0.00008 0.00154 -0.00031
F27 -0.00005 0.00228 0.00031
F28 0.00013 0.00231 0.00271
F29 0.00009 0.00164 -0.00010
F30 -0.00002 0.00180 0.00009
F31 -0.00020 0.00119 0.00009
F32 0.00011 0.00269 -0.00105
F33 -0.00015 -0.00067 0.00088
F34 0.00007 0.00215 -0.00026
F35 -0.00003 0.00111 -0.00339
F36 0.00000 0.00147 0.00003
K1 0.00006 -0.00193 -0.00060
K2 -0.00010 0.00077 0.00083
Ca1 -0.00012 -0.00342 0.00263
Ca2 -0.00004 -0.01384 -0.00126
Ca3 -0.00001 0.00134 -0.00087
Ca4 0.00019 0.00475 -0.01504
Ca5 0.00003 -0.00343 -0.00029
Ca6 -0.00008 -0.00302 -0.00280
Ca7 0.00000 -0.00259 -0.00185
Ca8 0.00004 -0.00518 -0.00030
Ca9 0.00001 -0.00295 -0.00002
Ca10 -0.00018 -0.00314 0.00007
Ca11 0.00012 0.00425 0.01398
Ca12 0.00007 -0.00318 0.00250
Rb1 -0.00051 0.07935 -0.01255
Rb2 -0.00004 0.00266 0.00913
Rb3 0.00006 -0.00123 0.00025
Rb4 0.00005 -0.00195 0.00024
Rb5 -0.00015 -0.00198 -0.00010
Rb6 -0.00008 -0.00924 -0.00167
Au1 -0.00042 -0.00332 0.00150
Au2 -0.00034 0.00463 0.00088
Au3 -0.00023 -0.00322 0.00048
Au4 -0.00031 0.00126 0.00011

Rb1 moved by 0.00000 0.01500 0.00000; energy -126473.019512
F1 -0.00012 -0.00151 -0.00006
F2 -0.00003 -0.00116 0.00116
F3 -0.00010 -0.00082 -0.00059
F4 0.00052 0.01073 -0.00149
F5 0.00012 0.02639 -0.00374
F6 0.00016 -0.00250 -0.00056
F7 -0.00013 0.00965 0.00129
F8 -0.00017 0.00486 0.00151
F9 0.00023 -0.00339 0.00159
F10 -0.00013 -0.00105 0.00074
F11 -0.00005 0.00010 -0.00144
F12 0.00010 -0.00186 0.00335
F13 0.00004 0.00041 0.00072
F14 -0.00015 0.00808 0.00206
F15 -0.00015 -0.00277 0.00020
F16 -0.00012 -0.00287 -0.00388
F17 0.00005 -0.00188 0.00020
F18 -0.00006 0.00271 -0.00318
F19 -0.00002 0.00270 0.00130
F20 -0.00161 0.01980 -0.00545
F21 -0.00019 -0.00114 0.00075
F22 -0.00002 -0.00200 -0.00048
F23 -0.00009 -0.00244 0.00030
F24 0.00007 -0.00295 0.00110
F25 0.00010 -0.00201 -0.00013
F26 0.00008 -0.00170 0.00004
F27 -0.00005 -0.00192 -0.00005
F28 0.00022 -0.00146 -0.00248
F29 0.00007 -0.00185 0.00068
F30 -0.00011 -0.00165 -0.00076
F31 -0.00019 -0.00057 -0.00062
F32 -0.00018 -0.00079 -0.00011
F33 -0.00023 0.00013 0.00007
F34 0.00006 -0.00201 0.00013
F35 -0.00007 -0.00066 0.00249
F36 0.00001 -0.00138 0.00026
K1 0.00005 0.00293 -0.00062
K2 -0.00008 0.00023 0.00032
Ca1 0.00001 0.00371 -0.00334
Ca2 -0.00004 0.01285 0.00142
Ca3 -0.00005 -0.00219 0.00094
Ca4 0.00016 -0.00409 0.01517
Ca5 0.00002 0.00264 -0.00005
Ca6 -0.00016 0.00369 0.00234
Ca7 0.00011 0.00286 0.00261
Ca8 0.00001 0.00430 0.00023
Ca9 0.00000 0.00213 -0.00024
Ca10 -0.00017 0.00367 -0.00031
Ca11 -0.00017 -0.00511 -0.01366
Ca12 0.00013 0.00386 -0.00209
Rb1 0.00055 -0.07827 0.01253
Rb2 0.00033 -0.00282 -0.00870
Rb3 0.00010 0.00145 0.00007
Rb4 0.00004 0.00147 0.00019
Rb5 -0.00013 0.00173 -0.00025
Rb6 -0.00008 0.00958 0.00135
Au1 0.00020 0.00142 -0.00055
Au2 0.00042 -0.00594 -0.00073
Au3 0.00015 0.00189 -0.00063
Au4 0.00054 -0.00323 -0.00110

Rb2 moved by -0.01500 0.00000 -0.00002; energy -126473.019805
F1 -0.00011 -0.00008 0.00001
F2 0.00001 0.00058 0.00077
F3 -0.00010 -0.00016 0.00020
F4 0.00000 0.00009 -0.00018
F5 0.00080 0.00029 0.00127
F6 0.00017 -0.00036 0.00021
F7 -0.00009 -0.00005 0.00001
F8 -0.02252 0.00024 0.00009
F9 0.00010 0.00025 0.00024
F10 -0.00016 0.00040 -0.00009
F11 -0.00006 0.00008 0.00004
F12 -0.00565 0.00020 0.00046
F13 -0.00104 0.00017 -0.00003
F14 -0.00978 0.00306 -0.00022
F15 0.00015 -0.00031 -0.00049
F16 -0.00011 -0.00009 -0.00039
F17 0.00005 0.00021 0.00045
F18 0.00003 -0.00007 0.00040
F19 0.00006 0.00057 -0.00081
F20 0.00009 -0.00006 -0.00001
F21 -0.00017 -0.00037 -0.00024
F22 0.00000 -0.00010 -0.00044
F23 -0.00001 0.00018 0.00016
F24 0.00007 -0.00018 -0.00024
F25 0.00010 -0.00008 -0.00004
F26 0.00008 -0.00010 -0.00013
F27 -0.00005 0.00017 0.00014
F28 0.00017 0.00042 0.00013
F29 0.00008 -0.00012 0.00029
F30 -0.00007 0.00005 -0.00033
F31 -0.00019 0.00028 -0.00027
F32 -0.00004 0.00093 -0.00058
F33 -0.00014 -0.00034 0.00047
F34 0.00006 0.00006 -0.00007
F35 -0.00005 0.00022 -0.00046
F36 0.00001 0.00003 0.00015
K1 0.00005 0.00053 -0.00060
K2 -0.00009 0.00052 0.00059
Ca1 0.00119 0.00006 -0.00047
Ca2 -0.00081 -0.00048 0.00000
Ca3 -0.00089 -0.00048 -0.00008
Ca4 0.00018 0.00023 0.00020
Ca5 0.00002 -0.00038 -0.00016
Ca6 -0.00012 0.00033 -0.00017
Ca7 0.00006 0.00018 0.00036
Ca8 0.00002 -0.00041 -0.00003
Ca9 0.00000 -0.00037 -0.00013
Ca10 -0.00018 0.00030 -0.00011
Ca11 -0.00001 -0.00041 0.00019
Ca12 0.00010 0.00037 0.00022
Rb1 0.00066 -0.00042 -0.00010
Rb2 0.03951 -0.00216 -0.00008
Rb3 0.00008 0.00011 0.00015
Rb4 0.00004 -0.00022 0.00021
Rb5 -0.00014 -0.00010 -0.00018
Rb6 -0.00008 0.00012 -0.00017
Au1 -0.00010 -0.00092 0.00046
Au2 -0.00104 -0.00083 -0.00019
Au3 -0.00004 -0.00065 -0.00008
Au4 -0.00032 -0.00092 -0.00050

Rb2 moved by 0.01500 0.00000 0.00002; energy -126473.019810
F1 -0.00011 -0.00007 0.00001
F2 0.00001 0.00060 0.00077
F3 -0.00009 -0.00018 0.00022
F4 0.00000 0.00001 -0.00012
F5 -0.00097 -0.00044 -0.00089
F6 0.00017 -0.00035 0.00025
F7 -0.00011 -0.00008 0.00004
F8 0.02256 0.00024 0.00090
F9 0.00029 0.00035 0.00028
F10 -0.00018 0.00045 -0.00016
F11 -0.00007 0.00003 0.00010
F12 0.00579 -0.00054 0.00008
F13 0.00113 0.00020 -0.00023
F14 0.00984 -0.00056 0.00116
F15 0.00016 -0.00026 -0.00050
F16 -0.00012 -0.00010 -0.00028
F17 0.00005 0.00023 0.00046
F18 -0.00003 -0.00010 0.00046
F19 -0.00009 0.00062 -0.00075
F20 0.00013 -0.00008 -0.00002
F21 -0.00017 -0.00034 -0.00023
F22 0.00000 -0.00008 -0.00044
F23 -0.00001 0.00022 0.00015
F24 0.00007 -0.00017 -0.00024
F25 0.00010 -0.00006 -0.00003
F26 0.00008 -0.00007 -0.00013
F27 -0.00005 0.00019 0.00013
F28 0.00017 0.00043 0.00012
F29 0.00008 -0.00010 0.00029
F30 -0.00007 0.00008 -0.00033
F31 -0.00020 0.00032 -0.00026
F32 -0.00004 0.00096 -0.00059
F33 -0.00024 -0.00024 0.00047
F34 0.00007 0.00008 -0.00007
F35 -0.00005 0.00022 -0.00045
F36 0.00001 0.00005 0.00015
K1 0.00006 0.00048 -0.00062
K2 -0.00008 0.00049 0.00056
Ca1 -0.00129 0.00029 -0.00027
Ca2 0.00073 -0.00032 0.00017
Ca3 0.00083 -0.00044 0.00019
Ca4 0.00017 0.00031 0.00004
Ca5 0.00002 -0.00041 -0.00017
Ca6 -0.00012 0.00034 -0.00025
Ca7 0.00006 0.00012 0.00038
Ca8 0.00002 -0.00046 -0.00003
Ca9 0.00000 -0.00042 -0.00013
Ca10 -0.00018 0.00026 -0.00012
Ca11 -0.00003 -0.00038 0.00016
Ca12 0.00010 0.00034 0.00021
Rb1 -0.00076 -0.00008 -0.00030
Rb2 -0.03921 0.00164 -0.00070
Rb3 0.00008 0.00011 0.00017
Rb4 0.00005 -0.00024 0.00022
Rb5 -0.00014 -0.00013 -0.00017
Rb6 -0.00008 0.00010 -0.00015
Au1 -0.00011 -0.00097 0.00048
Au2 0.00111 -0.00047 0.00039
Au3 -0.00004 -0.00068 -0.00007
Au4 0.00053 -0.00094 -0.00046

Rb2 moved by 0.00035 0.00000 -0.01500; energy -126473.019415
F1 -0.00011 -0.00034 0.00023
F2 0.00002 0.00111 0.00091
F3 -0.00009 -0.00193 0.00216
F4 0.00003 -0.00052 0.00596
F5 0.00134 -0.00794 -0.02969
F6 0.00015 0.00068 0.00220
F7 -0.00009 -0.00070 0.00332
F8 -0.00032 0.00383 -0.02742
F9 0.00015 0.00455 -0.00051
F10 -0.00022 0.00005 -0.00271
F11 -0.00006 -0.00126 0.00442
F12 0.00036 0.00053 -0.00890
F13 0.00006 -0.00383 -0.00388
F14 0.00010 0.00149 -0.00777
F15 0.00032 0.00090 -0.00119
F16 -0.00006 0.00090 0.00450
F17 0.00006 0.00033 0.00105
F18 0.00001 -0.00046 0.00631
F19 -0.00008 0.00363 0.00160
F20 0.00016 -0.00259 0.00220
F21 -0.00019 0.00021 0.00021
F22 0.00000 0.00013 -0.00030
F23 0.00000 0.00055 0.00010
F24 0.00007 -0.00022 0.00015
F25 0.00010 0.00009 0.00011
F26 0.00008 0.00021 -0.00023
F27 -0.00005 0.00030 0.00001
F28 0.00020 0.00058 -0.00034
F29 0.00008 0.00021 0.00039
F30 -0.00006 0.00034 -0.00048
F31 -0.00015 0.00084 -0.00045
F32 0.00001 0.00134 -0.00081
F33 -0.00017 -0.00012 -0.00029
F34 0.00007 0.00025 0.00007
F35 -0.00007 0.00037 0.00067
F36 0.00001 0.00022 0.00021
K1 0.00008 -0.00088 -0.00100
K2 -0.00011 -0.00115 0.00093
Ca1 -0.00004 -0.00268 0.01027
Ca2 -0.00033 -0.01143 -0.01030
Ca3 -0.00015 0.00874 -0.01109
Ca4 0.00015 0.00096 -0.01017
Ca5 0.00002 -0.00059 -0.00088
Ca6 -0.00010 0.00043 -0.00499
Ca7 0.00008 -0.00037 0.00094
Ca8 0.00003 -0.00073 -0.00012
Ca9 0.00000 -0.00108 -0.00009
Ca10 -0.00018 -0.00013 -0.00035
Ca11 -0.00009 -0.00020 -0.00567
Ca12 0.00010 -0.00017 -0.00060
Rb1 0.00006 0.00876 -0.00762
Rb2 -0.00061 0.00547 0.09162
Rb3 0.00009 0.00123 0.00024
Rb4 0.00005 -0.00031 0.00033
Rb5 -0.00015 -0.00040 -0.00003
Rb6 -0.00008 0.00105 0.00014
Au1 -0.00025 -0.00175 0.00086
Au2 0.00031 -0.01047 -0.00656
Au3 -0.00007 -0.00113 0.00003
Au4 -0.00064 0.00307 0.00209

Rb2 moved by -0.00035 0.00000 0.01500; energy -126473.019424
F1 -0.00010 0.00019 -0.00021
F2 0.00001 0.00009 0.00063
F3 -0.00010 0.00159 -0.00172
F4 -0.00002 0.00061 -0.00622
F5 -0.00141 0.00705 0.02775
F6 0.00020 -0.00137 -0.00173
F7 -0.00012 0.00054 -0.00324
F8 0.00032 -0.00334 0.02854
F9 0.00024 -0.00391 0.00099
F10 -0.00012 0.00078 0.00248
F11 -0.00007 0.00137 -0.00428
F12 -0.00022 -0.00047 0.00951
F13 0.00003 0.00404 0.00379
F14 -0.00003 0.00058 0.00896
F15 0.00000 -0.00147 0.00019
F16 -0.00017 -0.00108 -0.00515
F17 0.00004 0.00013 -0.00014
F18 -0.00001 0.00026 -0.00543
F19 0.00005 -0.00243 -0.00313
F20 0.00006 0.00242 -0.00223
F21 -0.00016 -0.00092 -0.00067
F22 -0.00001 -0.00031 -0.00058
F23 -0.00002 -0.00014 0.00021
F24 0.00008 -0.00012 -0.00062
F25 0.00010 -0.00023 -0.00018
F26 0.00008 -0.00038 -0.00003
F27 -0.00005 0.00006 0.00025
F28 0.00015 0.00027 0.00058
F29 0.00008 -0.00043 0.00019
F30 -0.00007 -0.00019 -0.00019
F31 -0.00024 -0.00022 -0.00007
F32 -0.00008 0.00055 -0.00035
F33 -0.00021 -0.00043 0.00125
F34 0.00006 -0.00011 -0.00021
F35 -0.00003 0.00006 -0.00158
F36 0.00001 -0.00014 0.00008
K1 0.00003 0.00188 -0.00021
K2 -0.00006 0.00216 0.00021
Ca1 -0.00007 0.00309 -0.01100
Ca2 0.00024 0.01046 0.01043
Ca3 0.00010 -0.00971 0.01120
Ca4 0.00019 -0.00041 0.01036
Ca5 0.00003 -0.00021 0.00054
Ca6 -0.00015 0.00021 0.00455
Ca7 0.00004 0.00065 -0.00020
Ca8 0.00002 -0.00014 0.00006
Ca9 0.00000 0.00027 -0.00017
Ca10 -0.00018 0.00067 0.00012
Ca11 0.00004 -0.00056 0.00598
Ca12 0.00010 0.00088 0.00102
Rb1 -0.00014 -0.00907 0.00711
Rb2 0.00082 -0.00509 -0.09061
Rb3 0.00007 -0.00102 0.00008
Rb4 0.00004 -0.00016 0.00010
Rb5 -0.00014 0.00017 -0.00032
Rb6 -0.00009 -0.00082 -0.00045
Au1 0.00003 -0.00014 0.00009
Au2 -0.00023 0.00921 0.00676
Au3 0.00000 -0.00021 -0.00018
Au4 0.00087 -0.00504 -0.00307

Rb2 moved by 0.00000 -0.01500 0.00000; energy -126473.019715
F1 -0.00009 0.00149 -0.00036
F2 0.00004 0.00184 0.00071
F3 -0.00009 -0.00045 -0.00072
F4 -0.00001 -0.00390 0.00027
F5 0.00026 -0.00832 -0.00696
F6 0.00017 -0.00022 0.00116
F7 -0.00009 -0.00223 0.00036
F8 0.00018 -0.00760 -0.00232
F9 0.00015 0.00165 0.00448
F10 -0.00027 0.00420 -0.00232
F11 -0.00007 -0.00233 -0.00179
F12 0.00033 -0.01117 -0.00137
F13 -0.00001 -0.00419 -0.00401
F14 0.00136 -0.01157 0.00689
F15 0.00059 0.00293 -0.00046
F16 -0.00005 -0.00240 0.00146
F17 0.00005 0.00118 0.00038
F18 0.00005 -0.00463 0.00118
F19 -0.00003 0.00142 0.00073
F20 0.00011 0.00019 -0.00117
F21 -0.00022 0.00096 0.00027
F22 0.00002 0.00159 -0.00023
F23 0.00007 0.00270 -0.00007
F24 0.00007 0.00124 -0.00038
F25 0.00010 0.00157 0.00005
F26 0.00008 0.00191 -0.00033
F27 -0.00005 0.00197 -0.00039
F28 0.00021 0.00258 -0.00028
F29 0.00009 0.00165 0.00044
F30 -0.00001 0.00223 -0.00027
F31 -0.00023 0.00241 0.00027
F32 0.00013 0.00296 -0.00118
F33 -0.00057 0.00324 0.00167
F34 0.00007 0.00167 -0.00003
F35 -0.00005 0.00095 -0.00028
F36 0.00000 0.00153 0.00017
K1 0.00011 -0.00118 -0.00154
K2 -0.00004 -0.00106 -0.00071
Ca1 -0.00023 -0.01795 -0.00058
Ca2 -0.00015 0.00335 -0.01038
Ca3 0.00011 0.00705 0.00869
Ca4 0.00016 0.00694 -0.00093
Ca5 0.00003 -0.00257 0.00000
Ca6 -0.00012 0.00109 -0.00036
Ca7 0.00016 -0.00451 0.00068
Ca8 0.00004 -0.00407 0.00008
Ca9 0.00000 -0.00390 -0.00056
Ca10 -0.00018 -0.00287 -0.00034
Ca11 -0.00004 0.00018 -0.00070
Ca12 0.00009 -0.00241 -0.00006
Rb1 -0.00009 0.00248 0.00628
Rb2 -0.00173 0.05185 0.00574
Rb3 0.00005 -0.00178 0.00157
Rb4 0.00005 -0.00209 0.00034
Rb5 -0.00016 -0.00217 0.00011
Rb6 -0.00007 -0.00130 0.00081
Au1 -0.00046 -0.00377 0.00166
Au2 -0.00052 0.00291 -0.00264
Au3 -0.00020 -0.00292 0.00029
Au4 0.00074 -0.00834 -0.00314

Rb2 moved by 0.00000 0.01500 0.00000; energy -126473.019714
F1 -0.00013 -0.00164 0.00038
F2 -0.00001 -0.00065 0.00084
F3 -0.00010 0.00009 0.00114
F4 0.00001 0.00401 -0.00057
F5 -0.00042 0.00825 0.00721
F6 0.00017 -0.00049 -0.00068
F7 -0.00011 0.00210 -0.00029
F8 -0.00015 0.00802 0.00185
F9 0.00024 -0.00105 -0.00393
F10 -0.00007 -0.00334 0.00206
F11 -0.00006 0.00242 0.00194
F12 -0.00017 0.01052 0.00176
F13 0.00010 0.00425 0.00395
F14 -0.00139 0.01420 -0.00611
F15 -0.00028 -0.00349 -0.00053
F16 -0.00018 0.00219 -0.00212
F17 0.00005 -0.00075 0.00053
F18 -0.00005 0.00445 -0.00030
F19 0.00000 -0.00021 -0.00227
F20 0.00011 -0.00033 0.00115
F21 -0.00013 -0.00167 -0.00074
F22 -0.00002 -0.00177 -0.00064
F23 -0.00009 -0.00230 0.00038
F24 0.00008 -0.00159 -0.00009
F25 0.00010 -0.00172 -0.00011
F26 0.00009 -0.00208 0.00007
F27 -0.00005 -0.00161 0.00065
F28 0.00013 -0.00174 0.00053
F29 0.00007 -0.00187 0.00014
F30 -0.00012 -0.00209 -0.00040
F31 -0.00016 -0.00180 -0.00080
F32 -0.00021 -0.00107 0.00002
F33 0.00019 -0.00381 -0.00074
F34 0.00006 -0.00153 -0.00010
F35 -0.00005 -0.00051 -0.00063
F36 0.00001 -0.00144 0.00013
K1 0.00000 0.00219 0.00032
K2 -0.00014 0.00206 0.00187
Ca1 0.00011 0.01803 -0.00018
Ca2 0.00007 -0.00409 0.01055
Ca3 -0.00016 -0.00785 -0.00861
Ca4 0.00019 -0.00639 0.00114
Ca5 0.00002 0.00179 -0.00033
Ca6 -0.00012 -0.00040 -0.00007
Ca7 -0.00004 0.00481 0.00006
Ca8 0.00001 0.00320 -0.00014
Ca9 0.00000 0.00309 0.00031
Ca10 -0.00017 0.00342 0.00011
Ca11 -0.00001 -0.00098 0.00102
Ca12 0.00012 0.00310 0.00048
Rb1 0.00000 -0.00299 -0.00675
Rb2 0.00209 -0.05170 -0.00472
Rb3 0.00012 0.00200 -0.00124
Rb4 0.00004 0.00162 0.00009
Rb5 -0.00013 0.00194 -0.00046
Rb6 -0.00009 0.00151 -0.00114
Au1 0.00024 0.00188 -0.00071
Au2 0.00061 -0.00432 0.00281
Au3 0.00013 0.00160 -0.00044
Au4 -0.00052 0.00651 0.00218

Rb3 moved by -0.01500 0.00000 -0.00002; energy -126473.019829
F1 -0.01503 -0.00274 0.00111
F2 0.00000 0.00056 0.00076
F3 -0.00689 -0.00042 0.00012
F4 0.00000 0.00005 -0.00014
F5 -0.00008 -0.00008 0.00012
F6 0.00017 -0.00040 0.00024
F7 -0.00010 -0.00005 0.00004
F8 0.00001 0.00025 -0.00014
F9 0.00020 0.00028 0.00021
F10 -0.01332 -0.00063 0.00159
F11 -0.00018 0.00005 0.00011
F12 0.00005 0.00010 0.00029
F13 -0.00077 0.00028 -0.00013
F14 0.00003 0.00097 0.00058
F15 0.00017 -0.00035 -0.00047
F16 -0.00011 -0.00011 -0.00033
F17 -0.00108 0.00013 0.00039
F18 -0.00001 -0.00007 0.00045
F19 -0.00002 0.00062 -0.00076
F20 0.00011 -0.00006 -0.00001
F21 -0.00017 -0.00033 -0.00023
F22 0.00000 -0.00007 -0.00044
F23 -0.00001 0.00024 0.00015
F24 0.00007 -0.00015 -0.00024
F25 0.00004 -0.00004 -0.00005
F26 0.00009 -0.00006 -0.00013
F27 -0.00005 0.00020 0.00013
F28 0.00017 0.00045 0.00013
F29 0.00008 -0.00008 0.00029
F30 -0.00007 0.00009 -0.00033
F31 -0.00019 0.00033 -0.00026
F32 0.00000 0.00093 -0.00056
F33 -0.00019 -0.00026 0.00047
F34 0.00006 0.00009 -0.00007
F35 -0.00005 0.00025 -0.00045
F36 0.00000 0.00007 0.00015
K1 0.00005 0.00056 -0.00059
K2 -0.00009 0.00048 0.00057
Ca1 0.00126 0.00010 -0.00017
Ca2 -0.00004 -0.00039 0.00013
Ca3 -0.00100 -0.00058 -0.00006
Ca4 0.00017 0.00025 0.00009
Ca5 -0.00115 -0.00048 0.00014
Ca6 0.00099 0.00046 -0.00026
Ca7 0.00006 0.00010 0.00037
Ca8 0.00002 -0.00048 -0.00003
Ca9 0.00000 -0.00045 -0.00014
Ca10 -0.00018 0.00022 -0.00011
Ca11 -0.00002 -0.00043 0.00016
Ca12 0.00010 0.00030 0.00021
Rb1 -0.00005 -0.00025 -0.00021
Rb2 0.00014 -0.00015 0.00019
Rb3 0.03636 0.00433 -0.00260
Rb4 0.00060 -0.00022 0.00017
Rb5 -0.00014 -0.00013 -0.00017
Rb6 -0.00008 0.00009 -0.00016
Au1 -0.00023 -0.00105 0.00024
Au2 0.00004 -0.00070 0.00006
Au3 -0.00004 -0.00068 -0.00008
Au4 0.00011 -0.00097 -0.00049

Rb3 moved by 0.01500 0.00000 0.00002; energy -126473.019832
F1 0.01480 0.00170 -0.00070
F2 0.00003 0.00063 0.00078
F3 0.00670 0.00044 0.00069
F4 0.00000 0.00004 -0.00015
F5 -0.00008 -0.00009 0.00014
F6 0.00018 -0.00031 0.00022
F7 -0.00010 -0.00009 0.00003
F8 0.00002 0.00015 -0.00015
F9 0.00019 0.00033 0.00031
F10 0.01299 0.00192 -0.00259
F11 0.00004 0.00006 0.00003
F12 0.00008 0.00003 0.00037
F13 0.00087 0.00010 -0.00014
F14 0.00004 0.00092 0.00058
F15 0.00014 -0.00022 -0.00052
F16 -0.00012 -0.00008 -0.00033
F17 0.00118 0.00030 0.00054
F18 0.00000 -0.00012 0.00042
F19 -0.00002 0.00057 -0.00078
F20 0.00011 -0.00009 -0.00001
F21 -0.00017 -0.00037 -0.00023
F22 0.00000 -0.00011 -0.00043
F23 -0.00001 0.00017 0.00016
F24 0.00007 -0.00019 -0.00024
F25 0.00016 -0.00010 -0.00002
F26 0.00008 -0.00011 -0.00013
F27 -0.00005 0.00016 0.00014
F28 0.00017 0.00040 0.00012
F29 0.00008 -0.00014 0.00029
F30 -0.00007 0.00005 -0.00033
F31 -0.00020 0.00028 -0.00027
F32 -0.00008 0.00096 -0.00060
F33 -0.00019 -0.00031 0.00046
F34 0.00006 0.00005 -0.00007
F35 -0.00005 0.00019 -0.00046
F36 0.00001 0.00001 0.00015
K1 0.00006 0.00044 -0.00063
K2 -0.00009 0.00053 0.00058
Ca1 -0.00136 0.00018 -0.00053
Ca2 -0.00004 -0.00042 0.00006
Ca3 0.00094 -0.00026 0.00013
Ca4 0.00017 0.00029 0.00012
Ca5 0.00120 -0.00033 -0.00042
Ca6 -0.00123 0.00019 -0.00021
Ca7 0.00006 0.00019 0.00037
Ca8 0.00002 -0.00039 -0.00004
Ca9 0.00000 -0.00036 -0.00012
Ca10 -0.00018 0.00033 -0.00012
Ca11 -0.00002 -0.00036 0.00017
Ca12 0.00010 0.00040 0.00021
Rb1 -0.00005 -0.00021 -0.00022
Rb2 0.00014 -0.00008 0.00017
Rb3 -0.03620 -0.00402 0.00285
Rb4 -0.00051 -0.00023 0.00025
Rb5 -0.00014 -0.00010 -0.00018
Rb6 -0.00008 0.00013 -0.00016
Au1 0.00001 -0.00085 0.00070
Au2 0.00004 -0.00063 0.00008
Au3 -0.00003 -0.00065 -0.00006
Au4 0.00011 -0.00092 -0.00046

Rb3 moved by 0.00035 0.00000 -0.01500; energy -126473.019694
F1 0.00113 0.00532 -0.00867
F2 -0.00010 -0.00191 0.00523
F3 -0.00039 -0.00225 -0.01070
F4 0.00001 0.00049 0.00058
F5 -0.00007 -0.00046 0.00137
F6 0.00004 0.00058 0.00496
F7 -0.00010 0.00037 0.00005
F8 0.00006 -0.00019 -0.00104
F9 0.00005 -0.00038 0.00461
F10 0.00248 0.00881 -0.01763
F11 -0.00009 0.00399 -0.00157
F12 0.00021 -0.00330 0.00247
F13 0.00008 -0.00377 -0.00514
F14 0.00007 0.00046 0.00062
F15 0.00037 0.00078 0.00259
F16 -0.00011 0.00216 0.00215
F17 0.00011 -0.00125 0.00477
F18 0.00000 0.00093 -0.00005
F19 -0.00001 0.00051 -0.00091
F20 0.00011 -0.00006 0.00014
F21 -0.00017 -0.00050 -0.00027
F22 0.00001 -0.00014 0.00084
F23 0.00004 0.00124 0.00050
F24 0.00008 -0.00021 -0.00009
F25 0.00010 -0.00412 0.00110
F26 0.00009 -0.00041 -0.00084
F27 -0.00005 0.00037 0.00034
F28 0.00017 0.00046 0.00017
F29 0.00008 -0.00061 0.00015
F30 -0.00006 0.00032 -0.00060
F31 -0.00019 0.00018 -0.00050
F32 0.00020 0.00385 -0.00246
F33 -0.00018 -0.00039 0.00038
F34 0.00006 -0.00017 0.00032
F35 -0.00005 0.00022 -0.00045
F36 0.00001 -0.00101 -0.00012
K1 0.00025 0.00061 -0.00539
K2 -0.00009 0.00059 0.00069
Ca1 -0.00037 0.01269 -0.01429
Ca2 -0.00005 -0.00033 -0.00489
Ca3 -0.00001 -0.00326 0.00931
Ca4 0.00018 -0.00190 -0.00058
Ca5 0.00008 0.01050 -0.01034
Ca6 -0.00003 -0.01082 -0.01340
Ca7 0.00005 0.00000 0.00052
Ca8 0.00003 -0.00067 -0.00089
Ca9 0.00000 0.00010 0.00060
Ca10 -0.00017 0.00264 -0.00099
Ca11 -0.00002 -0.00062 0.00020
Ca12 0.00010 0.00065 0.00005
Rb1 -0.00005 -0.00014 -0.00065
Rb2 0.00014 0.00129 0.00026
Rb3 -0.00360 -0.01628 0.05423
Rb4 0.00006 0.00131 0.00405
Rb5 -0.00015 -0.00109 0.00012
Rb6 -0.00008 0.00011 -0.00028
Au1 -0.00058 -0.00434 0.00086
Au2 0.00001 -0.00043 0.00043
Au3 0.00008 0.00020 -0.00175
Au4 0.00007 -0.00068 -0.00031

Rb3 moved by -0.00035 0.00000 0.01500; energy -126473.019700
F1 -0.00137 -0.00561 0.00871
F2 0.00013 0.00312 -0.00369
F3 0.00019 0.00228 0.01148
F4 -0.00001 -0.00039 -0.00087
F5 -0.00009 0.00028 -0.00110
F6 0.00030 -0.00129 -0.00449
F7 -0.00010 -0.00051 0.00002
F8 -0.00003 0.00060 0.00073
F9 0.00034 0.00098 -0.00408
F10 -0.00269 -0.00739 0.01668
F11 -0.00004 -0.00389 0.00174
F12 -0.00008 0.00342 -0.00181
F13 0.00002 0.00414 0.00484
F14 0.00000 0.00143 0.00054
F15 -0.00005 -0.00132 -0.00357
F16 -0.00012 -0.00237 -0.00280
F17 -0.00001 0.00165 -0.00357
F18 0.00000 -0.00111 0.00093
F19 -0.00002 0.00069 -0.00063
F20 0.00011 -0.00009 -0.00016
F21 -0.00018 -0.00022 -0.00019
F22 -0.00002 -0.00004 -0.00171
F23 -0.00006 -0.00083 -0.00018
F24 0.00007 -0.00014 -0.00038
F25 0.00011 0.00399 -0.00115
F26 0.00007 0.00023 0.00056
F27 -0.00005 -0.00001 -0.00008
F28 0.00017 0.00039 0.00007
F29 0.00009 0.00038 0.00043
F30 -0.00007 -0.00018 -0.00007
F31 -0.00020 0.00043 -0.00003
F32 -0.00027 -0.00193 0.00127
F33 -0.00020 -0.00018 0.00056
F34 0.00007 0.00031 -0.00045
F35 -0.00005 0.00022 -0.00046
F36 0.00001 0.00109 0.00043
K1 -0.00014 0.00039 0.00417
K2 -0.00008 0.00042 0.00047
Ca1 0.00026 -0.01222 0.01346
Ca2 -0.00003 -0.00046 0.00507
Ca3 -0.00005 0.00232 -0.00925
Ca4 0.00017 0.00246 0.00077
Ca5 -0.00004 -0.01141 0.00999
Ca6 -0.00021 0.01164 0.01304
Ca7 0.00007 0.00030 0.00023
Ca8 0.00002 -0.00021 0.00082
Ca9 0.00000 -0.00089 -0.00085
Ca10 -0.00018 -0.00209 0.00075
Ca11 -0.00003 -0.00017 0.00013
Ca12 0.00010 0.00006 0.00037
Rb1 -0.00004 -0.00032 0.00022
Rb2 0.00015 -0.00152 0.00010
Rb3 0.00366 0.01558 -0.05378
Rb4 0.00003 -0.00171 -0.00360
Rb5 -0.00013 0.00085 -0.00046
Rb6 -0.00008 0.00011 -0.00005
Au1 0.00035 0.00238 0.00006
Au2 0.00006 -0.00090 -0.00028
Au3 -0.00015 -0.00154 0.00161
Au4 0.00015 -0.00120 -0.00064

Rb3 moved by 0.00000 -0.01500 0.00000; energy -126473.019673
F1 -0.00257 -0.02314 0.00690
F2 -0.00009 -0.00116 -0.00042
F3 -0.00039 -0.01161 -0.00171
F4 0.00000 0.00080 0.00049
F5 -0.00008 0.00028 -0.00035
F6 0.00009 -0.00364 0.00226
F7 -0.00010 0.00175 0.00020
F8 -0.00009 0.00402 -0.00024
F9 0.00026 -0.00181 -0.00144
F10 -0.00145 -0.00987 0.00583
F11 -0.00008 0.00222 0.00374
F12 0.00003 0.00073 -0.00196
F13 0.00006 0.00452 -0.00248
F14 -0.00009 0.00250 0.00076
F15 -0.00048 -0.00648 -0.00031
F16 -0.00012 -0.00042 0.00079
F17 0.00007 -0.00846 -0.00209
F18 -0.00002 0.00243 0.00145
F19 -0.00007 0.00238 -0.00018
F20 0.00009 0.00139 0.00007
F21 -0.00020 0.00135 -0.00015
F22 0.00000 0.00106 -0.00147
F23 0.00001 0.00116 0.00030
F24 0.00007 0.00140 -0.00033
F25 0.00010 0.00128 -0.00259
F26 0.00005 0.00315 0.00032
F27 -0.00005 0.00153 -0.00006
F28 0.00020 0.00213 0.00034
F29 0.00009 0.00214 -0.00001
F30 -0.00002 0.00192 0.00009
F31 -0.00018 0.00246 0.00012
F32 -0.00030 -0.00015 0.00224
F33 -0.00046 0.00198 0.00090
F34 0.00007 0.00172 -0.00032
F35 -0.00004 0.00235 -0.00042
F36 -0.00001 0.00269 -0.00102
K1 0.00005 0.00431 -0.00044
K2 -0.00009 -0.00154 0.00045
Ca1 0.00030 0.00161 0.01361
Ca2 -0.00007 0.00069 0.00069
Ca3 -0.00010 -0.01244 -0.00340
Ca4 0.00018 -0.00245 -0.00212
Ca5 0.00002 0.00208 0.01269
Ca6 -0.00013 0.00709 -0.01142
Ca7 0.00012 -0.00350 0.00003
Ca8 0.00003 -0.00329 0.00029
Ca9 0.00000 -0.00476 -0.00044
Ca10 -0.00018 -0.00352 0.00189
Ca11 -0.00004 -0.00340 -0.00029
Ca12 0.00008 -0.00337 0.00045
Rb1 -0.00005 -0.00157 -0.00012
Rb2 0.00014 -0.00201 0.00130
Rb3 0.00432 0.05735 -0.01600
Rb4 0.00006 -0.00971 -0.00147
Rb5 -0.00015 -0.00152 -0.00112
Rb6 -0.00006 -0.00162 -0.00016
Au1 0.00046 0.00431 -0.00165
Au2 0.00026 -0.00371 -0.00067
Au3 -0.00003 -0.00057 -0.00017
Au4 0.00037 -0.00307 -0.00137

Rb3 moved by 0.00000 0.01500 0.00000; energy -126473.019679
F1 0.00224 0.02206 -0.00632
F2 0.00012 0.00235 0.00197
F3 0.00021 0.01153 0.00251
F4 0.00000 -0.00070 -0.00079
F5 -0.00008 -0.00044 0.00061
F6 0.00025 0.00294 -0.00179
F7 -0.00010 -0.00189 -0.00013
F8 0.00013 -0.00363 -0.00006
F9 0.00013 0.00243 0.00195
F10 0.00113 0.01077 -0.00635
F11 -0.00005 -0.00212 -0.00364
F12 0.00011 -0.00056 0.00263
F13 0.00004 -0.00404 0.00221
F14 0.00016 -0.00061 0.00040
F15 0.00079 0.00590 -0.00070
F16 -0.00011 0.00025 -0.00145
F17 0.00003 0.00886 0.00302
F18 0.00002 -0.00262 -0.00059
F19 0.00004 -0.00119 -0.00137
F20 0.00012 -0.00153 -0.00009
F21 -0.00015 -0.00205 -0.00032
F22 0.00000 -0.00125 0.00058
F23 -0.00004 -0.00078 0.00002
F24 0.00008 -0.00175 -0.00015
F25 0.00010 -0.00143 0.00250
F26 0.00011 -0.00330 -0.00057
F27 -0.00005 -0.00118 0.00032
F28 0.00014 -0.00128 -0.00009
F29 0.00007 -0.00236 0.00058
F30 -0.00011 -0.00178 -0.00075
F31 -0.00021 -0.00184 -0.00064
F32 0.00022 0.00201 -0.00336
F33 0.00009 -0.00255 0.00004
F34 0.00006 -0.00158 0.00019
F35 -0.00006 -0.00191 -0.00050
F36 0.00002 -0.00259 0.00131
K1 0.00006 -0.00329 -0.00078
K2 -0.00008 0.00255 0.00070
Ca1 -0.00041 -0.00141 -0.01438
Ca2 -0.00001 -0.00153 -0.00050
Ca3 0.00005 0.01166 0.00351
Ca4 0.00017 0.00299 0.00235
Ca5 0.00003 -0.00280 -0.01295
Ca6 -0.00011 -0.00649 0.01099
Ca7 0.00000 0.00380 0.00070
Ca8 0.00002 0.00242 -0.00036
Ca9 0.00000 0.00394 0.00018
Ca10 -0.00017 0.00406 -0.00210
Ca11 -0.00001 0.00261 0.00063
Ca12 0.00013 0.00407 -0.00002
Rb1 -0.00004 0.00110 -0.00031
Rb2 0.00015 0.00177 -0.00095
Rb3 -0.00407 -0.05648 0.01566
Rb4 0.00003 0.00910 0.00188
Rb5 -0.00014 0.00129 0.00076
Rb6 -0.00010 0.00184 -0.00017
Au1 -0.00068 -0.00616 0.00257
Au2 -0.00019 0.00238 0.00082
Au3 -0.00004 -0.00075 0.00003
Au4 -0.00015 0.00118 0.00042

Au1 moved by -0.01500 0.00000 -0.00002; energy -126473.019641
F1 -0.00017 -0.00084 -0.00054
F2 0.00016 -0.00035 0.00054
F3 -0.00011 -0.00036 0.00002
F4 0.00000 0.00029 -0.00024
F5 -0.00008 0.00034 0.00014
F6 0.00020 -0.00024 -0.00039
F7 -0.00010 0.00020 0.00000
F8 0.00001 0.00050 -0.00006
F9 0.00013 0.00081 0.00008
F10 -0.00033 0.00020 0.00107
F11 -0.00007 0.00011 0.00002
F12 0.00005 0.00063 0.00056
F13 0.00004 0.00030 0.00016
F14 0.00001 0.00125 0.00067
F15 -0.02936 -0.02443 0.01007
F16 -0.00012 0.00011 -0.00059
F17 0.00005 -0.00029 0.00008
F18 0.00000 0.00007 0.00038
F19 -0.00002 0.00082 -0.00072
F20 0.00011 0.00017 -0.00002
F21 -0.00017 -0.00013 -0.00028
F22 0.00001 -0.00024 -0.00060
F23 0.00006 -0.00049 0.00071
F24 0.00007 0.00000 -0.00025
F25 0.00011 -0.00048 -0.00039
F26 0.00000 0.00045 -0.00044
F27 -0.00005 0.00037 0.00031
F28 0.00018 0.00072 0.00023
F29 0.00008 0.00010 0.00008
F30 -0.00006 0.00059 -0.00029
F31 -0.00019 0.00067 -0.00027
F32 -0.02875 -0.02392 0.01281
F33 -0.00023 0.00008 0.00054
F34 0.00007 0.00015 -0.00007
F35 -0.00005 0.00051 -0.00047
F36 0.00000 0.00019 -0.00029
K1 -0.00090 0.00122 0.00036
K2 -0.00009 0.00020 0.00058
Ca1 -0.00051 -0.00143 -0.00194
Ca2 -0.00003 -0.00138 0.00057
Ca3 -0.00003 -0.00058 -0.00011
Ca4 0.00018 -0.00012 0.00029
Ca5 0.00003 0.00049 0.00074
Ca6 -0.00013 0.00051 0.00050
Ca7 0.00006 -0.00059 0.00022
Ca8 0.00002 -0.00057 -0.00024
Ca9 0.00000 -0.00113 0.00023
Ca10 -0.00018 0.00033 0.00042
Ca11 -0.00003 -0.00082 0.00018
Ca12 0.00010 -0.00007 0.00032
Rb1 -0.00005 -0.00055 -0.00020
Rb2 0.00015 -0.00047 0.00004
Rb3 -0.00004 0.00068 -0.00030
Rb4 -0.00035 0.00018 0.00091
Rb5 -0.00057 -0.00074 -0.00091
Rb6 -0.00008 -0.00015 -0.00020
Au1 0.06168 0.04884 -0.02301
Au2 0.00006 -0.00099 -0.00001
Au3 -0.00108 0.00062 -0.00053
Au4 0.00016 -0.00132 -0.00064

Au1 moved by 0.01500 0.00000 0.00002; energy -126473.019638
F1 -0.00005 0.00070 0.00057
F2 -0.00013 0.00145 0.00107
F3 -0.00008 0.00001 0.00041
F4 0.00000 -0.00019 -0.00006
F5 -0.00008 -0.00050 0.00012
F6 0.00014 -0.00047 0.00085
F7 -0.00010 -0.00033 0.00006
F8 0.00003 -0.00009 -0.00024
F9 0.00028 -0.00017 0.00042
F10 -0.00002 0.00060 -0.00129
F11 -0.00007 -0.00001 0.00012
F12 0.00008 -0.00048 0.00011
F13 0.00005 0.00006 -0.00042
F14 0.00006 0.00065 0.00049
F15 0.02929 0.02397 -0.01107
F16 -0.00011 -0.00029 -0.00007
F17 0.00005 0.00072 0.00083
F18 0.00000 -0.00025 0.00050
F19 -0.00001 0.00037 -0.00082
F20 0.00011 -0.00032 0.00000
F21 -0.00017 -0.00058 -0.00018
F22 -0.00001 0.00008 -0.00025
F23 -0.00008 0.00099 -0.00042
F24 0.00007 -0.00033 -0.00023
F25 0.00010 0.00033 0.00035
F26 0.00017 -0.00063 0.00018
F27 -0.00005 0.00000 -0.00006
F28 0.00017 0.00013 0.00002
F29 0.00008 -0.00032 0.00051
F30 -0.00008 -0.00045 -0.00038
F31 -0.00020 -0.00006 -0.00025
F32 0.02914 0.02575 -0.01389
F33 -0.00014 -0.00065 0.00040
F34 0.00006 0.00000 -0.00006
F35 -0.00005 -0.00006 -0.00044
F36 0.00001 -0.00011 0.00061
K1 0.00101 -0.00014 -0.00158
K2 -0.00008 0.00080 0.00057
Ca1 0.00038 0.00171 0.00113
Ca2 -0.00005 0.00055 -0.00037
Ca3 -0.00003 -0.00029 0.00018
Ca4 0.00017 0.00067 -0.00008
Ca5 0.00002 -0.00126 -0.00111
Ca6 -0.00012 0.00018 -0.00091
Ca7 0.00005 0.00088 0.00053
Ca8 0.00002 -0.00034 0.00017
Ca9 0.00000 0.00034 -0.00050
Ca10 -0.00018 0.00020 -0.00069
Ca11 -0.00002 0.00003 0.00015
Ca12 0.00011 0.00076 0.00009
Rb1 -0.00005 0.00007 -0.00023
Rb2 0.00014 0.00023 0.00032
Rb3 0.00020 -0.00045 0.00064
Rb4 0.00044 -0.00067 -0.00050
Rb5 0.00028 0.00050 0.00061
Rb6 -0.00008 0.00037 -0.00012
Au1 -0.06195 -0.05081 0.02384
Au2 0.00001 -0.00034 0.00015
Au3 0.00101 -0.00193 0.00040
Au4 0.00006 -0.00058 -0.00031

Au1 moved by 0.00035 0.00000 -0.01500; energy -126473.019101
F1 -0.00008 0.00296 0.00160
F2 0.00047 0.00665 -0.00250
F3 -0.00011 0.00014 0.00043
F4 0.00000 -0.00074 0.00009
F5 -0.00009 -0.00144 0.00013
F6 0.00008 -0.00059 0.00176
F7 -0.00010 -0.00097 0.00012
F8 0.00006 -0.00089 -0.00043
F9 0.00000 -0.00210 0.00168
F10 0.00005 0.00080 -0.00342
F11 -0.00007 -0.00025 0.00010
F12 0.00010 -0.00159 -0.00008
F13 0.00006 -0.00043 -0.00111
F14 0.00012 -0.00008 0.00029
F15 0.01272 0.08376 -0.06338
F16 -0.00011 -0.00073 0.00041
F17 0.00007 0.00186 0.00131
F18 0.00001 -0.00071 0.00059
F19 0.00001 -0.00018 -0.00094
F20 0.00012 -0.00090 0.00000
F21 -0.00016 -0.00108 -0.00004
F22 0.00004 0.00114 0.00055
F23 -0.00011 -0.00084 -0.00210
F24 0.00008 -0.00070 -0.00025
F25 0.00009 0.00124 0.00130
F26 0.00010 -0.00189 0.00119
F27 -0.00003 -0.00057 -0.00071
F28 0.00015 -0.00063 -0.00026
F29 0.00009 -0.00071 0.00111
F30 -0.00012 -0.00192 -0.00036
F31 -0.00020 -0.00095 -0.00013
F32 0.01230 0.07563 -0.06427
F33 -0.00003 -0.00156 0.00024
F34 0.00006 -0.00001 -0.00016
F35 -0.00005 -0.00072 -0.00042
F36 0.00002 -0.00040 0.00184
K1 0.00009 0.00078 -0.00683
K2 -0.00008 0.00152 0.00051
Ca1 0.00070 0.00486 0.00446
Ca2 -0.00005 0.00218 -0.00126
Ca3 -0.00002 0.00044 0.00056
Ca4 0.00017 0.00165 -0.00036
Ca5 0.00001 -0.00311 -0.00262
Ca6 -0.00012 -0.00012 -0.00171
Ca7 0.00004 0.00285 0.00087
Ca8 0.00002 -0.00022 0.00122
Ca9 -0.00001 0.00198 -0.00164
Ca10 -0.00018 -0.00020 -0.00230
Ca11 -0.00002 0.00103 0.00015
Ca12 0.00011 0.00165 -0.00017
Rb1 -0.00005 0.00080 -0.00027
Rb2 0.00013 0.00107 0.00057
Rb3 -0.00014 -0.00201 0.00059
Rb4 -0.00031 -0.00085 -0.00541
Rb5 -0.00016 0.00257 0.00246
Rb6 -0.00009 0.00100 0.00000
Au1 -0.02511 -0.16468 0.13246
Au2 -0.00005 0.00048 0.00034
Au3 -0.00055 -0.00461 0.00397
Au4 -0.00006 0.00032 0.00008

Au1 moved by -0.00035 0.00000 0.01500; energy -126473.019111
F1 -0.00014 -0.00311 -0.00152
F2 -0.00045 -0.00551 0.00399
F3 -0.00008 -0.00049 0.00000
F4 0.00000 0.00084 -0.00039
F5 -0.00008 0.00128 0.00014
F6 0.00026 -0.00012 -0.00131
F7 -0.00010 0.00083 -0.00005
F8 -0.00002 0.00129 0.00013
F9 0.00041 0.00276 -0.00118
F10 -0.00038 -0.00003 0.00319
F11 -0.00007 0.00036 0.00004
F12 0.00004 0.00174 0.00076
F13 0.00004 0.00078 0.00085
F14 -0.00005 0.00197 0.00087
F15 -0.01185 -0.08067 0.06230
F16 -0.00012 0.00055 -0.00108
F17 0.00003 -0.00143 -0.00039
F18 -0.00001 0.00053 0.00028
F19 -0.00004 0.00137 -0.00060
F20 0.00010 0.00076 -0.00002
F21 -0.00018 0.00038 -0.00042
F22 -0.00004 -0.00127 -0.00137
F23 0.00009 0.00131 0.00236
F24 0.00007 0.00036 -0.00022
F25 0.00011 -0.00139 -0.00133
F26 0.00007 0.00170 -0.00145
F27 -0.00006 0.00094 0.00096
F28 0.00020 0.00148 0.00051
F29 0.00007 0.00049 -0.00052
F30 -0.00002 0.00205 -0.00031
F31 -0.00019 0.00156 -0.00039
F32 -0.01299 -0.07783 0.06415
F33 -0.00034 0.00099 0.00070
F34 0.00007 0.00017 0.00004
F35 -0.00005 0.00117 -0.00049
F36 0.00000 0.00047 -0.00150
K1 0.00001 0.00033 0.00562
K2 -0.00009 -0.00052 0.00063
Ca1 -0.00082 -0.00458 -0.00532
Ca2 -0.00002 -0.00303 0.00147
Ca3 -0.00003 -0.00132 -0.00048
Ca4 0.00018 -0.00111 0.00058
Ca5 0.00003 0.00237 0.00221
Ca6 -0.00013 0.00080 0.00130
Ca7 0.00008 -0.00256 -0.00011
Ca8 0.00003 -0.00071 -0.00128
Ca9 0.00001 -0.00276 0.00136
Ca10 -0.00017 0.00073 0.00200
Ca11 -0.00003 -0.00183 0.00019
Ca12 0.00009 -0.00096 0.00058
Rb1 -0.00005 -0.00127 -0.00016
Rb2 0.00015 -0.00131 -0.00021
Rb3 0.00031 0.00223 -0.00022
Rb4 0.00041 0.00037 0.00582
Rb5 -0.00013 -0.00278 -0.00274
Rb6 -0.00007 -0.00079 -0.00033
Au1 0.02494 0.16337 -0.13227
Au2 0.00012 -0.00181 -0.00020
Au3 0.00046 0.00306 -0.00426
Au4 0.00027 -0.00222 -0.00103

Au1 moved by 0.00000 -0.01500 0.00000; energy -126473.017307
F1 -0.00020 -0.00643 -0.00252
F2 -0.00016 -0.00566 -0.00078
F3 -0.00010 -0.00128 -0.00007
F4 0.00001 0.00181 -0.00069
F5 -0.00008 0.00295 0.00001
F6 0.00032 -0.00016 -0.00321
F7 -0.00011 0.00201 -0.00015
F8 -0.00008 0.00284 0.00053
F9 0.00071 0.00552 -0.00297
F10 -0.00080 -0.00022 0.00731
F11 -0.00007 0.00058 0.00026
F12 -0.00004 0.00412 0.00072
F13 0.00003 0.00212 0.00243
F14 -0.00016 0.00330 0.00121
F15 -0.02232 -0.17920 0.06854
F16 -0.00013 0.00117 -0.00205
F17 0.00002 -0.00391 -0.00126
F18 -0.00002 0.00135 0.00019
F19 -0.00007 0.00241 -0.00033
F20 0.00009 0.00187 -0.00005
F21 -0.00019 0.00138 -0.00045
F22 -0.00003 -0.00024 -0.00067
F23 -0.00039 -0.00484 0.00398
F24 0.00007 0.00132 -0.00021
F25 0.00011 -0.00330 -0.00183
F26 0.00008 0.00343 -0.00242
F27 -0.00008 0.00196 0.00131
F28 0.00022 0.00274 0.00079
F29 0.00007 0.00150 -0.00098
F30 0.00002 0.00394 -0.00028
F31 -0.00018 0.00298 -0.00039
F32 -0.02624 -0.18602 0.08830
F33 -0.00054 0.00256 0.00099
F34 0.00007 0.00102 0.00012
F35 -0.00004 0.00251 -0.00051
F36 -0.00001 0.00096 -0.00248
K1 -0.00026 0.00471 0.00927
K2 -0.00009 -0.00181 0.00061
Ca1 -0.00121 -0.01262 -0.00760
Ca2 -0.00001 -0.00608 0.00343
Ca3 -0.00004 -0.00265 -0.00197
Ca4 0.00018 -0.00277 0.00107
Ca5 0.00004 0.00684 0.00367
Ca6 -0.00014 0.00200 0.00312
Ca7 0.00011 -0.00552 -0.00040
Ca8 0.00002 -0.00236 -0.00157
Ca9 0.00001 -0.00540 0.00222
Ca10 -0.00017 0.00052 0.00252
Ca11 -0.00003 -0.00377 0.00015
Ca12 0.00007 -0.00312 0.00072
Rb1 -0.00005 -0.00260 -0.00004
Rb2 0.00017 -0.00294 -0.00063
Rb3 -0.00001 0.00534 -0.00320
Rb4 0.00031 0.00200 0.00841
Rb5 -0.00014 -0.00757 -0.00424
Rb6 -0.00005 -0.00201 -0.00042
Au1 0.04992 0.37365 -0.16282
Au2 0.00024 -0.00337 -0.00059
Au3 0.00071 0.00624 -0.00253
Au4 0.00048 -0.00383 -0.00174

Au1 moved by 0.00000 0.01500 0.00000; energy -126473.017272
F1 -0.00002 0.00627 0.00252
F2 0.00019 0.00694 0.00229
F3 -0.00009 0.00093 0.00050
F4 -0.00001 -0.00172 0.00040
F5 -0.00009 -0.00312 0.00025
F6 0.00002 -0.00055 0.00369
F7 -0.00010 -0.00215 0.00021
F8 0.00011 -0.00245 -0.00083
F9 -0.00031 -0.00492 0.00350
F10 0.00046 0.00123 -0.00756
F11 -0.00007 -0.00048 -0.00012
F12 0.00018 -0.00400 -0.00005
F13 0.00007 -0.00177 -0.00270
F14 0.00023 -0.00142 -0.00005
F15 0.02510 0.19163 -0.07690
F16 -0.00010 -0.00136 0.00139
F17 0.00008 0.00436 0.00217
F18 0.00002 -0.00153 0.00069
F19 0.00004 -0.00123 -0.00122
F20 0.00013 -0.00202 0.00003
F21 -0.00015 -0.00209 -0.00002
F22 0.00002 0.00003 -0.00023
F23 0.00036 0.00511 -0.00362
F24 0.00008 -0.00168 -0.00026
F25 0.00009 0.00317 0.00174
F26 0.00009 -0.00359 0.00215
F27 -0.00002 -0.00161 -0.00104
F28 0.00012 -0.00190 -0.00054
F29 0.00009 -0.00173 0.00154
F30 -0.00015 -0.00379 -0.00039
F31 -0.00021 -0.00238 -0.00013
F32 0.02382 0.17604 -0.08145
F33 0.00016 -0.00313 -0.00005
F34 0.00006 -0.00089 -0.00026
F35 -0.00005 -0.00208 -0.00040
F36 0.00002 -0.00087 0.00276
K1 0.00036 -0.00371 -0.01056
K2 -0.00008 0.00282 0.00054
Ca1 0.00112 0.01300 0.00689
Ca2 -0.00007 0.00528 -0.00325
Ca3 -0.00002 0.00178 0.00204
Ca4 0.00017 0.00333 -0.00086
Ca5 0.00001 -0.00766 -0.00397
Ca6 -0.00010 -0.00134 -0.00356
Ca7 0.00000 0.00582 0.00113
Ca8 0.00003 0.00152 0.00151
Ca9 -0.00001 0.00459 -0.00247
Ca10 -0.00018 0.00003 -0.00271
Ca11 -0.00002 0.00299 0.00019
Ca12 0.00013 0.00383 -0.00029
Rb1 -0.00005 0.00214 -0.00039
Rb2 0.00012 0.00272 0.00099
Rb3 0.00018 -0.00512 0.00352
Rb4 -0.00021 -0.00248 -0.00794
Rb5 -0.00014 0.00729 0.00386
Rb6 -0.00011 0.00224 0.00010
Au1 -0.05028 -0.37673 0.16334
Au2 -0.00017 0.00205 0.00073
Au3 -0.00078 -0.00760 0.00218
Au4 -0.00026 0.00195 0.00079

Au2 moved by -0.01500 0.00000 -0.00002; energy -126473.019750
F1 -0.00011 -0.00025 0.00003
F2 0.00001 0.00046 0.00081
F3 -0.00010 -0.00042 0.00036
F4 0.00000 0.00034 -0.00010
F5 -0.00007 0.00006 -0.00010
F6 0.00017 -0.00042 0.00029
F7 -0.00002 0.00066 -0.00027
F8 -0.02228 0.01406 0.00525
F9 0.00019 0.00024 0.00016
F10 -0.00017 0.00020 -0.00015
F11 -0.00006 0.00000 0.00043
F12 0.00008 -0.00011 0.00010
F13 -0.00038 -0.00016 -0.00020
F14 0.00015 0.00165 0.00074
F15 0.00013 -0.00048 -0.00049
F16 -0.00012 -0.00002 -0.00029
F17 0.00005 0.00004 0.00048
F18 0.00023 0.00060 0.00080
F19 -0.02213 0.01402 0.00570
F20 0.00009 0.00008 -0.00043
F21 -0.00015 -0.00072 -0.00034
F22 0.00000 -0.00025 -0.00047
F23 -0.00002 -0.00001 0.00017
F24 0.00007 -0.00030 -0.00037
F25 0.00010 -0.00026 -0.00004
F26 0.00008 -0.00029 -0.00009
F27 -0.00005 0.00007 0.00014
F28 0.00017 0.00038 0.00014
F29 0.00008 -0.00035 0.00029
F30 -0.00007 -0.00007 -0.00029
F31 -0.00021 0.00007 -0.00015
F32 -0.00005 0.00078 -0.00054
F33 -0.00010 0.00002 0.00082
F34 0.00006 -0.00011 -0.00013
F35 -0.00032 0.00012 -0.00065
F36 0.00001 -0.00013 0.00015
K1 0.00005 0.00064 -0.00060
K2 -0.00067 0.00065 0.00023
Ca1 -0.00004 0.00057 -0.00009
Ca2 -0.00004 -0.00050 0.00029
Ca3 0.00002 0.00064 -0.00091
Ca4 -0.00002 -0.00049 -0.00034
Ca5 0.00002 -0.00010 -0.00021
Ca6 -0.00012 0.00055 -0.00044
Ca7 0.00006 0.00034 0.00024
Ca8 0.00002 -0.00013 0.00005
Ca9 0.00000 0.00000 -0.00020
Ca10 -0.00018 0.00063 -0.00007
Ca11 0.00040 -0.00090 0.00152
Ca12 0.00011 0.00081 0.00046
Rb1 -0.00005 -0.00062 -0.00005
Rb2 -0.00093 -0.00073 0.00042
Rb3 0.00008 0.00034 0.00013
Rb4 0.00004 -0.00004 0.00021
Rb5 -0.00014 0.00006 -0.00021
Rb6 -0.00008 0.00011 -0.00007
Au1 -0.00008 -0.00074 0.00039
Au2 0.04707 -0.02843 -0.01158
Au3 -0.00002 -0.00045 -0.00011
Au4 -0.00093 -0.00171 -0.00097

Au2 moved by 0.01500 0.00000 0.00002; energy -126473.019751
F1 -0.00011 0.00010 0.00000
F2 0.00002 0.00072 0.00074
F3 -0.00009 0.00006 0.00009
F4 0.00000 -0.00023 -0.00019
F5 -0.00009 -0.00021 0.00035
F6 0.00017 -0.00028 0.00018
F7 -0.00019 -0.00082 0.00033
F8 0.02205 -0.01355 -0.00546
F9 0.00020 0.00038 0.00036
F10 -0.00017 0.00064 -0.00010
F11 -0.00007 0.00011 -0.00026
F12 0.00005 0.00024 0.00055
F13 0.00048 0.00049 -0.00007
F14 -0.00009 0.00035 0.00049
F15 0.00018 -0.00009 -0.00051
F16 -0.00011 -0.00016 -0.00036
F17 0.00005 0.00040 0.00043
F18 -0.00024 -0.00063 0.00003
F19 0.02236 -0.01295 -0.00718
F20 0.00012 -0.00022 0.00044
F21 -0.00019 0.00004 -0.00012
F22 0.00000 0.00006 -0.00041
F23 -0.00001 0.00041 0.00014
F24 0.00008 -0.00005 -0.00009
F25 0.00010 0.00011 -0.00003
F26 0.00008 0.00011 -0.00018
F27 -0.00005 0.00028 0.00014
F28 0.00018 0.00044 0.00012
F29 0.00008 0.00013 0.00029
F30 -0.00007 0.00020 -0.00038
F31 -0.00018 0.00053 -0.00039
F32 -0.00002 0.00110 -0.00062
F33 -0.00026 -0.00068 0.00007
F34 0.00007 0.00025 0.00000
F35 0.00022 0.00032 -0.00023
F36 0.00001 0.00020 0.00015
K1 0.00006 0.00037 -0.00061
K2 0.00050 0.00037 0.00099
Ca1 -0.00007 -0.00025 -0.00062
Ca2 -0.00004 -0.00033 -0.00009
Ca3 -0.00007 -0.00145 0.00090
Ca4 0.00036 0.00100 0.00054
Ca5 0.00002 -0.00067 -0.00014
Ca6 -0.00012 0.00012 -0.00001
Ca7 0.00005 0.00001 0.00051
Ca8 0.00003 -0.00072 -0.00013
Ca9 0.00000 -0.00080 -0.00004
Ca10 -0.00018 -0.00007 -0.00016
Ca11 -0.00046 0.00015 -0.00130
Ca12 0.00009 -0.00012 -0.00006
Rb1 -0.00004 0.00014 -0.00041
Rb2 0.00122 0.00041 -0.00005
Rb3 0.00008 -0.00011 0.00019
Rb4 0.00004 -0.00042 0.00022
Rb5 -0.00014 -0.00027 -0.00014
Rb6 -0.00008 0.00012 -0.00029
Au1 -0.00013 -0.00115 0.00056
Au2 -0.04698 0.02698 0.01164
Au3 -0.00005 -0.00087 -0.00004
Au4 0.00115 -0.00022 0.00007

Au2 moved by 0.00035 0.00000 -0.01500; energy -126473.019252
F1 -0.00010 0.00044 -0.00013
F2 0.00002 0.00089 0.00075
F3 -0.00010 0.00025 -0.00066
F4 0.00000 -0.00086 0.00210
F5 -0.00012 -0.00002 0.00243
F6 0.00017 -0.00043 0.00034
F7 -0.00027 -0.00173 0.00198
F8 0.00680 -0.06864 -0.04885
F9 0.00019 0.00057 0.00114
F10 -0.00019 0.00143 -0.00020
F11 -0.00009 -0.00180 -0.00205
F12 0.00002 0.00150 0.00151
F13 -0.00001 0.00264 -0.00084
F14 0.00052 -0.00208 -0.00095
F15 0.00024 0.00043 -0.00044
F16 -0.00009 -0.00125 0.00057
F17 0.00005 0.00050 0.00036
F18 -0.00011 0.00283 -0.00523
F19 0.00706 -0.06867 -0.05439
F20 0.00011 -0.00027 0.00343
F21 -0.00012 0.00151 0.00007
F22 0.00000 0.00042 -0.00026
F23 0.00000 0.00076 0.00018
F24 0.00008 0.00040 0.00083
F25 0.00010 0.00046 -0.00001
F26 0.00008 0.00050 -0.00041
F27 -0.00005 0.00022 0.00045
F28 0.00014 -0.00038 0.00056
F29 0.00008 0.00092 0.00012
F30 -0.00007 0.00012 -0.00070
F31 -0.00003 0.00100 -0.00137
F32 0.00000 0.00142 -0.00074
F33 -0.00007 -0.00116 -0.00212
F34 0.00007 0.00080 0.00038
F35 -0.00004 0.00223 0.00156
F36 0.00000 0.00058 0.00010
K1 0.00007 0.00016 -0.00082
K2 -0.00019 -0.00137 0.00444
Ca1 -0.00006 -0.00204 -0.00148
Ca2 -0.00004 -0.00003 -0.00251
Ca3 -0.00022 -0.00176 0.00913
Ca4 0.00017 0.00457 -0.00343
Ca5 0.00002 -0.00107 -0.00005
Ca6 -0.00012 0.00090 0.00028
Ca7 -0.00002 0.00108 0.00105
Ca8 0.00003 -0.00126 -0.00087
Ca9 0.00000 -0.00174 0.00072
Ca10 -0.00018 -0.00091 -0.00029
Ca11 -0.00036 -0.00235 -0.01137
Ca12 0.00010 -0.00237 -0.00110
Rb1 -0.00008 0.00056 -0.00295
Rb2 -0.00012 -0.00289 -0.00648
Rb3 0.00007 -0.00063 0.00052
Rb4 0.00005 -0.00079 0.00029
Rb5 -0.00015 -0.00048 -0.00007
Rb6 -0.00009 0.00022 -0.00188
Au1 -0.00018 -0.00161 0.00074
Au2 -0.01274 0.13799 0.11289
Au3 -0.00007 -0.00120 -0.00003
Au4 -0.00035 0.00150 0.00360

Au2 moved by -0.00035 0.00000 0.01500; energy -126473.019248
F1 -0.00011 -0.00059 0.00015
F2 0.00001 0.00030 0.00080
F3 -0.00009 -0.00061 0.00110
F4 0.00000 0.00095 -0.00241
F5 -0.00004 -0.00014 -0.00219
F6 0.00017 -0.00027 0.00013
F7 0.00007 0.00154 -0.00176
F8 -0.00656 0.06612 0.04887
F9 0.00020 0.00004 -0.00063
F10 -0.00016 -0.00061 -0.00005
F11 -0.00005 0.00194 0.00223
F12 0.00011 -0.00137 -0.00088
F13 0.00011 -0.00234 0.00059
F14 -0.00046 0.00411 0.00209
F15 0.00007 -0.00101 -0.00055
F16 -0.00014 0.00107 -0.00123
F17 0.00005 -0.00006 0.00056
F18 0.00011 -0.00320 0.00616
F19 -0.00741 0.07374 0.05381
F20 0.00010 0.00013 -0.00335
F21 -0.00023 -0.00218 -0.00053
F22 -0.00001 -0.00061 -0.00062
F23 -0.00003 -0.00037 0.00013
F24 0.00007 -0.00075 -0.00127
F25 0.00010 -0.00061 -0.00005
F26 0.00009 -0.00068 0.00014
F27 -0.00005 0.00012 -0.00017
F28 0.00020 0.00118 -0.00030
F29 0.00008 -0.00113 0.00045
F30 -0.00006 -0.00001 0.00002
F31 -0.00036 -0.00040 0.00081
F32 -0.00008 0.00046 -0.00042
F33 -0.00028 0.00047 0.00297
F34 0.00006 -0.00065 -0.00050
F35 -0.00006 -0.00175 -0.00241
F36 0.00001 -0.00050 0.00020
K1 0.00004 0.00085 -0.00039
K2 0.00001 0.00231 -0.00316
Ca1 -0.00005 0.00238 0.00077
Ca2 -0.00003 -0.00080 0.00272
Ca3 0.00017 0.00095 -0.00926
Ca4 0.00018 -0.00400 0.00370
Ca5 0.00002 0.00029 -0.00029
Ca6 -0.00012 -0.00024 -0.00072
Ca7 0.00013 -0.00070 -0.00030
Ca8 0.00002 0.00041 0.00077
Ca9 0.00000 0.00094 -0.00094
Ca10 -0.00018 0.00147 0.00006
Ca11 0.00031 0.00160 0.01150
Ca12 0.00011 0.00302 0.00149
Rb1 -0.00001 -0.00106 0.00246
Rb2 0.00039 0.00253 0.00688
Rb3 0.00009 0.00086 -0.00020
Rb4 0.00004 0.00033 0.00014
Rb5 -0.00014 0.00027 -0.00028
Rb6 -0.00007 0.00002 0.00148
Au1 -0.00003 -0.00027 0.00020
Au2 0.01293 -0.14016 -0.11393
Au3 0.00000 -0.00011 -0.00012
Au4 0.00056 -0.00324 -0.00463

Au2 moved by 0.00000 -0.01500 0.00000; energy -126473.017282
F1 -0.00008 0.00230 -0.00017
F2 0.00007 0.00238 0.00024
F3 -0.00010 0.00302 -0.00125
F4 -0.00002 -0.00373 -0.00216
F5 -0.00016 -0.00197 0.00245
F6 0.00021 0.00081 -0.00061
F7 -0.00027 -0.01040 0.00214
F8 0.01506 -0.19178 -0.06432
F9 0.00019 0.00121 0.00125
F10 -0.00020 0.00322 0.00041
F11 -0.00007 0.00207 -0.00411
F12 0.00000 0.00180 0.00280
F13 -0.00002 0.00571 0.00176
F14 0.00060 -0.00672 -0.00039
F15 0.00046 0.00231 -0.00068
F16 -0.00011 -0.00047 -0.00135
F17 0.00004 0.00281 0.00014
F18 0.00050 -0.01190 -0.00024
F19 0.01403 -0.16342 -0.07092
F20 0.00012 -0.00252 0.00434
F21 -0.00020 0.00375 0.00132
F22 0.00002 0.00206 -0.00005
F23 0.00008 0.00306 -0.00007
F24 0.00007 0.00147 0.00142
F25 0.00011 0.00249 0.00005
F26 0.00007 0.00263 -0.00067
F27 -0.00005 0.00170 -0.00004
F28 0.00023 0.00127 -0.00025
F29 0.00009 0.00297 0.00037
F30 -0.00003 0.00207 -0.00091
F31 0.00011 0.00363 -0.00160
F32 0.00014 0.00312 -0.00116
F33 0.00038 -0.00367 -0.00362
F34 0.00007 0.00239 0.00063
F35 -0.00022 0.00212 0.00435
F36 0.00000 0.00222 0.00018
K1 0.00006 -0.00136 -0.00054
K2 -0.00047 -0.00811 0.00485
Ca1 -0.00012 -0.00471 -0.00389
Ca2 -0.00001 0.00056 -0.00123
Ca3 -0.00015 -0.01738 0.00818
Ca4 0.00020 0.00879 0.00870
Ca5 0.00003 -0.00433 0.00030
Ca6 -0.00011 -0.00334 0.00264
Ca7 0.00003 -0.00271 0.00217
Ca8 0.00004 -0.00448 -0.00097
Ca9 0.00000 -0.00573 0.00056
Ca10 -0.00019 -0.00435 -0.00065
Ca11 -0.00065 0.00786 -0.01906
Ca12 0.00009 -0.00560 -0.00285
Rb1 -0.00004 0.00506 -0.00121
Rb2 -0.00003 0.00350 -0.00970
Rb3 0.00004 -0.00294 0.00039
Rb4 0.00005 -0.00279 0.00022
Rb5 -0.00016 -0.00238 0.00029
Rb6 -0.00007 0.00019 -0.00102
Au1 -0.00043 -0.00365 0.00161
Au2 -0.02797 0.37735 0.13810
Au3 -0.00025 -0.00351 0.00047
Au4 -0.00117 0.00601 0.00319

Au2 moved by 0.00000 0.01500 0.00000; energy -126473.017278
F1 -0.00013 -0.00245 0.00019
F2 -0.00004 -0.00119 0.00131
F3 -0.00009 -0.00335 0.00167
F4 0.00002 0.00382 0.00186
F5 -0.00001 0.00179 -0.00218
F6 0.00013 -0.00151 0.00108
F7 0.00006 0.01027 -0.00209
F8 -0.01362 0.17839 0.05752
F9 0.00020 -0.00061 -0.00072
F10 -0.00014 -0.00237 -0.00066
F11 -0.00006 -0.00196 0.00422
F12 0.00013 -0.00167 -0.00212
F13 0.00012 -0.00532 -0.00201
F14 -0.00052 0.00854 0.00151
F15 -0.00015 -0.00287 -0.00032
F16 -0.00011 0.00027 0.00069
F17 0.00006 -0.00236 0.00077
F18 -0.00047 0.01123 0.00168
F19 -0.01532 0.17572 0.07674
F20 0.00010 0.00237 -0.00441
F21 -0.00014 -0.00447 -0.00178
F22 -0.00002 -0.00223 -0.00082
F23 -0.00010 -0.00266 0.00038
F24 0.00008 -0.00182 -0.00191
F25 0.00010 -0.00263 -0.00012
F26 0.00009 -0.00279 0.00041
F27 -0.00005 -0.00133 0.00030
F28 0.00012 -0.00040 0.00049
F29 0.00007 -0.00319 0.00021
F30 -0.00010 -0.00191 0.00025
F31 -0.00050 -0.00302 0.00109
F32 -0.00021 -0.00122 0.00000
F33 -0.00078 0.00322 0.00462
F34 0.00005 -0.00225 -0.00077
F35 0.00013 -0.00170 -0.00529
F36 0.00002 -0.00213 0.00011
K1 0.00005 0.00237 -0.00068
K2 0.00031 0.00920 -0.00374
Ca1 0.00001 0.00500 0.00313
Ca2 -0.00006 -0.00136 0.00142
Ca3 0.00010 0.01632 -0.00807
Ca4 0.00015 -0.00823 -0.00846
Ca5 0.00001 0.00353 -0.00063
Ca6 -0.00013 0.00401 -0.00306
Ca7 0.00009 0.00296 -0.00144
Ca8 0.00001 0.00360 0.00092
Ca9 0.00001 0.00492 -0.00083
Ca10 -0.00017 0.00489 0.00043
Ca11 0.00060 -0.00864 0.01950
Ca12 0.00012 0.00632 0.00329
Rb1 -0.00005 -0.00551 0.00080
Rb2 0.00031 -0.00372 0.00999
Rb3 0.00012 0.00315 -0.00007
Rb4 0.00004 0.00232 0.00021
Rb5 -0.00013 0.00214 -0.00063
Rb6 -0.00010 0.00002 0.00072
Au1 0.00022 0.00176 -0.00066
Au2 0.02786 -0.37557 -0.13915
Au3 0.00017 0.00217 -0.00061
Au4 0.00138 -0.00782 -0.00441
```

The force constants are Φ(iα, jβ) = −ΔF(jβ)/Δu(iα), with the forces at rest taken off. In the first cell the force on F1 changes by -0.03926 eV/Å along its shift, so its spring that way is 0.03926/0.015 = 2.617 eV/Å² from this one sense. The two senses are averaged, and symmetry supplies the other atoms.

An exact Φ is symmetric, and each row sums to zero over the atoms, since moving the whole crystal costs nothing. The raw one is asymmetric by 0.0003 eV/Å² in root mean square and 0.011 at most, and its sums miss zero by up to 0.0056. Both faults were taken out. That repair, weighted by the masses and applied to a mode's eigenvector, measures the mode's noise, which is taken as no less than the root-mean-square asymmetry divided by the mode's mean mass, weighted by the squared displacements. For the lowest mode its size is 1.39e-05 eV/Å²/amu, which is worth 521.47 × √1.39e-05 = 1.9 cm⁻¹. A mode whose frequency is under its own noise can't be told from zero.

Each site's own block of Φ gives the springs that hold it when all other atoms stand still, and the frequencies at which it would rattle alone:

| Site | Atoms | Principal springs (eV/Å²) | Lone frequencies (cm⁻¹) |
| --- | --- | --- | --- |
| F1 | 2 | 2.56 3.99 7.29 | 192 239 323 |
| F2 | 2 | 2.25 5.04 15.13 | 180 269 465 |
| F3 | 2 | 4.17 4.30 4.74 | 244 248 260 |
| F4 | 2 | 2.65 5.29 5.98 | 195 275 292 |
| F5 | 2 | 3.43 4.74 7.40 | 222 260 326 |
| F6 | 2 | 2.50 5.20 6.39 | 189 273 302 |
| F7 | 2 | 1.87 5.11 8.67 | 163 270 352 |
| F8 | 2 | 2.32 5.52 15.39 | 182 281 469 |
| F9 | 2 | 2.63 6.41 6.81 | 194 303 312 |
| F10 | 2 | 2.47 4.55 6.17 | 188 255 297 |
| F11 | 2 | 6.59 6.92 7.96 | 307 315 337 |
| F12 | 2 | 3.31 4.41 6.39 | 218 251 302 |
| F13 | 2 | 2.27 4.90 6.94 | 180 265 315 |
| F14 | 2 | 2.01 2.65 16.03 | 169 195 479 |
| F15 | 2 | 1.45 3.88 16.18 | 144 236 481 |
| F16 | 2 | 2.25 7.05 8.53 | 180 318 349 |
| F17 | 2 | 1.94 4.74 8.70 | 167 260 353 |
| F18 | 2 | 4.05 5.94 6.87 | 241 292 314 |
| K1 | 2 | 1.85 4.10 5.67 | 113 169 199 |
| Ca1 | 2 | 5.43 7.33 12.36 | 192 223 290 |
| Ca2 | 2 | 5.50 7.64 8.25 | 193 228 237 |
| Ca3 | 2 | 7.84 8.12 11.45 | 231 235 279 |
| Ca4 | 2 | 7.64 10.97 11.77 | 228 273 283 |
| Ca5 | 2 | 7.26 9.53 12.18 | 222 254 287 |
| Ca6 | 2 | 5.88 11.86 12.82 | 200 284 295 |
| Rb1 | 2 | 1.91 3.31 5.61 | 78 103 134 |
| Rb2 | 2 | 2.60 3.43 6.12 | 91 104 140 |
| Rb3 | 2 | 2.36 2.64 4.80 | 87 92 124 |
| Au1 | 2 | 3.32 3.64 30.97 | 68 71 207 |
| Au2 | 2 | 2.98 3.58 29.22 | 64 70 201 |

#### The modes

Dividing Φ by the square roots of the two masses gives the dynamical matrix, whose eigenvalues are the squared frequencies. Three are the crystal's rigid translations, which leaves 177 optical modes. The matrix was first split by the point group's representations, so that each mode has a label however close two frequencies lie. By symmetry the optical modes are 89A + 88B, allowed in both Raman and infrared spectra.

For the highest mode the eigenvalue is 1.0719 eV/Å²/amu, and 521.47 × √1.0719 = 539.9 cm⁻¹. These are transverse frequencies, without the field of a long polar wave. The number of atoms that take part is the inverse of the sum of the squares of their shares of the kinetic energy.

| Mode | cm⁻¹ | THz | Symmetry | Allowed in | Atoms taking part | Kinetic energy and motion |
| --- | --- | --- | --- | --- | --- | --- |
| 1 | 17.0 | 0.51 | A | Raman and infrared | 8.7 | Au 65%, F 17%; shifts AuF₂ groups |
| 2 | 24.4 | 0.73 | B | Raman and infrared | 13.3 | Au 42%, F 28% |
| 3 | 26.6 | 0.80 | A | Raman and infrared | 24.0 | Au 27%, Rb 27%, F 26% |
| 4 | 29.1 | 0.87 | A | Raman and infrared | 11.2 | Au 43%, F 25% |
| 5 | 31.8 | 0.95 | A | Raman and infrared | 27.1 | F 35%, Rb 28%, Ca 22% |
| 6 | 37.7 | 1.13 | B | Raman and infrared | 9.7 | Au 50%, Rb 25%, F 18% |
| 7 | 37.8 | 1.13 | A | Raman and infrared | 18.1 | Au 41%, F 25%, Rb 20% |
| 8 | 40.9 | 1.23 | B | Raman and infrared | 5.6 | Au 60%, Rb 19%, F 15%; shifts AuF₂ groups |
| 9 | 41.9 | 1.26 | A | Raman and infrared | 16.8 | Au 42%, F 27%, Rb 18% |
| 10 | 44.8 | 1.34 | A | Raman and infrared | 10.1 | Au 56%, Rb 23%; shifts AuF₂ groups |
| 11 | 46.0 | 1.38 | B | Raman and infrared | 11.6 | Au 51%, F 21%, Rb 15% |
| 12 | 47.3 | 1.42 | B | Raman and infrared | 6.5 | Au 73%; shifts AuF₂ groups |
| 13 | 49.9 | 1.50 | B | Raman and infrared | 12.0 | Au 54%, F 20%; shifts AuF₂ groups |
| 14 | 50.0 | 1.50 | A | Raman and infrared | 13.1 | Au 47%, Rb 28%, F 20% |
| 15 | 53.4 | 1.60 | B | Raman and infrared | 13.2 | Rb 38%, Au 28%, F 21% |
| 16 | 55.3 | 1.66 | A | Raman and infrared | 19.9 | Rb 37%, Au 25%, F 23% |
| 17 | 56.0 | 1.68 | B | Raman and infrared | 16.9 | Rb 38%, F 25%, Au 24% |
| 18 | 58.6 | 1.76 | A | Raman and infrared | 22.3 | Au 32%, Rb 30%, F 23% |
| 19 | 61.8 | 1.85 | B | Raman and infrared | 6.5 | Rb 62%, F 18% |
| 20 | 65.3 | 1.96 | A | Raman and infrared | 15.7 | Rb 40%, Au 24%, F 17% |
| 21 | 65.6 | 1.97 | B | Raman and infrared | 15.4 | Rb 44%, Au 23%, F 20% |
| 22 | 71.9 | 2.15 | B | Raman and infrared | 12.1 | Rb 52%, F 28%, Ca 17% |
| 23 | 72.8 | 2.18 | A | Raman and infrared | 17.6 | F 33%, Au 27%, Rb 23% |
| 24 | 76.3 | 2.29 | B | Raman and infrared | 8.5 | Rb 58%, F 22%, Ca 16% |
| 25 | 77.4 | 2.32 | B | Raman and infrared | 20.3 | Rb 39%, F 34%, Ca 19% |
| 26 | 77.4 | 2.32 | A | Raman and infrared | 12.5 | Rb 64% |
| 27 | 80.1 | 2.40 | A | Raman and infrared | 7.0 | Rb 76% |
| 28 | 84.5 | 2.53 | A | Raman and infrared | 29.4 | F 34%, Ca 30%, Rb 20% |
| 29 | 84.7 | 2.54 | B | Raman and infrared | 19.8 | Rb 37%, F 28%, Ca 17% |
| 30 | 86.7 | 2.60 | A | Raman and infrared | 29.1 | Rb 37%, F 34%, Ca 19% |
| 31 | 88.4 | 2.65 | B | Raman and infrared | 16.8 | Rb 31%, F 21%, Ca 17% |
| 32 | 88.7 | 2.66 | B | Raman and infrared | 37.5 | F 50%, Ca 29%, Rb 15% |
| 33 | 88.9 | 2.67 | A | Raman and infrared | 20.0 | F 33%, K 23%, Rb 20% |
| 34 | 92.6 | 2.78 | B | Raman and infrared | 25.1 | F 34%, Rb 20%, K 20% |
| 35 | 93.8 | 2.81 | A | Raman and infrared | 21.6 | Ca 32%, F 30%, K 17% |
| 36 | 95.1 | 2.85 | A | Raman and infrared | 27.4 | F 35%, Rb 32%, Ca 23% |
| 37 | 99.3 | 2.98 | B | Raman and infrared | 27.8 | F 47%, Rb 26% |
| 38 | 99.6 | 2.98 | A | Raman and infrared | 34.8 | F 36%, Ca 35%, Rb 24% |
| 39 | 104.2 | 3.12 | B | Raman and infrared | 24.1 | Ca 34%, Rb 29%, F 28% |
| 40 | 105.4 | 3.16 | A | Raman and infrared | 15.2 | Rb 47%, Ca 24%, F 23% |
| 41 | 106.2 | 3.18 | B | Raman and infrared | 24.0 | Ca 46%, F 39% |
| 42 | 106.2 | 3.19 | A | Raman and infrared | 18.5 | Rb 40%, F 38% |
| 43 | 111.0 | 3.33 | B | Raman and infrared | 32.8 | F 38%, Ca 37%, Rb 22% |
| 44 | 111.4 | 3.34 | A | Raman and infrared | 25.4 | Ca 44%, F 41% |
| 45 | 113.0 | 3.39 | B | Raman and infrared | 17.7 | Rb 45%, F 29%, Ca 21% |
| 46 | 116.4 | 3.49 | A | Raman and infrared | 27.4 | F 51%, Rb 17%, K 17% |
| 47 | 116.5 | 3.49 | B | Raman and infrared | 16.8 | Ca 55%, F 37% |
| 48 | 118.8 | 3.56 | B | Raman and infrared | 29.6 | F 44%, Ca 28%, Rb 25% |
| 49 | 123.9 | 3.71 | A | Raman and infrared | 24.1 | F 47%, Ca 46% |
| 50 | 124.0 | 3.72 | B | Raman and infrared | 24.4 | F 47%, Ca 36% |
| 51 | 125.1 | 3.75 | B | Raman and infrared | 23.8 | F 53%, Ca 28% |
| 52 | 126.5 | 3.79 | A | Raman and infrared | 14.4 | F 69%, Ca 19% |
| 53 | 127.7 | 3.83 | A | Raman and infrared | 30.6 | F 53%, Ca 32% |
| 54 | 129.5 | 3.88 | A | Raman and infrared | 18.6 | F 55%, Rb 22%, Ca 17% |
| 55 | 133.8 | 4.01 | B | Raman and infrared | 32.4 | F 61%, Ca 18% |
| 56 | 138.7 | 4.16 | B | Raman and infrared | 24.9 | F 50%, K 21%, Ca 21% |
| 57 | 142.9 | 4.29 | A | Raman and infrared | 30.6 | F 45%, Ca 38% |
| 58 | 144.9 | 4.35 | B | Raman and infrared | 33.2 | F 49%, Ca 35% |
| 59 | 145.0 | 4.35 | A | Raman and infrared | 31.3 | F 49%, Ca 24% |
| 60 | 149.9 | 4.49 | A | Raman and infrared | 23.6 | Ca 55%, F 39% |
| 61 | 151.4 | 4.54 | B | Raman and infrared | 33.7 | Ca 45%, F 45% |
| 62 | 154.5 | 4.63 | A | Raman and infrared | 22.2 | F 50%, Ca 30% |
| 63 | 155.3 | 4.66 | B | Raman and infrared | 29.2 | F 59%, Ca 27% |
| 64 | 160.5 | 4.81 | A | Raman and infrared | 27.9 | Ca 47%, F 36% |
| 65 | 160.8 | 4.82 | B | Raman and infrared | 32.9 | F 51%, Ca 25% |
| 66 | 162.0 | 4.86 | B | Raman and infrared | 27.3 | F 72% |
| 67 | 163.8 | 4.91 | A | Raman and infrared | 28.3 | F 62%, Ca 24% |
| 68 | 164.7 | 4.94 | B | Raman and infrared | 30.2 | F 66%, Ca 17% |
| 69 | 165.1 | 4.95 | A | Raman and infrared | 21.4 | F 71% |
| 70 | 171.1 | 5.13 | B | Raman and infrared | 32.6 | F 54%, Ca 33% |
| 71 | 175.4 | 5.26 | A | Raman and infrared | 23.0 | F 66%, Ca 18% |
| 72 | 178.2 | 5.34 | B | Raman and infrared | 26.3 | F 50%, Ca 28% |
| 73 | 179.1 | 5.37 | A | Raman and infrared | 34.9 | F 63%, Ca 22% |
| 74 | 180.2 | 5.40 | A | Raman and infrared | 15.3 | F 73% |
| 75 | 181.6 | 5.44 | B | Raman and infrared | 23.9 | F 65% |
| 76 | 184.1 | 5.52 | A | Raman and infrared | 19.1 | F 71%, Ca 25% |
| 77 | 184.4 | 5.53 | B | Raman and infrared | 9.8 | F 76% |
| 78 | 188.0 | 5.64 | B | Raman and infrared | 17.5 | F 79% |
| 79 | 188.4 | 5.65 | A | Raman and infrared | 26.0 | F 67%, Ca 16%, K 15% |
| 80 | 190.0 | 5.70 | A | Raman and infrared | 15.2 | F 73%, Ca 17% |
| 81 | 197.1 | 5.91 | B | Raman and infrared | 29.6 | F 67%, Ca 22% |
| 82 | 198.1 | 5.94 | A | Raman and infrared | 10.3 | F 82% |
| 83 | 198.9 | 5.96 | B | Raman and infrared | 3.1 | F 88% |
| 84 | 198.9 | 5.96 | A | Raman and infrared | 3.0 | F 90% |
| 85 | 200.0 | 6.00 | B | Raman and infrared | 10.4 | F 82% |
| 86 | 205.2 | 6.15 | A | Raman and infrared | 32.4 | F 76%, Ca 18% |
| 87 | 207.7 | 6.23 | B | Raman and infrared | 29.3 | F 79% |
| 88 | 208.6 | 6.25 | B | Raman and infrared | 10.7 | F 87%; turns AuF₂ groups |
| 89 | 210.4 | 6.31 | A | Raman and infrared | 7.1 | F 88%; turns AuF₂ groups |
| 90 | 212.7 | 6.38 | A | Raman and infrared | 32.0 | F 68%, Ca 22% |
| 91 | 215.8 | 6.47 | B | Raman and infrared | 25.4 | F 63%, Ca 31% |
| 92 | 218.6 | 6.55 | B | Raman and infrared | 21.9 | F 74% |
| 93 | 222.2 | 6.66 | A | Raman and infrared | 11.7 | F 80%; turns AuF₂ groups |
| 94 | 224.4 | 6.73 | A | Raman and infrared | 14.4 | F 81% |
| 95 | 225.0 | 6.75 | B | Raman and infrared | 21.8 | F 74% |
| 96 | 232.6 | 6.97 | B | Raman and infrared | 14.8 | F 79% |
| 97 | 234.8 | 7.04 | A | Raman and infrared | 18.3 | F 78% |
| 98 | 237.1 | 7.11 | A | Raman and infrared | 31.6 | F 61%, Ca 30% |
| 99 | 242.2 | 7.26 | B | Raman and infrared | 29.5 | F 78%, Ca 16% |
| 100 | 242.4 | 7.27 | A | Raman and infrared | 11.0 | F 82% |
| 101 | 247.9 | 7.43 | A | Raman and infrared | 25.6 | F 70%, Ca 25% |
| 102 | 250.0 | 7.49 | B | Raman and infrared | 9.2 | F 88% |
| 103 | 250.9 | 7.52 | B | Raman and infrared | 6.9 | F 87% |
| 104 | 251.0 | 7.52 | A | Raman and infrared | 5.5 | F 87% |
| 105 | 253.9 | 7.61 | B | Raman and infrared | 17.8 | F 71%, Ca 28% |
| 106 | 255.1 | 7.65 | A | Raman and infrared | 18.6 | F 81%, Ca 16% |
| 107 | 257.7 | 7.72 | B | Raman and infrared | 20.3 | F 75%, Ca 21% |
| 108 | 262.4 | 7.87 | B | Raman and infrared | 20.3 | F 74%, Ca 24% |
| 109 | 263.2 | 7.89 | A | Raman and infrared | 20.4 | F 77%, Ca 20% |
| 110 | 266.7 | 7.99 | B | Raman and infrared | 13.4 | F 70%, Ca 26% |
| 111 | 267.0 | 8.01 | A | Raman and infrared | 20.2 | F 72%, Ca 25% |
| 112 | 270.8 | 8.12 | B | Raman and infrared | 25.7 | F 76%, Ca 21% |
| 113 | 272.0 | 8.15 | A | Raman and infrared | 28.8 | F 67%, Ca 26% |
| 114 | 273.6 | 8.20 | A | Raman and infrared | 5.0 | F 96% |
| 115 | 273.7 | 8.21 | B | Raman and infrared | 5.0 | F 94% |
| 116 | 274.4 | 8.23 | B | Raman and infrared | 19.7 | F 76%, Ca 19% |
| 117 | 274.7 | 8.23 | A | Raman and infrared | 26.4 | F 69%, Ca 30% |
| 118 | 279.7 | 8.39 | B | Raman and infrared | 25.0 | F 89% |
| 119 | 280.3 | 8.40 | A | Raman and infrared | 21.4 | F 80%, Ca 18% |
| 120 | 281.1 | 8.43 | B | Raman and infrared | 22.2 | F 85% |
| 121 | 282.0 | 8.45 | A | Raman and infrared | 22.5 | F 80%, Ca 19% |
| 122 | 284.5 | 8.53 | B | Raman and infrared | 21.7 | F 88% |
| 123 | 286.5 | 8.59 | A | Raman and infrared | 25.8 | F 90% |
| 124 | 293.5 | 8.80 | A | Raman and infrared | 25.4 | F 66%, Ca 32% |
| 125 | 294.6 | 8.83 | B | Raman and infrared | 23.0 | F 69%, Ca 30% |
| 126 | 298.3 | 8.94 | A | Raman and infrared | 15.8 | F 72%, Ca 26% |
| 127 | 299.7 | 8.98 | A | Raman and infrared | 14.4 | F 80%, Ca 19% |
| 128 | 300.7 | 9.01 | B | Raman and infrared | 11.1 | F 84%, Ca 16% |
| 129 | 303.7 | 9.11 | B | Raman and infrared | 22.8 | F 84% |
| 130 | 304.5 | 9.13 | A | Raman and infrared | 31.8 | F 70%, Ca 29% |
| 131 | 306.5 | 9.19 | A | Raman and infrared | 25.7 | F 71%, Ca 28% |
| 132 | 308.0 | 9.23 | B | Raman and infrared | 19.6 | F 61%, Ca 36% |
| 133 | 312.6 | 9.37 | B | Raman and infrared | 22.6 | F 72%, Ca 27% |
| 134 | 313.4 | 9.40 | A | Raman and infrared | 23.8 | F 77%, Ca 20% |
| 135 | 320.0 | 9.59 | B | Raman and infrared | 24.2 | F 59%, Ca 39% |
| 136 | 322.2 | 9.66 | B | Raman and infrared | 11.9 | F 67%, Ca 32% |
| 137 | 322.7 | 9.67 | A | Raman and infrared | 10.8 | F 68%, Ca 31% |
| 138 | 325.5 | 9.76 | A | Raman and infrared | 18.4 | F 90% |
| 139 | 326.4 | 9.79 | A | Raman and infrared | 15.8 | F 66%, Ca 33% |
| 140 | 327.0 | 9.80 | B | Raman and infrared | 13.1 | F 67%, Ca 33% |
| 141 | 329.1 | 9.87 | B | Raman and infrared | 12.0 | F 90% |
| 142 | 332.8 | 9.98 | A | Raman and infrared | 16.7 | F 63%, Ca 37% |
| 143 | 332.8 | 9.98 | B | Raman and infrared | 13.1 | F 63%, Ca 37% |
| 144 | 334.4 | 10.03 | B | Raman and infrared | 19.2 | F 87% |
| 145 | 336.2 | 10.08 | A | Raman and infrared | 22.1 | F 88% |
| 146 | 341.7 | 10.24 | A | Raman and infrared | 9.8 | F 90% |
| 147 | 342.3 | 10.26 | B | Raman and infrared | 10.1 | F 88% |
| 148 | 351.5 | 10.54 | A | Raman and infrared | 27.2 | F 65%, Ca 35% |
| 149 | 354.0 | 10.61 | B | Raman and infrared | 19.9 | F 72%, Ca 26% |
| 150 | 354.9 | 10.64 | A | Raman and infrared | 21.3 | F 82%, Ca 17% |
| 151 | 356.3 | 10.68 | A | Raman and infrared | 24.7 | F 66%, Ca 34% |
| 152 | 359.0 | 10.76 | B | Raman and infrared | 21.9 | F 69%, Ca 30% |
| 153 | 361.4 | 10.83 | B | Raman and infrared | 11.2 | F 78%, Ca 21% |
| 154 | 361.5 | 10.84 | A | Raman and infrared | 6.6 | F 80%, Ca 20% |
| 155 | 365.6 | 10.96 | A | Raman and infrared | 17.7 | F 74%, Ca 26% |
| 156 | 370.4 | 11.10 | B | Raman and infrared | 24.5 | F 64%, Ca 35% |
| 157 | 372.6 | 11.17 | B | Raman and infrared | 31.4 | F 63%, Ca 36% |
| 158 | 377.2 | 11.31 | A | Raman and infrared | 25.0 | F 77%, Ca 22% |
| 159 | 385.8 | 11.56 | B | Raman and infrared | 21.8 | F 80%, Ca 20% |
| 160 | 396.2 | 11.88 | B | Raman and infrared | 16.4 | F 88% |
| 161 | 397.7 | 11.92 | A | Raman and infrared | 17.0 | F 62%, Ca 37% |
| 162 | 401.2 | 12.03 | B | Raman and infrared | 20.3 | F 83%, Ca 16% |
| 163 | 401.6 | 12.04 | A | Raman and infrared | 16.7 | F 81%, Ca 17% |
| 164 | 411.6 | 12.34 | A | Raman and infrared | 16.7 | F 72%, Ca 27% |
| 165 | 423.9 | 12.71 | A | Raman and infrared | 19.0 | F 71%, Ca 28% |
| 166 | 428.3 | 12.84 | B | Raman and infrared | 23.4 | F 65%, Ca 34% |
| 167 | 434.2 | 13.02 | A | Raman and infrared | 25.8 | F 68%, Ca 31% |
| 168 | 436.3 | 13.08 | B | Raman and infrared | 30.0 | F 65%, Ca 34% |
| 169 | 446.4 | 13.38 | B | Raman and infrared | 22.0 | F 63%, Ca 36% |
| 170 | 458.8 | 13.75 | A | Raman and infrared | 7.5 | F 98%; stretches Au–F symmetrically |
| 171 | 459.6 | 13.78 | B | Raman and infrared | 8.8 | F 96%; stretches Au–F symmetrically |
| 172 | 491.9 | 14.75 | B | Raman and infrared | 6.8 | F 97%; stretches Au–F symmetrically |
| 173 | 492.2 | 14.76 | A | Raman and infrared | 6.8 | F 98%; stretches Au–F symmetrically |
| 174 | 508.3 | 15.24 | A | Raman and infrared | 8.7 | F 85%; stretches Au–F out of phase |
| 175 | 511.5 | 15.33 | B | Raman and infrared | 9.4 | F 84%; stretches Au–F out of phase |
| 176 | 526.0 | 15.77 | A | Raman and infrared | 9.2 | F 84%; stretches Au–F out of phase |
| 177 | 539.9 | 16.19 | B | Raman and infrared | 10.2 | F 85%; stretches Au–F out of phase |

The eigenvectors of the lowest and highest modes follow, weighted by mass and of unit length, with one partner of any degenerate set:

| Atom | 17 cm⁻¹ (A) | 24 cm⁻¹ (B) | 27 cm⁻¹ (A) | 526 cm⁻¹ (A) | 540 cm⁻¹ (B) |
| --- | --- | --- | --- | --- | --- |
| F1 | -0.018 -0.012 -0.014 | -0.053 0.004 0.000 | -0.016 -0.006 0.045 | 0.000 -0.015 -0.040 | -0.001 -0.036 -0.033 |
| F2 | -0.137 -0.003 -0.013 | 0.138 0.000 -0.004 | -0.045 -0.025 0.049 | -0.017 -0.205 0.094 | -0.017 -0.224 0.101 |
| F3 | 0.008 -0.009 0.024 | -0.062 0.001 -0.017 | -0.017 -0.029 -0.072 | 0.000 0.014 -0.021 | 0.000 -0.010 -0.010 |
| F4 | 0.018 -0.014 0.029 | -0.061 0.011 -0.009 | -0.008 -0.005 -0.106 | 0.000 0.009 0.011 | 0.000 0.015 -0.012 |
| F5 | 0.016 0.000 0.028 | -0.067 0.000 -0.011 | -0.016 -0.010 -0.098 | 0.001 0.041 0.023 | 0.000 0.020 -0.007 |
| F6 | 0.002 -0.036 0.021 | -0.053 0.028 -0.015 | -0.022 0.016 -0.056 | 0.002 0.021 -0.029 | 0.000 0.005 -0.017 |
| F7 | 0.026 -0.014 0.019 | -0.039 0.002 -0.008 | 0.009 -0.009 -0.072 | 0.000 -0.036 0.012 | 0.000 0.070 -0.014 |
| F8 | 0.072 -0.012 0.028 | -0.033 -0.010 -0.016 | 0.005 -0.003 -0.109 | 0.017 -0.195 -0.085 | -0.020 0.255 0.101 |
| F9 | 0.018 0.004 0.030 | -0.066 -0.012 -0.019 | -0.020 0.000 -0.070 | 0.007 0.061 -0.002 | 0.007 0.023 -0.009 |
| F10 | 0.029 0.008 0.037 | -0.088 -0.013 -0.044 | -0.014 0.032 -0.034 | -0.001 -0.002 0.030 | 0.000 -0.030 0.030 |
| F11 | 0.018 -0.012 0.026 | -0.067 0.003 -0.009 | -0.013 -0.021 -0.097 | 0.000 0.023 -0.031 | 0.000 0.014 0.005 |
| F12 | 0.029 0.002 0.028 | -0.075 0.010 -0.019 | -0.014 0.006 -0.083 | -0.006 0.052 0.009 | 0.001 0.006 0.002 |
| F13 | 0.026 -0.002 0.023 | -0.070 -0.010 -0.007 | -0.012 0.027 -0.101 | -0.001 0.031 0.017 | 0.001 -0.008 0.016 |
| F14 | 0.060 0.016 0.030 | -0.027 0.048 0.015 | 0.014 0.057 -0.092 | 0.052 -0.328 -0.171 | -0.049 0.319 0.160 |
| F15 | -0.183 0.034 -0.034 | 0.216 -0.066 0.064 | -0.044 0.007 -0.029 | -0.066 -0.352 0.191 | -0.061 -0.332 0.170 |
| F16 | 0.010 -0.018 0.028 | -0.059 0.010 -0.012 | -0.016 -0.002 -0.093 | 0.000 0.031 -0.003 | -0.001 0.021 -0.020 |
| F17 | -0.026 -0.014 -0.009 | -0.033 0.003 -0.003 | -0.015 -0.012 0.036 | 0.001 0.003 -0.022 | 0.001 -0.030 -0.019 |
| F18 | 0.016 -0.013 0.028 | -0.066 0.003 -0.011 | -0.010 -0.015 -0.105 | 0.000 -0.011 -0.002 | -0.001 0.031 -0.010 |
| F19 | 0.137 -0.003 0.013 | 0.138 0.000 -0.004 | 0.045 -0.025 -0.049 | 0.017 -0.205 -0.094 | -0.017 0.224 0.101 |
| F20 | 0.018 -0.012 0.014 | -0.053 -0.004 0.000 | 0.016 -0.006 -0.045 | 0.000 -0.015 0.040 | -0.001 0.036 -0.033 |
| F21 | -0.002 -0.036 -0.021 | -0.053 -0.028 -0.015 | 0.022 0.016 0.056 | -0.002 0.021 0.029 | 0.000 -0.005 -0.017 |
| F22 | -0.016 -0.013 -0.028 | -0.066 -0.003 -0.011 | 0.010 -0.015 0.105 | 0.000 -0.011 0.002 | -0.001 -0.031 -0.010 |
| F23 | -0.072 -0.012 -0.028 | -0.033 0.010 -0.016 | -0.005 -0.003 0.109 | -0.017 -0.195 0.085 | -0.020 -0.255 0.101 |
| F24 | -0.008 -0.009 -0.024 | -0.062 -0.001 -0.017 | 0.017 -0.029 0.072 | 0.000 0.014 0.021 | 0.000 0.010 -0.010 |
| F25 | -0.026 -0.014 -0.019 | -0.039 -0.002 -0.008 | -0.009 -0.009 0.072 | 0.000 -0.036 -0.012 | 0.000 -0.070 -0.014 |
| F26 | -0.016 0.000 -0.028 | -0.067 0.000 -0.011 | 0.016 -0.010 0.098 | -0.001 0.041 -0.023 | 0.000 -0.020 -0.007 |
| F27 | -0.026 -0.002 -0.023 | -0.070 0.010 -0.007 | 0.012 0.027 0.101 | 0.001 0.031 -0.017 | 0.001 0.008 0.016 |
| F28 | -0.029 0.008 -0.037 | -0.088 0.013 -0.044 | 0.014 0.032 0.034 | 0.001 -0.002 -0.030 | 0.000 0.030 0.030 |
| F29 | -0.010 -0.018 -0.028 | -0.059 -0.010 -0.012 | 0.016 -0.002 0.093 | 0.000 0.031 0.003 | -0.001 -0.021 -0.020 |
| F30 | -0.029 0.002 -0.028 | -0.075 -0.010 -0.019 | 0.014 0.006 0.083 | 0.006 0.052 -0.009 | 0.001 -0.006 0.002 |
| F31 | -0.018 0.004 -0.030 | -0.066 0.012 -0.019 | 0.020 0.000 0.070 | -0.007 0.061 0.002 | 0.007 -0.023 -0.009 |
| F32 | -0.060 0.016 -0.030 | -0.027 -0.048 0.015 | -0.014 0.057 0.092 | -0.052 -0.328 0.171 | -0.049 -0.319 0.160 |
| F33 | 0.183 0.034 0.034 | 0.216 0.066 0.064 | 0.044 0.007 0.029 | 0.066 -0.352 -0.191 | -0.061 0.332 0.170 |
| F34 | -0.018 -0.012 -0.026 | -0.067 -0.003 -0.009 | 0.013 -0.021 0.097 | 0.000 0.023 0.031 | 0.000 -0.014 0.005 |
| F35 | 0.026 -0.014 0.009 | -0.033 -0.003 -0.003 | 0.015 -0.012 -0.036 | -0.001 0.003 0.022 | 0.001 0.030 -0.019 |
| F36 | -0.018 -0.014 -0.029 | -0.061 -0.011 -0.009 | 0.008 -0.005 0.106 | 0.000 0.009 -0.011 | 0.000 -0.015 -0.012 |
| K1 | -0.209 0.003 -0.033 | 0.222 -0.024 0.071 | -0.061 0.009 -0.065 | 0.006 0.009 -0.004 | 0.005 0.023 -0.003 |
| K2 | 0.209 0.003 0.033 | 0.222 0.024 0.071 | 0.061 0.009 0.065 | -0.006 0.009 0.004 | 0.005 -0.023 -0.003 |
| Ca1 | 0.043 -0.001 0.035 | -0.123 0.011 -0.018 | -0.021 0.019 -0.094 | 0.002 -0.044 -0.041 | -0.002 0.011 -0.030 |
| Ca2 | 0.022 -0.004 0.048 | -0.093 0.003 -0.028 | -0.023 -0.024 -0.135 | 0.000 -0.058 -0.007 | 0.000 -0.023 0.014 |
| Ca3 | 0.031 -0.014 0.035 | -0.099 -0.001 -0.010 | -0.017 -0.018 -0.148 | 0.000 -0.008 0.014 | -0.001 -0.022 -0.013 |
| Ca4 | 0.024 -0.021 0.041 | -0.093 0.008 -0.015 | -0.014 -0.017 -0.152 | 0.000 -0.003 -0.001 | 0.001 -0.045 0.017 |
| Ca5 | -0.038 -0.021 -0.020 | -0.053 0.004 -0.001 | -0.017 -0.011 0.066 | 0.000 0.028 0.035 | 0.000 0.056 0.029 |
| Ca6 | 0.009 -0.019 0.029 | -0.086 0.002 -0.014 | -0.028 -0.013 -0.107 | 0.000 -0.036 0.037 | 0.000 0.001 0.022 |
| Ca7 | -0.043 -0.001 -0.035 | -0.123 -0.011 -0.018 | 0.021 0.019 0.094 | -0.002 -0.044 0.041 | -0.002 -0.011 -0.030 |
| Ca8 | -0.031 -0.014 -0.035 | -0.099 0.001 -0.010 | 0.017 -0.018 0.148 | 0.000 -0.008 -0.014 | -0.001 0.022 -0.013 |
| Ca9 | -0.022 -0.004 -0.048 | -0.093 -0.003 -0.028 | 0.023 -0.024 0.135 | 0.000 -0.058 0.007 | 0.000 0.023 0.014 |
| Ca10 | -0.024 -0.021 -0.041 | -0.093 -0.008 -0.015 | 0.014 -0.017 0.152 | 0.000 -0.003 0.001 | 0.001 0.045 0.017 |
| Ca11 | 0.038 -0.021 0.020 | -0.053 -0.004 -0.001 | 0.017 -0.011 -0.066 | 0.000 0.028 -0.035 | 0.000 -0.056 0.029 |
| Ca12 | -0.009 -0.019 -0.029 | -0.086 -0.002 -0.014 | 0.028 -0.013 0.107 | 0.000 -0.036 -0.037 | 0.000 -0.001 0.022 |
| Rb1 | 0.070 -0.003 0.061 | -0.097 0.009 0.013 | 0.036 -0.047 -0.209 | 0.000 0.004 -0.004 | 0.000 -0.018 0.005 |
| Rb2 | 0.140 0.016 0.060 | -0.080 0.035 -0.030 | 0.009 0.053 -0.230 | -0.002 -0.001 0.001 | 0.002 -0.014 -0.007 |
| Rb3 | 0.006 -0.005 0.044 | -0.148 -0.001 -0.049 | -0.033 -0.099 -0.143 | 0.000 0.002 -0.001 | 0.000 0.013 -0.001 |
| Rb4 | -0.070 -0.003 -0.061 | -0.097 -0.009 0.013 | -0.036 -0.047 0.209 | 0.000 0.004 0.004 | 0.000 0.018 0.005 |
| Rb5 | -0.140 0.016 -0.060 | -0.080 -0.035 -0.030 | -0.009 0.053 0.230 | 0.002 -0.001 -0.001 | 0.002 0.014 -0.007 |
| Rb6 | -0.006 -0.005 -0.044 | -0.148 0.001 -0.049 | 0.033 -0.099 0.143 | 0.000 0.002 0.001 | 0.000 -0.013 -0.001 |
| Au1 | -0.409 0.086 -0.102 | 0.338 -0.185 0.134 | -0.111 0.104 0.110 | 0.032 0.201 -0.101 | 0.029 0.188 -0.093 |
| Au2 | 0.363 -0.027 0.074 | 0.199 -0.005 -0.045 | 0.097 -0.020 -0.304 | -0.010 0.112 0.050 | 0.011 -0.131 -0.056 |
| Au3 | -0.363 -0.027 -0.074 | 0.199 0.005 -0.045 | -0.097 -0.020 0.304 | 0.010 0.112 -0.050 | 0.011 0.131 -0.056 |
| Au4 | 0.409 0.086 0.102 | 0.338 0.185 0.134 | 0.111 0.104 -0.110 | -0.032 0.201 0.101 | 0.029 -0.188 -0.093 |

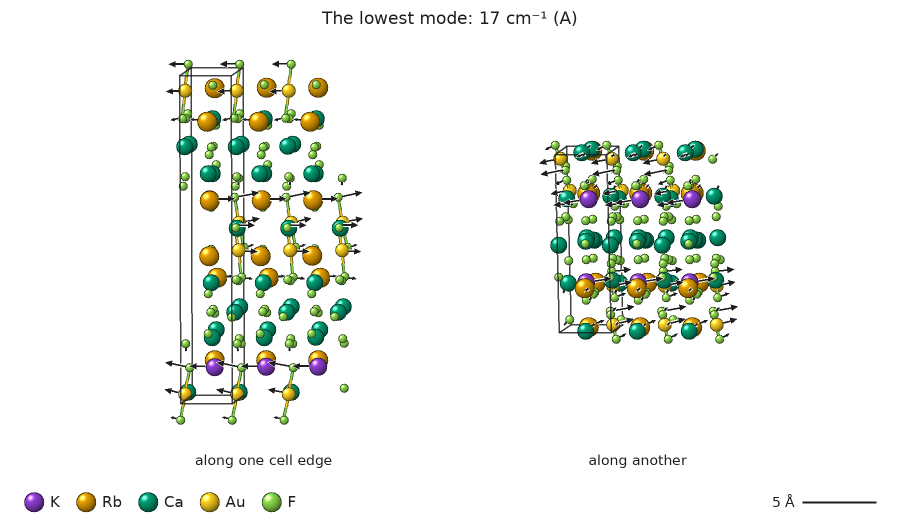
The lowest mode of ordering F1-1 (P2_1), at 17 cm⁻¹ (A). Its kinetic energy and motion: Au 65%, F 17%; shifts AuF₂ groups. The arrows give the atoms' displacements, much enlarged and seen along two edges of the cell. Those under 15% of the largest are left out.

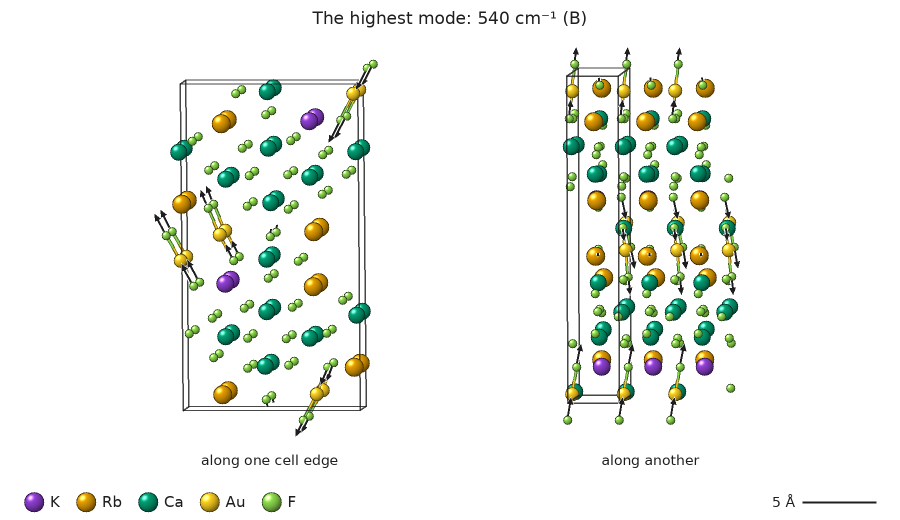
The highest mode of ordering F1-1 (P2_1), at 540 cm⁻¹ (B). Its kinetic energy and motion: F 85%; stretches Au–F out of phase. The arrows give the atoms' displacements, much enlarged and seen along two edges of the cell. Those under 15% of the largest are left out.

#### Convergence and error bars

To test the settings, a mode was frozen in, by 0.03 Å for the atom that moves most, in both senses. The table has its normal coordinate Q in Å √amu, and the returned forces projected on it, in eV/(Å √amu). The frequency is 521.47 times the root of (F₋ − F₊)/2Q.

| Mode | k-mesh | Cutoff (eV) | Q | F₊ | F₋ | cm⁻¹ |
| --- | --- | --- | --- | --- | --- | --- |
| 267 cm⁻¹ (B) | 7×2×1 | 500 | 0.36398 | -0.095413 | 0.095413 | 266.99 |
| 267 cm⁻¹ (B) | 10×3×2 | 500 | 0.36398 | -0.095411 | 0.095412 | 266.99 |
| 267 cm⁻¹ (B) | 7×2×1 | 650 | 0.36398 | -0.095196 | 0.095196 | 266.68 |
| 540 cm⁻¹ (B) | 7×2×1 | 500 | 0.34591 | -0.371920 | 0.371919 | 540.72 |
| 540 cm⁻¹ (B) | 10×3×2 | 500 | 0.34591 | -0.371930 | 0.371929 | 540.73 |
| 540 cm⁻¹ (B) | 7×2×1 | 650 | 0.34591 | -0.371668 | 0.371668 | 540.54 |

So the mode at 267 cm⁻¹ (B) moves by 0.00 for the finer mesh, 0.30 for the higher cutoff, 0.32 for freezing the mode in place of single atoms and 0.04 for the noise in the force constants, which add in quadrature to ±0.5 cm⁻¹.

So the mode at 540 cm⁻¹ (B) moves by 0.01 for the finer mesh, 0.18 for the higher cutoff, 0.82 for freezing the mode in place of single atoms and 0.05 for the noise in the force constants, which add in quadrature to ±0.9 cm⁻¹.

The error bars are numerical, and rounded up. They leave out the functional's own error, which is usually the larger, and all effects of temperature.

#### Against the learned potential

The search for structures calculated the same modes in its learned interatomic potential, which is neither PET-MAD nor PET-OMat, and returned the frequencies in the last column.

| Place | DFT (cm⁻¹) | Potential (cm⁻¹) |
| --- | --- | --- |
| 1 | 17 | 17 |
| 2 | 24 | 26 |
| 3 | 27 | 28 |
| 4 | 29 | 30 |
| 5 | 32 | 32 |
| 6 | 38 | 37 |
| 7 | 38 | 39 |
| 8 | 41 | 41 |
| 9 | 42 | 41 |
| 10 | 45 | 43 |
| 11 | 46 | 44 |
| 12 | 47 | 48 |
| 13 | 50 | 50 |
| 14 | 50 | 51 |
| 15 | 53 | 54 |
| 16 | 55 | 54 |
| 17 | 56 | 57 |
| 18 | 59 | 59 |
| 19 | 62 | 59 |
| 20 | 65 | 65 |
| 21 | 66 | 66 |
| 22 | 72 | 72 |
| 23 | 73 | 72 |
| 24 | 76 | 74 |
| 25 | 77 | 76 |
| 26 | 77 | 76 |
| 27 | 80 | 78 |
| 28 | 85 | 82 |
| 29 | 85 | 82 |
| 30 | 87 | 85 |
| 31 | 88 | 86 |
| 32 | 89 | 87 |
| 33 | 89 | 90 |
| 34 | 93 | 91 |
| 35 | 94 | 93 |
| 36 | 95 | 95 |
| 37 | 99 | 99 |
| 38 | 100 | 100 |
| 39 | 104 | 104 |
| 40 | 105 | 104 |
| 41 | 106 | 105 |
| 42 | 106 | 108 |
| 43 | 111 | 110 |
| 44 | 111 | 112 |
| 45 | 113 | 112 |
| 46 | 116 | 115 |
| 47 | 117 | 115 |
| 48 | 119 | 118 |
| 49 | 124 | 120 |
| 50 | 124 | 120 |
| 51 | 125 | 125 |
| 52 | 126 | 126 |
| 53 | 128 | 128 |
| 54 | 130 | 130 |
| 55 | 134 | 132 |
| 56 | 139 | 138 |
| 57 | 143 | 141 |
| 58 | 145 | 144 |
| 59 | 145 | 145 |
| 60 | 150 | 149 |
| 61 | 151 | 150 |
| 62 | 154 | 152 |
| 63 | 155 | 155 |
| 64 | 161 | 156 |
| 65 | 161 | 158 |
| 66 | 162 | 159 |
| 67 | 164 | 159 |
| 68 | 165 | 162 |
| 69 | 165 | 163 |
| 70 | 171 | 171 |
| 71 | 175 | 173 |
| 72 | 178 | 175 |
| 73 | 179 | 176 |
| 74 | 180 | 178 |
| 75 | 182 | 179 |
| 76 | 184 | 183 |
| 77 | 184 | 183 |
| 78 | 188 | 186 |
| 79 | 188 | 186 |
| 80 | 190 | 190 |
| 81 | 197 | 193 |
| 82 | 198 | 193 |
| 83 | 199 | 195 |
| 84 | 199 | 196 |
| 85 | 200 | 197 |
| 86 | 205 | 204 |
| 87 | 208 | 207 |
| 88 | 209 | 211 |
| 89 | 210 | 213 |
| 90 | 213 | 214 |
| 91 | 216 | 218 |
| 92 | 219 | 218 |
| 93 | 222 | 222 |
| 94 | 224 | 224 |
| 95 | 225 | 226 |
| 96 | 233 | 231 |
| 97 | 235 | 234 |
| 98 | 237 | 239 |
| 99 | 242 | 244 |
| 100 | 242 | 244 |
| 101 | 248 | 248 |
| 102 | 250 | 249 |
| 103 | 251 | 249 |
| 104 | 251 | 251 |
| 105 | 254 | 253 |
| 106 | 255 | 255 |
| 107 | 258 | 258 |
| 108 | 262 | 260 |
| 109 | 263 | 261 |
| 110 | 267 | 268 |
| 111 | 267 | 268 |
| 112 | 271 | 271 |
| 113 | 272 | 272 |
| 114 | 274 | 273 |
| 115 | 274 | 274 |
| 116 | 274 | 275 |
| 117 | 275 | 276 |
| 118 | 280 | 280 |
| 119 | 280 | 281 |
| 120 | 281 | 282 |
| 121 | 282 | 282 |
| 122 | 284 | 284 |
| 123 | 286 | 286 |
| 124 | 294 | 294 |
| 125 | 295 | 296 |
| 126 | 298 | 297 |
| 127 | 300 | 301 |
| 128 | 301 | 301 |
| 129 | 304 | 303 |
| 130 | 304 | 307 |
| 131 | 306 | 307 |
| 132 | 308 | 309 |
| 133 | 313 | 315 |
| 134 | 313 | 316 |
| 135 | 320 | 322 |
| 136 | 322 | 325 |
| 137 | 323 | 327 |
| 138 | 325 | 328 |
| 139 | 326 | 330 |
| 140 | 327 | 331 |
| 141 | 329 | 331 |
| 142 | 333 | 335 |
| 143 | 333 | 337 |
| 144 | 334 | 338 |
| 145 | 336 | 338 |
| 146 | 342 | 343 |
| 147 | 342 | 343 |
| 148 | 351 | 354 |
| 149 | 354 | 356 |
| 150 | 355 | 356 |
| 151 | 356 | 360 |
| 152 | 359 | 362 |
| 153 | 361 | 367 |
| 154 | 362 | 367 |
| 155 | 366 | 368 |
| 156 | 370 | 373 |
| 157 | 373 | 375 |
| 158 | 377 | 377 |
| 159 | 386 | 386 |
| 160 | 396 | 395 |
| 161 | 398 | 399 |
| 162 | 401 | 401 |
| 163 | 402 | 402 |
| 164 | 412 | 412 |
| 165 | 424 | 424 |
| 166 | 428 | 429 |
| 167 | 434 | 434 |
| 168 | 436 | 438 |
| 169 | 446 | 446 |
| 170 | 459 | 476 |
| 171 | 460 | 476 |
| 172 | 492 | 509 |
| 173 | 492 | 511 |
| 174 | 508 | 523 |
| 175 | 511 | 526 |
| 176 | 526 | 544 |
| 177 | 540 | 558 |

Paired in order of frequency, the learned potential's 177 optical modes differ from DFT's by 4 cm⁻¹ in root mean square, and by 18 at most. Above 100 cm⁻¹ the potential is 0.0% higher at the median. Its lowest is 17 cm⁻¹ and its highest 558. Each method is on its own relaxed cell.

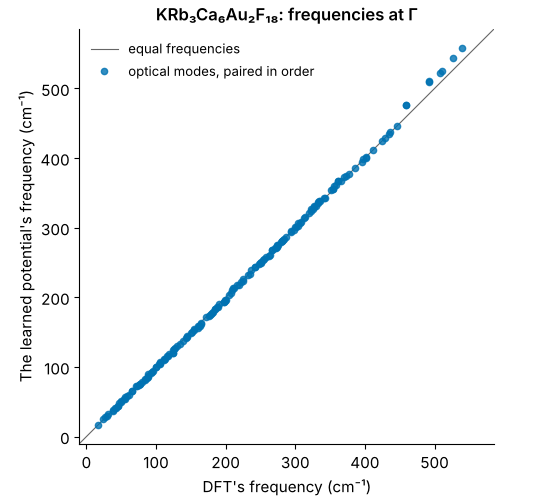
The optical frequencies at Γ of ordering F1-1 (P2_1), in the learned potential against DFT, paired in order of frequency and not by symmetry. An imaginary frequency is drawn as negative.

### Ordering F1-10 (P1)

#### The relaxed cell

Frequencies are curvatures of the energy at its minimum, and a low one moves a lot with a small error in the structure. So the cell and the atoms were relaxed again with the settings that give the forces: r²SCAN+rVV10 in our DFT code, with projector-augmented waves up to 500 eV and a mesh of 7×2×1 k-points through Γ. All the runs here are without spin polarisation or spin–orbit coupling. Our DFT code's steps follow, between which the energy can also shift slightly as the basis follows the cell. The aim was forces under 0.004 eV/Å and stresses under 0.01 GPa.

| Step | Energy above the lowest (meV/atom) | Largest force component (eV/Å) | Pressure (GPa) |
| --- | --- | --- | --- |
| 1 | 0.063 | 0.0632 | -0.014 |
| 2 | 0.029 | 0.0240 | 0.016 |
| 3 | 0.021 | 0.0074 | 0.004 |
| 4 | 0.016 | 0.0072 | -0.003 |
| 5 | 0.010 | 0.0091 | -0.005 |
| 6 | 0.006 | 0.0166 | -0.003 |
| 7 | 0.002 | 0.0079 | 0.001 |
| 8 | 0.001 | 0.0064 | 0.001 |
| 9 | 0.001 | 0.0034 | 0.000 |
| 10 | 0.001 | 0.0025 | -0.001 |
| 11 | 0.001 | 0.0016 | -0.001 |
| 12 | 0.000 | 0.0026 | 0.000 |
| 13 | 0.003 | 0.0026 | 0.000 |

The volume went from 16.079 to 16.073 Å³ per atom. The total energy at rest is -2107.8828 eV per atom, which compares only with runs of the same build and settings. The space group is P1 and the point group 1. The gap on this mesh is 2.91 eV. The primitive cell that it returned, averaged over that symmetry, has these vectors, as rows in Å. They fix the Cartesian axes x, y and z of every tensor below:

```
 3.5364  -0.0036   0.0030
 0.3149  12.1753  -0.0071
 0.0589   0.0623  22.3979
```

| Atom | Fractional coordinates in the primitive cell |
| --- | --- |
| F1 | 0.24853 0.45850 0.52926 |
| F2 | 0.33192 0.09201 0.52989 |
| F3 | 0.23627 0.39218 0.68254 |
| F4 | 0.23621 0.13473 0.86960 |
| F5 | 0.73677 0.96140 0.83271 |
| F6 | 0.25806 0.15207 0.67246 |
| F7 | 0.72346 0.24885 0.95865 |
| F8 | 0.23375 0.58860 0.86541 |
| F9 | 0.73670 0.95356 0.71079 |
| F10 | 0.20654 0.67435 0.66277 |
| F11 | 0.73244 0.37201 0.77234 |
| F12 | 0.21756 0.80848 0.76552 |
| F13 | 0.71667 0.59974 0.75688 |
| F14 | 0.22838 0.84415 0.94830 |
| F15 | 0.40229 0.86281 0.60967 |
| F16 | 0.74082 0.15260 0.77009 |
| F17 | 0.76401 0.27372 0.58679 |
| F18 | 0.22306 0.36610 0.85902 |
| F19 | 0.09336 0.43897 0.02322 |
| F20 | 0.24260 0.07386 0.02291 |
| F21 | 0.23579 0.38493 0.17182 |
| F22 | 0.26976 0.17458 0.36049 |
| F23 | 0.25543 0.95342 0.36790 |
| F24 | 0.25817 0.14614 0.18296 |
| F25 | 0.76590 0.28721 0.45966 |
| F26 | 0.76131 0.58141 0.33075 |
| F27 | 0.77938 0.94099 0.26130 |
| F28 | 0.29610 0.87269 0.16658 |
| F29 | 0.75376 0.38869 0.26940 |
| F30 | 0.28402 0.73244 0.26631 |
| F31 | 0.77737 0.59036 0.20882 |
| F32 | 0.25716 0.71463 0.45280 |
| F33 | 0.00175 0.70639 0.10538 |
| F34 | 0.76174 0.16956 0.27306 |
| F35 | 0.72276 0.25589 0.08595 |
| F36 | 0.25654 0.40608 0.36866 |
| K1 | 0.73682 0.01645 0.94118 |
| K2 | 0.84336 0.02580 0.60705 |
| Ca1 | 0.70392 0.76910 0.70286 |
| Ca2 | 0.23536 0.01386 0.77466 |
| Ca3 | 0.22413 0.48826 0.77708 |
| Ca4 | 0.73026 0.25133 0.85593 |
| Ca5 | 0.26525 0.27993 0.52252 |
| Ca6 | 0.74614 0.26359 0.68911 |
| Ca7 | 0.79765 0.77709 0.20526 |
| Ca8 | 0.27030 0.05320 0.27875 |
| Ca9 | 0.26471 0.52722 0.27380 |
| Ca10 | 0.76279 0.28916 0.35616 |
| Ca11 | 0.22308 0.25290 0.02136 |
| Ca12 | 0.74736 0.27540 0.18863 |
| Rb1 | 0.72063 0.75510 0.86247 |
| Rb2 | 0.73117 0.52633 0.61387 |
| Rb3 | 0.75267 0.53101 0.44490 |
| Rb4 | 0.76879 0.78801 0.36304 |
| Rb5 | 0.76321 0.01385 0.11142 |
| Rb6 | 0.57130 0.53029 0.10081 |
| Au1 | 0.32813 0.79232 0.53021 |
| Au2 | 0.16240 0.52001 0.94596 |
| Au3 | 0.29405 0.01563 0.45047 |
| Au4 | 0.11855 0.77285 0.02622 |

#### Displaced cells and force constants

Each atom that symmetry doesn't relate to an earlier one was moved by 0.015 Å, in as many directions as its site's symmetry needs, and in both senses unless symmetry turns one into the other. That takes 360 cells, where there would be 360 without symmetry. Our DFT code returned these energies in eV (at zero smearing) and forces along x, y and z in eV/Å, with the shifts in Å:

```
at rest; energy -126472.967858
F1 0.00012 -0.00031 0.00018
F2 -0.00005 0.00020 0.00047
F3 -0.00017 -0.00024 -0.00037
F4 -0.00008 -0.00015 0.00028
F5 0.00035 -0.00003 -0.00038
F6 -0.00078 0.00004 0.00017
F7 0.00013 -0.00097 -0.00098
F8 -0.00057 0.00014 0.00007
F9 -0.00028 -0.00012 0.00044
F10 -0.00082 0.00019 -0.00005
F11 0.00012 0.00030 -0.00064
F12 0.00108 0.00015 0.00004
F13 -0.00032 -0.00048 0.00023
F14 0.00026 -0.00021 -0.00095
F15 0.00204 0.00010 0.00262
F16 0.00007 0.00092 0.00017
F17 -0.00040 0.00003 -0.00081
F18 0.00042 0.00009 0.00017
F19 -0.00114 -0.00012 0.00105
F20 0.00020 0.00009 -0.00021
F21 0.00003 0.00025 0.00018
F22 -0.00015 -0.00029 0.00004
F23 0.00044 -0.00026 -0.00025
F24 -0.00036 0.00011 0.00043
F25 0.00025 0.00040 -0.00007
F26 -0.00058 -0.00017 0.00014
F27 -0.00021 -0.00072 -0.00041
F28 0.00023 -0.00051 -0.00042
F29 0.00021 0.00040 0.00038
F30 -0.00033 -0.00035 0.00008
F31 -0.00006 0.00011 -0.00143
F32 -0.00009 -0.00063 -0.00136
F33 -0.00123 0.00011 -0.00002
F34 -0.00004 -0.00018 0.00036
F35 -0.00013 0.00016 -0.00052
F36 -0.00006 -0.00024 -0.00017
K1 -0.00022 0.00087 -0.00043
K2 0.00071 0.00060 0.00026
Ca1 -0.00120 0.00117 -0.00156
Ca2 0.00004 -0.00043 0.00008
Ca3 0.00045 0.00034 0.00072
Ca4 0.00015 0.00009 -0.00016
Ca5 0.00018 -0.00040 0.00084
Ca6 0.00028 -0.00062 0.00107
Ca7 0.00001 0.00058 0.00016
Ca8 -0.00007 0.00078 0.00005
Ca9 -0.00001 -0.00104 0.00063
Ca10 -0.00022 -0.00005 -0.00079
Ca11 0.00070 -0.00006 0.00183
Ca12 0.00013 -0.00135 -0.00119
Rb1 -0.00020 0.00006 -0.00007
Rb2 0.00000 0.00068 -0.00064
Rb3 0.00028 0.00099 -0.00020
Rb4 0.00041 -0.00009 0.00045
Rb5 0.00003 0.00090 0.00067
Rb6 0.00090 0.00029 0.00102
Au1 -0.00002 -0.00036 -0.00046
Au2 -0.00007 0.00005 -0.00122
Au3 0.00010 -0.00025 -0.00052
Au4 -0.00034 -0.00065 0.00097

F1 moved by 0.01500 -0.00002 0.00001; energy -126472.967560
F1 -0.03991 -0.00103 -0.00381
F2 0.00027 0.00041 0.00046
F3 -0.00003 -0.00031 -0.00040
F4 -0.00008 -0.00015 0.00029
F5 0.00035 -0.00003 -0.00037
F6 -0.00075 0.00003 0.00016
F7 0.00013 -0.00097 -0.00096
F8 -0.00057 0.00014 0.00010
F9 -0.00028 -0.00010 0.00043
F10 0.00004 0.00035 -0.00002
F11 0.00012 0.00028 -0.00064
F12 0.00109 0.00016 0.00006
F13 -0.00037 -0.00047 0.00029
F14 0.00026 -0.00021 -0.00093
F15 0.00203 0.00012 0.00258
F16 0.00007 0.00092 0.00017
F17 0.00275 0.00001 -0.00084
F18 0.00042 0.00009 0.00018
F19 -0.00114 -0.00012 0.00107
F20 0.00020 0.00009 -0.00020
F21 0.00003 0.00025 0.00020
F22 -0.00014 -0.00028 0.00003
F23 0.00044 -0.00027 -0.00026
F24 -0.00036 0.00011 0.00044
F25 0.00312 0.00037 -0.00012
F26 -0.00099 -0.00019 0.00022
F27 -0.00021 -0.00073 -0.00041
F28 0.00023 -0.00052 -0.00040
F29 0.00021 0.00041 0.00039
F30 -0.00033 -0.00036 0.00010
F31 -0.00006 0.00010 -0.00140
F32 0.00000 -0.00074 -0.00145
F33 -0.00123 0.00010 0.00000
F34 -0.00004 -0.00017 0.00037
F35 -0.00013 0.00016 -0.00050
F36 0.00005 -0.00020 -0.00016
K1 -0.00022 0.00087 -0.00044
K2 0.00072 0.00059 0.00029
Ca1 -0.00118 0.00107 -0.00159
Ca2 0.00004 -0.00044 0.00007
Ca3 0.00042 0.00037 0.00065
Ca4 0.00015 0.00010 -0.00019
Ca5 0.00210 -0.00039 0.00090
Ca6 0.00021 -0.00058 0.00110
Ca7 0.00001 0.00059 0.00013
Ca8 -0.00007 0.00078 0.00004
Ca9 -0.00002 -0.00105 0.00056
Ca10 -0.00026 -0.00011 -0.00079
Ca11 0.00070 -0.00006 0.00180
Ca12 0.00013 -0.00136 -0.00122
Rb1 -0.00020 0.00005 -0.00009
Rb2 0.01493 0.00175 0.00205
Rb3 0.01637 0.00043 0.00113
Rb4 0.00044 -0.00005 0.00045
Rb5 0.00003 0.00091 0.00066
Rb6 0.00090 0.00029 0.00100
Au1 0.00005 -0.00034 -0.00037
Au2 -0.00006 0.00006 -0.00124
Au3 0.00011 -0.00025 -0.00052
Au4 -0.00034 -0.00064 0.00095

F1 moved by -0.01500 0.00002 -0.00001; energy -126472.967556
F1 0.04014 -0.00075 0.00411
F2 -0.00037 0.00008 0.00048
F3 -0.00030 -0.00020 -0.00035
F4 -0.00008 -0.00015 0.00027
F5 0.00035 -0.00003 -0.00039
F6 -0.00081 0.00005 0.00017
F7 0.00013 -0.00097 -0.00099
F8 -0.00057 0.00014 0.00005
F9 -0.00028 -0.00012 0.00044
F10 -0.00168 0.00006 -0.00008
F11 0.00012 0.00031 -0.00066
F12 0.00108 0.00013 0.00002
F13 -0.00028 -0.00048 0.00020
F14 0.00026 -0.00020 -0.00096
F15 0.00206 0.00009 0.00265
F16 0.00007 0.00092 0.00016
F17 -0.00355 -0.00008 -0.00076
F18 0.00042 0.00009 0.00015
F19 -0.00114 -0.00011 0.00103
F20 0.00020 0.00009 -0.00023
F21 0.00003 0.00025 0.00017
F22 -0.00017 -0.00031 0.00006
F23 0.00045 -0.00024 -0.00022
F24 -0.00036 0.00010 0.00043
F25 -0.00262 0.00032 -0.00006
F26 -0.00016 -0.00015 0.00001
F27 -0.00021 -0.00071 -0.00042
F28 0.00023 -0.00051 -0.00043
F29 0.00021 0.00037 0.00036
F30 -0.00032 -0.00033 0.00006
F31 -0.00006 0.00011 -0.00146
F32 -0.00018 -0.00052 -0.00125
F33 -0.00122 0.00011 -0.00004
F34 -0.00004 -0.00018 0.00036
F35 -0.00013 0.00016 -0.00054
F36 -0.00017 -0.00030 -0.00015
K1 -0.00022 0.00087 -0.00041
K2 0.00069 0.00060 0.00026
Ca1 -0.00121 0.00122 -0.00155
Ca2 0.00004 -0.00042 0.00009
Ca3 0.00049 0.00032 0.00077
Ca4 0.00015 0.00009 -0.00014
Ca5 -0.00173 0.00006 0.00084
Ca6 0.00035 -0.00066 0.00108
Ca7 0.00001 0.00055 0.00020
Ca8 -0.00007 0.00078 0.00004
Ca9 0.00000 -0.00101 0.00071
Ca10 -0.00017 0.00002 -0.00082
Ca11 0.00070 -0.00006 0.00185
Ca12 0.00013 -0.00133 -0.00117
Rb1 -0.00020 0.00006 -0.00005
Rb2 -0.01492 0.00003 -0.00239
Rb3 -0.01583 0.00198 -0.00240
Rb4 0.00039 -0.00015 0.00045
Rb5 0.00003 0.00090 0.00068
Rb6 0.00090 0.00029 0.00104
Au1 -0.00008 -0.00040 -0.00055
Au2 -0.00007 0.00004 -0.00119
Au3 0.00008 -0.00026 -0.00055
Au4 -0.00034 -0.00066 0.00099

F1 moved by 0.00039 0.01499 -0.00001; energy -126472.967060
F1 -0.00119 -0.10504 -0.00486
F2 -0.00048 0.01354 0.00351
F3 -0.00012 -0.00543 -0.00127
F4 -0.00009 -0.00010 -0.00002
F5 0.00035 0.00049 -0.00057
F6 -0.00072 0.00123 -0.00249
F7 0.00013 -0.00103 -0.00110
F8 -0.00060 -0.00002 0.00043
F9 -0.00014 0.00179 0.00016
F10 -0.00076 0.00294 0.00222
F11 0.00013 -0.00107 -0.00136
F12 0.00105 0.00113 0.00092
F13 -0.00033 -0.00102 0.00174
F14 0.00025 -0.00011 -0.00089
F15 0.00231 0.00265 0.00401
F16 0.00007 0.00144 -0.00123
F17 -0.00019 0.00387 -0.01210
F18 0.00042 -0.00031 0.00011
F19 -0.00115 -0.00024 0.00111
F20 0.00020 0.00014 -0.00021
F21 0.00002 -0.00006 0.00026
F22 -0.00015 0.00075 0.00169
F23 0.00047 0.00122 0.00048
F24 -0.00036 0.00010 0.00079
F25 0.00034 0.00173 0.01189
F26 -0.00051 -0.00035 -0.00297
F27 -0.00021 0.00011 -0.00029
F28 0.00022 -0.00021 -0.00050
F29 0.00024 -0.00083 0.00096
F30 -0.00035 0.00001 -0.00058
F31 -0.00007 0.00001 -0.00191
F32 0.00024 0.00314 -0.00151
F33 -0.00121 0.00013 -0.00012
F34 -0.00003 0.00004 0.00135
F35 -0.00013 0.00011 -0.00041
F36 -0.00006 -0.00485 0.00030
K1 -0.00022 0.00072 -0.00035
K2 0.00052 -0.00380 0.00175
Ca1 -0.00119 -0.00217 -0.00401
Ca2 0.00003 -0.00232 0.00102
Ca3 0.00044 0.00263 -0.00046
Ca4 0.00015 0.00056 0.00056
Ca5 0.00114 0.07144 0.00562
Ca6 0.00022 0.00193 0.00903
Ca7 0.00001 -0.00011 0.00071
Ca8 -0.00007 -0.00054 -0.00119
Ca9 -0.00003 0.00065 0.00204
Ca10 -0.00025 0.00293 -0.00753
Ca11 0.00070 0.00008 0.00182
Ca12 0.00012 -0.00085 -0.00179
Rb1 -0.00020 -0.00017 -0.00043
Rb2 0.00125 0.00948 0.00625
Rb3 -0.00020 0.01073 -0.00563
Rb4 0.00042 -0.00234 0.00166
Rb5 0.00003 0.00075 0.00059
Rb6 0.00092 0.00042 0.00109
Au1 -0.00059 -0.00200 -0.00304
Au2 -0.00004 0.00021 -0.00139
Au3 -0.00034 -0.00345 -0.00485
Au4 -0.00035 -0.00066 0.00100

F1 moved by -0.00039 -0.01499 0.00001; energy -126472.967033
F1 0.00136 0.11151 0.00582
F2 0.00040 -0.01339 -0.00259
F3 -0.00021 0.00501 0.00049
F4 -0.00008 -0.00020 0.00059
F5 0.00036 -0.00055 -0.00019
F6 -0.00084 -0.00114 0.00288
F7 0.00013 -0.00091 -0.00086
F8 -0.00055 0.00030 -0.00030
F9 -0.00042 -0.00203 0.00073
F10 -0.00088 -0.00264 -0.00234
F11 0.00011 0.00169 0.00006
F12 0.00111 -0.00085 -0.00084
F13 -0.00032 0.00005 -0.00128
F14 0.00026 -0.00030 -0.00100
F15 0.00177 -0.00247 0.00126
F16 0.00007 0.00041 0.00157
F17 -0.00062 -0.00376 0.01065
F18 0.00042 0.00050 0.00022
F19 -0.00113 0.00001 0.00099
F20 0.00020 0.00005 -0.00021
F21 0.00004 0.00057 0.00011
F22 -0.00015 -0.00132 -0.00164
F23 0.00041 -0.00175 -0.00102
F24 -0.00036 0.00011 0.00007
F25 0.00015 -0.00082 -0.01219
F26 -0.00065 -0.00001 0.00330
F27 -0.00022 -0.00156 -0.00055
F28 0.00024 -0.00082 -0.00034
F29 0.00018 0.00164 -0.00020
F30 -0.00031 -0.00072 0.00073
F31 -0.00005 0.00020 -0.00094
F32 -0.00043 -0.00444 -0.00127
F33 -0.00124 0.00009 0.00008
F34 -0.00004 -0.00039 -0.00063
F35 -0.00013 0.00021 -0.00063
F36 -0.00007 0.00443 -0.00060
K1 -0.00022 0.00103 -0.00050
K2 0.00090 0.00503 -0.00127
Ca1 -0.00120 0.00457 0.00089
Ca2 0.00004 0.00147 -0.00088
Ca3 0.00046 -0.00197 0.00193
Ca4 0.00015 -0.00039 -0.00089
Ca5 -0.00078 -0.07924 -0.00451
Ca6 0.00034 -0.00326 -0.00693
Ca7 0.00000 0.00128 -0.00038
Ca8 -0.00007 0.00210 0.00133
Ca9 0.00001 -0.00273 -0.00080
Ca10 -0.00019 -0.00312 0.00600
Ca11 0.00070 -0.00020 0.00184
Ca12 0.00013 -0.00186 -0.00059
Rb1 -0.00020 0.00028 0.00030
Rb2 -0.00123 -0.00813 -0.00735
Rb3 0.00077 -0.00878 0.00501
Rb4 0.00041 0.00221 -0.00074
Rb5 0.00003 0.00106 0.00076
Rb6 0.00089 0.00016 0.00095
Au1 0.00056 0.00127 0.00213
Au2 -0.00010 -0.00012 -0.00103
Au3 0.00054 0.00298 0.00390
Au4 -0.00033 -0.00064 0.00094

F1 moved by 0.00004 0.00004 0.01500; energy -126472.967410
F1 -0.00392 -0.00662 -0.05993
F2 -0.00019 0.00058 -0.00193
F3 -0.00020 -0.00376 0.00452
F4 -0.00008 -0.00045 0.00140
F5 0.00035 -0.00009 0.00060
F6 -0.00085 -0.00228 -0.00050
F7 0.00012 -0.00101 0.00079
F8 -0.00071 0.00013 0.00256
F9 -0.00026 0.00040 -0.00014
F10 -0.00066 0.00661 0.00163
F11 0.00011 -0.00044 0.00169
F12 0.00105 0.00109 0.00127
F13 -0.00032 0.00043 0.00257
F14 0.00008 -0.00050 0.00054
F15 0.00166 -0.00009 -0.00115
F16 0.00006 0.00004 0.00136
F17 -0.00036 -0.00715 -0.00623
F18 0.00038 -0.00008 0.00215
F19 -0.00121 -0.00057 0.00265
F20 0.00018 0.00005 0.00108
F21 -0.00002 0.00028 0.00186
F22 -0.00018 0.00233 0.00012
F23 0.00038 -0.00072 -0.00154
F24 -0.00037 0.00042 0.00167
F25 0.00023 0.00789 -0.00289
F26 -0.00066 -0.00152 0.00454
F27 -0.00022 -0.00068 0.00023
F28 0.00025 -0.00086 0.00093
F29 0.00021 0.00111 0.00288
F30 -0.00030 -0.00140 0.00149
F31 0.00004 -0.00052 0.00086
F32 -0.00056 -0.00645 -0.00619
F33 -0.00154 -0.00031 0.00194
F34 -0.00002 0.00063 0.00164
F35 -0.00012 0.00023 0.00139
F36 -0.00007 0.00262 0.00452
K1 -0.00022 0.00093 -0.00180
K2 0.00073 0.00143 0.00266
Ca1 -0.00099 -0.00412 -0.00231
Ca2 0.00002 -0.00009 -0.00093
Ca3 0.00044 -0.00015 -0.00518
Ca4 0.00016 0.00092 -0.00326
Ca5 0.00025 0.00419 0.02020
Ca6 0.00028 0.00556 -0.00090
Ca7 0.00006 0.00153 -0.00281
Ca8 -0.00008 -0.00028 -0.00119
Ca9 -0.00002 -0.00018 -0.00475
Ca10 -0.00019 -0.00557 -0.00442
Ca11 0.00069 0.00014 -0.00095
Ca12 0.00009 -0.00218 -0.00462
Rb1 -0.00020 -0.00025 -0.00162
Rb2 0.00215 0.00651 0.02218
Rb3 0.00200 -0.00502 0.01942
Rb4 0.00043 0.00245 0.00025
Rb5 0.00006 0.00088 -0.00078
Rb6 0.00089 0.00036 -0.00096
Au1 0.00076 0.00269 0.00588
Au2 0.00024 0.00067 -0.00352
Au3 0.00025 -0.00002 0.00193
Au4 0.00003 0.00014 -0.00091

F1 moved by -0.00004 -0.00004 -0.01500; energy -126472.967406
F1 0.00413 0.00453 0.06010
F2 0.00010 -0.00009 0.00287
F3 -0.00013 0.00324 -0.00522
F4 -0.00009 0.00015 -0.00083
F5 0.00036 0.00003 -0.00136
F6 -0.00071 0.00236 0.00082
F7 0.00014 -0.00092 -0.00274
F8 -0.00044 0.00015 -0.00241
F9 -0.00029 -0.00062 0.00100
F10 -0.00098 -0.00619 -0.00173
F11 0.00013 0.00103 -0.00297
F12 0.00112 -0.00079 -0.00119
F13 -0.00033 -0.00139 -0.00209
F14 0.00044 0.00009 -0.00243
F15 0.00243 0.00029 0.00639
F16 0.00008 0.00180 -0.00104
F17 -0.00044 0.00719 0.00450
F18 0.00046 0.00026 -0.00181
F19 -0.00107 0.00033 -0.00055
F20 0.00022 0.00014 -0.00150
F21 0.00008 0.00022 -0.00149
F22 -0.00012 -0.00293 -0.00003
F23 0.00050 0.00021 0.00106
F24 -0.00036 -0.00021 -0.00079
F25 0.00026 -0.00714 0.00285
F26 -0.00049 0.00117 -0.00427
F27 -0.00021 -0.00076 -0.00105
F28 0.00021 -0.00016 -0.00176
F29 0.00020 -0.00033 -0.00213
F30 -0.00036 0.00070 -0.00133
F31 -0.00016 0.00074 -0.00372
F32 0.00038 0.00521 0.00350
F33 -0.00091 0.00053 -0.00198
F34 -0.00005 -0.00099 -0.00091
F35 -0.00014 0.00010 -0.00244
F36 -0.00006 -0.00313 -0.00488
K1 -0.00022 0.00081 0.00094
K2 0.00068 -0.00024 -0.00211
Ca1 -0.00140 0.00641 -0.00082
Ca2 0.00005 -0.00077 0.00110
Ca3 0.00046 0.00083 0.00659
Ca4 0.00014 -0.00074 0.00293
Ca5 0.00011 -0.00459 -0.01840
Ca6 0.00028 -0.00676 0.00310
Ca7 -0.00005 -0.00038 0.00313
Ca8 -0.00006 0.00184 0.00128
Ca9 0.00000 -0.00189 0.00603
Ca10 -0.00024 0.00551 0.00281
Ca11 0.00071 -0.00026 0.00460
Ca12 0.00017 -0.00051 0.00223
Rb1 -0.00021 0.00036 0.00148
Rb2 -0.00205 -0.00462 -0.02256
Rb3 -0.00153 0.00753 -0.02065
Rb4 0.00040 -0.00265 0.00065
Rb5 0.00000 0.00092 0.00212
Rb6 0.00092 0.00022 0.00300
Au1 -0.00080 -0.00343 -0.00680
Au2 -0.00037 -0.00057 0.00108
Au3 -0.00006 -0.00049 -0.00300
Au4 -0.00071 -0.00144 0.00285

F2 moved by 0.01500 -0.00002 0.00001; energy -126472.967597
F1 0.00044 -0.00078 0.00003
F2 -0.03488 -0.00491 -0.01373
F3 -0.00015 -0.00008 -0.00033
F4 -0.00008 -0.00015 0.00034
F5 0.00035 -0.00006 -0.00033
F6 -0.00077 0.00023 0.00042
F7 0.00013 -0.00097 -0.00091
F8 -0.00057 0.00014 0.00012
F9 -0.00046 -0.00013 0.00027
F10 -0.00082 0.00017 -0.00013
F11 0.00012 0.00036 -0.00057
F12 0.00108 0.00011 0.00005
F13 -0.00032 -0.00045 0.00023
F14 0.00025 -0.00022 -0.00090
F15 0.00207 -0.00025 0.00236
F16 0.00007 0.00089 0.00029
F17 0.00196 0.00157 -0.00006
F18 0.00042 0.00011 0.00022
F19 -0.00114 -0.00013 0.00109
F20 0.00020 0.00009 -0.00016
F21 0.00003 0.00024 0.00022
F22 -0.00034 -0.00059 0.00026
F23 -0.01007 0.00005 -0.00050
F24 -0.00036 0.00009 0.00050
F25 0.00110 0.00125 -0.00071
F26 -0.00058 -0.00013 0.00015
F27 -0.00033 -0.00071 -0.00036
F28 0.00023 -0.00051 -0.00036
F29 0.00021 0.00039 0.00038
F30 -0.00032 -0.00031 0.00013
F31 -0.00006 0.00012 -0.00139
F32 -0.00012 -0.00054 -0.00133
F33 -0.00124 0.00010 0.00004
F34 -0.00004 -0.00023 0.00041
F35 -0.00013 0.00016 -0.00046
F36 -0.00005 -0.00023 -0.00023
K1 -0.00022 0.00088 -0.00048
K2 0.01987 0.00133 -0.00160
Ca1 -0.00119 0.00126 -0.00152
Ca2 0.00003 -0.00032 -0.00009
Ca3 0.00045 0.00024 0.00064
Ca4 0.00015 0.00007 -0.00030
Ca5 0.00071 -0.00548 0.00150
Ca6 0.00024 -0.00082 0.00073
Ca7 0.00001 0.00053 0.00004
Ca8 -0.00013 0.00087 -0.00015
Ca9 -0.00001 -0.00108 0.00060
Ca10 -0.00023 0.00011 -0.00054
Ca11 0.00070 -0.00005 0.00173
Ca12 0.00012 -0.00131 -0.00128
Rb1 -0.00020 0.00007 -0.00011
Rb2 0.00001 0.00056 -0.00053
Rb3 0.00028 0.00088 -0.00018
Rb4 0.00034 -0.00017 0.00043
Rb5 0.00003 0.00091 0.00061
Rb6 0.00090 0.00029 0.00097
Au1 -0.00014 0.00012 -0.00025
Au2 -0.00006 0.00006 -0.00128
Au3 0.02294 0.00688 0.01504
Au4 -0.00033 -0.00062 0.00091

F2 moved by -0.01500 0.00002 -0.00001; energy -126472.967600
F1 -0.00021 0.00014 0.00032
F2 0.03444 0.00556 0.01261
F3 -0.00018 -0.00038 -0.00041
F4 -0.00009 -0.00014 0.00023
F5 0.00035 0.00000 -0.00042
F6 -0.00079 -0.00012 -0.00006
F7 0.00013 -0.00097 -0.00104
F8 -0.00057 0.00014 0.00003
F9 -0.00011 -0.00014 0.00065
F10 -0.00082 0.00020 0.00001
F11 0.00012 0.00025 -0.00072
F12 0.00109 0.00017 0.00003
F13 -0.00032 -0.00051 0.00023
F14 0.00026 -0.00019 -0.00099
F15 0.00200 0.00040 0.00282
F16 0.00007 0.00095 0.00006
F17 -0.00277 -0.00140 -0.00152
F18 0.00042 0.00007 0.00012
F19 -0.00114 -0.00011 0.00101
F20 0.00020 0.00010 -0.00026
F21 0.00003 0.00026 0.00016
F22 0.00003 -0.00003 -0.00015
F23 0.01097 -0.00065 -0.00028
F24 -0.00036 0.00012 0.00038
F25 -0.00060 -0.00039 0.00051
F26 -0.00058 -0.00022 0.00013
F27 -0.00010 -0.00073 -0.00046
F28 0.00023 -0.00051 -0.00047
F29 0.00021 0.00040 0.00038
F30 -0.00033 -0.00039 0.00003
F31 -0.00006 0.00009 -0.00146
F32 -0.00006 -0.00072 -0.00139
F33 -0.00122 0.00011 -0.00007
F34 -0.00004 -0.00013 0.00032
F35 -0.00013 0.00017 -0.00057
F36 -0.00007 -0.00025 -0.00010
K1 -0.00022 0.00086 -0.00038
K2 -0.01847 -0.00058 0.00317
Ca1 -0.00120 0.00111 -0.00159
Ca2 0.00004 -0.00053 0.00021
Ca3 0.00045 0.00042 0.00079
Ca4 0.00015 0.00011 -0.00005
Ca5 -0.00028 0.00431 0.00025
Ca6 0.00032 -0.00046 0.00140
Ca7 0.00000 0.00061 0.00027
Ca8 0.00000 0.00068 0.00023
Ca9 -0.00001 -0.00100 0.00065
Ca10 -0.00020 -0.00020 -0.00102
Ca11 0.00070 -0.00007 0.00191
Ca12 0.00013 -0.00138 -0.00112
Rb1 -0.00020 0.00005 -0.00004
Rb2 -0.00002 0.00079 -0.00074
Rb3 0.00027 0.00109 -0.00021
Rb4 0.00049 -0.00001 0.00046
Rb5 0.00003 0.00090 0.00072
Rb6 0.00091 0.00029 0.00106
Au1 0.00011 -0.00079 -0.00064
Au2 -0.00007 0.00004 -0.00116
Au3 -0.02246 -0.00686 -0.01487
Au4 -0.00035 -0.00067 0.00102

F2 moved by 0.00039 0.01499 -0.00001; energy -126472.967025
F1 0.00031 0.01330 0.00049
F2 -0.00593 -0.11188 -0.06185
F3 -0.00017 0.00135 0.00170
F4 -0.00008 -0.00044 0.00076
F5 0.00035 -0.00040 -0.00029
F6 -0.00112 -0.00305 0.00274
F7 0.00013 -0.00100 -0.00039
F8 -0.00059 0.00034 0.00062
F9 -0.00028 -0.00109 -0.00104
F10 -0.00072 0.00248 -0.00105
F11 0.00011 0.00091 0.00080
F12 0.00110 0.00013 -0.00050
F13 -0.00032 0.00067 0.00020
F14 0.00022 -0.00030 -0.00065
F15 0.00149 0.00041 -0.00107
F16 0.00007 -0.00019 0.00158
F17 0.00056 0.00533 0.00796
F18 0.00040 0.00022 0.00091
F19 -0.00115 -0.00019 0.00139
F20 0.00019 -0.00003 0.00021
F21 0.00002 0.00011 0.00025
F22 -0.00007 -0.00462 0.00095
F23 -0.00002 -0.00958 0.00027
F24 -0.00036 -0.00034 0.00102
F25 0.00066 0.00195 -0.00998
F26 -0.00055 0.00133 -0.00031
F27 -0.00019 -0.00070 0.00092
F28 0.00023 -0.00048 0.00025
F29 0.00020 0.00049 -0.00038
F30 -0.00031 0.00043 0.00088
F31 -0.00005 0.00061 -0.00129
F32 0.00021 0.00278 0.00111
F33 -0.00130 0.00014 0.00051
F34 -0.00004 -0.00145 0.00042
F35 -0.00013 0.00007 -0.00009
F36 -0.00005 0.00021 -0.00239
K1 -0.00022 0.00102 -0.00081
K2 0.00257 0.01043 -0.00850
Ca1 -0.00100 -0.00049 0.00107
Ca2 0.00003 0.00164 0.00000
Ca3 0.00045 -0.00149 -0.00090
Ca4 0.00015 0.00033 -0.00166
Ca5 -0.00374 0.03944 0.00123
Ca6 0.00032 0.00031 -0.00608
Ca7 0.00002 -0.00026 -0.00123
Ca8 -0.00002 0.00338 -0.00262
Ca9 -0.00001 -0.00245 0.00129
Ca10 -0.00022 0.00301 0.00493
Ca11 0.00070 0.00010 0.00106
Ca12 0.00013 -0.00061 -0.00151
Rb1 -0.00020 -0.00009 -0.00015
Rb2 -0.00001 -0.00378 -0.00185
Rb3 0.00035 -0.00337 0.00195
Rb4 0.00038 -0.00256 -0.00098
Rb5 0.00005 0.00104 0.00008
Rb6 0.00089 0.00018 0.00068
Au1 -0.00028 0.00261 -0.00194
Au2 0.00000 0.00010 -0.00174
Au3 0.00719 0.05448 0.07250
Au4 -0.00026 -0.00047 0.00052

F2 moved by -0.00039 -0.01499 0.00001; energy -126472.967038
F1 -0.00007 -0.01359 -0.00009
F2 0.00643 0.10848 0.06587
F3 -0.00017 -0.00182 -0.00240
F4 -0.00009 0.00014 -0.00019
F5 0.00035 0.00034 -0.00048
F6 -0.00045 0.00306 -0.00240
F7 0.00013 -0.00094 -0.00157
F8 -0.00055 -0.00006 -0.00048
F9 -0.00027 0.00086 0.00186
F10 -0.00093 -0.00206 0.00094
F11 0.00013 -0.00031 -0.00207
F12 0.00107 0.00017 0.00057
F13 -0.00033 -0.00161 0.00027
F14 0.00029 -0.00011 -0.00125
F15 0.00259 -0.00022 0.00629
F16 0.00007 0.00201 -0.00123
F17 -0.00133 -0.00523 -0.00938
F18 0.00043 -0.00004 -0.00057
F19 -0.00113 -0.00004 0.00071
F20 0.00020 0.00021 -0.00063
F21 0.00004 0.00039 0.00011
F22 -0.00023 0.00395 -0.00085
F23 0.00087 0.00922 -0.00112
F24 -0.00036 0.00055 -0.00016
F25 -0.00015 -0.00113 0.00967
F26 -0.00061 -0.00166 0.00058
F27 -0.00024 -0.00075 -0.00174
F28 0.00022 -0.00054 -0.00108
F29 0.00022 0.00031 0.00111
F30 -0.00035 -0.00113 -0.00072
F31 -0.00007 -0.00039 -0.00158
F32 -0.00039 -0.00400 -0.00377
F33 -0.00115 0.00008 -0.00056
F34 -0.00003 0.00108 0.00031
F35 -0.00013 0.00026 -0.00095
F36 -0.00008 -0.00068 0.00202
K1 -0.00022 0.00073 -0.00004
K2 -0.00119 -0.00906 0.00920
Ca1 -0.00139 0.00278 -0.00417
Ca2 0.00004 -0.00248 0.00018
Ca3 0.00045 0.00214 0.00232
Ca4 0.00015 -0.00014 0.00132
Ca5 0.00372 -0.03622 0.00009
Ca6 0.00024 -0.00150 0.00814
Ca7 -0.00001 0.00140 0.00155
Ca8 -0.00012 -0.00181 0.00270
Ca9 -0.00002 0.00036 0.00000
Ca10 -0.00022 -0.00308 -0.00641
Ca11 0.00070 -0.00022 0.00259
Ca12 0.00013 -0.00208 -0.00086
Rb1 -0.00020 0.00019 0.00002
Rb2 0.00000 0.00508 0.00052
Rb3 0.00020 0.00527 -0.00230
Rb4 0.00045 0.00237 0.00186
Rb5 0.00002 0.00077 0.00127
Rb6 0.00092 0.00039 0.00137
Au1 0.00024 -0.00337 0.00099
Au2 -0.00013 0.00000 -0.00069
Au3 -0.00721 -0.05571 -0.07610
Au4 -0.00042 -0.00083 0.00143

F2 moved by 0.00004 0.00004 0.01500; energy -126472.966430
F1 0.00011 0.00272 -0.00224
F2 -0.01260 -0.05991 -0.18903
F3 -0.00017 0.00285 0.00013
F4 -0.00008 -0.00005 0.00199
F5 0.00036 -0.00078 0.00164
F6 -0.00099 0.00328 0.00659
F7 0.00012 -0.00087 0.00088
F8 -0.00066 0.00003 0.00160
F9 -0.00083 -0.00332 0.00368
F10 -0.00080 -0.00007 -0.00193
F11 0.00011 0.00157 0.00105
F12 0.00110 -0.00113 0.00063
F13 -0.00032 -0.00014 0.00039
F14 0.00007 -0.00065 0.00055
F15 0.00092 -0.00780 -0.00531
F16 0.00007 0.00106 0.00314
F17 0.00053 0.00865 -0.00213
F18 0.00038 0.00070 0.00159
F19 -0.00120 -0.00044 0.00234
F20 0.00017 0.00000 0.00127
F21 -0.00001 -0.00014 0.00130
F22 -0.00003 -0.00537 0.00396
F23 0.00042 0.00520 -0.00691
F24 -0.00036 -0.00027 0.00223
F25 0.00003 -0.00187 -0.00607
F26 -0.00055 0.00081 0.00021
F27 -0.00019 -0.00006 0.00181
F28 0.00024 -0.00048 0.00122
F29 0.00022 -0.00001 0.00117
F30 -0.00029 0.00037 0.00153
F31 0.00000 0.00034 -0.00025
F32 -0.00008 0.00108 -0.00205
F33 -0.00151 -0.00011 0.00180
F34 -0.00004 -0.00121 0.00213
F35 -0.00012 0.00008 0.00130
F36 -0.00006 -0.00127 -0.00112
K1 -0.00022 0.00101 -0.00214
K2 -0.00103 -0.00187 0.01800
Ca1 -0.00099 0.00455 -0.00018
Ca2 0.00005 0.00138 -0.00479
Ca3 0.00045 -0.00148 -0.00113
Ca4 0.00016 -0.00081 -0.00374
Ca5 0.00084 -0.01420 0.01551
Ca6 0.00025 -0.00686 -0.00430
Ca7 0.00006 -0.00046 -0.00309
Ca8 -0.00002 0.00224 -0.00571
Ca9 -0.00003 -0.00139 -0.00051
Ca10 -0.00024 0.00425 0.00036
Ca11 0.00069 0.00009 -0.00095
Ca12 0.00010 -0.00044 -0.00415
Rb1 -0.00019 0.00053 -0.00133
Rb2 0.00003 -0.00177 0.00114
Rb3 0.00030 -0.00048 0.00193
Rb4 0.00039 -0.00324 -0.00027
Rb5 0.00007 0.00097 -0.00111
Rb6 0.00089 0.00030 -0.00050
Au1 0.00090 0.00552 0.00590
Au2 0.00016 0.00041 -0.00296
Au3 0.01350 0.06871 0.16575
Au4 0.00002 0.00012 -0.00086

F2 moved by -0.00004 -0.00004 -0.01500; energy -126472.966363
F1 0.00012 -0.00345 0.00258
F2 0.01379 0.06821 0.20047
F3 -0.00016 -0.00332 -0.00089
F4 -0.00009 -0.00025 -0.00142
F5 0.00035 0.00072 -0.00239
F6 -0.00058 -0.00314 -0.00616
F7 0.00014 -0.00106 -0.00283
F8 -0.00048 0.00024 -0.00145
F9 0.00027 0.00307 -0.00279
F10 -0.00085 0.00043 0.00181
F11 0.00013 -0.00096 -0.00235
F12 0.00107 0.00141 -0.00055
F13 -0.00033 -0.00082 0.00007
F14 0.00044 0.00024 -0.00245
F15 0.00317 0.00795 0.01055
F16 0.00007 0.00078 -0.00280
F17 -0.00131 -0.00855 0.00038
F18 0.00046 -0.00051 -0.00126
F19 -0.00108 0.00021 -0.00025
F20 0.00022 0.00018 -0.00170
F21 0.00008 0.00065 -0.00092
F22 -0.00028 0.00485 -0.00385
F23 0.00039 -0.00608 0.00609
F24 -0.00036 0.00049 -0.00137
F25 0.00047 0.00262 0.00600
F26 -0.00061 -0.00118 0.00009
F27 -0.00024 -0.00138 -0.00266
F28 0.00021 -0.00055 -0.00206
F29 0.00020 0.00080 -0.00040
F30 -0.00036 -0.00109 -0.00139
F31 -0.00012 -0.00014 -0.00261
F32 -0.00011 -0.00238 -0.00068
F33 -0.00094 0.00032 -0.00184
F34 -0.00003 0.00088 -0.00139
F35 -0.00014 0.00024 -0.00234
F36 -0.00007 0.00078 0.00082
K1 -0.00022 0.00073 0.00128
K2 0.00237 0.00257 -0.01668
Ca1 -0.00140 -0.00218 -0.00294
Ca2 0.00002 -0.00224 0.00493
Ca3 0.00045 0.00215 0.00258
Ca4 0.00014 0.00098 0.00341
Ca5 -0.00045 0.01327 -0.01356
Ca6 0.00030 0.00555 0.00649
Ca7 -0.00005 0.00163 0.00342
Ca8 -0.00011 -0.00077 0.00585
Ca9 0.00000 -0.00066 0.00175
Ca10 -0.00020 -0.00436 -0.00204
Ca11 0.00071 -0.00021 0.00460
Ca12 0.00015 -0.00226 0.00175
Rb1 -0.00022 -0.00042 0.00119
Rb2 -0.00003 0.00315 -0.00240
Rb3 0.00025 0.00250 -0.00235
Rb4 0.00044 0.00311 0.00117
Rb5 -0.00001 0.00083 0.00245
Rb6 0.00092 0.00028 0.00254
Au1 -0.00094 -0.00616 -0.00682
Au2 -0.00030 -0.00031 0.00053
Au3 -0.01448 -0.07608 -0.17804
Au4 -0.00070 -0.00142 0.00279

F3 moved by 0.01500 -0.00002 0.00001; energy -126472.967389
F1 0.00025 -0.00026 0.00017
F2 -0.00003 0.00020 0.00046
F3 -0.06234 0.00162 -0.00212
F4 -0.00010 -0.00015 0.00030
F5 0.00035 -0.00005 -0.00037
F6 0.00289 0.00006 0.00015
F7 0.00013 -0.00096 -0.00097
F8 -0.00048 0.00012 0.00000
F9 -0.00027 -0.00015 0.00044
F10 -0.00080 0.00018 -0.00002
F11 0.01811 0.00019 0.00030
F12 0.00109 0.00013 0.00004
F13 0.00055 -0.00049 0.00025
F14 0.00026 -0.00021 -0.00095
F15 0.00204 0.00008 0.00261
F16 -0.00015 0.00089 0.00023
F17 0.00293 0.00024 -0.00058
F18 0.00086 0.00012 0.00019
F19 -0.00114 -0.00011 0.00105
F20 0.00020 0.00009 -0.00021
F21 0.00003 0.00025 0.00018
F22 -0.00015 -0.00030 0.00004
F23 0.00044 -0.00026 -0.00024
F24 -0.00036 0.00011 0.00043
F25 0.00027 0.00040 -0.00007
F26 -0.00058 -0.00017 0.00014
F27 -0.00021 -0.00072 -0.00041
F28 0.00023 -0.00051 -0.00042
F29 0.00021 0.00040 0.00037
F30 -0.00033 -0.00035 0.00008
F31 -0.00006 0.00011 -0.00143
F32 -0.00009 -0.00063 -0.00135
F33 -0.00123 0.00011 -0.00002
F34 -0.00004 -0.00018 0.00036
F35 -0.00013 0.00016 -0.00052
F36 -0.00006 -0.00024 -0.00017
K1 -0.00022 0.00088 -0.00044
K2 0.00071 0.00063 0.00030
Ca1 -0.00123 0.00121 -0.00156
Ca2 0.00004 -0.00038 0.00005
Ca3 0.00488 0.00035 0.00080
Ca4 0.00024 0.00008 -0.00021
Ca5 0.00042 -0.00036 0.00094
Ca6 0.02459 -0.00235 0.00129
Ca7 0.00001 0.00058 0.00016
Ca8 -0.00007 0.00078 0.00005
Ca9 -0.00001 -0.00104 0.00063
Ca10 -0.00022 -0.00005 -0.00079
Ca11 0.00070 -0.00007 0.00182
Ca12 0.00013 -0.00135 -0.00119
Rb1 -0.00020 0.00007 -0.00007
Rb2 0.00673 0.00037 -0.00049
Rb3 0.00028 0.00099 -0.00019
Rb4 0.00041 -0.00009 0.00045
Rb5 0.00003 0.00091 0.00067
Rb6 0.00090 0.00029 0.00102
Au1 0.00000 -0.00038 -0.00045
Au2 -0.00006 0.00003 -0.00120
Au3 0.00010 -0.00024 -0.00051
Au4 -0.00034 -0.00065 0.00097

F3 moved by -0.01500 0.00002 -0.00001; energy -126472.967395
F1 -0.00002 -0.00035 0.00022
F2 -0.00006 0.00019 0.00047
F3 0.06199 -0.00005 0.00097
F4 -0.00007 -0.00015 0.00028
F5 0.00035 -0.00003 -0.00038
F6 -0.00446 0.00006 0.00017
F7 0.00013 -0.00097 -0.00099
F8 -0.00067 0.00014 0.00009
F9 -0.00029 -0.00011 0.00044
F10 -0.00084 0.00016 -0.00005
F11 -0.01787 0.00036 -0.00095
F12 0.00108 0.00014 0.00004
F13 -0.00120 -0.00048 0.00024
F14 0.00026 -0.00020 -0.00095
F15 0.00204 0.00010 0.00264
F16 0.00028 0.00091 0.00020
F17 -0.00372 -0.00021 -0.00115
F18 -0.00002 0.00010 0.00013
F19 -0.00114 -0.00012 0.00104
F20 0.00020 0.00009 -0.00022
F21 0.00003 0.00025 0.00018
F22 -0.00015 -0.00029 0.00003
F23 0.00044 -0.00026 -0.00026
F24 -0.00036 0.00011 0.00043
F25 0.00023 0.00041 -0.00008
F26 -0.00058 -0.00018 0.00014
F27 -0.00021 -0.00072 -0.00042
F28 0.00023 -0.00051 -0.00042
F29 0.00021 0.00040 0.00037
F30 -0.00033 -0.00035 0.00007
F31 -0.00006 0.00011 -0.00143
F32 -0.00009 -0.00064 -0.00137
F33 -0.00122 0.00011 -0.00003
F34 -0.00004 -0.00018 0.00036
F35 -0.00013 0.00016 -0.00053
F36 -0.00006 -0.00024 -0.00017
K1 -0.00022 0.00087 -0.00042
K2 0.00071 0.00059 0.00023
Ca1 -0.00116 0.00117 -0.00158
Ca2 0.00003 -0.00044 0.00008
Ca3 -0.00397 0.00035 0.00073
Ca4 0.00006 0.00007 -0.00014
Ca5 -0.00006 -0.00047 0.00074
Ca6 -0.02402 -0.00127 0.00104
Ca7 0.00001 0.00058 0.00017
Ca8 -0.00007 0.00078 0.00006
Ca9 -0.00001 -0.00104 0.00064
Ca10 -0.00022 -0.00006 -0.00078
Ca11 0.00070 -0.00006 0.00184
Ca12 0.00013 -0.00135 -0.00118
Rb1 -0.00021 0.00006 -0.00007
Rb2 -0.00674 0.00141 -0.00124
Rb3 0.00027 0.00099 -0.00020
Rb4 0.00041 -0.00009 0.00046
Rb5 0.00003 0.00090 0.00068
Rb6 0.00090 0.00029 0.00103
Au1 -0.00003 -0.00035 -0.00047
Au2 -0.00007 0.00006 -0.00121
Au3 0.00010 -0.00025 -0.00051
Au4 -0.00034 -0.00065 0.00097

F3 moved by 0.00039 0.01499 -0.00001; energy -126472.967347
F1 0.00007 -0.00554 -0.00329
F2 0.00010 0.00178 0.00354
F3 -0.00096 -0.06770 0.00213
F4 -0.00010 -0.00028 -0.00166
F5 0.00036 0.00228 -0.00188
F6 -0.00044 0.01905 0.00338
F7 0.00014 -0.00142 -0.00185
F8 -0.00067 0.00087 0.00405
F9 -0.00020 0.00530 0.00013
F10 -0.00093 0.00759 -0.00012
F11 0.00051 -0.01398 -0.00562
F12 0.00105 0.00376 0.00111
F13 -0.00028 0.00277 0.00418
F14 0.00026 0.00030 -0.00092
F15 0.00223 0.00287 0.00278
F16 0.00006 0.00384 -0.00701
F17 -0.00012 -0.00176 0.00922
F18 0.00041 -0.00341 0.00061
F19 -0.00117 -0.00064 0.00147
F20 0.00020 0.00014 -0.00057
F21 0.00002 0.00012 0.00024
F22 -0.00015 -0.00032 0.00029
F23 0.00044 0.00005 0.00001
F24 -0.00036 0.00008 0.00047
F25 0.00025 -0.00053 0.00174
F26 -0.00057 -0.00018 -0.00016
F27 -0.00021 -0.00057 -0.00033
F28 0.00023 -0.00040 -0.00038
F29 0.00021 0.00022 0.00045
F30 -0.00033 -0.00028 0.00005
F31 -0.00005 0.00010 -0.00140
F32 -0.00008 -0.00037 -0.00164
F33 -0.00124 0.00012 0.00009
F34 -0.00004 -0.00019 0.00051
F35 -0.00013 0.00003 -0.00065
F36 -0.00006 -0.00076 -0.00024
K1 -0.00022 0.00030 0.00038
K2 0.00046 -0.00398 -0.00249
Ca1 -0.00112 -0.00922 -0.00301
Ca2 0.00003 -0.00813 0.00442
Ca3 0.00048 0.01590 -0.00313
Ca4 0.00014 0.00369 0.00466
Ca5 0.00018 0.00443 -0.00611
Ca6 0.00041 0.03307 0.00138
Ca7 0.00001 0.00038 0.00009
Ca8 -0.00007 0.00066 -0.00025
Ca9 -0.00002 -0.00085 0.00073
Ca10 -0.00022 0.00052 -0.00147
Ca11 0.00068 0.00066 0.00237
Ca12 0.00013 -0.00116 -0.00126
Rb1 -0.00022 -0.00187 -0.00098
Rb2 -0.00016 0.01196 -0.00285
Rb3 0.00028 0.00136 0.00113
Rb4 0.00041 -0.00049 0.00062
Rb5 0.00003 0.00077 0.00075
Rb6 0.00090 0.00034 0.00084
Au1 -0.00022 -0.00058 -0.00071
Au2 0.00016 0.00109 -0.00264
Au3 -0.00005 -0.00128 -0.00221
Au4 -0.00036 -0.00065 0.00098

F3 moved by -0.00039 -0.01499 0.00001; energy -126472.967347
F1 0.00017 0.00490 0.00368
F2 -0.00019 -0.00138 -0.00261
F3 0.00073 0.06859 -0.00292
F4 -0.00007 0.00000 0.00224
F5 0.00034 -0.00234 0.00114
F6 -0.00113 -0.01938 -0.00310
F7 0.00012 -0.00051 -0.00011
F8 -0.00048 -0.00059 -0.00390
F9 -0.00036 -0.00554 0.00075
F10 -0.00071 -0.00716 -0.00001
F11 -0.00027 0.01464 0.00404
F12 0.00112 -0.00347 -0.00101
F13 -0.00037 -0.00374 -0.00366
F14 0.00025 -0.00072 -0.00097
F15 0.00185 -0.00268 0.00245
F16 0.00008 -0.00197 0.00738
F17 -0.00069 0.00189 -0.01084
F18 0.00042 0.00359 -0.00031
F19 -0.00111 0.00040 0.00063
F20 0.00019 0.00005 0.00014
F21 0.00004 0.00038 0.00013
F22 -0.00016 -0.00026 -0.00022
F23 0.00043 -0.00057 -0.00051
F24 -0.00036 0.00014 0.00039
F25 0.00025 0.00134 -0.00188
F26 -0.00059 -0.00017 0.00044
F27 -0.00022 -0.00087 -0.00050
F28 0.00023 -0.00063 -0.00046
F29 0.00020 0.00058 0.00030
F30 -0.00033 -0.00043 0.00010
F31 -0.00007 0.00011 -0.00146
F32 -0.00010 -0.00091 -0.00109
F33 -0.00121 0.00009 -0.00014
F34 -0.00004 -0.00016 0.00022
F35 -0.00012 0.00030 -0.00039
F36 -0.00007 0.00029 -0.00010
K1 -0.00023 0.00144 -0.00124
K2 0.00096 0.00519 0.00305
Ca1 -0.00126 0.01154 -0.00013
Ca2 0.00004 0.00728 -0.00432
Ca3 0.00042 -0.01486 0.00506
Ca4 0.00016 -0.00358 -0.00497
Ca5 0.00018 -0.00527 0.00775
Ca6 0.00006 -0.03607 0.00096
Ca7 0.00000 0.00077 0.00024
Ca8 -0.00007 0.00089 0.00035
Ca9 -0.00001 -0.00123 0.00053
Ca10 -0.00021 -0.00063 -0.00011
Ca11 0.00072 -0.00078 0.00129
Ca12 0.00012 -0.00154 -0.00113
Rb1 -0.00019 0.00199 0.00083
Rb2 0.00016 -0.01027 0.00124
Rb3 0.00028 0.00063 -0.00153
Rb4 0.00041 0.00031 0.00029
Rb5 0.00003 0.00104 0.00060
Rb6 0.00090 0.00024 0.00121
Au1 0.00019 -0.00015 -0.00018
Au2 -0.00030 -0.00099 0.00021
Au3 0.00025 0.00078 0.00119
Au4 -0.00032 -0.00064 0.00095

F3 moved by 0.00004 0.00004 0.01500; energy -126472.967345
F1 0.00009 -0.00119 0.00503
F2 0.00000 0.00225 0.00099
F3 -0.00181 0.00141 -0.06842
F4 -0.00008 -0.00233 0.00046
F5 0.00037 -0.00019 -0.00148
F6 -0.00074 0.00145 -0.00599
F7 0.00013 -0.00149 0.00118
F8 -0.00066 0.00256 0.00504
F9 -0.00024 -0.00040 -0.00237
F10 -0.00083 -0.00282 -0.00601
F11 0.00075 -0.00487 0.01848
F12 0.00116 0.00075 -0.00260
F13 -0.00035 0.00676 -0.00423
F14 0.00018 -0.00022 -0.00028
F15 0.00176 -0.00027 0.00047
F16 0.00015 -0.00191 -0.00364
F17 0.00003 0.00741 0.00216
F18 0.00036 -0.00146 0.00539
F19 -0.00123 -0.00076 0.00294
F20 0.00018 -0.00028 0.00095
F21 -0.00002 0.00003 0.00173
F22 -0.00015 0.00013 0.00153
F23 0.00049 -0.00006 0.00143
F24 -0.00036 0.00006 0.00200
F25 0.00026 0.00095 0.00294
F26 -0.00059 -0.00025 0.00216
F27 -0.00021 -0.00043 0.00096
F28 0.00025 -0.00069 0.00111
F29 0.00022 0.00042 0.00233
F30 -0.00029 -0.00051 0.00169
F31 0.00003 -0.00007 0.00043
F32 -0.00010 -0.00128 -0.00102
F33 -0.00152 -0.00010 0.00187
F34 -0.00003 -0.00012 0.00205
F35 -0.00012 0.00004 0.00152
F36 -0.00008 -0.00018 0.00172
K1 -0.00023 0.00134 -0.00105
K2 0.00065 -0.00061 0.00268
Ca1 -0.00117 0.00044 0.00620
Ca2 -0.00002 0.00144 0.00435
Ca3 0.00033 -0.00458 0.01611
Ca4 0.00015 0.00694 -0.00469
Ca5 0.00024 -0.00559 -0.00668
Ca6 0.00035 -0.00115 0.03140
Ca7 0.00006 0.00057 -0.00312
Ca8 -0.00006 0.00064 -0.00311
Ca9 -0.00003 -0.00072 -0.00277
Ca10 -0.00023 -0.00049 -0.00465
Ca11 0.00067 0.00080 -0.00128
Ca12 0.00009 -0.00129 -0.00466
Rb1 -0.00022 -0.00174 0.00013
Rb2 0.00048 -0.00132 0.01071
Rb3 0.00026 0.00203 -0.00299
Rb4 0.00040 -0.00003 -0.00095
Rb5 0.00007 0.00095 -0.00090
Rb6 0.00088 0.00023 -0.00101
Au1 0.00018 -0.00003 0.00072
Au2 0.00036 0.00064 -0.00437
Au3 -0.00003 -0.00082 -0.00215
Au4 -0.00008 -0.00011 -0.00044

F3 moved by -0.00004 -0.00004 -0.01500; energy -126472.967364
F1 0.00015 0.00060 -0.00470
F2 -0.00009 -0.00186 -0.00003
F3 0.00148 -0.00325 0.06598
F4 -0.00009 0.00201 0.00009
F5 0.00034 0.00014 0.00070
F6 -0.00083 -0.00121 0.00639
F7 0.00014 -0.00045 -0.00313
F8 -0.00048 -0.00224 -0.00482
F9 -0.00032 0.00019 0.00323
F10 -0.00081 0.00317 0.00591
F11 -0.00048 0.00535 -0.01937
F12 0.00101 -0.00045 0.00266
F13 -0.00030 -0.00768 0.00463
F14 0.00034 -0.00019 -0.00162
F15 0.00233 0.00048 0.00479
F16 -0.00001 0.00376 0.00388
F17 -0.00085 -0.00747 -0.00379
F18 0.00047 0.00161 -0.00502
F19 -0.00105 0.00052 -0.00083
F20 0.00021 0.00047 -0.00138
F21 0.00008 0.00047 -0.00136
F22 -0.00016 -0.00072 -0.00146
F23 0.00039 -0.00046 -0.00191
F24 -0.00036 0.00015 -0.00113
F25 0.00024 -0.00015 -0.00309
F26 -0.00056 -0.00010 -0.00188
F27 -0.00021 -0.00101 -0.00178
F28 0.00021 -0.00034 -0.00194
F29 0.00020 0.00037 -0.00157
F30 -0.00036 -0.00019 -0.00154
F31 -0.00015 0.00028 -0.00329
F32 -0.00008 0.00001 -0.00169
F33 -0.00093 0.00032 -0.00190
F34 -0.00004 -0.00023 -0.00132
F35 -0.00013 0.00028 -0.00256
F36 -0.00005 -0.00030 -0.00205
K1 -0.00022 0.00040 0.00020
K2 0.00076 0.00179 -0.00218
Ca1 -0.00122 0.00186 -0.00931
Ca2 0.00009 -0.00234 -0.00414
Ca3 0.00057 0.00617 -0.01306
Ca4 0.00015 -0.00669 0.00439
Ca5 0.00011 0.00485 0.00839
Ca6 0.00021 0.00001 -0.02932
Ca7 -0.00005 0.00058 0.00343
Ca8 -0.00007 0.00091 0.00320
Ca9 0.00000 -0.00135 0.00403
Ca10 -0.00021 0.00039 0.00307
Ca11 0.00072 -0.00091 0.00493
Ca12 0.00016 -0.00140 0.00227
Rb1 -0.00019 0.00182 -0.00026
Rb2 -0.00050 0.00300 -0.01223
Rb3 0.00029 -0.00005 0.00259
Rb4 0.00042 -0.00015 0.00185
Rb5 0.00000 0.00086 0.00224
Rb6 0.00093 0.00035 0.00305
Au1 -0.00022 -0.00071 -0.00165
Au2 -0.00049 -0.00053 0.00191
Au3 0.00022 0.00032 0.00110
Au4 -0.00060 -0.00118 0.00238

F4 moved by 0.01500 -0.00002 0.00001; energy -126472.967256
F1 0.00012 -0.00031 0.00019
F2 -0.00005 0.00020 0.00048
F3 -0.00018 -0.00025 -0.00037
F4 -0.08020 0.00310 -0.00074
F5 0.00901 -0.00119 -0.00084
F6 -0.00065 0.00003 0.00021
F7 0.00551 -0.00091 -0.00088
F8 -0.00059 0.00013 0.00006
F9 -0.00046 -0.00007 0.00045
F10 -0.00082 0.00019 -0.00006
F11 -0.00003 0.00028 -0.00066
F12 0.00118 0.00015 -0.00001
F13 -0.00032 -0.00049 0.00022
F14 0.00043 -0.00027 -0.00096
F15 0.00204 0.00011 0.00263
F16 0.00961 0.00078 0.00048
F17 -0.00040 0.00002 -0.00079
F18 0.00547 0.00006 0.00009
F19 -0.00113 -0.00010 0.00105
F20 0.00021 0.00009 -0.00023
F21 0.00003 0.00025 0.00019
F22 -0.00015 -0.00029 0.00005
F23 0.00044 -0.00026 -0.00024
F24 -0.00036 0.00011 0.00044
F25 0.00025 0.00040 -0.00006
F26 -0.00058 -0.00017 0.00015
F27 -0.00021 -0.00072 -0.00041
F28 0.00023 -0.00052 -0.00041
F29 0.00021 0.00040 0.00038
F30 -0.00033 -0.00035 0.00009
F31 -0.00006 0.00010 -0.00142
F32 -0.00009 -0.00063 -0.00135
F33 -0.00123 0.00010 -0.00001
F34 -0.00004 -0.00018 0.00037
F35 -0.00010 0.00016 -0.00051
F36 -0.00006 -0.00024 -0.00016
K1 0.00373 0.00026 0.00039
K2 0.00071 0.00060 0.00025
Ca1 -0.00119 0.00114 -0.00154
Ca2 0.00419 -0.00071 -0.00016
Ca3 0.00046 0.00037 0.00074
Ca4 0.04303 -0.00104 0.00046
Ca5 0.00018 -0.00040 0.00083
Ca6 0.00033 -0.00058 0.00103
Ca7 0.00001 0.00058 0.00014
Ca8 -0.00007 0.00078 0.00003
Ca9 -0.00001 -0.00104 0.00062
Ca10 -0.00022 -0.00005 -0.00081
Ca11 0.00104 -0.00006 0.00181
Ca12 0.00013 -0.00135 -0.00121
Rb1 -0.00021 0.00008 -0.00005
Rb2 0.00000 0.00069 -0.00065
Rb3 0.00028 0.00099 -0.00021
Rb4 0.00041 -0.00009 0.00044
Rb5 0.00003 0.00090 0.00065
Rb6 0.00090 0.00029 0.00102
Au1 -0.00002 -0.00037 -0.00047
Au2 -0.00006 0.00005 -0.00120
Au3 0.00010 -0.00025 -0.00053
Au4 -0.00034 -0.00064 0.00095

F4 moved by -0.01500 0.00002 -0.00001; energy -126472.967258
F1 0.00012 -0.00030 0.00018
F2 -0.00005 0.00019 0.00046
F3 -0.00015 -0.00023 -0.00039
F4 0.08014 -0.00623 0.00206
F5 -0.00832 0.00091 -0.00002
F6 -0.00092 0.00003 0.00014
F7 -0.00525 -0.00099 -0.00091
F8 -0.00055 0.00017 0.00009
F9 -0.00010 -0.00014 0.00045
F10 -0.00082 0.00020 -0.00005
F11 0.00027 0.00036 -0.00073
F12 0.00099 0.00018 0.00009
F13 -0.00032 -0.00044 0.00024
F14 0.00009 -0.00013 -0.00096
F15 0.00204 0.00010 0.00262
F16 -0.00947 0.00102 -0.00044
F17 -0.00041 0.00003 -0.00083
F18 -0.00464 0.00011 0.00029
F19 -0.00115 -0.00014 0.00106
F20 0.00018 0.00009 -0.00023
F21 0.00003 0.00025 0.00018
F22 -0.00015 -0.00029 0.00003
F23 0.00044 -0.00026 -0.00026
F24 -0.00036 0.00010 0.00042
F25 0.00025 0.00040 -0.00008
F26 -0.00058 -0.00017 0.00013
F27 -0.00021 -0.00072 -0.00042
F28 0.00023 -0.00051 -0.00043
F29 0.00021 0.00040 0.00037
F30 -0.00033 -0.00035 0.00007
F31 -0.00006 0.00011 -0.00144
F32 -0.00009 -0.00064 -0.00137
F33 -0.00122 0.00012 -0.00003
F34 -0.00004 -0.00018 0.00035
F35 -0.00015 0.00015 -0.00053
F36 -0.00006 -0.00024 -0.00017
K1 -0.00417 0.00116 -0.00087
K2 0.00071 0.00061 0.00027
Ca1 -0.00120 0.00115 -0.00159
Ca2 -0.00412 -0.00026 0.00011
Ca3 0.00044 0.00024 0.00073
Ca4 -0.04283 0.00462 -0.00149
Ca5 0.00018 -0.00040 0.00087
Ca6 0.00023 -0.00063 0.00114
Ca7 0.00001 0.00057 0.00018
Ca8 -0.00007 0.00078 0.00007
Ca9 -0.00001 -0.00104 0.00064
Ca10 -0.00022 -0.00005 -0.00077
Ca11 0.00036 -0.00001 0.00187
Ca12 0.00013 -0.00134 -0.00118
Rb1 -0.00020 -0.00001 -0.00007
Rb2 0.00000 0.00067 -0.00064
Rb3 0.00028 0.00099 -0.00019
Rb4 0.00041 -0.00009 0.00046
Rb5 0.00003 0.00090 0.00069
Rb6 0.00090 0.00028 0.00102
Au1 -0.00002 -0.00036 -0.00045
Au2 -0.00007 0.00004 -0.00125
Au3 0.00010 -0.00024 -0.00051
Au4 -0.00034 -0.00066 0.00100

F4 moved by 0.00039 0.01499 -0.00001; energy -126472.967210
F1 0.00012 -0.00025 -0.00011
F2 -0.00005 -0.00009 0.00057
F3 -0.00017 -0.00039 -0.00254
F4 0.00238 -0.08663 0.00814
F5 -0.00043 0.01278 0.00806
F6 -0.00083 -0.00228 0.00012
F7 0.00029 -0.00234 0.00927
F8 -0.00048 0.00407 -0.00004
F9 -0.00037 0.00045 0.00399
F10 -0.00086 0.00179 0.00037
F11 0.00014 0.00218 -0.00643
F12 0.00104 0.00374 0.00202
F13 -0.00033 0.00336 -0.00067
F14 0.00078 0.00361 -0.00448
F15 0.00217 0.00043 0.00360
F16 0.00046 -0.01002 -0.00327
F17 -0.00039 -0.00033 -0.00150
F18 0.00031 0.02434 -0.00106
F19 -0.00111 0.00028 0.00226
F20 0.00028 -0.00417 -0.00333
F21 0.00004 0.00022 0.00060
F22 -0.00015 -0.00042 0.00010
F23 0.00044 -0.00027 -0.00016
F24 -0.00036 -0.00040 0.00046
F25 0.00025 0.00032 -0.00021
F26 -0.00058 -0.00006 0.00020
F27 -0.00021 -0.00080 -0.00050
F28 0.00024 -0.00039 -0.00069
F29 0.00021 0.00044 0.00057
F30 -0.00033 -0.00020 0.00003
F31 0.00000 0.00043 -0.00127
F32 -0.00006 -0.00045 -0.00112
F33 -0.00106 0.00087 -0.00080
F34 -0.00003 -0.00036 0.00047
F35 -0.00012 -0.00061 0.00119
F36 -0.00006 -0.00024 -0.00014
K1 -0.00065 0.00785 0.00282
K2 0.00075 0.00136 -0.00061
Ca1 -0.00118 -0.00339 -0.00388
Ca2 0.00002 0.00714 -0.01394
Ca3 0.00043 -0.00781 0.00606
Ca4 -0.00162 0.04982 -0.00584
Ca5 0.00018 0.00005 0.00133
Ca6 0.00029 0.00297 0.00509
Ca7 -0.00001 0.00022 0.00052
Ca8 -0.00007 0.00107 0.00005
Ca9 -0.00001 -0.00130 0.00041
Ca10 -0.00022 0.00009 -0.00086
Ca11 0.00066 0.00435 -0.00452
Ca12 0.00012 -0.00087 -0.00203
Rb1 -0.00024 -0.00627 0.00049
Rb2 0.00000 -0.00004 -0.00004
Rb3 0.00028 0.00083 -0.00012
Rb4 0.00041 -0.00015 0.00039
Rb5 0.00003 0.00130 0.00161
Rb6 0.00083 -0.00064 0.00016
Au1 -0.00012 -0.00064 -0.00107
Au2 0.00006 -0.00224 -0.00308
Au3 0.00009 -0.00022 -0.00061
Au4 -0.00104 -0.00218 0.00397

F4 moved by -0.00039 -0.01499 0.00001; energy -126472.967221
F1 0.00012 -0.00036 0.00048
F2 -0.00004 0.00049 0.00037
F3 -0.00017 -0.00011 0.00180
F4 -0.00261 0.08494 -0.00697
F5 0.00117 -0.01303 -0.00900
F6 -0.00073 0.00237 0.00025
F7 -0.00002 0.00032 -0.01123
F8 -0.00067 -0.00378 0.00019
F9 -0.00019 -0.00066 -0.00313
F10 -0.00078 -0.00142 -0.00048
F11 0.00010 -0.00161 0.00511
F12 0.00112 -0.00346 -0.00196
F13 -0.00032 -0.00431 0.00113
F14 -0.00027 -0.00402 0.00259
F15 0.00192 -0.00023 0.00164
F16 -0.00032 0.01183 0.00379
F17 -0.00042 0.00038 -0.00011
F18 0.00053 -0.02359 0.00133
F19 -0.00117 -0.00053 -0.00015
F20 0.00012 0.00438 0.00288
F21 0.00002 0.00028 -0.00023
F22 -0.00015 -0.00016 -0.00002
F23 0.00044 -0.00024 -0.00034
F24 -0.00036 0.00061 0.00041
F25 0.00025 0.00048 0.00007
F26 -0.00058 -0.00029 0.00008
F27 -0.00021 -0.00064 -0.00033
F28 0.00022 -0.00064 -0.00014
F29 0.00021 0.00035 0.00018
F30 -0.00033 -0.00050 0.00013
F31 -0.00012 -0.00022 -0.00159
F32 -0.00012 -0.00082 -0.00160
F33 -0.00139 -0.00066 0.00077
F34 -0.00004 0.00001 0.00025
F35 -0.00014 0.00092 -0.00224
F36 -0.00006 -0.00024 -0.00019
K1 0.00021 -0.00634 -0.00346
K2 0.00067 -0.00016 0.00114
Ca1 -0.00121 0.00572 0.00078
Ca2 0.00004 -0.00837 0.01384
Ca3 0.00048 0.00848 -0.00458
Ca4 0.00194 -0.04794 0.00499
Ca5 0.00018 -0.00085 0.00036
Ca6 0.00027 -0.00417 -0.00297
Ca7 0.00003 0.00093 -0.00020
Ca8 -0.00007 0.00048 0.00006
Ca9 -0.00001 -0.00077 0.00085
Ca10 -0.00022 -0.00020 -0.00072
Ca11 0.00074 -0.00442 0.00823
Ca12 0.00014 -0.00182 -0.00035
Rb1 -0.00016 0.00640 -0.00063
Rb2 0.00000 0.00141 -0.00125
Rb3 0.00027 0.00115 -0.00027
Rb4 0.00041 -0.00002 0.00051
Rb5 0.00003 0.00050 -0.00026
Rb6 0.00098 0.00122 0.00188
Au1 0.00008 -0.00009 0.00016
Au2 -0.00019 0.00234 0.00061
Au3 0.00010 -0.00028 -0.00043
Au4 0.00037 0.00088 -0.00205

F4 moved by 0.00004 0.00004 0.01500; energy -126472.967539
F1 0.00013 -0.00061 0.00130
F2 0.00001 0.00067 0.00217
F3 -0.00016 -0.00218 -0.00017
F4 -0.00165 0.00760 -0.04280
F5 -0.00003 0.00749 -0.00846
F6 -0.00076 -0.00040 0.00356
F7 0.00015 0.00853 0.00304
F8 -0.00035 0.00042 -0.00349
F9 -0.00030 0.00305 0.00257
F10 -0.00084 0.00053 0.00029
F11 0.00014 -0.00261 -0.00266
F12 0.00116 0.00300 -0.00130
F13 -0.00033 -0.00063 -0.00096
F14 0.00028 -0.00298 -0.00199
F15 0.00225 0.00096 0.00431
F16 0.00044 -0.00259 0.01349
F17 -0.00041 -0.00042 0.00152
F18 0.00059 -0.00313 -0.00662
F19 -0.00103 0.00257 -0.00013
F20 0.00019 -0.00113 0.00532
F21 0.00003 0.00072 0.00138
F22 -0.00014 -0.00040 0.00154
F23 0.00050 -0.00008 0.00178
F24 -0.00036 0.00015 0.00234
F25 0.00025 0.00027 0.00166
F26 -0.00058 0.00002 0.00159
F27 -0.00021 -0.00070 0.00097
F28 0.00021 -0.00140 0.00093
F29 0.00022 0.00061 0.00200
F30 -0.00030 -0.00046 0.00147
F31 -0.00002 0.00005 -0.00027
F32 0.00002 -0.00026 -0.00001
F33 -0.00134 -0.00007 0.00074
F34 -0.00003 -0.00026 0.00203
F35 -0.00008 0.00110 0.00263
F36 -0.00007 -0.00023 0.00109
K1 0.00027 0.00229 0.00889
K2 0.00068 -0.00001 -0.00204
Ca1 -0.00127 -0.00166 -0.00175
Ca2 0.00008 -0.01244 0.00252
Ca3 0.00046 0.00323 0.00449
Ca4 0.00083 -0.00538 0.03028
Ca5 0.00019 -0.00005 -0.00208
Ca6 0.00034 0.00480 -0.00433
Ca7 0.00001 0.00114 -0.00233
Ca8 -0.00006 0.00114 -0.00334
Ca9 -0.00002 -0.00118 -0.00186
Ca10 -0.00023 -0.00001 -0.00369
Ca11 0.00084 -0.00692 -0.00673
Ca12 0.00008 -0.00203 -0.00491
Rb1 -0.00024 -0.00055 0.00370
Rb2 -0.00001 0.00109 -0.00139
Rb3 0.00028 0.00103 -0.00162
Rb4 0.00040 -0.00026 -0.00103
Rb5 0.00009 0.00205 -0.00195
Rb6 0.00088 -0.00017 0.00037
Au1 -0.00026 -0.00116 -0.00221
Au2 -0.00061 -0.00116 0.00264
Au3 -0.00007 -0.00080 -0.00268
Au4 -0.00014 -0.00025 0.00017

F4 moved by -0.00004 -0.00004 -0.01500; energy -126472.967529
F1 0.00011 0.00000 -0.00093
F2 -0.00010 -0.00027 -0.00123
F3 -0.00017 0.00172 -0.00054
F4 0.00146 -0.00707 0.04363
F5 0.00073 -0.00747 0.00782
F6 -0.00080 0.00050 -0.00323
F7 0.00012 -0.01031 -0.00497
F8 -0.00079 -0.00015 0.00363
F9 -0.00026 -0.00330 -0.00171
F10 -0.00081 -0.00016 -0.00039
F11 0.00010 0.00321 0.00145
F12 0.00100 -0.00273 0.00140
F13 -0.00032 -0.00035 0.00145
F14 0.00024 0.00256 0.00008
F15 0.00183 -0.00076 0.00093
F16 -0.00032 0.00452 -0.01344
F17 -0.00039 0.00048 -0.00314
F18 0.00025 0.00311 0.00697
F19 -0.00125 -0.00278 0.00221
F20 0.00020 0.00130 -0.00568
F21 0.00003 -0.00022 -0.00101
F22 -0.00017 -0.00019 -0.00147
F23 0.00038 -0.00044 -0.00228
F24 -0.00036 0.00006 -0.00147
F25 0.00025 0.00054 -0.00181
F26 -0.00057 -0.00037 -0.00131
F27 -0.00021 -0.00074 -0.00179
F28 0.00025 0.00036 -0.00177
F29 0.00020 0.00018 -0.00125
F30 -0.00036 -0.00024 -0.00132
F31 -0.00010 0.00016 -0.00260
F32 -0.00021 -0.00101 -0.00271
F33 -0.00111 0.00029 -0.00078
F34 -0.00004 -0.00009 -0.00131
F35 -0.00018 -0.00077 -0.00367
F36 -0.00005 -0.00024 -0.00142
K1 -0.00069 -0.00081 -0.00944
K2 0.00074 0.00122 0.00258
Ca1 -0.00112 0.00403 -0.00139
Ca2 -0.00002 0.01123 -0.00306
Ca3 0.00045 -0.00250 -0.00312
Ca4 -0.00052 0.00535 -0.03041
Ca5 0.00017 -0.00076 0.00377
Ca6 0.00022 -0.00611 0.00648
Ca7 0.00000 0.00002 0.00265
Ca8 -0.00008 0.00041 0.00343
Ca9 0.00000 -0.00089 0.00313
Ca10 -0.00021 -0.00011 0.00212
Ca11 0.00056 0.00672 0.01035
Ca12 0.00017 -0.00067 0.00252
Rb1 -0.00016 0.00067 -0.00384
Rb2 0.00000 0.00027 0.00009
Rb3 0.00027 0.00095 0.00123
Rb4 0.00042 0.00008 0.00193
Rb5 -0.00002 -0.00023 0.00328
Rb6 0.00093 0.00074 0.00169
Au1 0.00023 0.00043 0.00130
Au2 0.00047 0.00126 -0.00504
Au3 0.00026 0.00031 0.00164
Au4 -0.00054 -0.00104 0.00177

F5 moved by 0.01500 -0.00002 0.00001; energy -126472.967462
F1 0.00012 -0.00031 0.00018
F2 -0.00005 0.00020 0.00047
F3 -0.00017 -0.00022 -0.00035
F4 0.00859 -0.00104 -0.00005
F5 -0.05317 0.00048 0.00143
F6 -0.00090 0.00007 0.00013
F7 0.00019 -0.00093 -0.00099
F8 -0.00097 0.00028 0.00006
F9 0.00031 -0.00026 0.00056
F10 -0.00081 0.00013 -0.00009
F11 0.00012 0.00033 -0.00061
F12 0.00696 -0.00133 -0.00127
F13 -0.00028 -0.00050 0.00033
F14 0.00068 -0.00040 -0.00072
F15 0.00204 0.00010 0.00261
F16 -0.00016 0.00105 -0.00017
F17 -0.00040 0.00003 -0.00082
F18 0.00045 0.00012 0.00019
F19 -0.00114 -0.00008 0.00101
F20 -0.00007 0.00014 -0.00016
F21 0.00003 0.00026 0.00017
F22 -0.00015 -0.00029 0.00003
F23 0.00044 -0.00026 -0.00026
F24 -0.00036 0.00011 0.00043
F25 0.00025 0.00040 -0.00008
F26 -0.00058 -0.00018 0.00013
F27 -0.00021 -0.00072 -0.00042
F28 0.00023 -0.00052 -0.00042
F29 0.00021 0.00040 0.00037
F30 -0.00033 -0.00035 0.00007
F31 -0.00006 0.00010 -0.00144
F32 -0.00009 -0.00064 -0.00137
F33 -0.00126 0.00010 -0.00003
F34 -0.00004 -0.00017 0.00036
F35 -0.00013 0.00018 -0.00053
F36 -0.00006 -0.00024 -0.00017
K1 -0.00018 0.00087 -0.00033
K2 0.00070 0.00060 0.00027
Ca1 -0.00100 0.00105 -0.00175
Ca2 0.03897 0.00006 0.00049
Ca3 0.00046 0.00029 0.00059
Ca4 0.00050 -0.00016 -0.00023
Ca5 0.00018 -0.00040 0.00085
Ca6 0.00025 -0.00067 0.00107
Ca7 0.00001 0.00058 0.00018
Ca8 -0.00007 0.00078 0.00006
Ca9 -0.00001 -0.00104 0.00065
Ca10 -0.00022 -0.00006 -0.00078
Ca11 0.00071 -0.00014 0.00184
Ca12 0.00013 -0.00136 -0.00118
Rb1 -0.00100 0.00190 -0.00056
Rb2 0.00000 0.00069 -0.00065
Rb3 0.00028 0.00099 -0.00019
Rb4 0.00041 -0.00009 0.00046
Rb5 0.00003 0.00091 0.00066
Rb6 0.00090 0.00029 0.00105
Au1 -0.00002 -0.00036 -0.00045
Au2 -0.00008 -0.00001 -0.00114
Au3 0.00010 -0.00025 -0.00051
Au4 -0.00017 -0.00063 0.00097

F5 moved by -0.01500 0.00002 -0.00001; energy -126472.967451
F1 0.00012 -0.00030 0.00018
F2 -0.00005 0.00019 0.00046
F3 -0.00017 -0.00023 -0.00038
F4 -0.00874 0.00102 0.00078
F5 0.05393 -0.00217 0.00081
F6 -0.00066 0.00007 0.00017
F7 0.00007 -0.00102 -0.00095
F8 -0.00017 0.00003 0.00010
F9 -0.00086 -0.00007 0.00043
F10 -0.00083 0.00023 -0.00001
F11 0.00012 0.00028 -0.00065
F12 -0.00482 0.00141 0.00125
F13 -0.00036 -0.00046 0.00017
F14 -0.00017 -0.00002 -0.00116
F15 0.00204 0.00008 0.00261
F16 0.00028 0.00074 0.00066
F17 -0.00040 0.00003 -0.00082
F18 0.00038 0.00009 0.00017
F19 -0.00114 -0.00015 0.00109
F20 0.00046 0.00003 -0.00029
F21 0.00003 0.00025 0.00018
F22 -0.00015 -0.00029 0.00003
F23 0.00044 -0.00026 -0.00026
F24 -0.00036 0.00010 0.00042
F25 0.00025 0.00040 -0.00008
F26 -0.00058 -0.00017 0.00014
F27 -0.00021 -0.00072 -0.00042
F28 0.00023 -0.00050 -0.00043
F29 0.00021 0.00040 0.00037
F30 -0.00033 -0.00035 0.00007
F31 -0.00006 0.00011 -0.00143
F32 -0.00009 -0.00064 -0.00137
F33 -0.00119 0.00012 -0.00002
F34 -0.00004 -0.00018 0.00036
F35 -0.00013 0.00014 -0.00053
F36 -0.00006 -0.00024 -0.00017
K1 -0.00027 0.00085 -0.00066
K2 0.00072 0.00061 0.00029
Ca1 -0.00140 0.00132 -0.00142
Ca2 -0.03895 0.00057 -0.00338
Ca3 0.00045 0.00036 0.00079
Ca4 -0.00019 0.00037 -0.00017
Ca5 0.00018 -0.00041 0.00086
Ca6 0.00031 -0.00065 0.00107
Ca7 0.00001 0.00057 0.00018
Ca8 -0.00007 0.00078 0.00007
Ca9 -0.00001 -0.00104 0.00064
Ca10 -0.00022 -0.00005 -0.00078
Ca11 0.00069 0.00004 0.00181
Ca12 0.00013 -0.00133 -0.00118
Rb1 0.00061 -0.00162 0.00034
Rb2 0.00000 0.00067 -0.00064
Rb3 0.00028 0.00099 -0.00019
Rb4 0.00041 -0.00009 0.00046
Rb5 0.00003 0.00090 0.00070
Rb6 0.00090 0.00028 0.00101
Au1 -0.00002 -0.00036 -0.00045
Au2 -0.00005 0.00010 -0.00130
Au3 0.00010 -0.00024 -0.00051
Au4 -0.00051 -0.00067 0.00099

F5 moved by 0.00039 0.01499 -0.00001; energy -126472.967254
F1 0.00012 0.00021 0.00012
F2 -0.00008 -0.00018 -0.00028
F3 -0.00017 0.00207 -0.00054
F4 -0.00091 0.01284 0.00779
F5 0.00020 -0.08032 0.01502
F6 -0.00078 0.00011 -0.00254
F7 0.00010 0.00087 0.00229
F8 -0.00023 0.00569 -0.00107
F9 -0.00033 -0.00894 -0.00048
F10 -0.00088 0.00152 0.00198
F11 0.00013 0.00472 -0.00093
F12 -0.00017 0.00311 0.01102
F13 -0.00031 0.00312 0.00194
F14 0.00067 -0.00157 -0.00544
F15 0.00209 -0.00071 0.00304
F16 0.00074 0.01698 -0.01246
F17 -0.00039 0.00047 -0.00233
F18 0.00033 0.00583 0.00113
F19 -0.00107 0.00157 0.00004
F20 0.00014 -0.00054 0.00150
F21 0.00007 0.00066 0.00004
F22 -0.00016 -0.00031 -0.00015
F23 0.00043 -0.00037 -0.00051
F24 -0.00036 0.00006 0.00051
F25 0.00025 0.00049 -0.00058
F26 -0.00058 -0.00014 -0.00012
F27 -0.00022 -0.00095 -0.00064
F28 0.00020 -0.00096 -0.00078
F29 0.00021 0.00056 0.00021
F30 -0.00034 -0.00035 -0.00025
F31 -0.00006 0.00028 -0.00188
F32 -0.00009 -0.00061 -0.00140
F33 -0.00101 0.00057 -0.00128
F34 -0.00004 -0.00021 0.00026
F35 -0.00011 0.00057 0.00035
F36 -0.00006 -0.00013 -0.00037
K1 -0.00020 0.00757 0.00423
K2 0.00076 0.00171 0.00139
Ca1 -0.00106 0.00164 -0.00970
Ca2 0.00000 0.02886 -0.01026
Ca3 0.00045 -0.00758 -0.00088
Ca4 0.00017 -0.01386 -0.00360
Ca5 0.00018 -0.00083 0.00210
Ca6 0.00021 -0.00518 0.00591
Ca7 -0.00004 0.00091 0.00113
Ca8 -0.00007 0.00100 0.00036
Ca9 -0.00001 -0.00132 0.00115
Ca10 -0.00022 -0.00016 -0.00032
Ca11 0.00077 -0.00247 -0.00107
Ca12 0.00012 -0.00171 -0.00135
Rb1 0.00120 0.02827 -0.00734
Rb2 -0.00002 -0.00052 -0.00108
Rb3 0.00028 0.00083 -0.00001
Rb4 0.00042 0.00001 0.00066
Rb5 0.00004 0.00173 0.00027
Rb6 0.00087 -0.00034 0.00152
Au1 -0.00001 -0.00036 -0.00058
Au2 -0.00042 -0.00251 0.00090
Au3 0.00014 0.00002 0.00002
Au4 -0.00083 -0.00184 0.00337

F5 moved by -0.00039 -0.01499 0.00001; energy -126472.967245
F1 0.00011 -0.00082 0.00025
F2 -0.00002 0.00057 0.00123
F3 -0.00016 -0.00256 -0.00021
F4 0.00072 -0.01297 -0.00709
F5 0.00053 0.08216 -0.01611
F6 -0.00078 -0.00007 0.00290
F7 0.00016 -0.00283 -0.00424
F8 -0.00092 -0.00548 0.00122
F9 -0.00023 0.00877 0.00155
F10 -0.00076 -0.00114 -0.00209
F11 0.00011 -0.00414 -0.00037
F12 0.00236 -0.00281 -0.01109
F13 -0.00034 -0.00407 -0.00151
F14 -0.00016 0.00121 0.00354
F15 0.00199 0.00092 0.00222
F16 -0.00058 -0.01481 0.01243
F17 -0.00041 -0.00042 0.00071
F18 0.00050 -0.00567 -0.00080
F19 -0.00121 -0.00182 0.00208
F20 0.00025 0.00071 -0.00195
F21 0.00000 -0.00016 0.00034
F22 -0.00015 -0.00028 0.00023
F23 0.00045 -0.00015 0.00003
F24 -0.00036 0.00015 0.00036
F25 0.00025 0.00031 0.00044
F26 -0.00058 -0.00021 0.00041
F27 -0.00021 -0.00049 -0.00018
F28 0.00026 -0.00007 -0.00005
F29 0.00021 0.00024 0.00055
F30 -0.00032 -0.00035 0.00041
F31 -0.00006 -0.00007 -0.00097
F32 -0.00009 -0.00066 -0.00132
F33 -0.00145 -0.00035 0.00125
F34 -0.00004 -0.00014 0.00047
F35 -0.00015 -0.00025 -0.00138
F36 -0.00007 -0.00034 0.00004
K1 -0.00025 -0.00590 -0.00500
K2 0.00066 -0.00050 -0.00090
Ca1 -0.00133 0.00059 0.00661
Ca2 0.00013 -0.02987 0.01016
Ca3 0.00045 0.00829 0.00237
Ca4 0.00013 0.01404 0.00328
Ca5 0.00018 0.00004 -0.00042
Ca6 0.00034 0.00398 -0.00373
Ca7 0.00005 0.00024 -0.00082
Ca8 -0.00007 0.00055 -0.00027
Ca9 -0.00002 -0.00076 0.00010
Ca10 -0.00022 0.00005 -0.00126
Ca11 0.00063 0.00239 0.00472
Ca12 0.00013 -0.00098 -0.00104
Rb1 -0.00171 -0.03031 0.00790
Rb2 0.00001 0.00188 -0.00020
Rb3 0.00028 0.00114 -0.00038
Rb4 0.00041 -0.00019 0.00024
Rb5 0.00002 0.00008 0.00108
Rb6 0.00094 0.00091 0.00051
Au1 -0.00003 -0.00037 -0.00035
Au2 0.00029 0.00264 -0.00337
Au3 0.00005 -0.00052 -0.00107
Au4 0.00015 0.00054 -0.00144

F5 moved by 0.00004 0.00004 0.01500; energy -126472.967101
F1 0.00013 -0.00049 0.00117
F2 0.00000 0.00030 0.00248
F3 -0.00016 -0.00174 -0.00145
F4 -0.00046 0.00838 -0.00793
F5 0.00064 0.01449 -0.10064
F6 -0.00081 -0.00309 0.00193
F7 0.00013 0.00138 -0.00256
F8 -0.00046 -0.00111 -0.00313
F9 -0.00036 0.00427 0.02249
F10 -0.00088 0.00220 0.00062
F11 0.00013 -0.00137 -0.00383
F12 0.00029 0.01028 -0.00174
F13 -0.00037 0.00122 -0.00296
F14 -0.00019 -0.00484 0.00297
F15 0.00251 0.00162 0.00604
F16 0.00003 -0.01494 -0.00148
F17 -0.00039 -0.00072 0.00067
F18 0.00047 0.00042 -0.00316
F19 -0.00116 0.00043 0.00099
F20 0.00002 0.00268 0.00380
F21 -0.00001 0.00026 0.00147
F22 -0.00013 -0.00051 0.00180
F23 0.00052 -0.00001 0.00228
F24 -0.00036 0.00037 0.00233
F25 0.00025 0.00017 0.00166
F26 -0.00058 0.00006 0.00194
F27 -0.00021 -0.00046 0.00136
F28 0.00024 -0.00100 0.00150
F29 0.00022 0.00045 0.00215
F30 -0.00028 -0.00048 0.00198
F31 -0.00003 -0.00021 0.00028
F32 0.00008 0.00004 0.00060
F33 -0.00166 -0.00075 0.00247
F34 -0.00003 -0.00022 0.00216
F35 -0.00011 0.00092 0.00113
F36 -0.00008 -0.00028 0.00125
K1 0.00024 0.00642 0.02561
K2 0.00081 0.00137 -0.00342
Ca1 -0.00144 -0.00904 -0.00314
Ca2 0.00108 -0.01072 0.04814
Ca3 0.00045 0.00087 0.00699
Ca4 0.00013 -0.00208 0.01170
Ca5 0.00018 0.00041 -0.00170
Ca6 0.00032 0.00503 0.00081
Ca7 0.00007 0.00088 -0.00371
Ca8 -0.00006 0.00093 -0.00389
Ca9 -0.00003 -0.00090 -0.00249
Ca10 -0.00023 0.00015 -0.00400
Ca11 0.00077 -0.00391 0.00064
Ca12 0.00009 -0.00176 -0.00457
Rb1 -0.00065 -0.00682 0.00819
Rb2 -0.00001 0.00033 -0.00101
Rb3 0.00029 0.00084 -0.00178
Rb4 0.00040 -0.00037 -0.00149
Rb5 0.00008 0.00102 -0.00222
Rb6 0.00093 0.00079 -0.00009
Au1 -0.00043 -0.00168 -0.00339
Au2 -0.00032 -0.00004 0.00056
Au3 -0.00010 -0.00085 -0.00313
Au4 0.00059 0.00126 -0.00318

F5 moved by -0.00004 -0.00004 -0.01500; energy -126472.967113
F1 0.00011 -0.00012 -0.00079
F2 -0.00009 0.00010 -0.00154
F3 -0.00017 0.00126 0.00072
F4 0.00029 -0.00876 0.00835
F5 0.00009 -0.01605 0.09984
F6 -0.00075 0.00318 -0.00156
F7 0.00013 -0.00329 0.00056
F8 -0.00068 0.00142 0.00325
F9 -0.00019 -0.00455 -0.02227
F10 -0.00077 -0.00182 -0.00071
F11 0.00011 0.00196 0.00254
F12 0.00189 -0.01001 0.00190
F13 -0.00028 -0.00217 0.00343
F14 0.00071 0.00437 -0.00487
F15 0.00158 -0.00143 -0.00079
F16 0.00011 0.01686 0.00188
F17 -0.00041 0.00078 -0.00228
F18 0.00037 -0.00025 0.00348
F19 -0.00112 -0.00065 0.00109
F20 0.00037 -0.00245 -0.00418
F21 0.00007 0.00025 -0.00110
F22 -0.00017 -0.00007 -0.00172
F23 0.00036 -0.00050 -0.00277
F24 -0.00036 -0.00015 -0.00146
F25 0.00025 0.00064 -0.00180
F26 -0.00057 -0.00041 -0.00165
F27 -0.00022 -0.00099 -0.00218
F28 0.00022 -0.00003 -0.00233
F29 0.00020 0.00034 -0.00140
F30 -0.00037 -0.00023 -0.00182
F31 -0.00009 0.00042 -0.00314
F32 -0.00027 -0.00131 -0.00332
F33 -0.00080 0.00096 -0.00250
F34 -0.00004 -0.00013 -0.00143
F35 -0.00015 -0.00059 -0.00217
F36 -0.00005 -0.00020 -0.00158
K1 -0.00066 -0.00406 -0.02445
K2 0.00061 -0.00018 0.00394
Ca1 -0.00095 0.01140 -0.00006
Ca2 -0.00107 0.01075 -0.04920
Ca3 0.00045 -0.00020 -0.00555
Ca4 0.00017 0.00233 -0.01198
Ca5 0.00017 -0.00122 0.00338
Ca6 0.00024 -0.00628 0.00131
Ca7 -0.00006 0.00028 0.00402
Ca8 -0.00008 0.00062 0.00398
Ca9 0.00000 -0.00118 0.00375
Ca10 -0.00021 -0.00027 0.00241
Ca11 0.00063 0.00372 0.00303
Ca12 0.00016 -0.00094 0.00217
Rb1 0.00025 0.00688 -0.00838
Rb2 0.00000 0.00104 -0.00030
Rb3 0.00027 0.00114 0.00138
Rb4 0.00043 0.00019 0.00239
Rb5 -0.00001 0.00079 0.00353
Rb6 0.00088 -0.00021 0.00214
Au1 0.00040 0.00095 0.00247
Au2 0.00018 0.00013 -0.00295
Au3 0.00029 0.00035 0.00209
Au4 -0.00127 -0.00255 0.00510

F6 moved by 0.01500 -0.00002 0.00001; energy -126472.967199
F1 0.00015 -0.00026 0.00011
F2 -0.00004 -0.00013 0.00029
F3 0.00351 0.00000 -0.00036
F4 0.00005 -0.00021 0.00030
F5 0.00024 -0.00003 -0.00042
F6 -0.08711 -0.00762 -0.00962
F7 0.00013 -0.00098 -0.00094
F8 -0.00057 0.00016 0.00011
F9 0.00311 -0.00131 0.00075
F10 -0.00082 0.00029 -0.00012
F11 -0.00027 0.00040 -0.00043
F12 0.00116 0.00015 0.00004
F13 -0.00032 -0.00039 0.00022
F14 0.00026 -0.00020 -0.00094
F15 0.00234 0.00045 0.00253
F16 0.01116 0.00069 0.00161
F17 0.00526 -0.00028 -0.00069
F18 0.00039 0.00009 0.00023
F19 -0.00114 -0.00012 0.00107
F20 0.00020 0.00008 -0.00020
F21 0.00003 0.00025 0.00020
F22 -0.00015 -0.00032 0.00006
F23 0.00045 -0.00027 -0.00020
F24 -0.00036 0.00010 0.00046
F25 0.00027 0.00038 -0.00013
F26 -0.00058 -0.00016 0.00016
F27 -0.00021 -0.00072 -0.00039
F28 0.00023 -0.00052 -0.00039
F29 0.00021 0.00040 0.00039
F30 -0.00033 -0.00034 0.00011
F31 -0.00006 0.00011 -0.00141
F32 -0.00008 -0.00058 -0.00129
F33 -0.00123 0.00011 0.00001
F34 -0.00004 -0.00019 0.00038
F35 -0.00013 0.00016 -0.00049
F36 -0.00006 -0.00024 -0.00017
K1 -0.00022 0.00089 -0.00043
K2 0.00632 0.00695 0.00649
Ca1 -0.00116 0.00110 -0.00135
Ca2 0.00278 -0.00091 0.00086
Ca3 0.00045 0.00016 0.00061
Ca4 0.00021 0.00015 -0.00029
Ca5 0.00050 -0.00038 0.00124
Ca6 0.05400 0.00270 0.00177
Ca7 0.00001 0.00057 0.00011
Ca8 -0.00007 0.00080 -0.00001
Ca9 -0.00001 -0.00105 0.00060
Ca10 -0.00022 -0.00003 -0.00079
Ca11 0.00070 -0.00005 0.00178
Ca12 0.00013 -0.00134 -0.00123
Rb1 -0.00020 0.00002 -0.00007
Rb2 0.00000 0.00054 -0.00056
Rb3 0.00028 0.00094 -0.00018
Rb4 0.00041 -0.00010 0.00041
Rb5 0.00003 0.00091 0.00065
Rb6 0.00090 0.00029 0.00100
Au1 -0.00004 -0.00045 -0.00061
Au2 -0.00006 0.00005 -0.00125
Au3 0.00007 -0.00020 -0.00055
Au4 -0.00034 -0.00064 0.00095

F6 moved by -0.01500 0.00002 -0.00001; energy -126472.967222
F1 0.00008 -0.00036 0.00024
F2 -0.00005 0.00053 0.00069
F3 -0.00384 -0.00047 -0.00042
F4 -0.00022 -0.00011 0.00026
F5 0.00047 -0.00003 -0.00037
F6 0.08562 0.00445 0.00898
F7 0.00013 -0.00097 -0.00102
F8 -0.00057 0.00013 0.00004
F9 -0.00368 0.00104 0.00014
F10 -0.00082 0.00011 0.00002
F11 0.00051 0.00025 -0.00073
F12 0.00100 0.00017 0.00003
F13 -0.00033 -0.00053 0.00025
F14 0.00026 -0.00020 -0.00096
F15 0.00174 -0.00023 0.00273
F16 -0.01103 0.00108 -0.00092
F17 -0.00605 0.00038 -0.00111
F18 0.00044 0.00008 0.00013
F19 -0.00114 -0.00011 0.00103
F20 0.00020 0.00010 -0.00023
F21 0.00003 0.00025 0.00017
F22 -0.00015 -0.00027 0.00002
F23 0.00043 -0.00025 -0.00029
F24 -0.00036 0.00011 0.00041
F25 0.00023 0.00042 -0.00002
F26 -0.00058 -0.00019 0.00012
F27 -0.00021 -0.00072 -0.00044
F28 0.00023 -0.00051 -0.00044
F29 0.00021 0.00039 0.00036
F30 -0.00033 -0.00036 0.00005
F31 -0.00006 0.00010 -0.00145
F32 -0.00010 -0.00068 -0.00143
F33 -0.00122 0.00011 -0.00004
F34 -0.00004 -0.00017 0.00034
F35 -0.00013 0.00016 -0.00055
F36 -0.00006 -0.00024 -0.00017
K1 -0.00022 0.00086 -0.00042
K2 -0.00499 -0.00618 -0.00639
Ca1 -0.00123 0.00117 -0.00178
Ca2 -0.00273 -0.00006 -0.00050
Ca3 0.00046 0.00045 0.00079
Ca4 0.00010 0.00008 -0.00007
Ca5 -0.00014 -0.00036 0.00042
Ca6 -0.05339 -0.00019 0.00136
Ca7 0.00001 0.00058 0.00021
Ca8 -0.00007 0.00076 0.00010
Ca9 -0.00001 -0.00103 0.00066
Ca10 -0.00022 -0.00008 -0.00079
Ca11 0.00070 -0.00007 0.00187
Ca12 0.00013 -0.00135 -0.00115
Rb1 -0.00020 0.00007 -0.00006
Rb2 -0.00001 0.00079 -0.00071
Rb3 0.00028 0.00104 -0.00021
Rb4 0.00041 -0.00008 0.00049
Rb5 0.00003 0.00090 0.00069
Rb6 0.00090 0.00029 0.00105
Au1 0.00001 -0.00028 -0.00032
Au2 -0.00007 0.00005 -0.00119
Au3 0.00012 -0.00031 -0.00051
Au4 -0.00034 -0.00065 0.00099

F6 moved by 0.00039 0.01499 -0.00001; energy -126472.967251
F1 0.00011 0.00087 -0.00214
F2 0.00012 -0.00285 0.00369
F3 -0.00005 0.01916 0.00094
F4 -0.00008 -0.00247 -0.00017
F5 0.00035 0.00007 -0.00351
F6 -0.00911 -0.08107 -0.01742
F7 0.00013 -0.00138 -0.00037
F8 -0.00059 0.00135 0.00136
F9 -0.00128 0.00972 -0.00505
F10 -0.00082 0.00476 0.00038
F11 0.00004 0.00261 0.00596
F12 0.00103 0.00365 -0.00150
F13 -0.00033 0.00403 0.00011
F14 0.00033 0.00009 -0.00153
F15 0.00255 0.00443 0.00563
F16 0.00046 -0.01078 0.00118
F17 -0.00064 -0.00085 -0.01197
F18 0.00040 -0.00051 0.00274
F19 -0.00116 -0.00027 0.00144
F20 0.00020 -0.00022 -0.00028
F21 0.00003 0.00019 0.00030
F22 -0.00014 -0.00113 0.00030
F23 0.00047 -0.00014 0.00069
F24 -0.00036 -0.00003 0.00061
F25 0.00024 -0.00035 -0.00226
F26 -0.00057 0.00021 0.00004
F27 -0.00021 -0.00073 -0.00010
F28 0.00023 -0.00051 -0.00024
F29 0.00021 0.00040 0.00032
F30 -0.00032 -0.00016 0.00034
F31 -0.00005 0.00025 -0.00131
F32 0.00008 0.00054 0.00003
F33 -0.00124 0.00020 0.00008
F34 -0.00004 -0.00044 0.00047
F35 -0.00013 0.00006 -0.00027
F36 -0.00006 -0.00027 -0.00061
K1 -0.00023 0.00134 0.00030
K2 0.00698 0.01019 0.00162
Ca1 -0.00128 -0.00945 -0.00098
Ca2 -0.00025 0.00207 0.01602
Ca3 0.00046 -0.00710 -0.00546
Ca4 0.00015 0.00436 -0.00366
Ca5 0.00013 0.00391 0.00836
Ca6 0.00347 0.05463 0.00897
Ca7 0.00001 0.00037 -0.00025
Ca8 -0.00006 0.00126 -0.00063
Ca9 -0.00001 -0.00136 0.00064
Ca10 -0.00022 0.00074 0.00003
Ca11 0.00069 0.00048 0.00131
Ca12 0.00012 -0.00113 -0.00146
Rb1 -0.00023 -0.00185 0.00080
Rb2 0.00001 -0.00403 0.00141
Rb3 0.00030 -0.00024 0.00079
Rb4 0.00041 -0.00054 -0.00006
Rb5 0.00004 0.00096 0.00056
Rb6 0.00089 0.00017 0.00074
Au1 -0.00065 -0.00192 -0.00392
Au2 0.00004 -0.00002 -0.00207
Au3 -0.00003 -0.00062 -0.00215
Au4 -0.00041 -0.00080 0.00122

F6 moved by -0.00039 -0.01499 0.00001; energy -126472.967257
F1 0.00012 -0.00150 0.00250
F2 -0.00021 0.00328 -0.00273
F3 -0.00028 -0.01928 -0.00163
F4 -0.00009 0.00218 0.00072
F5 0.00036 -0.00011 0.00276
F6 0.00754 0.07982 0.01753
F7 0.00013 -0.00056 -0.00160
F8 -0.00055 -0.00108 -0.00120
F9 0.00076 -0.01008 0.00601
F10 -0.00083 -0.00439 -0.00048
F11 0.00020 -0.00205 -0.00724
F12 0.00113 -0.00336 0.00160
F13 -0.00032 -0.00499 0.00037
F14 0.00019 -0.00050 -0.00037
F15 0.00154 -0.00424 -0.00041
F16 -0.00033 0.01262 -0.00105
F17 -0.00016 0.00081 0.01034
F18 0.00044 0.00067 -0.00240
F19 -0.00112 0.00004 0.00066
F20 0.00019 0.00040 -0.00015
F21 0.00003 0.00031 0.00007
F22 -0.00017 0.00054 -0.00022
F23 0.00041 -0.00038 -0.00119
F24 -0.00036 0.00024 0.00025
F25 0.00026 0.00115 0.00214
F26 -0.00059 -0.00056 0.00024
F27 -0.00022 -0.00071 -0.00073
F28 0.00023 -0.00052 -0.00059
F29 0.00021 0.00039 0.00043
F30 -0.00033 -0.00054 -0.00019
F31 -0.00007 -0.00003 -0.00155
F32 -0.00026 -0.00181 -0.00276
F33 -0.00122 0.00001 -0.00012
F34 -0.00004 0.00009 0.00025
F35 -0.00013 0.00027 -0.00078
F36 -0.00007 -0.00020 0.00028
K1 -0.00022 0.00040 -0.00115
K2 -0.00583 -0.00935 -0.00147
Ca1 -0.00111 0.01182 -0.00215
Ca2 0.00032 -0.00316 -0.01585
Ca3 0.00045 0.00779 0.00685
Ca4 0.00015 -0.00413 0.00337
Ca5 0.00023 -0.00466 -0.00673
Ca6 -0.00266 -0.05422 -0.00614
Ca7 0.00000 0.00078 0.00058
Ca8 -0.00007 0.00029 0.00074
Ca9 -0.00001 -0.00071 0.00063
Ca10 -0.00022 -0.00084 -0.00161
Ca11 0.00071 -0.00060 0.00235
Ca12 0.00013 -0.00156 -0.00092
Rb1 -0.00018 0.00196 -0.00095
Rb2 -0.00001 0.00540 -0.00267
Rb3 0.00026 0.00223 -0.00118
Rb4 0.00042 0.00036 0.00097
Rb5 0.00003 0.00085 0.00078
Rb6 0.00092 0.00040 0.00130
Au1 0.00062 0.00120 0.00303
Au2 -0.00017 0.00012 -0.00037
Au3 0.00022 0.00012 0.00111
Au4 -0.00027 -0.00049 0.00071

F6 moved by 0.00004 0.00004 0.01500; energy -126472.967528
F1 0.00011 -0.00298 -0.00046
F2 0.00019 0.00274 0.00680
F3 -0.00016 0.00298 -0.00657
F4 -0.00005 -0.00022 0.00369
F5 0.00033 -0.00275 0.00136
F6 -0.01021 -0.01715 -0.04411
F7 0.00012 -0.00060 0.00147
F8 -0.00060 0.00026 0.00035
F9 0.00020 -0.00514 -0.00634
F10 -0.00074 0.00003 -0.00295
F11 0.00013 0.00344 -0.00200
F12 0.00110 -0.00202 -0.00201
F13 -0.00032 0.00056 -0.00137
F14 0.00009 -0.00093 0.00032
F15 0.00208 0.00269 0.00035
F16 0.00162 0.00217 0.01601
F17 0.00037 -0.00953 0.00164
F18 0.00036 0.00240 0.00106
F19 -0.00118 -0.00015 0.00217
F20 0.00017 -0.00005 0.00142
F21 -0.00001 0.00009 0.00149
F22 -0.00013 -0.00049 0.00167
F23 0.00052 0.00029 0.00198
F24 -0.00036 0.00005 0.00198
F25 0.00025 -0.00040 0.00247
F26 -0.00058 -0.00003 0.00146
F27 -0.00021 -0.00039 0.00101
F28 0.00024 -0.00071 0.00102
F29 0.00022 0.00031 0.00199
F30 -0.00029 -0.00034 0.00153
F31 0.00001 -0.00001 0.00008
F32 -0.00004 -0.00038 -0.00074
F33 -0.00150 -0.00017 0.00170
F34 -0.00003 -0.00029 0.00198
F35 -0.00011 0.00023 0.00143
F36 -0.00007 -0.00064 0.00104
K1 -0.00023 0.00154 -0.00251
K2 0.00628 0.00280 0.01233
Ca1 -0.00107 0.00241 0.00490
Ca2 0.00018 0.01426 -0.00250
Ca3 0.00046 -0.00325 0.00301
Ca4 0.00018 -0.00457 -0.00655
Ca5 0.00020 0.00540 -0.00637
Ca6 0.00093 0.00696 0.03186
Ca7 0.00005 0.00047 -0.00282
Ca8 -0.00006 0.00088 -0.00333
Ca9 -0.00003 -0.00082 -0.00198
Ca10 -0.00023 0.00053 -0.00403
Ca11 0.00070 -0.00038 -0.00134
Ca12 0.00009 -0.00126 -0.00434
Rb1 -0.00019 0.00104 -0.00023
Rb2 0.00004 0.00157 0.00264
Rb3 0.00028 0.00142 -0.00098
Rb4 0.00040 -0.00067 -0.00083
Rb5 0.00007 0.00103 -0.00099
Rb6 0.00089 0.00029 -0.00053
Au1 -0.00012 -0.00058 -0.00059
Au2 0.00006 -0.00004 -0.00234
Au3 -0.00029 -0.00209 -0.00465
Au4 0.00001 0.00007 -0.00075

F6 moved by -0.00004 -0.00004 -0.01500; energy -126472.967522
F1 0.00012 0.00238 0.00085
F2 -0.00029 -0.00238 -0.00595
F3 -0.00018 -0.00361 0.00582
F4 -0.00012 -0.00007 -0.00310
F5 0.00038 0.00268 -0.00212
F6 0.00884 0.01784 0.04460
F7 0.00015 -0.00133 -0.00343
F8 -0.00054 0.00001 -0.00023
F9 -0.00076 0.00495 0.00716
F10 -0.00091 0.00033 0.00285
F11 0.00011 -0.00285 0.00063
F12 0.00106 0.00230 0.00208
F13 -0.00033 -0.00153 0.00183
F14 0.00042 0.00052 -0.00222
F15 0.00200 -0.00250 0.00491
F16 -0.00142 -0.00029 -0.01534
F17 -0.00119 0.00974 -0.00327
F18 0.00047 -0.00220 -0.00075
F19 -0.00110 -0.00008 -0.00008
F20 0.00022 0.00023 -0.00185
F21 0.00007 0.00041 -0.00112
F22 -0.00017 -0.00009 -0.00160
F23 0.00036 -0.00081 -0.00248
F24 -0.00036 0.00016 -0.00111
F25 0.00025 0.00121 -0.00261
F26 -0.00058 -0.00032 -0.00118
F27 -0.00022 -0.00105 -0.00184
F28 0.00021 -0.00032 -0.00186
F29 0.00020 0.00049 -0.00124
F30 -0.00036 -0.00036 -0.00137
F31 -0.00013 0.00022 -0.00294
F32 -0.00014 -0.00089 -0.00198
F33 -0.00095 0.00039 -0.00174
F34 -0.00004 -0.00006 -0.00125
F35 -0.00014 0.00009 -0.00248
F36 -0.00006 0.00017 -0.00137
K1 -0.00022 0.00020 0.00165
K2 -0.00508 -0.00196 -0.01208
Ca1 -0.00132 -0.00008 -0.00803
Ca2 -0.00011 -0.01515 0.00287
Ca3 0.00045 0.00396 -0.00152
Ca4 0.00013 0.00469 0.00622
Ca5 0.00016 -0.00627 0.00809
Ca6 -0.00037 -0.00840 -0.02997
Ca7 -0.00004 0.00068 0.00315
Ca8 -0.00008 0.00067 0.00344
Ca9 0.00000 -0.00125 0.00324
Ca10 -0.00021 -0.00065 0.00246
Ca11 0.00069 0.00025 0.00499
Ca12 0.00016 -0.00144 0.00196
Rb1 -0.00021 -0.00091 0.00010
Rb2 -0.00005 -0.00019 -0.00396
Rb3 0.00028 0.00056 0.00058
Rb4 0.00042 0.00049 0.00174
Rb5 0.00000 0.00078 0.00234
Rb6 0.00092 0.00029 0.00258
Au1 0.00009 -0.00015 -0.00033
Au2 -0.00020 0.00013 -0.00008
Au3 0.00049 0.00161 0.00364
Au4 -0.00069 -0.00136 0.00269

F7 moved by 0.01500 -0.00002 0.00001; energy -126472.967281
F1 0.00012 -0.00031 0.00019
F2 -0.00005 0.00020 0.00047
F3 -0.00016 -0.00023 -0.00036
F4 0.00530 -0.00016 0.00020
F5 0.00041 -0.00005 -0.00038
F6 -0.00078 0.00004 0.00017
F7 -0.07709 -0.00241 -0.00224
F8 -0.00054 0.00014 0.00006
F9 -0.00028 -0.00012 0.00043
F10 -0.00082 0.00018 -0.00005
F11 0.00028 0.00032 -0.00063
F12 0.00108 0.00014 0.00004
F13 -0.00033 -0.00048 0.00024
F14 0.00021 -0.00019 -0.00096
F15 0.00204 0.00010 0.00262
F16 0.00033 0.00091 0.00014
F17 -0.00040 0.00003 -0.00081
F18 0.00282 0.00005 0.00035
F19 0.00005 0.00116 0.00183
F20 0.00356 0.00020 -0.00020
F21 0.00005 0.00022 0.00019
F22 -0.00015 -0.00029 0.00004
F23 0.00044 -0.00026 -0.00025
F24 -0.00034 0.00011 0.00042
F25 0.00025 0.00040 -0.00007
F26 -0.00058 -0.00017 0.00014
F27 -0.00021 -0.00072 -0.00041
F28 0.00023 -0.00050 -0.00042
F29 0.00021 0.00039 0.00037
F30 -0.00033 -0.00035 0.00008
F31 -0.00006 0.00011 -0.00141
F32 -0.00009 -0.00063 -0.00136
F33 -0.00122 0.00013 -0.00003
F34 -0.00003 -0.00018 0.00036
F35 0.00540 0.00014 -0.00064
F36 -0.00006 -0.00024 -0.00017
K1 0.00119 0.00086 -0.00046
K2 0.00071 0.00060 0.00026
Ca1 -0.00120 0.00118 -0.00157
Ca2 0.00010 -0.00041 0.00009
Ca3 0.00049 0.00035 0.00069
Ca4 0.00307 -0.00005 -0.00027
Ca5 0.00018 -0.00040 0.00084
Ca6 0.00028 -0.00064 0.00108
Ca7 0.00001 0.00056 0.00016
Ca8 -0.00007 0.00077 0.00006
Ca9 -0.00001 -0.00103 0.00062
Ca10 -0.00022 -0.00005 -0.00079
Ca11 0.05515 0.00050 0.00213
Ca12 0.00016 -0.00132 -0.00116
Rb1 -0.00021 0.00008 -0.00007
Rb2 0.00000 0.00068 -0.00065
Rb3 0.00028 0.00099 -0.00020
Rb4 0.00041 -0.00009 0.00045
Rb5 0.00009 0.00089 0.00067
Rb6 0.00093 0.00031 0.00102
Au1 -0.00002 -0.00037 -0.00046
Au2 -0.00022 -0.00027 -0.00087
Au3 0.00010 -0.00025 -0.00052
Au4 -0.00035 -0.00066 0.00099

F7 moved by -0.01500 0.00002 -0.00001; energy -126472.967277
F1 0.00012 -0.00031 0.00020
F2 -0.00005 0.00020 0.00048
F3 -0.00017 -0.00025 -0.00036
F4 -0.00546 -0.00021 0.00020
F5 0.00029 0.00001 -0.00038
F6 -0.00079 0.00004 0.00020
F7 0.07742 0.00043 -0.00375
F8 -0.00060 0.00013 0.00006
F9 -0.00028 -0.00010 0.00045
F10 -0.00082 0.00019 -0.00005
F11 -0.00004 0.00024 -0.00062
F12 0.00108 0.00016 0.00004
F13 -0.00032 -0.00048 0.00023
F14 0.00031 -0.00020 -0.00097
F15 0.00204 0.00010 0.00264
F16 -0.00019 0.00097 0.00026
F17 -0.00040 0.00002 -0.00079
F18 -0.00198 0.00013 -0.00011
F19 -0.00236 -0.00127 0.00022
F20 -0.00316 -0.00023 -0.00023
F21 0.00001 0.00031 0.00020
F22 -0.00015 -0.00029 0.00005
F23 0.00044 -0.00026 -0.00023
F24 -0.00038 0.00008 0.00048
F25 0.00025 0.00040 -0.00005
F26 -0.00058 -0.00017 0.00015
F27 -0.00021 -0.00073 -0.00040
F28 0.00022 -0.00054 -0.00041
F29 0.00021 0.00041 0.00040
F30 -0.00033 -0.00035 0.00008
F31 -0.00006 0.00011 -0.00144
F32 -0.00009 -0.00063 -0.00135
F33 -0.00122 0.00010 -0.00003
F34 -0.00004 -0.00018 0.00039
F35 -0.00566 0.00018 -0.00037
F36 -0.00006 -0.00023 -0.00015
K1 -0.00164 0.00084 -0.00035
K2 0.00071 0.00060 0.00024
Ca1 -0.00120 0.00115 -0.00157
Ca2 -0.00002 -0.00048 0.00005
Ca3 0.00041 0.00037 0.00074
Ca4 -0.00277 0.00024 0.00004
Ca5 0.00018 -0.00040 0.00082
Ca6 0.00028 -0.00060 0.00102
Ca7 0.00001 0.00060 0.00016
Ca8 -0.00007 0.00080 0.00001
Ca9 -0.00001 -0.00106 0.00062
Ca10 -0.00022 -0.00006 -0.00082
Ca11 -0.05379 -0.00042 0.00560
Ca12 0.00009 -0.00138 -0.00131
Rb1 -0.00019 0.00003 -0.00005
Rb2 0.00000 0.00069 -0.00065
Rb3 0.00028 0.00099 -0.00021
Rb4 0.00041 -0.00009 0.00044
Rb5 -0.00002 0.00095 0.00068
Rb6 0.00088 0.00024 0.00103
Au1 -0.00002 -0.00037 -0.00047
Au2 0.00008 0.00037 -0.00149
Au3 0.00010 -0.00025 -0.00054
Au4 -0.00034 -0.00065 0.00098

F7 moved by 0.00039 0.01499 -0.00001; energy -126472.967620
F1 0.00012 -0.00037 0.00014
F2 -0.00004 0.00017 0.00056
F3 -0.00017 -0.00069 -0.00088
F4 0.00008 -0.00144 0.00968
F5 0.00040 0.00182 0.00194
F6 -0.00079 -0.00037 0.00054
F7 -0.00335 -0.03064 -0.00340
F8 -0.00038 0.00194 -0.00265
F9 -0.00029 0.00042 0.00124
F10 -0.00083 0.00053 -0.00017
F11 0.00010 -0.00108 -0.00146
F12 0.00108 0.00126 0.00017
F13 -0.00032 0.00025 -0.00057
F14 0.00053 0.00328 -0.00261
F15 0.00207 0.00025 0.00279
F16 0.00009 -0.00068 0.00091
F17 -0.00040 -0.00012 -0.00076
F18 0.00037 -0.00167 -0.00510
F19 0.00114 0.00298 0.00435
F20 0.00050 0.00264 -0.00813
F21 0.00000 -0.00061 0.00094
F22 -0.00015 -0.00041 -0.00001
F23 0.00044 -0.00022 -0.00030
F24 -0.00037 -0.00077 -0.00014
F25 0.00025 0.00035 -0.00003
F26 -0.00058 -0.00008 0.00035
F27 -0.00021 -0.00057 -0.00064
F28 0.00028 0.00055 -0.00082
F29 0.00021 0.00020 0.00061
F30 -0.00033 -0.00003 0.00010
F31 0.00007 0.00053 -0.00069
F32 -0.00008 -0.00057 -0.00129
F33 -0.00116 0.00112 -0.00008
F34 -0.00003 -0.00043 0.00027
F35 0.00002 -0.00395 0.00017
F36 -0.00007 -0.00032 -0.00006
K1 -0.00001 -0.00109 -0.00201
K2 0.00071 0.00062 -0.00002
Ca1 -0.00120 -0.00022 -0.00162
Ca2 0.00001 -0.00154 -0.00342
Ca3 0.00046 0.00020 0.00388
Ca4 0.00011 0.01528 -0.00101
Ca5 0.00018 -0.00021 0.00079
Ca6 0.00029 0.00081 0.00098
Ca7 0.00002 -0.00075 0.00015
Ca8 -0.00007 0.00089 0.00053
Ca9 -0.00002 -0.00110 -0.00002
Ca10 -0.00022 0.00022 -0.00089
Ca11 0.00160 0.02069 0.00429
Ca12 0.00013 0.00031 -0.00152
Rb1 -0.00022 -0.00327 0.00017
Rb2 0.00000 0.00066 -0.00043
Rb3 0.00028 0.00097 -0.00025
Rb4 0.00041 -0.00022 0.00042
Rb5 0.00000 -0.00018 0.00329
Rb6 0.00085 -0.00097 -0.00139
Au1 -0.00004 -0.00043 -0.00059
Au2 -0.00060 -0.00202 0.00135
Au3 0.00010 -0.00026 -0.00055
Au4 -0.00085 -0.00177 0.00287

F7 moved by -0.00039 -0.01499 0.00001; energy -126472.967646
F1 0.00012 -0.00024 0.00023
F2 -0.00005 0.00023 0.00037
F3 -0.00017 0.00021 0.00015
F4 -0.00026 0.00122 -0.00916
F5 0.00031 -0.00187 -0.00273
F6 -0.00078 0.00045 -0.00019
F7 0.00355 0.02926 0.00172
F8 -0.00076 -0.00166 0.00276
F9 -0.00027 -0.00065 -0.00037
F10 -0.00082 -0.00016 0.00006
F11 0.00015 0.00166 0.00018
F12 0.00108 -0.00097 -0.00010
F13 -0.00033 -0.00122 0.00103
F14 -0.00001 -0.00371 0.00072
F15 0.00202 -0.00005 0.00245
F16 0.00004 0.00255 -0.00055
F17 -0.00040 0.00017 -0.00086
F18 0.00047 0.00179 0.00540
F19 -0.00336 -0.00318 -0.00214
F20 -0.00011 -0.00245 0.00783
F21 0.00006 0.00109 -0.00058
F22 -0.00015 -0.00017 0.00008
F23 0.00044 -0.00030 -0.00019
F24 -0.00035 0.00100 0.00100
F25 0.00025 0.00045 -0.00012
F26 -0.00058 -0.00027 -0.00007
F27 -0.00021 -0.00086 -0.00019
F28 0.00018 -0.00157 0.00000
F29 0.00021 0.00059 0.00013
F30 -0.00033 -0.00067 0.00006
F31 -0.00019 -0.00033 -0.00216
F32 -0.00010 -0.00070 -0.00144
F33 -0.00129 -0.00091 0.00006
F34 -0.00004 0.00008 0.00044
F35 -0.00027 0.00426 -0.00137
F36 -0.00006 -0.00016 -0.00027
K1 -0.00045 0.00234 0.00111
K2 0.00071 0.00058 0.00055
Ca1 -0.00119 0.00255 -0.00150
Ca2 0.00006 0.00065 0.00359
Ca3 0.00045 0.00050 -0.00244
Ca4 0.00018 -0.01512 0.00091
Ca5 0.00018 -0.00059 0.00090
Ca6 0.00027 -0.00206 0.00115
Ca7 -0.00001 0.00190 0.00016
Ca8 -0.00007 0.00065 -0.00043
Ca9 -0.00001 -0.00096 0.00128
Ca10 -0.00022 -0.00033 -0.00068
Ca11 -0.00018 -0.02090 -0.00110
Ca12 0.00012 -0.00300 -0.00082
Rb1 -0.00019 0.00338 -0.00029
Rb2 -0.00001 0.00070 -0.00085
Rb3 0.00028 0.00101 -0.00014
Rb4 0.00041 0.00005 0.00048
Rb5 0.00007 0.00197 -0.00196
Rb6 0.00096 0.00156 0.00341
Au1 0.00001 -0.00030 -0.00032
Au2 0.00046 0.00213 -0.00377
Au3 0.00010 -0.00024 -0.00048
Au4 0.00017 0.00048 -0.00096

F7 moved by 0.00004 0.00004 0.01500; energy -126472.966853
F1 0.00013 -0.00043 0.00195
F2 0.00001 0.00079 0.00232
F3 -0.00016 -0.00110 0.00178
F4 -0.00004 0.01002 0.00432
F5 0.00034 0.00322 -0.00191
F6 -0.00074 0.00065 0.00261
F7 0.00078 -0.00377 -0.13263
F8 -0.00033 -0.00071 -0.00417
F9 -0.00028 0.00149 0.00208
F10 -0.00084 0.00000 0.00108
F11 0.00007 -0.00367 0.00405
F12 0.00109 0.00117 -0.00009
F13 -0.00032 -0.00238 0.00039
F14 0.00058 0.00064 -0.00429
F15 0.00229 0.00069 0.00460
F16 -0.00003 0.00500 0.00699
F17 -0.00042 -0.00005 0.00199
F18 0.00081 -0.01037 0.00171
F19 0.00018 0.01066 -0.00499
F20 0.00017 -0.01180 -0.00370
F21 0.00014 0.00254 0.00255
F22 -0.00014 -0.00051 0.00211
F23 0.00051 -0.00019 0.00226
F24 -0.00037 -0.00160 0.00361
F25 0.00025 0.00031 0.00224
F26 -0.00058 0.00031 0.00194
F27 -0.00022 -0.00133 0.00089
F28 0.00018 -0.00204 0.00023
F29 0.00022 0.00131 0.00317
F30 -0.00030 -0.00026 0.00130
F31 0.00001 0.00089 -0.00056
F32 0.00005 -0.00020 0.00028
F33 -0.00086 0.00114 -0.00188
F34 -0.00002 -0.00083 0.00313
F35 0.00014 0.00121 0.02189
F36 -0.00008 -0.00006 0.00159
K1 -0.00022 -0.00015 0.00967
K2 0.00069 0.00005 -0.00186
Ca1 -0.00128 0.00078 -0.00323
Ca2 0.00009 -0.00648 -0.00295
Ca3 0.00047 0.00711 -0.00065
Ca4 -0.00008 0.00058 0.03672
Ca5 0.00019 -0.00047 -0.00286
Ca6 0.00033 -0.00006 -0.00531
Ca7 -0.00008 0.00127 -0.00095
Ca8 -0.00006 0.00244 -0.00436
Ca9 -0.00001 -0.00243 -0.00251
Ca10 -0.00023 -0.00008 -0.00499
Ca11 -0.00047 0.00132 0.06041
Ca12 -0.00003 -0.00243 -0.01049
Rb1 -0.00022 -0.00065 0.00220
Rb2 -0.00002 0.00112 -0.00245
Rb3 0.00028 0.00098 -0.00215
Rb4 0.00040 -0.00024 -0.00123
Rb5 0.00008 0.00514 -0.00085
Rb6 0.00074 -0.00318 0.00126
Au1 -0.00029 -0.00128 -0.00255
Au2 -0.00140 -0.00155 0.00914
Au3 -0.00009 -0.00082 -0.00310
Au4 -0.00092 -0.00183 0.00408

F7 moved by -0.00004 -0.00004 -0.01500; energy -126472.966872
F1 0.00010 -0.00018 -0.00159
F2 -0.00011 -0.00040 -0.00139
F3 -0.00017 0.00064 -0.00253
F4 -0.00013 -0.01049 -0.00369
F5 0.00037 -0.00331 0.00120
F6 -0.00082 -0.00058 -0.00229
F7 -0.00053 0.00171 0.13278
F8 -0.00081 0.00099 0.00438
F9 -0.00027 -0.00174 -0.00121
F10 -0.00080 0.00038 -0.00118
F11 0.00018 0.00436 -0.00540
F12 0.00107 -0.00088 0.00019
F13 -0.00033 0.00144 0.00009
F14 -0.00007 -0.00104 0.00240
F15 0.00180 -0.00050 0.00064
F16 0.00017 -0.00327 -0.00675
F17 -0.00038 0.00010 -0.00364
F18 0.00002 0.01069 -0.00133
F19 -0.00246 -0.01092 0.00707
F20 0.00023 0.01202 0.00318
F21 -0.00008 -0.00202 -0.00219
F22 -0.00017 -0.00008 -0.00205
F23 0.00037 -0.00033 -0.00278
F24 -0.00035 0.00180 -0.00276
F25 0.00025 0.00049 -0.00239
F26 -0.00057 -0.00066 -0.00168
F27 -0.00021 -0.00012 -0.00173
F28 0.00028 0.00102 -0.00109
F29 0.00020 -0.00051 -0.00242
F30 -0.00035 -0.00044 -0.00116
F31 -0.00013 -0.00068 -0.00232
F32 -0.00023 -0.00107 -0.00301
F33 -0.00159 -0.00092 0.00183
F34 -0.00005 0.00047 -0.00241
F35 -0.00039 -0.00087 -0.02243
F36 -0.00005 -0.00041 -0.00193
K1 -0.00022 0.00183 -0.01061
K2 0.00073 0.00116 0.00239
Ca1 -0.00111 0.00155 0.00009
Ca2 -0.00002 0.00570 0.00308
Ca3 0.00043 -0.00653 0.00206
Ca4 0.00042 -0.00031 -0.04136
Ca5 0.00017 -0.00033 0.00458
Ca6 0.00023 -0.00120 0.00752
Ca7 0.00009 -0.00012 0.00130
Ca8 -0.00008 -0.00088 0.00449
Ca9 -0.00001 0.00035 0.00380
Ca10 -0.00021 -0.00003 0.00343
Ca11 0.00183 -0.00130 -0.05483
Ca12 0.00028 -0.00026 0.00810
Rb1 -0.00019 0.00076 -0.00237
Rb2 0.00001 0.00023 0.00117
Rb3 0.00027 0.00100 0.00177
Rb4 0.00043 0.00006 0.00215
Rb5 -0.00002 -0.00332 0.00222
Rb6 0.00107 0.00375 0.00082
Au1 0.00025 0.00055 0.00164
Au2 0.00127 0.00166 -0.01165
Au3 0.00029 0.00033 0.00209
Au4 0.00024 0.00053 -0.00214

F8 moved by 0.01500 -0.00002 0.00001; energy -126472.967560
F1 0.00012 -0.00033 0.00005
F2 -0.00005 0.00017 0.00038
F3 -0.00007 -0.00033 -0.00045
F4 -0.00010 -0.00005 0.00050
F5 -0.00004 0.00036 -0.00028
F6 -0.00078 0.00002 0.00014
F7 0.00016 -0.00077 -0.00074
F8 -0.03933 -0.01292 0.02356
F9 -0.00028 0.00003 0.00040
F10 -0.00077 0.00021 -0.00028
F11 0.00005 -0.00013 -0.00062
F12 0.00121 0.00045 -0.00014
F13 0.00297 -0.00040 -0.00083
F14 0.00031 -0.00031 -0.00021
F15 0.00202 0.00010 0.00245
F16 0.00007 0.00095 0.00030
F17 -0.00040 0.00000 -0.00092
F18 -0.00174 0.00073 0.00129
F19 -0.01203 -0.00023 0.00097
F20 0.00019 0.00017 -0.00011
F21 0.00003 0.00031 0.00003
F22 -0.00015 -0.00028 -0.00009
F23 0.00043 -0.00028 -0.00042
F24 -0.00036 0.00013 0.00033
F25 0.00025 0.00040 -0.00021
F26 -0.00058 -0.00019 -0.00001
F27 -0.00021 -0.00075 -0.00053
F28 0.00022 -0.00053 -0.00055
F29 0.00021 0.00040 0.00023
F30 -0.00033 -0.00035 -0.00006
F31 -0.00007 0.00011 -0.00160
F32 -0.00010 -0.00067 -0.00150
F33 -0.00121 0.00008 -0.00020
F34 -0.00004 -0.00016 0.00024
F35 -0.00016 0.00020 -0.00056
F36 -0.00006 -0.00023 -0.00028
K1 -0.00021 0.00079 -0.00075
K2 0.00071 0.00058 0.00036
Ca1 -0.00121 0.00084 -0.00115
Ca2 0.00002 -0.00073 -0.00007
Ca3 0.00193 0.00233 0.00284
Ca4 0.00009 0.00016 -0.00081
Ca5 0.00018 -0.00037 0.00104
Ca6 0.00028 -0.00047 0.00116
Ca7 0.00000 0.00062 0.00045
Ca8 -0.00007 0.00077 0.00031
Ca9 -0.00001 -0.00105 0.00090
Ca10 -0.00022 -0.00007 -0.00054
Ca11 0.00071 -0.00047 0.00172
Ca12 0.00013 -0.00142 -0.00095
Rb1 0.02126 -0.00065 -0.00045
Rb2 0.00001 0.00074 -0.00045
Rb3 0.00028 0.00099 -0.00005
Rb4 0.00041 -0.00007 0.00060
Rb5 0.00003 0.00095 0.00073
Rb6 0.00081 0.00029 0.00120
Au1 0.00000 -0.00029 -0.00029
Au2 0.02575 0.01140 -0.02618
Au3 0.00011 -0.00022 -0.00035
Au4 -0.00027 -0.00070 0.00047

F8 moved by -0.01500 0.00002 -0.00001; energy -126472.967579
F1 0.00012 -0.00028 0.00032
F2 -0.00004 0.00022 0.00056
F3 -0.00026 -0.00014 -0.00027
F4 -0.00007 -0.00023 0.00007
F5 0.00075 -0.00035 -0.00050
F6 -0.00078 0.00007 0.00020
F7 0.00010 -0.00115 -0.00121
F8 0.03769 0.01140 -0.02278
F9 -0.00028 -0.00026 0.00047
F10 -0.00087 0.00016 0.00017
F11 0.00019 0.00072 -0.00067
F12 0.00096 -0.00016 0.00019
F13 -0.00361 -0.00056 0.00114
F14 0.00020 -0.00012 -0.00162
F15 0.00206 0.00009 0.00278
F16 0.00007 0.00090 0.00004
F17 -0.00040 0.00005 -0.00070
F18 0.00258 -0.00043 -0.00090
F19 0.00979 -0.00016 0.00139
F20 0.00020 0.00002 -0.00031
F21 0.00003 0.00020 0.00033
F22 -0.00015 -0.00031 0.00016
F23 0.00045 -0.00024 -0.00008
F24 -0.00036 0.00008 0.00053
F25 0.00025 0.00040 0.00006
F26 -0.00058 -0.00016 0.00028
F27 -0.00021 -0.00069 -0.00030
F28 0.00023 -0.00050 -0.00029
F29 0.00021 0.00039 0.00051
F30 -0.00032 -0.00035 0.00021
F31 -0.00005 0.00010 -0.00127
F32 -0.00008 -0.00060 -0.00123
F33 -0.00124 0.00013 0.00015
F34 -0.00004 -0.00019 0.00048
F35 -0.00009 0.00013 -0.00048
F36 -0.00007 -0.00024 -0.00005
K1 -0.00024 0.00093 -0.00014
K2 0.00071 0.00062 0.00017
Ca1 -0.00118 0.00149 -0.00195
Ca2 0.00005 -0.00017 0.00024
Ca3 -0.00100 -0.00148 -0.00118
Ca4 0.00021 -0.00001 0.00046
Ca5 0.00018 -0.00043 0.00065
Ca6 0.00027 -0.00079 0.00099
Ca7 0.00001 0.00054 -0.00011
Ca8 -0.00007 0.00079 -0.00020
Ca9 -0.00002 -0.00103 0.00037
Ca10 -0.00022 -0.00004 -0.00103
Ca11 0.00068 0.00033 0.00194
Ca12 0.00012 -0.00128 -0.00142
Rb1 -0.02168 0.00192 0.00027
Rb2 -0.00001 0.00063 -0.00083
Rb3 0.00028 0.00099 -0.00034
Rb4 0.00041 -0.00011 0.00032
Rb5 0.00003 0.00086 0.00062
Rb6 0.00100 0.00028 0.00085
Au1 -0.00004 -0.00043 -0.00062
Au2 -0.02546 -0.01081 0.02277
Au3 0.00009 -0.00028 -0.00067
Au4 -0.00040 -0.00060 0.00143

F8 moved by 0.00039 0.01499 -0.00001; energy -126472.967046
F1 0.00011 -0.00046 0.00017
F2 -0.00004 0.00040 0.00036
F3 -0.00018 0.00049 0.00203
F4 -0.00010 0.00379 0.00057
F5 0.00047 0.00559 -0.00166
F6 -0.00076 0.00126 0.00029
F7 0.00014 0.00085 -0.00181
F8 -0.01374 -0.10815 0.05912
F9 -0.00029 0.00134 -0.00073
F10 -0.00077 -0.00125 -0.00132
F11 0.00011 0.00120 0.00175
F12 0.00123 0.00172 -0.00501
F13 -0.00006 -0.00706 -0.00161
F14 -0.00048 -0.00001 0.00549
F15 0.00191 0.00009 0.00161
F16 0.00002 0.00370 0.00084
F17 -0.00041 0.00020 -0.00040
F18 0.00100 0.01753 0.00242
F19 -0.00094 -0.00967 -0.00420
F20 0.00017 0.00166 0.00022
F21 0.00002 0.00039 -0.00037
F22 -0.00016 -0.00018 -0.00020
F23 0.00043 -0.00026 -0.00058
F24 -0.00036 0.00043 0.00020
F25 0.00025 0.00045 -0.00015
F26 -0.00058 -0.00029 -0.00013
F27 -0.00021 -0.00066 -0.00053
F28 0.00023 -0.00043 -0.00035
F29 0.00021 0.00036 0.00001
F30 -0.00033 -0.00048 -0.00007
F31 -0.00014 -0.00020 -0.00180
F32 -0.00013 -0.00083 -0.00176
F33 -0.00138 -0.00080 0.00077
F34 -0.00004 -0.00003 0.00008
F35 -0.00012 0.00075 -0.00127
F36 -0.00006 -0.00025 -0.00036
K1 -0.00022 -0.00202 -0.00197
K2 0.00068 -0.00003 0.00076
Ca1 -0.00126 0.00257 0.00344
Ca2 0.00006 -0.00632 0.00143
Ca3 0.00124 0.02030 0.01389
Ca4 0.00020 -0.00701 -0.00109
Ca5 0.00018 -0.00060 0.00068
Ca6 0.00028 -0.00285 -0.00071
Ca7 0.00003 0.00081 0.00014
Ca8 -0.00007 0.00051 0.00048
Ca9 -0.00001 -0.00081 0.00121
Ca10 -0.00022 -0.00017 -0.00037
Ca11 0.00079 -0.00319 0.00334
Ca12 0.00013 -0.00176 -0.00027
Rb1 -0.00012 0.02719 -0.00152
Rb2 0.00000 0.00157 -0.00068
Rb3 0.00027 0.00113 -0.00002
Rb4 0.00042 -0.00002 0.00071
Rb5 0.00002 0.00046 0.00055
Rb6 0.00096 0.00130 0.00199
Au1 0.00008 -0.00006 0.00028
Au2 0.01104 0.05680 -0.07071
Au3 0.00012 -0.00026 -0.00025
Au4 0.00047 0.00115 -0.00294

F8 moved by -0.00039 -0.01499 0.00001; energy -126472.967044
F1 0.00012 -0.00015 0.00020
F2 -0.00005 -0.00001 0.00057
F3 -0.00015 -0.00096 -0.00276
F4 -0.00007 -0.00407 0.00001
F5 0.00023 -0.00559 0.00089
F6 -0.00080 -0.00117 0.00005
F7 0.00012 -0.00276 -0.00012
F8 0.01292 0.10803 -0.06040
F9 -0.00027 -0.00156 0.00158
F10 -0.00087 0.00161 0.00120
F11 0.00014 -0.00058 -0.00303
F12 0.00094 -0.00142 0.00501
F13 -0.00058 0.00604 0.00214
F14 0.00098 -0.00041 -0.00726
F15 0.00217 0.00010 0.00362
F16 0.00011 -0.00183 -0.00051
F17 -0.00040 -0.00015 -0.00122
F18 -0.00021 -0.01801 -0.00205
F19 -0.00140 0.00948 0.00667
F20 0.00022 -0.00146 -0.00064
F21 0.00004 0.00012 0.00073
F22 -0.00015 -0.00041 0.00026
F23 0.00045 -0.00026 0.00007
F24 -0.00036 -0.00022 0.00066
F25 0.00025 0.00036 0.00000
F26 -0.00058 -0.00006 0.00040
F27 -0.00021 -0.00079 -0.00031
F28 0.00023 -0.00059 -0.00049
F29 0.00021 0.00043 0.00073
F30 -0.00033 -0.00023 0.00022
F31 0.00002 0.00041 -0.00108
F32 -0.00005 -0.00045 -0.00098
F33 -0.00107 0.00100 -0.00081
F34 -0.00003 -0.00032 0.00064
F35 -0.00013 -0.00041 0.00023
F36 -0.00007 -0.00022 0.00002
K1 -0.00023 0.00373 0.00107
K2 0.00074 0.00122 -0.00022
Ca1 -0.00113 -0.00019 -0.00651
Ca2 0.00001 0.00541 -0.00125
Ca3 -0.00035 -0.01983 -0.01327
Ca4 0.00010 0.00714 0.00073
Ca5 0.00018 -0.00021 0.00102
Ca6 0.00028 0.00158 0.00286
Ca7 -0.00002 0.00035 0.00020
Ca8 -0.00007 0.00104 -0.00037
Ca9 -0.00002 -0.00126 0.00007
Ca10 -0.00022 0.00005 -0.00120
Ca11 0.00061 0.00302 0.00031
Ca12 0.00012 -0.00094 -0.00210
Rb1 -0.00025 -0.02579 0.00132
Rb2 -0.00001 -0.00021 -0.00061
Rb3 0.00028 0.00085 -0.00037
Rb4 0.00041 -0.00015 0.00020
Rb5 0.00004 0.00135 0.00079
Rb6 0.00085 -0.00072 0.00009
Au1 -0.00011 -0.00066 -0.00118
Au2 -0.01143 -0.05678 0.07010
Au3 0.00008 -0.00024 -0.00077
Au4 -0.00114 -0.00243 0.00480

F8 moved by 0.00004 0.00004 0.01500; energy -126472.966263
F1 0.00014 0.00006 0.00266
F2 0.00000 0.00075 0.00199
F3 -0.00021 0.00371 0.00452
F4 -0.00010 -0.00026 -0.00327
F5 0.00034 -0.00120 -0.00354
F6 -0.00075 0.00131 0.00047
F7 0.00013 -0.00368 -0.00527
F8 0.02390 0.06319 -0.21490
F9 -0.00030 -0.00203 0.00012
F10 -0.00084 -0.00139 0.00324
F11 0.00009 0.00828 -0.00314
F12 0.00101 -0.00423 -0.00059
F13 -0.00088 -0.00351 0.01172
F14 0.00117 0.00205 -0.00840
F15 0.00230 -0.00008 0.00488
F16 0.00010 0.00182 -0.00247
F17 -0.00041 0.00068 0.00139
F18 0.00122 0.00103 -0.01568
F19 -0.00124 -0.00316 -0.00398
F20 0.00024 -0.00070 -0.00144
F21 -0.00007 -0.00072 0.00249
F22 -0.00013 -0.00048 0.00207
F23 0.00053 0.00002 0.00257
F24 -0.00037 -0.00027 0.00216
F25 0.00025 0.00040 0.00230
F26 -0.00059 0.00011 0.00266
F27 -0.00021 -0.00027 0.00149
F28 0.00029 -0.00025 0.00157
F29 0.00022 0.00027 0.00279
F30 -0.00028 -0.00025 0.00239
F31 0.00015 0.00017 0.00143
F32 0.00008 -0.00014 0.00074
F33 -0.00160 0.00062 0.00235
F34 -0.00003 -0.00039 0.00243
F35 -0.00021 -0.00128 0.00081
F36 -0.00008 -0.00027 0.00181
K1 -0.00019 0.00081 0.00369
K2 0.00071 0.00063 -0.00099
Ca1 -0.00127 0.00854 -0.00564
Ca2 0.00006 0.00178 0.00411
Ca3 0.00129 0.00039 0.02535
Ca4 0.00014 -0.00114 0.01099
Ca5 0.00020 -0.00125 -0.00279
Ca6 0.00027 -0.00550 -0.00028
Ca7 0.00009 -0.00018 -0.00441
Ca8 -0.00005 0.00095 -0.00416
Ca9 -0.00004 -0.00085 -0.00392
Ca10 -0.00023 0.00019 -0.00494
Ca11 0.00038 0.00686 0.00320
Ca12 0.00009 -0.00025 -0.00531
Rb1 -0.00014 0.00408 0.00719
Rb2 -0.00005 0.00028 -0.00428
Rb3 0.00028 0.00105 -0.00271
Rb4 0.00039 -0.00040 -0.00187
Rb5 0.00008 0.00034 -0.00035
Rb6 0.00082 -0.00012 -0.00331
Au1 -0.00029 -0.00139 -0.00294
Au2 -0.02503 -0.07346 0.19132
Au3 -0.00010 -0.00080 -0.00319
Au4 -0.00118 -0.00059 0.00489

F8 moved by -0.00004 -0.00004 -0.01500; energy -126472.966313
F1 0.00009 -0.00067 -0.00231
F2 -0.00009 -0.00036 -0.00105
F3 -0.00012 -0.00425 -0.00533
F4 -0.00007 -0.00005 0.00384
F5 0.00037 0.00106 0.00283
F6 -0.00082 -0.00126 -0.00011
F7 0.00013 0.00172 0.00327
F8 -0.02272 -0.05440 0.20446
F9 -0.00026 0.00181 0.00079
F10 -0.00080 0.00180 -0.00335
F11 0.00015 -0.00777 0.00192
F12 0.00116 0.00456 0.00076
F13 0.00026 0.00264 -0.01146
F14 -0.00064 -0.00246 0.00641
F15 0.00179 0.00028 0.00038
F16 0.00004 -0.00001 0.00285
F17 -0.00039 -0.00064 -0.00302
F18 -0.00037 -0.00065 0.01610
F19 -0.00115 0.00252 0.00631
F20 0.00016 0.00084 0.00099
F21 0.00013 0.00122 -0.00211
F22 -0.00017 -0.00011 -0.00200
F23 0.00035 -0.00054 -0.00308
F24 -0.00035 0.00046 -0.00129
F25 0.00025 0.00040 -0.00245
F26 -0.00057 -0.00045 -0.00238
F27 -0.00022 -0.00118 -0.00233
F28 0.00017 -0.00078 -0.00242
F29 0.00019 0.00052 -0.00204
F30 -0.00038 -0.00045 -0.00225
F31 -0.00027 0.00006 -0.00429
F32 -0.00026 -0.00112 -0.00346
F33 -0.00085 -0.00037 -0.00242
F34 -0.00005 0.00003 -0.00171
F35 -0.00005 0.00158 -0.00185
F36 -0.00005 -0.00020 -0.00215
K1 -0.00026 0.00098 -0.00452
K2 0.00071 0.00058 0.00151
Ca1 -0.00112 -0.00631 0.00246
Ca2 0.00001 -0.00260 -0.00403
Ca3 -0.00046 -0.00112 -0.02614
Ca4 0.00017 0.00131 -0.01136
Ca5 0.00016 0.00047 0.00449
Ca6 0.00028 0.00432 0.00242
Ca7 -0.00007 0.00132 0.00477
Ca8 -0.00008 0.00062 0.00428
Ca9 0.00001 -0.00123 0.00518
Ca10 -0.00021 -0.00030 0.00337
Ca11 0.00101 -0.00687 0.00049
Ca12 0.00016 -0.00243 0.00292
Rb1 -0.00026 -0.00413 -0.00742
Rb2 0.00004 0.00108 0.00301
Rb3 0.00027 0.00093 0.00232
Rb4 0.00043 0.00022 0.00278
Rb5 -0.00001 0.00149 0.00171
Rb6 0.00099 0.00066 0.00533
Au1 0.00026 0.00066 0.00202
Au2 0.02274 0.06694 -0.18093
Au3 0.00030 0.00030 0.00216
Au4 0.00048 -0.00076 -0.00289

F9 moved by 0.01500 -0.00002 0.00001; energy -126472.967561
F1 0.00012 -0.00016 0.00020
F2 -0.00022 0.00019 -0.00007
F3 -0.00016 -0.00016 -0.00034
F4 -0.00027 -0.00021 0.00029
F5 0.00094 -0.00013 -0.00051
F6 0.00262 -0.00102 0.00061
F7 0.00013 -0.00098 -0.00098
F8 -0.00057 0.00013 0.00005
F9 -0.03937 -0.00270 -0.00020
F10 -0.00135 0.00017 0.00007
F11 0.00013 0.00039 -0.00062
F12 0.01426 -0.00296 0.00249
F13 -0.00014 -0.00019 -0.00006
F14 0.00026 -0.00019 -0.00095
F15 0.00405 0.00181 0.00681
F16 -0.00064 0.00113 0.00068
F17 -0.00038 0.00025 -0.00077
F18 0.00042 0.00011 0.00016
F19 -0.00114 -0.00011 0.00104
F20 0.00020 0.00009 -0.00023
F21 0.00003 0.00026 0.00018
F22 -0.00015 -0.00029 0.00001
F23 0.00044 -0.00031 -0.00028
F24 -0.00036 0.00011 0.00042
F25 0.00025 0.00046 -0.00015
F26 -0.00058 -0.00016 0.00015
F27 -0.00021 -0.00074 -0.00042
F28 0.00023 -0.00052 -0.00042
F29 0.00021 0.00041 0.00036
F30 -0.00033 -0.00035 0.00008
F31 -0.00006 0.00011 -0.00143
F32 -0.00010 -0.00052 -0.00111
F33 -0.00122 0.00011 -0.00003
F34 -0.00004 -0.00018 0.00034
F35 -0.00013 0.00016 -0.00053
F36 -0.00006 -0.00020 -0.00017
K1 -0.00023 0.00088 -0.00040
K2 0.00097 0.00233 -0.00386
Ca1 0.00291 0.00457 -0.00169
Ca2 0.01656 -0.00032 -0.00178
Ca3 0.00046 0.00020 0.00077
Ca4 0.00013 0.00009 -0.00023
Ca5 0.00018 -0.00072 0.00097
Ca6 0.00052 -0.00108 0.00091
Ca7 0.00001 0.00059 0.00017
Ca8 -0.00007 0.00079 0.00010
Ca9 -0.00001 -0.00106 0.00063
Ca10 -0.00022 -0.00010 -0.00072
Ca11 0.00070 -0.00005 0.00184
Ca12 0.00013 -0.00135 -0.00117
Rb1 -0.00011 0.00001 -0.00001
Rb2 -0.00001 0.00053 -0.00072
Rb3 0.00028 0.00092 -0.00021
Rb4 0.00041 -0.00004 0.00042
Rb5 0.00003 0.00091 0.00068
Rb6 0.00090 0.00029 0.00103
Au1 0.00006 -0.00057 -0.00097
Au2 -0.00007 0.00004 -0.00121
Au3 0.00012 -0.00009 -0.00022
Au4 -0.00034 -0.00065 0.00098

F9 moved by -0.01500 0.00002 -0.00001; energy -126472.967569
F1 0.00012 -0.00044 0.00017
F2 0.00012 0.00019 0.00102
F3 -0.00018 -0.00030 -0.00041
F4 0.00010 -0.00004 0.00034
F5 -0.00023 -0.00002 -0.00036
F6 -0.00417 0.00122 -0.00034
F7 0.00013 -0.00095 -0.00097
F8 -0.00057 0.00015 0.00008
F9 0.03887 0.00173 -0.00083
F10 -0.00029 0.00023 -0.00016
F11 0.00012 0.00023 -0.00069
F12 -0.01211 0.00281 -0.00218
F13 -0.00051 -0.00072 0.00048
F14 0.00025 -0.00023 -0.00093
F15 0.00008 -0.00165 -0.00162
F16 0.00077 0.00067 -0.00044
F17 -0.00042 -0.00020 -0.00086
F18 0.00042 0.00010 0.00017
F19 -0.00114 -0.00012 0.00106
F20 0.00020 0.00010 -0.00019
F21 0.00003 0.00025 0.00020
F22 -0.00015 -0.00030 0.00007
F23 0.00044 -0.00021 -0.00020
F24 -0.00036 0.00010 0.00046
F25 0.00025 0.00034 0.00001
F26 -0.00058 -0.00019 0.00014
F27 -0.00021 -0.00070 -0.00039
F28 0.00023 -0.00051 -0.00040
F29 0.00021 0.00038 0.00040
F30 -0.00033 -0.00035 0.00008
F31 -0.00006 0.00010 -0.00142
F32 -0.00009 -0.00074 -0.00161
F33 -0.00123 0.00010 0.00000
F34 -0.00004 -0.00018 0.00039
F35 -0.00013 0.00016 -0.00050
F36 -0.00006 -0.00027 -0.00015
K1 -0.00022 0.00087 -0.00048
K2 0.00042 -0.00114 0.00450
Ca1 -0.00529 -0.00206 -0.00134
Ca2 -0.01656 0.00043 0.00370
Ca3 0.00044 0.00044 0.00070
Ca4 0.00017 0.00004 -0.00009
Ca5 0.00018 -0.00007 0.00073
Ca6 0.00004 -0.00018 0.00128
Ca7 0.00001 0.00057 0.00014
Ca8 -0.00007 0.00077 -0.00001
Ca9 -0.00001 -0.00101 0.00062
Ca10 -0.00022 -0.00001 -0.00086
Ca11 0.00070 -0.00007 0.00179
Ca12 0.00013 -0.00134 -0.00123
Rb1 -0.00029 0.00012 -0.00011
Rb2 0.00000 0.00081 -0.00058
Rb3 0.00028 0.00106 -0.00019
Rb4 0.00041 -0.00014 0.00048
Rb5 0.00003 0.00090 0.00065
Rb6 0.00090 0.00029 0.00101
Au1 -0.00008 -0.00016 0.00003
Au2 -0.00007 0.00005 -0.00122
Au3 0.00008 -0.00041 -0.00083
Au4 -0.00034 -0.00064 0.00095

F9 moved by 0.00039 0.01499 -0.00001; energy -126472.967096
F1 0.00013 0.00160 0.00068
F2 -0.00004 -0.00078 -0.00273
F3 -0.00018 0.00517 -0.00067
F4 -0.00006 0.00037 0.00344
F5 0.00026 -0.00887 0.00392
F6 -0.00187 0.00998 -0.00491
F7 0.00012 -0.00044 0.00063
F8 -0.00043 0.00159 -0.00183
F9 -0.00345 -0.10073 -0.00105
F10 -0.00092 0.00645 0.00515
F11 0.00011 0.00568 0.00008
F12 -0.00111 0.00637 -0.01540
F13 -0.00042 0.00787 -0.00413
F14 0.00030 -0.00107 -0.00147
F15 0.00427 -0.00158 0.01172
F16 0.00050 0.01654 0.01108
F17 -0.00042 0.00216 -0.00382
F18 0.00039 0.00300 0.00049
F19 -0.00112 0.00044 0.00083
F20 0.00019 -0.00012 0.00049
F21 0.00003 0.00037 0.00033
F22 -0.00015 -0.00043 0.00011
F23 0.00045 -0.00053 -0.00001
F24 -0.00036 0.00008 0.00066
F25 0.00025 0.00076 -0.00099
F26 -0.00058 -0.00001 0.00045
F27 -0.00022 -0.00084 -0.00024
F28 0.00023 -0.00069 -0.00025
F29 0.00021 0.00054 0.00051
F30 -0.00032 -0.00035 0.00035
F31 -0.00005 0.00015 -0.00127
F32 0.00000 0.00001 0.00000
F33 -0.00123 0.00014 0.00000
F34 -0.00004 -0.00023 0.00049
F35 -0.00012 0.00030 0.00002
F36 -0.00007 0.00005 -0.00010
K1 -0.00023 0.00202 -0.00183
K2 0.00271 0.00901 -0.00551
Ca1 0.00211 0.04607 0.00081
Ca2 -0.00111 0.02636 0.00066
Ca3 0.00046 -0.00897 0.00256
Ca4 0.00018 -0.00500 -0.00528
Ca5 0.00017 -0.00256 0.00382
Ca6 0.00016 -0.01417 0.00387
Ca7 0.00000 0.00071 -0.00019
Ca8 -0.00007 0.00101 -0.00026
Ca9 -0.00001 -0.00128 0.00027
Ca10 -0.00022 -0.00023 -0.00058
Ca11 0.00072 -0.00085 0.00048
Ca12 0.00012 -0.00148 -0.00166
Rb1 -0.00022 0.00095 0.00408
Rb2 -0.00005 -0.00356 -0.00234
Rb3 0.00029 0.00029 -0.00055
Rb4 0.00041 0.00011 -0.00009
Rb5 0.00004 0.00115 0.00031
Rb6 0.00090 0.00015 0.00095
Au1 -0.00020 -0.00180 -0.00370
Au2 -0.00024 -0.00098 -0.00025
Au3 0.00022 0.00078 0.00083
Au4 -0.00034 -0.00072 0.00105

F9 moved by -0.00039 -0.01499 0.00001; energy -126472.967077
F1 0.00010 -0.00223 -0.00033
F2 -0.00005 0.00117 0.00369
F3 -0.00015 -0.00568 -0.00006
F4 -0.00011 -0.00073 -0.00290
F5 0.00044 0.00883 -0.00492
F6 0.00028 -0.00983 0.00519
F7 0.00014 -0.00151 -0.00259
F8 -0.00072 -0.00130 0.00201
F9 0.00322 0.10499 0.00199
F10 -0.00073 -0.00613 -0.00534
F11 0.00013 -0.00512 -0.00136
F12 0.00333 -0.00602 0.01575
F13 -0.00023 -0.00893 0.00470
F14 0.00021 0.00068 -0.00044
F15 -0.00021 0.00187 -0.00648
F16 -0.00034 -0.01440 -0.01044
F17 -0.00038 -0.00213 0.00219
F18 0.00045 -0.00284 -0.00013
F19 -0.00116 -0.00068 0.00128
F20 0.00021 0.00030 -0.00093
F21 0.00003 0.00013 0.00004
F22 -0.00015 -0.00016 -0.00004
F23 0.00043 0.00001 -0.00049
F24 -0.00036 0.00012 0.00020
F25 0.00025 0.00004 0.00084
F26 -0.00058 -0.00034 -0.00017
F27 -0.00021 -0.00060 -0.00059
F28 0.00023 -0.00033 -0.00059
F29 0.00021 0.00025 0.00023
F30 -0.00033 -0.00034 -0.00020
F31 -0.00007 0.00006 -0.00159
F32 -0.00018 -0.00128 -0.00272
F33 -0.00122 0.00008 -0.00005
F34 -0.00004 -0.00012 0.00023
F35 -0.00014 0.00002 -0.00107
F36 -0.00006 -0.00052 -0.00024
K1 -0.00022 -0.00027 0.00100
K2 -0.00126 -0.00784 0.00581
Ca1 -0.00488 -0.04858 -0.00443
Ca2 0.00120 -0.02710 -0.00010
Ca3 0.00044 0.00972 -0.00118
Ca4 0.00012 0.00525 0.00493
Ca5 0.00019 0.00180 -0.00212
Ca6 0.00040 0.01295 -0.00172
Ca7 0.00001 0.00044 0.00052
Ca8 -0.00007 0.00054 0.00037
Ca9 -0.00001 -0.00079 0.00100
Ca10 -0.00022 0.00013 -0.00098
Ca11 0.00067 0.00074 0.00318
Ca12 0.00013 -0.00121 -0.00072
Rb1 -0.00019 -0.00089 -0.00424
Rb2 0.00004 0.00497 0.00110
Rb3 0.00027 0.00168 0.00016
Rb4 0.00042 -0.00029 0.00100
Rb5 0.00002 0.00066 0.00104
Rb6 0.00091 0.00043 0.00110
Au1 0.00016 0.00107 0.00277
Au2 0.00010 0.00109 -0.00220
Au3 -0.00003 -0.00128 -0.00187
Au4 -0.00034 -0.00058 0.00090

F9 moved by 0.00004 0.00004 0.01500; energy -126472.967160
F1 0.00012 -0.00058 -0.00038
F2 -0.00024 -0.00124 0.00368
F3 -0.00017 -0.00053 -0.00316
F4 -0.00009 0.00342 0.00241
F5 0.00040 -0.00105 0.02238
F6 -0.00047 -0.00551 -0.00653
F7 0.00012 -0.00015 0.00067
F8 -0.00061 -0.00101 -0.00027
F9 -0.00008 -0.00279 -0.09349
F10 -0.00078 0.00133 -0.00397
F11 0.00015 0.00158 -0.00337
F12 0.00312 -0.01401 -0.00412
F13 -0.00032 -0.00003 -0.00318
F14 -0.00007 -0.00155 0.00172
F15 0.00519 0.00752 0.01314
F16 0.00013 0.01364 -0.00263
F17 -0.00032 -0.00175 -0.00283
F18 0.00039 0.00187 -0.00062
F19 -0.00119 -0.00018 0.00216
F20 0.00015 0.00048 0.00194
F21 -0.00002 0.00008 0.00165
F22 -0.00013 -0.00090 0.00184
F23 0.00053 0.00003 0.00258
F24 -0.00036 0.00007 0.00224
F25 0.00025 -0.00026 0.00081
F26 -0.00058 0.00026 0.00183
F27 -0.00021 -0.00045 0.00137
F28 0.00025 -0.00077 0.00140
F29 0.00022 0.00041 0.00212
F30 -0.00028 -0.00031 0.00201
F31 0.00001 -0.00002 0.00040
F32 0.00011 0.00067 0.00132
F33 -0.00160 -0.00039 0.00227
F34 -0.00003 -0.00040 0.00214
F35 -0.00011 0.00033 0.00155
F36 -0.00007 -0.00035 0.00100
K1 -0.00021 0.00040 -0.00405
K2 -0.00300 -0.00487 0.02426
Ca1 -0.00129 0.00344 0.01807
Ca2 -0.00151 0.00396 0.03214
Ca3 0.00046 0.00012 0.00536
Ca4 0.00017 -0.00543 -0.00049
Ca5 0.00017 0.00261 0.00089
Ca6 0.00019 0.00069 0.01165
Ca7 0.00007 0.00050 -0.00367
Ca8 -0.00005 0.00119 -0.00394
Ca9 -0.00003 -0.00108 -0.00247
Ca10 -0.00023 0.00060 -0.00358
Ca11 0.00071 -0.00092 -0.00119
Ca12 0.00009 -0.00130 -0.00472
Rb1 -0.00014 0.00436 -0.00145
Rb2 0.00002 -0.00004 0.00141
Rb3 0.00030 0.00029 -0.00110
Rb4 0.00039 -0.00060 -0.00164
Rb5 0.00007 0.00097 -0.00142
Rb6 0.00090 0.00044 -0.00070
Au1 -0.00053 -0.00281 -0.00565
Au2 0.00004 0.00030 -0.00204
Au3 -0.00013 -0.00097 -0.00379
Au4 0.00024 0.00058 -0.00181

F9 moved by -0.00004 -0.00004 -0.01500; energy -126472.967145
F1 0.00012 -0.00002 0.00076
F2 0.00015 0.00165 -0.00278
F3 -0.00017 0.00006 0.00244
F4 -0.00008 -0.00371 -0.00186
F5 0.00031 0.00100 -0.02241
F6 -0.00109 0.00554 0.00696
F7 0.00014 -0.00178 -0.00263
F8 -0.00053 0.00129 0.00039
F9 -0.00065 0.00095 0.09471
F10 -0.00087 -0.00092 0.00394
F11 0.00010 -0.00097 0.00208
F12 -0.00094 0.01426 0.00404
F13 -0.00032 -0.00088 0.00362
F14 0.00058 0.00114 -0.00362
F15 -0.00122 -0.00748 -0.00808
F16 0.00001 -0.01173 0.00291
F17 -0.00048 0.00182 0.00124
F18 0.00044 -0.00168 0.00094
F19 -0.00109 -0.00004 -0.00007
F20 0.00024 -0.00029 -0.00237
F21 0.00008 0.00042 -0.00129
F22 -0.00018 0.00032 -0.00178
F23 0.00035 -0.00055 -0.00309
F24 -0.00036 0.00014 -0.00138
F25 0.00025 0.00107 -0.00095
F26 -0.00058 -0.00061 -0.00155
F27 -0.00022 -0.00099 -0.00220
F28 0.00021 -0.00025 -0.00224
F29 0.00020 0.00038 -0.00137
F30 -0.00037 -0.00039 -0.00186
F31 -0.00013 0.00023 -0.00326
F32 -0.00029 -0.00195 -0.00406
F33 -0.00085 0.00060 -0.00232
F34 -0.00004 0.00005 -0.00142
F35 -0.00014 0.00000 -0.00260
F36 -0.00005 -0.00012 -0.00134
K1 -0.00023 0.00134 0.00319
K2 0.00474 0.00682 -0.02553
Ca1 -0.00108 -0.00095 -0.02122
Ca2 0.00150 -0.00408 -0.03089
Ca3 0.00045 0.00052 -0.00391
Ca4 0.00013 0.00559 0.00019
Ca5 0.00018 -0.00345 0.00078
Ca6 0.00037 -0.00191 -0.00954
Ca7 -0.00006 0.00065 0.00401
Ca8 -0.00008 0.00036 0.00406
Ca9 0.00000 -0.00099 0.00375
Ca10 -0.00021 -0.00071 0.00202
Ca11 0.00069 0.00079 0.00485
Ca12 0.00016 -0.00140 0.00234
Rb1 -0.00027 -0.00423 0.00135
Rb2 -0.00003 0.00139 -0.00274
Rb3 0.00026 0.00170 0.00070
Rb4 0.00043 0.00043 0.00255
Rb5 -0.00001 0.00084 0.00276
Rb6 0.00091 0.00013 0.00275
Au1 0.00048 0.00209 0.00476
Au2 -0.00018 -0.00021 -0.00037
Au3 0.00033 0.00049 0.00279
Au4 -0.00092 -0.00188 0.00376

F10 moved by 0.01500 -0.00002 0.00001; energy -126472.967345
F1 0.00098 -0.00026 0.00033
F2 -0.00004 0.00029 0.00048
F3 -0.00015 -0.00033 -0.00038
F4 -0.00008 -0.00018 0.00027
F5 0.00037 -0.00009 -0.00043
F6 -0.00079 0.00005 0.00025
F7 0.00013 -0.00097 -0.00099
F8 -0.00052 0.00019 0.00006
F9 -0.00080 -0.00012 0.00047
F10 -0.06751 -0.00347 0.00383
F11 0.00017 0.00029 -0.00061
F12 0.00442 0.00035 -0.00058
F13 0.00830 -0.00018 0.00007
F14 0.00026 -0.00020 -0.00100
F15 0.00160 0.00498 0.00004
F16 0.00007 0.00086 0.00020
F17 -0.00047 0.00010 -0.00077
F18 0.00042 0.00008 0.00019
F19 -0.00114 -0.00011 0.00103
F20 0.00020 0.00009 -0.00024
F21 0.00003 0.00026 0.00016
F22 -0.00016 -0.00026 0.00000
F23 0.00044 -0.00027 -0.00034
F24 -0.00036 0.00011 0.00040
F25 0.00025 0.00044 -0.00006
F26 -0.00058 -0.00019 0.00013
F27 -0.00021 -0.00073 -0.00045
F28 0.00023 -0.00051 -0.00045
F29 0.00021 0.00040 0.00035
F30 -0.00033 -0.00036 0.00004
F31 -0.00006 0.00011 -0.00146
F32 -0.00015 -0.00072 -0.00153
F33 -0.00122 0.00012 -0.00006
F34 -0.00004 -0.00017 0.00033
F35 -0.00013 0.00016 -0.00055
F36 -0.00006 -0.00023 -0.00017
K1 -0.00022 0.00089 -0.00039
K2 0.00069 0.00066 0.00009
Ca1 0.04012 -0.00250 -0.00330
Ca2 0.00002 -0.00020 0.00007
Ca3 0.00118 0.00040 0.00047
Ca4 0.00015 0.00013 -0.00018
Ca5 0.00015 -0.00055 0.00079
Ca6 0.00028 -0.00063 0.00102
Ca7 0.00001 0.00058 0.00023
Ca8 -0.00007 0.00076 0.00013
Ca9 -0.00001 -0.00103 0.00067
Ca10 -0.00022 -0.00009 -0.00076
Ca11 0.00070 -0.00006 0.00187
Ca12 0.00013 -0.00136 -0.00114
Rb1 -0.00021 0.00001 0.00003
Rb2 0.01267 0.00226 0.00031
Rb3 0.00028 0.00101 -0.00024
Rb4 0.00042 -0.00006 0.00049
Rb5 0.00003 0.00091 0.00070
Rb6 0.00090 0.00028 0.00105
Au1 0.00014 -0.00015 0.00015
Au2 -0.00006 0.00003 -0.00119
Au3 0.00011 -0.00027 -0.00046
Au4 -0.00035 -0.00067 0.00102

F10 moved by -0.01500 0.00002 -0.00001; energy -126472.967369
F1 -0.00074 -0.00033 0.00003
F2 -0.00005 0.00009 0.00044
F3 -0.00019 -0.00009 -0.00036
F4 -0.00009 -0.00011 0.00030
F5 0.00034 0.00004 -0.00031
F6 -0.00078 0.00005 0.00009
F7 0.00013 -0.00096 -0.00096
F8 -0.00062 0.00008 0.00008
F9 0.00026 0.00006 0.00038
F10 0.06615 0.00221 -0.00570
F11 0.00007 0.00032 -0.00069
F12 -0.00230 -0.00016 0.00065
F13 -0.00893 -0.00093 0.00060
F14 0.00025 -0.00021 -0.00088
F15 0.00237 -0.00484 0.00519
F16 0.00007 0.00100 0.00013
F17 -0.00034 -0.00005 -0.00085
F18 0.00042 0.00011 0.00014
F19 -0.00114 -0.00013 0.00108
F20 0.00020 0.00010 -0.00018
F21 0.00003 0.00025 0.00021
F22 -0.00015 -0.00033 0.00008
F23 0.00044 -0.00025 -0.00015
F24 -0.00036 0.00010 0.00047
F25 0.00024 0.00036 -0.00009
F26 -0.00058 -0.00016 0.00016
F27 -0.00021 -0.00071 -0.00037
F28 0.00023 -0.00052 -0.00038
F29 0.00021 0.00039 0.00040
F30 -0.00033 -0.00034 0.00012
F31 -0.00006 0.00011 -0.00140
F32 -0.00003 -0.00054 -0.00118
F33 -0.00123 0.00010 0.00003
F34 -0.00004 -0.00019 0.00040
F35 -0.00013 0.00016 -0.00049
F36 -0.00006 -0.00025 -0.00016
K1 -0.00022 0.00085 -0.00047
K2 0.00073 0.00054 0.00047
Ca1 -0.04266 0.00745 0.00219
Ca2 0.00005 -0.00071 0.00005
Ca3 -0.00028 0.00020 0.00109
Ca4 0.00015 0.00003 -0.00015
Ca5 0.00021 -0.00025 0.00092
Ca6 0.00027 -0.00066 0.00114
Ca7 0.00001 0.00057 0.00008
Ca8 -0.00007 0.00080 -0.00004
Ca9 -0.00001 -0.00104 0.00058
Ca10 -0.00022 -0.00001 -0.00082
Ca11 0.00070 -0.00006 0.00178
Ca12 0.00013 -0.00134 -0.00126
Rb1 -0.00020 0.00012 -0.00019
Rb2 -0.01269 -0.00172 -0.00209
Rb3 0.00027 0.00096 -0.00016
Rb4 0.00041 -0.00012 0.00041
Rb5 0.00003 0.00090 0.00063
Rb6 0.00090 0.00029 0.00099
Au1 -0.00017 -0.00057 -0.00108
Au2 -0.00007 0.00007 -0.00125
Au3 0.00009 -0.00022 -0.00057
Au4 -0.00033 -0.00062 0.00091

F10 moved by 0.00039 0.01499 -0.00001; energy -126472.967312
F1 0.00028 0.00248 0.00655
F2 -0.00006 0.00246 0.00021
F3 -0.00015 0.00709 -0.00336
F4 -0.00009 0.00145 0.00062
F5 0.00030 0.00130 0.00163
F6 -0.00068 0.00461 0.00001
F7 0.00013 -0.00062 -0.00117
F8 -0.00055 -0.00129 -0.00152
F9 -0.00032 0.00615 0.00155
F10 -0.00548 -0.07289 -0.02505
F11 0.00013 0.00225 -0.00299
F12 0.00076 0.00402 0.01524
F13 0.00002 -0.00678 -0.00864
F14 0.00013 -0.00045 0.00009
F15 0.00646 0.01271 -0.01374
F16 0.00003 0.00437 -0.00053
F17 -0.00044 0.00366 -0.00019
F18 0.00044 0.00110 -0.00165
F19 -0.00114 -0.00004 0.00095
F20 0.00019 0.00039 0.00008
F21 0.00002 0.00027 0.00036
F22 -0.00016 0.00054 0.00003
F23 0.00042 -0.00022 -0.00082
F24 -0.00036 0.00024 0.00055
F25 0.00025 0.00156 0.00143
F26 -0.00059 -0.00064 0.00079
F27 -0.00021 -0.00064 -0.00045
F28 0.00023 -0.00054 -0.00029
F29 0.00021 0.00043 0.00080
F30 -0.00033 -0.00060 0.00011
F31 -0.00006 -0.00009 -0.00118
F32 -0.00037 -0.00269 -0.00362
F33 -0.00128 -0.00007 0.00030
F34 -0.00003 0.00009 0.00056
F35 -0.00013 0.00026 -0.00040
F36 -0.00007 0.00001 0.00071
K1 -0.00022 0.00035 -0.00124
K2 0.00058 -0.00378 0.00206
Ca1 -0.00402 0.03987 0.01275
Ca2 0.00005 -0.00790 -0.00265
Ca3 0.00048 -0.00191 0.01233
Ca4 0.00015 -0.00294 0.00121
Ca5 0.00023 -0.00665 -0.00173
Ca6 0.00024 -0.00984 0.00345
Ca7 0.00002 0.00079 -0.00007
Ca8 -0.00007 0.00029 0.00009
Ca9 -0.00002 -0.00065 -0.00010
Ca10 -0.00022 -0.00105 -0.00208
Ca11 0.00071 -0.00051 0.00179
Ca12 0.00012 -0.00157 -0.00158
Rb1 -0.00016 0.00259 -0.00222
Rb2 0.00211 0.01657 0.00502
Rb3 0.00025 0.00260 -0.00275
Rb4 0.00042 0.00036 0.00087
Rb5 0.00003 0.00083 0.00047
Rb6 0.00091 0.00043 0.00094
Au1 0.00120 0.00297 0.00698
Au2 -0.00013 0.00007 -0.00065
Au3 0.00011 -0.00062 -0.00016
Au4 -0.00018 -0.00029 0.00026

F10 moved by -0.00039 -0.01499 0.00001; energy -126472.967309
F1 -0.00005 -0.00310 -0.00623
F2 -0.00003 -0.00209 0.00071
F3 -0.00019 -0.00765 0.00266
F4 -0.00008 -0.00175 -0.00005
F5 0.00041 -0.00136 -0.00239
F6 -0.00088 -0.00454 0.00034
F7 0.00013 -0.00131 -0.00078
F8 -0.00060 0.00157 0.00166
F9 -0.00024 -0.00642 -0.00067
F10 0.00377 0.07292 0.02483
F11 0.00011 -0.00164 0.00172
F12 0.00141 -0.00374 -0.01503
F13 -0.00068 0.00595 0.00908
F14 0.00038 0.00004 -0.00199
F15 -0.00218 -0.01214 0.01863
F16 0.00011 -0.00254 0.00087
F17 -0.00037 -0.00362 -0.00144
F18 0.00040 -0.00091 0.00200
F19 -0.00114 -0.00019 0.00114
F20 0.00021 -0.00020 -0.00051
F21 0.00004 0.00023 0.00001
F22 -0.00014 -0.00114 0.00004
F23 0.00046 -0.00030 0.00033
F24 -0.00036 -0.00003 0.00031
F25 0.00025 -0.00076 -0.00159
F26 -0.00056 0.00030 -0.00051
F27 -0.00021 -0.00081 -0.00037
F28 0.00023 -0.00048 -0.00055
F29 0.00021 0.00036 -0.00005
F30 -0.00033 -0.00010 0.00004
F31 -0.00006 0.00030 -0.00169
F32 0.00019 0.00143 0.00091
F33 -0.00117 0.00029 -0.00034
F34 -0.00004 -0.00045 0.00016
F35 -0.00013 0.00006 -0.00064
F36 -0.00006 -0.00048 -0.00105
K1 -0.00023 0.00139 0.00039
K2 0.00084 0.00499 -0.00153
Ca1 0.00162 -0.03692 -0.01495
Ca2 0.00002 0.00706 0.00279
Ca3 0.00043 0.00251 -0.01097
Ca4 0.00015 0.00312 -0.00156
Ca5 0.00013 0.00589 0.00344
Ca6 0.00032 0.00864 -0.00132
Ca7 0.00000 0.00036 0.00040
Ca8 -0.00006 0.00127 0.00001
Ca9 -0.00001 -0.00143 0.00137
Ca10 -0.00022 0.00095 0.00052
Ca11 0.00069 0.00039 0.00186
Ca12 0.00013 -0.00112 -0.00081
Rb1 -0.00024 -0.00248 0.00210
Rb2 -0.00223 -0.01586 -0.00681
Rb3 0.00031 -0.00063 0.00237
Rb4 0.00041 -0.00054 0.00004
Rb5 0.00003 0.00098 0.00087
Rb6 0.00089 0.00015 0.00111
Au1 -0.00122 -0.00367 -0.00789
Au2 0.00000 0.00003 -0.00178
Au3 0.00009 0.00014 -0.00087
Au4 -0.00050 -0.00100 0.00168

F10 moved by 0.00004 0.00004 0.01500; energy -126472.967431
F1 0.00015 0.00198 0.00189
F2 -0.00011 -0.00079 -0.00139
F3 -0.00015 -0.00026 -0.00634
F4 -0.00009 0.00028 0.00062
F5 0.00031 0.00201 0.00028
F6 -0.00085 0.00048 -0.00272
F7 0.00013 -0.00108 0.00015
F8 -0.00080 -0.00112 0.00337
F9 -0.00016 0.00512 -0.00354
F10 0.00379 -0.02541 -0.05694
F11 0.00014 -0.00291 -0.00282
F12 0.00167 0.01191 0.01167
F13 -0.00078 -0.00992 0.01039
F14 0.00000 -0.00031 0.00119
F15 -0.00128 -0.00951 -0.00164
F16 0.00004 0.00211 -0.00168
F17 -0.00041 0.00134 -0.00353
F18 0.00039 -0.00098 0.00093
F19 -0.00122 -0.00082 0.00276
F20 0.00018 0.00019 0.00109
F21 -0.00002 0.00001 0.00165
F22 -0.00014 -0.00067 0.00158
F23 0.00053 -0.00028 0.00223
F24 -0.00036 0.00004 0.00202
F25 0.00025 0.00061 0.00036
F26 -0.00058 0.00019 0.00205
F27 -0.00021 -0.00052 0.00119
F28 0.00025 -0.00068 0.00128
F29 0.00022 0.00049 0.00207
F30 -0.00028 -0.00036 0.00197
F31 0.00002 -0.00001 0.00045
F32 0.00006 0.00008 0.00136
F33 -0.00158 -0.00028 0.00220
F34 -0.00003 -0.00034 0.00195
F35 -0.00012 0.00010 0.00129
F36 -0.00008 -0.00001 0.00114
K1 -0.00022 0.00031 -0.00178
K2 0.00071 0.00160 0.00439
Ca1 -0.00412 0.01279 0.03130
Ca2 -0.00001 -0.00647 0.00210
Ca3 0.00044 0.01279 -0.00077
Ca4 0.00015 0.00068 -0.00030
Ca5 0.00017 -0.00213 0.00219
Ca6 0.00022 -0.00155 0.00817
Ca7 0.00007 0.00049 -0.00355
Ca8 -0.00006 0.00113 -0.00341
Ca9 -0.00003 -0.00112 -0.00260
Ca10 -0.00022 0.00004 -0.00330
Ca11 0.00068 0.00041 -0.00058
Ca12 0.00009 -0.00122 -0.00446
Rb1 -0.00018 -0.00044 -0.00378
Rb2 0.00122 0.00850 0.00984
Rb3 0.00028 0.00024 -0.00211
Rb4 0.00041 -0.00021 -0.00173
Rb5 0.00007 0.00084 -0.00103
Rb6 0.00089 0.00040 -0.00091
Au1 0.00017 0.00007 0.00036
Au2 0.00032 0.00128 -0.00395
Au3 0.00008 0.00043 -0.00133
Au4 0.00011 0.00035 -0.00132

F10 moved by -0.00004 -0.00004 -0.01500; energy -126472.967434
F1 0.00009 -0.00259 -0.00149
F2 0.00002 0.00120 0.00235
F3 -0.00019 -0.00019 0.00560
F4 -0.00008 -0.00058 -0.00006
F5 0.00039 -0.00207 -0.00105
F6 -0.00071 -0.00040 0.00308
F7 0.00013 -0.00086 -0.00211
F8 -0.00034 0.00140 -0.00323
F9 -0.00040 -0.00540 0.00440
F10 -0.00541 0.02522 0.05645
F11 0.00010 0.00350 0.00152
F12 0.00052 -0.01138 -0.01143
F13 0.00012 0.00885 -0.00977
F14 0.00051 -0.00010 -0.00310
F15 0.00541 0.00982 0.00705
F16 0.00009 -0.00028 0.00201
F17 -0.00040 -0.00128 0.00193
F18 0.00045 0.00116 -0.00060
F19 -0.00106 0.00059 -0.00067
F20 0.00022 0.00000 -0.00152
F21 0.00008 0.00050 -0.00128
F22 -0.00017 0.00009 -0.00151
F23 0.00035 -0.00024 -0.00274
F24 -0.00036 0.00017 -0.00116
F25 0.00025 0.00020 -0.00050
F26 -0.00057 -0.00054 -0.00177
F27 -0.00022 -0.00092 -0.00202
F28 0.00020 -0.00035 -0.00212
F29 0.00020 0.00030 -0.00132
F30 -0.00037 -0.00034 -0.00183
F31 -0.00014 0.00022 -0.00332
F32 -0.00024 -0.00135 -0.00411
F33 -0.00087 0.00050 -0.00224
F34 -0.00004 -0.00001 -0.00123
F35 -0.00013 0.00023 -0.00234
F36 -0.00005 -0.00046 -0.00147
K1 -0.00023 0.00143 0.00093
K2 0.00070 -0.00039 -0.00389
Ca1 0.00169 -0.00985 -0.03441
Ca2 0.00008 0.00562 -0.00192
Ca3 0.00047 -0.01209 0.00224
Ca4 0.00015 -0.00050 -0.00002
Ca5 0.00019 0.00132 -0.00052
Ca6 0.00033 0.00030 -0.00603
Ca7 -0.00006 0.00066 0.00388
Ca8 -0.00008 0.00042 0.00352
Ca9 0.00000 -0.00095 0.00387
Ca10 -0.00021 -0.00015 0.00172
Ca11 0.00072 -0.00052 0.00424
Ca12 0.00016 -0.00148 0.00209
Rb1 -0.00022 0.00055 0.00365
Rb2 -0.00125 -0.00740 -0.01116
Rb3 0.00027 0.00175 0.00171
Rb4 0.00042 0.00004 0.00264
Rb5 0.00000 0.00096 0.00238
Rb6 0.00092 0.00018 0.00296
Au1 -0.00022 -0.00082 -0.00137
Au2 -0.00045 -0.00118 0.00153
Au3 0.00012 -0.00095 0.00030
Au4 -0.00079 -0.00164 0.00326

F11 moved by 0.01500 -0.00002 0.00001; energy -126472.967113
F1 0.00012 -0.00030 0.00018
F2 -0.00005 0.00019 0.00046
F3 0.01783 -0.00028 -0.00010
F4 -0.00023 -0.00012 0.00029
F5 0.00035 -0.00001 -0.00038
F6 -0.00117 -0.00001 0.00019
F7 0.00029 -0.00101 -0.00105
F8 -0.00064 0.00014 0.00008
F9 -0.00027 -0.00011 0.00046
F10 -0.00077 0.00020 -0.00004
F11 -0.09942 -0.00048 -0.00275
F12 0.00109 0.00016 0.00005
F13 0.00397 -0.00051 0.00030
F14 0.00026 -0.00020 -0.00096
F15 0.00204 0.00010 0.00263
F16 -0.00383 0.00133 0.00025
F17 -0.00020 0.00003 -0.00081
F18 0.02265 0.00002 0.00224
F19 -0.00114 -0.00012 0.00105
F20 0.00020 0.00009 -0.00022
F21 0.00003 0.00025 0.00018
F22 -0.00015 -0.00029 0.00003
F23 0.00044 -0.00026 -0.00025
F24 -0.00036 0.00011 0.00043
F25 0.00025 0.00040 -0.00008
F26 -0.00058 -0.00017 0.00014
F27 -0.00021 -0.00072 -0.00042
F28 0.00023 -0.00051 -0.00042
F29 0.00021 0.00040 0.00037
F30 -0.00033 -0.00035 0.00007
F31 -0.00006 0.00011 -0.00143
F32 -0.00009 -0.00063 -0.00136
F33 -0.00122 0.00011 -0.00002
F34 -0.00004 -0.00018 0.00036
F35 -0.00013 0.00016 -0.00053
F36 -0.00006 -0.00024 -0.00017
K1 -0.00022 0.00085 -0.00041
K2 0.00071 0.00061 0.00026
Ca1 -0.00116 0.00115 -0.00158
Ca2 0.00006 -0.00043 0.00003
Ca3 0.05246 0.00067 0.00054
Ca4 0.00394 0.00019 -0.00028
Ca5 0.00019 -0.00040 0.00086
Ca6 0.00340 -0.00049 0.00102
Ca7 0.00001 0.00057 0.00017
Ca8 -0.00007 0.00078 0.00006
Ca9 -0.00001 -0.00104 0.00064
Ca10 -0.00022 -0.00005 -0.00078
Ca11 0.00071 -0.00004 0.00184
Ca12 0.00013 -0.00135 -0.00118
Rb1 -0.00020 0.00004 -0.00007
Rb2 0.00011 0.00066 -0.00063
Rb3 0.00028 0.00099 -0.00019
Rb4 0.00041 -0.00009 0.00046
Rb5 0.00003 0.00090 0.00068
Rb6 0.00090 0.00029 0.00102
Au1 -0.00002 -0.00037 -0.00046
Au2 -0.00007 0.00004 -0.00123
Au3 0.00010 -0.00025 -0.00051
Au4 -0.00034 -0.00065 0.00098

F11 moved by -0.01500 0.00002 -0.00001; energy -126472.967110
F1 0.00012 -0.00032 0.00019
F2 -0.00005 0.00021 0.00049
F3 -0.01816 -0.00016 -0.00128
F4 0.00006 -0.00016 0.00025
F5 0.00036 -0.00001 -0.00040
F6 -0.00039 0.00012 0.00017
F7 -0.00003 -0.00095 -0.00096
F8 -0.00050 0.00016 0.00016
F9 -0.00028 -0.00008 0.00042
F10 -0.00087 0.00019 -0.00009
F11 0.09970 -0.00308 0.00082
F12 0.00107 0.00017 0.00003
F13 -0.00463 -0.00047 0.00010
F14 0.00026 -0.00020 -0.00094
F15 0.00204 0.00011 0.00262
F16 0.00398 0.00071 0.00009
F17 -0.00060 0.00000 -0.00075
F18 -0.02181 0.00010 -0.00108
F19 -0.00114 -0.00012 0.00106
F20 0.00020 0.00009 -0.00021
F21 0.00003 0.00025 0.00019
F22 -0.00015 -0.00029 0.00004
F23 0.00044 -0.00026 -0.00024
F24 -0.00036 0.00011 0.00044
F25 0.00025 0.00040 -0.00005
F26 -0.00058 -0.00017 0.00015
F27 -0.00021 -0.00072 -0.00041
F28 0.00023 -0.00051 -0.00041
F29 0.00021 0.00040 0.00038
F30 -0.00033 -0.00035 0.00008
F31 -0.00006 0.00011 -0.00142
F32 -0.00009 -0.00064 -0.00136
F33 -0.00123 0.00011 -0.00001
F34 -0.00004 -0.00018 0.00037
F35 -0.00013 0.00016 -0.00051
F36 -0.00006 -0.00024 -0.00016
K1 -0.00022 0.00087 -0.00043
K2 0.00071 0.00057 0.00025
Ca1 -0.00123 0.00111 -0.00152
Ca2 0.00001 -0.00051 0.00013
Ca3 -0.05161 0.00381 0.00121
Ca4 -0.00364 0.00004 0.00002
Ca5 0.00017 -0.00039 0.00081
Ca6 -0.00284 -0.00061 0.00120
Ca7 0.00001 0.00058 0.00015
Ca8 -0.00007 0.00078 0.00004
Ca9 -0.00001 -0.00103 0.00062
Ca10 -0.00022 -0.00005 -0.00081
Ca11 0.00069 -0.00006 0.00183
Ca12 0.00013 -0.00135 -0.00121
Rb1 -0.00020 0.00003 -0.00008
Rb2 -0.00011 0.00072 -0.00065
Rb3 0.00028 0.00099 -0.00020
Rb4 0.00041 -0.00009 0.00045
Rb5 0.00003 0.00090 0.00066
Rb6 0.00090 0.00029 0.00101
Au1 -0.00002 -0.00037 -0.00046
Au2 -0.00006 0.00008 -0.00124
Au3 0.00010 -0.00026 -0.00053
Au4 -0.00034 -0.00064 0.00096

F11 moved by 0.00039 0.01499 -0.00001; energy -126472.967020
F1 0.00010 -0.00169 -0.00054
F2 0.00001 0.00081 0.00173
F3 0.00021 -0.01458 -0.00527
F4 -0.00013 0.00177 -0.00262
F5 0.00038 0.00440 -0.00204
F6 -0.00072 0.00239 0.00331
F7 0.00017 -0.00233 -0.00499
F8 -0.00100 0.00103 0.00812
F9 -0.00019 0.00528 0.00168
F10 -0.00083 0.00212 -0.00328
F11 -0.00131 -0.11208 -0.00863
F12 0.00109 0.00521 0.00029
F13 -0.00022 0.02489 -0.00580
F14 0.00025 0.00094 -0.00072
F15 0.00202 0.00154 0.00220
F16 0.00014 0.02594 0.00024
F17 -0.00051 -0.00190 0.00367
F18 0.00099 -0.01543 -0.00033
F19 -0.00122 -0.00156 0.00218
F20 0.00021 0.00044 -0.00107
F21 0.00001 -0.00002 0.00031
F22 -0.00015 -0.00028 0.00017
F23 0.00044 -0.00012 -0.00010
F24 -0.00036 0.00009 0.00039
F25 0.00025 0.00014 0.00066
F26 -0.00058 -0.00020 0.00019
F27 -0.00021 -0.00059 -0.00032
F28 0.00024 -0.00029 -0.00030
F29 0.00021 0.00027 0.00048
F30 -0.00033 -0.00032 0.00019
F31 -0.00004 0.00008 -0.00119
F32 -0.00010 -0.00064 -0.00151
F33 -0.00128 0.00011 0.00036
F34 -0.00004 -0.00017 0.00044
F35 -0.00015 -0.00017 -0.00109
F36 -0.00006 -0.00042 -0.00008
K1 -0.00021 -0.00098 0.00112
K2 0.00063 -0.00150 -0.00133
Ca1 -0.00116 -0.00942 0.00195
Ca2 0.00019 -0.01160 0.00039
Ca3 0.00032 0.05279 0.00273
Ca4 0.00039 0.01833 0.00042
Ca5 0.00018 0.00108 -0.00111
Ca6 0.00041 0.02468 0.01056
Ca7 0.00002 0.00034 -0.00020
Ca8 -0.00007 0.00065 -0.00012
Ca9 -0.00002 -0.00087 0.00040
Ca10 -0.00022 0.00013 -0.00119
Ca11 0.00064 0.00171 0.00364
Ca12 0.00013 -0.00106 -0.00113
Rb1 -0.00024 -0.00425 -0.00193
Rb2 0.00004 0.00234 0.00307
Rb3 0.00028 0.00120 0.00000
Rb4 0.00041 -0.00023 0.00044
Rb5 0.00003 0.00053 0.00090
Rb6 0.00090 0.00044 0.00050
Au1 -0.00006 -0.00039 -0.00024
Au2 0.00052 0.00260 -0.00528
Au3 0.00003 -0.00068 -0.00123
Au4 -0.00035 -0.00060 0.00087

F11 moved by -0.00039 -0.01499 0.00001; energy -126472.967012
F1 0.00013 0.00107 0.00092
F2 -0.00010 -0.00041 -0.00080
F3 -0.00053 0.01404 0.00485
F4 -0.00004 -0.00203 0.00320
F5 0.00032 -0.00447 0.00131
F6 -0.00085 -0.00227 -0.00297
F7 0.00009 0.00042 0.00304
F8 -0.00014 -0.00078 -0.00793
F9 -0.00037 -0.00552 -0.00083
F10 -0.00082 -0.00177 0.00314
F11 0.00145 0.11248 0.00762
F12 0.00107 -0.00491 -0.00021
F13 -0.00042 -0.02524 0.00615
F14 0.00026 -0.00135 -0.00116
F15 0.00206 -0.00134 0.00303
F16 -0.00001 -0.02494 0.00006
F17 -0.00029 0.00198 -0.00531
F18 -0.00016 0.01566 0.00029
F19 -0.00106 0.00133 -0.00008
F20 0.00018 -0.00025 0.00065
F21 0.00005 0.00052 0.00006
F22 -0.00015 -0.00030 -0.00010
F23 0.00044 -0.00040 -0.00040
F24 -0.00036 0.00012 0.00048
F25 0.00025 0.00066 -0.00080
F26 -0.00058 -0.00015 0.00009
F27 -0.00022 -0.00086 -0.00051
F28 0.00022 -0.00074 -0.00054
F29 0.00021 0.00052 0.00027
F30 -0.00033 -0.00039 -0.00004
F31 -0.00008 0.00013 -0.00167
F32 -0.00009 -0.00063 -0.00121
F33 -0.00117 0.00011 -0.00040
F34 -0.00004 -0.00018 0.00029
F35 -0.00011 0.00049 0.00004
F36 -0.00006 -0.00006 -0.00026
K1 -0.00023 0.00272 -0.00199
K2 0.00079 0.00269 0.00187
Ca1 -0.00123 0.01172 -0.00503
Ca2 -0.00012 0.01077 -0.00025
Ca3 0.00069 -0.05019 -0.00108
Ca4 -0.00011 -0.01891 0.00016
Ca5 0.00018 -0.00189 0.00278
Ca6 0.00016 -0.02670 -0.00963
Ca7 -0.00001 0.00082 0.00052
Ca8 -0.00007 0.00090 0.00023
Ca9 -0.00001 -0.00120 0.00086
Ca10 -0.00022 -0.00024 -0.00039
Ca11 0.00076 -0.00184 0.00002
Ca12 0.00012 -0.00164 -0.00125
Rb1 -0.00016 0.00436 0.00176
Rb2 -0.00004 -0.00093 -0.00437
Rb3 0.00028 0.00078 -0.00040
Rb4 0.00041 0.00006 0.00047
Rb5 0.00003 0.00128 0.00044
Rb6 0.00091 0.00014 0.00155
Au1 0.00003 -0.00034 -0.00066
Au2 -0.00065 -0.00247 0.00285
Au3 0.00016 0.00018 0.00020
Au4 -0.00033 -0.00069 0.00106

F11 moved by 0.00004 0.00004 0.01500; energy -126472.967032
F1 0.00012 -0.00101 0.00251
F2 0.00003 0.00163 0.00216
F3 0.00047 -0.00505 0.01836
F4 -0.00005 -0.00594 -0.00178
F5 0.00038 -0.00031 -0.00358
F6 -0.00063 0.00661 -0.00114
F7 0.00013 -0.00179 0.00375
F8 -0.00054 0.00253 -0.00250
F9 -0.00024 0.00060 -0.00228
F10 -0.00079 -0.00217 -0.00220
F11 -0.00186 -0.00647 -0.10943
F12 0.00115 0.00005 -0.00297
F13 -0.00039 -0.00199 -0.00660
F14 0.00030 -0.00026 -0.00136
F15 0.00199 0.00048 0.00228
F16 0.00016 0.00202 -0.01223
F17 -0.00050 0.00057 0.00503
F18 0.00206 -0.00079 0.02406
F19 -0.00120 -0.00019 0.00293
F20 0.00019 -0.00093 0.00101
F21 -0.00001 0.00009 0.00181
F22 -0.00014 -0.00020 0.00169
F23 0.00050 0.00000 0.00183
F24 -0.00036 -0.00005 0.00214
F25 0.00025 0.00044 0.00265
F26 -0.00059 -0.00008 0.00202
F27 -0.00021 -0.00047 0.00107
F28 0.00025 -0.00076 0.00112
F29 0.00022 0.00043 0.00233
F30 -0.00029 -0.00041 0.00175
F31 0.00004 0.00004 0.00042
F32 -0.00002 -0.00066 -0.00037
F33 -0.00149 0.00005 0.00167
F34 -0.00003 -0.00025 0.00215
F35 -0.00011 0.00004 0.00204
F36 -0.00008 -0.00030 0.00151
K1 -0.00023 0.00257 -0.00042
K2 0.00062 -0.00170 0.00001
Ca1 -0.00124 0.00222 0.00307
Ca2 0.00002 -0.00065 0.00869
Ca3 0.00069 0.00180 0.02753
Ca4 -0.00031 0.00085 0.02175
Ca5 0.00020 -0.00145 -0.00448
Ca6 0.00007 0.00887 0.03646
Ca7 0.00005 0.00052 -0.00313
Ca8 -0.00006 0.00088 -0.00343
Ca9 -0.00003 -0.00090 -0.00270
Ca10 -0.00023 -0.00007 -0.00448
Ca11 0.00069 0.00098 -0.00278
Ca12 0.00009 -0.00124 -0.00497
Rb1 -0.00023 -0.00128 0.00219
Rb2 0.00000 0.00462 -0.00280
Rb3 0.00027 0.00151 -0.00229
Rb4 0.00040 -0.00026 -0.00114
Rb5 0.00007 0.00117 -0.00099
Rb6 0.00086 0.00000 -0.00109
Au1 -0.00007 -0.00066 -0.00095
Au2 0.00007 -0.00197 -0.00328
Au3 -0.00008 -0.00098 -0.00284
Au4 -0.00021 -0.00047 0.00016

F11 moved by -0.00004 -0.00004 -0.01500; energy -126472.967047
F1 0.00011 0.00041 -0.00214
F2 -0.00012 -0.00125 -0.00123
F3 -0.00083 0.00470 -0.01949
F4 -0.00012 0.00560 0.00232
F5 0.00033 0.00023 0.00280
F6 -0.00094 -0.00659 0.00152
F7 0.00014 -0.00014 -0.00567
F8 -0.00060 -0.00225 0.00254
F9 -0.00032 -0.00086 0.00317
F10 -0.00086 0.00254 0.00215
F11 0.00206 0.01045 0.10897
F12 0.00101 0.00021 0.00305
F13 -0.00026 0.00080 0.00716
F14 0.00022 -0.00015 -0.00054
F15 0.00209 -0.00029 0.00298
F16 -0.00002 0.00003 0.01260
F17 -0.00030 -0.00050 -0.00672
F18 -0.00115 0.00095 -0.02324
F19 -0.00108 -0.00003 -0.00084
F20 0.00021 0.00110 -0.00143
F21 0.00008 0.00042 -0.00144
F22 -0.00017 -0.00039 -0.00162
F23 0.00038 -0.00052 -0.00233
F24 -0.00036 0.00026 -0.00127
F25 0.00025 0.00036 -0.00281
F26 -0.00057 -0.00027 -0.00175
F27 -0.00022 -0.00098 -0.00190
F28 0.00021 -0.00027 -0.00196
F29 0.00020 0.00037 -0.00159
F30 -0.00037 -0.00029 -0.00160
F31 -0.00016 0.00018 -0.00328
F32 -0.00016 -0.00061 -0.00235
F33 -0.00096 0.00016 -0.00172
F34 -0.00004 -0.00010 -0.00142
F35 -0.00014 0.00029 -0.00308
F36 -0.00005 -0.00017 -0.00184
K1 -0.00021 -0.00081 -0.00044
K2 0.00080 0.00293 0.00052
Ca1 -0.00115 0.00019 -0.00625
Ca2 0.00005 -0.00019 -0.00854
Ca3 0.00024 -0.00142 -0.02617
Ca4 0.00058 -0.00189 -0.02067
Ca5 0.00016 0.00065 0.00620
Ca6 0.00051 -0.01200 -0.03659
Ca7 -0.00004 0.00064 0.00346
Ca8 -0.00008 0.00068 0.00354
Ca9 0.00000 -0.00118 0.00397
Ca10 -0.00021 -0.00004 0.00291
Ca11 0.00071 -0.00111 0.00641
Ca12 0.00016 -0.00146 0.00259
Rb1 -0.00018 0.00142 -0.00230
Rb2 -0.00001 -0.00330 0.00149
Rb3 0.00028 0.00046 0.00190
Rb4 0.00042 0.00008 0.00205
Rb5 -0.00001 0.00065 0.00233
Rb6 0.00095 0.00057 0.00314
Au1 0.00003 -0.00008 0.00002
Au2 -0.00021 0.00203 0.00088
Au3 0.00028 0.00049 0.00181
Au4 -0.00047 -0.00083 0.00179

F12 moved by 0.01500 -0.00002 0.00001; energy -126472.967329
F1 0.00012 -0.00034 0.00015
F2 -0.00005 0.00021 0.00049
F3 -0.00016 -0.00029 -0.00029
F4 0.00001 -0.00021 0.00035
F5 0.00625 -0.00138 -0.00116
F6 -0.00070 -0.00002 0.00021
F7 0.00013 -0.00097 -0.00098
F8 -0.00044 0.00028 -0.00001
F9 0.01292 -0.00250 0.00237
F10 0.00255 -0.00023 0.00055
F11 0.00013 0.00029 -0.00057
F12 -0.07175 0.00896 0.01285
F13 0.00340 -0.00108 0.00054
F14 0.00056 -0.00023 -0.00109
F15 0.00201 0.00009 0.00265
F16 -0.00015 0.00095 0.00023
F17 -0.00040 0.00000 -0.00078
F18 0.00041 0.00012 0.00022
F19 -0.00113 -0.00009 0.00101
F20 0.00020 0.00007 -0.00025
F21 0.00003 0.00026 0.00015
F22 -0.00015 -0.00029 -0.00001
F23 0.00044 -0.00026 -0.00031
F24 -0.00036 0.00010 0.00039
F25 0.00025 0.00040 -0.00010
F26 -0.00058 -0.00018 0.00009
F27 -0.00021 -0.00073 -0.00046
F28 0.00023 -0.00051 -0.00046
F29 0.00021 0.00040 0.00033
F30 -0.00033 -0.00035 0.00003
F31 -0.00006 0.00011 -0.00148
F32 -0.00010 -0.00065 -0.00143
F33 -0.00122 0.00013 -0.00009
F34 -0.00004 -0.00017 0.00032
F35 -0.00013 0.00016 -0.00056
F36 -0.00006 -0.00024 -0.00020
K1 -0.00022 0.00092 -0.00038
K2 0.00071 0.00054 0.00017
Ca1 0.03460 -0.00246 -0.01646
Ca2 0.00473 -0.00066 -0.00029
Ca3 0.00065 0.00007 0.00047
Ca4 0.00015 0.00011 -0.00027
Ca5 0.00018 -0.00037 0.00085
Ca6 0.00028 -0.00057 0.00098
Ca7 0.00000 0.00058 0.00027
Ca8 -0.00007 0.00077 0.00015
Ca9 -0.00001 -0.00104 0.00072
Ca10 -0.00022 -0.00006 -0.00072
Ca11 0.00070 -0.00006 0.00187
Ca12 0.00013 -0.00135 -0.00111
Rb1 0.00538 -0.00001 0.00041
Rb2 0.00001 0.00084 -0.00060
Rb3 0.00028 0.00101 -0.00015
Rb4 0.00041 -0.00008 0.00051
Rb5 0.00003 0.00091 0.00072
Rb6 0.00090 0.00028 0.00107
Au1 0.00000 -0.00033 -0.00034
Au2 -0.00009 -0.00001 -0.00114
Au3 0.00010 -0.00025 -0.00048
Au4 -0.00036 -0.00069 0.00106

F12 moved by -0.01500 0.00002 -0.00001; energy -126472.967299
F1 0.00011 -0.00028 0.00022
F2 -0.00004 0.00019 0.00046
F3 -0.00017 -0.00021 -0.00043
F4 -0.00018 -0.00012 0.00020
F5 -0.00553 0.00144 0.00048
F6 -0.00086 0.00010 0.00017
F7 0.00013 -0.00097 -0.00099
F8 -0.00070 0.00002 0.00014
F9 -0.01345 0.00266 -0.00166
F10 -0.00417 0.00057 -0.00057
F11 0.00011 0.00028 -0.00071
F12 0.07342 -0.00806 -0.01023
F13 -0.00406 0.00000 -0.00002
F14 -0.00004 -0.00016 -0.00083
F15 0.00205 0.00014 0.00257
F16 0.00029 0.00085 0.00013
F17 -0.00040 0.00004 -0.00083
F18 0.00042 0.00006 0.00012
F19 -0.00115 -0.00014 0.00109
F20 0.00020 0.00011 -0.00019
F21 0.00003 0.00024 0.00022
F22 -0.00015 -0.00030 0.00007
F23 0.00044 -0.00026 -0.00019
F24 -0.00036 0.00011 0.00047
F25 0.00025 0.00040 -0.00005
F26 -0.00058 -0.00017 0.00018
F27 -0.00021 -0.00072 -0.00038
F28 0.00023 -0.00051 -0.00038
F29 0.00021 0.00040 0.00041
F30 -0.00033 -0.00035 0.00012
F31 -0.00006 0.00010 -0.00139
F32 -0.00009 -0.00062 -0.00131
F33 -0.00123 0.00009 0.00004
F34 -0.00004 -0.00018 0.00040
F35 -0.00013 0.00016 -0.00049
F36 -0.00006 -0.00023 -0.00014
K1 -0.00022 0.00082 -0.00045
K2 0.00070 0.00064 0.00034
Ca1 -0.03654 0.00379 0.01030
Ca2 -0.00464 0.00001 0.00042
Ca3 0.00026 0.00060 0.00092
Ca4 0.00015 0.00011 -0.00005
Ca5 0.00018 -0.00042 0.00084
Ca6 0.00027 -0.00065 0.00113
Ca7 0.00001 0.00057 0.00007
Ca8 -0.00007 0.00078 -0.00003
Ca9 -0.00001 -0.00104 0.00056
Ca10 -0.00022 -0.00005 -0.00085
Ca11 0.00070 -0.00005 0.00180
Ca12 0.00013 -0.00134 -0.00126
Rb1 -0.00578 -0.00006 -0.00005
Rb2 -0.00002 0.00055 -0.00068
Rb3 0.00028 0.00098 -0.00024
Rb4 0.00041 -0.00009 0.00041
Rb5 0.00003 0.00090 0.00063
Rb6 0.00090 0.00030 0.00098
Au1 -0.00003 -0.00039 -0.00055
Au2 -0.00004 0.00010 -0.00128
Au3 0.00010 -0.00024 -0.00055
Au4 -0.00032 -0.00061 0.00089

F12 moved by 0.00039 0.01499 -0.00001; energy -126472.967445
F1 0.00013 0.00069 0.00112
F2 -0.00007 0.00018 -0.00081
F3 -0.00017 0.00339 0.00022
F4 -0.00010 0.00346 0.00316
F5 -0.00088 0.00292 0.00981
F6 -0.00078 0.00355 -0.00202
F7 0.00012 0.00015 0.00005
F8 -0.00026 0.00172 -0.00431
F9 -0.00283 0.00610 -0.01379
F10 -0.00049 0.00409 0.01154
F11 0.00012 0.00537 -0.00074
F12 0.00772 -0.05574 -0.01049
F13 -0.00094 0.01056 0.00088
F14 0.00024 -0.00204 -0.00090
F15 0.00213 -0.00280 0.00168
F16 -0.00016 0.00717 -0.00014
F17 -0.00041 0.00135 -0.00166
F18 0.00041 0.00356 -0.00064
F19 -0.00108 0.00077 0.00026
F20 0.00017 0.00029 0.00082
F21 0.00004 0.00043 0.00017
F22 -0.00015 -0.00021 0.00003
F23 0.00044 -0.00036 -0.00028
F24 -0.00036 0.00017 0.00057
F25 0.00025 0.00069 -0.00021
F26 -0.00058 -0.00019 0.00026
F27 -0.00022 -0.00079 -0.00039
F28 0.00022 -0.00071 -0.00038
F29 0.00021 0.00048 0.00043
F30 -0.00033 -0.00041 0.00011
F31 -0.00007 0.00008 -0.00148
F32 -0.00012 -0.00077 -0.00132
F33 -0.00123 0.00004 -0.00009
F34 -0.00004 -0.00014 0.00042
F35 -0.00012 0.00046 -0.00018
F36 -0.00007 -0.00010 -0.00007
K1 -0.00022 0.00131 -0.00348
K2 0.00070 0.00052 0.00388
Ca1 -0.00463 0.03036 0.00621
Ca2 0.00065 -0.00244 -0.00212
Ca3 0.00045 -0.01183 0.00316
Ca4 0.00017 -0.00696 -0.00171
Ca5 0.00018 -0.00204 0.00148
Ca6 0.00023 -0.00808 0.00279
Ca7 0.00000 0.00079 0.00017
Ca8 -0.00007 0.00081 -0.00002
Ca9 -0.00001 -0.00109 0.00056
Ca10 -0.00022 -0.00028 -0.00083
Ca11 0.00075 -0.00171 0.00084
Ca12 0.00012 -0.00161 -0.00140
Rb1 0.00000 0.00952 -0.00152
Rb2 -0.00004 -0.00142 -0.00293
Rb3 0.00028 0.00098 -0.00062
Rb4 0.00041 0.00006 0.00037
Rb5 0.00004 0.00114 0.00029
Rb6 0.00091 0.00026 0.00131
Au1 0.00021 0.00004 -0.00011
Au2 -0.00046 -0.00143 0.00122
Au3 0.00015 0.00010 0.00006
Au4 -0.00024 -0.00053 0.00071

F12 moved by -0.00039 -0.01499 0.00001; energy -126472.967449
F1 0.00010 -0.00129 -0.00075
F2 -0.00002 0.00021 0.00174
F3 -0.00016 -0.00384 -0.00097
F4 -0.00007 -0.00374 -0.00255
F5 0.00156 -0.00299 -0.01043
F6 -0.00078 -0.00346 0.00233
F7 0.00014 -0.00208 -0.00199
F8 -0.00088 -0.00141 0.00448
F9 0.00222 -0.00631 0.01439
F10 -0.00117 -0.00363 -0.01174
F11 0.00013 -0.00476 -0.00056
F12 -0.00543 0.05429 0.01065
F13 0.00031 -0.01165 -0.00047
F14 0.00028 0.00161 -0.00102
F15 0.00196 0.00297 0.00360
F16 0.00029 -0.00528 0.00046
F17 -0.00039 -0.00129 0.00002
F18 0.00043 -0.00335 0.00099
F19 -0.00120 -0.00100 0.00184
F20 0.00022 -0.00010 -0.00124
F21 0.00002 0.00007 0.00020
F22 -0.00015 -0.00038 0.00005
F23 0.00044 -0.00016 -0.00021
F24 -0.00036 0.00004 0.00030
F25 0.00025 0.00012 0.00006
F26 -0.00058 -0.00016 0.00002
F27 -0.00021 -0.00065 -0.00044
F28 0.00024 -0.00032 -0.00046
F29 0.00021 0.00031 0.00032
F30 -0.00033 -0.00029 0.00005
F31 -0.00005 0.00013 -0.00138
F32 -0.00006 -0.00049 -0.00139
F33 -0.00122 0.00018 0.00005
F34 -0.00004 -0.00021 0.00031
F35 -0.00014 -0.00014 -0.00086
F36 -0.00006 -0.00037 -0.00026
K1 -0.00023 0.00045 0.00261
K2 0.00072 0.00070 -0.00333
Ca1 0.00214 -0.02785 -0.00934
Ca2 -0.00051 0.00312 0.00240
Ca3 0.00046 0.01252 -0.00173
Ca4 0.00013 0.00709 0.00134
Ca5 0.00018 0.00123 0.00023
Ca6 0.00033 0.00679 -0.00059
Ca7 0.00001 0.00036 0.00015
Ca8 -0.00007 0.00075 0.00011
Ca9 -0.00002 -0.00098 0.00070
Ca10 -0.00022 0.00017 -0.00075
Ca11 0.00065 0.00159 0.00279
Ca12 0.00013 -0.00109 -0.00099
Rb1 -0.00042 -0.00938 0.00142
Rb2 0.00003 0.00275 0.00164
Rb3 0.00028 0.00100 0.00022
Rb4 0.00041 -0.00023 0.00053
Rb5 0.00003 0.00067 0.00105
Rb6 0.00090 0.00032 0.00073
Au1 -0.00024 -0.00078 -0.00083
Au2 0.00033 0.00153 -0.00365
Au3 0.00005 -0.00059 -0.00110
Au4 -0.00044 -0.00077 0.00123

F12 moved by 0.00004 0.00004 0.01500; energy -126472.967252
F1 0.00014 0.00057 0.00142
F2 -0.00004 -0.00034 0.00106
F3 -0.00016 0.00082 -0.00299
F4 -0.00013 0.00185 -0.00108
F5 -0.00089 0.01111 -0.00225
F6 -0.00078 -0.00151 -0.00187
F7 0.00013 -0.00083 -0.00112
F8 -0.00074 -0.00489 -0.00062
F9 0.00206 -0.01573 -0.00357
F10 -0.00142 0.01523 0.01139
F11 0.00014 0.00056 -0.00366
F12 0.01226 -0.01042 -0.08072
F13 -0.00033 0.00202 -0.00891
F14 -0.00030 0.00012 0.00393
F15 0.00248 -0.00070 0.00779
F16 0.00004 0.00165 -0.00414
F17 -0.00039 0.00016 -0.00147
F18 0.00045 -0.00036 -0.00229
F19 -0.00122 -0.00092 0.00252
F20 0.00017 0.00086 0.00108
F21 -0.00003 -0.00007 0.00167
F22 -0.00013 -0.00062 0.00175
F23 0.00052 -0.00012 0.00232
F24 -0.00036 0.00014 0.00210
F25 0.00025 0.00032 0.00109
F26 -0.00058 0.00014 0.00210
F27 -0.00021 -0.00040 0.00134
F28 0.00026 -0.00058 0.00151
F29 0.00022 0.00040 0.00218
F30 -0.00028 -0.00039 0.00211
F31 0.00001 -0.00014 0.00058
F32 0.00014 0.00028 0.00110
F33 -0.00169 -0.00063 0.00280
F34 -0.00003 -0.00030 0.00208
F35 -0.00012 0.00017 0.00104
F36 -0.00008 -0.00018 0.00126
K1 -0.00021 -0.00151 -0.00206
K2 0.00079 0.00331 -0.00075
Ca1 -0.01286 0.00681 0.04616
Ca2 -0.00012 -0.00371 0.02198
Ca3 0.00047 0.00084 0.01041
Ca4 0.00014 -0.00124 0.00374
Ca5 0.00018 -0.00052 0.00010
Ca6 0.00025 -0.00053 0.00600
Ca7 0.00009 0.00046 -0.00401
Ca8 -0.00006 0.00098 -0.00373
Ca9 -0.00003 -0.00093 -0.00278
Ca10 -0.00023 0.00018 -0.00377
Ca11 0.00068 0.00008 0.00034
Ca12 0.00009 -0.00122 -0.00450
Rb1 -0.00010 0.00038 0.01106
Rb2 -0.00004 -0.00261 -0.00138
Rb3 0.00029 0.00051 -0.00193
Rb4 0.00040 -0.00033 -0.00171
Rb5 0.00007 0.00057 -0.00117
Rb6 0.00092 0.00076 -0.00085
Au1 -0.00058 -0.00203 -0.00451
Au2 0.00020 0.00156 -0.00277
Au3 -0.00004 -0.00037 -0.00250
Au4 0.00046 0.00117 -0.00293

F12 moved by -0.00004 -0.00004 -0.01500; energy -126472.967247
F1 0.00010 -0.00119 -0.00104
F2 -0.00006 0.00073 -0.00011
F3 -0.00017 -0.00131 0.00227
F4 -0.00004 -0.00215 0.00162
F5 0.00158 -0.01107 0.00140
F6 -0.00079 0.00158 0.00223
F7 0.00013 -0.00111 -0.00085
F8 -0.00040 0.00513 0.00073
F9 -0.00265 0.01554 0.00459
F10 -0.00022 -0.01513 -0.01170
F11 0.00011 0.00004 0.00236
F12 -0.01060 0.01168 0.08162
F13 -0.00032 -0.00287 0.00938
F14 0.00081 -0.00051 -0.00581
F15 0.00161 0.00091 -0.00255
F16 0.00010 0.00016 0.00447
F17 -0.00041 -0.00012 -0.00013
F18 0.00039 0.00053 0.00260
F19 -0.00106 0.00068 -0.00042
F20 0.00022 -0.00067 -0.00151
F21 0.00009 0.00058 -0.00130
F22 -0.00017 0.00004 -0.00167
F23 0.00036 -0.00040 -0.00281
F24 -0.00036 0.00007 -0.00123
F25 0.00025 0.00048 -0.00123
F26 -0.00057 -0.00049 -0.00182
F27 -0.00022 -0.00104 -0.00217
F28 0.00020 -0.00044 -0.00234
F29 0.00020 0.00039 -0.00143
F30 -0.00037 -0.00032 -0.00195
F31 -0.00013 0.00035 -0.00344
F32 -0.00032 -0.00155 -0.00383
F33 -0.00077 0.00084 -0.00283
F34 -0.00004 -0.00005 -0.00135
F35 -0.00013 0.00016 -0.00208
F36 -0.00005 -0.00030 -0.00159
K1 -0.00024 0.00323 0.00122
K2 0.00063 -0.00212 0.00125
Ca1 0.01102 -0.00523 -0.05079
Ca2 0.00020 0.00297 -0.02173
Ca3 0.00043 -0.00021 -0.00894
Ca4 0.00016 0.00144 -0.00403
Ca5 0.00018 -0.00028 0.00157
Ca6 0.00031 -0.00070 -0.00387
Ca7 -0.00007 0.00070 0.00432
Ca8 -0.00008 0.00058 0.00382
Ca9 0.00001 -0.00114 0.00404
Ca10 -0.00021 -0.00029 0.00219
Ca11 0.00072 -0.00019 0.00333
Ca12 0.00016 -0.00147 0.00211
Rb1 -0.00031 -0.00050 -0.01046
Rb2 0.00003 0.00398 0.00009
Rb3 0.00026 0.00147 0.00154
Rb4 0.00043 0.00015 0.00261
Rb5 0.00000 0.00124 0.00251
Rb6 0.00089 -0.00018 0.00289
Au1 0.00055 0.00130 0.00359
Au2 -0.00033 -0.00145 0.00033
Au3 0.00023 -0.00013 0.00146
Au4 -0.00113 -0.00246 0.00485

F13 moved by 0.01500 -0.00002 0.00001; energy -126472.967277
F1 0.00008 -0.00030 0.00019
F2 -0.00005 0.00020 0.00047
F3 0.00071 -0.00023 -0.00045
F4 -0.00009 -0.00018 0.00028
F5 0.00039 -0.00003 -0.00043
F6 -0.00078 0.00002 0.00017
F7 0.00013 -0.00097 -0.00096
F8 0.00272 0.00034 -0.00041
F9 -0.00009 -0.00027 0.00042
F10 0.00779 0.00038 -0.00062
F11 0.00442 0.00025 -0.00077
F12 0.00481 -0.00054 0.00000
F13 -0.07716 0.00291 0.00015
F14 0.00019 -0.00020 -0.00091
F15 0.00201 0.00020 0.00253
F16 0.00005 0.00088 0.00015
F17 -0.00040 0.00003 -0.00082
F18 0.00009 0.00005 0.00027
F19 -0.00124 -0.00009 0.00103
F20 0.00020 0.00009 -0.00021
F21 0.00003 0.00025 0.00018
F22 -0.00015 -0.00029 0.00004
F23 0.00044 -0.00026 -0.00025
F24 -0.00036 0.00011 0.00043
F25 0.00025 0.00040 -0.00007
F26 -0.00058 -0.00018 0.00014
F27 -0.00021 -0.00072 -0.00041
F28 0.00023 -0.00051 -0.00042
F29 0.00021 0.00040 0.00038
F30 -0.00033 -0.00035 0.00008
F31 -0.00006 0.00011 -0.00143
F32 -0.00009 -0.00064 -0.00137
F33 -0.00123 0.00011 -0.00002
F34 -0.00004 -0.00018 0.00036
F35 -0.00013 0.00016 -0.00052
F36 -0.00006 -0.00024 -0.00017
K1 -0.00022 0.00087 -0.00043
K2 0.00071 0.00061 0.00024
Ca1 0.00268 0.00134 -0.00157
Ca2 0.00009 -0.00032 0.00013
Ca3 0.05053 -0.00279 0.00203
Ca4 0.00015 0.00017 -0.00019
Ca5 0.00018 -0.00041 0.00085
Ca6 0.00036 -0.00058 0.00113
Ca7 0.00001 0.00058 0.00016
Ca8 -0.00007 0.00078 0.00005
Ca9 -0.00001 -0.00104 0.00063
Ca10 -0.00022 -0.00006 -0.00079
Ca11 0.00070 -0.00007 0.00181
Ca12 0.00013 -0.00135 -0.00119
Rb1 0.00086 0.00000 -0.00002
Rb2 0.00079 0.00066 -0.00067
Rb3 0.00028 0.00099 -0.00020
Rb4 0.00041 -0.00009 0.00045
Rb5 0.00003 0.00091 0.00067
Rb6 0.00090 0.00029 0.00102
Au1 -0.00001 -0.00036 -0.00045
Au2 0.00039 -0.00006 -0.00117
Au3 0.00010 -0.00025 -0.00052
Au4 -0.00034 -0.00064 0.00095

F13 moved by -0.01500 0.00002 -0.00001; energy -126472.967287
F1 0.00016 -0.00030 0.00018
F2 -0.00005 0.00019 0.00046
F3 -0.00104 -0.00027 -0.00038
F4 -0.00008 -0.00016 0.00029
F5 0.00031 -0.00006 -0.00034
F6 -0.00079 0.00004 0.00016
F7 0.00013 -0.00098 -0.00098
F8 -0.00386 -0.00002 0.00072
F9 -0.00047 -0.00004 0.00043
F10 -0.00944 0.00013 0.00029
F11 -0.00417 0.00034 -0.00060
F12 -0.00264 0.00092 0.00005
F13 0.07646 -0.00057 -0.00076
F14 0.00033 -0.00021 -0.00101
F15 0.00208 -0.00001 0.00275
F16 0.00009 0.00092 0.00017
F17 -0.00041 0.00002 -0.00082
F18 0.00075 0.00006 0.00019
F19 -0.00104 -0.00015 0.00109
F20 0.00020 0.00008 -0.00021
F21 0.00003 0.00025 0.00019
F22 -0.00015 -0.00030 0.00004
F23 0.00044 -0.00026 -0.00024
F24 -0.00036 0.00010 0.00044
F25 0.00025 0.00040 -0.00007
F26 -0.00058 -0.00017 0.00015
F27 -0.00021 -0.00072 -0.00041
F28 0.00023 -0.00051 -0.00041
F29 0.00021 0.00040 0.00038
F30 -0.00033 -0.00035 0.00008
F31 -0.00006 0.00011 -0.00142
F32 -0.00009 -0.00063 -0.00135
F33 -0.00123 0.00011 -0.00002
F34 -0.00004 -0.00018 0.00037
F35 -0.00013 0.00016 -0.00051
F36 -0.00006 -0.00024 -0.00016
K1 -0.00022 0.00089 -0.00042
K2 0.00071 0.00061 0.00028
Ca1 -0.00508 0.00108 -0.00157
Ca2 -0.00002 -0.00047 0.00005
Ca3 -0.04958 -0.00003 0.00062
Ca4 0.00015 0.00010 -0.00016
Ca5 0.00018 -0.00040 0.00085
Ca6 0.00020 -0.00061 0.00109
Ca7 0.00001 0.00057 0.00015
Ca8 -0.00007 0.00078 0.00004
Ca9 -0.00001 -0.00104 0.00062
Ca10 -0.00022 -0.00005 -0.00080
Ca11 0.00070 -0.00004 0.00182
Ca12 0.00013 -0.00134 -0.00121
Rb1 -0.00127 0.00011 -0.00007
Rb2 -0.00079 0.00065 -0.00065
Rb3 0.00028 0.00098 -0.00020
Rb4 0.00041 -0.00009 0.00045
Rb5 0.00003 0.00091 0.00067
Rb6 0.00091 0.00028 0.00101
Au1 -0.00002 -0.00038 -0.00049
Au2 -0.00051 0.00016 -0.00129
Au3 0.00010 -0.00025 -0.00052
Au4 -0.00034 -0.00066 0.00100

F13 moved by 0.00039 0.01499 -0.00001; energy -126472.967139
F1 0.00012 -0.00084 0.00110
F2 -0.00002 0.00134 0.00080
F3 -0.00015 0.00304 0.00684
F4 -0.00010 0.00369 0.00014
F5 0.00033 0.00356 0.00132
F6 -0.00070 0.00456 0.00120
F7 0.00013 -0.00023 -0.00288
F8 -0.00041 -0.00640 -0.00309
F9 0.00000 0.00831 0.00085
F10 -0.00022 -0.00629 -0.00941
F11 0.00024 0.02510 -0.00206
F12 0.00064 0.01133 0.00249
F13 -0.00063 -0.09542 0.02867
F14 -0.00004 -0.00014 0.00160
F15 0.00116 0.00099 -0.00146
F16 0.00000 0.00739 0.00042
F17 -0.00043 0.00088 0.00178
F18 0.00052 0.00306 -0.00685
F19 -0.00113 -0.00002 0.00029
F20 0.00019 0.00095 -0.00030
F21 0.00003 0.00026 -0.00015
F22 -0.00016 0.00004 -0.00024
F23 0.00042 -0.00021 -0.00085
F24 -0.00036 0.00027 0.00012
F25 0.00025 0.00059 0.00056
F26 -0.00058 -0.00040 -0.00009
F27 -0.00021 -0.00067 -0.00069
F28 0.00023 -0.00041 -0.00059
F29 0.00021 0.00034 0.00012
F30 -0.00033 -0.00045 -0.00023
F31 -0.00010 -0.00004 -0.00172
F32 -0.00020 -0.00136 -0.00252
F33 -0.00125 -0.00021 0.00009
F34 -0.00004 -0.00002 0.00009
F35 -0.00013 0.00032 -0.00126
F36 -0.00006 -0.00029 -0.00019
K1 -0.00021 -0.00094 -0.00117
K2 0.00056 -0.00222 0.00106
Ca1 -0.00071 0.01448 -0.00375
Ca2 0.00006 -0.01186 -0.00222
Ca3 0.00034 0.04848 -0.00869
Ca4 0.00014 -0.00871 0.00544
Ca5 0.00020 -0.00149 -0.00133
Ca6 0.00028 -0.01086 -0.00592
Ca7 0.00001 0.00067 0.00058
Ca8 -0.00007 0.00046 0.00070
Ca9 -0.00001 -0.00079 0.00109
Ca10 -0.00022 -0.00031 -0.00074
Ca11 0.00071 -0.00094 0.00353
Ca12 0.00013 -0.00149 -0.00043
Rb1 -0.00009 0.00329 -0.00447
Rb2 0.00003 0.00561 -0.00303
Rb3 0.00027 0.00165 -0.00038
Rb4 0.00042 0.00002 0.00098
Rb5 0.00002 0.00064 0.00087
Rb6 0.00094 0.00067 0.00162
Au1 0.00029 0.00065 0.00218
Au2 -0.00021 0.00071 0.00076
Au3 0.00010 -0.00053 -0.00035
Au4 -0.00007 0.00006 -0.00028

F13 moved by -0.00039 -0.01499 0.00001; energy -126472.967153
F1 0.00012 0.00024 -0.00072
F2 -0.00007 -0.00094 0.00013
F3 -0.00018 -0.00347 -0.00758
F4 -0.00006 -0.00398 0.00044
F5 0.00037 -0.00362 -0.00205
F6 -0.00086 -0.00446 -0.00087
F7 0.00013 -0.00170 0.00094
F8 -0.00073 0.00670 0.00307
F9 -0.00055 -0.00847 0.00004
F10 -0.00141 0.00645 0.00936
F11 0.00000 -0.02504 0.00087
F12 0.00150 -0.01088 -0.00236
F13 0.00010 0.09462 -0.02800
F14 0.00056 -0.00028 -0.00348
F15 0.00291 -0.00080 0.00665
F16 0.00014 -0.00555 -0.00008
F17 -0.00037 -0.00082 -0.00341
F18 0.00032 -0.00283 0.00719
F19 -0.00115 -0.00020 0.00179
F20 0.00020 -0.00077 -0.00012
F21 0.00003 0.00024 0.00052
F22 -0.00015 -0.00062 0.00031
F23 0.00046 -0.00031 0.00035
F24 -0.00036 -0.00006 0.00074
F25 0.00025 0.00022 -0.00071
F26 -0.00058 0.00005 0.00036
F27 -0.00021 -0.00077 -0.00014
F28 0.00023 -0.00061 -0.00024
F29 0.00021 0.00046 0.00062
F30 -0.00032 -0.00025 0.00039
F31 -0.00002 0.00026 -0.00114
F32 0.00002 0.00008 -0.00021
F33 -0.00120 0.00042 -0.00014
F34 -0.00004 -0.00033 0.00063
F35 -0.00013 0.00001 0.00022
F36 -0.00007 -0.00019 -0.00015
K1 -0.00023 0.00268 0.00029
K2 0.00086 0.00341 -0.00051
Ca1 -0.00167 -0.01038 -0.00044
Ca2 0.00001 0.01095 0.00233
Ca3 0.00046 -0.04937 0.01088
Ca4 0.00016 0.00887 -0.00583
Ca5 0.00016 0.00066 0.00303
Ca6 0.00028 0.00958 0.00811
Ca7 0.00000 0.00049 -0.00025
Ca8 -0.00006 0.00110 -0.00059
Ca9 -0.00002 -0.00128 0.00018
Ca10 -0.00022 0.00019 -0.00083
Ca11 0.00069 0.00080 0.00012
Ca12 0.00012 -0.00121 -0.00195
Rb1 -0.00031 -0.00300 0.00444
Rb2 -0.00003 -0.00428 0.00168
Rb3 0.00029 0.00033 -0.00002
Rb4 0.00041 -0.00020 -0.00007
Rb5 0.00004 0.00117 0.00047
Rb6 0.00087 -0.00009 0.00043
Au1 -0.00032 -0.00136 -0.00307
Au2 0.00007 -0.00065 -0.00314
Au3 0.00010 0.00004 -0.00068
Au4 -0.00061 -0.00135 0.00221

F13 moved by 0.00004 0.00004 0.01500; energy -126472.967518
F1 0.00016 0.00120 0.00251
F2 -0.00005 0.00017 0.00064
F3 -0.00015 0.00368 -0.00475
F4 -0.00009 -0.00104 -0.00092
F5 0.00044 0.00171 -0.00358
F6 -0.00080 -0.00007 -0.00142
F7 0.00014 -0.00177 -0.00084
F8 -0.00157 -0.00174 0.01176
F9 -0.00055 -0.00449 -0.00294
F10 -0.00108 -0.00859 0.00995
F11 0.00023 -0.00553 -0.00752
F12 0.00138 0.00079 -0.00910
F13 0.00000 0.02702 -0.04566
F14 0.00013 0.00051 0.00026
F15 0.00216 -0.00147 0.00408
F16 0.00009 -0.00001 -0.00283
F17 -0.00039 0.00108 -0.00149
F18 0.00043 -0.00266 -0.00073
F19 -0.00123 -0.00158 0.00341
F20 0.00019 0.00002 0.00039
F21 -0.00003 -0.00010 0.00163
F22 -0.00014 -0.00042 0.00148
F23 0.00051 -0.00015 0.00180
F24 -0.00036 0.00002 0.00185
F25 0.00025 0.00060 0.00117
F26 -0.00059 0.00003 0.00198
F27 -0.00021 -0.00046 0.00102
F28 0.00026 -0.00055 0.00112
F29 0.00022 0.00042 0.00205
F30 -0.00029 -0.00038 0.00179
F31 0.00003 0.00000 0.00042
F32 0.00003 -0.00028 0.00034
F33 -0.00154 -0.00013 0.00203
F34 -0.00003 -0.00028 0.00187
F35 -0.00013 -0.00013 0.00099
F36 -0.00008 -0.00012 0.00124
K1 -0.00022 0.00017 -0.00011
K2 0.00076 0.00169 0.00077
Ca1 -0.00153 0.00342 0.01841
Ca2 0.00001 0.00067 0.00612
Ca3 0.00101 -0.00756 0.02650
Ca4 0.00013 0.00371 0.00229
Ca5 0.00019 -0.00199 -0.00013
Ca6 0.00024 -0.00224 0.00731
Ca7 0.00007 0.00039 -0.00325
Ca8 -0.00006 0.00093 -0.00309
Ca9 -0.00003 -0.00095 -0.00251
Ca10 -0.00022 -0.00006 -0.00359
Ca11 0.00064 0.00159 0.00026
Ca12 0.00010 -0.00108 -0.00424
Rb1 -0.00021 -0.00447 0.00334
Rb2 -0.00008 -0.00323 -0.00506
Rb3 0.00028 0.00087 -0.00226
Rb4 0.00040 -0.00019 -0.00132
Rb5 0.00006 0.00072 -0.00068
Rb6 0.00088 0.00034 -0.00111
Au1 -0.00013 -0.00096 -0.00240
Au2 0.00054 0.00314 -0.00660
Au3 0.00000 -0.00033 -0.00200
Au4 -0.00006 0.00002 -0.00064

F13 moved by -0.00004 -0.00004 -0.01500; energy -126472.967508
F1 0.00007 -0.00182 -0.00215
F2 -0.00004 0.00023 0.00031
F3 -0.00018 -0.00417 0.00408
F4 -0.00008 0.00075 0.00148
F5 0.00027 -0.00176 0.00281
F6 -0.00077 0.00016 0.00178
F7 0.00013 -0.00017 -0.00114
F8 0.00041 0.00198 -0.01142
F9 -0.00001 0.00428 0.00383
F10 -0.00055 0.00914 -0.01021
F11 0.00001 0.00630 0.00621
F12 0.00078 -0.00059 0.00918
F13 -0.00065 -0.02902 0.04659
F14 0.00039 -0.00092 -0.00216
F15 0.00192 0.00168 0.00118
F16 0.00004 0.00187 0.00317
F17 -0.00041 -0.00104 -0.00011
F18 0.00041 0.00285 0.00099
F19 -0.00105 0.00134 -0.00130
F20 0.00020 0.00017 -0.00082
F21 0.00009 0.00061 -0.00127
F22 -0.00017 -0.00017 -0.00141
F23 0.00037 -0.00036 -0.00230
F24 -0.00036 0.00020 -0.00098
F25 0.00025 0.00020 -0.00131
F26 -0.00057 -0.00038 -0.00170
F27 -0.00022 -0.00098 -0.00185
F28 0.00020 -0.00047 -0.00196
F29 0.00020 0.00038 -0.00131
F30 -0.00037 -0.00032 -0.00163
F31 -0.00015 0.00022 -0.00328
F32 -0.00022 -0.00099 -0.00307
F33 -0.00091 0.00035 -0.00207
F34 -0.00004 -0.00007 -0.00115
F35 -0.00012 0.00045 -0.00204
F36 -0.00005 -0.00036 -0.00158
K1 -0.00022 0.00156 -0.00074
K2 0.00066 -0.00049 -0.00026
Ca1 -0.00086 -0.00051 -0.02188
Ca2 0.00006 -0.00153 -0.00596
Ca3 -0.00010 0.00831 -0.02533
Ca4 0.00017 -0.00357 -0.00256
Ca5 0.00017 0.00120 0.00180
Ca6 0.00032 0.00097 -0.00523
Ca7 -0.00005 0.00076 0.00358
Ca8 -0.00008 0.00062 0.00320
Ca9 0.00000 -0.00112 0.00378
Ca10 -0.00021 -0.00005 0.00202
Ca11 0.00076 -0.00170 0.00341
Ca12 0.00015 -0.00162 0.00186
Rb1 -0.00019 0.00472 -0.00325
Rb2 0.00008 0.00461 0.00368
Rb3 0.00027 0.00111 0.00187
Rb4 0.00043 0.00002 0.00222
Rb5 0.00000 0.00108 0.00203
Rb6 0.00093 0.00023 0.00315
Au1 0.00010 0.00023 0.00148
Au2 -0.00068 -0.00301 0.00415
Au3 0.00020 -0.00017 0.00096
Au4 -0.00061 -0.00132 0.00258

F14 moved by 0.01500 -0.00002 0.00001; energy -126472.967556
F1 0.00012 -0.00031 0.00000
F2 -0.00005 0.00016 0.00028
F3 -0.00017 -0.00023 -0.00045
F4 0.00009 0.00037 0.00030
F5 0.00078 0.00038 -0.00083
F6 -0.00078 0.00011 0.00001
F7 0.00008 -0.00069 -0.00065
F8 -0.00052 -0.00060 0.00100
F9 -0.00027 -0.00007 0.00011
F10 -0.00081 0.00006 -0.00031
F11 0.00012 0.00030 -0.00060
F12 0.00138 0.00012 -0.00052
F13 -0.00039 -0.00078 0.00010
F14 -0.04075 -0.01555 0.04100
F15 0.00200 0.00004 0.00231
F16 0.00007 0.00119 0.00006
F17 -0.00040 0.00004 -0.00102
F18 0.00040 0.00039 0.00056
F19 -0.00117 0.00017 0.00121
F20 0.00006 0.00052 0.00064
F21 0.00005 0.00047 0.00012
F22 -0.00016 -0.00027 -0.00013
F23 0.00043 -0.00031 -0.00053
F24 -0.00036 0.00007 0.00043
F25 0.00025 0.00042 -0.00028
F26 -0.00058 -0.00017 -0.00013
F27 -0.00022 -0.00089 -0.00063
F28 0.00016 -0.00090 -0.00065
F29 0.00021 0.00050 0.00023
F30 -0.00033 -0.00036 -0.00026
F31 0.00004 0.00033 -0.00180
F32 -0.00011 -0.00070 -0.00159
F33 -0.01299 0.00174 -0.00239
F34 -0.00004 -0.00020 0.00025
F35 -0.00013 0.00029 -0.00024
F36 -0.00006 -0.00020 -0.00034
K1 0.00716 -0.00317 -0.00065
K2 0.00071 0.00057 0.00051
Ca1 -0.00118 0.00136 -0.00084
Ca2 0.00006 -0.00097 0.00078
Ca3 0.00044 0.00064 0.00057
Ca4 0.00016 -0.00055 -0.00044
Ca5 0.00018 -0.00040 0.00117
Ca6 0.00028 -0.00076 0.00133
Ca7 -0.00016 0.00093 0.00110
Ca8 -0.00007 0.00092 0.00037
Ca9 -0.00001 -0.00126 0.00111
Ca10 -0.00022 -0.00012 -0.00046
Ca11 0.00070 -0.00068 0.00127
Ca12 0.00012 -0.00152 -0.00120
Rb1 0.00922 -0.00029 -0.00185
Rb2 0.00000 0.00073 -0.00045
Rb3 0.00028 0.00098 0.00003
Rb4 0.00042 -0.00003 0.00072
Rb5 -0.00001 0.00132 0.00028
Rb6 0.00080 -0.00030 0.00092
Au1 0.00002 -0.00023 -0.00016
Au2 0.00000 0.00058 -0.00200
Au3 0.00012 -0.00018 -0.00024
Au4 0.03513 0.01691 -0.03715

F14 moved by -0.01500 0.00002 -0.00001; energy -126472.967551
F1 0.00012 -0.00030 0.00036
F2 -0.00004 0.00023 0.00065
F3 -0.00017 -0.00024 -0.00029
F4 -0.00026 -0.00065 0.00026
F5 -0.00006 -0.00042 0.00006
F6 -0.00078 -0.00003 0.00033
F7 0.00018 -0.00122 -0.00129
F8 -0.00063 0.00085 -0.00080
F9 -0.00029 -0.00016 0.00075
F10 -0.00083 0.00031 0.00019
F11 0.00012 0.00030 -0.00068
F12 0.00078 0.00017 0.00058
F13 -0.00026 -0.00019 0.00036
F14 0.04066 0.01479 -0.04207
F15 0.00208 0.00015 0.00292
F16 0.00007 0.00066 0.00027
F17 -0.00040 0.00001 -0.00061
F18 0.00043 -0.00019 -0.00020
F19 -0.00111 -0.00039 0.00089
F20 0.00033 -0.00035 -0.00104
F21 0.00001 0.00004 0.00024
F22 -0.00015 -0.00031 0.00020
F23 0.00045 -0.00021 0.00002
F24 -0.00037 0.00014 0.00044
F25 0.00025 0.00039 0.00013
F26 -0.00058 -0.00018 0.00040
F27 -0.00021 -0.00056 -0.00021
F28 0.00030 -0.00013 -0.00020
F29 0.00021 0.00029 0.00052
F30 -0.00032 -0.00034 0.00041
F31 -0.00016 -0.00011 -0.00108
F32 -0.00007 -0.00057 -0.00114
F33 0.01061 -0.00162 0.00261
F34 -0.00004 -0.00016 0.00046
F35 -0.00013 0.00004 -0.00080
F36 -0.00007 -0.00027 0.00000
K1 -0.00764 0.00548 -0.00029
K2 0.00071 0.00063 0.00003
Ca1 -0.00121 0.00098 -0.00225
Ca2 0.00001 0.00009 -0.00061
Ca3 0.00047 0.00005 0.00085
Ca4 0.00014 0.00069 0.00011
Ca5 0.00018 -0.00040 0.00053
Ca6 0.00028 -0.00049 0.00082
Ca7 0.00017 0.00022 -0.00074
Ca8 -0.00007 0.00064 -0.00026
Ca9 -0.00002 -0.00081 0.00017
Ca10 -0.00022 0.00001 -0.00110
Ca11 0.00070 0.00054 0.00235
Ca12 0.00013 -0.00118 -0.00118
Rb1 -0.00963 0.00012 0.00115
Rb2 -0.00001 0.00063 -0.00083
Rb3 0.00028 0.00100 -0.00041
Rb4 0.00041 -0.00014 0.00020
Rb5 0.00007 0.00051 0.00105
Rb6 0.00101 0.00086 0.00113
Au1 -0.00005 -0.00049 -0.00075
Au2 -0.00013 -0.00046 -0.00046
Au3 0.00008 -0.00031 -0.00078
Au4 -0.03524 -0.01804 0.03862

F14 moved by 0.00039 0.01499 -0.00001; energy -126472.967279
F1 0.00011 -0.00021 -0.00011
F2 -0.00006 0.00010 0.00002
F3 -0.00017 0.00027 -0.00039
F4 -0.00014 0.00370 -0.00252
F5 0.00018 -0.00142 -0.00501
F6 -0.00078 0.00034 -0.00056
F7 0.00014 0.00256 -0.00014
F8 -0.00067 0.00033 0.00237
F9 -0.00026 -0.00100 -0.00092
F10 -0.00081 -0.00006 -0.00016
F11 0.00013 0.00145 -0.00070
F12 0.00105 -0.00169 0.00035
F13 -0.00032 -0.00041 0.00095
F14 -0.01572 -0.07672 0.07649
F15 0.00197 -0.00018 0.00206
F16 0.00007 0.00202 -0.00122
F17 -0.00040 0.00016 -0.00136
F18 0.00029 0.00338 0.00143
F19 -0.00109 0.00258 0.00003
F20 0.00007 0.00436 0.00629
F21 0.00012 0.00133 -0.00001
F22 -0.00016 -0.00024 -0.00020
F23 0.00042 -0.00043 -0.00074
F24 -0.00035 0.00020 0.00100
F25 0.00025 0.00047 -0.00048
F26 -0.00058 -0.00013 -0.00047
F27 -0.00022 -0.00138 -0.00083
F28 0.00011 -0.00231 -0.00102
F29 0.00020 0.00084 0.00017
F30 -0.00034 -0.00040 -0.00075
F31 -0.00001 0.00074 -0.00254
F32 -0.00013 -0.00077 -0.00182
F33 -0.00082 -0.00973 -0.00440
F34 -0.00004 -0.00022 0.00039
F35 -0.00010 0.00148 0.00102
F36 -0.00006 -0.00008 -0.00050
K1 -0.00325 0.01055 -0.00177
K2 0.00071 0.00067 0.00095
Ca1 -0.00117 0.00262 -0.00142
Ca2 0.00005 -0.00005 0.00488
Ca3 0.00044 -0.00139 -0.00078
Ca4 0.00016 -0.00600 0.00121
Ca5 0.00018 -0.00054 0.00156
Ca6 0.00026 -0.00185 0.00221
Ca7 -0.00024 0.00205 0.00291
Ca8 -0.00007 0.00137 0.00030
Ca9 0.00000 -0.00179 0.00178
Ca10 -0.00022 -0.00032 -0.00025
Ca11 0.00088 -0.00684 -0.00064
Ca12 0.00011 -0.00251 -0.00196
Rb1 -0.00103 0.00946 0.00697
Rb2 0.00000 0.00060 -0.00048
Rb3 0.00028 0.00094 0.00024
Rb4 0.00042 0.00010 0.00103
Rb5 0.00008 0.00296 -0.00192
Rb6 0.00075 -0.00186 0.00161
Au1 0.00007 -0.00010 0.00011
Au2 0.00004 0.00032 -0.00175
Au3 0.00014 -0.00008 0.00005
Au4 0.01967 0.06265 -0.08055

F14 moved by -0.00039 -0.01499 0.00001; energy -126472.967288
F1 0.00012 -0.00040 0.00048
F2 -0.00003 0.00030 0.00092
F3 -0.00016 -0.00075 -0.00035
F4 -0.00003 -0.00396 0.00304
F5 0.00053 0.00133 0.00421
F6 -0.00078 -0.00025 0.00090
F7 0.00012 -0.00445 -0.00182
F8 -0.00048 -0.00004 -0.00220
F9 -0.00030 0.00076 0.00178
F10 -0.00083 0.00043 0.00006
F11 0.00012 -0.00084 -0.00059
F12 0.00111 0.00196 -0.00026
F13 -0.00033 -0.00054 -0.00047
F14 0.01706 0.07568 -0.08105
F15 0.00211 0.00037 0.00319
F16 0.00007 -0.00017 0.00154
F17 -0.00040 -0.00011 -0.00026
F18 0.00054 -0.00315 -0.00108
F19 -0.00118 -0.00277 0.00204
F20 0.00033 -0.00406 -0.00661
F21 -0.00006 -0.00081 0.00037
F22 -0.00015 -0.00035 0.00027
F23 0.00046 -0.00009 0.00025
F24 -0.00037 0.00001 -0.00013
F25 0.00025 0.00034 0.00033
F26 -0.00058 -0.00022 0.00075
F27 -0.00021 -0.00006 0.00000
F28 0.00035 0.00127 0.00017
F29 0.00021 -0.00004 0.00058
F30 -0.00031 -0.00030 0.00091
F31 -0.00011 -0.00053 -0.00033
F32 -0.00005 -0.00050 -0.00090
F33 -0.00171 0.01009 0.00471
F34 -0.00004 -0.00013 0.00034
F35 -0.00016 -0.00113 -0.00204
F36 -0.00007 -0.00039 0.00017
K1 0.00265 -0.00807 0.00087
K2 0.00071 0.00053 -0.00042
Ca1 -0.00122 -0.00027 -0.00172
Ca2 0.00002 -0.00078 -0.00468
Ca3 0.00046 0.00203 0.00220
Ca4 0.00014 0.00610 -0.00151
Ca5 0.00018 -0.00026 0.00013
Ca6 0.00029 0.00059 -0.00005
Ca7 0.00025 -0.00089 -0.00257
Ca8 -0.00007 0.00020 -0.00021
Ca9 -0.00003 -0.00029 -0.00051
Ca10 -0.00022 0.00021 -0.00132
Ca11 0.00052 0.00662 0.00427
Ca12 0.00014 -0.00020 -0.00043
Rb1 0.00061 -0.00928 -0.00729
Rb2 0.00000 0.00076 -0.00081
Rb3 0.00028 0.00104 -0.00063
Rb4 0.00041 -0.00027 -0.00012
Rb5 -0.00001 -0.00113 0.00322
Rb6 0.00106 0.00242 0.00045
Au1 -0.00010 -0.00063 -0.00103
Au2 -0.00017 -0.00024 -0.00069
Au3 0.00005 -0.00042 -0.00108
Au4 -0.02091 -0.06435 0.08499

F14 moved by 0.00004 0.00004 0.01500; energy -126472.966274
F1 0.00013 -0.00025 0.00167
F2 0.00000 0.00050 0.00197
F3 -0.00017 -0.00021 0.00031
F4 -0.00009 -0.00368 -0.00072
F5 0.00057 -0.00450 0.00354
F6 -0.00077 -0.00054 0.00145
F7 0.00014 -0.00264 -0.00431
F8 0.00015 0.00647 -0.00733
F9 -0.00029 -0.00063 0.00310
F10 -0.00088 0.00123 0.00209
F11 0.00012 0.00052 -0.00105
F12 0.00095 0.00021 0.00490
F13 -0.00027 0.00205 0.00144
F14 0.04369 0.08122 -0.21270
F15 0.00236 0.00052 0.00517
F16 0.00010 -0.00135 0.00078
F17 -0.00041 -0.00006 0.00085
F18 0.00060 -0.00155 -0.00271
F19 -0.00111 -0.00131 -0.00083
F20 0.00038 0.00214 -0.00484
F21 -0.00011 -0.00097 0.00082
F22 -0.00014 -0.00041 0.00150
F23 0.00052 0.00011 0.00209
F24 -0.00038 0.00063 0.00100
F25 0.00025 0.00029 0.00162
F26 -0.00058 -0.00016 0.00217
F27 -0.00021 0.00039 0.00146
F28 0.00043 0.00141 0.00226
F29 0.00022 -0.00018 0.00167
F30 -0.00027 -0.00053 0.00257
F31 -0.00029 -0.00139 0.00114
F32 0.00007 -0.00012 0.00050
F33 -0.00331 -0.00730 -0.00086
F34 -0.00003 0.00003 0.00147
F35 -0.00013 -0.00011 -0.00224
F36 -0.00007 -0.00043 0.00123
K1 -0.00003 0.00481 0.00781
K2 0.00073 0.00086 -0.00174
Ca1 -0.00121 -0.00035 -0.00753
Ca2 0.00003 0.00451 -0.00513
Ca3 0.00047 -0.00248 0.00174
Ca4 0.00014 0.00432 0.00285
Ca5 0.00019 -0.00040 -0.00178
Ca6 0.00030 0.00038 -0.00089
Ca7 0.00036 -0.00075 -0.00674
Ca8 -0.00006 -0.00017 -0.00303
Ca9 -0.00005 0.00032 -0.00284
Ca10 -0.00023 0.00027 -0.00358
Ca11 0.00066 0.00170 0.00650
Ca12 0.00012 -0.00070 -0.00182
Rb1 -0.00218 0.00070 0.01149
Rb2 -0.00002 0.00024 -0.00225
Rb3 0.00028 0.00102 -0.00200
Rb4 0.00040 -0.00043 -0.00164
Rb5 -0.00001 -0.00224 0.00139
Rb6 0.00124 0.00445 0.00146
Au1 -0.00033 -0.00142 -0.00289
Au2 -0.00110 -0.00297 0.00584
Au3 -0.00007 -0.00078 -0.00280
Au4 -0.04069 -0.08037 0.19637

F14 moved by -0.00004 -0.00004 -0.01500; energy -126472.966363
F1 0.00010 -0.00036 -0.00130
F2 -0.00009 -0.00010 -0.00103
F3 -0.00017 -0.00027 -0.00104
F4 -0.00008 0.00337 0.00135
F5 0.00013 0.00450 -0.00430
F6 -0.00079 0.00062 -0.00109
F7 0.00013 0.00067 0.00236
F8 -0.00129 -0.00623 0.00750
F9 -0.00027 0.00041 -0.00223
F10 -0.00076 -0.00086 -0.00220
F11 0.00013 0.00007 -0.00023
F12 0.00122 0.00009 -0.00484
F13 -0.00038 -0.00303 -0.00097
F14 -0.03970 -0.07365 0.19859
F15 0.00173 -0.00032 0.00008
F16 0.00004 0.00320 -0.00043
F17 -0.00040 0.00011 -0.00247
F18 0.00023 0.00172 0.00307
F19 -0.00117 0.00105 0.00292
F20 0.00001 -0.00203 0.00436
F21 0.00017 0.00146 -0.00045
F22 -0.00017 -0.00018 -0.00143
F23 0.00036 -0.00063 -0.00259
F24 -0.00035 -0.00042 -0.00015
F25 0.00025 0.00051 -0.00177
F26 -0.00057 -0.00019 -0.00189
F27 -0.00022 -0.00182 -0.00229
F28 0.00003 -0.00239 -0.00310
F29 0.00019 0.00096 -0.00093
F30 -0.00039 -0.00017 -0.00241
F31 0.00016 0.00159 -0.00398
F32 -0.00025 -0.00115 -0.00322
F33 0.00064 0.00711 0.00115
F34 -0.00004 -0.00038 -0.00075
F35 -0.00013 0.00041 0.00117
F36 -0.00005 -0.00005 -0.00156
K1 -0.00040 -0.00308 -0.00876
K2 0.00069 0.00034 0.00226
Ca1 -0.00118 0.00268 0.00442
Ca2 0.00004 -0.00542 0.00527
Ca3 0.00044 0.00319 -0.00033
Ca4 0.00017 -0.00411 -0.00323
Ca5 0.00017 -0.00040 0.00346
Ca6 0.00026 -0.00163 0.00302
Ca7 -0.00034 0.00185 0.00702
Ca8 -0.00008 0.00172 0.00315
Ca9 0.00002 -0.00237 0.00409
Ca10 -0.00021 -0.00037 0.00201
Ca11 0.00074 -0.00173 -0.00281
Ca12 0.00013 -0.00197 -0.00054
Rb1 0.00187 -0.00099 -0.01222
Rb2 0.00002 0.00113 0.00096
Rb3 0.00027 0.00096 0.00160
Rb4 0.00043 0.00025 0.00255
Rb5 0.00007 0.00404 0.00003
Rb6 0.00057 -0.00383 0.00060
Au1 0.00030 0.00069 0.00197
Au2 0.00097 0.00313 -0.00829
Au3 0.00027 0.00029 0.00177
Au4 0.03664 0.07191 -0.18189

F15 moved by 0.01500 -0.00002 0.00001; energy -126472.967647
F1 0.00010 -0.00003 -0.00021
F2 -0.00001 -0.00037 -0.00069
F3 -0.00017 -0.00005 -0.00066
F4 -0.00008 -0.00002 0.00050
F5 0.00036 0.00002 0.00009
F6 -0.00048 0.00055 0.00021
F7 0.00013 -0.00094 -0.00073
F8 -0.00059 0.00001 0.00034
F9 0.00170 0.00211 0.00368
F10 -0.00116 0.00448 -0.00342
F11 0.00012 0.00028 -0.00070
F12 0.00106 0.00023 0.00048
F13 -0.00036 -0.00136 0.00036
F14 0.00022 -0.00028 -0.00063
F15 -0.03032 -0.02793 -0.02481
F16 0.00007 0.00130 0.00026
F17 -0.00045 0.00025 -0.00142
F18 0.00041 0.00015 0.00028
F19 -0.00115 -0.00018 0.00128
F20 0.00019 0.00010 0.00003
F21 0.00002 0.00022 0.00040
F22 -0.00013 -0.00049 0.00030
F23 0.00044 -0.00032 0.00023
F24 -0.00036 0.00009 0.00068
F25 0.00025 0.00038 -0.00034
F26 -0.00059 -0.00004 0.00041
F27 -0.00021 -0.00071 -0.00015
F28 0.00023 -0.00055 -0.00015
F29 0.00021 0.00043 0.00059
F30 -0.00032 -0.00033 0.00040
F31 -0.00005 0.00011 -0.00115
F32 -0.01186 -0.00031 -0.00032
F33 -0.00128 0.00005 0.00032
F34 -0.00004 -0.00024 0.00059
F35 -0.00013 0.00016 -0.00023
F36 -0.00007 -0.00018 -0.00007
K1 -0.00022 0.00084 -0.00073
K2 0.01371 0.00968 0.00116
Ca1 -0.00140 0.00183 -0.00108
Ca2 0.00005 -0.00101 -0.00044
Ca3 0.00045 0.00060 0.00084
Ca4 0.00015 -0.00012 -0.00047
Ca5 0.00015 -0.00044 0.00170
Ca6 0.00029 -0.00124 0.00153
Ca7 0.00002 0.00056 -0.00044
Ca8 -0.00007 0.00090 -0.00050
Ca9 -0.00002 -0.00113 0.00017
Ca10 -0.00022 0.00005 -0.00095
Ca11 0.00070 -0.00005 0.00140
Ca12 0.00012 -0.00132 -0.00168
Rb1 -0.00020 0.00021 -0.00051
Rb2 -0.00002 0.00089 0.00002
Rb3 0.00024 0.00061 -0.00016
Rb4 0.00036 -0.00006 0.00006
Rb5 0.00004 0.00091 0.00039
Rb6 0.00090 0.00030 0.00074
Au1 0.02965 0.01181 0.02399
Au2 -0.00003 0.00015 -0.00152
Au3 0.00002 -0.00017 0.00008
Au4 -0.00027 -0.00049 0.00061

F15 moved by -0.01500 0.00002 -0.00001; energy -126472.967589
F1 0.00013 -0.00057 0.00057
F2 -0.00009 0.00074 0.00156
F3 -0.00017 -0.00042 -0.00008
F4 -0.00008 -0.00027 0.00008
F5 0.00035 -0.00008 -0.00084
F6 -0.00108 -0.00044 0.00014
F7 0.00013 -0.00099 -0.00122
F8 -0.00055 0.00027 -0.00018
F9 -0.00227 -0.00229 -0.00271
F10 -0.00039 -0.00412 0.00328
F11 0.00012 0.00032 -0.00059
F12 0.00110 0.00005 -0.00040
F13 -0.00029 0.00039 0.00011
F14 0.00030 -0.00014 -0.00126
F15 0.03372 0.02688 0.02930
F16 0.00007 0.00055 0.00009
F17 -0.00036 -0.00018 -0.00023
F18 0.00042 0.00004 0.00006
F19 -0.00113 -0.00005 0.00083
F20 0.00020 0.00008 -0.00045
F21 0.00004 0.00028 -0.00002
F22 -0.00017 -0.00011 -0.00022
F23 0.00044 -0.00020 -0.00070
F24 -0.00036 0.00012 0.00019
F25 0.00025 0.00042 0.00018
F26 -0.00056 -0.00031 -0.00012
F27 -0.00021 -0.00073 -0.00067
F28 0.00023 -0.00048 -0.00068
F29 0.00021 0.00036 0.00016
F30 -0.00033 -0.00037 -0.00024
F31 -0.00007 0.00010 -0.00170
F32 0.01175 -0.00111 -0.00264
F33 -0.00117 0.00016 -0.00035
F34 -0.00004 -0.00012 0.00014
F35 -0.00013 0.00016 -0.00080
F36 -0.00006 -0.00029 -0.00026
K1 -0.00022 0.00091 -0.00014
K2 -0.01220 -0.00761 -0.00062
Ca1 -0.00089 0.00052 -0.00200
Ca2 0.00002 0.00014 0.00057
Ca3 0.00045 0.00008 0.00060
Ca4 0.00015 0.00029 0.00012
Ca5 0.00020 -0.00037 0.00003
Ca6 0.00027 -0.00004 0.00062
Ca7 0.00000 0.00059 0.00074
Ca8 -0.00007 0.00066 0.00059
Ca9 -0.00001 -0.00094 0.00108
Ca10 -0.00022 -0.00015 -0.00063
Ca11 0.00070 -0.00007 0.00224
Ca12 0.00013 -0.00137 -0.00072
Rb1 -0.00021 -0.00009 0.00036
Rb2 0.00001 0.00047 -0.00128
Rb3 0.00032 0.00135 -0.00023
Rb4 0.00047 -0.00012 0.00083
Rb5 0.00003 0.00090 0.00094
Rb6 0.00091 0.00028 0.00130
Au1 -0.02930 -0.01205 -0.02406
Au2 -0.00011 -0.00005 -0.00092
Au3 0.00018 -0.00033 -0.00107
Au4 -0.00041 -0.00080 0.00131

F15 moved by 0.00039 0.01499 -0.00001; energy -126472.967133
F1 0.00013 0.00227 -0.00002
F2 -0.00036 0.00052 -0.00750
F3 -0.00017 0.00255 -0.00076
F4 -0.00008 0.00019 0.00115
F5 0.00036 -0.00084 0.00116
F6 -0.00043 0.00440 0.00278
F7 0.00013 -0.00081 -0.00037
F8 -0.00057 0.00013 -0.00010
F9 0.00150 -0.00186 0.00804
F10 0.00400 0.01240 -0.00970
F11 0.00012 0.00174 -0.00026
F12 0.00105 -0.00274 -0.00076
F13 -0.00022 0.00040 -0.00135
F14 0.00020 -0.00048 -0.00052
F15 -0.02622 -0.09629 -0.07300
F16 0.00007 0.00192 0.00170
F17 -0.00047 0.00279 -0.00219
F18 0.00041 0.00078 0.00032
F19 -0.00115 -0.00008 0.00131
F20 0.00019 0.00008 0.00025
F21 0.00002 0.00031 0.00050
F22 -0.00016 -0.00034 -0.00001
F23 0.00045 -0.00113 -0.00020
F24 -0.00036 0.00009 0.00073
F25 0.00026 0.00126 -0.00134
F26 -0.00058 0.00026 0.00089
F27 -0.00022 -0.00100 -0.00007
F28 0.00024 -0.00068 0.00002
F29 0.00020 0.00069 0.00065
F30 -0.00031 -0.00037 0.00082
F31 -0.00004 0.00015 -0.00091
F32 0.00080 -0.01005 0.00609
F33 -0.00131 0.00002 0.00050
F34 -0.00003 -0.00024 0.00050
F35 -0.00012 0.00020 -0.00005
F36 -0.00007 0.00042 0.00000
K1 -0.00022 0.00100 -0.00113
K2 0.01033 0.01992 0.00154
Ca1 -0.00217 0.01391 0.00097
Ca2 0.00006 0.00019 -0.00482
Ca3 0.00047 -0.00208 0.00190
Ca4 0.00016 -0.00119 -0.00150
Ca5 0.00018 -0.00457 0.00379
Ca6 0.00028 -0.00652 -0.00029
Ca7 0.00002 0.00076 -0.00092
Ca8 -0.00007 0.00117 -0.00028
Ca9 -0.00001 -0.00155 -0.00032
Ca10 -0.00022 -0.00068 -0.00042
Ca11 0.00070 -0.00024 0.00103
Ca12 0.00012 -0.00148 -0.00183
Rb1 -0.00020 0.00077 -0.00006
Rb2 0.00002 -0.00242 -0.00044
Rb3 0.00032 -0.00089 -0.00062
Rb4 0.00041 0.00072 -0.00078
Rb5 0.00004 0.00099 0.00024
Rb6 0.00090 0.00026 0.00060
Au1 0.01154 0.06343 0.07235
Au2 -0.00005 -0.00002 -0.00139
Au3 0.00048 0.00216 0.00365
Au4 -0.00023 -0.00042 0.00043

F15 moved by -0.00039 -0.01499 0.00001; energy -126472.967131
F1 0.00010 -0.00285 0.00039
F2 0.00027 -0.00009 0.00830
F3 -0.00016 -0.00301 0.00002
F4 -0.00009 -0.00049 -0.00058
F5 0.00034 0.00078 -0.00191
F6 -0.00113 -0.00427 -0.00239
F7 0.00013 -0.00112 -0.00158
F8 -0.00058 0.00015 0.00024
F9 -0.00203 0.00157 -0.00711
F10 -0.00584 -0.01242 0.00989
F11 0.00013 -0.00113 -0.00102
F12 0.00111 0.00302 0.00082
F13 -0.00043 -0.00134 0.00181
F14 0.00031 0.00007 -0.00138
F15 0.03029 0.09600 0.08052
F16 0.00007 -0.00009 -0.00135
F17 -0.00033 -0.00270 0.00056
F18 0.00043 -0.00059 0.00002
F19 -0.00113 -0.00015 0.00079
F20 0.00021 0.00010 -0.00067
F21 0.00004 0.00020 -0.00013
F22 -0.00015 -0.00026 0.00009
F23 0.00043 0.00060 -0.00028
F24 -0.00036 0.00012 0.00014
F25 0.00024 -0.00045 0.00117
F26 -0.00057 -0.00060 -0.00060
F27 -0.00021 -0.00045 -0.00075
F28 0.00022 -0.00035 -0.00085
F29 0.00021 0.00011 0.00011
F30 -0.00035 -0.00033 -0.00066
F31 -0.00008 0.00006 -0.00194
F32 -0.00104 0.00881 -0.00920
F33 -0.00114 0.00020 -0.00054
F34 -0.00004 -0.00012 0.00022
F35 -0.00013 0.00012 -0.00099
F36 -0.00006 -0.00089 -0.00034
K1 -0.00022 0.00075 0.00027
K2 -0.00834 -0.01762 -0.00107
Ca1 -0.00015 -0.01167 -0.00385
Ca2 0.00001 -0.00101 0.00494
Ca3 0.00044 0.00273 -0.00047
Ca4 0.00014 0.00136 0.00116
Ca5 0.00018 0.00372 -0.00206
Ca6 0.00027 0.00521 0.00240
Ca7 0.00000 0.00039 0.00124
Ca8 -0.00007 0.00038 0.00038
Ca9 -0.00001 -0.00052 0.00158
Ca10 -0.00022 0.00057 -0.00115
Ca11 0.00070 0.00012 0.00262
Ca12 0.00013 -0.00122 -0.00055
Rb1 -0.00021 -0.00065 -0.00008
Rb2 -0.00002 0.00376 -0.00084
Rb3 0.00024 0.00286 0.00022
Rb4 0.00041 -0.00090 0.00168
Rb5 0.00002 0.00082 0.00110
Rb6 0.00091 0.00032 0.00144
Au1 -0.01195 -0.06433 -0.07564
Au2 -0.00008 0.00012 -0.00104
Au3 -0.00028 -0.00265 -0.00461
Au4 -0.00045 -0.00088 0.00151

F15 moved by 0.00004 0.00004 0.01500; energy -126472.966456
F1 0.00009 0.00106 -0.00358
F2 -0.00027 -0.00349 -0.00743
F3 -0.00018 -0.00008 -0.00253
F4 -0.00008 0.00084 0.00197
F5 0.00035 0.00039 0.00304
F6 -0.00088 0.00305 -0.00214
F7 0.00012 -0.00080 0.00100
F8 -0.00074 -0.00086 0.00233
F9 0.00403 0.00900 0.01114
F10 -0.00340 -0.01595 -0.00444
F11 0.00013 -0.00012 -0.00100
F12 0.00112 -0.00081 0.00524
F13 -0.00044 -0.00455 0.00169
F14 -0.00005 -0.00076 0.00160
F15 -0.02403 -0.07263 -0.18736
F16 0.00003 0.00373 0.00051
F17 -0.00043 0.00053 -0.00553
F18 0.00038 0.00039 0.00119
F19 -0.00122 -0.00064 0.00288
F20 0.00017 0.00016 0.00169
F21 -0.00003 0.00002 0.00189
F22 -0.00012 -0.00184 0.00215
F23 0.00059 -0.00069 0.00341
F24 -0.00036 -0.00006 0.00243
F25 0.00026 0.00001 -0.00198
F26 -0.00057 0.00092 0.00217
F27 -0.00021 -0.00067 0.00175
F28 0.00026 -0.00080 0.00175
F29 0.00021 0.00061 0.00213
F30 -0.00027 -0.00015 0.00267
F31 0.00003 0.00014 0.00080
F32 0.00098 0.00179 -0.00473
F33 -0.00166 -0.00035 0.00267
F34 -0.00003 -0.00066 0.00220
F35 -0.00012 0.00015 0.00182
F36 -0.00008 0.00012 0.00059
K1 -0.00022 0.00059 -0.00279
K2 -0.00003 -0.00536 0.01046
Ca1 -0.00079 0.01274 -0.00451
Ca2 0.00009 -0.00648 -0.00634
Ca3 0.00044 0.00327 0.00005
Ca4 0.00016 -0.00132 -0.00251
Ca5 0.00011 0.00072 0.00710
Ca6 0.00022 -0.00360 0.00557
Ca7 0.00008 0.00041 -0.00463
Ca8 -0.00005 0.00181 -0.00444
Ca9 -0.00003 -0.00174 -0.00298
Ca10 -0.00023 0.00085 -0.00222
Ca11 0.00069 0.00004 -0.00156
Ca12 0.00009 -0.00112 -0.00510
Rb1 -0.00017 0.00116 -0.00326
Rb2 0.00005 0.00163 0.00561
Rb3 0.00033 -0.00229 0.00013
Rb4 0.00036 -0.00020 -0.00307
Rb5 0.00008 0.00097 -0.00156
Rb6 0.00088 0.00035 -0.00124
Au1 0.02353 0.07867 0.17803
Au2 0.00027 0.00089 -0.00370
Au3 0.00044 0.00036 0.00284
Au4 0.00023 0.00058 -0.00185

F15 moved by -0.00004 -0.00004 -0.01500; energy -126472.966316
F1 0.00015 -0.00171 0.00397
F2 0.00019 0.00388 0.00846
F3 -0.00015 -0.00042 0.00179
F4 -0.00009 -0.00113 -0.00140
F5 0.00036 -0.00043 -0.00380
F6 -0.00069 -0.00301 0.00242
F7 0.00014 -0.00114 -0.00296
F8 -0.00040 0.00113 -0.00218
F9 -0.00443 -0.00901 -0.01007
F10 0.00175 0.01621 0.00422
F11 0.00012 0.00070 -0.00030
F12 0.00105 0.00111 -0.00511
F13 -0.00021 0.00355 -0.00122
F14 0.00056 0.00035 -0.00349
F15 0.03031 0.08063 0.20475
F16 0.00011 -0.00187 -0.00019
F17 -0.00037 -0.00051 0.00391
F18 0.00046 -0.00021 -0.00086
F19 -0.00106 0.00040 -0.00078
F20 0.00023 0.00002 -0.00212
F21 0.00009 0.00048 -0.00152
F22 -0.00019 0.00123 -0.00205
F23 0.00029 0.00020 -0.00388
F24 -0.00036 0.00027 -0.00156
F25 0.00024 0.00076 0.00186
F26 -0.00058 -0.00127 -0.00190
F27 -0.00021 -0.00076 -0.00257
F28 0.00020 -0.00022 -0.00259
F29 0.00020 0.00017 -0.00137
F30 -0.00039 -0.00054 -0.00253
F31 -0.00015 0.00007 -0.00366
F32 -0.00130 -0.00347 0.00172
F33 -0.00080 0.00056 -0.00271
F34 -0.00004 0.00031 -0.00146
F35 -0.00014 0.00017 -0.00286
F36 -0.00005 -0.00061 -0.00092
K1 -0.00023 0.00115 0.00194
K2 0.00138 0.00648 -0.00981
Ca1 -0.00136 -0.01064 0.00201
Ca2 -0.00002 0.00556 0.00650
Ca3 0.00046 -0.00257 0.00141
Ca4 0.00014 0.00150 0.00220
Ca5 0.00025 -0.00143 -0.00544
Ca6 0.00033 0.00240 -0.00337
Ca7 -0.00006 0.00074 0.00496
Ca8 -0.00009 -0.00026 0.00451
Ca9 0.00000 -0.00031 0.00426
Ca10 -0.00021 -0.00092 0.00063
Ca11 0.00071 -0.00016 0.00521
Ca12 0.00016 -0.00157 0.00271
Rb1 -0.00023 -0.00104 0.00311
Rb2 -0.00006 -0.00027 -0.00690
Rb3 0.00022 0.00432 -0.00053
Rb4 0.00046 -0.00002 0.00401
Rb5 -0.00002 0.00084 0.00290
Rb6 0.00092 0.00023 0.00328
Au1 -0.02593 -0.08647 -0.19170
Au2 -0.00041 -0.00079 0.00127
Au3 -0.00025 -0.00089 -0.00394
Au4 -0.00090 -0.00187 0.00379

F16 moved by 0.01500 -0.00002 0.00001; energy -126472.967613
F1 0.00012 -0.00031 0.00018
F2 -0.00005 0.00020 0.00047
F3 -0.00038 -0.00026 -0.00029
F4 0.00945 0.00000 0.00085
F5 0.00014 0.00067 -0.00040
F6 0.01032 0.00018 0.00145
F7 0.00039 -0.00094 -0.00110
F8 -0.00057 0.00009 0.00009
F9 -0.00098 0.00037 0.00048
F10 -0.00082 0.00014 -0.00008
F11 -0.00379 0.00036 -0.00056
F12 0.00086 -0.00012 0.00000
F13 -0.00035 -0.00057 0.00026
F14 0.00026 -0.00021 -0.00091
F15 0.00204 0.00010 0.00258
F16 -0.03280 0.00609 -0.00123
F17 -0.00010 0.00000 -0.00081
F18 0.00029 -0.00003 0.00013
F19 -0.00114 -0.00012 0.00104
F20 0.00020 0.00012 -0.00021
F21 0.00003 0.00025 0.00017
F22 -0.00015 -0.00029 0.00003
F23 0.00044 -0.00026 -0.00026
F24 -0.00036 0.00011 0.00042
F25 0.00025 0.00040 -0.00008
F26 -0.00058 -0.00018 0.00013
F27 -0.00021 -0.00072 -0.00042
F28 0.00023 -0.00051 -0.00042
F29 0.00021 0.00040 0.00037
F30 -0.00033 -0.00035 0.00007
F31 -0.00006 0.00010 -0.00144
F32 -0.00009 -0.00064 -0.00138
F33 -0.00123 0.00010 -0.00002
F34 -0.00004 -0.00017 0.00035
F35 -0.00013 0.00016 -0.00055
F36 -0.00006 -0.00024 -0.00017
K1 -0.00016 0.00081 -0.00044
K2 0.00079 0.00061 0.00039
Ca1 -0.00122 0.00131 -0.00145
Ca2 0.01047 -0.00742 0.00027
Ca3 0.00032 0.00054 0.00064
Ca4 0.00357 0.00005 0.00009
Ca5 0.00019 -0.00040 0.00084
Ca6 0.00350 -0.00012 0.00009
Ca7 0.00001 0.00058 0.00018
Ca8 -0.00007 0.00077 0.00007
Ca9 -0.00001 -0.00103 0.00065
Ca10 -0.00022 -0.00006 -0.00077
Ca11 0.00071 -0.00008 0.00188
Ca12 0.00013 -0.00135 -0.00117
Rb1 -0.00021 0.00014 -0.00015
Rb2 -0.00001 0.00070 -0.00064
Rb3 0.00028 0.00099 -0.00019
Rb4 0.00041 -0.00009 0.00046
Rb5 0.00003 0.00090 0.00068
Rb6 0.00091 0.00030 0.00104
Au1 -0.00001 -0.00035 -0.00043
Au2 -0.00006 0.00008 -0.00121
Au3 0.00010 -0.00025 -0.00051
Au4 -0.00034 -0.00064 0.00095

F16 moved by -0.01500 0.00002 -0.00001; energy -126472.967612
F1 0.00012 -0.00030 0.00019
F2 -0.00004 0.00019 0.00047
F3 0.00005 -0.00023 -0.00044
F4 -0.00963 -0.00030 0.00011
F5 0.00058 -0.00060 -0.00036
F6 -0.01187 -0.00006 -0.00155
F7 -0.00013 -0.00098 -0.00090
F8 -0.00057 0.00018 0.00004
F9 0.00043 -0.00050 0.00039
F10 -0.00082 0.00022 -0.00003
F11 0.00402 0.00006 -0.00073
F12 0.00130 0.00033 0.00006
F13 -0.00030 -0.00042 0.00021
F14 0.00026 -0.00020 -0.00098
F15 0.00204 0.00009 0.00266
F16 0.03276 -0.00231 0.00157
F17 -0.00070 0.00007 -0.00075
F18 0.00055 0.00022 0.00021
F19 -0.00114 -0.00011 0.00106
F20 0.00020 0.00007 -0.00021
F21 0.00003 0.00025 0.00019
F22 -0.00015 -0.00029 0.00005
F23 0.00044 -0.00026 -0.00024
F24 -0.00036 0.00010 0.00044
F25 0.00025 0.00040 -0.00006
F26 -0.00058 -0.00017 0.00015
F27 -0.00021 -0.00072 -0.00041
F28 0.00023 -0.00052 -0.00041
F29 0.00021 0.00040 0.00039
F30 -0.00033 -0.00035 0.00009
F31 -0.00006 0.00011 -0.00142
F32 -0.00009 -0.00063 -0.00135
F33 -0.00123 0.00011 -0.00002
F34 -0.00004 -0.00018 0.00037
F35 -0.00013 0.00016 -0.00050
F36 -0.00006 -0.00024 -0.00016
K1 -0.00028 0.00092 -0.00043
K2 0.00063 0.00058 0.00014
Ca1 -0.00117 0.00107 -0.00165
Ca2 -0.01020 0.00504 -0.00003
Ca3 0.00058 0.00017 0.00080
Ca4 -0.00328 -0.00009 -0.00060
Ca5 0.00017 -0.00041 0.00084
Ca6 -0.00296 -0.00136 0.00223
Ca7 0.00001 0.00058 0.00015
Ca8 -0.00007 0.00078 0.00003
Ca9 -0.00001 -0.00104 0.00061
Ca10 -0.00022 -0.00005 -0.00081
Ca11 0.00069 -0.00005 0.00178
Ca12 0.00013 -0.00135 -0.00122
Rb1 -0.00020 0.00000 -0.00001
Rb2 0.00000 0.00068 -0.00065
Rb3 0.00028 0.00099 -0.00021
Rb4 0.00041 -0.00009 0.00044
Rb5 0.00003 0.00091 0.00066
Rb6 0.00090 0.00028 0.00101
Au1 -0.00002 -0.00037 -0.00048
Au2 -0.00007 0.00002 -0.00122
Au3 0.00010 -0.00025 -0.00052
Au4 -0.00034 -0.00065 0.00098

F16 moved by 0.00039 0.01499 -0.00001; energy -126472.967058
F1 0.00012 0.00020 -0.00070
F2 -0.00008 -0.00090 0.00062
F3 -0.00018 0.00265 -0.00321
F4 0.00003 -0.01105 -0.00335
F5 0.00053 0.01569 -0.01612
F6 -0.00070 -0.01166 0.00159
F7 0.00010 -0.00259 0.00315
F8 -0.00054 0.00290 0.00099
F9 -0.00006 0.01519 0.01293
F10 -0.00089 0.00364 0.00112
F11 0.00036 0.02618 0.00030
F12 0.00113 0.00636 0.00077
F13 -0.00034 0.00600 -0.00073
F14 0.00052 0.00089 -0.00322
F15 0.00241 0.00110 0.00541
F16 0.00317 -0.10768 0.00602
F17 -0.00025 -0.00126 -0.00589
F18 0.00032 0.00228 0.00415
F19 -0.00114 -0.00006 0.00155
F20 0.00023 -0.00111 -0.00089
F21 0.00004 0.00026 0.00028
F22 -0.00015 -0.00058 0.00004
F23 0.00045 -0.00030 -0.00006
F24 -0.00036 -0.00008 0.00044
F25 0.00025 0.00022 -0.00096
F26 -0.00058 -0.00001 0.00006
F27 -0.00021 -0.00079 -0.00042
F28 0.00023 -0.00052 -0.00053
F29 0.00021 0.00044 0.00034
F30 -0.00033 -0.00025 0.00007
F31 -0.00004 0.00027 -0.00144
F32 -0.00002 -0.00013 -0.00071
F33 -0.00114 0.00046 -0.00044
F34 -0.00004 -0.00031 0.00035
F35 -0.00013 -0.00006 0.00000
F36 -0.00006 -0.00020 -0.00036
K1 -0.00024 0.00270 0.00303
K2 0.00089 0.00296 -0.00309
Ca1 -0.00132 -0.00910 -0.00477
Ca2 -0.00484 0.01945 0.00013
Ca3 0.00047 -0.01130 -0.00041
Ca4 0.00024 0.02757 0.01378
Ca5 0.00017 0.00078 0.00309
Ca6 0.00091 0.02993 -0.01433
Ca7 -0.00001 0.00045 0.00035
Ca8 -0.00007 0.00104 0.00002
Ca9 -0.00001 -0.00126 0.00070
Ca10 -0.00022 0.00017 -0.00036
Ca11 0.00068 0.00130 0.00044
Ca12 0.00012 -0.00118 -0.00139
Rb1 -0.00026 -0.00481 0.00169
Rb2 -0.00001 -0.00177 0.00046
Rb3 0.00029 0.00047 0.00019
Rb4 0.00041 -0.00018 0.00030
Rb5 0.00003 0.00112 0.00092
Rb6 0.00087 -0.00010 0.00073
Au1 -0.00029 -0.00112 -0.00220
Au2 0.00002 -0.00086 -0.00224
Au3 0.00010 -0.00010 -0.00060
Au4 -0.00068 -0.00141 0.00243

F16 moved by -0.00039 -0.01499 0.00001; energy -126472.967030
F1 0.00012 -0.00082 0.00106
F2 -0.00002 0.00130 0.00033
F3 -0.00016 -0.00316 0.00246
F4 -0.00021 0.01079 0.00369
F5 0.00017 -0.01612 0.01576
F6 -0.00086 0.01172 -0.00100
F7 0.00016 0.00063 -0.00511
F8 -0.00060 -0.00263 -0.00083
F9 -0.00050 -0.01576 -0.01235
F10 -0.00075 -0.00327 -0.00124
F11 -0.00011 -0.02469 -0.00156
F12 0.00103 -0.00608 -0.00069
F13 -0.00031 -0.00694 0.00119
F14 -0.00001 -0.00129 0.00134
F15 0.00167 -0.00090 -0.00018
F16 -0.00330 0.10968 -0.00559
F17 -0.00055 0.00129 0.00425
F18 0.00051 -0.00216 -0.00379
F19 -0.00114 -0.00018 0.00055
F20 0.00017 0.00130 0.00045
F21 0.00003 0.00024 0.00008
F22 -0.00016 -0.00001 0.00003
F23 0.00043 -0.00022 -0.00044
F24 -0.00036 0.00029 0.00043
F25 0.00025 0.00058 0.00082
F26 -0.00058 -0.00034 0.00022
F27 -0.00021 -0.00065 -0.00041
F28 0.00023 -0.00050 -0.00030
F29 0.00021 0.00036 0.00041
F30 -0.00033 -0.00045 0.00009
F31 -0.00008 -0.00006 -0.00143
F32 -0.00017 -0.00114 -0.00201
F33 -0.00131 -0.00024 0.00041
F34 -0.00004 -0.00004 0.00037
F35 -0.00013 0.00038 -0.00105
F36 -0.00006 -0.00027 0.00003
K1 -0.00020 -0.00099 -0.00388
K2 0.00052 -0.00180 0.00360
Ca1 -0.00107 0.01145 0.00167
Ca2 0.00518 -0.02185 0.00009
Ca3 0.00044 0.01197 0.00183
Ca4 0.00005 -0.02685 -0.01292
Ca5 0.00019 -0.00156 -0.00142
Ca6 -0.00033 -0.03031 0.01502
Ca7 0.00002 0.00070 -0.00002
Ca8 -0.00007 0.00052 0.00009
Ca9 -0.00001 -0.00081 0.00056
Ca10 -0.00022 -0.00028 -0.00121
Ca11 0.00071 -0.00141 0.00323
Ca12 0.00013 -0.00152 -0.00099
Rb1 -0.00014 0.00493 -0.00184
Rb2 0.00000 0.00314 -0.00173
Rb3 0.00027 0.00151 -0.00058
Rb4 0.00042 0.00001 0.00060
Rb5 0.00003 0.00069 0.00043
Rb6 0.00094 0.00067 0.00131
Au1 0.00025 0.00040 0.00129
Au2 -0.00015 0.00097 -0.00020
Au3 0.00010 -0.00040 -0.00044
Au4 0.00000 0.00012 -0.00050

F16 moved by 0.00004 0.00004 0.01500; energy -126472.966922
F1 0.00012 -0.00170 0.00138
F2 0.00007 0.00159 0.00343
F3 -0.00016 -0.00740 -0.00409
F4 0.00040 -0.00377 0.01386
F5 -0.00008 -0.01246 -0.00214
F6 0.00047 0.00108 0.01571
F7 0.00007 -0.00025 0.00594
F8 -0.00044 0.00083 -0.00260
F9 0.00029 0.01067 -0.00227
F10 -0.00079 -0.00049 -0.00188
F11 0.00020 0.00035 -0.01306
F12 0.00114 -0.00010 -0.00426
F13 -0.00033 -0.00020 -0.00277
F14 0.00015 -0.00158 -0.00036
F15 0.00213 0.00163 0.00299
F16 -0.00128 0.00453 -0.12513
F17 -0.00048 -0.00107 0.00592
F18 0.00027 0.00836 -0.00331
F19 -0.00113 0.00080 0.00183
F20 0.00017 -0.00072 0.00235
F21 -0.00001 0.00027 0.00183
F22 -0.00014 -0.00034 0.00191
F23 0.00051 0.00009 0.00221
F24 -0.00036 0.00002 0.00243
F25 0.00025 0.00011 0.00279
F26 -0.00058 0.00000 0.00202
F27 -0.00021 -0.00047 0.00127
F28 0.00024 -0.00096 0.00130
F29 0.00022 0.00045 0.00244
F30 -0.00029 -0.00041 0.00188
F31 0.00002 0.00000 0.00040
F32 0.00001 -0.00037 -0.00008
F33 -0.00151 -0.00014 0.00177
F34 -0.00003 -0.00028 0.00235
F35 -0.00010 0.00042 0.00255
F36 -0.00008 -0.00040 0.00149
K1 -0.00025 0.00406 -0.00327
K2 0.00058 -0.00317 -0.00284
Ca1 -0.00132 -0.00078 0.00363
Ca2 0.00044 0.00012 0.02838
Ca3 0.00045 0.00005 0.01169
Ca4 0.00029 0.01343 0.04203
Ca5 0.00019 0.00075 -0.00478
Ca6 -0.00048 -0.01343 0.03955
Ca7 0.00005 0.00068 -0.00337
Ca8 -0.00006 0.00098 -0.00394
Ca9 -0.00003 -0.00094 -0.00275
Ca10 -0.00023 0.00014 -0.00469
Ca11 0.00074 -0.00142 -0.00393
Ca12 0.00008 -0.00148 -0.00537
Rb1 -0.00020 0.00109 0.00214
Rb2 0.00001 0.00291 -0.00030
Rb3 0.00028 0.00136 -0.00195
Rb4 0.00040 -0.00041 -0.00130
Rb5 0.00008 0.00140 -0.00155
Rb6 0.00087 0.00004 -0.00073
Au1 -0.00022 -0.00100 -0.00170
Au2 -0.00018 -0.00129 -0.00082
Au3 -0.00015 -0.00128 -0.00361
Au4 -0.00001 -0.00001 -0.00064

F16 moved by -0.00004 -0.00004 -0.01500; energy -126472.966919
F1 0.00011 0.00110 -0.00102
F2 -0.00016 -0.00121 -0.00250
F3 -0.00017 0.00698 0.00341
F4 -0.00055 0.00336 -0.01307
F5 0.00078 0.01233 0.00124
F6 -0.00209 -0.00104 -0.01564
F7 0.00019 -0.00170 -0.00782
F8 -0.00070 -0.00053 0.00272
F9 -0.00086 -0.01092 0.00327
F10 -0.00086 0.00090 0.00180
F11 0.00004 0.00005 0.01177
F12 0.00103 0.00047 0.00435
F13 -0.00032 -0.00074 0.00324
F14 0.00037 0.00117 -0.00157
F15 0.00196 -0.00143 0.00229
F16 0.00145 -0.00640 0.12509
F17 -0.00032 0.00111 -0.00761
F18 0.00056 -0.00812 0.00359
F19 -0.00115 -0.00102 0.00026
F20 0.00023 0.00088 -0.00278
F21 0.00007 0.00024 -0.00146
F22 -0.00017 -0.00025 -0.00183
F23 0.00037 -0.00061 -0.00270
F24 -0.00036 0.00019 -0.00156
F25 0.00025 0.00069 -0.00294
F26 -0.00057 -0.00034 -0.00174
F27 -0.00022 -0.00097 -0.00209
F28 0.00022 -0.00007 -0.00213
F29 0.00019 0.00034 -0.00169
F30 -0.00037 -0.00029 -0.00173
F31 -0.00014 0.00022 -0.00326
F32 -0.00019 -0.00089 -0.00263
F33 -0.00094 0.00036 -0.00181
F34 -0.00005 -0.00008 -0.00162
F35 -0.00016 -0.00010 -0.00358
F36 -0.00005 -0.00008 -0.00183
K1 -0.00020 -0.00228 0.00244
K2 0.00084 0.00442 0.00334
Ca1 -0.00107 0.00302 -0.00681
Ca2 -0.00041 -0.00109 -0.02821
Ca3 0.00046 0.00061 -0.01025
Ca4 0.00001 -0.01118 -0.03960
Ca5 0.00017 -0.00155 0.00650
Ca6 0.00111 0.01429 -0.03974
Ca7 -0.00004 0.00047 0.00369
Ca8 -0.00008 0.00058 0.00404
Ca9 0.00000 -0.00114 0.00402
Ca10 -0.00021 -0.00025 0.00311
Ca11 0.00065 0.00130 0.00755
Ca12 0.00017 -0.00121 0.00298
Rb1 -0.00020 -0.00102 -0.00225
Rb2 -0.00002 -0.00158 -0.00099
Rb3 0.00028 0.00061 0.00156
Rb4 0.00043 0.00023 0.00220
Rb5 -0.00002 0.00041 0.00290
Rb6 0.00093 0.00053 0.00278
Au1 0.00018 0.00026 0.00076
Au2 0.00005 0.00137 -0.00160
Au3 0.00034 0.00079 0.00258
Au4 -0.00067 -0.00129 0.00260

F17 moved by 0.01500 -0.00002 0.00001; energy -126472.967313
F1 0.00327 -0.00008 0.00023
F2 0.00233 0.00102 0.00137
F3 0.00316 -0.00002 0.00011
F4 -0.00008 -0.00013 0.00027
F5 0.00035 -0.00001 -0.00038
F6 0.00487 -0.00040 0.00104
F7 0.00013 -0.00097 -0.00100
F8 -0.00057 0.00013 0.00006
F9 -0.00026 -0.00013 0.00052
F10 -0.00089 0.00015 -0.00006
F11 0.00032 0.00017 -0.00076
F12 0.00108 0.00013 0.00005
F13 -0.00032 -0.00051 0.00024
F14 0.00026 -0.00020 -0.00096
F15 0.00200 0.00003 0.00261
F16 0.00037 0.00108 0.00006
F17 -0.07226 -0.00113 0.00024
F18 0.00042 0.00008 0.00014
F19 -0.00114 -0.00011 0.00103
F20 0.00020 0.00010 -0.00023
F21 0.00003 0.00025 0.00017
F22 -0.00014 -0.00034 0.00002
F23 0.00038 -0.00027 -0.00021
F24 -0.00036 0.00010 0.00042
F25 0.00577 0.00042 -0.00025
F26 -0.00058 -0.00016 0.00012
F27 -0.00021 -0.00073 -0.00042
F28 0.00023 -0.00051 -0.00043
F29 0.00021 0.00040 0.00034
F30 -0.00033 -0.00034 0.00007
F31 -0.00006 0.00011 -0.00145
F32 -0.00009 -0.00061 -0.00135
F33 -0.00122 0.00011 -0.00004
F34 -0.00003 -0.00019 0.00034
F35 -0.00013 0.00016 -0.00054
F36 -0.00004 -0.00022 -0.00021
K1 -0.00022 0.00086 -0.00042
K2 0.00180 0.00090 0.00013
Ca1 -0.00119 0.00123 -0.00159
Ca2 0.00008 -0.00049 0.00001
Ca3 0.00050 0.00040 0.00072
Ca4 0.00015 0.00008 -0.00009
Ca5 0.04628 -0.00028 -0.00091
Ca6 0.00292 -0.00073 0.00012
Ca7 0.00001 0.00057 0.00019
Ca8 -0.00007 0.00081 0.00007
Ca9 -0.00001 -0.00106 0.00067
Ca10 -0.00018 -0.00003 -0.00067
Ca11 0.00070 -0.00006 0.00186
Ca12 0.00013 -0.00134 -0.00115
Rb1 -0.00020 0.00006 -0.00007
Rb2 0.00113 0.00073 -0.00068
Rb3 0.00034 0.00093 -0.00018
Rb4 0.00041 -0.00010 0.00045
Rb5 0.00003 0.00091 0.00069
Rb6 0.00090 0.00029 0.00104
Au1 -0.00001 -0.00035 -0.00045
Au2 -0.00007 0.00005 -0.00120
Au3 0.00038 -0.00023 -0.00068
Au4 -0.00034 -0.00065 0.00098

F17 moved by -0.01500 0.00002 -0.00001; energy -126472.967325
F1 -0.00303 -0.00033 0.00016
F2 -0.00240 -0.00076 -0.00044
F3 -0.00350 -0.00044 -0.00074
F4 -0.00009 -0.00016 0.00029
F5 0.00035 -0.00004 -0.00040
F6 -0.00644 0.00040 -0.00052
F7 0.00013 -0.00097 -0.00097
F8 -0.00057 0.00014 0.00007
F9 -0.00030 -0.00008 0.00036
F10 -0.00076 0.00022 -0.00004
F11 -0.00008 0.00039 -0.00057
F12 0.00108 0.00016 0.00003
F13 -0.00033 -0.00046 0.00023
F14 0.00026 -0.00020 -0.00095
F15 0.00209 0.00018 0.00268
F16 -0.00023 0.00081 0.00022
F17 0.07144 0.00104 0.00178
F18 0.00041 0.00010 0.00018
F19 -0.00114 -0.00012 0.00105
F20 0.00020 0.00009 -0.00021
F21 0.00003 0.00025 0.00019
F22 -0.00016 -0.00027 0.00003
F23 0.00050 -0.00026 -0.00029
F24 -0.00036 0.00011 0.00043
F25 -0.00527 0.00039 0.00008
F26 -0.00058 -0.00018 0.00015
F27 -0.00021 -0.00072 -0.00042
F28 0.00023 -0.00051 -0.00042
F29 0.00021 0.00040 0.00038
F30 -0.00033 -0.00036 0.00008
F31 -0.00006 0.00010 -0.00143
F32 -0.00009 -0.00065 -0.00136
F33 -0.00123 0.00011 -0.00002
F34 -0.00004 -0.00017 0.00037
F35 -0.00013 0.00016 -0.00052
F36 -0.00009 -0.00024 -0.00015
K1 -0.00022 0.00087 -0.00043
K2 -0.00038 0.00024 0.00036
Ca1 -0.00120 0.00110 -0.00155
Ca2 -0.00001 -0.00040 0.00016
Ca3 0.00041 0.00030 0.00073
Ca4 0.00015 0.00010 -0.00019
Ca5 -0.04594 -0.00038 -0.00107
Ca6 -0.00235 -0.00052 0.00191
Ca7 0.00001 0.00058 0.00016
Ca8 -0.00007 0.00076 0.00006
Ca9 -0.00001 -0.00103 0.00062
Ca10 -0.00025 -0.00007 -0.00083
Ca11 0.00070 -0.00006 0.00182
Ca12 0.00013 -0.00135 -0.00120
Rb1 -0.00020 0.00005 -0.00006
Rb2 -0.00114 0.00066 -0.00065
Rb3 0.00021 0.00101 -0.00021
Rb4 0.00041 -0.00007 0.00045
Rb5 0.00003 0.00090 0.00067
Rb6 0.00090 0.00029 0.00102
Au1 -0.00002 -0.00039 -0.00050
Au2 -0.00007 0.00005 -0.00122
Au3 -0.00018 -0.00026 -0.00035
Au4 -0.00034 -0.00065 0.00097

F17 moved by 0.00039 0.01499 -0.00001; energy -126472.967636
F1 0.00026 0.00352 -0.00706
F2 0.00148 0.00543 0.00902
F3 0.00014 -0.00210 0.00710
F4 -0.00009 -0.00050 -0.00017
F5 0.00035 0.00042 -0.00113
F6 -0.00096 -0.00075 -0.00940
F7 0.00013 -0.00111 -0.00106
F8 -0.00059 0.00032 0.00073
F9 -0.00005 0.00203 -0.00134
F10 -0.00075 0.00383 0.00126
F11 0.00014 -0.00166 -0.00012
F12 0.00106 0.00147 0.00019
F13 -0.00032 0.00036 0.00130
F14 0.00027 -0.00007 -0.00103
F15 0.00226 0.00283 0.00313
F16 0.00004 -0.00034 -0.00094
F17 -0.00338 -0.02953 0.00659
F18 0.00042 -0.00050 0.00065
F19 -0.00115 -0.00022 0.00114
F20 0.00020 0.00005 -0.00028
F21 0.00003 0.00015 0.00011
F22 -0.00013 -0.00143 0.00048
F23 0.00045 0.00027 0.00116
F24 -0.00036 -0.00004 0.00055
F25 0.00037 -0.00370 -0.00148
F26 -0.00056 0.00028 -0.00071
F27 -0.00021 -0.00059 -0.00010
F28 0.00023 -0.00042 -0.00034
F29 0.00021 0.00018 0.00010
F30 -0.00033 -0.00002 0.00011
F31 -0.00006 0.00027 -0.00160
F32 0.00004 0.00098 -0.00057
F33 -0.00122 0.00016 -0.00002
F34 -0.00004 -0.00053 0.00047
F35 -0.00013 0.00009 -0.00054
F36 -0.00006 -0.00098 -0.00110
K1 -0.00022 0.00083 -0.00018
K2 0.00047 -0.00506 0.00197
Ca1 -0.00116 -0.00381 -0.00208
Ca2 0.00000 -0.00173 0.00301
Ca3 0.00045 0.00017 -0.00267
Ca4 0.00015 0.00152 0.00015
Ca5 0.00127 0.02150 0.00017
Ca6 0.00042 0.01580 -0.00010
Ca7 0.00001 0.00018 0.00006
Ca8 -0.00006 0.00127 -0.00082
Ca9 -0.00002 -0.00123 0.00135
Ca10 -0.00022 0.00175 -0.00011
Ca11 0.00069 0.00017 0.00188
Ca12 0.00013 -0.00099 -0.00115
Rb1 -0.00021 -0.00053 -0.00014
Rb2 -0.00004 -0.00349 -0.00320
Rb3 0.00030 -0.00059 0.00280
Rb4 0.00041 -0.00125 0.00031
Rb5 0.00003 0.00090 0.00063
Rb6 0.00090 0.00027 0.00103
Au1 -0.00039 -0.00121 -0.00214
Au2 -0.00002 0.00018 -0.00152
Au3 -0.00012 -0.00223 -0.00540
Au4 -0.00036 -0.00068 0.00103

F17 moved by -0.00039 -0.01499 0.00001; energy -126472.967636
F1 -0.00002 -0.00412 0.00730
F2 -0.00161 -0.00510 -0.00819
F3 -0.00047 0.00156 -0.00780
F4 -0.00008 0.00021 0.00074
F5 0.00035 -0.00047 0.00037
F6 -0.00060 0.00091 0.00982
F7 0.00013 -0.00083 -0.00090
F8 -0.00055 -0.00004 -0.00059
F9 -0.00051 -0.00225 0.00224
F10 -0.00090 -0.00344 -0.00134
F11 0.00011 0.00223 -0.00119
F12 0.00110 -0.00117 -0.00009
F13 -0.00033 -0.00133 -0.00081
F14 0.00025 -0.00034 -0.00087
F15 0.00182 -0.00264 0.00211
F16 0.00009 0.00221 0.00125
F17 0.00258 0.02956 -0.00843
F18 0.00042 0.00068 -0.00032
F19 -0.00113 -0.00001 0.00096
F20 0.00020 0.00014 -0.00015
F21 0.00003 0.00035 0.00026
F22 -0.00017 0.00087 -0.00040
F23 0.00043 -0.00079 -0.00168
F24 -0.00036 0.00025 0.00031
F25 0.00013 0.00448 0.00150
F26 -0.00060 -0.00063 0.00098
F27 -0.00022 -0.00085 -0.00073
F28 0.00023 -0.00060 -0.00049
F29 0.00021 0.00061 0.00066
F30 -0.00033 -0.00069 0.00004
F31 -0.00006 -0.00006 -0.00126
F32 -0.00022 -0.00226 -0.00217
F33 -0.00123 0.00006 -0.00002
F34 -0.00003 0.00018 0.00026
F35 -0.00013 0.00023 -0.00050
F36 -0.00007 0.00049 0.00077
K1 -0.00022 0.00091 -0.00068
K2 0.00096 0.00609 -0.00144
Ca1 -0.00122 0.00613 -0.00108
Ca2 0.00007 0.00085 -0.00286
Ca3 0.00045 0.00053 0.00410
Ca4 0.00015 -0.00134 -0.00047
Ca5 -0.00091 -0.02233 0.00192
Ca6 0.00014 -0.01703 0.00202
Ca7 0.00001 0.00097 0.00027
Ca8 -0.00008 0.00028 0.00092
Ca9 -0.00001 -0.00084 -0.00009
Ca10 -0.00021 -0.00186 -0.00152
Ca11 0.00070 -0.00029 0.00178
Ca12 0.00012 -0.00170 -0.00124
Rb1 -0.00020 0.00064 0.00000
Rb2 0.00003 0.00508 0.00193
Rb3 0.00025 0.00259 -0.00317
Rb4 0.00042 0.00107 0.00061
Rb5 0.00003 0.00091 0.00071
Rb6 0.00091 0.00031 0.00102
Au1 0.00036 0.00049 0.00124
Au2 -0.00011 -0.00008 -0.00091
Au3 0.00031 0.00173 0.00440
Au4 -0.00032 -0.00061 0.00091

F17 moved by 0.00004 0.00004 0.01500; energy -126472.966861
F1 0.00008 -0.01170 -0.00512
F2 0.00070 0.00890 -0.00074
F3 0.00014 0.00986 0.00257
F4 -0.00007 -0.00085 0.00262
F5 0.00035 -0.00155 0.00110
F6 -0.00057 -0.01121 0.00259
F7 0.00012 -0.00092 0.00184
F8 -0.00069 0.00056 0.00228
F9 -0.00023 -0.00313 -0.00162
F10 -0.00078 0.00081 -0.00280
F11 0.00009 0.00484 0.00526
F12 0.00111 -0.00070 -0.00064
F13 -0.00032 0.00214 -0.00047
F14 0.00005 -0.00075 0.00072
F15 0.00145 -0.00125 -0.00210
F16 0.00003 -0.00421 0.00699
F17 -0.00118 0.00747 -0.13259
F18 0.00036 0.00096 0.00300
F19 -0.00122 -0.00054 0.00295
F20 0.00017 -0.00008 0.00167
F21 -0.00003 -0.00006 0.00218
F22 -0.00017 0.00189 0.00239
F23 0.00045 0.00048 0.00092
F24 -0.00037 0.00022 0.00252
F25 0.00030 -0.00115 0.02196
F26 -0.00058 -0.00091 0.00189
F27 -0.00021 0.00002 0.00109
F28 0.00025 -0.00068 0.00139
F29 0.00024 -0.00010 0.00339
F30 -0.00029 -0.00069 0.00166
F31 0.00004 -0.00037 0.00074
F32 -0.00025 -0.00203 -0.00297
F33 -0.00160 -0.00030 0.00233
F34 -0.00002 0.00038 0.00297
F35 -0.00011 0.00018 0.00212
F36 -0.00008 -0.00194 0.00282
K1 -0.00023 0.00134 -0.00246
K2 0.00086 0.00287 0.00930
Ca1 -0.00102 0.00142 0.00279
Ca2 0.00000 0.00549 -0.00203
Ca3 0.00046 -0.00602 -0.00292
Ca4 0.00017 0.00002 -0.00670
Ca5 0.00057 -0.00096 0.05326
Ca6 -0.00071 -0.00192 0.04337
Ca7 0.00008 0.00062 -0.00351
Ca8 -0.00007 -0.00063 -0.00387
Ca9 -0.00005 0.00044 -0.00345
Ca10 -0.00025 -0.00030 -0.01007
Ca11 0.00069 0.00010 -0.00217
Ca12 0.00008 -0.00141 -0.00590
Rb1 -0.00020 0.00012 -0.00106
Rb2 0.00008 -0.00077 0.00803
Rb3 0.00024 0.00496 -0.00111
Rb4 0.00041 -0.00024 -0.00024
Rb5 0.00008 0.00089 -0.00144
Rb6 0.00089 0.00038 -0.00129
Au1 0.00050 0.00131 0.00372
Au2 0.00026 0.00041 -0.00374
Au3 0.00000 -0.00212 -0.00239
Au4 0.00010 0.00028 -0.00128

F17 moved by -0.00004 -0.00004 -0.01500; energy -126472.966896
F1 0.00015 0.01104 0.00559
F2 -0.00080 -0.00845 0.00177
F3 -0.00047 -0.01020 -0.00336
F4 -0.00010 0.00054 -0.00204
F5 0.00036 0.00148 -0.00186
F6 -0.00098 0.01113 -0.00234
F7 0.00014 -0.00102 -0.00378
F8 -0.00046 -0.00027 -0.00213
F9 -0.00032 0.00287 0.00244
F10 -0.00086 -0.00045 0.00266
F11 0.00015 -0.00414 -0.00647
F12 0.00106 0.00098 0.00070
F13 -0.00033 -0.00306 0.00092
F14 0.00046 0.00034 -0.00261
F15 0.00263 0.00146 0.00732
F16 0.00011 0.00593 -0.00656
F17 0.00051 -0.00728 0.12871
F18 0.00047 -0.00077 -0.00265
F19 -0.00106 0.00031 -0.00084
F20 0.00022 0.00026 -0.00209
F21 0.00009 0.00056 -0.00180
F22 -0.00014 -0.00250 -0.00231
F23 0.00043 -0.00099 -0.00139
F24 -0.00036 -0.00001 -0.00164
F25 0.00020 0.00199 -0.02261
F26 -0.00057 0.00056 -0.00159
F27 -0.00022 -0.00146 -0.00190
F28 0.00021 -0.00035 -0.00222
F29 0.00018 0.00090 -0.00263
F30 -0.00036 -0.00001 -0.00149
F31 -0.00016 0.00058 -0.00359
F32 0.00007 0.00075 0.00026
F33 -0.00085 0.00052 -0.00236
F34 -0.00005 -0.00074 -0.00224
F35 -0.00014 0.00014 -0.00315
F36 -0.00005 0.00148 -0.00315
K1 -0.00022 0.00041 0.00159
K2 0.00056 -0.00173 -0.00870
Ca1 -0.00137 0.00092 -0.00585
Ca2 0.00007 -0.00627 0.00220
Ca3 0.00044 0.00662 0.00437
Ca4 0.00013 0.00016 0.00630
Ca5 -0.00025 0.00027 -0.05350
Ca6 0.00114 0.00046 -0.03688
Ca7 -0.00006 0.00053 0.00381
Ca8 -0.00007 0.00220 0.00394
Ca9 0.00002 -0.00252 0.00469
Ca10 -0.00019 0.00019 0.00851
Ca11 0.00071 -0.00022 0.00580
Ca12 0.00017 -0.00129 0.00350
Rb1 -0.00021 -0.00001 0.00093
Rb2 -0.00009 0.00219 -0.00924
Rb3 0.00032 -0.00299 0.00069
Rb4 0.00042 0.00006 0.00113
Rb5 -0.00001 0.00092 0.00277
Rb6 0.00092 0.00019 0.00332
Au1 -0.00053 -0.00204 -0.00463
Au2 -0.00039 -0.00031 0.00129
Au3 0.00020 0.00161 0.00130
Au4 -0.00078 -0.00157 0.00321

F18 moved by 0.01500 -0.00002 0.00001; energy -126472.967190
F1 0.00012 -0.00030 0.00015
F2 -0.00005 0.00018 0.00043
F3 0.00027 -0.00023 -0.00041
F4 0.00497 -0.00042 0.00046
F5 0.00039 -0.00015 -0.00033
F6 -0.00080 0.00003 0.00011
F7 0.00253 -0.00109 -0.00051
F8 -0.00274 0.00072 0.00086
F9 -0.00028 -0.00016 0.00040
F10 -0.00082 0.00020 -0.00008
F11 0.02236 0.00034 0.00050
F12 0.00108 0.00012 0.00007
F13 -0.00066 -0.00040 0.00026
F14 0.00024 -0.00035 -0.00075
F15 0.00204 0.00008 0.00258
F16 -0.00006 0.00081 -0.00006
F17 -0.00040 0.00003 -0.00087
F18 -0.08950 0.00476 -0.00017
F19 -0.00133 0.00014 0.00068
F20 0.00021 0.00003 -0.00012
F21 0.00004 0.00030 0.00014
F22 -0.00015 -0.00029 0.00000
F23 0.00044 -0.00027 -0.00030
F24 -0.00036 0.00011 0.00042
F25 0.00025 0.00040 -0.00012
F26 -0.00058 -0.00018 0.00009
F27 -0.00021 -0.00074 -0.00045
F28 0.00023 -0.00054 -0.00046
F29 0.00021 0.00041 0.00033
F30 -0.00033 -0.00035 0.00003
F31 -0.00007 0.00011 -0.00150
F32 -0.00009 -0.00064 -0.00140
F33 -0.00120 0.00010 -0.00011
F34 -0.00004 -0.00017 0.00033
F35 -0.00012 0.00021 -0.00045
F36 -0.00006 -0.00023 -0.00020
K1 -0.00023 0.00102 -0.00058
K2 0.00071 0.00062 0.00031
Ca1 -0.00119 0.00117 -0.00155
Ca2 0.00004 -0.00024 0.00013
Ca3 0.00508 0.00008 0.00077
Ca4 0.05826 -0.00407 -0.00048
Ca5 0.00018 -0.00040 0.00093
Ca6 0.00033 -0.00067 0.00122
Ca7 0.00000 0.00061 0.00027
Ca8 -0.00007 0.00079 0.00012
Ca9 -0.00001 -0.00105 0.00073
Ca10 -0.00022 -0.00007 -0.00071
Ca11 0.00091 -0.00025 0.00158
Ca12 0.00013 -0.00140 -0.00116
Rb1 -0.00023 0.00011 -0.00020
Rb2 0.00000 0.00067 -0.00060
Rb3 0.00028 0.00099 -0.00015
Rb4 0.00041 -0.00008 0.00050
Rb5 0.00003 0.00096 0.00066
Rb6 0.00094 0.00026 0.00115
Au1 -0.00001 -0.00034 -0.00041
Au2 -0.00054 -0.00058 -0.00252
Au3 0.00010 -0.00023 -0.00046
Au4 -0.00032 -0.00057 0.00091

F18 moved by -0.01500 0.00002 -0.00001; energy -126472.967178
F1 0.00012 -0.00031 0.00023
F2 -0.00004 0.00021 0.00050
F3 -0.00061 -0.00021 -0.00031
F4 -0.00513 0.00011 0.00014
F5 0.00032 0.00004 -0.00043
F6 -0.00076 0.00006 0.00022
F7 -0.00227 -0.00086 -0.00130
F8 0.00158 -0.00057 -0.00072
F9 -0.00028 -0.00010 0.00045
F10 -0.00082 0.00016 -0.00002
F11 -0.02211 0.00031 -0.00263
F12 0.00109 0.00014 0.00001
F13 0.00001 -0.00059 0.00023
F14 0.00027 -0.00009 -0.00113
F15 0.00205 0.00011 0.00266
F16 0.00020 0.00099 0.00025
F17 -0.00041 0.00003 -0.00076
F18 0.09024 -0.00037 0.00149
F19 -0.00095 -0.00033 0.00137
F20 0.00018 0.00014 -0.00028
F21 0.00003 0.00021 0.00023
F22 -0.00015 -0.00030 0.00007
F23 0.00044 -0.00025 -0.00020
F24 -0.00036 0.00010 0.00045
F25 0.00025 0.00040 -0.00003
F26 -0.00058 -0.00017 0.00019
F27 -0.00021 -0.00071 -0.00038
F28 0.00023 -0.00049 -0.00038
F29 0.00021 0.00039 0.00042
F30 -0.00033 -0.00035 0.00012
F31 -0.00005 0.00011 -0.00136
F32 -0.00009 -0.00063 -0.00132
F33 -0.00125 0.00012 0.00006
F34 -0.00004 -0.00018 0.00039
F35 -0.00014 0.00013 -0.00057
F36 -0.00006 -0.00024 -0.00013
K1 -0.00022 0.00077 -0.00032
K2 0.00071 0.00059 0.00023
Ca1 -0.00120 0.00121 -0.00159
Ca2 0.00003 -0.00054 0.00007
Ca3 -0.00417 0.00057 0.00065
Ca4 -0.05788 0.00021 0.00000
Ca5 0.00018 -0.00041 0.00077
Ca6 0.00022 -0.00062 0.00097
Ca7 0.00001 0.00055 0.00006
Ca8 -0.00007 0.00077 -0.00002
Ca9 -0.00001 -0.00102 0.00054
Ca10 -0.00022 -0.00005 -0.00086
Ca11 0.00049 0.00008 0.00203
Ca12 0.00013 -0.00131 -0.00123
Rb1 -0.00018 0.00005 0.00006
Rb2 -0.00001 0.00069 -0.00070
Rb3 0.00028 0.00099 -0.00024
Rb4 0.00041 -0.00010 0.00041
Rb5 0.00003 0.00086 0.00067
Rb6 0.00087 0.00031 0.00091
Au1 -0.00002 -0.00038 -0.00050
Au2 0.00042 0.00062 0.00008
Au3 0.00009 -0.00026 -0.00057
Au4 -0.00035 -0.00072 0.00102

F18 moved by 0.00039 0.01499 -0.00001; energy -126472.967100
F1 0.00011 -0.00071 0.00002
F2 -0.00003 0.00032 0.00107
F3 -0.00015 -0.00376 -0.00188
F4 0.00004 0.02355 -0.00286
F5 0.00038 0.00572 -0.00006
F6 -0.00078 -0.00054 0.00247
F7 0.00016 -0.00267 -0.01150
F8 -0.00002 0.01827 0.00092
F9 -0.00027 0.00281 0.00219
F10 -0.00083 0.00119 -0.00113
F11 0.00065 -0.01528 -0.00126
F12 0.00112 0.00360 -0.00042
F13 -0.00033 0.00247 -0.00253
F14 0.00055 0.00305 -0.00258
F15 0.00209 0.00079 0.00291
F16 -0.00006 0.00316 0.00839
F17 -0.00041 -0.00056 0.00006
F18 0.00058 -0.10119 0.00503
F19 -0.00166 -0.00514 0.00683
F20 0.00024 0.00152 -0.00305
F21 -0.00003 -0.00067 0.00048
F22 -0.00015 -0.00036 0.00015
F23 0.00045 -0.00015 -0.00002
F24 -0.00037 0.00006 0.00006
F25 0.00025 0.00028 0.00021
F26 -0.00058 -0.00017 0.00042
F27 -0.00021 -0.00042 -0.00026
F28 0.00027 0.00022 -0.00017
F29 0.00021 0.00012 0.00049
F30 -0.00032 -0.00024 0.00041
F31 0.00001 0.00007 -0.00071
F32 -0.00007 -0.00054 -0.00118
F33 -0.00141 0.00030 0.00115
F34 -0.00004 -0.00019 0.00032
F35 -0.00020 -0.00095 -0.00277
F36 -0.00007 -0.00036 -0.00002
K1 -0.00016 -0.00437 0.00336
K2 0.00069 0.00010 -0.00085
Ca1 -0.00121 -0.00376 -0.00039
Ca2 0.00006 -0.00940 -0.00603
Ca3 0.00080 0.01919 -0.00362
Ca4 -0.00097 0.05260 -0.00033
Ca5 0.00018 0.00023 0.00018
Ca6 0.00032 0.00488 -0.00379
Ca7 0.00005 -0.00017 -0.00080
Ca8 -0.00007 0.00052 -0.00001
Ca9 -0.00002 -0.00072 -0.00002
Ca10 -0.00022 0.00017 -0.00107
Ca11 0.00046 0.00529 0.01009
Ca12 0.00014 -0.00038 -0.00054
Rb1 -0.00025 -0.00593 0.00071
Rb2 0.00001 0.00119 0.00034
Rb3 0.00028 0.00103 -0.00028
Rb4 0.00041 -0.00023 0.00023
Rb5 0.00002 -0.00034 0.00162
Rb6 0.00089 0.00081 -0.00079
Au1 -0.00009 -0.00054 -0.00074
Au2 0.00022 0.00803 0.00081
Au3 0.00006 -0.00044 -0.00096
Au4 -0.00063 -0.00147 0.00165

F18 moved by -0.00039 -0.01499 0.00001; energy -126472.967093
F1 0.00012 0.00009 0.00036
F2 -0.00007 0.00007 -0.00013
F3 -0.00019 0.00325 0.00117
F4 -0.00022 -0.02436 0.00350
F5 0.00033 -0.00578 -0.00071
F6 -0.00078 0.00064 -0.00213
F7 0.00010 0.00080 0.00952
F8 -0.00110 -0.01727 -0.00072
F9 -0.00029 -0.00304 -0.00133
F10 -0.00081 -0.00082 0.00102
F11 -0.00039 0.01581 0.00034
F12 0.00105 -0.00331 0.00049
F13 -0.00031 -0.00344 0.00299
F14 -0.00004 -0.00346 0.00069
F15 0.00199 -0.00059 0.00233
F16 0.00020 -0.00128 -0.00807
F17 -0.00039 0.00062 -0.00167
F18 0.00031 0.10214 -0.00435
F19 -0.00063 0.00489 -0.00470
F20 0.00015 -0.00132 0.00263
F21 0.00009 0.00117 -0.00011
F22 -0.00016 -0.00023 -0.00007
F23 0.00043 -0.00037 -0.00047
F24 -0.00036 0.00016 0.00081
F25 0.00025 0.00053 -0.00035
F26 -0.00058 -0.00018 -0.00014
F27 -0.00022 -0.00102 -0.00057
F28 0.00019 -0.00125 -0.00067
F29 0.00021 0.00067 0.00026
F30 -0.00033 -0.00046 -0.00025
F31 -0.00013 0.00014 -0.00215
F32 -0.00011 -0.00073 -0.00154
F33 -0.00104 -0.00008 -0.00118
F34 -0.00004 -0.00016 0.00040
F35 -0.00006 0.00128 0.00171
F36 -0.00006 -0.00011 -0.00032
K1 -0.00028 0.00611 -0.00425
K2 0.00073 0.00110 0.00137
Ca1 -0.00118 0.00609 -0.00272
Ca2 0.00001 0.00854 0.00624
Ca3 0.00012 -0.01770 0.00409
Ca4 0.00120 -0.05433 -0.00013
Ca5 0.00018 -0.00103 0.00151
Ca6 0.00024 -0.00620 0.00589
Ca7 -0.00004 0.00132 0.00112
Ca8 -0.00007 0.00103 0.00011
Ca9 0.00000 -0.00135 0.00128
Ca10 -0.00022 -0.00028 -0.00051
Ca11 0.00094 -0.00544 -0.00640
Ca12 0.00011 -0.00232 -0.00184
Rb1 -0.00016 0.00604 -0.00086
Rb2 -0.00002 0.00019 -0.00163
Rb3 0.00028 0.00095 -0.00012
Rb4 0.00042 0.00006 0.00068
Rb5 0.00004 0.00214 -0.00028
Rb6 0.00092 -0.00022 0.00283
Au1 0.00005 -0.00019 -0.00017
Au2 -0.00037 -0.00771 -0.00298
Au3 0.00013 -0.00006 -0.00008
Au4 -0.00005 0.00018 0.00027

F18 moved by 0.00004 0.00004 0.01500; energy -126472.967388
F1 0.00013 -0.00037 0.00217
F2 0.00001 0.00094 0.00190
F3 -0.00014 0.00020 0.00482
F4 -0.00017 -0.00117 -0.00655
F5 0.00037 0.00097 -0.00370
F6 -0.00073 0.00261 0.00109
F7 0.00037 -0.00629 0.00052
F8 0.00054 0.00234 -0.01588
F9 -0.00028 0.00021 -0.00033
F10 -0.00080 -0.00163 0.00071
F11 0.00178 -0.00007 0.02276
F12 0.00113 -0.00065 -0.00240
F13 -0.00029 -0.00747 -0.00061
F14 0.00064 0.00107 -0.00386
F15 0.00215 0.00025 0.00365
F16 0.00004 0.00490 -0.00322
F17 -0.00042 0.00050 0.00202
F18 -0.00053 0.00345 -0.06257
F19 -0.00153 -0.00137 0.00545
F20 0.00022 -0.00135 -0.00029
F21 -0.00002 -0.00012 0.00187
F22 -0.00014 -0.00036 0.00163
F23 0.00051 -0.00004 0.00189
F24 -0.00037 -0.00016 0.00198
F25 0.00025 0.00040 0.00202
F26 -0.00059 0.00001 0.00201
F27 -0.00021 -0.00045 0.00104
F28 0.00026 -0.00057 0.00107
F29 0.00022 0.00040 0.00226
F30 -0.00029 -0.00033 0.00178
F31 0.00006 0.00011 0.00052
F32 0.00002 -0.00038 0.00003
F33 -0.00151 0.00031 0.00180
F34 -0.00003 -0.00032 0.00205
F35 -0.00013 -0.00033 0.00169
F36 -0.00008 -0.00026 0.00138
K1 -0.00022 0.00138 0.00241
K2 0.00067 -0.00022 -0.00069
Ca1 -0.00129 0.00472 -0.00080
Ca2 0.00008 -0.00331 0.00468
Ca3 0.00023 0.00446 0.02293
Ca4 0.00027 -0.00149 0.02484
Ca5 0.00019 -0.00106 -0.00274
Ca6 0.00028 -0.00772 -0.00583
Ca7 0.00006 0.00028 -0.00315
Ca8 -0.00006 0.00096 -0.00330
Ca9 -0.00003 -0.00096 -0.00271
Ca10 -0.00023 0.00005 -0.00413
Ca11 0.00064 0.00357 -0.00304
Ca12 0.00009 -0.00093 -0.00478
Rb1 -0.00021 -0.00057 0.00445
Rb2 -0.00002 0.00173 -0.00316
Rb3 0.00028 0.00118 -0.00214
Rb4 0.00040 -0.00030 -0.00124
Rb5 0.00007 0.00096 -0.00052
Rb6 0.00085 -0.00002 -0.00156
Au1 -0.00018 -0.00099 -0.00189
Au2 -0.00157 0.00548 0.01291
Au3 -0.00007 -0.00079 -0.00269
Au4 -0.00057 -0.00151 0.00147

F18 moved by -0.00004 -0.00004 -0.01500; energy -126472.967376
F1 0.00010 -0.00025 -0.00180
F2 -0.00010 -0.00054 -0.00095
F3 -0.00020 -0.00071 -0.00558
F4 0.00000 0.00109 0.00705
F5 0.00034 -0.00099 0.00295
F6 -0.00083 -0.00254 -0.00072
F7 -0.00010 0.00424 -0.00250
F8 -0.00167 -0.00216 0.01591
F9 -0.00028 -0.00042 0.00123
F10 -0.00084 0.00202 -0.00082
F11 -0.00161 0.00069 -0.02454
F12 0.00103 0.00097 0.00249
F13 -0.00035 0.00656 0.00109
F14 -0.00012 -0.00145 0.00193
F15 0.00193 -0.00005 0.00160
F16 0.00010 -0.00305 0.00366
F17 -0.00038 -0.00046 -0.00363
F18 0.00148 -0.00536 0.06441
F19 -0.00076 0.00110 -0.00328
F20 0.00018 0.00153 -0.00016
F21 0.00009 0.00061 -0.00150
F22 -0.00017 -0.00022 -0.00156
F23 0.00037 -0.00048 -0.00239
F24 -0.00036 0.00036 -0.00111
F25 0.00025 0.00040 -0.00216
F26 -0.00057 -0.00036 -0.00173
F27 -0.00022 -0.00099 -0.00187
F28 0.00020 -0.00045 -0.00190
F29 0.00020 0.00040 -0.00151
F30 -0.00037 -0.00037 -0.00162
F31 -0.00018 0.00010 -0.00338
F32 -0.00020 -0.00088 -0.00275
F33 -0.00095 -0.00009 -0.00182
F34 -0.00004 -0.00004 -0.00132
F35 -0.00013 0.00065 -0.00274
F36 -0.00005 -0.00021 -0.00171
K1 -0.00022 0.00032 -0.00322
K2 0.00075 0.00142 0.00121
Ca1 -0.00110 -0.00244 -0.00234
Ca2 -0.00001 0.00238 -0.00460
Ca3 0.00071 -0.00252 -0.02294
Ca4 0.00000 0.00204 -0.02504
Ca5 0.00016 0.00027 0.00443
Ca6 0.00028 0.00656 0.00796
Ca7 -0.00004 0.00086 0.00347
Ca8 -0.00008 0.00059 0.00341
Ca9 0.00001 -0.00111 0.00397
Ca10 -0.00021 -0.00016 0.00255
Ca11 0.00076 -0.00364 0.00670
Ca12 0.00016 -0.00176 0.00239
Rb1 -0.00020 0.00066 -0.00459
Rb2 0.00002 -0.00037 0.00189
Rb3 0.00027 0.00080 0.00174
Rb4 0.00043 0.00012 0.00215
Rb5 -0.00001 0.00084 0.00188
Rb6 0.00096 0.00060 0.00360
Au1 0.00015 0.00026 0.00097
Au2 0.00139 -0.00498 -0.01499
Au3 0.00026 0.00029 0.00165
Au4 -0.00012 0.00019 0.00048

F19 moved by 0.01500 -0.00002 0.00001; energy -126472.967563
F1 0.00012 -0.00031 0.00012
F2 -0.00005 0.00018 0.00042
F3 -0.00017 -0.00027 -0.00045
F4 -0.00007 -0.00012 0.00039
F5 0.00036 0.00003 -0.00040
F6 -0.00078 0.00003 0.00014
F7 0.00134 0.00122 0.00029
F8 -0.01150 0.00071 -0.00009
F9 -0.00028 -0.00009 0.00039
F10 -0.00082 0.00019 -0.00013
F11 0.00012 0.00023 -0.00070
F12 0.00109 0.00020 -0.00003
F13 -0.00043 -0.00047 0.00015
F14 0.00023 -0.00017 -0.00092
F15 0.00203 0.00009 0.00255
F16 0.00007 0.00092 0.00018
F17 -0.00040 0.00002 -0.00088
F18 0.00023 -0.00039 -0.00019
F19 -0.03813 -0.00929 0.02149
F20 0.00046 -0.00114 -0.00011
F21 -0.00001 0.00051 -0.00011
F22 -0.00015 -0.00027 -0.00003
F23 0.00044 -0.00026 -0.00032
F24 -0.00035 0.00030 0.00039
F25 0.00025 0.00041 -0.00015
F26 -0.00058 -0.00021 0.00008
F27 -0.00021 -0.00069 -0.00042
F28 0.00023 -0.00055 -0.00035
F29 0.00021 0.00036 0.00022
F30 -0.00033 -0.00039 0.00005
F31 -0.00008 0.00012 -0.00101
F32 -0.00010 -0.00065 -0.00142
F33 -0.00104 -0.00016 0.00024
F34 -0.00004 -0.00011 0.00026
F35 0.00143 0.00260 -0.00166
F36 -0.00006 -0.00024 -0.00024
K1 -0.00022 0.00075 -0.00038
K2 0.00071 0.00060 0.00032
Ca1 -0.00119 0.00111 -0.00142
Ca2 0.00004 -0.00049 0.00010
Ca3 0.00040 0.00048 0.00098
Ca4 0.00013 0.00031 -0.00060
Ca5 0.00018 -0.00039 0.00096
Ca6 0.00028 -0.00057 0.00118
Ca7 0.00001 0.00067 0.00015
Ca8 -0.00007 0.00067 0.00015
Ca9 -0.00002 -0.00090 0.00086
Ca10 -0.00022 -0.00008 -0.00062
Ca11 0.00191 -0.01008 0.00153
Ca12 0.00009 -0.00161 -0.00075
Rb1 -0.00029 -0.00006 -0.00006
Rb2 0.00000 0.00069 -0.00057
Rb3 0.00028 0.00100 -0.00012
Rb4 0.00041 -0.00008 0.00050
Rb5 0.00004 0.00079 0.00048
Rb6 0.01913 0.00281 0.00483
Au1 -0.00001 -0.00033 -0.00038
Au2 0.02567 0.01280 -0.02519
Au3 0.00010 -0.00024 -0.00044
Au4 -0.00030 -0.00029 0.00073

F19 moved by -0.01500 0.00002 -0.00001; energy -126472.967594
F1 0.00012 -0.00030 0.00026
F2 -0.00004 0.00021 0.00053
F3 -0.00017 -0.00021 -0.00028
F4 -0.00010 -0.00018 0.00018
F5 0.00035 -0.00010 -0.00036
F6 -0.00078 0.00006 0.00022
F7 -0.00107 -0.00323 -0.00231
F8 0.01032 -0.00033 -0.00005
F9 -0.00028 -0.00014 0.00049
F10 -0.00082 0.00018 0.00003
F11 0.00012 0.00038 -0.00058
F12 0.00108 0.00009 0.00012
F13 -0.00022 -0.00049 0.00033
F14 0.00028 -0.00025 -0.00098
F15 0.00205 0.00011 0.00271
F16 0.00007 0.00092 0.00016
F17 -0.00040 0.00003 -0.00073
F18 0.00061 0.00061 0.00057
F19 0.03643 0.00877 -0.02103
F20 -0.00006 0.00135 -0.00033
F21 0.00006 -0.00003 0.00048
F22 -0.00015 -0.00032 0.00011
F23 0.00044 -0.00026 -0.00017
F24 -0.00038 -0.00010 0.00048
F25 0.00025 0.00040 0.00002
F26 -0.00058 -0.00013 0.00021
F27 -0.00021 -0.00075 -0.00041
F28 0.00023 -0.00047 -0.00050
F29 0.00021 0.00043 0.00054
F30 -0.00033 -0.00030 0.00011
F31 -0.00002 0.00011 -0.00180
F32 -0.00009 -0.00061 -0.00130
F33 -0.00140 0.00042 -0.00033
F34 -0.00004 -0.00025 0.00047
F35 -0.00168 -0.00236 0.00064
F36 -0.00006 -0.00023 -0.00008
K1 -0.00023 0.00099 -0.00047
K2 0.00071 0.00060 0.00020
Ca1 -0.00120 0.00123 -0.00173
Ca2 0.00004 -0.00037 0.00005
Ca3 0.00051 0.00020 0.00042
Ca4 0.00017 -0.00015 0.00029
Ca5 0.00018 -0.00041 0.00072
Ca6 0.00028 -0.00069 0.00095
Ca7 0.00000 0.00045 0.00018
Ca8 -0.00007 0.00089 -0.00005
Ca9 -0.00001 -0.00117 0.00037
Ca10 -0.00022 -0.00002 -0.00097
Ca11 -0.00064 0.01018 0.00216
Ca12 0.00016 -0.00106 -0.00165
Rb1 -0.00012 0.00018 -0.00008
Rb2 0.00000 0.00067 -0.00073
Rb3 0.00028 0.00098 -0.00028
Rb4 0.00041 -0.00010 0.00040
Rb5 0.00002 0.00102 0.00088
Rb6 -0.01732 -0.00168 -0.00190
Au1 -0.00003 -0.00040 -0.00054
Au2 -0.02627 -0.01319 0.02373
Au3 0.00009 -0.00026 -0.00060
Au4 -0.00039 -0.00103 0.00124

F19 moved by 0.00039 0.01499 -0.00001; energy -126472.966960
F1 0.00011 -0.00043 -0.00027
F2 -0.00006 0.00012 0.00014
F3 -0.00016 -0.00076 -0.00101
F4 -0.00006 0.00025 0.00294
F5 0.00039 0.00165 0.00015
F6 -0.00079 -0.00011 0.00014
F7 0.00135 0.00211 0.00974
F8 -0.00087 -0.00949 -0.00292
F9 -0.00028 0.00044 0.00036
F10 -0.00081 0.00027 -0.00076
F11 0.00012 -0.00114 -0.00072
F12 0.00111 0.00102 -0.00076
F13 -0.00029 -0.00039 -0.00123
F14 0.00054 0.00244 -0.00211
F15 0.00198 0.00014 0.00210
F16 0.00006 0.00098 0.00107
F17 -0.00040 -0.00008 -0.00124
F18 0.00064 -0.00490 -0.00106
F19 -0.01196 -0.11879 0.07359
F20 0.00056 0.01318 0.00003
F21 -0.00049 -0.00322 -0.00170
F22 -0.00016 -0.00024 -0.00071
F23 0.00043 -0.00008 -0.00091
F24 -0.00035 0.00136 -0.00174
F25 0.00025 0.00037 -0.00065
F26 -0.00058 -0.00046 0.00008
F27 -0.00021 0.00026 -0.00055
F28 0.00032 0.00150 -0.00011
F29 0.00021 -0.00072 -0.00085
F30 -0.00032 -0.00017 0.00039
F31 0.00020 -0.00024 0.00052
F32 -0.00012 -0.00072 -0.00167
F33 -0.00159 0.00050 0.00202
F34 -0.00005 0.00026 -0.00106
F35 0.00133 0.00520 -0.00943
F36 -0.00006 -0.00054 -0.00061
K1 -0.00014 -0.00316 -0.00272
K2 0.00070 0.00052 0.00057
Ca1 -0.00119 0.00019 -0.00017
Ca2 0.00003 -0.00196 -0.00079
Ca3 0.00051 0.00324 0.00376
Ca4 0.00016 0.00378 -0.00663
Ca5 0.00018 -0.00023 0.00161
Ca6 0.00028 0.00026 0.00137
Ca7 0.00012 -0.00140 -0.00150
Ca8 -0.00007 -0.00077 0.00185
Ca9 -0.00003 0.00078 0.00046
Ca10 -0.00022 0.00028 0.00064
Ca11 -0.00715 0.03416 -0.00083
Ca12 0.00017 0.00022 0.00561
Rb1 -0.00023 -0.00294 0.00103
Rb2 0.00001 0.00083 0.00000
Rb3 0.00027 0.00110 0.00021
Rb4 0.00041 -0.00026 0.00062
Rb5 0.00000 -0.00325 0.00203
Rb6 0.00372 0.01208 0.01272
Au1 0.00004 -0.00018 0.00002
Au2 0.01300 0.06662 -0.08310
Au3 0.00014 -0.00019 0.00007
Au4 -0.00059 0.00060 0.00194

F19 moved by -0.00039 -0.01499 0.00001; energy -126472.966947
F1 0.00012 -0.00018 0.00064
F2 -0.00004 0.00028 0.00079
F3 -0.00017 0.00028 0.00027
F4 -0.00011 -0.00056 -0.00241
F5 0.00032 -0.00173 -0.00092
F6 -0.00078 0.00020 0.00021
F7 -0.00113 -0.00410 -0.01188
F8 -0.00022 0.00962 0.00270
F9 -0.00028 -0.00068 0.00051
F10 -0.00083 0.00011 0.00065
F11 0.00012 0.00175 -0.00057
F12 0.00106 -0.00074 0.00085
F13 -0.00035 -0.00056 0.00170
F14 -0.00003 -0.00290 0.00026
F15 0.00210 0.00006 0.00315
F16 0.00008 0.00086 -0.00075
F17 -0.00040 0.00013 -0.00038
F18 0.00019 0.00517 0.00142
F19 0.00840 0.12193 -0.06823
F20 -0.00019 -0.01330 -0.00045
F21 0.00055 0.00379 0.00206
F22 -0.00015 -0.00034 0.00079
F23 0.00045 -0.00044 0.00041
F24 -0.00037 -0.00116 0.00264
F25 0.00025 0.00043 0.00051
F26 -0.00058 0.00012 0.00019
F27 -0.00022 -0.00172 -0.00028
F28 0.00013 -0.00256 -0.00073
F29 0.00021 0.00153 0.00161
F30 -0.00033 -0.00054 -0.00024
F31 -0.00033 0.00045 -0.00342
F32 -0.00007 -0.00055 -0.00106
F33 -0.00086 -0.00031 -0.00209
F34 -0.00003 -0.00061 0.00180
F35 -0.00164 -0.00493 0.00859
F36 -0.00007 0.00007 0.00027
K1 -0.00031 0.00497 0.00190
K2 0.00071 0.00068 -0.00004
Ca1 -0.00120 0.00215 -0.00297
Ca2 0.00004 0.00113 0.00096
Ca3 0.00040 -0.00258 -0.00235
Ca4 0.00014 -0.00366 0.00640
Ca5 0.00018 -0.00057 0.00008
Ca6 0.00028 -0.00151 0.00079
Ca7 -0.00011 0.00259 0.00185
Ca8 -0.00007 0.00234 -0.00176
Ca9 0.00001 -0.00287 0.00082
Ca10 -0.00022 -0.00040 -0.00222
Ca11 0.00936 -0.03811 0.00440
Ca12 0.00008 -0.00298 -0.00807
Rb1 -0.00017 0.00307 -0.00119
Rb2 -0.00001 0.00054 -0.00129
Rb3 0.00028 0.00088 -0.00060
Rb4 0.00041 0.00009 0.00029
Rb5 0.00007 0.00513 -0.00073
Rb6 -0.00185 -0.01159 -0.01031
Au1 -0.00007 -0.00055 -0.00094
Au2 -0.01267 -0.06552 0.07749
Au3 0.00006 -0.00030 -0.00110
Au4 -0.00008 -0.00189 -0.00004

F19 moved by 0.00004 0.00004 0.01500; energy -126472.966460
F1 0.00013 -0.00025 0.00179
F2 -0.00001 0.00054 0.00176
F3 -0.00017 0.00018 0.00152
F4 -0.00009 0.00107 -0.00087
F5 0.00031 -0.00103 -0.00042
F6 -0.00076 0.00043 0.00130
F7 0.00095 0.00229 -0.00696
F8 -0.00075 -0.00513 -0.00521
F9 -0.00029 -0.00033 0.00155
F10 -0.00085 0.00010 0.00166
F11 0.00012 0.00141 0.00125
F12 0.00104 -0.00063 0.00150
F13 -0.00036 -0.00123 0.00258
F14 0.00042 -0.00119 -0.00282
F15 0.00226 0.00035 0.00445
F16 0.00006 0.00142 0.00097
F17 -0.00041 0.00012 0.00109
F18 0.00007 0.00582 0.00453
F19 0.01925 0.06572 -0.18607
F20 0.00019 -0.00316 -0.00257
F21 0.00038 -0.00232 0.00515
F22 -0.00014 -0.00080 0.00147
F23 0.00049 -0.00012 0.00149
F24 -0.00036 -0.00253 0.00106
F25 0.00025 0.00027 0.00179
F26 -0.00059 0.00049 0.00229
F27 -0.00022 -0.00089 0.00002
F28 0.00021 -0.00013 -0.00164
F29 0.00022 0.00019 0.00311
F30 -0.00032 0.00083 0.00097
F31 0.00057 0.00265 0.00220
F32 0.00003 -0.00016 0.00013
F33 0.00028 0.00642 -0.00691
F34 -0.00002 -0.00124 0.00204
F35 -0.00169 -0.00809 -0.00119
F36 -0.00008 -0.00033 0.00155
K1 -0.00024 0.00186 0.00187
K2 0.00071 0.00052 -0.00121
Ca1 -0.00124 0.00228 -0.00483
Ca2 0.00005 -0.00014 -0.00095
Ca3 0.00041 -0.00116 -0.00544
Ca4 0.00017 -0.00472 0.00112
Ca5 0.00019 -0.00053 -0.00197
Ca6 0.00030 -0.00166 -0.00202
Ca7 -0.00021 -0.00263 0.00071
Ca8 -0.00006 0.00226 -0.00204
Ca9 -0.00004 -0.00229 -0.00424
Ca10 -0.00023 0.00074 -0.00430
Ca11 -0.00021 0.01039 0.01529
Ca12 0.00018 0.00396 -0.00626
Rb1 -0.00018 0.00366 -0.00048
Rb2 -0.00002 0.00060 -0.00252
Rb3 0.00028 0.00092 -0.00204
Rb4 0.00040 -0.00058 -0.00094
Rb5 -0.00001 0.00299 0.00235
Rb6 0.00352 0.00683 0.01969
Au1 -0.00025 -0.00118 -0.00236
Au2 -0.02193 -0.07787 0.16155
Au3 -0.00004 -0.00061 -0.00241
Au4 -0.00155 -0.00453 0.00687

F19 moved by -0.00004 -0.00004 -0.01500; energy -126472.966378
F1 0.00010 -0.00036 -0.00142
F2 -0.00009 -0.00014 -0.00082
F3 -0.00017 -0.00066 -0.00225
F4 -0.00008 -0.00135 0.00147
F5 0.00039 0.00099 -0.00033
F6 -0.00080 -0.00035 -0.00095
F7 -0.00070 -0.00417 0.00506
F8 -0.00027 0.00579 0.00506
F9 -0.00027 0.00011 -0.00067
F10 -0.00079 0.00028 -0.00177
F11 0.00013 -0.00084 -0.00252
F12 0.00112 0.00094 -0.00143
F13 -0.00029 0.00026 -0.00213
F14 0.00010 0.00081 0.00092
F15 0.00182 -0.00015 0.00079
F16 0.00008 0.00043 -0.00061
F17 -0.00039 -0.00007 -0.00270
F18 0.00076 -0.00570 -0.00416
F19 -0.02355 -0.07425 0.19828
F20 0.00021 0.00347 0.00213
F21 -0.00030 0.00278 -0.00473
F22 -0.00017 0.00020 -0.00140
F23 0.00039 -0.00040 -0.00199
F24 -0.00036 0.00273 -0.00021
F25 0.00025 0.00053 -0.00193
F26 -0.00056 -0.00083 -0.00200
F27 -0.00021 -0.00055 -0.00085
F28 0.00025 -0.00087 0.00079
F29 0.00020 0.00059 -0.00236
F30 -0.00033 -0.00152 -0.00081
F31 -0.00070 -0.00243 -0.00504
F32 -0.00022 -0.00111 -0.00285
F33 -0.00273 -0.00616 0.00686
F34 -0.00005 0.00088 -0.00132
F35 0.00140 0.00834 0.00004
F36 -0.00005 -0.00014 -0.00188
K1 -0.00020 -0.00016 -0.00274
K2 0.00071 0.00068 0.00173
Ca1 -0.00115 0.00003 0.00171
Ca2 0.00002 -0.00075 0.00108
Ca3 0.00049 0.00192 0.00690
Ca4 0.00013 0.00489 -0.00155
Ca5 0.00017 -0.00027 0.00365
Ca6 0.00026 0.00042 0.00415
Ca7 0.00022 0.00375 -0.00038
Ca8 -0.00007 -0.00071 0.00215
Ca9 0.00001 0.00022 0.00548
Ca10 -0.00021 -0.00084 0.00272
Ca11 0.00154 -0.01035 -0.01143
Ca12 0.00007 -0.00659 0.00390
Rb1 -0.00022 -0.00359 0.00033
Rb2 0.00002 0.00077 0.00123
Rb3 0.00027 0.00106 0.00164
Rb4 0.00043 0.00040 0.00185
Rb5 0.00008 -0.00121 -0.00098
Rb6 -0.00159 -0.00566 -0.01702
Au1 0.00022 0.00045 0.00144
Au2 0.02369 0.08510 -0.17462
Au3 0.00024 0.00011 0.00137
Au4 0.00087 0.00318 -0.00492

F20 moved by 0.01500 -0.00002 0.00001; energy -126472.967594
F1 0.00012 -0.00031 0.00017
F2 -0.00005 0.00019 0.00045
F3 -0.00017 -0.00023 -0.00038
F4 -0.00007 -0.00006 0.00030
F5 0.00009 -0.00008 -0.00057
F6 -0.00078 0.00005 0.00015
F7 0.00349 -0.00069 -0.00103
F8 -0.00058 0.00011 0.00012
F9 -0.00028 -0.00013 0.00039
F10 -0.00082 0.00018 -0.00007
F11 0.00012 0.00031 -0.00065
F12 0.00108 0.00012 0.00001
F13 -0.00032 -0.00049 0.00023
F14 0.00012 -0.00033 -0.00076
F15 0.00204 0.00009 0.00259
F16 0.00007 0.00095 0.00014
F17 -0.00040 0.00003 -0.00083
F18 0.00043 0.00013 0.00019
F19 -0.00087 0.00019 0.00104
F20 -0.03540 0.00032 0.00592
F21 0.00006 0.00025 0.00018
F22 -0.00015 -0.00030 0.00002
F23 0.00044 -0.00026 -0.00028
F24 -0.00019 0.00005 0.00047
F25 0.00025 0.00040 -0.00009
F26 -0.00058 -0.00017 0.00012
F27 -0.00024 -0.00072 -0.00046
F28 0.00103 -0.00031 -0.00048
F29 0.00021 0.00040 0.00037
F30 -0.00032 -0.00033 0.00005
F31 -0.00006 0.00012 -0.00144
F32 -0.00009 -0.00064 -0.00138
F33 -0.00124 0.00013 0.00000
F34 -0.00004 -0.00019 0.00035
F35 0.00265 0.00038 -0.00043
F36 -0.00006 -0.00024 -0.00018
K1 0.01376 -0.00025 -0.00337
K2 0.00071 0.00060 0.00029
Ca1 -0.00119 0.00120 -0.00152
Ca2 0.00003 -0.00045 0.00019
Ca3 0.00045 0.00033 0.00071
Ca4 0.00009 -0.00003 -0.00018
Ca5 0.00018 -0.00040 0.00088
Ca6 0.00028 -0.00065 0.00111
Ca7 0.00002 0.00050 0.00020
Ca8 -0.00009 0.00081 0.00012
Ca9 -0.00001 -0.00105 0.00065
Ca10 -0.00022 -0.00005 -0.00076
Ca11 0.00296 -0.00109 0.00182
Ca12 0.00009 -0.00132 -0.00120
Rb1 -0.00020 0.00014 -0.00007
Rb2 0.00000 0.00068 -0.00063
Rb3 0.00028 0.00099 -0.00018
Rb4 0.00041 -0.00009 0.00048
Rb5 0.01236 0.00190 -0.00247
Rb6 0.00092 0.00028 0.00102
Au1 -0.00001 -0.00035 -0.00043
Au2 -0.00005 0.00007 -0.00124
Au3 0.00010 -0.00024 -0.00049
Au4 -0.00024 -0.00056 0.00081

F20 moved by -0.01500 0.00002 -0.00001; energy -126472.967588
F1 0.00012 -0.00031 0.00020
F2 -0.00005 0.00020 0.00049
F3 -0.00017 -0.00025 -0.00035
F4 -0.00010 -0.00022 0.00029
F5 0.00062 0.00001 -0.00023
F6 -0.00078 0.00004 0.00020
F7 -0.00323 -0.00111 -0.00097
F8 -0.00057 0.00016 0.00004
F9 -0.00028 -0.00010 0.00048
F10 -0.00082 0.00019 -0.00003
F11 0.00012 0.00029 -0.00064
F12 0.00108 0.00017 0.00006
F13 -0.00032 -0.00047 0.00024
F14 0.00039 -0.00008 -0.00112
F15 0.00205 0.00011 0.00265
F16 0.00007 0.00090 0.00020
F17 -0.00040 0.00002 -0.00078
F18 0.00040 0.00005 0.00015
F19 -0.00140 -0.00052 0.00107
F20 0.03579 0.00086 -0.00627
F21 0.00000 0.00025 0.00017
F22 -0.00015 -0.00029 0.00006
F23 0.00044 -0.00025 -0.00021
F24 -0.00053 0.00019 0.00039
F25 0.00025 0.00040 -0.00005
F26 -0.00058 -0.00018 0.00016
F27 -0.00019 -0.00072 -0.00035
F28 -0.00058 -0.00075 -0.00035
F29 0.00021 0.00040 0.00038
F30 -0.00033 -0.00037 0.00011
F31 -0.00006 0.00008 -0.00143
F32 -0.00009 -0.00063 -0.00134
F33 -0.00121 0.00008 -0.00005
F34 -0.00004 -0.00015 0.00037
F35 -0.00291 0.00005 -0.00060
F36 -0.00006 -0.00024 -0.00015
K1 -0.01417 0.00164 0.00162
K2 0.00071 0.00060 0.00023
Ca1 -0.00120 0.00114 -0.00161
Ca2 0.00004 -0.00042 -0.00002
Ca3 0.00045 0.00034 0.00072
Ca4 0.00021 0.00019 -0.00018
Ca5 0.00018 -0.00040 0.00081
Ca6 0.00028 -0.00061 0.00103
Ca7 -0.00001 0.00068 0.00012
Ca8 -0.00004 0.00073 -0.00003
Ca9 -0.00001 -0.00102 0.00062
Ca10 -0.00022 -0.00006 -0.00082
Ca11 -0.00159 0.00049 0.00185
Ca12 0.00017 -0.00140 -0.00116
Rb1 -0.00021 -0.00001 -0.00007
Rb2 0.00000 0.00068 -0.00066
Rb3 0.00028 0.00099 -0.00022
Rb4 0.00041 -0.00008 0.00042
Rb5 -0.01231 -0.00040 0.00465
Rb6 0.00089 0.00031 0.00104
Au1 -0.00002 -0.00038 -0.00049
Au2 -0.00008 0.00004 -0.00122
Au3 0.00010 -0.00026 -0.00055
Au4 -0.00044 -0.00073 0.00113

F20 moved by 0.00039 0.01499 -0.00001; energy -126472.967035
F1 0.00012 -0.00026 0.00014
F2 -0.00005 0.00008 0.00038
F3 -0.00017 -0.00020 -0.00075
F4 -0.00009 -0.00445 -0.00089
F5 0.00040 -0.00064 0.00220
F6 -0.00079 -0.00027 0.00003
F7 0.00045 0.00152 -0.01297
F8 -0.00049 0.00170 -0.00072
F9 -0.00028 -0.00033 0.00082
F10 -0.00083 0.00048 0.00004
F11 0.00012 0.00064 -0.00167
F12 0.00106 0.00035 0.00080
F13 -0.00032 0.00038 0.00015
F14 0.00069 0.00399 0.00108
F15 0.00205 0.00009 0.00269
F16 0.00009 -0.00030 -0.00063
F17 -0.00040 -0.00002 -0.00098
F18 0.00037 0.00150 -0.00129
F19 -0.00239 0.01329 -0.00231
F20 -0.00107 -0.11109 0.00181
F21 0.00015 0.00162 0.00251
F22 -0.00015 -0.00064 0.00010
F23 0.00043 -0.00043 -0.00060
F24 -0.00031 -0.00447 0.00133
F25 0.00025 0.00035 0.00000
F26 -0.00058 0.00032 0.00022
F27 -0.00022 -0.00141 -0.00169
F28 0.00028 0.00133 -0.00282
F29 0.00020 0.00098 0.00162
F30 -0.00035 0.00055 -0.00086
F31 0.00011 0.00195 -0.00134
F32 -0.00010 -0.00056 -0.00146
F33 -0.00061 0.00294 -0.00265
F34 -0.00002 -0.00138 0.00108
F35 0.00019 0.00280 0.01092
F36 -0.00007 -0.00014 0.00008
K1 -0.00096 0.01052 0.00191
K2 0.00072 0.00076 0.00025
Ca1 -0.00119 0.00060 -0.00217
Ca2 0.00002 0.00153 -0.00102
Ca3 0.00045 -0.00117 0.00188
Ca4 0.00011 0.00234 0.00701
Ca5 0.00018 -0.00028 0.00093
Ca6 0.00028 -0.00022 0.00182
Ca7 -0.00005 -0.00204 0.00312
Ca8 -0.00008 0.00296 0.00096
Ca9 -0.00001 -0.00291 -0.00005
Ca10 -0.00022 0.00030 -0.00142
Ca11 0.00248 0.07925 0.00062
Ca12 0.00004 0.00053 -0.00864
Rb1 -0.00019 -0.00216 -0.00181
Rb2 0.00000 0.00051 -0.00054
Rb3 0.00028 0.00083 -0.00020
Rb4 0.00041 -0.00024 0.00086
Rb5 0.00147 0.00924 -0.00396
Rb6 0.00055 -0.00462 -0.00017
Au1 -0.00002 -0.00035 -0.00045
Au2 -0.00079 -0.00307 0.00307
Au3 0.00012 -0.00010 -0.00031
Au4 -0.00117 -0.00233 0.00391

F20 moved by -0.00039 -0.01499 0.00001; energy -126472.967067
F1 0.00012 -0.00035 0.00023
F2 -0.00004 0.00032 0.00056
F3 -0.00017 -0.00028 0.00000
F4 -0.00008 0.00409 0.00151
F5 0.00031 0.00061 -0.00292
F6 -0.00077 0.00035 0.00031
F7 -0.00018 -0.00356 0.01085
F8 -0.00065 -0.00141 0.00082
F9 -0.00027 0.00010 0.00006
F10 -0.00081 -0.00010 -0.00015
F11 0.00012 -0.00005 0.00037
F12 0.00110 -0.00004 -0.00073
F13 -0.00033 -0.00133 0.00030
F14 -0.00017 -0.00440 -0.00307
F15 0.00203 0.00011 0.00255
F16 0.00005 0.00212 0.00097
F17 -0.00040 0.00007 -0.00064
F18 0.00047 -0.00135 0.00160
F19 0.00006 -0.01328 0.00438
F20 0.00154 0.10428 -0.00204
F21 -0.00009 -0.00114 -0.00211
F22 -0.00015 0.00004 -0.00003
F23 0.00045 -0.00009 0.00009
F24 -0.00042 0.00462 -0.00049
F25 0.00025 0.00045 -0.00014
F26 -0.00057 -0.00066 0.00007
F27 -0.00021 -0.00003 0.00085
F28 0.00018 -0.00228 0.00196
F29 0.00021 -0.00019 -0.00086
F30 -0.00030 -0.00124 0.00101
F31 -0.00023 -0.00172 -0.00150
F32 -0.00008 -0.00071 -0.00126
F33 -0.00184 -0.00271 0.00265
F34 -0.00005 0.00101 -0.00036
F35 -0.00043 -0.00257 -0.01181
F36 -0.00006 -0.00033 -0.00041
K1 0.00050 -0.00877 -0.00293
K2 0.00070 0.00044 0.00027
Ca1 -0.00121 0.00172 -0.00095
Ca2 0.00005 -0.00239 0.00114
Ca3 0.00045 0.00186 -0.00041
Ca4 0.00019 -0.00207 -0.00730
Ca5 0.00018 -0.00052 0.00076
Ca6 0.00028 -0.00102 0.00033
Ca7 0.00007 0.00313 -0.00279
Ca8 -0.00006 -0.00139 -0.00083
Ca9 -0.00002 0.00083 0.00130
Ca10 -0.00022 -0.00039 -0.00015
Ca11 -0.00109 -0.07225 0.00290
Ca12 0.00021 -0.00315 0.00621
Rb1 -0.00022 0.00223 0.00169
Rb2 0.00000 0.00085 -0.00074
Rb3 0.00028 0.00115 -0.00019
Rb4 0.00041 0.00006 0.00005
Rb5 -0.00142 -0.00740 0.00543
Rb6 0.00126 0.00517 0.00217
Au1 -0.00002 -0.00038 -0.00047
Au2 0.00065 0.00314 -0.00540
Au3 0.00008 -0.00039 -0.00072
Au4 0.00049 0.00103 -0.00197

F20 moved by 0.00004 0.00004 0.01500; energy -126472.967435
F1 0.00013 -0.00030 0.00148
F2 0.00000 0.00062 0.00195
F3 -0.00016 -0.00059 0.00080
F4 -0.00009 -0.00324 0.00577
F5 0.00042 0.00169 0.00361
F6 -0.00077 -0.00003 0.00181
F7 0.00015 -0.00892 -0.00437
F8 -0.00047 0.00057 -0.00114
F9 -0.00030 0.00060 0.00259
F10 -0.00085 0.00048 0.00125
F11 0.00011 -0.00055 0.00058
F12 0.00105 0.00117 0.00134
F13 -0.00032 -0.00057 0.00084
F14 0.00111 0.00622 -0.00555
F15 0.00228 0.00056 0.00453
F16 0.00006 0.00025 0.00273
F17 -0.00041 -0.00004 0.00107
F18 0.00049 -0.00274 0.00012
F19 -0.00102 0.00011 -0.00130
F20 0.00627 0.00219 -0.05626
F21 0.00014 0.00248 -0.00038
F22 -0.00014 -0.00010 0.00187
F23 0.00051 -0.00023 0.00220
F24 -0.00032 0.00335 0.00468
F25 0.00025 0.00040 0.00160
F26 -0.00058 -0.00015 0.00114
F27 -0.00022 -0.00144 0.00174
F28 -0.00006 -0.00643 0.00183
F29 0.00022 0.00120 0.00151
F30 -0.00029 -0.00128 0.00135
F31 -0.00013 -0.00044 -0.00201
F32 0.00002 -0.00032 0.00002
F33 -0.00065 0.00019 -0.00389
F34 -0.00003 0.00050 0.00253
F35 -0.00010 0.00716 -0.00514
F36 -0.00007 0.00005 0.00091
K1 -0.00270 0.00342 0.01594
K2 0.00071 0.00047 -0.00155
Ca1 -0.00125 0.00022 -0.00435
Ca2 0.00003 -0.00159 -0.00524
Ca3 0.00046 0.00148 -0.00041
Ca4 0.00013 0.00603 -0.00380
Ca5 0.00019 -0.00053 -0.00181
Ca6 0.00031 0.00023 -0.00231
Ca7 -0.00019 0.00555 -0.00085
Ca8 -0.00005 0.00113 -0.00543
Ca9 0.00000 -0.00130 -0.00038
Ca10 -0.00022 -0.00082 -0.00371
Ca11 0.00062 -0.00013 0.02103
Ca12 0.00012 -0.00689 -0.00320
Rb1 -0.00021 -0.00230 -0.00009
Rb2 -0.00002 0.00071 -0.00202
Rb3 0.00028 0.00099 -0.00158
Rb4 0.00041 0.00014 -0.00107
Rb5 -0.00329 -0.00304 0.02180
Rb6 0.00089 -0.00028 0.00336
Au1 -0.00025 -0.00116 -0.00231
Au2 -0.00033 -0.00018 0.00121
Au3 -0.00007 -0.00077 -0.00277
Au4 -0.00167 -0.00389 0.00773

F20 moved by -0.00004 -0.00004 -0.01500; energy -126472.967442
F1 0.00011 -0.00031 -0.00110
F2 -0.00009 -0.00022 -0.00101
F3 -0.00017 0.00011 -0.00153
F4 -0.00008 0.00298 -0.00525
F5 0.00029 -0.00175 -0.00438
F6 -0.00080 0.00011 -0.00146
F7 0.00011 0.00703 0.00252
F8 -0.00067 -0.00029 0.00130
F9 -0.00026 -0.00083 -0.00172
F10 -0.00079 -0.00011 -0.00135
F11 0.00013 0.00116 -0.00186
F12 0.00111 -0.00089 -0.00125
F13 -0.00033 -0.00039 -0.00037
F14 -0.00060 -0.00666 0.00368
F15 0.00181 -0.00036 0.00072
F16 0.00008 0.00160 -0.00240
F17 -0.00039 0.00009 -0.00269
F18 0.00034 0.00293 0.00023
F19 -0.00125 -0.00043 0.00342
F20 -0.00584 -0.00068 0.05571
F21 -0.00008 -0.00197 0.00072
F22 -0.00017 -0.00049 -0.00180
F23 0.00037 -0.00029 -0.00269
F24 -0.00040 -0.00310 -0.00379
F25 0.00025 0.00040 -0.00174
F26 -0.00058 -0.00021 -0.00086
F27 -0.00021 -0.00001 -0.00255
F28 0.00052 0.00535 -0.00265
F29 0.00020 -0.00041 -0.00076
F30 -0.00036 0.00057 -0.00119
F31 0.00001 0.00064 -0.00086
F32 -0.00021 -0.00095 -0.00274
F33 -0.00180 0.00002 0.00383
F34 -0.00004 -0.00084 -0.00180
F35 -0.00016 -0.00681 0.00398
F36 -0.00006 -0.00052 -0.00125
K1 0.00238 -0.00209 -0.01763
K2 0.00071 0.00073 0.00207
Ca1 -0.00114 0.00212 0.00122
Ca2 0.00004 0.00074 0.00541
Ca3 0.00045 -0.00081 0.00183
Ca4 0.00017 -0.00591 0.00344
Ca5 0.00017 -0.00027 0.00350
Ca6 0.00025 -0.00149 0.00445
Ca7 0.00020 -0.00435 0.00117
Ca8 -0.00008 0.00042 0.00550
Ca9 -0.00003 -0.00077 0.00166
Ca10 -0.00021 0.00070 0.00213
Ca11 0.00076 -0.00044 -0.01736
Ca12 0.00013 0.00415 0.00086
Rb1 -0.00019 0.00243 -0.00005
Rb2 0.00001 0.00066 0.00073
Rb3 0.00027 0.00099 0.00119
Rb4 0.00042 -0.00031 0.00197
Rb5 0.00319 0.00442 -0.01953
Rb6 0.00092 0.00088 -0.00129
Au1 0.00022 0.00043 0.00139
Au2 0.00020 0.00029 -0.00368
Au3 0.00027 0.00027 0.00173
Au4 0.00099 0.00261 -0.00579

F21 moved by 0.01500 -0.00002 0.00001; energy -126472.967195
F1 0.00012 -0.00031 0.00014
F2 -0.00005 0.00019 0.00043
F3 -0.00017 -0.00025 -0.00041
F4 -0.00008 -0.00014 0.00028
F5 0.00035 0.00000 -0.00042
F6 -0.00078 0.00004 0.00014
F7 0.00015 -0.00100 -0.00087
F8 -0.00057 0.00013 -0.00002
F9 -0.00028 -0.00011 0.00039
F10 -0.00082 0.00018 -0.00010
F11 0.00012 0.00028 -0.00069
F12 0.00108 0.00015 -0.00002
F13 -0.00032 -0.00048 0.00018
F14 0.00027 -0.00012 -0.00108
F15 0.00204 0.00009 0.00257
F16 0.00007 0.00092 0.00013
F17 -0.00040 0.00002 -0.00087
F18 0.00042 0.00003 0.00012
F19 -0.00118 -0.00064 0.00142
F20 0.00022 0.00022 -0.00011
F21 -0.08851 -0.00581 0.01149
F22 -0.00018 -0.00027 -0.00004
F23 0.00044 -0.00024 -0.00030
F24 0.00344 0.00053 0.00040
F25 0.00025 0.00040 -0.00015
F26 -0.00069 -0.00020 0.00012
F27 -0.00021 -0.00062 -0.00038
F28 0.00023 -0.00039 -0.00027
F29 0.01132 0.00013 -0.00121
F30 -0.00026 -0.00040 0.00009
F31 0.00269 -0.00158 -0.00182
F32 -0.00009 -0.00065 -0.00139
F33 -0.00094 0.00055 0.00019
F34 -0.00043 -0.00008 0.00022
F35 0.00455 -0.00032 -0.00082
F36 0.00008 -0.00029 -0.00023
K1 -0.00022 0.00077 -0.00044
K2 0.00071 0.00060 0.00031
Ca1 -0.00119 0.00116 -0.00146
Ca2 0.00004 -0.00045 0.00015
Ca3 0.00045 0.00037 0.00083
Ca4 0.00015 0.00014 -0.00016
Ca5 0.00018 -0.00039 0.00094
Ca6 0.00028 -0.00061 0.00116
Ca7 0.00004 0.00061 -0.00025
Ca8 -0.00007 0.00056 0.00016
Ca9 0.00255 -0.00148 -0.00003
Ca10 -0.00016 -0.00006 -0.00059
Ca11 0.00102 -0.00017 0.00110
Ca12 0.06002 -0.00160 -0.00086
Rb1 -0.00020 0.00004 0.00001
Rb2 0.00000 0.00069 -0.00059
Rb3 0.00028 0.00101 -0.00016
Rb4 0.00041 -0.00010 0.00047
Rb5 0.00003 0.00069 0.00053
Rb6 0.00425 0.00930 -0.00731
Au1 -0.00001 -0.00034 -0.00041
Au2 -0.00006 0.00017 -0.00124
Au3 0.00010 -0.00024 -0.00046
Au4 -0.00039 -0.00075 0.00118

F21 moved by -0.01500 0.00002 -0.00001; energy -126472.967194
F1 0.00012 -0.00029 0.00023
F2 -0.00004 0.00021 0.00051
F3 -0.00017 -0.00023 -0.00032
F4 -0.00008 -0.00016 0.00028
F5 0.00035 -0.00006 -0.00034
F6 -0.00078 0.00005 0.00021
F7 0.00011 -0.00093 -0.00109
F8 -0.00058 0.00015 0.00017
F9 -0.00028 -0.00012 0.00049
F10 -0.00082 0.00019 0.00000
F11 0.00012 0.00032 -0.00060
F12 0.00108 0.00014 0.00010
F13 -0.00032 -0.00048 0.00029
F14 0.00024 -0.00029 -0.00081
F15 0.00205 0.00011 0.00268
F16 0.00007 0.00092 0.00020
F17 -0.00040 0.00003 -0.00075
F18 0.00041 0.00016 0.00022
F19 -0.00111 0.00040 0.00072
F20 0.00017 -0.00003 -0.00033
F21 0.08860 0.00998 -0.01240
F22 -0.00013 -0.00031 0.00014
F23 0.00044 -0.00029 -0.00018
F24 -0.00416 -0.00033 0.00042
F25 0.00025 0.00041 0.00001
F26 -0.00047 -0.00016 0.00013
F27 -0.00022 -0.00086 -0.00045
F28 0.00023 -0.00067 -0.00057
F29 -0.01089 0.00074 0.00231
F30 -0.00039 -0.00033 0.00006
F31 -0.00279 0.00181 -0.00104
F32 -0.00009 -0.00063 -0.00134
F33 -0.00152 -0.00035 -0.00022
F34 0.00036 -0.00033 0.00065
F35 -0.00483 0.00060 -0.00038
F36 -0.00021 -0.00016 -0.00011
K1 -0.00023 0.00097 -0.00041
K2 0.00071 0.00060 0.00021
Ca1 -0.00120 0.00117 -0.00168
Ca2 0.00004 -0.00040 0.00000
Ca3 0.00045 0.00030 0.00059
Ca4 0.00015 0.00004 -0.00017
Ca5 0.00018 -0.00041 0.00074
Ca6 0.00028 -0.00064 0.00098
Ca7 -0.00003 0.00061 0.00058
Ca8 -0.00006 0.00106 -0.00011
Ca9 -0.00256 -0.00048 0.00151
Ca10 -0.00027 -0.00010 -0.00101
Ca11 0.00037 -0.00001 0.00253
Ca12 -0.05984 -0.00512 -0.00043
Rb1 -0.00020 0.00008 -0.00015
Rb2 0.00000 0.00068 -0.00070
Rb3 0.00028 0.00097 -0.00023
Rb4 0.00041 -0.00006 0.00044
Rb5 0.00003 0.00115 0.00084
Rb6 -0.00244 -0.00845 0.00910
Au1 -0.00002 -0.00038 -0.00051
Au2 -0.00007 -0.00006 -0.00121
Au3 0.00009 -0.00025 -0.00059
Au4 -0.00028 -0.00054 0.00075

F21 moved by 0.00039 0.01499 -0.00001; energy -126472.967228
F1 0.00012 -0.00063 0.00021
F2 -0.00006 0.00006 0.00007
F3 -0.00017 -0.00037 -0.00059
F4 -0.00008 -0.00018 0.00075
F5 0.00036 0.00038 -0.00038
F6 -0.00078 -0.00002 0.00001
F7 0.00009 -0.00182 0.00131
F8 -0.00052 0.00027 -0.00091
F9 -0.00027 0.00001 0.00026
F10 -0.00081 0.00020 -0.00030
F11 0.00012 0.00003 -0.00081
F12 0.00109 0.00032 -0.00029
F13 -0.00032 -0.00047 -0.00012
F14 0.00048 0.00086 -0.00218
F15 0.00202 0.00015 0.00239
F16 0.00007 0.00093 0.00018
F17 -0.00040 -0.00008 -0.00113
F18 0.00046 -0.00083 -0.00020
F19 -0.00087 -0.00366 -0.00147
F20 0.00020 0.00149 0.00201
F21 -0.01029 -0.08379 0.02262
F22 -0.00015 -0.00096 -0.00255
F23 0.00043 0.00091 -0.00164
F24 -0.00028 0.01975 -0.00108
F25 0.00025 0.00000 -0.00075
F26 -0.00059 -0.00002 0.00322
F27 -0.00022 0.00378 -0.00030
F28 0.00024 0.00413 -0.00075
F29 0.00059 -0.01136 -0.00004
F30 -0.00037 0.00304 0.00162
F31 -0.00174 0.00949 0.00374
F32 -0.00005 -0.00031 -0.00087
F33 -0.00047 0.00430 -0.00198
F34 -0.00013 0.00202 -0.00648
F35 -0.00060 0.00014 0.01041
F36 -0.00006 -0.00253 0.00030
K1 -0.00019 -0.00032 -0.00133
K2 0.00070 0.00053 0.00057
Ca1 -0.00119 0.00096 -0.00102
Ca2 0.00003 -0.00076 0.00018
Ca3 0.00046 0.00081 0.00153
Ca4 0.00015 0.00096 -0.00097
Ca5 0.00017 0.00012 0.00147
Ca6 0.00028 -0.00040 0.00145
Ca7 -0.00004 -0.00973 -0.00083
Ca8 -0.00007 -0.00668 0.00647
Ca9 -0.00043 0.00095 -0.01496
Ca10 -0.00023 0.00432 0.00271
Ca11 0.00061 0.00402 -0.00616
Ca12 0.00385 0.05449 -0.00952
Rb1 -0.00021 -0.00039 0.00046
Rb2 0.00000 0.00072 -0.00049
Rb3 0.00028 0.00140 -0.00088
Rb4 0.00039 -0.00192 -0.00034
Rb5 0.00006 -0.00399 -0.00163
Rb6 0.00947 0.01242 -0.00498
Au1 -0.00005 -0.00050 -0.00057
Au2 -0.00025 -0.00014 0.00022
Au3 0.00016 -0.00031 0.00040
Au4 -0.00111 -0.00193 0.00393

F21 moved by -0.00039 -0.01499 0.00001; energy -126472.967215
F1 0.00011 0.00001 0.00016
F2 -0.00003 0.00034 0.00087
F3 -0.00017 -0.00011 -0.00014
F4 -0.00009 -0.00012 -0.00019
F5 0.00035 -0.00044 -0.00038
F6 -0.00078 0.00010 0.00033
F7 0.00018 -0.00012 -0.00326
F8 -0.00063 0.00001 0.00105
F9 -0.00028 -0.00024 0.00061
F10 -0.00083 0.00017 0.00019
F11 0.00012 0.00057 -0.00048
F12 0.00107 -0.00003 0.00037
F13 -0.00033 -0.00049 0.00059
F14 0.00004 -0.00127 0.00027
F15 0.00207 0.00004 0.00286
F16 0.00007 0.00091 0.00015
F17 -0.00040 0.00013 -0.00050
F18 0.00037 0.00101 0.00053
F19 -0.00140 0.00339 0.00359
F20 0.00020 -0.00128 -0.00244
F21 0.01031 0.08553 -0.02235
F22 -0.00016 0.00039 0.00263
F23 0.00045 -0.00142 0.00116
F24 -0.00045 -0.01989 0.00199
F25 0.00025 0.00080 0.00059
F26 -0.00056 -0.00035 -0.00292
F27 -0.00021 -0.00521 -0.00051
F28 0.00022 -0.00515 -0.00009
F29 -0.00016 0.01213 0.00058
F30 -0.00028 -0.00374 -0.00144
F31 0.00157 -0.00916 -0.00652
F32 -0.00014 -0.00096 -0.00185
F33 -0.00198 -0.00408 0.00193
F34 0.00006 -0.00234 0.00721
F35 0.00035 0.00027 -0.01146
F36 -0.00007 0.00205 -0.00065
K1 -0.00025 0.00206 0.00047
K2 0.00071 0.00067 -0.00004
Ca1 -0.00120 0.00137 -0.00210
Ca2 0.00004 -0.00010 -0.00002
Ca3 0.00045 -0.00013 -0.00010
Ca4 0.00015 -0.00078 0.00063
Ca5 0.00018 -0.00092 0.00023
Ca6 0.00028 -0.00085 0.00071
Ca7 0.00005 0.01085 0.00114
Ca8 -0.00007 0.00822 -0.00641
Ca9 0.00040 -0.00280 0.01622
Ca10 -0.00021 -0.00447 -0.00423
Ca11 0.00079 -0.00418 0.00975
Ca12 -0.00389 -0.05882 0.00786
Rb1 -0.00020 0.00050 -0.00060
Rb2 -0.00001 0.00064 -0.00080
Rb3 0.00028 0.00058 0.00049
Rb4 0.00044 0.00175 0.00123
Rb5 0.00001 0.00579 0.00299
Rb6 -0.00729 -0.01136 0.00650
Au1 0.00002 -0.00023 -0.00035
Au2 0.00012 0.00024 -0.00266
Au3 0.00004 -0.00019 -0.00144
Au4 0.00042 0.00063 -0.00197

F21 moved by 0.00004 0.00004 0.01500; energy -126472.967534
F1 0.00013 -0.00023 0.00186
F2 -0.00002 0.00026 0.00157
F3 -0.00017 -0.00018 0.00118
F4 -0.00008 0.00026 0.00148
F5 0.00035 -0.00018 0.00090
F6 -0.00076 0.00016 0.00147
F7 0.00012 -0.00021 0.00139
F8 -0.00072 -0.00040 0.00236
F9 -0.00029 0.00003 0.00190
F10 -0.00085 0.00037 0.00141
F11 0.00012 0.00043 0.00098
F12 0.00105 0.00013 0.00152
F13 -0.00033 -0.00081 0.00168
F14 0.00020 -0.00039 -0.00032
F15 0.00225 0.00041 0.00432
F16 0.00006 0.00102 0.00181
F17 -0.00041 -0.00005 0.00118
F18 0.00037 0.00039 0.00185
F19 -0.00144 -0.00198 0.00597
F20 0.00020 0.00240 -0.00076
F21 0.01165 0.02177 -0.04345
F22 -0.00013 -0.00254 0.00099
F23 0.00046 -0.00041 0.00016
F24 -0.00034 -0.00345 -0.00588
F25 0.00026 0.00000 0.00236
F26 -0.00056 0.00260 0.00185
F27 -0.00022 -0.00188 -0.00194
F28 0.00017 -0.00037 -0.00332
F29 -0.00183 -0.00001 0.01658
F30 -0.00033 0.00179 -0.00197
F31 -0.00085 0.00477 -0.00847
F32 0.00001 0.00010 -0.00021
F33 -0.00146 -0.00258 -0.00234
F34 -0.00006 -0.00343 -0.00085
F35 -0.00123 0.00907 0.00088
F36 -0.00011 -0.00004 0.00332
K1 -0.00022 0.00048 -0.00122
K2 0.00071 0.00057 -0.00122
Ca1 -0.00123 0.00125 -0.00453
Ca2 0.00004 -0.00065 -0.00254
Ca3 0.00045 0.00023 -0.00272
Ca4 0.00016 -0.00055 -0.00339
Ca5 0.00018 -0.00003 -0.00229
Ca6 0.00030 -0.00073 -0.00213
Ca7 -0.00009 -0.00052 0.00667
Ca8 -0.00007 0.00462 0.00217
Ca9 -0.00009 -0.01621 -0.00200
Ca10 -0.00024 0.00447 -0.00732
Ca11 0.00070 -0.00576 -0.00481
Ca12 -0.00035 -0.00922 0.02874
Rb1 -0.00019 0.00065 -0.00133
Rb2 -0.00002 0.00054 -0.00234
Rb3 0.00029 0.00034 -0.00232
Rb4 0.00040 -0.00101 0.00032
Rb5 -0.00005 0.00012 0.00401
Rb6 -0.00584 -0.00531 0.01488
Au1 -0.00024 -0.00109 -0.00218
Au2 0.00052 0.00157 -0.00496
Au3 0.00002 -0.00019 -0.00171
Au4 -0.00023 -0.00049 0.00074

F21 moved by -0.00004 -0.00004 -0.01500; energy -126472.967528
F1 0.00010 -0.00038 -0.00149
F2 -0.00007 0.00013 -0.00064
F3 -0.00017 -0.00030 -0.00191
F4 -0.00009 -0.00057 -0.00091
F5 0.00036 0.00012 -0.00167
F6 -0.00080 -0.00008 -0.00113
F7 0.00014 -0.00173 -0.00335
F8 -0.00042 0.00068 -0.00223
F9 -0.00027 -0.00026 -0.00103
F10 -0.00079 0.00001 -0.00152
F11 0.00013 0.00017 -0.00227
F12 0.00112 0.00016 -0.00144
F13 -0.00032 -0.00014 -0.00122
F14 0.00032 -0.00002 -0.00158
F15 0.00183 -0.00021 0.00092
F16 0.00008 0.00082 -0.00148
F17 -0.00039 0.00010 -0.00280
F18 0.00046 -0.00021 -0.00152
F19 -0.00084 0.00178 -0.00392
F20 0.00019 -0.00223 0.00035
F21 -0.01185 -0.02201 0.04401
F22 -0.00018 0.00193 -0.00094
F23 0.00042 -0.00010 -0.00067
F24 -0.00038 0.00382 0.00673
F25 0.00024 0.00079 -0.00250
F26 -0.00059 -0.00293 -0.00157
F27 -0.00021 0.00046 0.00111
F28 0.00029 -0.00063 0.00249
F29 0.00217 0.00079 -0.01548
F30 -0.00032 -0.00247 0.00211
F31 0.00074 -0.00460 0.00557
F32 -0.00019 -0.00137 -0.00252
F33 -0.00099 0.00281 0.00232
F34 -0.00002 0.00308 0.00150
F35 0.00101 -0.00889 -0.00192
F36 -0.00002 -0.00045 -0.00364
K1 -0.00022 0.00126 0.00036
K2 0.00071 0.00063 0.00175
Ca1 -0.00116 0.00108 0.00141
Ca2 0.00003 -0.00021 0.00270
Ca3 0.00046 0.00045 0.00416
Ca4 0.00014 0.00073 0.00306
Ca5 0.00017 -0.00076 0.00398
Ca6 0.00026 -0.00051 0.00428
Ca7 0.00011 0.00166 -0.00635
Ca8 -0.00007 -0.00310 -0.00201
Ca9 0.00006 0.01414 0.00345
Ca10 -0.00020 -0.00452 0.00574
Ca11 0.00070 0.00571 0.00849
Ca12 0.00063 0.00674 -0.03143
Rb1 -0.00021 -0.00054 0.00119
Rb2 0.00002 0.00082 0.00105
Rb3 0.00026 0.00164 0.00193
Rb4 0.00042 0.00082 0.00059
Rb5 0.00011 0.00167 -0.00270
Rb6 0.00791 0.00633 -0.01314
Au1 0.00021 0.00036 0.00127
Au2 -0.00066 -0.00149 0.00255
Au3 0.00017 -0.00031 0.00069
Au4 -0.00045 -0.00080 0.00120

F22 moved by 0.01500 -0.00002 0.00001; energy -126472.967188
F1 0.00013 -0.00030 0.00016
F2 -0.00023 0.00027 0.00058
F3 -0.00017 -0.00024 -0.00036
F4 -0.00008 -0.00015 0.00030
F5 0.00035 -0.00003 -0.00036
F6 -0.00078 0.00005 0.00019
F7 0.00013 -0.00097 -0.00096
F8 -0.00057 0.00014 0.00009
F9 -0.00028 -0.00012 0.00046
F10 -0.00082 0.00018 -0.00004
F11 0.00012 0.00030 -0.00063
F12 0.00108 0.00014 0.00006
F13 -0.00032 -0.00048 0.00025
F14 0.00026 -0.00021 -0.00093
F15 0.00206 0.00009 0.00265
F16 0.00007 0.00092 0.00019
F17 -0.00039 0.00004 -0.00082
F18 0.00042 0.00009 0.00018
F19 -0.00114 -0.00012 0.00106
F20 0.00020 0.00009 -0.00020
F21 0.00001 0.00026 0.00020
F22 -0.08922 -0.00036 0.00212
F23 -0.00180 0.00059 -0.00069
F24 0.00005 0.00006 0.00044
F25 0.00298 0.00035 -0.00024
F26 -0.00054 -0.00019 0.00012
F27 -0.00053 -0.00067 -0.00043
F28 0.00023 -0.00050 -0.00039
F29 0.00008 0.00038 0.00042
F30 -0.00033 -0.00034 0.00007
F31 -0.00006 0.00011 -0.00142
F32 -0.00008 -0.00069 -0.00145
F33 -0.00123 0.00011 0.00000
F34 0.02129 -0.00019 -0.00207
F35 -0.00012 0.00016 -0.00051
F36 0.00500 -0.00038 -0.00027
K1 -0.00022 0.00087 -0.00045
K2 0.00073 0.00059 0.00021
Ca1 -0.00120 0.00118 -0.00160
Ca2 0.00004 -0.00043 0.00004
Ca3 0.00045 0.00034 0.00069
Ca4 0.00015 0.00009 -0.00020
Ca5 0.00040 -0.00049 0.00085
Ca6 0.00028 -0.00064 0.00105
Ca7 0.00001 0.00054 0.00013
Ca8 0.00467 0.00079 0.00021
Ca9 -0.00001 -0.00101 0.00062
Ca10 0.05729 -0.00056 -0.00048
Ca11 0.00070 -0.00006 0.00180
Ca12 0.00019 -0.00139 -0.00119
Rb1 -0.00020 0.00006 -0.00009
Rb2 0.00000 0.00069 -0.00064
Rb3 0.00027 0.00102 -0.00014
Rb4 0.00038 -0.00009 0.00051
Rb5 0.00004 0.00091 0.00065
Rb6 0.00090 0.00029 0.00101
Au1 -0.00002 -0.00032 -0.00043
Au2 -0.00006 0.00005 -0.00124
Au3 -0.00010 -0.00030 -0.00007
Au4 -0.00034 -0.00064 0.00095

F22 moved by -0.01500 0.00002 -0.00001; energy -126472.967192
F1 0.00010 -0.00030 0.00023
F2 0.00013 0.00009 0.00031
F3 -0.00017 -0.00024 -0.00037
F4 -0.00008 -0.00015 0.00027
F5 0.00035 -0.00003 -0.00040
F6 -0.00078 0.00002 0.00015
F7 0.00013 -0.00097 -0.00100
F8 -0.00057 0.00014 0.00005
F9 -0.00028 -0.00012 0.00041
F10 -0.00082 0.00020 -0.00007
F11 0.00012 0.00030 -0.00066
F12 0.00108 0.00015 0.00002
F13 -0.00032 -0.00047 0.00022
F14 0.00026 -0.00020 -0.00097
F15 0.00202 0.00010 0.00258
F16 0.00007 0.00091 0.00015
F17 -0.00041 0.00000 -0.00078
F18 0.00042 0.00009 0.00015
F19 -0.00114 -0.00011 0.00103
F20 0.00020 0.00009 -0.00023
F21 0.00005 0.00024 0.00014
F22 0.08900 -0.00442 -0.00105
F23 0.00270 -0.00097 0.00018
F24 -0.00078 0.00011 0.00045
F25 -0.00248 0.00046 0.00025
F26 -0.00061 -0.00011 0.00016
F27 0.00010 -0.00074 -0.00038
F28 0.00023 -0.00051 -0.00043
F29 0.00034 0.00045 0.00019
F30 -0.00032 -0.00033 0.00008
F31 -0.00006 0.00013 -0.00146
F32 -0.00010 -0.00055 -0.00126
F33 -0.00122 0.00012 -0.00004
F34 -0.02137 -0.00021 0.00200
F35 -0.00013 0.00016 -0.00054
F36 -0.00514 -0.00008 -0.00003
K1 -0.00022 0.00087 -0.00041
K2 0.00069 0.00062 0.00032
Ca1 -0.00119 0.00115 -0.00151
Ca2 0.00004 -0.00042 0.00012
Ca3 0.00045 0.00033 0.00075
Ca4 0.00015 0.00010 -0.00013
Ca5 -0.00004 -0.00026 0.00080
Ca6 0.00028 -0.00060 0.00109
Ca7 0.00001 0.00056 0.00018
Ca8 -0.00481 0.00078 -0.00013
Ca9 -0.00002 -0.00114 0.00068
Ca10 -0.05781 0.00448 -0.00133
Ca11 0.00070 -0.00006 0.00186
Ca12 0.00006 -0.00126 -0.00115
Rb1 -0.00020 0.00005 -0.00005
Rb2 0.00000 0.00066 -0.00065
Rb3 0.00028 0.00091 -0.00028
Rb4 0.00044 -0.00013 0.00039
Rb5 0.00003 0.00090 0.00069
Rb6 0.00090 0.00028 0.00105
Au1 -0.00001 -0.00042 -0.00049
Au2 -0.00007 0.00004 -0.00119
Au3 0.00029 -0.00017 -0.00095
Au4 -0.00034 -0.00066 0.00099

F22 moved by 0.00039 0.01499 -0.00001; energy -126472.967092
F1 0.00013 0.00071 0.00281
F2 -0.00033 -0.00408 -0.00461
F3 -0.00017 -0.00027 0.00005
F4 -0.00008 -0.00028 0.00018
F5 0.00035 -0.00004 -0.00060
F6 -0.00081 -0.00079 -0.00002
F7 0.00013 -0.00109 -0.00119
F8 -0.00056 0.00026 -0.00011
F9 -0.00027 -0.00025 -0.00017
F10 -0.00078 0.00103 -0.00043
F11 0.00012 0.00031 -0.00055
F12 0.00109 0.00023 -0.00029
F13 -0.00032 -0.00015 0.00011
F14 0.00028 -0.00015 -0.00107
F15 0.00185 0.00006 0.00109
F16 0.00007 0.00064 0.00012
F17 -0.00044 -0.00112 0.00138
F18 0.00042 0.00003 0.00010
F19 -0.00111 -0.00007 0.00055
F20 0.00019 -0.00024 -0.00002
F21 0.00005 -0.00043 -0.00205
F22 -0.00054 -0.10201 -0.00586
F23 0.00106 0.01797 -0.00239
F24 -0.00032 -0.00330 0.00216
F25 0.00023 -0.00147 0.01011
F26 -0.00059 0.00528 -0.00020
F27 -0.00022 0.00252 0.00227
F28 0.00020 0.00054 0.00073
F29 0.00005 0.00241 -0.00765
F30 -0.00030 0.00311 0.00045
F31 -0.00012 0.00290 -0.00314
F32 0.00011 0.00292 0.00026
F33 -0.00117 0.00075 -0.00010
F34 0.00045 -0.01549 0.00142
F35 -0.00014 -0.00047 -0.00121
F36 0.00009 0.02418 0.00259
K1 -0.00022 0.00092 -0.00039
K2 0.00072 0.00138 0.00165
Ca1 -0.00114 0.00045 -0.00053
Ca2 0.00003 -0.00007 0.00062
Ca3 0.00045 0.00003 0.00070
Ca4 0.00015 0.00032 0.00001
Ca5 0.00011 0.00500 -0.00697
Ca6 0.00029 0.00026 0.00031
Ca7 0.00002 -0.00442 -0.00113
Ca8 0.00024 0.01868 0.00333
Ca9 0.00007 -0.00976 0.00680
Ca10 -0.00133 0.05493 -0.00138
Ca11 0.00069 0.00057 0.00233
Ca12 0.00017 0.00428 0.00321
Rb1 -0.00021 -0.00009 0.00012
Rb2 -0.00001 -0.00058 -0.00167
Rb3 0.00036 -0.00420 -0.00385
Rb4 0.00037 -0.00593 -0.00020
Rb5 0.00006 0.00133 -0.00032
Rb6 0.00088 -0.00024 0.00204
Au1 -0.00020 -0.00128 -0.00071
Au2 -0.00012 -0.00010 -0.00086
Au3 0.00052 0.00499 0.00103
Au4 -0.00041 -0.00074 0.00113

F22 moved by -0.00039 -0.01499 0.00001; energy -126472.967105
F1 0.00010 -0.00135 -0.00244
F2 0.00024 0.00448 0.00558
F3 -0.00016 -0.00021 -0.00079
F4 -0.00008 -0.00002 0.00039
F5 0.00035 -0.00001 -0.00016
F6 -0.00075 0.00088 0.00037
F7 0.00013 -0.00085 -0.00077
F8 -0.00059 0.00002 0.00026
F9 -0.00028 0.00002 0.00105
F10 -0.00086 -0.00065 0.00033
F11 0.00012 0.00029 -0.00074
F12 0.00107 0.00006 0.00037
F13 -0.00033 -0.00081 0.00036
F14 0.00024 -0.00026 -0.00083
F15 0.00223 0.00014 0.00416
F16 0.00007 0.00120 0.00022
F17 -0.00036 0.00117 -0.00301
F18 0.00041 0.00015 0.00024
F19 -0.00117 -0.00017 0.00155
F20 0.00020 0.00043 -0.00041
F21 0.00001 0.00092 0.00242
F22 0.00022 0.10067 0.00648
F23 -0.00021 -0.01929 0.00198
F24 -0.00040 0.00354 -0.00127
F25 0.00027 0.00220 -0.01028
F26 -0.00057 -0.00563 0.00047
F27 -0.00021 -0.00395 -0.00310
F28 0.00026 -0.00157 -0.00158
F29 0.00036 -0.00166 0.00837
F30 -0.00036 -0.00382 -0.00031
F31 0.00000 -0.00269 0.00027
F32 -0.00029 -0.00418 -0.00297
F33 -0.00128 -0.00053 0.00005
F34 -0.00054 0.01520 -0.00034
F35 -0.00012 0.00079 0.00018
F36 -0.00020 -0.02408 -0.00287
K1 -0.00022 0.00083 -0.00047
K2 0.00070 -0.00018 -0.00113
Ca1 -0.00125 0.00188 -0.00260
Ca2 0.00004 -0.00079 -0.00046
Ca3 0.00045 0.00064 0.00073
Ca4 0.00015 -0.00014 -0.00034
Ca5 0.00025 -0.00577 0.00871
Ca6 0.00027 -0.00151 0.00185
Ca7 -0.00001 0.00557 0.00147
Ca8 -0.00040 -0.01795 -0.00421
Ca9 -0.00010 0.00769 -0.00549
Ca10 0.00097 -0.05313 -0.00038
Ca11 0.00070 -0.00069 0.00131
Ca12 0.00008 -0.00691 -0.00565
Rb1 -0.00020 0.00020 -0.00025
Rb2 0.00000 0.00195 0.00038
Rb3 0.00020 0.00618 0.00343
Rb4 0.00045 0.00576 0.00111
Rb5 0.00001 0.00046 0.00166
Rb6 0.00093 0.00082 0.00000
Au1 0.00016 0.00056 -0.00023
Au2 -0.00002 0.00020 -0.00158
Au3 -0.00032 -0.00565 -0.00192
Au4 -0.00027 -0.00056 0.00081

F22 moved by 0.00004 0.00004 0.01500; energy -126472.967402
F1 0.00011 0.00137 0.00025
F2 0.00016 0.00110 0.00439
F3 -0.00016 0.00002 0.00113
F4 -0.00008 -0.00009 0.00179
F5 0.00035 -0.00022 0.00138
F6 -0.00076 0.00030 0.00181
F7 0.00012 -0.00101 0.00110
F8 -0.00069 -0.00009 0.00211
F9 -0.00031 -0.00004 0.00225
F10 -0.00086 0.00018 0.00150
F11 0.00011 0.00044 0.00101
F12 0.00104 0.00014 0.00175
F13 -0.00033 -0.00076 0.00168
F14 0.00009 -0.00044 0.00052
F15 0.00230 0.00004 0.00472
F16 0.00006 0.00093 0.00204
F17 -0.00041 0.00047 0.00154
F18 0.00038 0.00020 0.00176
F19 -0.00121 -0.00086 0.00249
F20 0.00017 0.00016 0.00162
F21 -0.00006 -0.00233 0.00116
F22 0.00121 -0.00584 -0.06060
F23 -0.00014 -0.00246 -0.01573
F24 -0.00040 -0.00027 0.00558
F25 0.00004 0.00601 0.00231
F26 -0.00058 -0.00106 -0.00323
F27 -0.00023 0.00630 -0.00156
F28 0.00019 0.00133 0.00035
F29 0.00024 -0.00355 -0.00288
F30 -0.00038 0.00050 -0.00227
F31 -0.00005 -0.00014 -0.00213
F32 -0.00039 -0.00225 -0.00446
F33 -0.00139 0.00001 0.00106
F34 -0.00196 -0.00002 0.02295
F35 -0.00010 -0.00025 0.00227
F36 0.00008 0.00061 -0.00708
K1 -0.00022 0.00075 -0.00223
K2 0.00073 0.00076 -0.00198
Ca1 -0.00125 0.00141 -0.00486
Ca2 0.00004 -0.00052 -0.00317
Ca3 0.00045 0.00018 -0.00259
Ca4 0.00016 -0.00004 -0.00346
Ca5 0.00021 -0.00378 -0.00470
Ca6 0.00030 -0.00103 -0.00251
Ca7 0.00010 -0.00304 0.00088
Ca8 0.00019 -0.00247 0.02306
Ca9 -0.00007 0.00171 0.00513
Ca10 0.00003 0.00053 0.02471
Ca11 0.00068 0.00060 -0.00175
Ca12 0.00013 0.00550 -0.00803
Rb1 -0.00019 0.00023 -0.00174
Rb2 -0.00002 0.00063 -0.00178
Rb3 0.00027 0.00037 0.00266
Rb4 0.00043 0.00032 0.00500
Rb5 0.00007 -0.00012 -0.00176
Rb6 0.00095 0.00098 0.00003
Au1 0.00014 0.00079 -0.00032
Au2 0.00021 0.00064 -0.00330
Au3 0.00068 -0.00295 0.01065
Au4 -0.00008 -0.00003 -0.00049

F22 moved by -0.00004 -0.00004 -0.01500; energy -126472.967393
F1 0.00013 -0.00197 0.00009
F2 -0.00024 -0.00068 -0.00339
F3 -0.00017 -0.00049 -0.00186
F4 -0.00009 -0.00021 -0.00122
F5 0.00035 0.00016 -0.00214
F6 -0.00080 -0.00021 -0.00146
F7 0.00014 -0.00093 -0.00306
F8 -0.00045 0.00037 -0.00196
F9 -0.00025 -0.00019 -0.00137
F10 -0.00078 0.00019 -0.00160
F11 0.00013 0.00016 -0.00230
F12 0.00112 0.00015 -0.00167
F13 -0.00032 -0.00020 -0.00121
F14 0.00042 0.00003 -0.00242
F15 0.00178 0.00015 0.00053
F16 0.00008 0.00091 -0.00170
F17 -0.00039 -0.00041 -0.00317
F18 0.00046 -0.00002 -0.00143
F19 -0.00107 0.00063 -0.00039
F20 0.00022 0.00003 -0.00205
F21 0.00012 0.00285 -0.00077
F22 -0.00160 0.00724 0.06225
F23 0.00102 0.00205 0.01511
F24 -0.00032 0.00051 -0.00474
F25 0.00046 -0.00508 -0.00245
F26 -0.00058 0.00067 0.00352
F27 -0.00020 -0.00778 0.00075
F28 0.00026 -0.00237 -0.00119
F29 0.00018 0.00433 0.00374
F30 -0.00027 -0.00123 0.00244
F31 -0.00007 0.00033 -0.00071
F32 0.00020 0.00094 0.00170
F33 -0.00107 0.00020 -0.00110
F34 0.00197 -0.00035 -0.02270
F35 -0.00015 0.00058 -0.00331
F36 -0.00020 -0.00131 0.00669
K1 -0.00023 0.00099 0.00137
K2 0.00069 0.00043 0.00250
Ca1 -0.00114 0.00093 0.00173
Ca2 0.00003 -0.00034 0.00332
Ca3 0.00046 0.00049 0.00402
Ca4 0.00014 0.00022 0.00313
Ca5 0.00015 0.00293 0.00639
Ca6 0.00025 -0.00023 0.00466
Ca7 -0.00009 0.00424 -0.00056
Ca8 -0.00035 0.00272 -0.02443
Ca9 0.00004 -0.00372 -0.00393
Ca10 -0.00044 -0.00099 -0.02613
Ca11 0.00072 -0.00073 0.00541
Ca12 0.00012 -0.00828 0.00563
Rb1 -0.00021 -0.00012 0.00160
Rb2 0.00002 0.00074 0.00050
Rb3 0.00029 0.00164 -0.00301
Rb4 0.00039 -0.00048 -0.00409
Rb5 -0.00001 0.00193 0.00312
Rb6 0.00085 -0.00040 0.00201
Au1 -0.00018 -0.00149 -0.00060
Au2 -0.00035 -0.00054 0.00087
Au3 -0.00047 0.00219 -0.01141
Au4 -0.00060 -0.00126 0.00242

F23 moved by 0.01500 -0.00002 0.00001; energy -126472.967590
F1 0.00011 -0.00028 0.00013
F2 -0.01058 0.00012 0.00063
F3 -0.00017 -0.00023 -0.00032
F4 -0.00008 -0.00015 0.00034
F5 0.00035 -0.00004 -0.00030
F6 -0.00078 0.00007 0.00025
F7 0.00013 -0.00097 -0.00091
F8 -0.00058 0.00013 0.00016
F9 -0.00028 -0.00010 0.00052
F10 -0.00082 0.00016 0.00004
F11 0.00012 0.00030 -0.00058
F12 0.00108 0.00015 0.00012
F13 -0.00032 -0.00050 0.00030
F14 0.00025 -0.00022 -0.00087
F15 0.00204 0.00011 0.00277
F16 0.00007 0.00093 0.00024
F17 -0.00047 0.00003 -0.00080
F18 0.00042 0.00010 0.00023
F19 -0.00114 -0.00013 0.00110
F20 0.00020 0.00008 -0.00014
F21 0.00003 0.00024 0.00020
F22 -0.00241 0.00032 -0.00052
F23 -0.03611 -0.00674 -0.01404
F24 -0.00027 0.00008 0.00044
F25 0.00029 0.00049 -0.00019
F26 -0.00098 0.00002 0.00008
F27 0.00345 -0.00062 0.00053
F28 0.00029 -0.00050 -0.00028
F29 0.00021 0.00041 0.00031
F30 -0.00019 -0.00018 0.00017
F31 -0.00006 0.00019 -0.00141
F32 -0.00005 -0.00073 -0.00182
F33 -0.00124 0.00011 0.00008
F34 -0.00010 -0.00041 0.00038
F35 -0.00013 0.00015 -0.00046
F36 -0.00008 -0.00019 -0.00028
K1 -0.00022 0.00087 -0.00050
K2 0.00063 0.00059 0.00022
Ca1 -0.00120 0.00118 -0.00173
Ca2 0.00004 -0.00044 -0.00006
Ca3 0.00045 0.00034 0.00058
Ca4 0.00015 0.00008 -0.00029
Ca5 0.00018 -0.00058 0.00090
Ca6 0.00028 -0.00066 0.00096
Ca7 0.00000 0.00037 -0.00007
Ca8 0.00150 0.00203 -0.00143
Ca9 -0.00002 -0.00119 0.00072
Ca10 -0.00028 0.00004 -0.00047
Ca11 0.00070 -0.00004 0.00172
Ca12 0.00013 -0.00127 -0.00124
Rb1 -0.00020 0.00006 -0.00015
Rb2 0.00000 0.00073 -0.00067
Rb3 0.00030 0.00096 -0.00003
Rb4 0.02255 -0.00157 0.00059
Rb5 0.00004 0.00094 0.00057
Rb6 0.00090 0.00027 0.00096
Au1 -0.00008 -0.00045 -0.00012
Au2 -0.00006 0.00007 -0.00130
Au3 0.02244 0.00595 0.01384
Au4 -0.00032 -0.00061 0.00088

F23 moved by -0.01500 0.00002 -0.00001; energy -126472.967575
F1 0.00012 -0.00034 0.00025
F2 0.01046 0.00044 0.00056
F3 -0.00017 -0.00024 -0.00042
F4 -0.00009 -0.00015 0.00022
F5 0.00035 -0.00002 -0.00046
F6 -0.00079 0.00001 0.00009
F7 0.00013 -0.00097 -0.00106
F8 -0.00057 0.00015 -0.00002
F9 -0.00028 -0.00013 0.00034
F10 -0.00082 0.00021 -0.00015
F11 0.00012 0.00030 -0.00071
F12 0.00108 0.00014 -0.00005
F13 -0.00032 -0.00045 0.00016
F14 0.00027 -0.00019 -0.00103
F15 0.00204 0.00008 0.00246
F16 0.00007 0.00091 0.00009
F17 -0.00034 0.00002 -0.00082
F18 0.00042 0.00008 0.00010
F19 -0.00114 -0.00010 0.00099
F20 0.00020 0.00011 -0.00029
F21 0.00003 0.00026 0.00017
F22 0.00209 -0.00102 0.00065
F23 0.03732 0.00812 0.01448
F24 -0.00045 0.00013 0.00044
F25 0.00021 0.00030 0.00005
F26 -0.00018 -0.00044 0.00019
F27 -0.00389 -0.00083 -0.00152
F28 0.00017 -0.00052 -0.00056
F29 0.00021 0.00037 0.00044
F30 -0.00047 -0.00052 -0.00004
F31 -0.00006 0.00001 -0.00146
F32 -0.00013 -0.00052 -0.00083
F33 -0.00121 0.00010 -0.00013
F34 0.00003 0.00007 0.00034
F35 -0.00013 0.00017 -0.00058
F36 -0.00005 -0.00031 -0.00005
K1 -0.00022 0.00087 -0.00035
K2 0.00079 0.00062 0.00031
Ca1 -0.00119 0.00115 -0.00137
Ca2 0.00003 -0.00041 0.00023
Ca3 0.00045 0.00033 0.00086
Ca4 0.00015 0.00010 -0.00003
Ca5 0.00018 -0.00021 0.00079
Ca6 0.00028 -0.00059 0.00119
Ca7 0.00001 0.00079 0.00043
Ca8 -0.00166 -0.00064 0.00175
Ca9 0.00000 -0.00085 0.00055
Ca10 -0.00016 -0.00013 -0.00113
Ca11 0.00070 -0.00008 0.00194
Ca12 0.00012 -0.00142 -0.00114
Rb1 -0.00020 0.00005 0.00002
Rb2 0.00000 0.00063 -0.00062
Rb3 0.00026 0.00103 -0.00040
Rb4 -0.02171 0.00020 0.00024
Rb5 0.00002 0.00086 0.00078
Rb6 0.00091 0.00031 0.00109
Au1 0.00004 -0.00028 -0.00084
Au2 -0.00008 0.00003 -0.00112
Au3 -0.02252 -0.00701 -0.01609
Au4 -0.00036 -0.00069 0.00107

F23 moved by 0.00039 0.01499 -0.00001; energy -126472.967087
F1 0.00010 0.00117 -0.00028
F2 0.00003 -0.00922 0.00632
F3 -0.00017 0.00007 -0.00017
F4 -0.00008 -0.00017 0.00046
F5 0.00035 -0.00014 -0.00014
F6 -0.00079 0.00016 0.00072
F7 0.00013 -0.00093 -0.00091
F8 -0.00059 0.00014 0.00034
F9 -0.00033 -0.00039 0.00072
F10 -0.00083 0.00023 -0.00008
F11 0.00012 0.00044 -0.00039
F12 0.00108 0.00005 0.00018
F13 -0.00032 -0.00042 0.00034
F14 0.00020 -0.00037 -0.00058
F15 0.00198 -0.00076 0.00217
F16 0.00007 0.00088 0.00051
F17 -0.00041 0.00055 -0.00008
F18 0.00041 0.00020 0.00038
F19 -0.00114 0.00006 0.00119
F20 0.00019 -0.00008 -0.00019
F21 0.00006 0.00141 0.00002
F22 0.00061 0.01868 -0.00228
F23 -0.00806 -0.10234 -0.05578
F24 -0.00039 0.00072 -0.00192
F25 0.00025 0.00221 0.00085
F26 -0.00049 0.00519 0.00142
F27 0.00005 -0.00737 0.00157
F28 0.00027 -0.00197 0.00078
F29 0.00015 0.00309 -0.00029
F30 -0.00021 0.00111 0.00492
F31 -0.00005 0.00147 -0.00027
F32 -0.00063 -0.00097 -0.00814
F33 -0.00138 0.00009 0.00096
F34 -0.00004 0.00067 -0.00202
F35 -0.00013 0.00028 -0.00094
F36 -0.00008 0.00368 -0.00037
K1 -0.00022 0.00101 -0.00059
K2 0.00074 0.00143 -0.00061
Ca1 -0.00118 0.00135 -0.00158
Ca2 0.00004 -0.00021 -0.00043
Ca3 0.00045 0.00010 0.00033
Ca4 0.00015 -0.00001 -0.00055
Ca5 0.00021 -0.00337 -0.00074
Ca6 0.00028 -0.00103 0.00021
Ca7 -0.00004 0.00203 -0.00473
Ca8 0.00074 0.01990 -0.01233
Ca9 0.00003 -0.00670 -0.00066
Ca10 -0.00017 -0.00713 0.00006
Ca11 0.00070 -0.00021 0.00200
Ca12 0.00012 -0.00344 0.00058
Rb1 -0.00020 0.00010 -0.00031
Rb2 -0.00001 0.00033 -0.00049
Rb3 0.00029 -0.00193 0.00146
Rb4 0.00057 0.02698 0.00218
Rb5 0.00004 0.00174 0.00069
Rb6 0.00085 -0.00030 0.00049
Au1 0.00055 0.00185 0.00327
Au2 -0.00004 0.00006 -0.00145
Au3 0.00645 0.05027 0.06381
Au4 -0.00020 -0.00037 0.00030

F23 moved by -0.00039 -0.01499 0.00001; energy -126472.967091
F1 0.00013 -0.00179 0.00067
F2 -0.00009 0.00960 -0.00501
F3 -0.00017 -0.00055 -0.00057
F4 -0.00009 -0.00014 0.00010
F5 0.00035 0.00008 -0.00063
F6 -0.00077 -0.00009 -0.00038
F7 0.00013 -0.00101 -0.00105
F8 -0.00055 0.00014 -0.00021
F9 -0.00023 0.00015 0.00014
F10 -0.00081 0.00014 -0.00004
F11 0.00012 0.00016 -0.00091
F12 0.00108 0.00024 -0.00011
F13 -0.00032 -0.00053 0.00013
F14 0.00031 -0.00004 -0.00132
F15 0.00210 0.00096 0.00305
F16 0.00007 0.00096 -0.00018
F17 -0.00040 -0.00051 -0.00154
F18 0.00043 -0.00002 -0.00006
F19 -0.00114 -0.00029 0.00090
F20 0.00020 0.00027 -0.00025
F21 0.00001 -0.00092 0.00034
F22 -0.00088 -0.01858 0.00236
F23 0.00880 0.10242 0.05437
F24 -0.00033 -0.00051 0.00279
F25 0.00025 -0.00144 -0.00097
F26 -0.00066 -0.00559 -0.00115
F27 -0.00049 0.00599 -0.00234
F28 0.00018 0.00096 -0.00163
F29 0.00027 -0.00232 0.00104
F30 -0.00044 -0.00181 -0.00484
F31 -0.00007 -0.00126 -0.00261
F32 0.00046 -0.00029 0.00557
F33 -0.00107 0.00013 -0.00102
F34 -0.00003 -0.00104 0.00275
F35 -0.00012 0.00004 -0.00011
F36 -0.00005 -0.00416 0.00005
K1 -0.00022 0.00074 -0.00026
K2 0.00068 -0.00022 0.00116
Ca1 -0.00121 0.00097 -0.00152
Ca2 0.00003 -0.00065 0.00060
Ca3 0.00045 0.00057 0.00112
Ca4 0.00015 0.00019 0.00023
Ca5 0.00015 0.00262 0.00243
Ca6 0.00027 -0.00022 0.00195
Ca7 0.00005 -0.00091 0.00511
Ca8 -0.00086 -0.01816 0.01169
Ca9 -0.00006 0.00468 0.00195
Ca10 -0.00027 0.00705 -0.00168
Ca11 0.00070 0.00009 0.00166
Ca12 0.00013 0.00076 -0.00296
Rb1 -0.00020 0.00001 0.00018
Rb2 0.00000 0.00102 -0.00080
Rb3 0.00027 0.00394 -0.00191
Rb4 0.00021 -0.02846 -0.00137
Rb5 0.00002 0.00006 0.00065
Rb6 0.00096 0.00088 0.00157
Au1 -0.00060 -0.00259 -0.00428
Au2 -0.00010 0.00004 -0.00097
Au3 -0.00616 -0.05098 -0.06354
Au4 -0.00048 -0.00093 0.00165

F23 moved by 0.00004 0.00004 0.01500; energy -126472.966219
F1 0.00009 0.00047 -0.00113
F2 -0.00014 0.00105 -0.00590
F3 -0.00016 0.00003 0.00130
F4 -0.00007 -0.00006 0.00231
F5 0.00035 -0.00030 0.00215
F6 -0.00073 0.00098 0.00241
F7 0.00012 -0.00102 0.00154
F8 -0.00074 -0.00018 0.00290
F9 -0.00032 0.00012 0.00327
F10 -0.00092 -0.00038 0.00243
F11 0.00011 0.00046 0.00144
F12 0.00102 0.00011 0.00261
F13 -0.00033 -0.00107 0.00228
F14 -0.00002 -0.00069 0.00139
F15 0.00251 0.00011 0.00626
F16 0.00005 0.00111 0.00263
F17 -0.00036 0.00146 0.00035
F18 0.00036 0.00032 0.00230
F19 -0.00122 -0.00077 0.00279
F20 0.00016 -0.00025 0.00223
F21 -0.00003 -0.00113 0.00061
F22 -0.00058 -0.00254 -0.01534
F23 -0.01456 -0.05956 -0.22010
F24 -0.00029 -0.00371 0.00554
F25 0.00024 0.00311 -0.00451
F26 -0.00055 0.00119 -0.00322
F27 0.00060 0.00278 0.01186
F28 0.00023 0.00105 0.00305
F29 0.00018 -0.00062 -0.00210
F30 -0.00030 0.00402 -0.00048
F31 -0.00002 0.00205 -0.00154
F32 -0.00091 -0.00445 -0.01049
F33 -0.00160 0.00030 0.00259
F34 -0.00001 -0.00821 -0.00184
F35 -0.00012 -0.00052 0.00186
F36 -0.00004 -0.00048 -0.00389
K1 -0.00022 0.00088 -0.00290
K2 0.00071 0.00029 -0.00356
Ca1 -0.00131 0.00187 -0.00679
Ca2 0.00005 -0.00078 -0.00461
Ca3 0.00045 0.00035 -0.00366
Ca4 0.00016 -0.00019 -0.00447
Ca5 0.00029 -0.00712 0.00245
Ca6 0.00030 -0.00171 -0.00294
Ca7 0.00012 -0.00708 -0.00437
Ca8 -0.00093 0.00212 0.02259
Ca9 -0.00003 -0.00323 0.00455
Ca10 -0.00021 0.00196 0.01035
Ca11 0.00068 0.00087 -0.00208
Ca12 0.00013 0.00357 -0.00292
Rb1 -0.00019 0.00033 -0.00254
Rb2 -0.00004 0.00167 -0.00154
Rb3 0.00022 0.00134 0.00447
Rb4 0.00050 -0.00398 0.00834
Rb5 0.00011 0.00123 -0.00301
Rb6 0.00088 0.00013 -0.00050
Au1 0.00072 -0.00119 0.00435
Au2 0.00030 0.00076 -0.00396
Au3 0.01529 0.07254 0.19690
Au4 0.00015 0.00046 -0.00171

F23 moved by -0.00004 -0.00004 -0.01500; energy -126472.966285
F1 0.00014 -0.00104 0.00147
F2 0.00012 -0.00029 0.00708
F3 -0.00017 -0.00050 -0.00204
F4 -0.00009 -0.00024 -0.00175
F5 0.00036 0.00024 -0.00291
F6 -0.00083 -0.00090 -0.00205
F7 0.00014 -0.00091 -0.00350
F8 -0.00040 0.00046 -0.00276
F9 -0.00024 -0.00037 -0.00240
F10 -0.00072 0.00076 -0.00255
F11 0.00013 0.00015 -0.00273
F12 0.00114 0.00018 -0.00253
F13 -0.00032 0.00012 -0.00182
F14 0.00053 0.00028 -0.00329
F15 0.00158 0.00006 -0.00103
F16 0.00008 0.00073 -0.00229
F17 -0.00044 -0.00138 -0.00196
F18 0.00047 -0.00014 -0.00197
F19 -0.00106 0.00054 -0.00069
F20 0.00024 0.00044 -0.00267
F21 0.00009 0.00166 -0.00023
F22 0.00027 0.00173 0.01551
F23 0.01399 0.05091 0.20800
F24 -0.00044 0.00397 -0.00475
F25 0.00026 -0.00228 0.00432
F26 -0.00060 -0.00146 0.00355
F27 -0.00106 -0.00431 -0.01292
F28 0.00023 -0.00211 -0.00389
F29 0.00024 0.00144 0.00289
F30 -0.00035 -0.00475 0.00072
F31 -0.00010 -0.00185 -0.00129
F32 0.00072 0.00316 0.00765
F33 -0.00085 -0.00009 -0.00262
F34 -0.00006 0.00794 0.00263
F35 -0.00013 0.00085 -0.00291
F36 -0.00009 0.00001 0.00356
K1 -0.00022 0.00086 0.00205
K2 0.00071 0.00095 0.00405
Ca1 -0.00108 0.00047 0.00369
Ca2 0.00002 -0.00006 0.00477
Ca3 0.00046 0.00031 0.00510
Ca4 0.00014 0.00037 0.00414
Ca5 0.00007 0.00620 -0.00071
Ca6 0.00026 0.00044 0.00508
Ca7 -0.00011 0.00833 0.00464
Ca8 0.00088 0.00076 -0.02467
Ca9 0.00000 0.00112 -0.00336
Ca10 -0.00023 -0.00205 -0.01196
Ca11 0.00072 -0.00100 0.00574
Ca12 0.00012 -0.00634 0.00052
Rb1 -0.00022 -0.00022 0.00240
Rb2 0.00003 -0.00032 0.00026
Rb3 0.00033 0.00060 -0.00483
Rb4 0.00032 0.00396 -0.00752
Rb5 -0.00005 0.00059 0.00437
Rb6 0.00093 0.00044 0.00254
Au1 -0.00074 0.00052 -0.00520
Au2 -0.00043 -0.00066 0.00153
Au3 -0.01375 -0.06666 -0.18414
Au4 -0.00083 -0.00176 0.00365

F24 moved by 0.01500 -0.00002 0.00001; energy -126472.967408
F1 0.00012 -0.00031 0.00018
F2 -0.00005 0.00020 0.00047
F3 -0.00017 -0.00024 -0.00037
F4 -0.00008 -0.00015 0.00029
F5 0.00035 -0.00003 -0.00038
F6 -0.00078 0.00004 0.00017
F7 0.00015 -0.00098 -0.00099
F8 -0.00057 0.00014 0.00006
F9 -0.00028 -0.00012 0.00043
F10 -0.00082 0.00019 -0.00006
F11 0.00012 0.00030 -0.00065
F12 0.00108 0.00015 0.00003
F13 -0.00032 -0.00048 0.00023
F14 0.00026 -0.00019 -0.00097
F15 0.00204 0.00010 0.00262
F16 0.00007 0.00092 0.00017
F17 -0.00040 0.00003 -0.00082
F18 0.00042 0.00009 0.00016
F19 -0.00113 -0.00011 0.00105
F20 0.00037 0.00015 -0.00017
F21 0.00383 0.00020 0.00018
F22 0.00026 -0.00028 -0.00001
F23 0.00053 -0.00028 -0.00019
F24 -0.05961 -0.00038 0.00286
F25 0.00025 0.00040 -0.00008
F26 -0.00058 -0.00018 0.00014
F27 0.00059 -0.00070 -0.00046
F28 0.00009 -0.00048 -0.00045
F29 0.00002 0.00040 0.00041
F30 -0.00032 -0.00035 0.00007
F31 -0.00005 0.00009 -0.00143
F32 -0.00009 -0.00064 -0.00137
F33 -0.00123 0.00010 0.00001
F34 0.01728 -0.00033 -0.00052
F35 0.00359 0.00058 -0.00121
F36 -0.00008 -0.00024 -0.00017
K1 -0.00022 0.00086 -0.00044
K2 0.00071 0.00060 0.00027
Ca1 -0.00120 0.00116 -0.00156
Ca2 0.00004 -0.00043 0.00008
Ca3 0.00045 0.00034 0.00073
Ca4 0.00015 0.00010 -0.00016
Ca5 0.00018 -0.00040 0.00086
Ca6 0.00028 -0.00062 0.00108
Ca7 -0.00005 0.00056 0.00015
Ca8 0.00441 0.00079 0.00008
Ca9 -0.00001 -0.00102 0.00064
Ca10 -0.00012 -0.00003 -0.00075
Ca11 0.00091 0.00006 0.00162
Ca12 0.02296 -0.00040 -0.00114
Rb1 -0.00020 0.00005 -0.00006
Rb2 0.00000 0.00068 -0.00064
Rb3 0.00028 0.00099 -0.00019
Rb4 0.00042 -0.00008 0.00046
Rb5 0.00566 0.00000 -0.00003
Rb6 0.00091 0.00031 0.00098
Au1 -0.00002 -0.00036 -0.00045
Au2 -0.00007 0.00005 -0.00121
Au3 0.00010 -0.00026 -0.00052
Au4 -0.00032 -0.00067 0.00095

F24 moved by -0.01500 0.00002 -0.00001; energy -126472.967419
F1 0.00012 -0.00031 0.00019
F2 -0.00004 0.00019 0.00046
F3 -0.00017 -0.00024 -0.00037
F4 -0.00008 -0.00015 0.00028
F5 0.00035 -0.00003 -0.00038
F6 -0.00078 0.00004 0.00017
F7 0.00011 -0.00096 -0.00098
F8 -0.00057 0.00014 0.00008
F9 -0.00028 -0.00012 0.00043
F10 -0.00082 0.00019 -0.00005
F11 0.00012 0.00030 -0.00064
F12 0.00108 0.00014 0.00004
F13 -0.00032 -0.00048 0.00023
F14 0.00025 -0.00022 -0.00093
F15 0.00204 0.00010 0.00262
F16 0.00007 0.00092 0.00017
F17 -0.00040 0.00002 -0.00081
F18 0.00042 0.00010 0.00017
F19 -0.00115 -0.00012 0.00104
F20 0.00003 0.00004 -0.00024
F21 -0.00377 0.00027 0.00016
F22 -0.00057 -0.00034 0.00006
F23 0.00035 -0.00022 -0.00036
F24 0.05890 -0.00148 -0.00237
F25 0.00025 0.00040 -0.00006
F26 -0.00058 -0.00015 0.00016
F27 -0.00102 -0.00072 -0.00035
F28 0.00037 -0.00050 -0.00036
F29 0.00040 0.00042 0.00043
F30 -0.00033 -0.00033 0.00008
F31 -0.00007 0.00014 -0.00143
F32 -0.00009 -0.00063 -0.00136
F33 -0.00122 0.00013 -0.00004
F34 -0.01734 0.00005 0.00186
F35 -0.00386 -0.00023 0.00005
F36 -0.00005 -0.00024 -0.00015
K1 -0.00023 0.00088 -0.00042
K2 0.00071 0.00060 0.00027
Ca1 -0.00120 0.00117 -0.00156
Ca2 0.00004 -0.00043 0.00008
Ca3 0.00045 0.00033 0.00072
Ca4 0.00015 0.00008 -0.00016
Ca5 0.00018 -0.00039 0.00084
Ca6 0.00028 -0.00062 0.00107
Ca7 0.00006 0.00054 0.00016
Ca8 -0.00454 0.00074 0.00011
Ca9 -0.00002 -0.00109 0.00060
Ca10 -0.00031 -0.00005 -0.00085
Ca11 0.00048 -0.00016 0.00201
Ca12 -0.02271 0.00002 -0.00109
Rb1 -0.00020 0.00006 -0.00007
Rb2 0.00000 0.00068 -0.00065
Rb3 0.00028 0.00098 -0.00021
Rb4 0.00041 -0.00011 0.00045
Rb5 -0.00559 0.00145 0.00098
Rb6 0.00090 0.00025 0.00107
Au1 -0.00002 -0.00037 -0.00046
Au2 -0.00007 0.00004 -0.00121
Au3 0.00009 -0.00023 -0.00050
Au4 -0.00035 -0.00062 0.00099

F24 moved by 0.00039 0.01499 -0.00001; energy -126472.967350
F1 0.00012 -0.00031 0.00050
F2 -0.00007 -0.00025 0.00009
F3 -0.00017 -0.00027 -0.00042
F4 -0.00008 -0.00066 0.00033
F5 0.00036 -0.00007 -0.00012
F6 -0.00079 -0.00009 0.00011
F7 0.00015 -0.00186 -0.00268
F8 -0.00055 0.00047 -0.00030
F9 -0.00028 -0.00014 0.00040
F10 -0.00082 0.00032 -0.00012
F11 0.00012 0.00028 -0.00080
F12 0.00108 0.00021 0.00007
F13 -0.00032 -0.00032 0.00014
F14 0.00022 -0.00011 -0.00043
F15 0.00202 0.00009 0.00246
F16 0.00007 0.00073 0.00008
F17 -0.00040 -0.00012 -0.00069
F18 0.00042 0.00004 -0.00009
F19 -0.00093 0.00113 -0.00159
F20 0.00012 -0.00443 0.00303
F21 0.00058 0.02028 -0.00354
F22 -0.00017 -0.00371 -0.00036
F23 0.00042 0.00036 -0.00409
F24 -0.00148 -0.06804 -0.00097
F25 0.00026 -0.00004 0.00075
F26 -0.00058 0.00215 0.00160
F27 -0.00014 0.00218 -0.00432
F28 0.00001 0.00753 -0.00038
F29 0.00020 0.00340 0.00729
F30 -0.00036 0.00327 -0.00107
F31 -0.00009 0.00539 -0.00114
F32 -0.00009 -0.00013 -0.00147
F33 -0.00099 0.00280 0.00029
F34 0.00022 -0.01397 0.00572
F35 0.00040 -0.00249 -0.01036
F36 -0.00008 -0.00030 0.00179
K1 -0.00022 0.00133 -0.00154
K2 0.00071 0.00069 0.00043
Ca1 -0.00119 0.00097 -0.00146
Ca2 0.00003 -0.00021 0.00000
Ca3 0.00045 0.00021 0.00105
Ca4 0.00015 0.00065 0.00052
Ca5 0.00017 0.00031 0.00036
Ca6 0.00028 -0.00043 0.00116
Ca7 0.00010 -0.00973 0.00173
Ca8 -0.00004 0.01600 0.00440
Ca9 0.00002 -0.00879 -0.00356
Ca10 -0.00022 0.00333 -0.00558
Ca11 0.00066 0.00488 0.00821
Ca12 0.00065 0.03349 -0.00144
Rb1 -0.00020 -0.00038 -0.00031
Rb2 0.00000 0.00054 -0.00072
Rb3 0.00028 0.00039 -0.00096
Rb4 0.00040 -0.00191 0.00143
Rb5 -0.00024 0.01069 0.00125
Rb6 0.00050 -0.00434 0.00357
Au1 -0.00002 -0.00034 -0.00041
Au2 -0.00029 -0.00080 0.00035
Au3 0.00023 0.00063 0.00089
Au4 -0.00048 -0.00061 0.00091

F24 moved by -0.00039 -0.01499 0.00001; energy -126472.967354
F1 0.00011 -0.00030 -0.00013
F2 -0.00003 0.00064 0.00085
F3 -0.00017 -0.00021 -0.00032
F4 -0.00009 0.00036 0.00024
F5 0.00035 0.00002 -0.00064
F6 -0.00078 0.00017 0.00023
F7 0.00012 -0.00008 0.00073
F8 -0.00059 -0.00019 0.00044
F9 -0.00028 -0.00010 0.00047
F10 -0.00082 0.00005 0.00001
F11 0.00012 0.00032 -0.00049
F12 0.00108 0.00008 0.00001
F13 -0.00033 -0.00064 0.00033
F14 0.00030 -0.00030 -0.00148
F15 0.00206 0.00011 0.00279
F16 0.00007 0.00111 0.00026
F17 -0.00040 0.00017 -0.00093
F18 0.00041 0.00014 0.00043
F19 -0.00135 -0.00138 0.00368
F20 0.00027 0.00464 -0.00344
F21 -0.00052 -0.01933 0.00384
F22 -0.00013 0.00313 0.00040
F23 0.00046 -0.00087 0.00359
F24 0.00062 0.06685 0.00182
F25 0.00024 0.00084 -0.00090
F26 -0.00057 -0.00250 -0.00131
F27 -0.00029 -0.00361 0.00354
F28 0.00045 -0.00864 -0.00048
F29 0.00022 -0.00263 -0.00651
F30 -0.00030 -0.00397 0.00124
F31 -0.00003 -0.00517 -0.00171
F32 -0.00009 -0.00113 -0.00125
F33 -0.00146 -0.00258 -0.00034
F34 -0.00028 0.01354 -0.00527
F35 -0.00065 0.00274 0.00932
F36 -0.00004 -0.00019 -0.00211
K1 -0.00023 0.00040 0.00068
K2 0.00071 0.00051 0.00010
Ca1 -0.00120 0.00136 -0.00167
Ca2 0.00004 -0.00065 0.00016
Ca3 0.00045 0.00046 0.00039
Ca4 0.00016 -0.00047 -0.00085
Ca5 0.00019 -0.00111 0.00133
Ca6 0.00028 -0.00082 0.00099
Ca7 -0.00008 0.01089 -0.00142
Ca8 -0.00009 -0.01478 -0.00383
Ca9 -0.00004 0.00671 0.00477
Ca10 -0.00022 -0.00337 0.00404
Ca11 0.00074 -0.00496 -0.00460
Ca12 -0.00029 -0.03444 -0.00078
Rb1 -0.00020 0.00049 0.00017
Rb2 0.00000 0.00083 -0.00057
Rb3 0.00027 0.00160 0.00056
Rb4 0.00042 0.00173 -0.00053
Rb5 0.00031 -0.00917 -0.00019
Rb6 0.00131 0.00491 -0.00149
Au1 -0.00001 -0.00039 -0.00051
Au2 0.00016 0.00090 -0.00278
Au3 -0.00004 -0.00113 -0.00193
Au4 -0.00020 -0.00068 0.00105

F24 moved by 0.00004 0.00004 0.01500; energy -126472.967367
F1 0.00012 0.00006 0.00141
F2 0.00001 0.00079 0.00227
F3 -0.00017 -0.00020 0.00120
F4 -0.00008 -0.00013 0.00219
F5 0.00036 0.00005 0.00152
F6 -0.00076 0.00022 0.00172
F7 0.00010 -0.00153 0.00220
F8 -0.00067 -0.00008 0.00180
F9 -0.00030 0.00012 0.00224
F10 -0.00086 0.00031 0.00154
F11 0.00011 0.00025 0.00106
F12 0.00104 0.00028 0.00171
F13 -0.00033 -0.00079 0.00165
F14 0.00025 0.00036 -0.00037
F15 0.00229 0.00038 0.00462
F16 0.00006 0.00093 0.00216
F17 -0.00041 0.00015 0.00127
F18 0.00040 -0.00028 0.00171
F19 -0.00119 -0.00229 0.00169
F20 0.00023 0.00099 0.00401
F21 0.00003 -0.00132 -0.00610
F22 -0.00016 0.00143 0.00521
F23 0.00043 -0.00262 0.00493
F24 0.00214 -0.00094 -0.06621
F25 0.00025 0.00089 0.00211
F26 -0.00059 -0.00005 -0.00101
F27 -0.00019 -0.00818 -0.00444
F28 0.00032 0.00230 -0.00675
F29 0.00011 0.00324 -0.00346
F30 -0.00039 -0.00096 -0.00258
F31 -0.00018 0.00032 -0.00435
F32 -0.00004 -0.00068 -0.00074
F33 -0.00088 0.00055 -0.00230
F34 -0.00117 0.00571 0.01896
F35 -0.00099 -0.00739 0.00364
F36 -0.00007 0.00200 -0.00003
K1 -0.00020 -0.00005 -0.00303
K2 0.00072 0.00056 -0.00166
Ca1 -0.00124 0.00117 -0.00489
Ca2 0.00004 -0.00078 -0.00332
Ca3 0.00045 0.00048 -0.00252
Ca4 0.00016 0.00046 -0.00414
Ca5 0.00020 -0.00120 -0.00229
Ca6 0.00030 -0.00071 -0.00246
Ca7 -0.00005 0.00152 0.00827
Ca8 0.00020 0.00604 0.01488
Ca9 0.00007 -0.00288 0.00499
Ca10 -0.00021 -0.00703 -0.00527
Ca11 0.00059 0.00488 -0.00614
Ca12 0.00018 -0.00080 0.02930
Rb1 -0.00019 0.00003 -0.00152
Rb2 -0.00002 0.00065 -0.00223
Rb3 0.00028 0.00061 -0.00085
Rb4 0.00043 0.00172 0.00064
Rb5 -0.00065 0.00194 0.01101
Rb6 0.00099 0.00135 0.00338
Au1 -0.00019 -0.00091 -0.00199
Au2 0.00016 0.00070 -0.00293
Au3 -0.00015 -0.00077 -0.00376
Au4 -0.00061 -0.00096 0.00203

F24 moved by -0.00004 -0.00004 -0.01500; energy -126472.967363
F1 0.00011 -0.00067 -0.00105
F2 -0.00011 -0.00039 -0.00132
F3 -0.00017 -0.00028 -0.00193
F4 -0.00009 -0.00017 -0.00162
F5 0.00035 -0.00011 -0.00227
F6 -0.00080 -0.00014 -0.00137
F7 0.00016 -0.00040 -0.00416
F8 -0.00047 0.00036 -0.00165
F9 -0.00026 -0.00035 -0.00137
F10 -0.00079 0.00006 -0.00164
F11 0.00013 0.00035 -0.00235
F12 0.00112 0.00001 -0.00163
F13 -0.00032 -0.00017 -0.00118
F14 0.00026 -0.00077 -0.00152
F15 0.00180 -0.00019 0.00063
F16 0.00008 0.00091 -0.00182
F17 -0.00039 -0.00009 -0.00289
F18 0.00044 0.00047 -0.00137
F19 -0.00110 0.00207 0.00043
F20 0.00016 -0.00081 -0.00447
F21 0.00003 0.00165 0.00652
F22 -0.00014 -0.00198 -0.00510
F23 0.00044 0.00207 -0.00535
F24 -0.00288 0.00242 0.06533
F25 0.00025 -0.00008 -0.00225
F26 -0.00056 -0.00031 0.00126
F27 -0.00024 0.00670 0.00355
F28 0.00014 -0.00330 0.00592
F29 0.00031 -0.00246 0.00412
F30 -0.00027 0.00024 0.00272
F31 0.00006 -0.00014 0.00148
F32 -0.00014 -0.00060 -0.00199
F33 -0.00157 -0.00035 0.00227
F34 0.00106 -0.00592 -0.01785
F35 0.00076 0.00784 -0.00471
F36 -0.00006 -0.00246 -0.00032
K1 -0.00025 0.00180 0.00218
K2 0.00070 0.00064 0.00218
Ca1 -0.00115 0.00117 0.00176
Ca2 0.00003 -0.00008 0.00347
Ca3 0.00046 0.00020 0.00395
Ca4 0.00014 -0.00029 0.00380
Ca5 0.00016 0.00039 0.00398
Ca6 0.00025 -0.00054 0.00460
Ca7 0.00006 -0.00034 -0.00792
Ca8 -0.00032 -0.00536 -0.01312
Ca9 -0.00010 0.00085 -0.00367
Ca10 -0.00022 0.00684 0.00372
Ca11 0.00081 -0.00505 0.00982
Ca12 0.00007 -0.00199 -0.03174
Rb1 -0.00021 0.00008 0.00137
Rb2 0.00002 0.00071 0.00094
Rb3 0.00027 0.00137 0.00047
Rb4 0.00040 -0.00187 0.00027
Rb5 0.00073 -0.00043 -0.00992
Rb6 0.00082 -0.00075 -0.00136
Au1 0.00015 0.00018 0.00107
Au2 -0.00030 -0.00060 0.00049
Au3 0.00034 0.00026 0.00270
Au4 -0.00007 -0.00032 -0.00011

F25 moved by 0.01500 -0.00002 0.00001; energy -126472.967300
F1 0.00298 -0.00017 0.00015
F2 0.00081 0.00051 0.00022
F3 -0.00015 -0.00023 -0.00035
F4 -0.00008 -0.00015 0.00029
F5 0.00035 -0.00003 -0.00037
F6 -0.00076 0.00002 0.00019
F7 0.00013 -0.00097 -0.00097
F8 -0.00057 0.00014 0.00008
F9 -0.00028 -0.00012 0.00044
F10 -0.00082 0.00020 -0.00005
F11 0.00012 0.00030 -0.00063
F12 0.00108 0.00015 0.00005
F13 -0.00032 -0.00047 0.00024
F14 0.00026 -0.00021 -0.00094
F15 0.00204 0.00010 0.00262
F16 0.00007 0.00091 0.00018
F17 0.00512 0.00001 -0.00074
F18 0.00042 0.00009 0.00018
F19 -0.00114 -0.00012 0.00106
F20 0.00020 0.00009 -0.00021
F21 0.00003 0.00025 0.00020
F22 0.00257 -0.00037 -0.00023
F23 0.00048 -0.00026 -0.00028
F24 -0.00036 0.00012 0.00044
F25 -0.07467 0.00013 -0.00193
F26 -0.00052 -0.00021 0.00013
F27 -0.00022 -0.00071 -0.00042
F28 0.00023 -0.00051 -0.00041
F29 0.00044 0.00034 0.00045
F30 -0.00033 -0.00036 0.00007
F31 -0.00006 0.00009 -0.00142
F32 -0.00017 -0.00063 -0.00138
F33 -0.00123 0.00010 -0.00001
F34 0.00013 -0.00013 0.00038
F35 -0.00013 0.00016 -0.00051
F36 0.00437 -0.00019 -0.00024
K1 -0.00022 0.00087 -0.00044
K2 0.00074 0.00063 0.00026
Ca1 -0.00119 0.00116 -0.00157
Ca2 0.00004 -0.00042 0.00006
Ca3 0.00045 0.00033 0.00069
Ca4 0.00015 0.00009 -0.00019
Ca5 0.05378 -0.00031 0.00305
Ca6 0.00031 -0.00061 0.00101
Ca7 0.00001 0.00059 0.00016
Ca8 -0.00003 0.00074 0.00007
Ca9 0.00004 -0.00099 0.00062
Ca10 0.00296 -0.00012 -0.00056
Ca11 0.00070 -0.00006 0.00181
Ca12 0.00012 -0.00136 -0.00123
Rb1 -0.00020 0.00006 -0.00008
Rb2 0.00006 0.00066 -0.00064
Rb3 0.00141 0.00101 -0.00015
Rb4 0.00040 -0.00007 0.00047
Rb5 0.00003 0.00090 0.00066
Rb6 0.00090 0.00029 0.00101
Au1 -0.00002 -0.00036 -0.00045
Au2 -0.00006 0.00005 -0.00123
Au3 0.00003 -0.00040 -0.00064
Au4 -0.00034 -0.00064 0.00096

F25 moved by -0.01500 0.00002 -0.00001; energy -126472.967293
F1 -0.00275 -0.00023 0.00021
F2 -0.00089 -0.00024 0.00066
F3 -0.00018 -0.00023 -0.00036
F4 -0.00008 -0.00015 0.00029
F5 0.00035 -0.00003 -0.00038
F6 -0.00081 0.00004 0.00018
F7 0.00013 -0.00097 -0.00097
F8 -0.00057 0.00014 0.00008
F9 -0.00028 -0.00012 0.00044
F10 -0.00083 0.00019 -0.00006
F11 0.00012 0.00030 -0.00064
F12 0.00108 0.00014 0.00004
F13 -0.00032 -0.00048 0.00024
F14 0.00026 -0.00021 -0.00094
F15 0.00204 0.00008 0.00260
F16 0.00007 0.00092 0.00018
F17 -0.00592 0.00004 -0.00085
F18 0.00042 0.00009 0.00017
F19 -0.00114 -0.00012 0.00105
F20 0.00020 0.00009 -0.00021
F21 0.00003 0.00025 0.00018
F22 -0.00288 -0.00022 0.00021
F23 0.00040 -0.00025 -0.00024
F24 -0.00036 0.00010 0.00044
F25 0.07517 0.00084 -0.00217
F26 -0.00063 -0.00016 0.00015
F27 -0.00021 -0.00072 -0.00041
F28 0.00023 -0.00051 -0.00041
F29 -0.00002 0.00041 0.00036
F30 -0.00033 -0.00035 0.00008
F31 -0.00006 0.00011 -0.00143
F32 -0.00002 -0.00066 -0.00138
F33 -0.00123 0.00011 -0.00001
F34 -0.00020 -0.00019 0.00038
F35 -0.00013 0.00016 -0.00052
F36 -0.00450 -0.00023 -0.00024
K1 -0.00022 0.00087 -0.00043
K2 0.00068 0.00061 0.00027
Ca1 -0.00119 0.00117 -0.00156
Ca2 0.00004 -0.00042 0.00007
Ca3 0.00045 0.00033 0.00071
Ca4 0.00015 0.00009 -0.00017
Ca5 -0.05343 -0.00076 0.00264
Ca6 0.00024 -0.00063 0.00105
Ca7 0.00001 0.00057 0.00015
Ca8 -0.00011 0.00077 0.00002
Ca9 -0.00007 -0.00105 0.00063
Ca10 -0.00340 0.00001 -0.00095
Ca11 0.00070 -0.00006 0.00182
Ca12 0.00013 -0.00134 -0.00120
Rb1 -0.00020 0.00006 -0.00007
Rb2 -0.00006 0.00067 -0.00065
Rb3 -0.00085 0.00098 -0.00020
Rb4 0.00043 -0.00010 0.00044
Rb5 0.00003 0.00091 0.00067
Rb6 0.00090 0.00029 0.00102
Au1 -0.00001 -0.00035 -0.00043
Au2 -0.00007 0.00005 -0.00122
Au3 0.00017 -0.00008 -0.00033
Au4 -0.00034 -0.00064 0.00096

F25 moved by 0.00039 0.01499 -0.00001; energy -126472.967646
F1 0.00022 0.00095 0.00775
F2 0.00079 0.00174 -0.00174
F3 -0.00017 -0.00118 0.00018
F4 -0.00009 -0.00023 0.00015
F5 0.00035 0.00006 -0.00062
F6 -0.00080 -0.00070 -0.00063
F7 0.00013 -0.00102 -0.00107
F8 -0.00057 0.00019 0.00007
F9 -0.00021 0.00025 -0.00022
F10 -0.00078 0.00134 0.00015
F11 0.00012 0.00003 -0.00061
F12 0.00108 0.00043 -0.00004
F13 -0.00032 -0.00030 0.00044
F14 0.00027 -0.00014 -0.00106
F15 0.00202 0.00095 0.00226
F16 0.00007 0.00075 -0.00013
F17 -0.00025 -0.00406 -0.00246
F18 0.00042 -0.00003 0.00017
F19 -0.00114 -0.00015 0.00092
F20 0.00020 0.00005 -0.00021
F21 0.00003 -0.00015 -0.00021
F22 -0.00014 -0.00210 0.00556
F23 0.00054 0.00156 0.00243
F24 -0.00036 -0.00033 0.00092
F25 -0.00206 -0.02881 0.00321
F26 -0.00053 0.00148 -0.00227
F27 -0.00021 0.00003 0.00036
F28 0.00022 -0.00016 -0.00033
F29 0.00024 -0.00110 -0.00046
F30 -0.00033 0.00078 -0.00010
F31 -0.00010 0.00064 -0.00226
F32 0.00012 0.00359 0.00088
F33 -0.00119 0.00027 -0.00020
F34 -0.00007 -0.00159 0.00112
F35 -0.00013 0.00002 -0.00060
F36 0.00010 -0.00148 -0.00868
K1 -0.00022 0.00085 -0.00033
K2 0.00069 -0.00030 0.00252
Ca1 -0.00116 -0.00013 -0.00133
Ca2 0.00003 -0.00051 0.00076
Ca3 0.00045 0.00045 0.00031
Ca4 0.00015 0.00037 0.00003
Ca5 0.00133 0.02029 -0.00305
Ca6 0.00028 0.00103 0.00165
Ca7 0.00001 -0.00082 0.00026
Ca8 -0.00006 0.00062 -0.00307
Ca9 -0.00003 -0.00207 0.00410
Ca10 -0.00022 0.01502 -0.00041
Ca11 0.00070 0.00012 0.00195
Ca12 0.00014 0.00006 -0.00104
Rb1 -0.00021 -0.00008 0.00001
Rb2 -0.00002 -0.00043 -0.00320
Rb3 0.00050 0.00050 0.00095
Rb4 0.00039 -0.00347 0.00017
Rb5 0.00003 0.00088 0.00051
Rb6 0.00091 0.00029 0.00135
Au1 -0.00040 -0.00172 -0.00230
Au2 -0.00008 0.00003 -0.00113
Au3 -0.00020 -0.00193 -0.00252
Au4 -0.00038 -0.00072 0.00114

F25 moved by -0.00039 -0.01499 0.00001; energy -126472.967636
F1 0.00002 -0.00159 -0.00727
F2 -0.00090 -0.00132 0.00277
F3 -0.00016 0.00069 -0.00092
F4 -0.00008 -0.00007 0.00042
F5 0.00035 -0.00012 -0.00014
F6 -0.00076 0.00080 0.00097
F7 0.00013 -0.00092 -0.00089
F8 -0.00057 0.00009 0.00007
F9 -0.00034 -0.00047 0.00110
F10 -0.00086 -0.00097 -0.00025
F11 0.00012 0.00056 -0.00069
F12 0.00108 -0.00014 0.00012
F13 -0.00033 -0.00067 0.00003
F14 0.00024 -0.00027 -0.00084
F15 0.00206 -0.00075 0.00301
F16 0.00007 0.00110 0.00045
F17 -0.00056 0.00413 0.00068
F18 0.00042 0.00022 0.00017
F19 -0.00114 -0.00008 0.00118
F20 0.00020 0.00014 -0.00021
F21 0.00003 0.00065 0.00058
F22 -0.00016 0.00157 -0.00552
F23 0.00034 -0.00208 -0.00295
F24 -0.00036 0.00054 -0.00005
F25 0.00258 0.02904 -0.00304
F26 -0.00063 -0.00184 0.00251
F27 -0.00022 -0.00147 -0.00120
F28 0.00024 -0.00086 -0.00051
F29 0.00018 0.00186 0.00123
F30 -0.00033 -0.00149 0.00024
F31 -0.00003 -0.00043 -0.00060
F32 -0.00030 -0.00484 -0.00359
F33 -0.00126 -0.00005 0.00016
F34 0.00000 0.00126 -0.00038
F35 -0.00013 0.00030 -0.00044
F36 -0.00023 0.00094 0.00830
K1 -0.00022 0.00089 -0.00052
K2 0.00073 0.00148 -0.00202
Ca1 -0.00123 0.00246 -0.00182
Ca2 0.00004 -0.00037 -0.00060
Ca3 0.00045 0.00024 0.00112
Ca4 0.00015 -0.00019 -0.00035
Ca5 -0.00098 -0.02098 0.00431
Ca6 0.00028 -0.00228 0.00055
Ca7 0.00001 0.00197 0.00008
Ca8 -0.00007 0.00090 0.00318
Ca9 0.00000 0.00003 -0.00283
Ca10 -0.00021 -0.01512 -0.00098
Ca11 0.00070 -0.00024 0.00171
Ca12 0.00011 -0.00276 -0.00136
Rb1 -0.00020 0.00020 -0.00015
Rb2 0.00001 0.00182 0.00190
Rb3 0.00006 0.00200 -0.00138
Rb4 0.00043 0.00329 0.00076
Rb5 0.00003 0.00093 0.00083
Rb6 0.00090 0.00029 0.00069
Au1 0.00037 0.00099 0.00135
Au2 -0.00006 0.00007 -0.00130
Au3 0.00040 0.00142 0.00149
Au4 -0.00030 -0.00057 0.00081

F25 moved by 0.00004 0.00004 0.01500; energy -126472.966910
F1 0.00011 0.01173 -0.00274
F2 -0.00066 -0.00960 -0.00556
F3 -0.00016 0.00158 0.00264
F4 -0.00008 -0.00029 0.00201
F5 0.00035 -0.00054 0.00135
F6 -0.00084 -0.00217 0.00271
F7 0.00012 -0.00092 0.00133
F8 -0.00071 0.00007 0.00244
F9 -0.00036 -0.00103 0.00131
F10 -0.00080 0.00170 0.00036
F11 0.00011 0.00103 0.00208
F12 0.00106 0.00001 0.00119
F13 -0.00032 0.00016 0.00146
F14 0.00005 -0.00060 0.00074
F15 0.00178 -0.00115 0.00070
F16 0.00006 0.00003 0.00303
F17 -0.00058 -0.00148 0.02169
F18 0.00037 0.00038 0.00225
F19 -0.00123 -0.00069 0.00290
F20 0.00017 0.00016 0.00145
F21 -0.00005 -0.00041 0.00260
F22 -0.00038 0.00984 0.00242
F23 0.00033 0.00065 -0.00462
F24 -0.00037 0.00092 0.00260
F25 0.00028 0.00343 -0.12612
F26 -0.00054 -0.00316 -0.00163
F27 -0.00022 0.00125 -0.00035
F28 0.00024 -0.00031 0.00066
F29 0.00035 -0.00358 0.00689
F30 -0.00034 -0.00130 -0.00006
F31 0.00002 -0.00135 0.00019
F32 -0.00030 -0.00160 -0.00430
F33 -0.00154 -0.00041 0.00188
F34 0.00004 0.00368 0.00511
F35 -0.00011 0.00026 0.00220
F36 -0.00006 -0.01015 0.00308
K1 -0.00022 0.00095 -0.00227
K2 0.00083 0.00440 0.00009
Ca1 -0.00111 0.00057 -0.00244
Ca2 0.00004 0.00103 -0.00308
Ca3 0.00045 -0.00138 -0.00356
Ca4 0.00016 0.00005 -0.00436
Ca5 0.00025 -0.00266 0.05870
Ca6 0.00039 0.00003 -0.00836
Ca7 0.00008 0.00082 -0.00143
Ca8 -0.00011 -0.00611 -0.00147
Ca9 -0.00012 0.00483 -0.00221
Ca10 -0.00007 -0.00042 0.03185
Ca11 0.00069 0.00007 -0.00185
Ca12 0.00006 -0.00184 -0.00741
Rb1 -0.00019 0.00018 -0.00170
Rb2 -0.00003 -0.00336 -0.00195
Rb3 0.00024 0.00152 0.00959
Rb4 0.00043 0.00053 0.00266
Rb5 0.00007 0.00046 -0.00111
Rb6 0.00092 0.00077 -0.00112
Au1 0.00038 0.00094 0.00271
Au2 0.00026 0.00067 -0.00369
Au3 0.00084 0.00144 0.00971
Au4 0.00006 0.00021 -0.00105

F25 moved by -0.00004 -0.00004 -0.01500; energy -126472.966903
F1 0.00013 -0.01236 0.00303
F2 0.00056 0.01002 0.00647
F3 -0.00017 -0.00204 -0.00338
F4 -0.00009 -0.00001 -0.00146
F5 0.00035 0.00048 -0.00212
F6 -0.00072 0.00223 -0.00237
F7 0.00014 -0.00101 -0.00330
F8 -0.00044 0.00021 -0.00231
F9 -0.00020 0.00080 -0.00045
F10 -0.00084 -0.00133 -0.00049
F11 0.00014 -0.00043 -0.00338
F12 0.00111 0.00028 -0.00113
F13 -0.00032 -0.00111 -0.00101
F14 0.00046 0.00019 -0.00265
F15 0.00230 0.00134 0.00453
F16 0.00008 0.00181 -0.00270
F17 -0.00023 0.00150 -0.02287
F18 0.00047 -0.00019 -0.00192
F19 -0.00105 0.00046 -0.00081
F20 0.00022 0.00002 -0.00189
F21 0.00011 0.00092 -0.00226
F22 0.00008 -0.01057 -0.00231
F23 0.00055 -0.00117 0.00419
F24 -0.00035 -0.00073 -0.00175
F25 0.00022 -0.00250 0.12782
F26 -0.00062 0.00284 0.00196
F27 -0.00021 -0.00272 -0.00047
F28 0.00022 -0.00072 -0.00149
F29 0.00006 0.00448 -0.00624
F30 -0.00031 0.00060 0.00024
F31 -0.00015 0.00158 -0.00306
F32 0.00012 0.00032 0.00158
F33 -0.00091 0.00063 -0.00193
F34 -0.00011 -0.00412 -0.00444
F35 -0.00015 0.00006 -0.00326
F36 -0.00007 0.00984 -0.00335
K1 -0.00022 0.00079 0.00143
K2 0.00059 -0.00319 0.00046
Ca1 -0.00128 0.00177 -0.00065
Ca2 0.00003 -0.00188 0.00326
Ca3 0.00046 0.00205 0.00502
Ca4 0.00014 0.00013 0.00405
Ca5 0.00012 0.00165 -0.05512
Ca6 0.00017 -0.00128 0.01050
Ca7 -0.00007 0.00033 0.00175
Ca8 -0.00003 0.00775 0.00154
Ca9 0.00009 -0.00699 0.00345
Ca10 -0.00039 0.00031 -0.03729
Ca11 0.00071 -0.00019 0.00553
Ca12 0.00019 -0.00085 0.00508
Rb1 -0.00021 -0.00007 0.00157
Rb2 0.00003 0.00471 0.00069
Rb3 0.00031 0.00049 -0.01005
Rb4 0.00040 -0.00071 -0.00179
Rb5 0.00000 0.00135 0.00247
Rb6 0.00089 -0.00020 0.00318
Au1 -0.00042 -0.00167 -0.00361
Au2 -0.00040 -0.00057 0.00127
Au3 -0.00065 -0.00193 -0.01081
Au4 -0.00074 -0.00151 0.00300

F26 moved by 0.01500 -0.00002 0.00001; energy -126472.967439
F1 -0.00030 -0.00021 0.00009
F2 -0.00004 0.00022 0.00050
F3 -0.00017 -0.00023 -0.00039
F4 -0.00008 -0.00015 0.00028
F5 0.00035 -0.00003 -0.00039
F6 -0.00078 0.00005 0.00017
F7 0.00013 -0.00097 -0.00099
F8 -0.00057 0.00014 0.00005
F9 -0.00028 -0.00012 0.00043
F10 -0.00082 0.00017 -0.00006
F11 0.00012 0.00030 -0.00066
F12 0.00108 0.00014 0.00003
F13 -0.00032 -0.00048 0.00022
F14 0.00026 -0.00020 -0.00096
F15 0.00202 0.00009 0.00262
F16 0.00007 0.00092 0.00016
F17 -0.00040 0.00005 -0.00082
F18 0.00042 0.00009 0.00015
F19 -0.00114 -0.00012 0.00103
F20 0.00020 0.00009 -0.00022
F21 -0.00008 0.00021 0.00017
F22 -0.00012 -0.00032 0.00004
F23 0.00004 -0.00018 -0.00021
F24 -0.00036 0.00009 0.00042
F25 0.00030 0.00045 -0.00002
F26 -0.05537 0.00291 0.00177
F27 -0.00017 -0.00075 -0.00046
F28 0.00025 -0.00056 -0.00037
F29 0.00018 0.00054 0.00098
F30 0.00667 -0.00188 0.00149
F31 0.00030 -0.00005 -0.00154
F32 0.00004 -0.00075 -0.00142
F33 -0.00122 0.00013 -0.00003
F34 -0.00004 -0.00018 0.00036
F35 -0.00013 0.00015 -0.00053
F36 0.00785 -0.00160 0.00046
K1 -0.00022 0.00087 -0.00042
K2 0.00071 0.00060 0.00025
Ca1 -0.00120 0.00118 -0.00155
Ca2 0.00004 -0.00043 0.00009
Ca3 0.00045 0.00034 0.00075
Ca4 0.00015 0.00009 -0.00014
Ca5 0.00019 -0.00051 0.00081
Ca6 0.00028 -0.00064 0.00110
Ca7 0.00024 0.00037 0.00031
Ca8 -0.00006 0.00079 0.00010
Ca9 0.04095 -0.00193 -0.00344
Ca10 0.00010 -0.00030 -0.00082
Ca11 0.00070 -0.00005 0.00185
Ca12 0.00010 -0.00129 -0.00119
Rb1 -0.00020 0.00005 -0.00006
Rb2 -0.00001 0.00069 -0.00060
Rb3 -0.00033 0.00104 -0.00065
Rb4 -0.00033 0.00108 0.00075
Rb5 0.00003 0.00092 0.00067
Rb6 0.00090 0.00027 0.00106
Au1 0.00006 -0.00035 -0.00044
Au2 -0.00007 0.00004 -0.00120
Au3 0.00009 -0.00028 -0.00059
Au4 -0.00034 -0.00065 0.00098

F26 moved by -0.01500 0.00002 -0.00001; energy -126472.967456
F1 0.00053 -0.00037 0.00025
F2 -0.00005 0.00017 0.00044
F3 -0.00017 -0.00025 -0.00036
F4 -0.00008 -0.00015 0.00028
F5 0.00035 -0.00003 -0.00038
F6 -0.00078 0.00003 0.00017
F7 0.00013 -0.00097 -0.00098
F8 -0.00057 0.00014 0.00007
F9 -0.00028 -0.00011 0.00043
F10 -0.00082 0.00020 -0.00005
F11 0.00012 0.00030 -0.00064
F12 0.00108 0.00015 0.00004
F13 -0.00032 -0.00048 0.00023
F14 0.00026 -0.00020 -0.00095
F15 0.00206 0.00010 0.00261
F16 0.00007 0.00092 0.00017
F17 -0.00040 0.00001 -0.00081
F18 0.00042 0.00009 0.00017
F19 -0.00114 -0.00011 0.00105
F20 0.00020 0.00010 -0.00022
F21 0.00014 0.00024 0.00015
F22 -0.00019 -0.00029 0.00005
F23 0.00084 -0.00037 -0.00026
F24 -0.00036 0.00010 0.00045
F25 0.00020 0.00036 -0.00010
F26 0.05413 -0.00157 0.00163
F27 -0.00026 -0.00069 -0.00033
F28 0.00021 -0.00045 -0.00047
F29 0.00027 0.00030 -0.00007
F30 -0.00730 0.00142 -0.00145
F31 -0.00044 0.00036 -0.00121
F32 -0.00022 -0.00052 -0.00130
F33 -0.00122 0.00010 -0.00003
F34 -0.00003 -0.00019 0.00039
F35 -0.00013 0.00016 -0.00052
F36 -0.00800 0.00087 -0.00063
K1 -0.00022 0.00087 -0.00042
K2 0.00071 0.00060 0.00028
Ca1 -0.00119 0.00115 -0.00155
Ca2 0.00004 -0.00043 0.00009
Ca3 0.00045 0.00034 0.00072
Ca4 0.00015 0.00009 -0.00016
Ca5 0.00017 -0.00031 0.00087
Ca6 0.00028 -0.00061 0.00108
Ca7 -0.00022 0.00075 -0.00004
Ca8 -0.00007 0.00079 -0.00005
Ca9 -0.04090 -0.00175 0.00161
Ca10 -0.00054 0.00017 -0.00083
Ca11 0.00070 -0.00007 0.00183
Ca12 0.00015 -0.00134 -0.00120
Rb1 -0.00020 0.00005 -0.00007
Rb2 0.00000 0.00067 -0.00067
Rb3 0.00089 0.00096 0.00009
Rb4 0.00114 -0.00141 0.00008
Rb5 0.00003 0.00089 0.00067
Rb6 0.00091 0.00030 0.00102
Au1 -0.00009 -0.00037 -0.00045
Au2 -0.00007 0.00005 -0.00122
Au3 0.00011 -0.00021 -0.00044
Au4 -0.00034 -0.00065 0.00098

F26 moved by 0.00039 0.01499 -0.00001; energy -126472.967263
F1 0.00009 -0.00046 -0.00118
F2 0.00000 0.00170 0.00147
F3 -0.00017 -0.00024 -0.00045
F4 -0.00008 -0.00004 0.00048
F5 0.00035 0.00000 -0.00014
F6 -0.00076 0.00043 0.00032
F7 0.00013 -0.00087 -0.00050
F8 -0.00059 0.00002 0.00035
F9 -0.00027 0.00005 0.00087
F10 -0.00084 -0.00029 0.00032
F11 0.00012 0.00028 -0.00055
F12 0.00107 0.00013 0.00036
F13 -0.00033 -0.00071 0.00044
F14 0.00026 -0.00016 -0.00094
F15 0.00218 0.00053 0.00372
F16 0.00007 0.00108 0.00034
F17 -0.00039 0.00049 -0.00154
F18 0.00041 0.00010 0.00035
F19 -0.00118 -0.00040 0.00171
F20 0.00020 0.00058 -0.00019
F21 0.00001 0.00044 0.00295
F22 -0.00019 0.00517 -0.00085
F23 0.00066 0.00516 0.00107
F24 -0.00037 0.00243 0.00055
F25 0.00023 0.00207 -0.00307
F26 0.00019 -0.07947 -0.01585
F27 -0.00019 0.00305 -0.00219
F28 0.00018 0.00099 -0.00255
F29 0.00104 0.01631 0.01210
F30 -0.00183 0.00353 -0.01183
F31 0.00011 -0.00879 -0.00037
F32 0.00023 -0.00190 0.00290
F33 -0.00116 -0.00066 -0.00069
F34 -0.00003 0.00427 0.00057
F35 -0.00011 0.00071 0.00090
F36 -0.00103 0.01164 -0.00771
K1 -0.00022 0.00072 -0.00059
K2 0.00069 0.00001 -0.00021
Ca1 -0.00123 0.00153 -0.00248
Ca2 0.00004 -0.00070 -0.00043
Ca3 0.00045 0.00055 0.00042
Ca4 0.00015 -0.00004 -0.00062
Ca5 0.00020 -0.00283 0.00333
Ca6 0.00028 -0.00101 0.00119
Ca7 0.00008 0.00070 0.00884
Ca8 -0.00008 -0.00721 0.00166
Ca9 -0.00053 0.02901 0.01206
Ca10 -0.00020 -0.01326 0.00298
Ca11 0.00070 -0.00055 0.00065
Ca12 0.00004 -0.00609 -0.00584
Rb1 -0.00020 0.00017 -0.00025
Rb2 0.00000 0.00139 -0.00019
Rb3 0.00029 0.00655 -0.00458
Rb4 0.00144 0.02718 0.00780
Rb5 0.00001 -0.00028 0.00116
Rb6 0.00098 0.00146 -0.00005
Au1 -0.00032 -0.00164 -0.00267
Au2 0.00001 0.00029 -0.00173
Au3 -0.00013 -0.00249 -0.00280
Au4 -0.00036 -0.00072 0.00117

F26 moved by -0.00039 -0.01499 0.00001; energy -126472.967278
F1 0.00014 -0.00013 0.00152
F2 -0.00009 -0.00129 -0.00051
F3 -0.00017 -0.00023 -0.00029
F4 -0.00009 -0.00026 0.00009
F5 0.00035 -0.00006 -0.00061
F6 -0.00080 -0.00034 0.00003
F7 0.00013 -0.00106 -0.00146
F8 -0.00055 0.00026 -0.00020
F9 -0.00029 -0.00028 0.00001
F10 -0.00080 0.00066 -0.00042
F11 0.00012 0.00032 -0.00074
F12 0.00109 0.00016 -0.00027
F13 -0.00032 -0.00025 0.00003
F14 0.00025 -0.00025 -0.00095
F15 0.00191 -0.00033 0.00154
F16 0.00007 0.00076 0.00000
F17 -0.00041 -0.00042 -0.00007
F18 0.00042 0.00009 -0.00001
F19 -0.00110 0.00017 0.00039
F20 0.00019 -0.00040 -0.00024
F21 0.00005 0.00011 -0.00257
F22 -0.00012 -0.00574 0.00091
F23 0.00022 -0.00561 -0.00155
F24 -0.00035 -0.00221 0.00030
F25 0.00027 -0.00125 0.00293
F26 -0.00132 0.07739 0.01594
F27 -0.00024 -0.00449 0.00132
F28 0.00028 -0.00202 0.00170
F29 -0.00065 -0.01585 -0.01171
F30 0.00114 -0.00423 0.01182
F31 -0.00023 0.00894 -0.00230
F32 -0.00041 0.00058 -0.00561
F33 -0.00130 0.00086 0.00067
F34 -0.00005 -0.00461 0.00015
F35 -0.00015 -0.00038 -0.00194
F36 0.00094 -0.01227 0.00750
K1 -0.00022 0.00103 -0.00027
K2 0.00073 0.00118 0.00073
Ca1 -0.00116 0.00080 -0.00066
Ca2 0.00003 -0.00016 0.00057
Ca3 0.00045 0.00013 0.00100
Ca4 0.00015 0.00022 0.00028
Ca5 0.00016 0.00199 -0.00165
Ca6 0.00028 -0.00025 0.00095
Ca7 -0.00007 0.00055 -0.00847
Ca8 -0.00006 0.00873 -0.00151
Ca9 0.00044 -0.03093 -0.01109
Ca10 -0.00024 0.01315 -0.00455
Ca11 0.00070 0.00042 0.00300
Ca12 0.00021 0.00335 0.00348
Rb1 -0.00021 -0.00006 0.00011
Rb2 -0.00001 -0.00002 -0.00109
Rb3 0.00027 -0.00448 0.00420
Rb4 -0.00055 -0.02540 -0.00622
Rb5 0.00005 0.00209 0.00019
Rb6 0.00083 -0.00089 0.00207
Au1 0.00029 0.00091 0.00175
Au2 -0.00014 -0.00018 -0.00071
Au3 0.00033 0.00196 0.00172
Au4 -0.00032 -0.00057 0.00076

F26 moved by 0.00004 0.00004 0.01500; energy -126472.967093
F1 0.00022 -0.00347 0.00462
F2 -0.00004 -0.00026 0.00053
F3 -0.00017 -0.00055 0.00166
F4 -0.00008 -0.00009 0.00174
F5 0.00035 -0.00029 0.00142
F6 -0.00077 -0.00006 0.00149
F7 0.00013 -0.00076 0.00084
F8 -0.00072 -0.00012 0.00260
F9 -0.00027 0.00019 0.00213
F10 -0.00084 0.00084 0.00186
F11 0.00011 0.00035 0.00125
F12 0.00103 0.00027 0.00201
F13 -0.00033 -0.00070 0.00208
F14 -0.00001 -0.00081 0.00109
F15 0.00231 0.00084 0.00466
F16 0.00006 0.00084 0.00205
F17 -0.00042 -0.00083 0.00093
F18 0.00037 0.00037 0.00204
F19 -0.00121 -0.00017 0.00320
F20 0.00018 0.00017 0.00079
F21 0.00003 0.00332 0.00190
F22 -0.00017 -0.00061 -0.00335
F23 0.00039 0.00103 -0.00365
F24 -0.00037 0.00157 -0.00070
F25 0.00024 -0.00200 -0.00189
F26 -0.00058 -0.01564 -0.10210
F27 -0.00016 -0.00239 -0.00388
F28 0.00029 -0.00262 0.00016
F29 0.00024 0.01637 -0.00149
F30 0.00072 -0.01129 -0.00165
F31 -0.00023 -0.00426 0.02065
F32 0.00021 0.00371 0.00142
F33 -0.00179 -0.00139 0.00316
F34 -0.00005 0.00154 -0.00290
F35 -0.00014 0.00088 0.00093
F36 0.00045 -0.00815 -0.00861
K1 -0.00023 0.00106 -0.00201
K2 0.00070 0.00031 -0.00087
Ca1 -0.00123 0.00073 -0.00533
Ca2 0.00004 -0.00053 -0.00315
Ca3 0.00045 0.00015 -0.00342
Ca4 0.00016 -0.00014 -0.00353
Ca5 0.00015 0.00378 -0.00015
Ca6 0.00031 -0.00012 -0.00253
Ca7 0.00018 0.01105 -0.00114
Ca8 -0.00008 0.00020 0.00652
Ca9 -0.00113 0.01005 0.04868
Ca10 -0.00020 0.00186 0.01124
Ca11 0.00070 -0.00081 -0.00078
Ca12 0.00007 -0.00704 -0.00145
Rb1 -0.00019 0.00029 -0.00204
Rb2 -0.00003 0.00034 -0.00390
Rb3 -0.00034 -0.00415 0.02879
Rb4 0.00079 0.00727 0.00902
Rb5 0.00005 0.00127 0.00028
Rb6 0.00074 -0.00039 -0.00293
Au1 -0.00057 -0.00218 -0.00396
Au2 0.00028 0.00075 -0.00385
Au3 0.00023 -0.00027 0.00133
Au4 0.00028 0.00056 -0.00185

F26 moved by -0.00004 -0.00004 -0.01500; energy -126472.967090
F1 0.00002 0.00281 -0.00419
F2 -0.00005 0.00063 0.00040
F3 -0.00017 0.00006 -0.00238
F4 -0.00009 -0.00021 -0.00116
F5 0.00036 0.00023 -0.00218
F6 -0.00080 0.00014 -0.00114
F7 0.00013 -0.00118 -0.00279
F8 -0.00042 0.00040 -0.00244
F9 -0.00029 -0.00042 -0.00125
F10 -0.00080 -0.00046 -0.00196
F11 0.00013 0.00025 -0.00253
F12 0.00113 0.00002 -0.00192
F13 -0.00032 -0.00025 -0.00160
F14 0.00052 0.00040 -0.00298
F15 0.00178 -0.00064 0.00059
F16 0.00008 0.00099 -0.00170
F17 -0.00039 0.00086 -0.00255
F18 0.00047 -0.00019 -0.00170
F19 -0.00107 -0.00007 -0.00109
F20 0.00021 0.00001 -0.00121
F21 0.00003 -0.00282 -0.00151
F22 -0.00014 0.00004 0.00341
F23 0.00049 -0.00157 0.00312
F24 -0.00035 -0.00136 0.00158
F25 0.00026 0.00277 0.00170
F26 -0.00058 0.01669 0.10220
F27 -0.00027 0.00094 0.00306
F28 0.00017 0.00159 -0.00098
F29 0.00018 -0.01564 0.00231
F30 -0.00139 0.01060 0.00190
F31 0.00014 0.00452 -0.02420
F32 -0.00039 -0.00493 -0.00416
F33 -0.00066 0.00161 -0.00319
F34 -0.00002 -0.00188 0.00363
F35 -0.00011 -0.00056 -0.00196
F36 -0.00058 0.00776 0.00813
K1 -0.00022 0.00068 0.00114
K2 0.00072 0.00090 0.00140
Ca1 -0.00116 0.00159 0.00219
Ca2 0.00003 -0.00033 0.00330
Ca3 0.00046 0.00052 0.00484
Ca4 0.00014 0.00032 0.00319
Ca5 0.00021 -0.00451 0.00186
Ca6 0.00025 -0.00112 0.00466
Ca7 -0.00017 -0.00992 0.00138
Ca8 -0.00006 0.00136 -0.00641
Ca9 0.00115 -0.01306 -0.04858
Ca10 -0.00023 -0.00205 -0.01275
Ca11 0.00070 0.00070 0.00441
Ca12 0.00018 0.00434 -0.00097
Rb1 -0.00022 -0.00018 0.00190
Rb2 0.00002 0.00101 0.00257
Rb3 0.00085 0.00559 -0.02713
Rb4 0.00004 -0.00734 -0.00814
Rb5 0.00002 0.00054 0.00105
Rb6 0.00107 0.00097 0.00497
Au1 0.00053 0.00145 0.00304
Au2 -0.00042 -0.00064 0.00141
Au3 -0.00003 -0.00022 -0.00232
Au4 -0.00096 -0.00185 0.00378

F27 moved by 0.01500 -0.00002 0.00001; energy -126472.967260
F1 0.00012 -0.00029 0.00018
F2 -0.00016 0.00022 0.00050
F3 -0.00017 -0.00024 -0.00036
F4 -0.00008 -0.00015 0.00029
F5 0.00035 -0.00003 -0.00037
F6 -0.00078 0.00004 0.00018
F7 0.00013 -0.00097 -0.00098
F8 -0.00057 0.00014 0.00008
F9 -0.00028 -0.00012 0.00044
F10 -0.00082 0.00019 -0.00005
F11 0.00012 0.00030 -0.00064
F12 0.00108 0.00014 0.00005
F13 -0.00032 -0.00048 0.00024
F14 0.00025 -0.00021 -0.00094
F15 0.00204 0.00009 0.00263
F16 0.00007 0.00092 0.00017
F17 -0.00040 0.00003 -0.00080
F18 0.00042 0.00009 0.00017
F19 -0.00114 -0.00011 0.00104
F20 0.00018 0.00008 -0.00021
F21 0.00004 0.00026 0.00017
F22 -0.00046 -0.00025 0.00008
F23 0.00411 -0.00009 0.00067
F24 0.00045 0.00016 0.00041
F25 0.00025 0.00041 -0.00007
F26 -0.00053 -0.00014 0.00019
F27 -0.07962 -0.00156 -0.00198
F28 0.00914 -0.00036 0.00016
F29 0.00019 0.00040 0.00038
F30 0.00341 -0.00095 0.00007
F31 0.00014 0.00002 -0.00143
F32 -0.00018 -0.00064 -0.00145
F33 -0.00119 0.00022 0.00013
F34 0.00439 -0.00024 0.00040
F35 -0.00012 0.00016 -0.00053
F36 -0.00006 -0.00022 -0.00016
K1 -0.00022 0.00088 -0.00043
K2 0.00071 0.00060 0.00025
Ca1 -0.00120 0.00117 -0.00157
Ca2 0.00004 -0.00043 0.00007
Ca3 0.00045 0.00033 0.00071
Ca4 0.00015 0.00009 -0.00017
Ca5 0.00018 -0.00043 0.00084
Ca6 0.00028 -0.00063 0.00106
Ca7 0.00370 0.00064 0.00012
Ca8 0.05203 0.00173 0.00016
Ca9 0.00004 -0.00101 0.00060
Ca10 -0.00022 -0.00007 -0.00078
Ca11 0.00070 -0.00006 0.00184
Ca12 0.00020 -0.00135 -0.00119
Rb1 -0.00020 0.00006 -0.00008
Rb2 0.00000 0.00068 -0.00065
Rb3 0.00027 0.00096 -0.00019
Rb4 0.00148 -0.00008 0.00038
Rb5 0.00064 0.00094 0.00063
Rb6 0.00090 0.00028 0.00104
Au1 -0.00001 -0.00035 -0.00042
Au2 -0.00007 0.00005 -0.00122
Au3 0.00062 -0.00034 -0.00061
Au4 -0.00033 -0.00063 0.00094

F27 moved by -0.01500 0.00002 -0.00001; energy -126472.967266
F1 0.00012 -0.00031 0.00019
F2 0.00007 0.00017 0.00045
F3 -0.00017 -0.00024 -0.00037
F4 -0.00008 -0.00015 0.00028
F5 0.00035 -0.00003 -0.00038
F6 -0.00078 0.00004 0.00017
F7 0.00013 -0.00097 -0.00098
F8 -0.00057 0.00014 0.00007
F9 -0.00028 -0.00011 0.00044
F10 -0.00082 0.00019 -0.00005
F11 0.00012 0.00030 -0.00064
F12 0.00108 0.00015 0.00004
F13 -0.00032 -0.00048 0.00023
F14 0.00026 -0.00020 -0.00095
F15 0.00204 0.00010 0.00262
F16 0.00007 0.00092 0.00017
F17 -0.00040 0.00002 -0.00081
F18 0.00042 0.00009 0.00017
F19 -0.00114 -0.00012 0.00105
F20 0.00022 0.00009 -0.00021
F21 0.00003 0.00028 0.00018
F22 0.00016 -0.00026 0.00012
F23 -0.00323 -0.00046 -0.00098
F24 -0.00117 0.00006 0.00036
F25 0.00025 0.00040 -0.00005
F26 -0.00062 -0.00018 0.00008
F27 0.07922 -0.00337 0.00019
F28 -0.00867 -0.00081 -0.00123
F29 0.00023 0.00044 0.00036
F30 -0.00407 0.00015 0.00005
F31 -0.00025 0.00028 -0.00145
F32 0.00000 -0.00063 -0.00131
F33 -0.00127 0.00000 -0.00013
F34 -0.00447 -0.00010 0.00025
F35 -0.00013 0.00016 -0.00053
F36 -0.00006 -0.00021 -0.00017
K1 -0.00022 0.00087 -0.00043
K2 0.00071 0.00060 0.00027
Ca1 -0.00120 0.00116 -0.00156
Ca2 0.00004 -0.00043 0.00008
Ca3 0.00045 0.00034 0.00072
Ca4 0.00015 0.00009 -0.00017
Ca5 0.00018 -0.00039 0.00083
Ca6 0.00028 -0.00062 0.00107
Ca7 -0.00368 0.00046 0.00021
Ca8 -0.05219 0.00346 0.00103
Ca9 -0.00006 -0.00114 0.00070
Ca10 -0.00022 -0.00013 -0.00082
Ca11 0.00070 -0.00006 0.00183
Ca12 0.00005 -0.00140 -0.00113
Rb1 -0.00020 0.00005 -0.00007
Rb2 0.00000 0.00068 -0.00065
Rb3 0.00028 0.00100 -0.00020
Rb4 -0.00066 -0.00009 0.00056
Rb5 -0.00058 0.00091 0.00067
Rb6 0.00090 0.00027 0.00100
Au1 -0.00002 -0.00038 -0.00048
Au2 -0.00007 0.00005 -0.00122
Au3 -0.00043 -0.00016 -0.00045
Au4 -0.00035 -0.00065 0.00098

F27 moved by 0.00039 0.01499 -0.00001; energy -126472.967092
F1 0.00011 0.00053 0.00023
F2 -0.00004 0.00022 0.00112
F3 -0.00017 -0.00009 -0.00008
F4 -0.00008 -0.00023 0.00030
F5 0.00035 -0.00025 -0.00012
F6 -0.00078 0.00003 0.00050
F7 0.00014 -0.00083 -0.00158
F8 -0.00060 0.00020 0.00053
F9 -0.00030 -0.00024 0.00070
F10 -0.00083 0.00027 0.00014
F11 0.00012 0.00043 -0.00039
F12 0.00108 0.00008 0.00036
F13 -0.00032 -0.00043 0.00049
F14 0.00009 -0.00086 0.00015
F15 0.00205 -0.00018 0.00266
F16 0.00007 0.00085 0.00042
F17 -0.00041 0.00016 -0.00007
F18 0.00040 0.00039 0.00043
F19 -0.00111 0.00087 0.00087
F20 0.00020 -0.00060 -0.00092
F21 0.00015 0.00474 -0.00100
F22 -0.00013 0.00292 0.00707
F23 0.00063 -0.00694 0.00323
F24 -0.00032 0.00298 -0.00701
F25 0.00025 0.00115 0.00192
F26 -0.00060 0.00360 -0.00151
F27 -0.00152 -0.10141 -0.02844
F28 0.00087 -0.00752 0.00847
F29 0.00011 0.00693 0.00006
F30 -0.00061 0.01064 -0.00181
F31 0.00015 0.00832 -0.00147
F32 -0.00034 -0.00086 -0.00426
F33 -0.00221 0.00077 0.00464
F34 0.00009 0.02526 0.00107
F35 -0.00016 0.00076 -0.00314
F36 -0.00009 0.00373 0.00002
K1 -0.00023 0.00150 -0.00034
K2 0.00073 0.00090 -0.00026
Ca1 -0.00119 0.00122 -0.00200
Ca2 0.00004 -0.00018 -0.00039
Ca3 0.00045 0.00006 0.00013
Ca4 0.00015 -0.00010 -0.00021
Ca5 0.00019 -0.00120 -0.00090
Ca6 0.00028 -0.00074 0.00034
Ca7 0.00047 0.01658 0.00340
Ca8 0.00055 0.05193 0.00922
Ca9 0.00009 -0.01252 0.00272
Ca10 -0.00023 -0.00917 -0.00649
Ca11 0.00072 -0.00086 0.00397
Ca12 0.00014 -0.01127 0.00609
Rb1 -0.00020 0.00008 -0.00059
Rb2 -0.00001 0.00046 -0.00082
Rb3 0.00029 -0.00090 0.00067
Rb4 0.00059 0.00447 0.00354
Rb5 0.00006 0.00555 0.00298
Rb6 0.00065 -0.00246 0.00002
Au1 0.00018 0.00051 0.00076
Au2 -0.00006 -0.00015 -0.00134
Au3 0.00004 0.00038 -0.00251
Au4 0.00016 0.00044 -0.00158

F27 moved by -0.00039 -0.01499 0.00001; energy -126472.967115
F1 0.00012 -0.00114 0.00015
F2 -0.00005 0.00016 -0.00020
F3 -0.00017 -0.00039 -0.00065
F4 -0.00009 -0.00007 0.00026
F5 0.00036 0.00020 -0.00065
F6 -0.00078 0.00005 -0.00016
F7 0.00012 -0.00112 -0.00038
F8 -0.00054 0.00008 -0.00039
F9 -0.00026 0.00001 0.00016
F10 -0.00081 0.00010 -0.00025
F11 0.00012 0.00016 -0.00090
F12 0.00109 0.00021 -0.00028
F13 -0.00032 -0.00053 -0.00002
F14 0.00042 0.00045 -0.00206
F15 0.00204 0.00038 0.00258
F16 0.00007 0.00099 -0.00008
F17 -0.00040 -0.00011 -0.00155
F18 0.00043 -0.00021 -0.00010
F19 -0.00117 -0.00110 0.00122
F20 0.00020 0.00078 0.00051
F21 -0.00009 -0.00425 0.00136
F22 -0.00018 -0.00355 -0.00699
F23 0.00025 0.00640 -0.00391
F24 -0.00040 -0.00281 0.00787
F25 0.00025 -0.00035 -0.00205
F26 -0.00055 -0.00394 0.00183
F27 0.00094 0.09990 0.02800
F28 -0.00043 0.00671 -0.00923
F29 0.00031 -0.00614 0.00070
F30 -0.00003 -0.01149 0.00201
F31 -0.00027 -0.00818 -0.00139
F32 0.00016 -0.00040 0.00156
F33 -0.00022 -0.00054 -0.00474
F34 -0.00015 -0.02505 -0.00027
F35 -0.00010 -0.00045 0.00209
F36 -0.00004 -0.00422 -0.00033
K1 -0.00021 0.00024 -0.00052
K2 0.00069 0.00030 0.00079
Ca1 -0.00120 0.00111 -0.00112
Ca2 0.00003 -0.00068 0.00055
Ca3 0.00045 0.00062 0.00132
Ca4 0.00015 0.00028 -0.00012
Ca5 0.00017 0.00042 0.00258
Ca6 0.00027 -0.00050 0.00182
Ca7 -0.00045 -0.01733 -0.00432
Ca8 -0.00055 -0.04872 -0.00844
Ca9 -0.00012 0.01050 -0.00149
Ca10 -0.00021 0.00908 0.00486
Ca11 0.00068 0.00076 -0.00031
Ca12 0.00011 0.00861 -0.00843
Rb1 -0.00021 0.00002 0.00045
Rb2 0.00000 0.00090 -0.00047
Rb3 0.00027 0.00288 -0.00109
Rb4 0.00023 -0.00487 -0.00246
Rb5 0.00000 -0.00371 -0.00169
Rb6 0.00116 0.00304 0.00205
Au1 -0.00022 -0.00124 -0.00169
Au2 -0.00007 0.00024 -0.00109
Au3 0.00016 -0.00084 0.00154
Au4 -0.00085 -0.00175 0.00354

F27 moved by 0.00004 0.00004 0.01500; energy -126472.967480
F1 0.00012 -0.00017 0.00082
F2 0.00001 0.00153 0.00270
F3 -0.00017 -0.00016 0.00100
F4 -0.00008 -0.00024 0.00166
F5 0.00035 -0.00026 0.00139
F6 -0.00076 0.00035 0.00159
F7 0.00012 -0.00119 0.00033
F8 -0.00069 0.00003 0.00198
F9 -0.00029 0.00006 0.00222
F10 -0.00086 0.00015 0.00155
F11 0.00012 0.00039 0.00084
F12 0.00104 0.00017 0.00179
F13 -0.00033 -0.00075 0.00167
F14 0.00004 -0.00061 0.00093
F15 0.00230 0.00043 0.00479
F16 0.00006 0.00091 0.00185
F17 -0.00040 0.00035 0.00068
F18 0.00038 0.00025 0.00162
F19 -0.00115 -0.00025 0.00148
F20 0.00014 -0.00117 0.00193
F21 0.00006 0.00036 -0.00134
F22 -0.00017 0.00239 -0.00114
F23 0.00148 0.00168 0.01226
F24 -0.00041 -0.00382 -0.00354
F25 0.00024 0.00118 -0.00002
F26 -0.00064 -0.00193 -0.00334
F27 -0.00150 -0.02852 -0.04988
F28 0.00071 0.00791 0.01026
F29 0.00018 0.00125 -0.00260
F30 -0.00058 -0.00041 -0.00928
F31 0.00010 0.00476 -0.00459
F32 0.00000 -0.00138 -0.00005
F33 -0.00145 0.00162 0.00225
F34 -0.00010 0.00473 -0.00653
F35 -0.00013 -0.00098 -0.00095
F36 -0.00005 0.00058 -0.00153
K1 -0.00022 0.00108 -0.00232
K2 0.00071 0.00040 -0.00172
Ca1 -0.00125 0.00135 -0.00501
Ca2 0.00004 -0.00053 -0.00306
Ca3 0.00045 0.00022 -0.00240
Ca4 0.00016 0.00007 -0.00297
Ca5 0.00021 -0.00208 -0.00065
Ca6 0.00030 -0.00091 -0.00195
Ca7 0.00032 0.00098 0.02162
Ca8 -0.00006 0.00815 0.02475
Ca9 0.00005 -0.00233 0.00679
Ca10 -0.00020 -0.00350 0.00197
Ca11 0.00068 0.00150 0.00063
Ca12 0.00017 0.00042 0.00459
Rb1 -0.00019 0.00011 -0.00187
Rb2 -0.00002 0.00089 -0.00195
Rb3 0.00027 0.00189 0.00015
Rb4 0.00036 0.00288 0.00603
Rb5 0.00015 0.00457 -0.00435
Rb6 0.00080 -0.00099 0.00124
Au1 -0.00020 -0.00111 -0.00223
Au2 0.00012 0.00029 -0.00270
Au3 -0.00022 -0.00293 -0.00612
Au4 -0.00001 0.00018 -0.00132

F27 moved by -0.00004 -0.00004 -0.01500; energy -126472.967490
F1 0.00011 -0.00044 -0.00046
F2 -0.00010 -0.00113 -0.00176
F3 -0.00017 -0.00032 -0.00174
F4 -0.00009 -0.00006 -0.00110
F5 0.00035 0.00020 -0.00215
F6 -0.00081 -0.00027 -0.00125
F7 0.00014 -0.00075 -0.00228
F8 -0.00046 0.00025 -0.00184
F9 -0.00026 -0.00029 -0.00135
F10 -0.00078 0.00022 -0.00166
F11 0.00013 0.00020 -0.00213
F12 0.00112 0.00012 -0.00172
F13 -0.00032 -0.00021 -0.00120
F14 0.00047 0.00020 -0.00283
F15 0.00178 -0.00024 0.00046
F16 0.00008 0.00093 -0.00151
F17 -0.00040 -0.00029 -0.00231
F18 0.00046 -0.00007 -0.00129
F19 -0.00114 0.00002 0.00062
F20 0.00025 0.00137 -0.00236
F21 0.00000 0.00013 0.00172
F22 -0.00013 -0.00300 0.00114
F23 -0.00057 -0.00216 -0.01253
F24 -0.00031 0.00404 0.00447
F25 0.00026 -0.00038 -0.00015
F26 -0.00051 0.00157 0.00360
F27 0.00106 0.02845 0.04943
F28 -0.00028 -0.00912 -0.01128
F29 0.00024 -0.00049 0.00336
F30 -0.00007 -0.00020 0.00946
F31 -0.00022 -0.00458 0.00175
F32 -0.00018 0.00010 -0.00267
F33 -0.00100 -0.00141 -0.00229
F34 0.00003 -0.00525 0.00724
F35 -0.00012 0.00131 -0.00007
F36 -0.00008 -0.00107 0.00118
K1 -0.00022 0.00066 0.00146
K2 0.00071 0.00080 0.00224
Ca1 -0.00114 0.00099 0.00188
Ca2 0.00003 -0.00033 0.00322
Ca3 0.00046 0.00046 0.00383
Ca4 0.00014 0.00011 0.00264
Ca5 0.00015 0.00127 0.00236
Ca6 0.00026 -0.00034 0.00410
Ca7 -0.00030 -0.00055 -0.02172
Ca8 -0.00007 -0.00674 -0.02490
Ca9 -0.00008 0.00026 -0.00552
Ca10 -0.00023 0.00343 -0.00349
Ca11 0.00072 -0.00163 0.00301
Ca12 0.00008 -0.00308 -0.00704
Rb1 -0.00021 0.00000 0.00173
Rb2 0.00001 0.00047 0.00066
Rb3 0.00028 0.00010 -0.00054
Rb4 0.00046 -0.00328 -0.00482
Rb5 -0.00009 -0.00279 0.00567
Rb6 0.00101 0.00158 0.00079
Au1 0.00017 0.00038 0.00131
Au2 -0.00026 -0.00019 0.00027
Au3 0.00042 0.00241 0.00507
Au4 -0.00067 -0.00147 0.00326

F28 moved by 0.01500 -0.00002 0.00001; energy -126472.967315
F1 0.00012 -0.00031 0.00021
F2 -0.00005 0.00020 0.00049
F3 -0.00017 -0.00024 -0.00034
F4 -0.00008 -0.00015 0.00027
F5 0.00035 -0.00006 -0.00037
F6 -0.00078 0.00004 0.00019
F7 0.00014 -0.00092 -0.00103
F8 -0.00058 0.00014 0.00014
F9 -0.00028 -0.00012 0.00046
F10 -0.00082 0.00019 -0.00002
F11 0.00012 0.00031 -0.00062
F12 0.00108 0.00014 0.00008
F13 -0.00032 -0.00048 0.00027
F14 0.00019 -0.00033 -0.00074
F15 0.00205 0.00011 0.00266
F16 0.00007 0.00092 0.00018
F17 -0.00040 0.00002 -0.00078
F18 0.00042 0.00013 0.00020
F19 -0.00114 -0.00002 0.00102
F20 0.00100 0.00011 -0.00050
F21 0.00003 0.00025 0.00012
F22 -0.00015 -0.00033 -0.00001
F23 0.00050 -0.00021 -0.00025
F24 -0.00050 -0.00015 0.00052
F25 0.00025 0.00039 -0.00006
F26 -0.00056 -0.00023 0.00021
F27 0.00868 -0.00021 0.00016
F28 -0.07277 -0.00539 -0.00620
F29 0.00021 0.00031 0.00036
F30 0.00331 -0.00006 0.00065
F31 -0.00055 -0.00012 -0.00149
F32 -0.00009 -0.00062 -0.00131
F33 0.00124 0.00611 0.00416
F34 0.00001 -0.00022 0.00033
F35 -0.00023 0.00032 -0.00054
F36 -0.00006 -0.00028 -0.00015
K1 -0.00022 0.00094 -0.00036
K2 0.00071 0.00060 0.00024
Ca1 -0.00120 0.00117 -0.00163
Ca2 0.00004 -0.00041 0.00004
Ca3 0.00045 0.00031 0.00065
Ca4 0.00015 0.00005 -0.00016
Ca5 0.00018 -0.00039 0.00081
Ca6 0.00028 -0.00063 0.00103
Ca7 0.04404 -0.00569 0.00388
Ca8 0.00084 0.00106 0.00055
Ca9 -0.00003 -0.00078 0.00058
Ca10 -0.00022 0.00002 -0.00078
Ca11 0.00066 -0.00028 0.00194
Ca12 0.00013 -0.00131 -0.00122
Rb1 -0.00020 0.00007 -0.00012
Rb2 0.00000 0.00068 -0.00067
Rb3 0.00028 0.00101 -0.00024
Rb4 0.00041 -0.00016 0.00035
Rb5 0.01272 0.00504 -0.00227
Rb6 0.00092 0.00039 0.00124
Au1 -0.00002 -0.00039 -0.00051
Au2 -0.00006 0.00003 -0.00124
Au3 0.00010 -0.00026 -0.00053
Au4 -0.00008 -0.00041 0.00014

F28 moved by -0.01500 0.00002 -0.00001; energy -126472.967309
F1 0.00012 -0.00030 0.00016
F2 -0.00004 0.00019 0.00045
F3 -0.00017 -0.00024 -0.00039
F4 -0.00008 -0.00016 0.00030
F5 0.00035 -0.00001 -0.00039
F6 -0.00078 0.00004 0.00016
F7 0.00013 -0.00101 -0.00093
F8 -0.00057 0.00014 0.00001
F9 -0.00028 -0.00011 0.00042
F10 -0.00082 0.00019 -0.00008
F11 0.00012 0.00029 -0.00066
F12 0.00108 0.00015 0.00001
F13 -0.00032 -0.00048 0.00021
F14 0.00033 -0.00009 -0.00114
F15 0.00204 0.00009 0.00259
F16 0.00007 0.00092 0.00016
F17 -0.00040 0.00003 -0.00083
F18 0.00042 0.00005 0.00014
F19 -0.00114 -0.00021 0.00107
F20 -0.00061 0.00006 0.00007
F21 0.00003 0.00023 0.00024
F22 -0.00015 -0.00027 0.00007
F23 0.00038 -0.00030 -0.00025
F24 -0.00022 0.00030 0.00035
F25 0.00025 0.00041 -0.00008
F26 -0.00060 -0.00012 0.00009
F27 -0.00913 -0.00108 -0.00077
F28 0.07294 0.00631 0.00368
F29 0.00021 0.00045 0.00039
F30 -0.00393 -0.00053 -0.00051
F31 0.00042 0.00017 -0.00140
F32 -0.00010 -0.00064 -0.00140
F33 -0.00358 -0.00595 -0.00429
F34 -0.00008 -0.00014 0.00038
F35 -0.00002 0.00001 -0.00051
F36 -0.00006 -0.00020 -0.00018
K1 -0.00023 0.00081 -0.00050
K2 0.00071 0.00060 0.00028
Ca1 -0.00119 0.00116 -0.00151
Ca2 0.00004 -0.00045 0.00010
Ca3 0.00045 0.00036 0.00078
Ca4 0.00015 0.00013 -0.00017
Ca5 0.00018 -0.00040 0.00087
Ca6 0.00028 -0.00062 0.00111
Ca7 -0.04388 0.00407 -0.00150
Ca8 -0.00098 0.00057 -0.00031
Ca9 0.00000 -0.00124 0.00065
Ca10 -0.00022 -0.00011 -0.00080
Ca11 0.00074 0.00016 0.00173
Ca12 0.00013 -0.00134 -0.00116
Rb1 -0.00020 0.00004 -0.00003
Rb2 0.00000 0.00068 -0.00062
Rb3 0.00028 0.00097 -0.00016
Rb4 0.00042 -0.00003 0.00053
Rb5 -0.01263 -0.00245 0.00306
Rb6 0.00089 0.00019 0.00083
Au1 -0.00001 -0.00035 -0.00042
Au2 -0.00007 0.00007 -0.00119
Au3 0.00009 -0.00024 -0.00050
Au4 -0.00061 -0.00090 0.00179

F28 moved by 0.00039 0.01499 -0.00001; energy -126472.967320
F1 0.00011 0.00000 -0.00017
F2 -0.00005 0.00022 0.00050
F3 -0.00017 -0.00012 -0.00054
F4 -0.00009 -0.00003 -0.00060
F5 0.00035 -0.00048 -0.00087
F6 -0.00078 0.00004 -0.00002
F7 0.00015 0.00009 -0.00252
F8 -0.00059 0.00022 0.00034
F9 -0.00028 -0.00030 0.00018
F10 -0.00082 0.00016 -0.00022
F11 0.00012 0.00053 -0.00089
F12 0.00108 -0.00005 -0.00003
F13 -0.00032 -0.00038 0.00019
F14 -0.00013 -0.00199 0.00097
F15 0.00200 -0.00007 0.00233
F16 0.00007 0.00091 -0.00028
F17 -0.00040 0.00011 -0.00098
F18 0.00039 0.00083 0.00010
F19 -0.00118 0.00193 0.00141
F20 0.00044 0.00189 -0.00613
F21 0.00018 0.00490 0.00030
F22 -0.00015 0.00076 0.00188
F23 0.00045 -0.00173 0.00133
F24 -0.00035 0.00824 0.00322
F25 0.00025 0.00075 0.00013
F26 -0.00063 0.00133 -0.00196
F27 0.00023 -0.00790 0.00810
F28 -0.00758 -0.07104 0.02654
F29 0.00015 0.00394 0.00112
F30 -0.00056 0.00460 -0.01577
F31 -0.00011 0.00650 -0.00204
F32 -0.00019 -0.00097 -0.00247
F33 0.00360 0.00893 0.01665
F34 -0.00003 0.00175 0.00281
F35 -0.00019 0.00382 -0.00131
F36 -0.00007 0.00142 -0.00052
K1 -0.00026 0.00235 0.00172
K2 0.00071 0.00071 0.00039
Ca1 -0.00119 0.00133 -0.00127
Ca2 0.00004 -0.00002 0.00077
Ca3 0.00045 -0.00009 0.00086
Ca4 0.00015 -0.00074 0.00120
Ca5 0.00018 -0.00083 0.00091
Ca6 0.00027 -0.00080 0.00154
Ca7 -0.00246 0.04050 -0.01374
Ca8 -0.00001 -0.00137 -0.01223
Ca9 0.00005 -0.00893 0.00316
Ca10 -0.00021 -0.00316 -0.00222
Ca11 0.00079 -0.00582 0.00457
Ca12 0.00007 -0.01062 -0.00355
Rb1 -0.00020 0.00031 -0.00038
Rb2 0.00000 0.00063 -0.00039
Rb3 0.00028 0.00046 0.00073
Rb4 0.00046 0.00255 0.00278
Rb5 0.00395 0.01653 -0.00597
Rb6 0.00067 -0.00419 -0.00133
Au1 0.00010 0.00005 0.00025
Au2 -0.00007 -0.00025 -0.00135
Au3 0.00007 -0.00018 -0.00103
Au4 0.00135 0.00261 -0.00624

F28 moved by -0.00039 -0.01499 0.00001; energy -126472.967334
F1 0.00012 -0.00061 0.00054
F2 -0.00005 0.00017 0.00044
F3 -0.00017 -0.00036 -0.00019
F4 -0.00008 -0.00027 0.00116
F5 0.00036 0.00041 0.00010
F6 -0.00078 0.00004 0.00037
F7 0.00011 -0.00203 0.00055
F8 -0.00055 0.00006 -0.00019
F9 -0.00028 0.00006 0.00070
F10 -0.00082 0.00022 0.00011
F11 0.00012 0.00007 -0.00040
F12 0.00108 0.00034 0.00011
F13 -0.00032 -0.00058 0.00028
F14 0.00065 0.00158 -0.00285
F15 0.00208 0.00027 0.00291
F16 0.00007 0.00093 0.00061
F17 -0.00040 -0.00006 -0.00064
F18 0.00044 -0.00064 0.00023
F19 -0.00110 -0.00214 0.00068
F20 -0.00005 -0.00170 0.00567
F21 -0.00012 -0.00437 0.00007
F22 -0.00016 -0.00135 -0.00180
F23 0.00043 0.00120 -0.00183
F24 -0.00038 -0.00793 -0.00233
F25 0.00025 0.00005 -0.00027
F26 -0.00052 -0.00168 0.00225
F27 -0.00065 0.00633 -0.00897
F28 0.00808 0.07032 -0.02758
F29 0.00026 -0.00314 -0.00036
F30 -0.00011 -0.00531 0.01609
F31 0.00000 -0.00626 -0.00081
F32 0.00000 -0.00030 -0.00026
F33 -0.00626 -0.00892 -0.01698
F34 -0.00004 -0.00211 -0.00206
F35 -0.00006 -0.00349 0.00026
F36 -0.00006 -0.00189 0.00019
K1 -0.00018 -0.00060 -0.00257
K2 0.00070 0.00049 0.00014
Ca1 -0.00120 0.00100 -0.00186
Ca2 0.00004 -0.00084 -0.00061
Ca3 0.00045 0.00076 0.00058
Ca4 0.00015 0.00091 -0.00152
Ca5 0.00018 0.00003 0.00078
Ca6 0.00028 -0.00044 0.00061
Ca7 0.00247 -0.04002 0.01500
Ca8 -0.00013 0.00301 0.01226
Ca9 -0.00008 0.00684 -0.00191
Ca10 -0.00022 0.00305 0.00063
Ca11 0.00061 0.00568 -0.00089
Ca12 0.00018 0.00788 0.00115
Rb1 -0.00021 -0.00020 0.00024
Rb2 0.00000 0.00073 -0.00090
Rb3 0.00027 0.00152 -0.00113
Rb4 0.00037 -0.00274 -0.00187
Rb5 -0.00370 -0.01418 0.00679
Rb6 0.00113 0.00476 0.00339
Au1 -0.00013 -0.00078 -0.00117
Au2 -0.00007 0.00035 -0.00108
Au3 0.00012 -0.00032 0.00000
Au4 -0.00204 -0.00392 0.00817

F28 moved by 0.00004 0.00004 0.01500; energy -126472.967407
F1 0.00013 -0.00039 0.00153
F2 0.00001 0.00086 0.00211
F3 -0.00017 -0.00020 0.00115
F4 -0.00008 -0.00042 0.00163
F5 0.00035 -0.00039 0.00153
F6 -0.00076 0.00022 0.00161
F7 0.00013 -0.00137 -0.00032
F8 -0.00070 0.00021 0.00206
F9 -0.00029 0.00005 0.00225
F10 -0.00086 0.00032 0.00165
F11 0.00012 0.00042 0.00089
F12 0.00104 0.00019 0.00196
F13 -0.00033 -0.00065 0.00177
F14 0.00003 -0.00080 0.00173
F15 0.00231 0.00053 0.00479
F16 0.00006 0.00081 0.00188
F17 -0.00041 0.00010 0.00099
F18 0.00038 0.00034 0.00165
F19 -0.00106 0.00019 -0.00016
F20 0.00013 -0.00229 0.00202
F21 0.00018 -0.00007 -0.00271
F22 -0.00013 0.00087 0.00081
F23 0.00058 0.00094 0.00322
F24 -0.00040 0.00016 -0.00589
F25 0.00025 0.00049 0.00100
F26 -0.00053 -0.00230 0.00070
F27 0.00051 0.00816 0.01044
F28 -0.00486 0.02669 -0.05980
F29 0.00024 -0.00073 -0.00154
F30 -0.00089 -0.01269 0.01113
F31 -0.00027 -0.00472 -0.00581
F32 0.00008 -0.00048 0.00072
F33 0.00335 0.01055 -0.00143
F34 -0.00005 0.00307 -0.00195
F35 -0.00010 -0.00170 -0.00299
F36 -0.00006 -0.00062 0.00009
K1 -0.00022 0.00160 -0.00241
K2 0.00071 0.00044 -0.00155
Ca1 -0.00125 0.00119 -0.00520
Ca2 0.00004 -0.00035 -0.00320
Ca3 0.00045 0.00006 -0.00256
Ca4 0.00016 0.00018 -0.00274
Ca5 0.00019 -0.00085 -0.00150
Ca6 0.00030 -0.00072 -0.00216
Ca7 0.00308 -0.01195 0.03384
Ca8 -0.00004 -0.01228 -0.00154
Ca9 0.00002 0.00487 0.00296
Ca10 -0.00022 -0.00074 -0.00080
Ca11 0.00068 0.00249 0.00264
Ca12 0.00020 -0.00033 0.00600
Rb1 -0.00020 -0.00004 -0.00227
Rb2 -0.00002 0.00072 -0.00231
Rb3 0.00028 0.00162 -0.00160
Rb4 0.00038 0.00047 -0.00326
Rb5 -0.00253 -0.00706 0.01218
Rb6 0.00090 -0.00110 0.00499
Au1 -0.00031 -0.00140 -0.00273
Au2 0.00001 -0.00025 -0.00199
Au3 -0.00013 -0.00132 -0.00335
Au4 -0.00034 -0.00072 -0.00016

F28 moved by -0.00004 -0.00004 -0.01500; energy -126472.967421
F1 0.00010 -0.00023 -0.00116
F2 -0.00010 -0.00047 -0.00117
F3 -0.00017 -0.00028 -0.00189
F4 -0.00009 0.00012 -0.00107
F5 0.00035 0.00034 -0.00230
F6 -0.00080 -0.00014 -0.00126
F7 0.00014 -0.00056 -0.00163
F8 -0.00044 0.00007 -0.00193
F9 -0.00027 -0.00028 -0.00138
F10 -0.00078 0.00005 -0.00176
F11 0.00013 0.00018 -0.00218
F12 0.00113 0.00010 -0.00188
F13 -0.00032 -0.00030 -0.00131
F14 0.00048 0.00039 -0.00365
F15 0.00178 -0.00033 0.00045
F16 0.00008 0.00103 -0.00155
F17 -0.00040 -0.00005 -0.00262
F18 0.00046 -0.00016 -0.00132
F19 -0.00122 -0.00043 0.00227
F20 0.00026 0.00248 -0.00244
F21 -0.00012 0.00058 0.00309
F22 -0.00017 -0.00145 -0.00073
F23 0.00030 -0.00146 -0.00372
F24 -0.00032 0.00002 0.00676
F25 0.00025 0.00031 -0.00115
F26 -0.00063 0.00195 -0.00044
F27 -0.00092 -0.00949 -0.01110
F28 0.00527 -0.02720 0.05872
F29 0.00017 0.00153 0.00229
F30 0.00020 0.01175 -0.01084
F31 0.00015 0.00498 0.00294
F32 -0.00026 -0.00079 -0.00344
F33 -0.00589 -0.01051 0.00150
F34 -0.00002 -0.00342 0.00267
F35 -0.00016 0.00202 0.00196
F36 -0.00007 0.00015 -0.00042
K1 -0.00022 0.00013 0.00156
K2 0.00071 0.00076 0.00208
Ca1 -0.00114 0.00114 0.00208
Ca2 0.00003 -0.00051 0.00336
Ca3 0.00046 0.00061 0.00401
Ca4 0.00014 0.00001 0.00241
Ca5 0.00017 0.00005 0.00319
Ca6 0.00026 -0.00052 0.00432
Ca7 -0.00301 0.01253 -0.03356
Ca8 -0.00010 0.01381 0.00168
Ca9 -0.00005 -0.00696 -0.00167
Ca10 -0.00022 0.00063 -0.00077
Ca11 0.00071 -0.00261 0.00100
Ca12 0.00005 -0.00236 -0.00839
Rb1 -0.00021 0.00015 0.00214
Rb2 0.00002 0.00064 0.00102
Rb3 0.00028 0.00036 0.00121
Rb4 0.00044 -0.00063 0.00417
Rb5 0.00265 0.00921 -0.01093
Rb6 0.00091 0.00167 -0.00298
Au1 0.00027 0.00067 0.00182
Au2 -0.00014 0.00036 -0.00044
Au3 0.00033 0.00082 0.00232
Au4 -0.00032 -0.00056 0.00203

F29 moved by 0.01500 -0.00002 0.00001; energy -126472.967605
F1 0.00012 -0.00028 0.00019
F2 -0.00005 0.00018 0.00048
F3 -0.00017 -0.00024 -0.00035
F4 -0.00008 -0.00015 0.00030
F5 0.00035 -0.00003 -0.00037
F6 -0.00078 0.00004 0.00019
F7 0.00013 -0.00097 -0.00096
F8 -0.00057 0.00014 0.00009
F9 -0.00028 -0.00012 0.00045
F10 -0.00082 0.00019 -0.00004
F11 0.00012 0.00030 -0.00063
F12 0.00108 0.00015 0.00005
F13 -0.00032 -0.00048 0.00025
F14 0.00025 -0.00021 -0.00093
F15 0.00204 0.00009 0.00263
F16 0.00007 0.00092 0.00018
F17 -0.00040 0.00003 -0.00078
F18 0.00042 0.00009 0.00018
F19 -0.00114 -0.00011 0.00106
F20 0.00020 0.00009 -0.00020
F21 0.01113 0.00033 -0.00205
F22 -0.00028 -0.00045 0.00007
F23 0.00044 -0.00031 -0.00028
F24 -0.00055 0.00011 0.00033
F25 0.00048 0.00042 0.00006
F26 -0.00063 0.00061 0.00015
F27 -0.00024 -0.00081 -0.00045
F28 0.00023 -0.00056 -0.00039
F29 -0.03392 0.00545 0.00238
F30 -0.00055 -0.00064 0.00010
F31 -0.00063 0.00067 -0.00146
F32 -0.00009 -0.00064 -0.00140
F33 -0.00122 0.00011 0.00002
F34 -0.00397 0.00001 0.00022
F35 0.00014 0.00011 -0.00046
F36 0.00966 -0.00006 -0.00054
K1 -0.00022 0.00087 -0.00044
K2 0.00071 0.00061 0.00025
Ca1 -0.00120 0.00116 -0.00159
Ca2 0.00004 -0.00043 0.00005
Ca3 0.00045 0.00033 0.00069
Ca4 0.00015 0.00009 -0.00019
Ca5 0.00019 -0.00041 0.00077
Ca6 0.00028 -0.00062 0.00104
Ca7 -0.00002 0.00072 0.00005
Ca8 -0.00020 0.00099 0.00017
Ca9 0.01059 -0.00869 0.00045
Ca10 0.00353 0.00009 -0.00121
Ca11 0.00071 -0.00005 0.00182
Ca12 0.00371 -0.00052 0.00017
Rb1 -0.00020 0.00006 -0.00008
Rb2 0.00000 0.00067 -0.00066
Rb3 0.00035 0.00092 -0.00019
Rb4 0.00041 -0.00001 0.00054
Rb5 0.00003 0.00091 0.00066
Rb6 0.00093 0.00032 0.00085
Au1 -0.00001 -0.00035 -0.00045
Au2 -0.00006 0.00005 -0.00123
Au3 0.00010 -0.00022 -0.00052
Au4 -0.00033 -0.00064 0.00094

F29 moved by -0.01500 0.00002 -0.00001; energy -126472.967598
F1 0.00012 -0.00034 0.00018
F2 -0.00005 0.00021 0.00046
F3 -0.00017 -0.00024 -0.00038
F4 -0.00008 -0.00015 0.00027
F5 0.00035 -0.00003 -0.00039
F6 -0.00078 0.00004 0.00016
F7 0.00013 -0.00097 -0.00099
F8 -0.00057 0.00014 0.00005
F9 -0.00028 -0.00011 0.00042
F10 -0.00082 0.00018 -0.00006
F11 0.00012 0.00030 -0.00066
F12 0.00108 0.00015 0.00003
F13 -0.00032 -0.00048 0.00022
F14 0.00026 -0.00020 -0.00097
F15 0.00204 0.00010 0.00262
F16 0.00007 0.00092 0.00015
F17 -0.00040 0.00002 -0.00085
F18 0.00042 0.00009 0.00015
F19 -0.00114 -0.00012 0.00103
F20 0.00020 0.00010 -0.00022
F21 -0.01108 0.00013 0.00197
F22 -0.00002 -0.00013 0.00000
F23 0.00044 -0.00019 -0.00022
F24 -0.00017 0.00012 0.00054
F25 0.00002 0.00037 -0.00025
F26 -0.00054 -0.00108 0.00013
F27 -0.00019 -0.00060 -0.00038
F28 0.00023 -0.00045 -0.00046
F29 0.03458 -0.00657 -0.00163
F30 -0.00010 0.00002 0.00004
F31 0.00049 -0.00054 -0.00141
F32 -0.00009 -0.00062 -0.00131
F33 -0.00123 0.00011 -0.00007
F34 0.00390 -0.00018 0.00050
F35 -0.00040 0.00020 -0.00053
F36 -0.00978 -0.00041 0.00061
K1 -0.00022 0.00087 -0.00042
K2 0.00071 0.00059 0.00028
Ca1 -0.00120 0.00116 -0.00154
Ca2 0.00004 -0.00043 0.00010
Ca3 0.00045 0.00034 0.00075
Ca4 0.00015 0.00009 -0.00014
Ca5 0.00017 -0.00038 0.00093
Ca6 0.00028 -0.00062 0.00111
Ca7 0.00003 0.00038 0.00030
Ca8 0.00006 0.00051 -0.00006
Ca9 -0.01087 0.00816 0.00090
Ca10 -0.00396 -0.00002 -0.00051
Ca11 0.00069 -0.00006 0.00183
Ca12 -0.00344 -0.00198 -0.00243
Rb1 -0.00020 0.00005 -0.00005
Rb2 0.00000 0.00069 -0.00063
Rb3 0.00021 0.00106 -0.00022
Rb4 0.00041 -0.00019 0.00035
Rb5 0.00003 0.00089 0.00067
Rb6 0.00087 0.00026 0.00120
Au1 -0.00002 -0.00038 -0.00048
Au2 -0.00007 0.00005 -0.00120
Au3 0.00010 -0.00029 -0.00051
Au4 -0.00035 -0.00066 0.00100

F29 moved by 0.00039 0.01499 -0.00001; energy -126472.967077
F1 0.00014 -0.00155 0.00090
F2 -0.00005 0.00029 0.00007
F3 -0.00017 -0.00042 -0.00034
F4 -0.00008 -0.00010 0.00050
F5 0.00036 0.00013 -0.00033
F6 -0.00078 0.00005 0.00008
F7 0.00012 -0.00116 -0.00007
F8 -0.00056 0.00010 -0.00006
F9 -0.00026 0.00003 0.00045
F10 -0.00082 0.00022 0.00004
F11 0.00012 0.00017 -0.00062
F12 0.00108 0.00023 0.00004
F13 -0.00032 -0.00054 0.00025
F14 0.00036 0.00023 -0.00152
F15 0.00207 0.00039 0.00284
F16 0.00007 0.00096 0.00022
F17 -0.00040 -0.00019 -0.00131
F18 0.00043 -0.00019 0.00017
F19 -0.00118 -0.00124 0.00085
F20 0.00020 0.00068 0.00059
F21 -0.00001 -0.01147 -0.00012
F22 -0.00019 0.00177 -0.00389
F23 0.00046 0.00245 -0.00127
F24 -0.00038 0.00313 0.00326
F25 0.00022 -0.00107 -0.00410
F26 -0.00045 0.01612 0.01629
F27 -0.00023 0.00581 0.00044
F28 0.00016 0.00303 -0.00157
F29 0.00543 -0.10475 -0.00602
F30 -0.00026 0.00598 -0.00067
F31 0.00018 0.01439 -0.01364
F32 0.00010 0.00055 0.00075
F33 -0.00081 0.00110 -0.00252
F34 0.00021 0.02514 -0.00102
F35 0.00010 -0.00067 0.00451
F36 0.00000 -0.01125 0.00324
K1 -0.00021 0.00038 -0.00078
K2 0.00070 0.00032 0.00050
Ca1 -0.00120 0.00104 -0.00170
Ca2 0.00004 -0.00065 0.00000
Ca3 0.00045 0.00057 0.00072
Ca4 0.00015 0.00031 -0.00062
Ca5 0.00017 0.00089 0.00227
Ca6 0.00028 -0.00044 0.00124
Ca7 -0.00005 -0.00968 0.00322
Ca8 -0.00007 -0.01099 0.00139
Ca9 -0.00711 0.02119 0.00049
Ca10 -0.00015 0.02506 -0.01070
Ca11 0.00068 0.00102 -0.00052
Ca12 0.00074 0.02635 0.00989
Rb1 -0.00020 -0.00001 0.00006
Rb2 0.00000 0.00082 -0.00095
Rb3 0.00027 0.00269 -0.00375
Rb4 0.00036 -0.00483 -0.00133
Rb5 0.00003 -0.00155 -0.00041
Rb6 0.00123 0.00243 0.00441
Au1 -0.00023 -0.00117 -0.00169
Au2 -0.00007 0.00018 -0.00116
Au3 0.00013 -0.00109 0.00048
Au4 -0.00071 -0.00129 0.00250

F29 moved by -0.00039 -0.01499 0.00001; energy -126472.967066
F1 0.00010 0.00093 -0.00054
F2 -0.00004 0.00011 0.00088
F3 -0.00017 -0.00006 -0.00039
F4 -0.00009 -0.00020 0.00007
F5 0.00035 -0.00019 -0.00043
F6 -0.00078 0.00004 0.00026
F7 0.00014 -0.00078 -0.00189
F8 -0.00058 0.00018 0.00020
F9 -0.00029 -0.00026 0.00042
F10 -0.00082 0.00015 -0.00014
F11 0.00012 0.00042 -0.00067
F12 0.00108 0.00006 0.00003
F13 -0.00032 -0.00042 0.00021
F14 0.00015 -0.00064 -0.00038
F15 0.00201 -0.00019 0.00240
F16 0.00007 0.00088 0.00011
F17 -0.00040 0.00024 -0.00032
F18 0.00041 0.00037 0.00017
F19 -0.00110 0.00101 0.00125
F20 0.00020 -0.00049 -0.00102
F21 0.00005 0.01201 0.00074
F22 -0.00012 -0.00230 0.00399
F23 0.00042 -0.00296 0.00080
F24 -0.00035 -0.00289 -0.00241
F25 0.00027 0.00189 0.00395
F26 -0.00070 -0.01609 -0.01562
F27 -0.00020 -0.00727 -0.00127
F28 0.00029 -0.00404 0.00072
F29 -0.00461 0.10544 0.00688
F30 -0.00040 -0.00667 0.00082
F31 -0.00029 -0.01388 0.01051
F32 -0.00028 -0.00182 -0.00346
F33 -0.00164 -0.00089 0.00246
F34 -0.00029 -0.02635 0.00177
F35 -0.00035 0.00101 -0.00557
F36 -0.00012 0.01073 -0.00380
K1 -0.00023 0.00136 -0.00008
K2 0.00072 0.00088 0.00003
Ca1 -0.00119 0.00129 -0.00143
Ca2 0.00004 -0.00021 0.00015
Ca3 0.00045 0.00011 0.00072
Ca4 0.00015 -0.00013 0.00029
Ca5 0.00019 -0.00171 -0.00056
Ca6 0.00028 -0.00081 0.00092
Ca7 0.00006 0.01081 -0.00287
Ca8 -0.00007 0.01255 -0.00130
Ca9 0.00669 -0.02169 0.00082
Ca10 -0.00028 -0.02569 0.01021
Ca11 0.00072 -0.00115 0.00416
Ca12 -0.00052 -0.02994 -0.01366
Rb1 -0.00020 0.00012 -0.00020
Rb2 0.00000 0.00055 -0.00034
Rb3 0.00028 -0.00068 0.00336
Rb4 0.00047 0.00465 0.00222
Rb5 0.00003 0.00335 0.00177
Rb6 0.00059 -0.00181 -0.00237
Au1 0.00020 0.00044 0.00077
Au2 -0.00007 -0.00008 -0.00127
Au3 0.00007 0.00058 -0.00153
Au4 0.00003 -0.00001 -0.00056

F29 moved by 0.00004 0.00004 0.01500; energy -126472.966983
F1 0.00013 0.00028 0.00269
F2 -0.00005 -0.00055 0.00125
F3 -0.00017 -0.00016 0.00158
F4 -0.00008 0.00005 0.00191
F5 0.00035 -0.00020 0.00140
F6 -0.00077 -0.00001 0.00179
F7 0.00012 -0.00073 0.00181
F8 -0.00072 -0.00022 0.00248
F9 -0.00030 0.00003 0.00218
F10 -0.00085 0.00062 0.00164
F11 0.00011 0.00041 0.00132
F12 0.00104 0.00020 0.00185
F13 -0.00033 -0.00073 0.00192
F14 0.00011 -0.00041 0.00036
F15 0.00226 0.00036 0.00437
F16 0.00006 0.00088 0.00223
F17 -0.00042 -0.00026 0.00220
F18 0.00037 0.00021 0.00205
F19 -0.00130 -0.00134 0.00379
F20 0.00019 0.00133 0.00092
F21 -0.00168 -0.00002 0.01607
F22 -0.00004 -0.00834 -0.00329
F23 0.00037 -0.00093 -0.00275
F24 -0.00036 0.00699 -0.00335
F25 0.00029 -0.00044 0.00652
F26 -0.00004 0.01179 -0.00182
F27 -0.00020 -0.00104 -0.00339
F28 0.00021 0.00022 -0.00233
F29 0.00220 -0.00474 -0.11711
F30 -0.00040 -0.00004 -0.00417
F31 -0.00086 -0.00983 -0.00416
F32 -0.00003 0.00074 -0.00087
F33 -0.00136 -0.00128 0.00012
F34 -0.00017 -0.00058 -0.01196
F35 0.00000 0.00161 0.00582
F36 -0.00075 0.00341 0.01378
K1 -0.00022 0.00055 -0.00209
K2 0.00072 0.00081 -0.00141
Ca1 -0.00123 0.00104 -0.00500
Ca2 0.00004 -0.00054 -0.00326
Ca3 0.00045 0.00014 -0.00326
Ca4 0.00016 -0.00015 -0.00403
Ca5 0.00018 0.00104 -0.00464
Ca6 0.00031 -0.00052 -0.00308
Ca7 0.00008 0.00237 0.00555
Ca8 -0.00007 0.00126 0.01085
Ca9 -0.00043 -0.00140 0.02865
Ca10 -0.00029 -0.01028 0.03740
Ca11 0.00070 -0.00121 -0.00359
Ca12 0.00092 0.00862 0.03350
Rb1 -0.00019 0.00037 -0.00178
Rb2 -0.00003 0.00019 -0.00287
Rb3 0.00031 -0.00206 -0.00300
Rb4 0.00042 -0.00110 0.00265
Rb5 0.00001 -0.00124 0.00099
Rb6 0.00112 0.00393 -0.00184
Au1 -0.00023 -0.00098 -0.00208
Au2 0.00034 0.00105 -0.00416
Au3 0.00017 0.00085 -0.00020
Au4 -0.00008 -0.00013 -0.00018

F29 moved by -0.00004 -0.00004 -0.01500; energy -126472.966974
F1 0.00010 -0.00088 -0.00232
F2 -0.00005 0.00094 -0.00031
F3 -0.00017 -0.00031 -0.00232
F4 -0.00009 -0.00035 -0.00134
F5 0.00036 0.00014 -0.00216
F6 -0.00079 0.00010 -0.00144
F7 0.00014 -0.00121 -0.00378
F8 -0.00043 0.00050 -0.00234
F9 -0.00026 -0.00026 -0.00131
F10 -0.00079 -0.00024 -0.00175
F11 0.00013 0.00019 -0.00260
F12 0.00113 0.00009 -0.00177
F13 -0.00032 -0.00023 -0.00145
F14 0.00040 -0.00001 -0.00224
F15 0.00183 -0.00017 0.00087
F16 0.00008 0.00096 -0.00189
F17 -0.00038 0.00031 -0.00381
F18 0.00046 -0.00003 -0.00172
F19 -0.00098 0.00112 -0.00169
F20 0.00020 -0.00116 -0.00135
F21 0.00181 0.00055 -0.01599
F22 -0.00026 0.00769 0.00331
F23 0.00051 0.00039 0.00224
F24 -0.00036 -0.00683 0.00426
F25 0.00021 0.00126 -0.00659
F26 -0.00111 -0.01208 0.00196
F27 -0.00023 -0.00043 0.00256
F28 0.00024 -0.00128 0.00152
F29 -0.00185 0.00895 0.11746
F30 -0.00026 -0.00073 0.00434
F31 0.00076 0.01005 0.00141
F32 -0.00015 -0.00201 -0.00188
F33 -0.00109 0.00149 -0.00013
F34 0.00010 0.00043 0.01268
F35 -0.00026 -0.00128 -0.00693
F36 0.00060 -0.00377 -0.01388
K1 -0.00023 0.00120 0.00123
K2 0.00070 0.00039 0.00193
Ca1 -0.00116 0.00129 0.00188
Ca2 0.00003 -0.00032 0.00341
Ca3 0.00046 0.00053 0.00469
Ca4 0.00014 0.00033 0.00370
Ca5 0.00018 -0.00184 0.00630
Ca6 0.00025 -0.00072 0.00522
Ca7 -0.00007 -0.00114 -0.00528
Ca8 -0.00007 0.00031 -0.01074
Ca9 0.00047 -0.00057 -0.02736
Ca10 -0.00014 0.00830 -0.03640
Ca11 0.00070 0.00109 0.00727
Ca12 -0.00075 -0.01325 -0.03800
Rb1 -0.00022 -0.00026 0.00164
Rb2 0.00002 0.00116 0.00158
Rb3 0.00024 0.00400 0.00264
Rb4 0.00041 0.00096 -0.00172
Rb5 0.00005 0.00308 0.00035
Rb6 0.00069 -0.00339 0.00386
Au1 0.00020 0.00026 0.00118
Au2 -0.00047 -0.00096 0.00173
Au3 0.00003 -0.00133 -0.00083
Au4 -0.00059 -0.00116 0.00210

F30 moved by 0.01500 -0.00002 0.00001; energy -126472.967281
F1 0.00011 -0.00032 0.00021
F2 -0.00004 0.00022 0.00050
F3 -0.00017 -0.00024 -0.00033
F4 -0.00008 -0.00015 0.00031
F5 0.00035 -0.00004 -0.00034
F6 -0.00078 0.00005 0.00020
F7 0.00013 -0.00097 -0.00095
F8 -0.00057 0.00014 0.00012
F9 -0.00028 -0.00011 0.00048
F10 -0.00082 0.00019 -0.00001
F11 0.00012 0.00030 -0.00061
F12 0.00108 0.00015 0.00008
F13 -0.00032 -0.00048 0.00027
F14 0.00025 -0.00022 -0.00089
F15 0.00205 0.00012 0.00268
F16 0.00007 0.00092 0.00021
F17 -0.00040 0.00003 -0.00078
F18 0.00042 0.00010 0.00020
F19 -0.00114 -0.00011 0.00105
F20 0.00020 0.00007 -0.00018
F21 0.00010 0.00021 0.00019
F22 -0.00016 -0.00026 -0.00002
F23 0.00058 -0.00015 -0.00023
F24 -0.00036 0.00008 0.00038
F25 0.00025 0.00040 -0.00009
F26 0.00640 -0.00192 0.00124
F27 0.00353 -0.00106 -0.00065
F28 0.00384 -0.00084 -0.00091
F29 -0.00002 0.00049 0.00031
F30 -0.07661 0.00663 -0.01081
F31 0.01279 -0.00158 -0.00277
F32 0.00025 -0.00068 -0.00123
F33 -0.00133 0.00008 -0.00008
F34 -0.00002 -0.00016 0.00030
F35 -0.00013 0.00015 -0.00053
F36 0.00004 -0.00028 -0.00026
K1 -0.00022 0.00088 -0.00047
K2 0.00071 0.00059 0.00022
Ca1 -0.00120 0.00117 -0.00165
Ca2 0.00004 -0.00043 0.00000
Ca3 0.00045 0.00033 0.00064
Ca4 0.00015 0.00009 -0.00023
Ca5 0.00018 -0.00041 0.00082
Ca6 0.00028 -0.00063 0.00101
Ca7 0.03858 -0.00213 0.01074
Ca8 0.00012 0.00059 0.00026
Ca9 0.00456 -0.00151 0.00098
Ca10 -0.00021 -0.00007 -0.00066
Ca11 0.00070 -0.00004 0.00181
Ca12 0.00013 -0.00135 -0.00115
Rb1 -0.00020 0.00006 -0.00012
Rb2 0.00000 0.00069 -0.00068
Rb3 0.00028 0.00104 -0.00022
Rb4 0.00583 0.00027 0.00136
Rb5 0.00005 0.00102 0.00062
Rb6 0.00090 0.00026 0.00111
Au1 -0.00003 -0.00041 -0.00054
Au2 -0.00006 0.00005 -0.00125
Au3 0.00008 -0.00029 -0.00056
Au4 -0.00033 -0.00063 0.00087

F30 moved by -0.01500 0.00002 -0.00001; energy -126472.967288
F1 0.00012 -0.00029 0.00015
F2 -0.00005 0.00018 0.00043
F3 -0.00017 -0.00024 -0.00041
F4 -0.00008 -0.00015 0.00025
F5 0.00035 -0.00002 -0.00043
F6 -0.00078 0.00003 0.00014
F7 0.00013 -0.00097 -0.00101
F8 -0.00057 0.00014 0.00001
F9 -0.00028 -0.00012 0.00039
F10 -0.00082 0.00019 -0.00010
F11 0.00012 0.00030 -0.00069
F12 0.00108 0.00014 -0.00001
F13 -0.00032 -0.00047 0.00019
F14 0.00026 -0.00019 -0.00102
F15 0.00204 0.00008 0.00255
F16 0.00007 0.00092 0.00012
F17 -0.00040 0.00003 -0.00085
F18 0.00042 0.00008 0.00012
F19 -0.00114 -0.00012 0.00105
F20 0.00019 0.00013 -0.00025
F21 -0.00003 0.00030 0.00021
F22 -0.00015 -0.00031 0.00010
F23 0.00030 -0.00038 -0.00027
F24 -0.00037 0.00015 0.00050
F25 0.00025 0.00041 -0.00006
F26 -0.00758 0.00143 -0.00086
F27 -0.00395 -0.00026 -0.00011
F28 -0.00340 -0.00016 0.00016
F29 0.00043 0.00035 0.00046
F30 0.07641 -0.00812 0.01359
F31 -0.01292 0.00143 -0.00025
F32 -0.00043 -0.00061 -0.00151
F33 -0.00110 0.00010 -0.00001
F34 -0.00005 -0.00017 0.00044
F35 -0.00013 0.00018 -0.00050
F36 -0.00017 -0.00017 -0.00009
K1 -0.00022 0.00086 -0.00038
K2 0.00071 0.00061 0.00031
Ca1 -0.00119 0.00116 -0.00146
Ca2 0.00004 -0.00043 0.00017
Ca3 0.00045 0.00034 0.00081
Ca4 0.00015 0.00009 -0.00009
Ca5 0.00018 -0.00040 0.00088
Ca6 0.00028 -0.00062 0.00116
Ca7 -0.03899 0.00448 -0.01353
Ca8 -0.00026 0.00097 -0.00020
Ca9 -0.00460 -0.00078 0.00026
Ca10 -0.00022 -0.00008 -0.00091
Ca11 0.00070 -0.00009 0.00184
Ca12 0.00012 -0.00138 -0.00127
Rb1 -0.00020 0.00005 -0.00001
Rb2 0.00000 0.00068 -0.00060
Rb3 0.00028 0.00093 -0.00015
Rb4 -0.00500 -0.00026 0.00004
Rb5 0.00001 0.00076 0.00073
Rb6 0.00091 0.00033 0.00092
Au1 -0.00001 -0.00031 -0.00037
Au2 -0.00007 0.00005 -0.00118
Au3 0.00011 -0.00020 -0.00046
Au4 -0.00035 -0.00068 0.00109

F30 moved by 0.00039 0.01499 -0.00001; energy -126472.967432
F1 0.00010 0.00006 -0.00086
F2 -0.00001 0.00097 0.00119
F3 -0.00017 -0.00016 -0.00052
F4 -0.00009 0.00000 0.00017
F5 0.00035 -0.00003 -0.00050
F6 -0.00078 0.00023 0.00018
F7 0.00013 -0.00065 -0.00089
F8 -0.00058 0.00002 0.00017
F9 -0.00028 -0.00012 0.00048
F10 -0.00083 -0.00006 -0.00006
F11 0.00012 0.00034 -0.00070
F12 0.00108 0.00008 0.00001
F13 -0.00033 -0.00057 0.00021
F14 0.00025 -0.00025 -0.00112
F15 0.00206 0.00008 0.00282
F16 0.00007 0.00102 0.00010
F17 -0.00039 0.00036 -0.00115
F18 0.00041 0.00020 0.00018
F19 -0.00118 0.00008 0.00222
F20 0.00022 0.00098 -0.00114
F21 0.00000 0.00364 0.00229
F22 -0.00015 0.00316 0.00089
F23 0.00061 0.00119 0.00414
F24 -0.00037 0.00371 -0.00018
F25 0.00024 0.00153 -0.00102
F26 -0.00202 0.00371 -0.01070
F27 -0.00066 0.01042 -0.00058
F28 0.00058 0.00439 -0.01273
F29 -0.00012 0.00670 0.00070
F30 0.00496 -0.05634 0.01417
F31 -0.00133 0.00530 0.01248
F32 -0.00007 -0.00239 -0.00107
F33 -0.00112 -0.00266 -0.00029
F34 -0.00004 0.00489 0.00044
F35 -0.00015 0.00156 0.00017
F36 -0.00007 0.00338 -0.00310
K1 -0.00023 0.00081 -0.00004
K2 0.00071 0.00049 0.00002
Ca1 -0.00121 0.00141 -0.00161
Ca2 0.00004 -0.00051 0.00016
Ca3 0.00045 0.00038 0.00078
Ca4 0.00015 -0.00018 -0.00011
Ca5 0.00020 -0.00213 0.00174
Ca6 0.00028 -0.00091 0.00130
Ca7 -0.00340 0.02997 -0.00880
Ca8 -0.00007 -0.01141 -0.00242
Ca9 0.00063 -0.00426 0.00249
Ca10 -0.00019 -0.00708 0.00072
Ca11 0.00072 -0.00180 0.00136
Ca12 0.00006 -0.00874 -0.00284
Rb1 -0.00020 0.00024 0.00005
Rb2 0.00000 0.00096 -0.00020
Rb3 0.00027 0.00153 0.00296
Rb4 0.00086 0.00910 0.00181
Rb5 -0.00004 -0.00112 0.00300
Rb6 0.00089 0.00049 -0.00264
Au1 0.00004 -0.00032 -0.00038
Au2 0.00001 0.00033 -0.00179
Au3 -0.00014 -0.00148 -0.00301
Au4 -0.00018 -0.00057 0.00102

F30 moved by -0.00039 -0.01499 0.00001; energy -126472.967434
F1 0.00013 -0.00067 0.00124
F2 -0.00008 -0.00059 -0.00025
F3 -0.00017 -0.00031 -0.00021
F4 -0.00008 -0.00030 0.00039
F5 0.00036 -0.00003 -0.00025
F6 -0.00079 -0.00015 0.00017
F7 0.00013 -0.00129 -0.00107
F8 -0.00057 0.00026 -0.00003
F9 -0.00028 -0.00011 0.00039
F10 -0.00081 0.00044 -0.00004
F11 0.00012 0.00026 -0.00058
F12 0.00108 0.00021 0.00008
F13 -0.00032 -0.00038 0.00026
F14 0.00027 -0.00016 -0.00077
F15 0.00203 0.00012 0.00243
F16 0.00007 0.00082 0.00023
F17 -0.00041 -0.00031 -0.00046
F18 0.00042 -0.00002 0.00015
F19 -0.00110 -0.00030 -0.00013
F20 0.00018 -0.00080 0.00072
F21 0.00006 -0.00314 -0.00196
F22 -0.00015 -0.00377 -0.00081
F23 0.00027 -0.00173 -0.00462
F24 -0.00035 -0.00352 0.00103
F25 0.00026 -0.00074 0.00089
F26 0.00090 -0.00405 0.01114
F27 0.00022 -0.01173 -0.00031
F28 -0.00010 -0.00549 0.01177
F29 0.00054 -0.00597 0.00004
F30 -0.00570 0.05740 -0.01386
F31 0.00124 -0.00509 -0.01559
F32 -0.00012 0.00114 -0.00167
F33 -0.00133 0.00290 0.00029
F34 -0.00004 -0.00526 0.00028
F35 -0.00011 -0.00124 -0.00123
F36 -0.00005 -0.00387 0.00281
K1 -0.00022 0.00093 -0.00082
K2 0.00071 0.00072 0.00051
Ca1 -0.00118 0.00092 -0.00152
Ca2 0.00003 -0.00034 -0.00001
Ca3 0.00045 0.00029 0.00065
Ca4 0.00015 0.00036 -0.00022
Ca5 0.00016 0.00134 -0.00007
Ca6 0.00028 -0.00034 0.00084
Ca7 0.00350 -0.02900 0.00905
Ca8 -0.00006 0.01296 0.00252
Ca9 -0.00073 0.00060 -0.00113
Ca10 -0.00024 0.00702 -0.00234
Ca11 0.00068 0.00169 0.00230
Ca12 0.00019 0.00609 0.00051
Rb1 -0.00020 -0.00013 -0.00019
Rb2 -0.00001 0.00040 -0.00109
Rb3 0.00029 0.00043 -0.00337
Rb4 -0.00003 -0.00930 -0.00085
Rb5 0.00010 0.00296 -0.00167
Rb6 0.00092 0.00007 0.00470
Au1 -0.00007 -0.00040 -0.00053
Au2 -0.00015 -0.00024 -0.00064
Au3 0.00033 0.00099 0.00198
Au4 -0.00050 -0.00071 0.00090

F30 moved by 0.00004 0.00004 0.01500; energy -126472.967253
F1 0.00013 -0.00096 0.00159
F2 0.00001 0.00101 0.00193
F3 -0.00017 -0.00027 0.00125
F4 -0.00008 -0.00020 0.00168
F5 0.00035 -0.00036 0.00152
F6 -0.00075 0.00031 0.00162
F7 0.00013 -0.00095 0.00025
F8 -0.00071 0.00000 0.00239
F9 -0.00028 0.00016 0.00237
F10 -0.00086 0.00022 0.00185
F11 0.00011 0.00041 0.00104
F12 0.00103 0.00018 0.00207
F13 -0.00033 -0.00079 0.00195
F14 -0.00008 -0.00103 0.00154
F15 0.00236 0.00084 0.00523
F16 0.00006 0.00091 0.00198
F17 -0.00041 0.00006 0.00076
F18 0.00037 0.00043 0.00187
F19 -0.00117 0.00020 0.00195
F20 0.00017 -0.00083 0.00105
F21 0.00005 0.00179 -0.00185
F22 -0.00016 0.00010 -0.00233
F23 0.00055 0.00464 -0.00086
F24 -0.00036 -0.00104 -0.00221
F25 0.00024 0.00024 -0.00023
F26 0.00091 -0.01209 -0.00168
F27 -0.00019 -0.00266 -0.00978
F28 0.00079 -0.01630 0.01048
F29 0.00024 -0.00032 -0.00388
F30 -0.01241 0.01328 -0.08072
F31 -0.00169 0.01553 -0.00446
F32 0.00032 -0.00060 0.00367
F33 -0.00184 0.00067 0.00519
F34 -0.00005 -0.00038 -0.00265
F35 -0.00015 -0.00015 -0.00108
F36 0.00000 -0.00222 -0.00163
K1 -0.00023 0.00138 -0.00210
K2 0.00070 0.00014 -0.00151
Ca1 -0.00126 0.00127 -0.00560
Ca2 0.00004 -0.00053 -0.00332
Ca3 0.00045 0.00017 -0.00296
Ca4 0.00016 -0.00012 -0.00314
Ca5 0.00019 -0.00059 -0.00064
Ca6 0.00030 -0.00076 -0.00222
Ca7 0.01074 -0.00608 0.04849
Ca8 -0.00010 0.00018 0.00972
Ca9 0.00021 0.00200 0.02253
Ca10 -0.00021 0.00130 0.00313
Ca11 0.00070 0.00027 0.00092
Ca12 0.00016 -0.00141 0.00365
Rb1 -0.00019 0.00019 -0.00219
Rb2 -0.00002 0.00094 -0.00245
Rb3 0.00026 0.00345 -0.00209
Rb4 0.00118 -0.00065 0.01126
Rb5 0.00009 0.00409 -0.00024
Rb6 0.00075 -0.00256 -0.00054
Au1 -0.00054 -0.00233 -0.00427
Au2 0.00018 0.00035 -0.00313
Au3 -0.00008 -0.00163 -0.00218
Au4 0.00047 0.00099 -0.00298

F30 moved by -0.00004 -0.00004 -0.01500; energy -126472.967247
F1 0.00010 0.00034 -0.00123
F2 -0.00010 -0.00061 -0.00099
F3 -0.00017 -0.00021 -0.00198
F4 -0.00009 -0.00010 -0.00111
F5 0.00036 0.00030 -0.00228
F6 -0.00081 -0.00022 -0.00127
F7 0.00013 -0.00099 -0.00220
F8 -0.00043 0.00028 -0.00225
F9 -0.00028 -0.00039 -0.00150
F10 -0.00078 0.00015 -0.00195
F11 0.00013 0.00019 -0.00232
F12 0.00113 0.00011 -0.00199
F13 -0.00032 -0.00017 -0.00147
F14 0.00059 0.00062 -0.00344
F15 0.00172 -0.00064 0.00003
F16 0.00008 0.00093 -0.00164
F17 -0.00040 -0.00001 -0.00239
F18 0.00047 -0.00024 -0.00153
F19 -0.00111 -0.00043 0.00016
F20 0.00023 0.00102 -0.00148
F21 0.00001 -0.00128 0.00223
F22 -0.00015 -0.00068 0.00238
F23 0.00033 -0.00512 0.00034
F24 -0.00036 0.00126 0.00309
F25 0.00025 0.00057 0.00007
F26 -0.00204 0.01163 0.00187
F27 -0.00024 0.00111 0.00895
F28 -0.00034 0.01556 -0.01151
F29 0.00017 0.00114 0.00463
F30 0.01218 -0.01502 0.08161
F31 0.00159 -0.01539 0.00173
F32 -0.00050 -0.00068 -0.00636
F33 -0.00061 -0.00046 -0.00522
F34 -0.00002 0.00002 0.00337
F35 -0.00011 0.00048 0.00005
F36 -0.00013 0.00175 0.00127
K1 -0.00021 0.00037 0.00124
K2 0.00072 0.00106 0.00203
Ca1 -0.00113 0.00106 0.00246
Ca2 0.00003 -0.00033 0.00347
Ca3 0.00046 0.00051 0.00439
Ca4 0.00014 0.00030 0.00280
Ca5 0.00017 -0.00021 0.00233
Ca6 0.00026 -0.00049 0.00436
Ca7 -0.01124 0.00805 -0.04956
Ca8 -0.00004 0.00141 -0.00958
Ca9 -0.00024 -0.00418 -0.02118
Ca10 -0.00023 -0.00142 -0.00467
Ca11 0.00070 -0.00040 0.00272
Ca12 0.00009 -0.00131 -0.00605
Rb1 -0.00022 -0.00008 0.00205
Rb2 0.00002 0.00043 0.00116
Rb3 0.00029 -0.00145 0.00170
Rb4 -0.00031 0.00071 -0.00964
Rb5 -0.00003 -0.00229 0.00158
Rb6 0.00106 0.00315 0.00257
Au1 0.00051 0.00159 0.00333
Au2 -0.00031 -0.00025 0.00069
Au3 0.00027 0.00112 0.00115
Au4 -0.00115 -0.00228 0.00492

F31 moved by 0.01500 -0.00002 0.00001; energy -126472.967609
F1 0.00012 -0.00032 0.00029
F2 -0.00004 0.00020 0.00053
F3 -0.00017 -0.00023 -0.00027
F4 -0.00008 -0.00009 0.00033
F5 0.00035 -0.00003 -0.00034
F6 -0.00078 0.00005 0.00024
F7 0.00013 -0.00083 -0.00090
F8 -0.00058 0.00006 0.00029
F9 -0.00028 -0.00011 0.00051
F10 -0.00082 0.00019 0.00003
F11 0.00012 0.00032 -0.00054
F12 0.00108 0.00013 0.00011
F13 -0.00032 -0.00051 0.00033
F14 0.00035 -0.00016 -0.00116
F15 0.00205 0.00012 0.00272
F16 0.00007 0.00094 0.00026
F17 -0.00040 0.00002 -0.00070
F18 0.00041 0.00016 0.00029
F19 -0.00116 0.00016 0.00169
F20 0.00020 0.00026 -0.00028
F21 0.00276 -0.00153 -0.00066
F22 -0.00015 -0.00037 0.00004
F23 0.00044 -0.00025 -0.00021
F24 -0.00035 0.00006 0.00031
F25 0.00025 0.00036 0.00002
F26 -0.00020 0.00004 -0.00009
F27 -0.00002 -0.00055 -0.00029
F28 -0.00025 -0.00057 -0.00062
F29 -0.00034 0.00064 -0.00047
F30 0.01253 -0.00176 -0.00149
F31 -0.03322 -0.00012 -0.01183
F32 -0.00008 -0.00058 -0.00127
F33 -0.00092 0.00163 -0.00358
F34 -0.00003 -0.00017 0.00029
F35 -0.00013 0.00040 -0.00080
F36 -0.00025 -0.00050 0.00009
K1 -0.00022 0.00080 -0.00042
K2 0.00071 0.00059 0.00018
Ca1 -0.00120 0.00119 -0.00173
Ca2 0.00004 -0.00046 -0.00004
Ca3 0.00045 0.00032 0.00046
Ca4 0.00015 -0.00003 -0.00034
Ca5 0.00018 -0.00037 0.00068
Ca6 0.00028 -0.00065 0.00089
Ca7 0.00432 0.00239 0.00077
Ca8 -0.00006 0.00075 0.00012
Ca9 0.01299 -0.00389 0.00772
Ca10 -0.00024 0.00019 -0.00079
Ca11 0.00070 -0.00063 0.00189
Ca12 0.00035 -0.00158 -0.00075
Rb1 -0.00020 0.00017 -0.00010
Rb2 0.00000 0.00068 -0.00075
Rb3 0.00028 0.00098 -0.00038
Rb4 0.00050 -0.00021 0.00040
Rb5 0.00003 0.00082 0.00083
Rb6 0.00145 0.00296 0.00981
Au1 -0.00003 -0.00041 -0.00057
Au2 -0.00001 0.00022 -0.00169
Au3 0.00009 -0.00026 -0.00058
Au4 -0.00072 -0.00074 0.00148

F31 moved by -0.01500 0.00002 -0.00001; energy -126472.967612
F1 0.00012 -0.00030 0.00009
F2 -0.00005 0.00019 0.00041
F3 -0.00017 -0.00025 -0.00046
F4 -0.00008 -0.00021 0.00025
F5 0.00035 -0.00003 -0.00041
F6 -0.00078 0.00003 0.00011
F7 0.00013 -0.00110 -0.00105
F8 -0.00056 0.00022 -0.00014
F9 -0.00028 -0.00012 0.00037
F10 -0.00082 0.00018 -0.00013
F11 0.00012 0.00028 -0.00074
F12 0.00108 0.00016 -0.00002
F13 -0.00032 -0.00044 0.00014
F14 0.00016 -0.00026 -0.00072
F15 0.00203 0.00008 0.00253
F16 0.00007 0.00090 0.00009
F17 -0.00040 0.00003 -0.00091
F18 0.00042 0.00002 0.00005
F19 -0.00111 -0.00038 0.00042
F20 0.00020 -0.00008 -0.00015
F21 -0.00272 0.00194 0.00096
F22 -0.00015 -0.00024 0.00002
F23 0.00044 -0.00027 -0.00029
F24 -0.00037 0.00013 0.00055
F25 0.00025 0.00043 -0.00015
F26 -0.00095 -0.00030 0.00025
F27 -0.00041 -0.00094 -0.00059
F28 0.00071 -0.00047 -0.00021
F29 0.00078 0.00019 0.00113
F30 -0.01318 0.00147 0.00189
F31 0.03290 0.00105 0.00731
F32 -0.00010 -0.00069 -0.00144
F33 -0.00157 -0.00141 0.00357
F34 -0.00004 -0.00020 0.00042
F35 -0.00013 -0.00008 -0.00026
F36 0.00012 -0.00002 -0.00036
K1 -0.00022 0.00094 -0.00044
K2 0.00071 0.00061 0.00034
Ca1 -0.00119 0.00114 -0.00142
Ca2 0.00003 -0.00040 0.00018
Ca3 0.00045 0.00035 0.00095
Ca4 0.00015 0.00021 0.00000
Ca5 0.00018 -0.00043 0.00099
Ca6 0.00028 -0.00060 0.00124
Ca7 -0.00432 -0.00141 -0.00037
Ca8 -0.00008 0.00083 0.00001
Ca9 -0.01281 0.00093 -0.00489
Ca10 -0.00020 -0.00025 -0.00078
Ca11 0.00070 0.00051 0.00177
Ca12 -0.00010 -0.00110 -0.00160
Rb1 -0.00020 -0.00006 -0.00005
Rb2 0.00000 0.00069 -0.00055
Rb3 0.00028 0.00100 -0.00004
Rb4 0.00032 0.00002 0.00052
Rb5 0.00004 0.00101 0.00051
Rb6 0.00040 -0.00242 -0.00779
Au1 0.00000 -0.00032 -0.00036
Au2 -0.00012 -0.00012 -0.00076
Au3 0.00010 -0.00024 -0.00045
Au4 0.00004 -0.00054 0.00043

F31 moved by 0.00039 0.01499 -0.00001; energy -126472.967141
F1 0.00011 -0.00040 -0.00045
F2 -0.00003 0.00070 0.00071
F3 -0.00017 -0.00024 -0.00055
F4 -0.00009 0.00018 0.00022
F5 0.00035 0.00014 -0.00070
F6 -0.00078 0.00018 0.00006
F7 0.00013 -0.00053 -0.00020
F8 -0.00057 -0.00017 0.00013
F9 -0.00028 -0.00007 0.00031
F10 -0.00082 -0.00001 -0.00016
F11 0.00012 0.00027 -0.00072
F12 0.00109 0.00012 -0.00020
F13 -0.00033 -0.00063 0.00012
F14 0.00048 0.00043 -0.00245
F15 0.00204 0.00014 0.00266
F16 0.00007 0.00109 0.00006
F17 -0.00040 0.00019 -0.00128
F18 0.00042 0.00006 0.00018
F19 -0.00114 -0.00045 0.00362
F20 0.00022 0.00193 -0.00077
F21 -0.00156 0.00954 0.00480
F22 -0.00016 0.00251 -0.00019
F23 0.00053 0.00110 0.00172
F24 -0.00038 0.00540 0.00065
F25 0.00024 0.00094 -0.00153
F26 -0.00077 -0.00904 -0.00435
F27 -0.00034 0.00759 0.00429
F28 0.00008 0.00589 -0.00533
F29 0.00081 0.01440 -0.00949
F30 -0.00152 0.00480 0.01560
F31 -0.00174 -0.09652 -0.00135
F32 -0.00004 -0.00141 -0.00068
F33 0.00101 -0.00062 -0.01012
F34 -0.00005 0.00507 -0.00038
F35 -0.00016 0.00240 0.00207
F36 -0.00001 0.00032 -0.00334
K1 -0.00021 0.00015 -0.00006
K2 0.00070 0.00044 0.00030
Ca1 -0.00120 0.00135 -0.00131
Ca2 0.00004 -0.00070 0.00042
Ca3 0.00045 0.00054 0.00086
Ca4 0.00015 -0.00022 -0.00039
Ca5 0.00019 -0.00124 0.00202
Ca6 0.00027 -0.00080 0.00145
Ca7 0.00249 0.04492 -0.00070
Ca8 -0.00006 -0.00845 -0.00178
Ca9 -0.00309 0.02488 0.00150
Ca10 -0.00019 -0.00502 0.00408
Ca11 0.00071 -0.00248 -0.00068
Ca12 -0.00005 -0.01443 -0.00367
Rb1 -0.00021 0.00041 0.00048
Rb2 0.00000 0.00092 -0.00031
Rb3 0.00026 0.00215 0.00112
Rb4 0.00039 0.00075 -0.00363
Rb5 -0.00005 -0.00318 0.00248
Rb6 0.00400 0.00745 0.00509
Au1 -0.00003 -0.00050 -0.00061
Au2 0.00013 0.00081 -0.00249
Au3 -0.00001 -0.00113 -0.00157
Au4 -0.00097 -0.00215 0.00445

F31 moved by -0.00039 -0.01499 0.00001; energy -126472.967159
F1 0.00012 -0.00020 0.00081
F2 -0.00006 -0.00030 0.00023
F3 -0.00017 -0.00024 -0.00019
F4 -0.00008 -0.00048 0.00034
F5 0.00036 -0.00020 -0.00007
F6 -0.00078 -0.00010 0.00029
F7 0.00013 -0.00140 -0.00176
F8 -0.00057 0.00045 0.00001
F9 -0.00028 -0.00016 0.00056
F10 -0.00082 0.00038 0.00006
F11 0.00012 0.00033 -0.00058
F12 0.00108 0.00017 0.00028
F13 -0.00032 -0.00033 0.00034
F14 0.00004 -0.00084 0.00055
F15 0.00204 0.00006 0.00259
F16 0.00007 0.00075 0.00028
F17 -0.00041 -0.00014 -0.00034
F18 0.00042 0.00012 0.00016
F19 -0.00114 0.00023 -0.00149
F20 0.00017 -0.00173 0.00032
F21 0.00167 -0.00911 -0.00449
F22 -0.00014 -0.00308 0.00029
F23 0.00035 -0.00162 -0.00218
F24 -0.00034 -0.00516 0.00022
F25 0.00026 -0.00013 0.00139
F26 -0.00038 0.00867 0.00440
F27 -0.00010 -0.00893 -0.00502
F28 0.00038 -0.00687 0.00441
F29 -0.00042 -0.01385 0.01051
F30 0.00084 -0.00559 -0.01520
F31 0.00134 0.09245 -0.00175
F32 -0.00014 0.00012 -0.00205
F33 -0.00343 0.00077 0.01001
F34 -0.00003 -0.00539 0.00112
F35 -0.00010 -0.00205 -0.00312
F36 -0.00011 -0.00074 0.00299
K1 -0.00023 0.00159 -0.00078
K2 0.00072 0.00076 0.00023
Ca1 -0.00119 0.00098 -0.00181
Ca2 0.00003 -0.00016 -0.00026
Ca3 0.00045 0.00014 0.00058
Ca4 0.00015 0.00039 0.00007
Ca5 0.00017 0.00043 -0.00033
Ca6 0.00028 -0.00046 0.00070
Ca7 -0.00224 -0.03930 0.00078
Ca8 -0.00007 0.00994 0.00183
Ca9 0.00307 -0.02711 0.00017
Ca10 -0.00025 0.00486 -0.00568
Ca11 0.00068 0.00232 0.00434
Ca12 0.00030 0.01172 0.00129
Rb1 -0.00020 -0.00029 -0.00061
Rb2 -0.00001 0.00045 -0.00097
Rb3 0.00029 -0.00017 -0.00149
Rb4 0.00043 -0.00087 0.00451
Rb5 0.00011 0.00495 -0.00109
Rb6 -0.00220 -0.00682 -0.00314
Au1 0.00000 -0.00023 -0.00030
Au2 -0.00026 -0.00071 0.00004
Au3 0.00020 0.00062 0.00052
Au4 0.00030 0.00085 -0.00252

F31 moved by 0.00004 0.00004 0.01500; energy -126472.967163
F1 0.00015 -0.00079 0.00247
F2 -0.00001 0.00034 0.00164
F3 -0.00017 -0.00021 0.00149
F4 -0.00008 0.00001 0.00145
F5 0.00035 -0.00048 0.00132
F6 -0.00076 0.00017 0.00168
F7 0.00015 -0.00024 -0.00010
F8 -0.00074 -0.00021 0.00293
F9 -0.00029 0.00005 0.00226
F10 -0.00085 0.00044 0.00183
F11 0.00011 0.00054 0.00120
F12 0.00103 0.00010 0.00205
F13 -0.00033 -0.00077 0.00208
F14 -0.00010 -0.00129 0.00160
F15 0.00232 0.00061 0.00485
F16 0.00006 0.00092 0.00200
F17 -0.00041 -0.00014 0.00135
F18 0.00035 0.00082 0.00211
F19 -0.00075 0.00183 0.00465
F20 0.00020 0.00018 -0.00078
F21 -0.00035 0.00544 -0.00680
F22 -0.00014 -0.00200 -0.00068
F23 0.00047 0.00091 -0.00039
F24 -0.00036 0.00040 -0.00248
F25 0.00025 -0.00043 0.00155
F26 -0.00077 0.00078 0.02289
F27 -0.00020 -0.00077 -0.00358
F28 0.00018 -0.00113 -0.00477
F29 0.00018 -0.01167 -0.00243
F30 -0.00155 0.01376 -0.00309
F31 -0.00953 0.00090 -0.09124
F32 0.00013 0.00076 0.00115
F33 -0.00361 -0.00744 0.00825
F34 -0.00006 -0.00137 -0.00236
F35 -0.00023 0.00169 -0.00272
F36 -0.00008 -0.00372 0.00202
K1 -0.00024 0.00155 -0.00134
K2 0.00071 0.00045 -0.00145
Ca1 -0.00124 0.00122 -0.00544
Ca2 0.00004 -0.00039 -0.00314
Ca3 0.00045 -0.00006 -0.00345
Ca4 0.00016 -0.00068 -0.00307
Ca5 0.00018 0.00049 -0.00218
Ca6 0.00031 -0.00070 -0.00262
Ca7 0.00015 -0.00026 0.02000
Ca8 -0.00007 0.00075 0.00457
Ca9 0.00527 -0.00372 0.03002
Ca10 -0.00024 0.00531 -0.00117
Ca11 0.00073 -0.00321 0.00212
Ca12 0.00023 -0.00241 0.00927
Rb1 -0.00019 0.00057 -0.00214
Rb2 -0.00003 0.00056 -0.00284
Rb3 0.00028 0.00145 -0.00394
Rb4 0.00036 -0.00423 -0.00108
Rb5 -0.00002 0.00160 0.00299
Rb6 0.00806 0.00383 0.02418
Au1 -0.00040 -0.00165 -0.00320
Au2 0.00037 0.00087 -0.00460
Au3 0.00002 -0.00055 -0.00152
Au4 0.00066 0.00114 -0.00350

F31 moved by -0.00004 -0.00004 -0.01500; energy -126472.967205
F1 0.00009 0.00018 -0.00210
F2 -0.00008 0.00005 -0.00071
F3 -0.00017 -0.00027 -0.00223
F4 -0.00009 -0.00031 -0.00088
F5 0.00036 0.00043 -0.00209
F6 -0.00080 -0.00008 -0.00134
F7 0.00012 -0.00171 -0.00186
F8 -0.00041 0.00050 -0.00280
F9 -0.00027 -0.00028 -0.00140
F10 -0.00079 -0.00007 -0.00194
F11 0.00013 0.00006 -0.00250
F12 0.00113 0.00019 -0.00198
F13 -0.00032 -0.00019 -0.00162
F14 0.00062 0.00089 -0.00352
F15 0.00177 -0.00041 0.00039
F16 0.00008 0.00092 -0.00167
F17 -0.00039 0.00019 -0.00298
F18 0.00049 -0.00064 -0.00178
F19 -0.00155 -0.00210 -0.00260
F20 0.00020 0.00000 0.00037
F21 0.00040 -0.00488 0.00724
F22 -0.00017 0.00140 0.00074
F23 0.00041 -0.00143 -0.00013
F24 -0.00037 -0.00020 0.00336
F25 0.00025 0.00123 -0.00170
F26 -0.00040 -0.00114 -0.02193
F27 -0.00023 -0.00073 0.00272
F28 0.00028 0.00006 0.00400
F29 0.00024 0.01241 0.00313
F30 0.00088 -0.01441 0.00310
F31 0.00965 0.00065 0.08852
F32 -0.00031 -0.00202 -0.00389
F33 0.00123 0.00782 -0.00844
F34 -0.00001 0.00101 0.00308
F35 -0.00002 -0.00139 0.00172
F36 -0.00005 0.00324 -0.00237
K1 -0.00020 0.00019 0.00048
K2 0.00071 0.00075 0.00199
Ca1 -0.00115 0.00111 0.00233
Ca2 0.00003 -0.00047 0.00331
Ca3 0.00046 0.00074 0.00491
Ca4 0.00014 0.00086 0.00275
Ca5 0.00018 -0.00128 0.00388
Ca6 0.00025 -0.00055 0.00478
Ca7 -0.00015 0.00127 -0.01974
Ca8 -0.00006 0.00084 -0.00445
Ca9 -0.00502 0.00091 -0.02769
Ca10 -0.00020 -0.00541 -0.00038
Ca11 0.00067 0.00314 0.00151
Ca12 0.00002 -0.00032 -0.01170
Rb1 -0.00022 -0.00047 0.00201
Rb2 0.00002 0.00080 0.00156
Rb3 0.00027 0.00053 0.00355
Rb4 0.00047 0.00403 0.00202
Rb5 0.00008 0.00022 -0.00169
Rb6 -0.00678 -0.00378 -0.02375
Au1 0.00037 0.00093 0.00229
Au2 -0.00050 -0.00078 0.00220
Au3 0.00018 0.00006 0.00051
Au4 -0.00133 -0.00243 0.00545

F32 moved by 0.01500 -0.00002 0.00001; energy -126472.967589
F1 0.00021 0.00002 -0.00027
F2 -0.00007 0.00048 0.00047
F3 -0.00016 -0.00023 -0.00038
F4 -0.00008 -0.00012 0.00040
F5 0.00035 -0.00003 -0.00021
F6 -0.00078 0.00020 0.00022
F7 0.00013 -0.00096 -0.00085
F8 -0.00058 0.00010 0.00024
F9 -0.00028 -0.00003 0.00063
F10 -0.00088 -0.00009 0.00009
F11 0.00012 0.00029 -0.00058
F12 0.00108 0.00012 0.00027
F13 -0.00033 -0.00058 0.00036
F14 0.00024 -0.00024 -0.00079
F15 -0.00979 0.00139 0.00391
F16 0.00007 0.00099 0.00027
F17 -0.00040 0.00015 -0.00097
F18 0.00041 0.00011 0.00027
F19 -0.00114 -0.00014 0.00117
F20 0.00020 0.00009 -0.00010
F21 0.00003 0.00029 0.00028
F22 -0.00014 -0.00011 -0.00025
F23 0.00048 -0.00079 -0.00103
F24 -0.00036 0.00010 0.00048
F25 0.00018 0.00059 -0.00027
F26 -0.00045 0.00015 0.00043
F27 -0.00030 -0.00096 -0.00033
F28 0.00023 -0.00061 -0.00025
F29 0.00021 0.00058 0.00043
F30 0.00001 -0.00033 0.00048
F31 -0.00005 0.00015 -0.00122
F32 -0.03575 -0.01055 -0.02876
F33 -0.00126 0.00008 0.00018
F34 -0.00003 -0.00019 0.00032
F35 -0.00013 0.00017 -0.00039
F36 0.00021 0.00009 -0.00020
K1 -0.00022 0.00087 -0.00057
K2 0.00065 0.00026 0.00031
Ca1 -0.00126 0.00141 -0.00209
Ca2 0.00004 -0.00058 -0.00027
Ca3 0.00045 0.00042 0.00053
Ca4 0.00015 0.00004 -0.00038
Ca5 0.00016 -0.00090 0.00114
Ca6 0.00028 -0.00078 0.00107
Ca7 0.00003 0.00071 -0.00033
Ca8 -0.00008 0.00101 0.00018
Ca9 0.00000 -0.00142 0.00022
Ca10 -0.00020 -0.00047 -0.00057
Ca11 0.00070 -0.00006 0.00162
Ca12 0.00012 -0.00143 -0.00134
Rb1 -0.00020 0.00009 -0.00024
Rb2 -0.00005 0.00091 -0.00037
Rb3 0.00846 -0.00291 -0.00014
Rb4 0.01046 -0.00025 0.00179
Rb5 0.00003 0.00094 0.00055
Rb6 0.00090 0.00026 0.00085
Au1 0.02887 0.01180 0.02452
Au2 -0.00004 0.00010 -0.00139
Au3 -0.00001 0.00024 0.00003
Au4 -0.00030 -0.00057 0.00078

F32 moved by -0.01500 0.00002 -0.00001; energy -126472.967589
F1 0.00003 -0.00063 0.00067
F2 -0.00002 -0.00012 0.00045
F3 -0.00017 -0.00024 -0.00036
F4 -0.00009 -0.00018 0.00016
F5 0.00035 -0.00003 -0.00056
F6 -0.00079 -0.00013 0.00012
F7 0.00013 -0.00098 -0.00112
F8 -0.00056 0.00018 -0.00010
F9 -0.00027 -0.00021 0.00023
F10 -0.00076 0.00047 -0.00021
F11 0.00012 0.00030 -0.00072
F12 0.00109 0.00017 -0.00020
F13 -0.00032 -0.00037 0.00010
F14 0.00028 -0.00016 -0.00111
F15 0.01382 -0.00110 0.00159
F16 0.00007 0.00084 0.00006
F17 -0.00040 -0.00010 -0.00064
F18 0.00042 0.00007 0.00005
F19 -0.00113 -0.00009 0.00092
F20 0.00020 0.00010 -0.00033
F21 0.00003 0.00021 0.00008
F22 -0.00016 -0.00050 0.00035
F23 0.00040 0.00030 0.00061
F24 -0.00036 0.00011 0.00038
F25 0.00032 0.00018 0.00015
F26 -0.00071 -0.00051 -0.00016
F27 -0.00012 -0.00046 -0.00051
F28 0.00022 -0.00041 -0.00060
F29 0.00021 0.00020 0.00032
F30 -0.00067 -0.00037 -0.00035
F31 -0.00007 0.00006 -0.00166
F32 0.03607 0.00991 0.02736
F33 -0.00119 0.00014 -0.00024
F34 -0.00004 -0.00017 0.00041
F35 -0.00013 0.00016 -0.00066
F36 -0.00033 -0.00059 -0.00014
K1 -0.00022 0.00087 -0.00028
K2 0.00077 0.00096 0.00022
Ca1 -0.00113 0.00092 -0.00100
Ca2 0.00003 -0.00027 0.00044
Ca3 0.00045 0.00025 0.00092
Ca4 0.00015 0.00014 0.00006
Ca5 0.00020 0.00014 0.00052
Ca6 0.00028 -0.00046 0.00108
Ca7 -0.00002 0.00044 0.00069
Ca8 -0.00005 0.00053 -0.00010
Ca9 -0.00003 -0.00064 0.00106
Ca10 -0.00024 0.00040 -0.00101
Ca11 0.00070 -0.00006 0.00205
Ca12 0.00013 -0.00125 -0.00104
Rb1 -0.00020 0.00002 0.00011
Rb2 0.00004 0.00044 -0.00094
Rb3 -0.00789 0.00435 -0.00033
Rb4 -0.00964 0.00030 -0.00149
Rb5 0.00003 0.00087 0.00080
Rb6 0.00091 0.00031 0.00120
Au1 -0.02935 -0.01291 -0.02635
Au2 -0.00009 0.00000 -0.00104
Au3 0.00020 -0.00077 -0.00111
Au4 -0.00038 -0.00073 0.00117

F32 moved by 0.00039 0.01499 -0.00001; energy -126472.967241
F1 0.00002 0.00346 -0.00563
F2 0.00005 0.00357 0.00217
F3 -0.00016 0.00003 -0.00101
F4 -0.00008 0.00003 0.00066
F5 0.00035 0.00000 0.00029
F6 -0.00073 0.00121 0.00043
F7 0.00013 -0.00091 -0.00054
F8 -0.00061 -0.00005 0.00057
F9 -0.00017 0.00053 0.00175
F10 -0.00091 -0.00187 0.00066
F11 0.00012 0.00030 -0.00067
F12 0.00106 0.00001 0.00096
F13 -0.00033 -0.00120 0.00060
F14 0.00019 -0.00034 -0.00043
F15 0.00215 -0.00939 0.00549
F16 0.00006 0.00142 0.00043
F17 -0.00038 0.00164 -0.00220
F18 0.00041 0.00019 0.00042
F19 -0.00116 -0.00020 0.00153
F20 0.00019 0.00016 0.00010
F21 0.00002 0.00057 0.00092
F22 -0.00022 0.00324 -0.00157
F23 0.00034 -0.00062 -0.00405
F24 -0.00037 0.00060 0.00039
F25 0.00026 0.00459 -0.00104
F26 -0.00069 -0.00139 0.00445
F27 -0.00022 -0.00096 -0.00114
F28 0.00024 -0.00085 -0.00025
F29 0.00020 0.00158 0.00174
F30 -0.00035 -0.00210 0.00014
F31 -0.00001 -0.00065 -0.00004
F32 -0.01159 -0.08146 -0.08491
F33 -0.00133 -0.00015 0.00058
F34 -0.00003 0.00100 0.00031
F35 -0.00013 0.00031 0.00002
F36 -0.00014 0.00387 0.00300
K1 -0.00022 0.00084 -0.00089
K2 0.00060 -0.00150 -0.00050
Ca1 -0.00144 0.00301 -0.00428
Ca2 0.00004 -0.00123 -0.00128
Ca3 0.00045 0.00092 0.00052
Ca4 0.00015 -0.00024 -0.00076
Ca5 0.00026 -0.00815 0.00317
Ca6 0.00027 -0.00205 0.00176
Ca7 0.00002 0.00213 -0.00026
Ca8 -0.00009 -0.00079 0.00200
Ca9 -0.00001 -0.00091 -0.00404
Ca10 -0.00020 -0.00671 -0.00204
Ca11 0.00070 -0.00020 0.00108
Ca12 0.00011 -0.00264 -0.00225
Rb1 -0.00020 0.00027 -0.00068
Rb2 0.00001 0.00261 0.00227
Rb3 -0.00216 0.01243 0.00139
Rb4 -0.00013 0.00825 -0.00623
Rb5 0.00004 0.00086 0.00047
Rb6 0.00090 0.00034 0.00027
Au1 0.01477 0.06527 0.08718
Au2 0.00001 0.00024 -0.00179
Au3 0.00022 0.00136 0.00040
Au4 -0.00021 -0.00038 0.00036

F32 moved by -0.00039 -0.01499 0.00001; energy -126472.967259
F1 0.00021 -0.00414 0.00607
F2 -0.00014 -0.00322 -0.00127
F3 -0.00017 -0.00051 0.00028
F4 -0.00009 -0.00033 -0.00009
F5 0.00035 -0.00005 -0.00106
F6 -0.00083 -0.00114 -0.00008
F7 0.00013 -0.00103 -0.00142
F8 -0.00054 0.00033 -0.00042
F9 -0.00039 -0.00076 -0.00088
F10 -0.00073 0.00226 -0.00078
F11 0.00012 0.00030 -0.00062
F12 0.00110 0.00028 -0.00088
F13 -0.00032 0.00024 -0.00013
F14 0.00032 -0.00007 -0.00147
F15 0.00199 0.00944 0.00013
F16 0.00007 0.00041 -0.00009
F17 -0.00042 -0.00161 0.00059
F18 0.00043 0.00000 -0.00008
F19 -0.00112 -0.00003 0.00057
F20 0.00020 0.00002 -0.00053
F21 0.00004 -0.00007 -0.00056
F22 -0.00009 -0.00388 0.00166
F23 0.00054 0.00009 0.00358
F24 -0.00036 -0.00040 0.00048
F25 0.00023 -0.00385 0.00090
F26 -0.00046 0.00108 -0.00421
F27 -0.00021 -0.00049 0.00033
F28 0.00022 -0.00018 -0.00057
F29 0.00022 -0.00080 -0.00101
F30 -0.00030 0.00143 0.00004
F31 -0.00011 0.00088 -0.00283
F32 0.01073 0.08041 0.07892
F33 -0.00112 0.00037 -0.00061
F34 -0.00005 -0.00137 0.00042
F35 -0.00013 0.00001 -0.00106
F36 0.00001 -0.00440 -0.00339
K1 -0.00022 0.00091 0.00003
K2 0.00081 0.00271 0.00104
Ca1 -0.00095 -0.00068 0.00117
Ca2 0.00003 0.00038 0.00143
Ca3 0.00045 -0.00025 0.00091
Ca4 0.00015 0.00042 0.00043
Ca5 0.00009 0.00747 -0.00150
Ca6 0.00029 0.00082 0.00038
Ca7 -0.00001 -0.00099 0.00056
Ca8 -0.00004 0.00238 -0.00192
Ca9 -0.00002 -0.00119 0.00535
Ca10 -0.00024 0.00669 0.00050
Ca11 0.00070 0.00008 0.00257
Ca12 0.00015 -0.00004 -0.00013
Rb1 -0.00021 -0.00016 0.00054
Rb2 -0.00002 -0.00126 -0.00360
Rb3 0.00284 -0.01128 -0.00184
Rb4 0.00097 -0.00854 0.00703
Rb5 0.00003 0.00095 0.00086
Rb6 0.00091 0.00023 0.00177
Au1 -0.01433 -0.06512 -0.08505
Au2 -0.00014 -0.00014 -0.00064
Au3 -0.00002 -0.00180 -0.00142
Au4 -0.00047 -0.00091 0.00158

F32 moved by 0.00004 0.00004 0.01500; energy -126472.966344
F1 0.00002 -0.00038 -0.00470
F2 -0.00001 0.00267 -0.00022
F3 -0.00016 -0.00051 -0.00004
F4 -0.00008 0.00009 0.00163
F5 0.00035 -0.00007 0.00158
F6 -0.00071 0.00145 0.00079
F7 0.00012 -0.00089 0.00067
F8 -0.00070 -0.00025 0.00217
F9 -0.00003 0.00125 0.00314
F10 -0.00100 -0.00210 0.00269
F11 0.00012 0.00015 0.00034
F12 0.00102 0.00018 0.00251
F13 -0.00034 -0.00164 0.00194
F14 0.00003 -0.00066 0.00091
F15 0.00326 0.00792 -0.00045
F16 0.00006 0.00158 0.00144
F17 -0.00039 0.00084 -0.00245
F18 0.00038 0.00027 0.00156
F19 -0.00120 -0.00042 0.00254
F20 0.00017 -0.00001 0.00117
F21 0.00000 0.00074 0.00134
F22 -0.00024 0.00134 -0.00304
F23 -0.00005 -0.00709 -0.00930
F24 -0.00036 0.00000 0.00106
F25 0.00025 0.00266 -0.00302
F26 -0.00063 0.00405 0.00294
F27 -0.00029 -0.00362 0.00090
F28 0.00028 -0.00162 0.00166
F29 0.00017 0.00250 0.00089
F30 -0.00019 -0.00007 0.00507
F31 0.00002 0.00078 0.00109
F32 -0.02933 -0.08644 -0.20222
F33 -0.00162 -0.00025 0.00246
F34 -0.00003 -0.00048 -0.00011
F35 -0.00013 0.00021 0.00103
F36 -0.00006 0.00298 -0.00089
K1 -0.00022 0.00089 -0.00210
K2 0.00051 -0.00327 0.00039
Ca1 -0.00149 0.00287 -0.00793
Ca2 0.00005 -0.00183 -0.00351
Ca3 0.00045 0.00129 -0.00203
Ca4 0.00016 -0.00032 -0.00284
Ca5 0.00021 -0.00391 0.00504
Ca6 0.00028 -0.00168 0.00056
Ca7 0.00004 0.00199 -0.00592
Ca8 -0.00009 0.00384 0.00134
Ca9 0.00000 -0.00582 -0.00377
Ca10 -0.00020 -0.00426 0.00204
Ca11 0.00069 0.00001 -0.00070
Ca12 0.00010 -0.00223 -0.00295
Rb1 -0.00019 0.00039 -0.00208
Rb2 0.00001 0.00367 0.00055
Rb3 0.00014 -0.00252 0.00680
Rb4 0.00244 -0.00042 0.01315
Rb5 0.00007 0.00134 -0.00089
Rb6 0.00086 -0.00001 -0.00101
Au1 0.02654 0.08077 0.18639
Au2 0.00022 0.00064 -0.00332
Au3 0.00075 0.00295 0.00704
Au4 0.00013 0.00034 -0.00135

F32 moved by -0.00004 -0.00004 -0.01500; energy -126472.966441
F1 0.00022 -0.00017 0.00502
F2 -0.00008 -0.00223 0.00115
F3 -0.00018 0.00004 -0.00071
F4 -0.00009 -0.00039 -0.00107
F5 0.00036 0.00001 -0.00234
F6 -0.00085 -0.00135 -0.00045
F7 0.00014 -0.00104 -0.00263
F8 -0.00044 0.00052 -0.00203
F9 -0.00053 -0.00146 -0.00224
F10 -0.00064 0.00243 -0.00280
F11 0.00012 0.00045 -0.00164
F12 0.00114 0.00010 -0.00243
F13 -0.00031 0.00067 -0.00148
F14 0.00049 0.00025 -0.00281
F15 0.00097 -0.00728 0.00602
F16 0.00008 0.00027 -0.00111
F17 -0.00041 -0.00076 0.00080
F18 0.00046 -0.00009 -0.00123
F19 -0.00108 0.00019 -0.00045
F20 0.00022 0.00019 -0.00160
F21 0.00006 -0.00024 -0.00097
F22 -0.00006 -0.00192 0.00314
F23 0.00093 0.00662 0.00882
F24 -0.00036 0.00021 -0.00019
F25 0.00024 -0.00183 0.00288
F26 -0.00052 -0.00446 -0.00264
F27 -0.00014 0.00220 -0.00174
F28 0.00018 0.00060 -0.00250
F29 0.00025 -0.00172 -0.00011
F30 -0.00047 -0.00065 -0.00495
F31 -0.00014 -0.00058 -0.00395
F32 0.02694 0.07689 0.18816
F33 -0.00083 0.00046 -0.00251
F34 -0.00005 0.00014 0.00085
F35 -0.00013 0.00012 -0.00207
F36 -0.00007 -0.00344 0.00061
K1 -0.00022 0.00085 0.00124
K2 0.00091 0.00442 0.00016
Ca1 -0.00091 -0.00047 0.00477
Ca2 0.00002 0.00095 0.00365
Ca3 0.00046 -0.00061 0.00349
Ca4 0.00014 0.00049 0.00252
Ca5 0.00014 0.00303 -0.00332
Ca6 0.00028 0.00040 0.00162
Ca7 -0.00002 -0.00084 0.00627
Ca8 -0.00005 -0.00233 -0.00125
Ca9 -0.00003 0.00381 0.00502
Ca10 -0.00024 0.00413 -0.00367
Ca11 0.00071 -0.00013 0.00435
Ca12 0.00015 -0.00046 0.00055
Rb1 -0.00022 -0.00027 0.00194
Rb2 -0.00002 -0.00231 -0.00178
Rb3 0.00040 0.00454 -0.00728
Rb4 -0.00172 0.00062 -0.01296
Rb5 -0.00001 0.00046 0.00224
Rb6 0.00095 0.00059 0.00305
Au1 -0.02437 -0.07404 -0.17553
Au2 -0.00035 -0.00054 0.00089
Au3 -0.00055 -0.00354 -0.00809
Au4 -0.00081 -0.00163 0.00329

F33 moved by 0.01500 -0.00002 0.00001; energy -126472.967545
F1 0.00011 -0.00029 -0.00013
F2 -0.00005 0.00012 0.00019
F3 -0.00017 -0.00025 -0.00066
F4 -0.00009 0.00001 0.00017
F5 0.00032 0.00019 -0.00081
F6 -0.00079 0.00003 -0.00010
F7 0.00013 -0.00091 -0.00062
F8 -0.00056 -0.00001 -0.00029
F9 -0.00028 -0.00012 0.00007
F10 -0.00081 0.00013 -0.00040
F11 0.00012 0.00024 -0.00090
F12 0.00109 0.00014 -0.00041
F13 -0.00032 -0.00051 -0.00008
F14 -0.01159 0.00062 -0.00301
F15 0.00199 0.00002 0.00220
F16 0.00007 0.00100 -0.00011
F17 -0.00040 0.00003 -0.00118
F18 0.00044 -0.00009 -0.00011
F19 -0.00096 -0.00048 0.00251
F20 0.00018 0.00069 0.00035
F21 0.00032 0.00098 -0.00004
F22 -0.00016 -0.00024 -0.00012
F23 0.00042 -0.00041 -0.00062
F24 -0.00037 0.00033 0.00077
F25 0.00025 0.00044 -0.00038
F26 -0.00058 -0.00010 -0.00041
F27 -0.00018 -0.00171 -0.00063
F28 0.00259 0.00442 0.00419
F29 0.00021 0.00081 0.00024
F30 -0.00044 -0.00024 -0.00053
F31 0.00028 0.00230 -0.00382
F32 -0.00012 -0.00074 -0.00175
F33 -0.04045 -0.03375 0.03886
F34 -0.00004 -0.00020 0.00040
F35 -0.00017 0.00043 0.00019
F36 -0.00006 -0.00010 -0.00044
K1 -0.00024 0.00026 -0.00046
K2 0.00071 0.00061 0.00061
Ca1 -0.00119 0.00119 -0.00079
Ca2 0.00003 -0.00061 0.00074
Ca3 0.00045 0.00049 0.00132
Ca4 0.00015 0.00008 -0.00001
Ca5 0.00018 -0.00040 0.00137
Ca6 0.00027 -0.00062 0.00168
Ca7 0.00149 0.00110 -0.00079
Ca8 -0.00006 0.00110 -0.00002
Ca9 0.00001 -0.00173 0.00133
Ca10 -0.00022 -0.00028 -0.00039
Ca11 0.00067 -0.00042 0.00075
Ca12 0.00013 -0.00206 -0.00171
Rb1 -0.00026 0.00026 0.00049
Rb2 0.00000 0.00070 -0.00030
Rb3 0.00028 0.00094 0.00019
Rb4 0.00042 0.00009 0.00100
Rb5 0.00008 0.00149 -0.00032
Rb6 0.01295 0.00895 0.00020
Au1 0.00004 -0.00016 -0.00001
Au2 -0.00001 0.00023 -0.00187
Au3 0.00013 -0.00013 -0.00011
Au4 0.03413 0.01602 -0.03551

F33 moved by -0.01500 0.00002 -0.00001; energy -126472.967579
F1 0.00012 -0.00032 0.00050
F2 -0.00004 0.00028 0.00075
F3 -0.00017 -0.00022 -0.00007
F4 -0.00008 -0.00031 0.00040
F5 0.00039 -0.00025 0.00005
F6 -0.00078 0.00005 0.00045
F7 0.00013 -0.00103 -0.00135
F8 -0.00058 0.00029 0.00045
F9 -0.00028 -0.00011 0.00081
F10 -0.00083 0.00024 0.00030
F11 0.00012 0.00036 -0.00038
F12 0.00107 0.00015 0.00050
F13 -0.00032 -0.00045 0.00055
F14 0.01201 -0.00089 0.00086
F15 0.00210 0.00018 0.00305
F16 0.00007 0.00084 0.00045
F17 -0.00040 0.00002 -0.00043
F18 0.00040 0.00028 0.00045
F19 -0.00132 0.00026 -0.00047
F20 0.00021 -0.00053 -0.00079
F21 -0.00026 -0.00050 0.00043
F22 -0.00015 -0.00035 0.00020
F23 0.00046 -0.00010 0.00013
F24 -0.00036 -0.00013 0.00009
F25 0.00025 0.00037 0.00024
F26 -0.00058 -0.00024 0.00070
F27 -0.00025 0.00027 -0.00019
F28 -0.00223 -0.00533 -0.00498
F29 0.00021 -0.00002 0.00052
F30 -0.00021 -0.00046 0.00069
F31 -0.00037 -0.00210 0.00100
F32 -0.00006 -0.00053 -0.00096
F33 0.03867 0.03476 -0.03910
F34 -0.00004 -0.00016 0.00033
F35 -0.00008 -0.00013 -0.00125
F36 -0.00007 -0.00038 0.00011
K1 -0.00021 0.00150 -0.00040
K2 0.00071 0.00059 -0.00009
Ca1 -0.00120 0.00114 -0.00235
Ca2 0.00004 -0.00025 -0.00060
Ca3 0.00045 0.00018 0.00010
Ca4 0.00015 0.00009 -0.00032
Ca5 0.00018 -0.00040 0.00031
Ca6 0.00028 -0.00063 0.00046
Ca7 -0.00152 0.00003 0.00114
Ca8 -0.00007 0.00045 0.00012
Ca9 -0.00004 -0.00035 -0.00009
Ca10 -0.00022 0.00018 -0.00120
Ca11 0.00073 0.00032 0.00293
Ca12 0.00012 -0.00060 -0.00068
Rb1 -0.00015 -0.00015 -0.00064
Rb2 -0.00001 0.00066 -0.00100
Rb3 0.00028 0.00104 -0.00060
Rb4 0.00041 -0.00027 -0.00010
Rb5 -0.00002 0.00033 0.00168
Rb6 -0.01115 -0.00915 0.00183
Au1 -0.00008 -0.00057 -0.00092
Au2 -0.00012 -0.00014 -0.00053
Au3 0.00007 -0.00036 -0.00093
Au4 -0.03525 -0.01754 0.03781

F33 moved by 0.00039 0.01499 -0.00001; energy -126472.967172
F1 0.00011 -0.00028 -0.00024
F2 -0.00005 0.00023 0.00025
F3 -0.00017 -0.00022 -0.00059
F4 -0.00009 0.00062 0.00010
F5 0.00035 0.00043 -0.00124
F6 -0.00078 0.00014 -0.00012
F7 0.00015 0.00004 0.00005
F8 -0.00060 -0.00076 0.00055
F9 -0.00028 -0.00009 -0.00007
F10 -0.00081 0.00001 -0.00045
F11 0.00012 0.00030 -0.00071
F12 0.00110 0.00007 -0.00071
F13 -0.00033 -0.00079 -0.00001
F14 0.00167 -0.01016 -0.00835
F15 0.00198 0.00001 0.00216
F16 0.00006 0.00127 -0.00009
F17 -0.00040 0.00008 -0.00123
F18 0.00041 0.00028 0.00036
F19 -0.00143 0.00029 0.00734
F20 0.00023 0.00291 -0.00012
F21 0.00049 0.00442 -0.00250
F22 -0.00016 0.00035 -0.00006
F23 0.00044 -0.00028 -0.00007
F24 -0.00037 0.00278 0.00088
F25 0.00025 0.00056 -0.00059
F26 -0.00056 -0.00093 -0.00137
F27 -0.00010 -0.00011 0.00109
F28 0.00643 0.00849 0.01033
F29 0.00021 0.00141 -0.00101
F30 -0.00035 -0.00312 0.00062
F31 0.00146 -0.00055 -0.00907
F32 -0.00012 -0.00090 -0.00173
F33 -0.03675 -0.09043 0.07142
F34 -0.00004 0.00116 0.00006
F35 -0.00024 0.00286 0.00056
F36 -0.00006 0.00009 -0.00098
K1 -0.00018 -0.00106 0.00014
K2 0.00071 0.00056 0.00063
Ca1 -0.00119 0.00143 -0.00056
Ca2 0.00004 -0.00100 0.00111
Ca3 0.00045 0.00068 0.00079
Ca4 0.00015 -0.00081 -0.00053
Ca5 0.00018 -0.00060 0.00153
Ca6 0.00027 -0.00082 0.00163
Ca7 -0.00126 0.01416 0.00113
Ca8 -0.00005 -0.00145 -0.00121
Ca9 0.00003 -0.00064 0.00510
Ca10 -0.00021 -0.00127 0.00039
Ca11 0.00073 -0.00461 -0.00055
Ca12 0.00014 -0.00688 -0.00003
Rb1 -0.00021 0.00118 0.00121
Rb2 0.00000 0.00077 -0.00026
Rb3 0.00027 0.00110 0.00047
Rb4 0.00042 0.00060 0.00044
Rb5 0.00007 -0.00272 0.00051
Rb6 0.01058 0.02159 0.00020
Au1 0.00005 -0.00015 0.00003
Au2 0.00041 0.00179 -0.00458
Au3 0.00011 -0.00030 -0.00037
Au4 0.01681 0.05822 -0.07172

F33 moved by -0.00039 -0.01499 0.00001; energy -126472.967164
F1 0.00012 -0.00033 0.00061
F2 -0.00004 0.00017 0.00069
F3 -0.00017 -0.00026 -0.00015
F4 -0.00008 -0.00093 0.00047
F5 0.00036 -0.00049 0.00049
F6 -0.00078 -0.00005 0.00046
F7 0.00011 -0.00199 -0.00202
F8 -0.00055 0.00105 -0.00042
F9 -0.00028 -0.00014 0.00094
F10 -0.00083 0.00037 0.00035
F11 0.00012 0.00030 -0.00058
F12 0.00106 0.00022 0.00079
F13 -0.00032 -0.00016 0.00048
F14 -0.00108 0.00970 0.00610
F15 0.00210 0.00019 0.00309
F16 0.00007 0.00057 0.00043
F17 -0.00040 -0.00003 -0.00039
F18 0.00043 -0.00009 -0.00002
F19 -0.00085 -0.00053 -0.00533
F20 0.00017 -0.00277 -0.00031
F21 -0.00044 -0.00397 0.00292
F22 -0.00015 -0.00094 0.00014
F23 0.00044 -0.00024 -0.00043
F24 -0.00035 -0.00260 -0.00002
F25 0.00025 0.00024 0.00046
F26 -0.00060 0.00059 0.00166
F27 -0.00032 -0.00136 -0.00192
F28 -0.00575 -0.00930 -0.01089
F29 0.00021 -0.00061 0.00178
F30 -0.00031 0.00244 -0.00049
F31 -0.00161 0.00080 0.00632
F32 -0.00006 -0.00037 -0.00099
F33 0.03416 0.09178 -0.06955
F34 -0.00003 -0.00152 0.00067
F35 -0.00001 -0.00257 -0.00162
F36 -0.00007 -0.00056 0.00065
K1 -0.00026 0.00283 -0.00100
K2 0.00071 0.00064 -0.00011
Ca1 -0.00120 0.00090 -0.00258
Ca2 0.00003 0.00015 -0.00096
Ca3 0.00045 -0.00001 0.00065
Ca4 0.00015 0.00100 0.00020
Ca5 0.00018 -0.00020 0.00015
Ca6 0.00028 -0.00043 0.00052
Ca7 0.00123 -0.01302 -0.00061
Ca8 -0.00008 0.00303 0.00131
Ca9 -0.00006 -0.00147 -0.00387
Ca10 -0.00022 0.00117 -0.00198
Ca11 0.00067 0.00456 0.00423
Ca12 0.00012 0.00425 -0.00239
Rb1 -0.00020 -0.00108 -0.00136
Rb2 -0.00001 0.00059 -0.00103
Rb3 0.00028 0.00088 -0.00087
Rb4 0.00041 -0.00078 0.00047
Rb5 -0.00001 0.00455 0.00085
Rb6 -0.00934 -0.02223 0.00176
Au1 -0.00009 -0.00058 -0.00095
Au2 -0.00056 -0.00170 0.00220
Au3 0.00009 -0.00019 -0.00066
Au4 -0.01700 -0.05957 0.07165

F33 moved by 0.00004 0.00004 0.01500; energy -126472.966333
F1 0.00014 -0.00040 0.00215
F2 0.00001 0.00073 0.00229
F3 -0.00017 -0.00012 0.00152
F4 -0.00008 -0.00092 0.00105
F5 0.00034 -0.00129 0.00209
F6 -0.00076 0.00015 0.00189
F7 0.00013 -0.00102 -0.00282
F8 -0.00075 0.00092 0.00248
F9 -0.00029 -0.00009 0.00273
F10 -0.00087 0.00050 0.00216
F11 0.00011 0.00069 0.00105
F12 0.00102 0.00007 0.00285
F13 -0.00033 -0.00037 0.00228
F14 -0.00217 -0.00452 -0.00211
F15 0.00237 0.00061 0.00531
F16 0.00006 0.00050 0.00196
F17 -0.00041 0.00003 0.00154
F18 0.00033 0.00127 0.00199
F19 -0.00085 0.00194 -0.00578
F20 0.00022 -0.00253 -0.00405
F21 0.00025 -0.00167 -0.00218
F22 -0.00013 -0.00037 0.00112
F23 0.00054 0.00073 0.00236
F24 -0.00033 0.00044 -0.00186
F25 0.00025 0.00022 0.00183
F26 -0.00058 -0.00086 0.00332
F27 -0.00008 0.00400 0.00185
F28 0.00453 0.01632 -0.00196
F29 0.00025 -0.00210 0.00049
F30 -0.00037 -0.00066 0.00530
F31 -0.00370 -0.00998 0.00700
F32 0.00012 -0.00004 0.00112
F33 0.03614 0.06537 -0.20176
F34 -0.00004 0.00061 -0.00005
F35 -0.00009 -0.00034 -0.00483
F36 -0.00007 -0.00109 0.00138
K1 -0.00029 0.00479 -0.00041
K2 0.00071 0.00050 -0.00193
Ca1 -0.00125 0.00111 -0.00643
Ca2 0.00004 0.00053 -0.00395
Ca3 0.00044 -0.00065 -0.00330
Ca4 0.00015 -0.00014 -0.00144
Ca5 0.00019 -0.00049 -0.00247
Ca6 0.00031 -0.00071 -0.00282
Ca7 -0.00185 -0.00468 0.00287
Ca8 -0.00005 -0.00297 -0.00104
Ca9 -0.00013 0.00493 -0.00424
Ca10 -0.00023 0.00099 -0.00297
Ca11 0.00076 0.00021 0.00768
Ca12 0.00019 0.00071 0.00326
Rb1 -0.00015 -0.00073 -0.00397
Rb2 -0.00003 0.00057 -0.00286
Rb3 0.00028 0.00136 -0.00260
Rb4 0.00038 -0.00103 -0.00296
Rb5 -0.00006 -0.00075 0.00795
Rb6 0.00242 0.00626 0.01026
Au1 -0.00039 -0.00165 -0.00331
Au2 -0.00045 -0.00092 0.00139
Au3 -0.00011 -0.00105 -0.00322
Au4 -0.03555 -0.07308 0.18280

F33 moved by -0.00004 -0.00004 -0.01500; energy -126472.966275
F1 0.00010 -0.00021 -0.00177
F2 -0.00010 -0.00034 -0.00134
F3 -0.00017 -0.00035 -0.00225
F4 -0.00009 0.00065 -0.00048
F5 0.00036 0.00124 -0.00287
F6 -0.00080 -0.00006 -0.00154
F7 0.00013 -0.00089 0.00088
F8 -0.00040 -0.00067 -0.00229
F9 -0.00026 -0.00014 -0.00186
F10 -0.00078 -0.00013 -0.00226
F11 0.00013 -0.00008 -0.00233
F12 0.00115 0.00021 -0.00277
F13 -0.00032 -0.00060 -0.00181
F14 0.00290 0.00451 -0.00009
F15 0.00171 -0.00041 -0.00006
F16 0.00007 0.00135 -0.00162
F17 -0.00039 0.00002 -0.00315
F18 0.00051 -0.00106 -0.00162
F19 -0.00143 -0.00215 0.00795
F20 0.00017 0.00276 0.00365
F21 -0.00017 0.00222 0.00248
F22 -0.00017 -0.00022 -0.00105
F23 0.00034 -0.00124 -0.00285
F24 -0.00039 -0.00020 0.00271
F25 0.00025 0.00058 -0.00197
F26 -0.00057 0.00050 -0.00303
F27 -0.00035 -0.00538 -0.00267
F28 -0.00401 -0.01717 0.00101
F29 0.00016 0.00287 0.00023
F30 -0.00029 -0.00007 -0.00510
F31 0.00347 0.00995 -0.00971
F32 -0.00030 -0.00123 -0.00384
F33 -0.04203 -0.07287 0.21346
F34 -0.00003 -0.00094 0.00076
F35 -0.00017 0.00070 0.00379
F36 -0.00006 0.00061 -0.00172
K1 -0.00016 -0.00310 -0.00046
K2 0.00070 0.00070 0.00245
Ca1 -0.00114 0.00123 0.00330
Ca2 0.00003 -0.00141 0.00411
Ca3 0.00046 0.00133 0.00470
Ca4 0.00015 0.00028 0.00109
Ca5 0.00017 -0.00031 0.00415
Ca6 0.00025 -0.00055 0.00495
Ca7 0.00150 0.00626 -0.00129
Ca8 -0.00009 0.00448 0.00116
Ca9 0.00010 -0.00694 0.00552
Ca10 -0.00021 -0.00110 0.00141
Ca11 0.00064 -0.00042 -0.00404
Ca12 0.00006 -0.00346 -0.00558
Rb1 -0.00025 0.00089 0.00385
Rb2 0.00002 0.00079 0.00156
Rb3 0.00027 0.00062 0.00221
Rb4 0.00044 0.00085 0.00384
Rb5 0.00012 0.00258 -0.00660
Rb6 -0.00053 -0.00559 -0.00808
Au1 0.00035 0.00091 0.00239
Au2 0.00033 0.00104 -0.00388
Au3 0.00031 0.00055 0.00218
Au4 0.03844 0.07850 -0.19382

F34 moved by 0.01500 -0.00002 0.00001; energy -126472.967125
F1 0.00012 -0.00030 0.00019
F2 -0.00005 0.00020 0.00047
F3 -0.00017 -0.00024 -0.00036
F4 -0.00008 -0.00015 0.00029
F5 0.00035 -0.00003 -0.00037
F6 -0.00078 0.00004 0.00018
F7 0.00013 -0.00097 -0.00096
F8 -0.00057 0.00014 0.00009
F9 -0.00028 -0.00011 0.00045
F10 -0.00082 0.00019 -0.00004
F11 0.00012 0.00030 -0.00063
F12 0.00108 0.00015 0.00005
F13 -0.00032 -0.00048 0.00024
F14 0.00026 -0.00020 -0.00094
F15 0.00204 0.00010 0.00263
F16 0.00007 0.00092 0.00018
F17 -0.00040 0.00003 -0.00079
F18 0.00042 0.00009 0.00018
F19 -0.00114 -0.00013 0.00107
F20 0.00020 0.00011 -0.00021
F21 -0.00037 0.00015 0.00018
F22 0.02118 -0.00030 -0.00157
F23 0.00038 -0.00028 -0.00017
F24 0.01695 -0.00010 -0.00103
F25 0.00042 0.00038 -0.00002
F26 -0.00058 -0.00019 0.00012
F27 0.00422 -0.00073 -0.00053
F28 0.00028 -0.00052 -0.00045
F29 -0.00373 0.00062 0.00024
F30 -0.00031 -0.00038 0.00006
F31 -0.00006 0.00007 -0.00146
F32 -0.00009 -0.00063 -0.00135
F33 -0.00123 0.00009 -0.00003
F34 -0.09768 0.00295 0.00235
F35 0.00007 0.00021 -0.00045
F36 -0.00022 -0.00020 -0.00020
K1 -0.00022 0.00087 -0.00044
K2 0.00071 0.00060 0.00025
Ca1 -0.00120 0.00117 -0.00158
Ca2 0.00004 -0.00043 0.00006
Ca3 0.00045 0.00034 0.00069
Ca4 0.00015 0.00009 -0.00019
Ca5 0.00019 -0.00040 0.00083
Ca6 0.00028 -0.00062 0.00105
Ca7 0.00005 0.00063 0.00022
Ca8 0.05143 -0.00222 0.00069
Ca9 0.00001 -0.00096 0.00072
Ca10 0.00362 -0.00003 -0.00056
Ca11 0.00071 -0.00008 0.00178
Ca12 0.00331 -0.00146 -0.00082
Rb1 -0.00020 0.00006 -0.00008
Rb2 0.00000 0.00068 -0.00066
Rb3 0.00028 0.00098 -0.00020
Rb4 0.00041 -0.00006 0.00045
Rb5 0.00013 0.00086 0.00066
Rb6 0.00091 0.00033 0.00101
Au1 -0.00002 -0.00037 -0.00047
Au2 -0.00006 0.00006 -0.00124
Au3 0.00009 -0.00028 -0.00055
Au4 -0.00034 -0.00065 0.00097

F34 moved by -0.01500 0.00002 -0.00001; energy -126472.967127
F1 0.00012 -0.00031 0.00017
F2 -0.00004 0.00021 0.00048
F3 -0.00017 -0.00024 -0.00038
F4 -0.00008 -0.00015 0.00028
F5 0.00035 -0.00003 -0.00039
F6 -0.00078 0.00004 0.00017
F7 0.00013 -0.00097 -0.00099
F8 -0.00057 0.00014 0.00006
F9 -0.00028 -0.00012 0.00043
F10 -0.00082 0.00018 -0.00006
F11 0.00012 0.00030 -0.00065
F12 0.00108 0.00014 0.00003
F13 -0.00032 -0.00048 0.00023
F14 0.00026 -0.00021 -0.00095
F15 0.00204 0.00010 0.00262
F16 0.00007 0.00092 0.00016
F17 -0.00040 0.00003 -0.00083
F18 0.00042 0.00009 0.00016
F19 -0.00114 -0.00011 0.00104
F20 0.00020 0.00008 -0.00022
F21 0.00043 0.00033 0.00021
F22 -0.02148 -0.00022 0.00243
F23 0.00050 -0.00026 -0.00023
F24 -0.01767 0.00026 0.00127
F25 0.00008 0.00045 -0.00017
F26 -0.00057 -0.00020 0.00015
F27 -0.00464 -0.00069 -0.00036
F28 0.00018 -0.00053 -0.00041
F29 0.00414 -0.00003 0.00051
F30 -0.00034 -0.00036 0.00009
F31 -0.00006 0.00010 -0.00140
F32 -0.00009 -0.00065 -0.00137
F33 -0.00123 0.00011 -0.00002
F34 0.09758 0.00085 -0.00230
F35 -0.00032 0.00014 -0.00054
F36 0.00009 -0.00029 -0.00015
K1 -0.00022 0.00087 -0.00042
K2 0.00071 0.00060 0.00027
Ca1 -0.00120 0.00117 -0.00155
Ca2 0.00004 -0.00043 0.00009
Ca3 0.00045 0.00034 0.00073
Ca4 0.00015 0.00009 -0.00015
Ca5 0.00017 -0.00042 0.00087
Ca6 0.00028 -0.00063 0.00109
Ca7 -0.00003 0.00059 0.00013
Ca8 -0.05153 0.00000 -0.00021
Ca9 -0.00004 -0.00103 0.00055
Ca10 -0.00406 -0.00015 -0.00096
Ca11 0.00069 -0.00006 0.00186
Ca12 -0.00306 -0.00138 -0.00148
Rb1 -0.00020 0.00005 -0.00006
Rb2 0.00000 0.00069 -0.00063
Rb3 0.00028 0.00102 -0.00017
Rb4 0.00041 -0.00008 0.00045
Rb5 -0.00006 0.00093 0.00070
Rb6 0.00090 0.00027 0.00102
Au1 -0.00001 -0.00036 -0.00045
Au2 -0.00007 0.00004 -0.00120
Au3 0.00010 -0.00023 -0.00053
Au4 -0.00034 -0.00065 0.00097

F34 moved by 0.00039 0.01499 -0.00001; energy -126472.967012
F1 0.00012 -0.00010 0.00099
F2 -0.00010 -0.00107 -0.00057
F3 -0.00017 -0.00026 -0.00031
F4 -0.00008 -0.00033 0.00020
F5 0.00036 -0.00006 -0.00043
F6 -0.00079 -0.00022 0.00006
F7 0.00013 -0.00122 -0.00163
F8 -0.00056 0.00029 -0.00014
F9 -0.00028 -0.00017 0.00021
F10 -0.00081 0.00046 -0.00022
F11 0.00012 0.00030 -0.00072
F12 0.00109 0.00018 -0.00009
F13 -0.00032 -0.00033 0.00013
F14 0.00024 -0.00025 -0.00075
F15 0.00199 0.00004 0.00214
F16 0.00007 0.00079 0.00007
F17 -0.00041 -0.00033 -0.00025
F18 0.00042 0.00008 0.00003
F19 -0.00107 0.00032 -0.00001
F20 0.00017 -0.00110 0.00047
F21 0.00015 0.00241 -0.00308
F22 0.00040 -0.01566 -0.00001
F23 0.00020 0.00061 -0.00830
F24 -0.00013 -0.01361 0.00640
F25 0.00028 -0.00103 0.00384
F26 -0.00057 0.00427 0.00185
F27 -0.00015 0.02414 0.00446
F28 0.00019 0.00143 0.00280
F29 0.00023 0.02659 -0.00022
F30 -0.00031 0.00472 -0.00013
F31 -0.00004 0.00534 -0.00264
F32 -0.00010 0.00055 -0.00166
F33 -0.00124 0.00145 0.00074
F34 -0.00157 -0.11266 0.00829
F35 -0.00029 -0.00204 -0.00448
F36 -0.00012 0.00180 0.00280
K1 -0.00022 0.00109 -0.00059
K2 0.00071 0.00084 0.00072
Ca1 -0.00118 0.00091 -0.00115
Ca2 0.00003 -0.00025 0.00030
Ca3 0.00045 0.00020 0.00091
Ca4 0.00015 0.00029 0.00022
Ca5 0.00016 0.00142 -0.00088
Ca6 0.00028 -0.00033 0.00100
Ca7 0.00010 -0.00990 -0.00358
Ca8 0.00010 0.05082 -0.00207
Ca9 0.00024 -0.01229 0.00039
Ca10 0.00009 0.01982 0.00089
Ca11 0.00068 0.00145 0.00354
Ca12 0.00019 0.02426 -0.01222
Rb1 -0.00020 -0.00011 -0.00007
Rb2 0.00000 0.00029 -0.00090
Rb3 0.00030 -0.00092 -0.00173
Rb4 0.00038 -0.00436 0.00238
Rb5 0.00010 0.00236 -0.00281
Rb6 0.00077 -0.00177 0.00247
Au1 -0.00002 -0.00027 -0.00027
Au2 -0.00016 -0.00030 -0.00056
Au3 0.00044 0.00188 0.00356
Au4 -0.00034 -0.00055 0.00064

F34 moved by -0.00039 -0.01499 0.00001; energy -126472.967015
F1 0.00011 -0.00052 -0.00062
F2 0.00001 0.00146 0.00151
F3 -0.00017 -0.00022 -0.00042
F4 -0.00008 0.00003 0.00037
F5 0.00035 0.00001 -0.00033
F6 -0.00077 0.00031 0.00029
F7 0.00013 -0.00072 -0.00033
F8 -0.00058 -0.00001 0.00028
F9 -0.00028 -0.00006 0.00067
F10 -0.00083 -0.00008 0.00012
F11 0.00012 0.00030 -0.00057
F12 0.00108 0.00011 0.00016
F13 -0.00033 -0.00063 0.00034
F14 0.00028 -0.00016 -0.00115
F15 0.00210 0.00016 0.00311
F16 0.00007 0.00105 0.00027
F17 -0.00039 0.00038 -0.00137
F18 0.00042 0.00010 0.00031
F19 -0.00121 -0.00055 0.00211
F20 0.00022 0.00129 -0.00088
F21 -0.00009 -0.00195 0.00344
F22 -0.00069 0.01503 -0.00028
F23 0.00068 -0.00110 0.00785
F24 -0.00061 0.01390 -0.00523
F25 0.00022 0.00181 -0.00397
F26 -0.00059 -0.00461 -0.00155
F27 -0.00028 -0.02618 -0.00539
F28 0.00027 -0.00243 -0.00367
F29 0.00020 -0.02491 0.00094
F30 -0.00034 -0.00543 0.00029
F31 -0.00008 -0.00512 -0.00024
F32 -0.00008 -0.00181 -0.00104
F33 -0.00120 -0.00123 -0.00080
F34 0.00162 0.11258 -0.00745
F35 0.00003 0.00234 0.00343
F36 -0.00001 -0.00231 -0.00312
K1 -0.00022 0.00065 -0.00027
K2 0.00070 0.00036 -0.00019
Ca1 -0.00121 0.00142 -0.00198
Ca2 0.00004 -0.00062 -0.00015
Ca3 0.00045 0.00047 0.00053
Ca4 0.00015 -0.00011 -0.00055
Ca5 0.00020 -0.00221 0.00258
Ca6 0.00028 -0.00092 0.00115
Ca7 -0.00009 0.01107 0.00396
Ca8 -0.00037 -0.05119 0.00242
Ca9 -0.00026 0.01019 0.00087
Ca10 -0.00051 -0.01915 -0.00151
Ca11 0.00071 -0.00155 0.00010
Ca12 0.00004 -0.02626 0.00868
Rb1 -0.00020 0.00022 -0.00007
Rb2 0.00000 0.00107 -0.00039
Rb3 0.00026 0.00291 0.00132
Rb4 0.00045 0.00419 -0.00151
Rb5 -0.00004 -0.00059 0.00415
Rb6 0.00104 0.00235 -0.00041
Au1 -0.00001 -0.00046 -0.00066
Au2 0.00003 0.00040 -0.00187
Au3 -0.00025 -0.00241 -0.00460
Au4 -0.00034 -0.00075 0.00132

F34 moved by 0.00004 0.00004 0.01500; energy -126472.967036
F1 0.00012 0.00069 0.00146
F2 0.00000 0.00024 0.00222
F3 -0.00017 -0.00009 0.00132
F4 -0.00008 -0.00004 0.00195
F5 0.00035 -0.00013 0.00141
F6 -0.00076 0.00015 0.00179
F7 0.00011 -0.00105 0.00178
F8 -0.00069 -0.00014 0.00214
F9 -0.00030 0.00001 0.00221
F10 -0.00085 0.00039 0.00153
F11 0.00011 0.00038 0.00114
F12 0.00104 0.00020 0.00175
F13 -0.00033 -0.00075 0.00174
F14 0.00015 -0.00018 0.00017
F15 0.00226 0.00023 0.00445
F16 0.00006 0.00091 0.00215
F17 -0.00042 0.00013 0.00180
F18 0.00038 0.00005 0.00185
F19 -0.00125 -0.00154 0.00272
F20 0.00018 0.00081 0.00195
F21 -0.00019 -0.00655 -0.00096
F22 -0.00219 0.00062 0.02310
F23 0.00046 -0.00264 -0.00255
F24 -0.00150 0.00554 0.01866
F25 0.00025 0.00114 0.00473
F26 -0.00059 0.00005 -0.00313
F27 -0.00012 0.00013 -0.00725
F28 0.00021 0.00193 -0.00270
F29 0.00007 -0.00103 -0.01192
F30 -0.00039 -0.00024 -0.00293
F31 -0.00012 -0.00061 -0.00414
F32 -0.00014 -0.00068 -0.00185
F33 -0.00119 -0.00019 -0.00041
F34 0.00216 0.00555 -0.10985
F35 0.00001 -0.00012 0.00528
F36 -0.00009 0.00570 -0.00235
K1 -0.00021 0.00042 -0.00240
K2 0.00072 0.00078 -0.00170
Ca1 -0.00124 0.00120 -0.00487
Ca2 0.00004 -0.00059 -0.00324
Ca3 0.00045 0.00025 -0.00280
Ca4 0.00016 0.00007 -0.00389
Ca5 0.00019 -0.00129 -0.00384
Ca6 0.00031 -0.00075 -0.00274
Ca7 0.00004 -0.00048 0.00503
Ca8 -0.00005 -0.00079 0.02707
Ca9 0.00002 -0.00075 0.00925
Ca10 0.00036 0.00029 0.02269
Ca11 0.00067 0.00093 -0.00357
Ca12 0.00055 -0.01045 0.03484
Rb1 -0.00019 0.00023 -0.00167
Rb2 -0.00002 0.00044 -0.00230
Rb3 0.00029 -0.00066 -0.00019
Rb4 0.00044 0.00119 0.00276
Rb5 0.00003 -0.00292 -0.00148
Rb6 0.00106 0.00240 0.00079
Au1 -0.00010 -0.00048 -0.00144
Au2 0.00024 0.00082 -0.00350
Au3 0.00005 0.00153 -0.00251
Au4 -0.00026 -0.00038 0.00044

F34 moved by -0.00004 -0.00004 -0.01500; energy -126472.967021
F1 0.00011 -0.00129 -0.00109
F2 -0.00009 0.00014 -0.00129
F3 -0.00017 -0.00038 -0.00205
F4 -0.00009 -0.00026 -0.00139
F5 0.00035 0.00007 -0.00218
F6 -0.00080 -0.00007 -0.00144
F7 0.00015 -0.00089 -0.00375
F8 -0.00045 0.00042 -0.00200
F9 -0.00025 -0.00025 -0.00134
F10 -0.00079 -0.00001 -0.00164
F11 0.00013 0.00022 -0.00243
F12 0.00112 0.00009 -0.00168
F13 -0.00032 -0.00021 -0.00128
F14 0.00036 -0.00023 -0.00206
F15 0.00182 -0.00004 0.00079
F16 0.00008 0.00093 -0.00182
F17 -0.00039 -0.00008 -0.00341
F18 0.00045 0.00013 -0.00152
F19 -0.00103 0.00132 -0.00063
F20 0.00021 -0.00064 -0.00238
F21 0.00026 0.00712 0.00136
F22 0.00181 -0.00119 -0.02255
F23 0.00042 0.00212 0.00195
F24 0.00082 -0.00547 -0.01816
F25 0.00025 -0.00035 -0.00484
F26 -0.00056 -0.00039 0.00339
F27 -0.00031 -0.00134 0.00650
F28 0.00025 -0.00295 0.00192
F29 0.00035 0.00162 0.01271
F30 -0.00026 -0.00043 0.00309
F31 0.00000 0.00085 0.00130
F32 -0.00005 -0.00058 -0.00088
F33 -0.00126 0.00041 0.00039
F34 -0.00219 -0.00933 0.11145
F35 -0.00027 0.00043 -0.00638
F36 -0.00004 -0.00613 0.00199
K1 -0.00023 0.00133 0.00155
K2 0.00069 0.00043 0.00223
Ca1 -0.00115 0.00112 0.00175
Ca2 0.00003 -0.00026 0.00340
Ca3 0.00046 0.00042 0.00424
Ca4 0.00014 0.00011 0.00357
Ca5 0.00017 0.00050 0.00551
Ca6 0.00025 -0.00049 0.00489
Ca7 -0.00002 0.00155 -0.00477
Ca8 -0.00009 0.00262 -0.02706
Ca9 -0.00004 -0.00134 -0.00800
Ca10 -0.00075 0.00089 -0.02279
Ca11 0.00073 -0.00104 0.00726
Ca12 -0.00033 0.00963 -0.03962
Rb1 -0.00021 -0.00012 0.00153
Rb2 0.00002 0.00092 0.00101
Rb3 0.00026 0.00261 -0.00021
Rb4 0.00039 -0.00140 -0.00182
Rb5 0.00003 0.00477 0.00280
Rb6 0.00074 -0.00185 0.00125
Au1 0.00007 -0.00025 0.00053
Au2 -0.00038 -0.00072 0.00108
Au3 0.00015 -0.00199 0.00151
Au4 -0.00042 -0.00091 0.00149

F35 moved by 0.01500 -0.00002 0.00001; energy -126472.967342
F1 0.00012 -0.00030 0.00019
F2 -0.00005 0.00020 0.00047
F3 -0.00017 -0.00024 -0.00037
F4 -0.00006 -0.00014 0.00032
F5 0.00035 -0.00001 -0.00037
F6 -0.00078 0.00004 0.00018
F7 0.00566 -0.00096 -0.00072
F8 -0.00061 0.00015 -0.00001
F9 -0.00028 -0.00011 0.00044
F10 -0.00082 0.00019 -0.00005
F11 0.00012 0.00028 -0.00064
F12 0.00108 0.00016 0.00004
F13 -0.00032 -0.00048 0.00023
F14 0.00026 -0.00018 -0.00094
F15 0.00204 0.00010 0.00263
F16 0.00007 0.00092 0.00019
F17 -0.00040 0.00002 -0.00080
F18 0.00043 0.00003 0.00016
F19 0.00040 0.00137 -0.00050
F20 0.00298 0.00024 -0.00019
F21 0.00473 -0.00030 -0.00088
F22 -0.00015 -0.00030 0.00006
F23 0.00044 -0.00027 -0.00025
F24 0.00337 0.00052 -0.00038
F25 0.00025 0.00040 -0.00006
F26 -0.00058 -0.00016 0.00012
F27 -0.00021 -0.00075 -0.00042
F28 0.00013 -0.00058 -0.00038
F29 0.00048 0.00060 0.00048
F30 -0.00033 -0.00037 0.00006
F31 -0.00006 0.00007 -0.00153
F32 -0.00009 -0.00063 -0.00136
F33 -0.00127 -0.00001 0.00004
F34 0.00016 -0.00033 0.00048
F35 -0.06866 -0.00185 0.00319
F36 -0.00006 -0.00022 -0.00016
K1 -0.00017 0.00082 -0.00046
K2 0.00071 0.00060 0.00026
Ca1 -0.00120 0.00115 -0.00156
Ca2 0.00004 -0.00045 0.00005
Ca3 0.00045 0.00037 0.00074
Ca4 0.00019 0.00014 -0.00026
Ca5 0.00018 -0.00040 0.00083
Ca6 0.00028 -0.00061 0.00106
Ca7 0.00001 0.00068 0.00019
Ca8 -0.00002 0.00083 0.00009
Ca9 0.00002 -0.00109 0.00076
Ca10 -0.00022 -0.00007 -0.00084
Ca11 0.04556 0.00020 -0.00058
Ca12 0.00309 -0.00146 0.00011
Rb1 -0.00020 0.00002 -0.00007
Rb2 0.00000 0.00068 -0.00065
Rb3 0.00028 0.00098 -0.00020
Rb4 0.00041 -0.00008 0.00046
Rb5 0.00120 0.00084 0.00069
Rb6 0.00150 0.00084 0.00112
Au1 -0.00002 -0.00036 -0.00046
Au2 0.00008 0.00005 -0.00092
Au3 0.00010 -0.00025 -0.00052
Au4 -0.00033 -0.00062 0.00091

F35 moved by -0.01500 0.00002 -0.00001; energy -126472.967346
F1 0.00012 -0.00031 0.00017
F2 -0.00005 0.00019 0.00045
F3 -0.00017 -0.00023 -0.00038
F4 -0.00011 -0.00017 0.00022
F5 0.00035 -0.00006 -0.00041
F6 -0.00078 0.00004 0.00015
F7 -0.00540 -0.00098 -0.00126
F8 -0.00053 0.00014 0.00015
F9 -0.00028 -0.00013 0.00041
F10 -0.00082 0.00018 -0.00006
F11 0.00012 0.00032 -0.00067
F12 0.00108 0.00013 0.00003
F13 -0.00032 -0.00047 0.00023
F14 0.00026 -0.00024 -0.00094
F15 0.00204 0.00009 0.00260
F16 0.00007 0.00092 0.00012
F17 -0.00040 0.00003 -0.00084
F18 0.00041 0.00017 0.00016
F19 -0.00271 -0.00149 0.00260
F20 -0.00258 -0.00025 -0.00021
F21 -0.00465 0.00087 0.00140
F22 -0.00016 -0.00028 0.00000
F23 0.00044 -0.00025 -0.00026
F24 -0.00408 -0.00034 0.00137
F25 0.00025 0.00040 -0.00010
F26 -0.00058 -0.00020 0.00015
F27 -0.00022 -0.00068 -0.00041
F28 0.00033 -0.00044 -0.00044
F29 -0.00006 0.00015 0.00022
F30 -0.00033 -0.00033 0.00010
F31 -0.00006 0.00013 -0.00132
F32 -0.00009 -0.00064 -0.00137
F33 -0.00118 0.00022 -0.00004
F34 -0.00023 0.00001 0.00020
F35 0.06838 0.00227 -0.00069
F36 -0.00007 -0.00026 -0.00019
K1 -0.00028 0.00095 -0.00039
K2 0.00071 0.00060 0.00028
Ca1 -0.00119 0.00118 -0.00154
Ca2 0.00004 -0.00040 0.00013
Ca3 0.00045 0.00029 0.00072
Ca4 0.00011 0.00004 0.00001
Ca5 0.00018 -0.00040 0.00088
Ca6 0.00028 -0.00063 0.00112
Ca7 0.00001 0.00047 0.00012
Ca8 -0.00012 0.00070 0.00003
Ca9 -0.00005 -0.00096 0.00051
Ca10 -0.00022 -0.00004 -0.00069
Ca11 -0.04411 -0.00038 0.00063
Ca12 -0.00285 -0.00123 -0.00258
Rb1 -0.00020 0.00009 -0.00007
Rb2 0.00000 0.00068 -0.00063
Rb3 0.00028 0.00100 -0.00018
Rb4 0.00041 -0.00010 0.00045
Rb5 -0.00113 0.00095 0.00061
Rb6 0.00030 -0.00022 0.00088
Au1 -0.00001 -0.00036 -0.00044
Au2 -0.00022 0.00004 -0.00151
Au3 0.00010 -0.00025 -0.00049
Au4 -0.00034 -0.00066 0.00099

F35 moved by 0.00039 0.01499 -0.00001; energy -126472.967627
F1 0.00012 -0.00036 0.00025
F2 -0.00005 0.00010 0.00039
F3 -0.00017 -0.00038 -0.00049
F4 -0.00008 -0.00091 0.00122
F5 0.00037 0.00038 0.00037
F6 -0.00078 -0.00006 0.00024
F7 0.00025 -0.00507 0.00015
F8 -0.00054 0.00072 -0.00137
F9 -0.00028 0.00003 0.00060
F10 -0.00082 0.00029 -0.00012
F11 0.00012 -0.00003 -0.00077
F12 0.00108 0.00045 0.00004
F13 -0.00032 -0.00033 -0.00006
F14 0.00038 0.00110 -0.00122
F15 0.00204 0.00014 0.00261
F16 0.00007 0.00070 0.00043
F17 -0.00040 -0.00004 -0.00079
F18 0.00046 -0.00104 -0.00032
F19 0.00142 0.00495 -0.00728
F20 0.00043 0.00278 0.00670
F21 -0.00032 0.00015 0.00917
F22 -0.00015 -0.00092 -0.00038
F23 0.00043 -0.00013 -0.00093
F24 0.00014 -0.00247 -0.00719
F25 0.00025 0.00026 0.00003
F26 -0.00058 0.00037 0.00086
F27 -0.00021 -0.00011 -0.00155
F28 0.00038 0.00313 -0.00227
F29 0.00017 -0.00045 0.00181
F30 -0.00034 0.00105 -0.00023
F31 0.00018 0.00232 0.00011
F32 -0.00008 -0.00049 -0.00132
F33 -0.00095 0.00281 -0.00054
F34 0.00000 -0.00236 0.00009
F35 -0.00400 -0.03087 -0.00701
F36 -0.00007 -0.00053 0.00033
K1 -0.00019 -0.00033 -0.00333
K2 0.00071 0.00061 0.00025
Ca1 -0.00119 0.00078 -0.00149
Ca2 0.00003 -0.00058 -0.00062
Ca3 0.00046 0.00075 0.00158
Ca4 0.00015 0.00191 -0.00077
Ca5 0.00018 -0.00017 0.00078
Ca6 0.00028 -0.00027 0.00103
Ca7 0.00003 -0.00445 0.00116
Ca8 -0.00007 0.00103 0.00344
Ca9 -0.00005 -0.00268 -0.00214
Ca10 -0.00022 0.00134 -0.00128
Ca11 0.00158 0.02165 0.00226
Ca12 0.00035 0.01516 0.00038
Rb1 -0.00021 -0.00109 -0.00009
Rb2 0.00000 0.00067 -0.00061
Rb3 0.00028 0.00091 -0.00044
Rb4 0.00041 -0.00064 0.00061
Rb5 -0.00014 -0.00013 0.00273
Rb6 0.00066 -0.00629 -0.00003
Au1 -0.00003 -0.00039 -0.00049
Au2 -0.00038 -0.00166 0.00332
Au3 0.00012 -0.00012 -0.00020
Au4 -0.00078 -0.00129 0.00238

F35 moved by -0.00039 -0.01499 0.00001; energy -126472.967620
F1 0.00012 -0.00025 0.00012
F2 -0.00004 0.00029 0.00055
F3 -0.00017 -0.00010 -0.00025
F4 -0.00009 0.00062 -0.00064
F5 0.00034 -0.00043 -0.00113
F6 -0.00078 0.00015 0.00011
F7 0.00001 0.00314 -0.00194
F8 -0.00061 -0.00044 0.00150
F9 -0.00028 -0.00026 0.00027
F10 -0.00082 0.00009 0.00001
F11 0.00012 0.00063 -0.00052
F12 0.00108 -0.00015 0.00003
F13 -0.00033 -0.00063 0.00052
F14 0.00013 -0.00150 -0.00070
F15 0.00204 0.00006 0.00263
F16 0.00007 0.00115 -0.00009
F17 -0.00040 0.00009 -0.00083
F18 0.00038 0.00120 0.00066
F19 -0.00364 -0.00513 0.00926
F20 -0.00004 -0.00259 -0.00725
F21 0.00037 0.00029 -0.00872
F22 -0.00015 0.00034 0.00045
F23 0.00045 -0.00038 0.00044
F24 -0.00087 0.00275 0.00808
F25 0.00025 0.00054 -0.00018
F26 -0.00057 -0.00072 -0.00057
F27 -0.00022 -0.00132 0.00074
F28 0.00007 -0.00417 0.00146
F29 0.00024 0.00121 -0.00108
F30 -0.00031 -0.00175 0.00040
F31 -0.00030 -0.00212 -0.00295
F32 -0.00010 -0.00078 -0.00140
F33 -0.00150 -0.00259 0.00050
F34 -0.00007 0.00203 0.00062
F35 0.00372 0.03158 0.00565
F36 -0.00006 0.00005 -0.00067
K1 -0.00025 0.00205 0.00249
K2 0.00071 0.00059 0.00027
Ca1 -0.00120 0.00155 -0.00163
Ca2 0.00004 -0.00029 0.00077
Ca3 0.00045 -0.00007 -0.00014
Ca4 0.00015 -0.00173 0.00038
Ca5 0.00018 -0.00063 0.00091
Ca6 0.00028 -0.00097 0.00111
Ca7 -0.00002 0.00562 -0.00088
Ca8 -0.00007 0.00049 -0.00334
Ca9 0.00003 0.00064 0.00339
Ca10 -0.00021 -0.00145 -0.00029
Ca11 -0.00018 -0.02178 0.00177
Ca12 -0.00011 -0.01789 -0.00291
Rb1 -0.00020 0.00120 -0.00004
Rb2 0.00000 0.00070 -0.00068
Rb3 0.00028 0.00107 0.00005
Rb4 0.00042 0.00047 0.00029
Rb5 0.00022 0.00148 -0.00132
Rb6 0.00114 0.00692 0.00207
Au1 -0.00001 -0.00034 -0.00042
Au2 0.00025 0.00176 -0.00572
Au3 0.00007 -0.00038 -0.00083
Au4 0.00009 -0.00002 -0.00042

F35 moved by 0.00004 0.00004 0.01500; energy -126472.966907
F1 0.00013 -0.00019 0.00211
F2 0.00001 0.00062 0.00229
F3 -0.00016 -0.00037 0.00168
F4 -0.00008 0.00156 0.00344
F5 0.00035 0.00084 0.00128
F6 -0.00076 0.00030 0.00213
F7 -0.00001 -0.00021 0.02097
F8 -0.00061 -0.00061 0.00141
F9 -0.00030 0.00043 0.00251
F10 -0.00086 0.00031 0.00177
F11 0.00011 -0.00026 0.00192
F12 0.00105 0.00049 0.00160
F13 -0.00033 -0.00122 0.00176
F14 0.00054 0.00132 -0.00266
F15 0.00233 0.00056 0.00496
F16 0.00004 0.00145 0.00323
F17 -0.00042 0.00001 0.00184
F18 0.00047 -0.00214 0.00239
F19 -0.00228 -0.00910 0.00047
F20 0.00030 0.01148 -0.00474
F21 -0.00017 0.01127 0.00153
F22 -0.00014 -0.00099 0.00283
F23 0.00050 -0.00067 0.00214
F24 -0.00100 -0.00980 0.00460
F25 0.00025 0.00032 0.00267
F26 -0.00058 0.00126 0.00158
F27 -0.00022 -0.00335 -0.00086
F28 0.00022 -0.00128 -0.00292
F29 0.00025 0.00550 0.00679
F30 -0.00034 0.00036 -0.00050
F31 -0.00032 0.00273 -0.00367
F32 0.00004 -0.00009 0.00019
F33 -0.00050 0.00118 -0.00435
F34 0.00000 -0.00418 0.00624
F35 0.00163 -0.00660 -0.12668
F36 -0.00009 0.00054 0.00212
K1 -0.00017 -0.00325 -0.00156
K2 0.00071 0.00043 -0.00191
Ca1 -0.00126 0.00109 -0.00516
Ca2 0.00005 -0.00201 -0.00398
Ca3 0.00045 0.00173 -0.00317
Ca4 0.00019 0.00054 -0.00953
Ca5 0.00019 -0.00050 -0.00306
Ca6 0.00031 -0.00058 -0.00364
Ca7 -0.00016 0.00074 0.00421
Ca8 -0.00007 0.00698 -0.00406
Ca9 0.00007 -0.00672 -0.00116
Ca10 -0.00024 -0.00021 -0.00714
Ca11 -0.00030 0.00024 0.05380
Ca12 0.00158 0.00061 0.03564
Rb1 -0.00020 0.00027 -0.00064
Rb2 -0.00003 0.00069 -0.00274
Rb3 0.00029 0.00061 -0.00226
Rb4 0.00041 -0.00012 -0.00056
Rb5 -0.00012 0.00176 0.00985
Rb6 0.00076 -0.00152 0.00926
Au1 -0.00030 -0.00130 -0.00272
Au2 0.00010 0.00192 -0.00331
Au3 -0.00009 -0.00058 -0.00311
Au4 -0.00112 -0.00236 0.00489

F35 moved by -0.00004 -0.00004 -0.01500; energy -126472.966931
F1 0.00010 -0.00041 -0.00172
F2 -0.00010 -0.00023 -0.00134
F3 -0.00017 -0.00011 -0.00240
F4 -0.00009 -0.00187 -0.00286
F5 0.00035 -0.00090 -0.00202
F6 -0.00081 -0.00021 -0.00178
F7 0.00027 -0.00176 -0.02336
F8 -0.00053 0.00088 -0.00125
F9 -0.00026 -0.00066 -0.00163
F10 -0.00079 0.00006 -0.00186
F11 0.00013 0.00087 -0.00321
F12 0.00112 -0.00020 -0.00151
F13 -0.00032 0.00026 -0.00128
F14 -0.00003 -0.00173 0.00077
F15 0.00176 -0.00036 0.00029
F16 0.00010 0.00039 -0.00289
F17 -0.00039 0.00004 -0.00344
F18 0.00036 0.00234 -0.00205
F19 0.00001 0.00883 0.00170
F20 0.00009 -0.01126 0.00440
F21 0.00022 -0.01062 -0.00126
F22 -0.00017 0.00039 -0.00274
F23 0.00038 0.00015 -0.00263
F24 0.00026 0.00986 -0.00376
F25 0.00025 0.00048 -0.00279
F26 -0.00057 -0.00159 -0.00130
F27 -0.00021 0.00188 0.00001
F28 0.00024 0.00027 0.00204
F29 0.00017 -0.00459 -0.00594
F30 -0.00032 -0.00105 0.00063
F31 0.00020 -0.00249 0.00077
F32 -0.00022 -0.00117 -0.00290
F33 -0.00195 -0.00097 0.00429
F34 -0.00007 0.00374 -0.00544
F35 -0.00206 0.00653 0.12385
F36 -0.00004 -0.00100 -0.00243
K1 -0.00027 0.00500 0.00068
K2 0.00071 0.00077 0.00242
Ca1 -0.00113 0.00124 0.00201
Ca2 0.00002 0.00116 0.00411
Ca3 0.00045 -0.00106 0.00458
Ca4 0.00011 -0.00036 0.00921
Ca5 0.00017 -0.00030 0.00473
Ca6 0.00024 -0.00067 0.00577
Ca7 0.00017 0.00040 -0.00382
Ca8 -0.00006 -0.00535 0.00417
Ca9 -0.00009 0.00458 0.00245
Ca10 -0.00020 0.00010 0.00550
Ca11 0.00172 -0.00040 -0.05206
Ca12 -0.00115 -0.00290 -0.03413
Rb1 -0.00020 -0.00016 0.00049
Rb2 0.00002 0.00068 0.00144
Rb3 0.00027 0.00137 0.00185
Rb4 0.00042 -0.00006 0.00147
Rb5 0.00018 0.00000 -0.00843
Rb6 0.00105 0.00215 -0.00715
Au1 0.00027 0.00057 0.00180
Au2 -0.00023 -0.00180 0.00083
Au3 0.00028 0.00009 0.00206
Au4 0.00044 0.00107 -0.00295

F36 moved by 0.01500 -0.00002 0.00001; energy -126472.967256
F1 0.00023 -0.00030 0.00017
F2 -0.00004 0.00021 0.00048
F3 -0.00017 -0.00024 -0.00038
F4 -0.00008 -0.00015 0.00028
F5 0.00035 -0.00003 -0.00039
F6 -0.00078 0.00004 0.00017
F7 0.00013 -0.00097 -0.00099
F8 -0.00057 0.00014 0.00006
F9 -0.00028 -0.00012 0.00043
F10 -0.00082 0.00018 -0.00006
F11 0.00012 0.00030 -0.00065
F12 0.00108 0.00014 0.00003
F13 -0.00032 -0.00048 0.00022
F14 0.00026 -0.00020 -0.00096
F15 0.00204 0.00009 0.00261
F16 0.00007 0.00092 0.00016
F17 -0.00038 0.00003 -0.00082
F18 0.00042 0.00009 0.00016
F19 -0.00114 -0.00011 0.00104
F20 0.00020 0.00009 -0.00022
F21 0.00017 0.00026 0.00014
F22 0.00492 -0.00029 0.00017
F23 0.00042 -0.00028 -0.00022
F24 -0.00037 0.00009 0.00042
F25 0.00469 0.00043 0.00001
F26 0.00736 -0.00129 0.00059
F27 -0.00021 -0.00076 -0.00041
F28 0.00023 -0.00053 -0.00041
F29 0.00993 0.00024 -0.00047
F30 -0.00022 -0.00039 0.00014
F31 -0.00024 0.00015 -0.00142
F32 0.00018 -0.00072 -0.00137
F33 -0.00122 0.00011 -0.00002
F34 -0.00019 -0.00024 0.00028
F35 -0.00012 0.00016 -0.00055
F36 -0.08031 0.00635 0.00168
K1 -0.00022 0.00087 -0.00042
K2 0.00071 0.00060 0.00026
Ca1 -0.00119 0.00117 -0.00154
Ca2 0.00004 -0.00043 0.00009
Ca3 0.00045 0.00034 0.00074
Ca4 0.00015 0.00009 -0.00014
Ca5 0.00046 -0.00045 0.00087
Ca6 0.00028 -0.00063 0.00109
Ca7 0.00001 0.00059 0.00012
Ca8 -0.00006 0.00088 0.00005
Ca9 0.00419 -0.00125 0.00069
Ca10 0.04322 -0.00483 -0.00205
Ca11 0.00070 -0.00006 0.00185
Ca12 0.00018 -0.00133 -0.00112
Rb1 -0.00020 0.00005 -0.00006
Rb2 0.00000 0.00068 -0.00062
Rb3 0.00505 0.00066 -0.00066
Rb4 0.00041 -0.00003 0.00044
Rb5 0.00003 0.00092 0.00068
Rb6 0.00090 0.00028 0.00103
Au1 -0.00001 -0.00034 -0.00043
Au2 -0.00007 0.00004 -0.00120
Au3 0.00010 -0.00024 -0.00055
Au4 -0.00034 -0.00065 0.00098

F36 moved by -0.01500 0.00002 -0.00001; energy -126472.967258
F1 0.00001 -0.00031 0.00017
F2 -0.00006 0.00019 0.00047
F3 -0.00017 -0.00024 -0.00036
F4 -0.00008 -0.00015 0.00029
F5 0.00035 -0.00003 -0.00037
F6 -0.00078 0.00004 0.00018
F7 0.00013 -0.00097 -0.00097
F8 -0.00057 0.00014 0.00009
F9 -0.00028 -0.00011 0.00045
F10 -0.00082 0.00019 -0.00004
F11 0.00012 0.00030 -0.00063
F12 0.00108 0.00015 0.00005
F13 -0.00032 -0.00048 0.00025
F14 0.00026 -0.00021 -0.00094
F15 0.00205 0.00010 0.00264
F16 0.00007 0.00092 0.00018
F17 -0.00042 0.00002 -0.00080
F18 0.00042 0.00009 0.00018
F19 -0.00114 -0.00012 0.00106
F20 0.00020 0.00010 -0.00021
F21 -0.00011 0.00026 0.00023
F22 -0.00522 -0.00028 -0.00006
F23 0.00046 -0.00025 -0.00027
F24 -0.00035 0.00013 0.00043
F25 -0.00419 0.00034 -0.00001
F26 -0.00850 0.00113 -0.00040
F27 -0.00021 -0.00071 -0.00043
F28 0.00023 -0.00051 -0.00042
F29 -0.00952 0.00059 0.00092
F30 -0.00043 -0.00035 0.00002
F31 0.00012 0.00005 -0.00141
F32 -0.00036 -0.00056 -0.00137
F33 -0.00123 0.00010 -0.00001
F34 0.00012 -0.00015 0.00034
F35 -0.00013 0.00017 -0.00050
F36 0.08005 -0.00397 -0.00130
K1 -0.00022 0.00087 -0.00044
K2 0.00071 0.00060 0.00026
Ca1 -0.00120 0.00116 -0.00159
Ca2 0.00004 -0.00043 0.00006
Ca3 0.00045 0.00034 0.00069
Ca4 0.00015 0.00009 -0.00019
Ca5 -0.00010 -0.00040 0.00084
Ca6 0.00028 -0.00062 0.00105
Ca7 0.00000 0.00060 0.00019
Ca8 -0.00008 0.00074 0.00009
Ca9 -0.00421 -0.00072 0.00037
Ca10 -0.04355 0.00128 -0.00016
Ca11 0.00070 -0.00006 0.00180
Ca12 0.00007 -0.00142 -0.00124
Rb1 -0.00020 0.00006 -0.00008
Rb2 -0.00001 0.00068 -0.00067
Rb3 -0.00450 0.00163 0.00066
Rb4 0.00041 -0.00011 0.00047
Rb5 0.00003 0.00090 0.00067
Rb6 0.00090 0.00029 0.00100
Au1 -0.00002 -0.00038 -0.00048
Au2 -0.00006 0.00005 -0.00123
Au3 0.00009 -0.00025 -0.00050
Au4 -0.00034 -0.00064 0.00096

F36 moved by 0.00039 0.01499 -0.00001; energy -126472.967214
F1 0.00017 -0.00496 0.00306
F2 -0.00003 0.00065 -0.00055
F3 -0.00017 -0.00076 -0.00031
F4 -0.00009 -0.00015 0.00029
F5 0.00035 0.00007 -0.00042
F6 -0.00078 0.00001 -0.00023
F7 0.00013 -0.00105 -0.00080
F8 -0.00057 0.00013 0.00004
F9 -0.00024 0.00017 0.00032
F10 -0.00081 0.00043 0.00017
F11 0.00012 0.00012 -0.00071
F12 0.00108 0.00028 0.00010
F13 -0.00032 -0.00053 0.00036
F14 0.00029 -0.00005 -0.00114
F15 0.00210 0.00075 0.00299
F16 0.00007 0.00095 0.00001
F17 -0.00039 -0.00071 -0.00253
F18 0.00042 -0.00004 0.00014
F19 -0.00115 -0.00043 0.00095
F20 0.00020 0.00019 0.00007
F21 -0.00004 -0.00204 0.00040
F22 -0.00015 0.02358 0.00092
F23 0.00050 0.00366 -0.00050
F24 -0.00037 0.00006 0.00266
F25 0.00039 -0.00077 -0.01006
F26 -0.00160 0.01187 -0.00791
F27 -0.00022 0.00325 0.00040
F28 0.00019 0.00115 -0.00081
F29 0.00062 -0.01059 0.00406
F30 -0.00037 0.00328 -0.00192
F31 -0.00030 0.00064 -0.00492
F32 0.00026 0.00349 0.00184
F33 -0.00108 0.00043 -0.00087
F34 0.00000 0.00190 0.00626
F35 -0.00011 -0.00013 0.00025
F36 0.00296 -0.08549 -0.00840
K1 -0.00022 0.00072 -0.00051
K2 0.00068 -0.00012 0.00101
Ca1 -0.00120 0.00078 -0.00184
Ca2 0.00003 -0.00067 0.00025
Ca3 0.00045 0.00059 0.00063
Ca4 0.00015 0.00023 -0.00016
Ca5 0.00016 0.00365 0.00734
Ca6 0.00027 -0.00009 0.00183
Ca7 0.00003 -0.00404 0.00242
Ca8 -0.00011 -0.00773 -0.00522
Ca9 0.00006 0.00716 0.01397
Ca10 -0.00226 0.04783 0.00393
Ca11 0.00069 0.00036 0.00126
Ca12 0.00014 0.00207 -0.00537
Rb1 -0.00020 0.00000 -0.00004
Rb2 0.00000 0.00095 -0.00179
Rb3 -0.00013 0.00903 -0.00157
Rb4 0.00038 -0.00620 -0.00006
Rb5 0.00004 0.00016 0.00007
Rb6 0.00097 0.00099 0.00192
Au1 -0.00047 -0.00201 -0.00302
Au2 -0.00007 0.00008 -0.00117
Au3 0.00013 -0.00235 0.00143
Au4 -0.00047 -0.00086 0.00148

F36 moved by -0.00039 -0.01499 0.00001; energy -126472.967214
F1 0.00007 0.00432 -0.00271
F2 -0.00006 -0.00024 0.00150
F3 -0.00017 0.00028 -0.00043
F4 -0.00008 -0.00015 0.00028
F5 0.00035 -0.00013 -0.00034
F6 -0.00078 0.00008 0.00058
F7 0.00013 -0.00089 -0.00115
F8 -0.00057 0.00015 0.00011
F9 -0.00031 -0.00040 0.00055
F10 -0.00083 -0.00006 -0.00028
F11 0.00012 0.00048 -0.00058
F12 0.00109 0.00001 -0.00002
F13 -0.00032 -0.00043 0.00011
F14 0.00022 -0.00036 -0.00076
F15 0.00199 -0.00055 0.00226
F16 0.00007 0.00089 0.00033
F17 -0.00041 0.00077 0.00089
F18 0.00041 0.00022 0.00019
F19 -0.00113 0.00019 0.00115
F20 0.00020 0.00000 -0.00050
F21 0.00010 0.00254 -0.00001
F22 -0.00016 -0.02468 -0.00089
F23 0.00038 -0.00419 0.00001
F24 -0.00036 0.00017 -0.00180
F25 0.00011 0.00165 0.00991
F26 0.00042 -0.01203 0.00803
F27 -0.00021 -0.00470 -0.00123
F28 0.00027 -0.00217 -0.00003
F29 -0.00021 0.01141 -0.00312
F30 -0.00028 -0.00397 0.00206
F31 0.00018 -0.00044 0.00205
F32 -0.00044 -0.00476 -0.00455
F33 -0.00137 -0.00022 0.00083
F34 -0.00007 -0.00222 -0.00556
F35 -0.00015 0.00045 -0.00128
F36 -0.00303 0.08651 0.00858
K1 -0.00023 0.00102 -0.00034
K2 0.00074 0.00131 -0.00049
Ca1 -0.00119 0.00156 -0.00130
Ca2 0.00004 -0.00019 -0.00009
Ca3 0.00045 0.00009 0.00081
Ca4 0.00015 -0.00005 -0.00017
Ca5 0.00020 -0.00450 -0.00560
Ca6 0.00029 -0.00116 0.00033
Ca7 -0.00001 0.00519 -0.00207
Ca8 -0.00002 0.00929 0.00537
Ca9 -0.00008 -0.00886 -0.01297
Ca10 0.00181 -0.04966 -0.00598
Ca11 0.00071 -0.00048 0.00239
Ca12 0.00012 -0.00482 0.00295
Rb1 -0.00020 0.00011 -0.00010
Rb2 0.00000 0.00042 0.00050
Rb3 0.00068 -0.00682 0.00142
Rb4 0.00045 0.00601 0.00096
Rb5 0.00003 0.00164 0.00128
Rb6 0.00084 -0.00041 0.00012
Au1 0.00044 0.00128 0.00209
Au2 -0.00006 0.00002 -0.00126
Au3 0.00006 0.00186 -0.00250
Au4 -0.00021 -0.00043 0.00046

F36 moved by 0.00004 0.00004 0.01500; energy -126472.967532
F1 0.00011 0.00014 0.00491
F2 -0.00011 -0.00201 -0.00051
F3 -0.00017 -0.00031 0.00152
F4 -0.00008 -0.00013 0.00154
F5 0.00035 -0.00024 0.00104
F6 -0.00078 -0.00041 0.00138
F7 0.00012 -0.00086 0.00078
F8 -0.00069 -0.00005 0.00206
F9 -0.00029 -0.00005 0.00161
F10 -0.00082 0.00107 0.00125
F11 0.00011 0.00039 0.00103
F12 0.00105 0.00025 0.00146
F13 -0.00033 -0.00050 0.00164
F14 0.00009 -0.00054 0.00045
F15 0.00213 0.00027 0.00337
F16 0.00006 0.00072 0.00183
F17 -0.00043 -0.00091 0.00217
F18 0.00038 0.00024 0.00172
F19 -0.00122 -0.00055 0.00277
F20 0.00018 0.00034 0.00087
F21 -0.00003 0.00072 0.00366
F22 -0.00025 0.00261 -0.00684
F23 0.00033 -0.00045 -0.00398
F24 -0.00037 0.00205 0.00059
F25 0.00025 -0.00816 0.00315
F26 -0.00002 -0.00780 -0.00818
F27 -0.00021 -0.00052 -0.00176
F28 0.00024 -0.00086 -0.00016
F29 -0.00034 0.00387 0.01406
F30 -0.00041 -0.00329 -0.00136
F31 0.00016 -0.00305 0.00076
F32 -0.00011 0.00258 -0.00211
F33 -0.00150 -0.00070 0.00153
F34 -0.00006 0.00279 -0.00176
F35 -0.00011 0.00066 0.00175
F36 0.00126 -0.00947 -0.04320
K1 -0.00022 0.00087 -0.00180
K2 0.00073 0.00108 -0.00048
Ca1 -0.00120 0.00060 -0.00403
Ca2 0.00004 -0.00030 -0.00246
Ca3 0.00045 -0.00001 -0.00270
Ca4 0.00016 0.00001 -0.00311
Ca5 0.00014 0.00617 -0.00679
Ca6 0.00031 0.00000 -0.00263
Ca7 0.00006 0.00342 0.00019
Ca8 -0.00008 -0.00222 0.00399
Ca9 -0.00022 0.01128 0.00316
Ca10 -0.00066 0.00461 0.02879
Ca11 0.00069 -0.00039 -0.00110
Ca12 0.00005 -0.00693 -0.00652
Rb1 -0.00019 0.00021 -0.00155
Rb2 -0.00003 -0.00037 -0.00329
Rb3 -0.00027 0.00164 0.01057
Rb4 0.00045 0.00038 0.00445
Rb5 0.00004 0.00048 -0.00007
Rb6 0.00093 0.00092 -0.00136
Au1 -0.00018 -0.00084 -0.00144
Au2 0.00022 0.00065 -0.00334
Au3 0.00038 0.00069 0.00320
Au4 0.00002 0.00008 -0.00072

F36 moved by -0.00004 -0.00004 -0.01500; energy -126472.967536
F1 0.00012 -0.00074 -0.00450
F2 0.00002 0.00239 0.00143
F3 -0.00016 -0.00017 -0.00225
F4 -0.00009 -0.00018 -0.00097
F5 0.00036 0.00018 -0.00180
F6 -0.00078 0.00048 -0.00103
F7 0.00014 -0.00107 -0.00274
F8 -0.00045 0.00033 -0.00191
F9 -0.00027 -0.00018 -0.00073
F10 -0.00082 -0.00069 -0.00136
F11 0.00013 0.00021 -0.00232
F12 0.00112 0.00005 -0.00138
F13 -0.00032 -0.00046 -0.00117
F14 0.00043 0.00013 -0.00235
F15 0.00195 -0.00007 0.00186
F16 0.00008 0.00112 -0.00149
F17 -0.00037 0.00096 -0.00379
F18 0.00046 -0.00006 -0.00138
F19 -0.00106 0.00032 -0.00067
F20 0.00021 -0.00015 -0.00129
F21 0.00009 -0.00023 -0.00331
F22 -0.00005 -0.00299 0.00693
F23 0.00055 -0.00005 0.00347
F24 -0.00035 -0.00185 0.00030
F25 0.00025 0.00882 -0.00328
F26 -0.00114 0.00739 0.00857
F27 -0.00022 -0.00090 0.00095
F28 0.00021 -0.00016 -0.00067
F29 0.00078 -0.00316 -0.01361
F30 -0.00024 0.00261 0.00154
F31 -0.00028 0.00329 -0.00363
F32 -0.00007 -0.00383 -0.00061
F33 -0.00095 0.00092 -0.00157
F34 -0.00001 -0.00314 0.00256
F35 -0.00014 -0.00034 -0.00280
F36 -0.00138 0.00808 0.04318
K1 -0.00022 0.00087 0.00094
K2 0.00069 0.00013 0.00101
Ca1 -0.00119 0.00173 0.00090
Ca2 0.00003 -0.00056 0.00262
Ca3 0.00046 0.00069 0.00413
Ca4 0.00014 0.00017 0.00278
Ca5 0.00021 -0.00690 0.00845
Ca6 0.00025 -0.00124 0.00478
Ca7 -0.00005 -0.00230 0.00012
Ca8 -0.00005 0.00372 -0.00396
Ca9 0.00022 -0.01300 -0.00260
Ca10 0.00019 -0.00450 -0.03018
Ca11 0.00071 0.00027 0.00476
Ca12 0.00020 0.00430 0.00413
Rb1 -0.00021 -0.00010 0.00141
Rb2 0.00002 0.00173 0.00200
Rb3 0.00080 0.00064 -0.01065
Rb4 0.00037 -0.00056 -0.00354
Rb5 0.00002 0.00132 0.00141
Rb6 0.00087 -0.00035 0.00341
Au1 0.00015 0.00011 0.00052
Au2 -0.00035 -0.00055 0.00091
Au3 -0.00018 -0.00119 -0.00420
Au4 -0.00070 -0.00137 0.00266

K1 moved by 0.01500 -0.00002 0.00001; energy -126472.967652
F1 0.00012 -0.00030 0.00018
F2 -0.00005 0.00019 0.00047
F3 -0.00017 -0.00023 -0.00037
F4 0.00386 -0.00054 0.00061
F5 0.00040 0.00001 0.00014
F6 -0.00078 0.00004 0.00017
F7 0.00155 -0.00079 -0.00097
F8 -0.00056 0.00014 0.00011
F9 -0.00028 -0.00012 0.00044
F10 -0.00082 0.00019 -0.00005
F11 0.00012 0.00032 -0.00066
F12 0.00108 0.00015 0.00005
F13 -0.00033 -0.00047 0.00023
F14 0.00767 -0.00363 -0.00074
F15 0.00204 0.00010 0.00262
F16 0.00013 0.00090 0.00014
F17 -0.00040 0.00003 -0.00082
F18 0.00041 0.00016 0.00017
F19 -0.00113 -0.00003 0.00103
F20 0.01415 -0.00084 -0.00233
F21 0.00003 0.00028 0.00018
F22 -0.00015 -0.00029 0.00004
F23 0.00044 -0.00026 -0.00025
F24 -0.00036 0.00011 0.00045
F25 0.00025 0.00040 -0.00007
F26 -0.00058 -0.00017 0.00013
F27 -0.00021 -0.00073 -0.00042
F28 0.00023 -0.00055 -0.00042
F29 0.00021 0.00041 0.00038
F30 -0.00033 -0.00035 0.00007
F31 -0.00006 0.00012 -0.00145
F32 -0.00009 -0.00064 -0.00137
F33 -0.00124 0.00015 -0.00009
F34 -0.00004 -0.00018 0.00037
F35 -0.00007 0.00019 -0.00047
F36 -0.00006 -0.00023 -0.00017
K1 -0.02725 0.00591 0.00032
K2 0.00071 0.00060 0.00027
Ca1 -0.00120 0.00116 -0.00157
Ca2 0.00066 -0.00035 0.00002
Ca3 0.00045 0.00030 0.00071
Ca4 -0.00121 0.00006 -0.00012
Ca5 0.00018 -0.00040 0.00085
Ca6 0.00028 -0.00063 0.00110
Ca7 0.00000 0.00061 0.00021
Ca8 -0.00007 0.00079 0.00004
Ca9 -0.00001 -0.00105 0.00065
Ca10 -0.00022 -0.00006 -0.00079
Ca11 0.00230 -0.00032 0.00168
Ca12 0.00012 -0.00138 -0.00122
Rb1 -0.00083 0.00019 -0.00002
Rb2 0.00000 0.00068 -0.00064
Rb3 0.00028 0.00099 -0.00019
Rb4 0.00041 -0.00009 0.00046
Rb5 -0.00043 0.00094 0.00068
Rb6 0.00091 0.00023 0.00104
Au1 -0.00002 -0.00036 -0.00046
Au2 -0.00006 0.00002 -0.00123
Au3 0.00010 -0.00025 -0.00051
Au4 0.00000 -0.00122 0.00136

K1 moved by -0.01500 0.00002 -0.00001; energy -126472.967659
F1 0.00012 -0.00031 0.00019
F2 -0.00005 0.00020 0.00047
F3 -0.00017 -0.00024 -0.00036
F4 -0.00404 0.00054 -0.00035
F5 0.00031 -0.00003 -0.00079
F6 -0.00078 0.00005 0.00018
F7 -0.00129 -0.00115 -0.00098
F8 -0.00059 0.00013 0.00004
F9 -0.00028 -0.00011 0.00042
F10 -0.00082 0.00018 -0.00006
F11 0.00012 0.00029 -0.00063
F12 0.00108 0.00014 0.00002
F13 -0.00032 -0.00049 0.00023
F14 -0.00713 0.00267 -0.00109
F15 0.00204 0.00010 0.00262
F16 0.00001 0.00095 0.00020
F17 -0.00040 0.00003 -0.00081
F18 0.00042 0.00002 0.00017
F19 -0.00115 -0.00021 0.00107
F20 -0.01379 0.00136 0.00279
F21 0.00003 0.00022 0.00018
F22 -0.00015 -0.00029 0.00003
F23 0.00044 -0.00026 -0.00025
F24 -0.00037 0.00010 0.00041
F25 0.00025 0.00040 -0.00007
F26 -0.00058 -0.00018 0.00014
F27 -0.00021 -0.00071 -0.00041
F28 0.00023 -0.00047 -0.00042
F29 0.00021 0.00039 0.00037
F30 -0.00033 -0.00035 0.00009
F31 -0.00006 0.00010 -0.00141
F32 -0.00009 -0.00063 -0.00136
F33 -0.00121 0.00007 0.00005
F34 -0.00004 -0.00018 0.00035
F35 -0.00018 0.00013 -0.00057
F36 -0.00006 -0.00024 -0.00017
K1 0.02678 -0.00429 -0.00198
K2 0.00071 0.00060 0.00026
Ca1 -0.00119 0.00118 -0.00155
Ca2 -0.00059 -0.00052 0.00012
Ca3 0.00045 0.00037 0.00072
Ca4 0.00151 0.00006 -0.00019
Ca5 0.00018 -0.00040 0.00084
Ca6 0.00028 -0.00062 0.00106
Ca7 0.00001 0.00054 0.00012
Ca8 -0.00007 0.00076 0.00007
Ca9 -0.00001 -0.00102 0.00062
Ca10 -0.00022 -0.00005 -0.00078
Ca11 -0.00090 0.00028 0.00200
Ca12 0.00013 -0.00132 -0.00115
Rb1 0.00043 -0.00005 -0.00012
Rb2 0.00000 0.00069 -0.00064
Rb3 0.00028 0.00099 -0.00020
Rb4 0.00041 -0.00009 0.00045
Rb5 0.00049 0.00086 0.00066
Rb6 0.00090 0.00035 0.00101
Au1 -0.00002 -0.00036 -0.00046
Au2 -0.00007 0.00008 -0.00121
Au3 0.00010 -0.00025 -0.00052
Au4 -0.00069 -0.00010 0.00059

K1 moved by 0.00039 0.01499 -0.00001; energy -126472.967492
F1 0.00012 -0.00046 0.00025
F2 -0.00004 0.00034 0.00061
F3 -0.00016 -0.00081 0.00010
F4 -0.00043 0.00707 0.00169
F5 0.00037 0.00673 0.00480
F6 -0.00077 0.00051 0.00084
F7 0.00018 -0.00239 -0.00193
F8 -0.00064 -0.00273 0.00000
F9 -0.00027 0.00103 -0.00004
F10 -0.00080 -0.00033 -0.00060
F11 0.00011 -0.00155 0.00106
F12 0.00113 0.00056 -0.00232
F13 -0.00034 -0.00229 -0.00045
F14 -0.00379 0.00874 0.00302
F15 0.00201 0.00022 0.00234
F16 0.00002 0.00278 0.00333
F17 -0.00041 -0.00001 -0.00035
F18 0.00054 -0.00514 0.00072
F19 -0.00127 -0.00417 0.00207
F20 -0.00037 0.00973 0.00247
F21 -0.00007 -0.00093 -0.00020
F22 -0.00015 -0.00025 -0.00008
F23 0.00044 -0.00012 -0.00024
F24 -0.00037 0.00058 -0.00049
F25 0.00025 0.00038 0.00001
F26 -0.00058 -0.00033 0.00033
F27 -0.00021 -0.00010 -0.00020
F28 0.00029 0.00095 0.00031
F29 0.00021 -0.00009 0.00005
F30 -0.00031 -0.00041 0.00058
F31 -0.00013 -0.00061 -0.00076
F32 -0.00009 -0.00067 -0.00134
F33 -0.00185 -0.00182 0.00393
F34 -0.00004 0.00005 -0.00009
F35 -0.00019 -0.00102 -0.00465
F36 -0.00006 -0.00039 -0.00016
K1 0.00403 -0.04988 -0.01088
K2 0.00069 0.00019 0.00020
Ca1 -0.00122 0.00146 0.00053
Ca2 0.00007 -0.00794 -0.00003
Ca3 0.00046 0.00465 0.00039
Ca4 0.00023 0.01284 -0.01357
Ca5 0.00018 -0.00037 0.00051
Ca6 0.00029 -0.00028 -0.00093
Ca7 0.00015 -0.00026 -0.00201
Ca8 -0.00007 -0.00008 0.00043
Ca9 -0.00003 -0.00014 0.00029
Ca10 -0.00022 0.00009 -0.00060
Ca11 0.00047 0.01102 0.01335
Ca12 0.00016 -0.00052 0.00117
Rb1 -0.00011 0.00725 0.00560
Rb2 0.00000 0.00111 -0.00063
Rb3 0.00028 0.00111 -0.00028
Rb4 0.00041 -0.00018 0.00027
Rb5 -0.00005 -0.00286 0.00189
Rb6 0.00108 0.00305 0.00088
Au1 0.00000 -0.00033 -0.00034
Au2 0.00019 0.00253 -0.00229
Au3 0.00009 -0.00034 -0.00061
Au4 0.00071 0.00474 -0.00797

K1 moved by -0.00039 -0.01499 0.00001; energy -126472.967466
F1 0.00012 -0.00015 0.00012
F2 -0.00005 0.00005 0.00032
F3 -0.00017 0.00033 -0.00083
F4 0.00026 -0.00711 -0.00138
F5 0.00034 -0.00674 -0.00562
F6 -0.00079 -0.00043 -0.00050
F7 0.00009 0.00102 0.00005
F8 -0.00050 0.00302 0.00015
F9 -0.00028 -0.00127 0.00090
F10 -0.00084 0.00070 0.00050
F11 0.00013 0.00215 -0.00233
F12 0.00103 -0.00029 0.00241
F13 -0.00031 0.00133 0.00093
F14 0.00447 -0.00995 -0.00483
F15 0.00208 -0.00003 0.00290
F16 0.00012 -0.00091 -0.00300
F17 -0.00040 0.00007 -0.00128
F18 0.00030 0.00534 -0.00037
F19 -0.00101 0.00394 0.00002
F20 0.00078 -0.00955 -0.00282
F21 0.00013 0.00144 0.00057
F22 -0.00015 -0.00034 0.00016
F23 0.00044 -0.00039 -0.00026
F24 -0.00036 -0.00036 0.00136
F25 0.00025 0.00042 -0.00015
F26 -0.00058 -0.00002 -0.00005
F27 -0.00022 -0.00135 -0.00063
F28 0.00016 -0.00199 -0.00115
F29 0.00021 0.00089 0.00070
F30 -0.00034 -0.00029 -0.00043
F31 0.00001 0.00082 -0.00211
F32 -0.00009 -0.00060 -0.00138
F33 -0.00060 0.00204 -0.00397
F34 -0.00003 -0.00040 0.00081
F35 -0.00007 0.00135 0.00359
F36 -0.00006 -0.00009 -0.00017
K1 -0.00468 0.05159 0.01015
K2 0.00073 0.00101 0.00033
Ca1 -0.00117 0.00089 -0.00367
Ca2 0.00000 0.00709 0.00026
Ca3 0.00045 -0.00398 0.00103
Ca4 0.00008 -0.01263 0.01306
Ca5 0.00018 -0.00043 0.00118
Ca6 0.00027 -0.00099 0.00308
Ca7 -0.00013 0.00143 0.00234
Ca8 -0.00007 0.00163 -0.00033
Ca9 0.00000 -0.00194 0.00098
Ca10 -0.00022 -0.00020 -0.00098
Ca11 0.00093 -0.01112 -0.00956
Ca12 0.00009 -0.00219 -0.00355
Rb1 -0.00030 -0.00720 -0.00583
Rb2 -0.00001 0.00025 -0.00066
Rb3 0.00028 0.00087 -0.00012
Rb4 0.00042 0.00001 0.00064
Rb5 0.00011 0.00468 -0.00059
Rb6 0.00073 -0.00248 0.00117
Au1 -0.00003 -0.00040 -0.00058
Au2 -0.00033 -0.00243 -0.00014
Au3 0.00011 -0.00015 -0.00043
Au4 -0.00137 -0.00611 0.00995

K1 moved by 0.00004 0.00004 0.01500; energy -126472.967308
F1 0.00010 -0.00023 -0.00118
F2 -0.00010 -0.00019 -0.00123
F3 -0.00017 0.00056 -0.00099
F4 0.00054 0.00310 0.00927
F5 0.00049 0.00433 0.02362
F6 -0.00079 0.00076 -0.00190
F7 0.00007 -0.00251 0.00916
F8 -0.00088 -0.00138 0.00417
F9 -0.00023 -0.00153 -0.00317
F10 -0.00078 -0.00063 -0.00141
F11 0.00013 0.00185 -0.00064
F12 0.00112 -0.00289 -0.00160
F13 -0.00033 -0.00121 0.00055
F14 0.00006 -0.00150 0.00736
F15 0.00175 -0.00059 0.00026
F16 0.00007 0.00436 -0.00268
F17 -0.00039 0.00027 -0.00284
F18 0.00029 0.00389 0.00296
F19 -0.00110 -0.00243 0.00337
F20 -0.00234 0.00284 0.01702
F21 0.00002 -0.00066 -0.00060
F22 -0.00017 -0.00025 -0.00176
F23 0.00037 -0.00042 -0.00272
F24 -0.00037 -0.00101 -0.00217
F25 0.00025 0.00050 -0.00192
F26 -0.00057 -0.00033 -0.00143
F27 -0.00021 -0.00063 -0.00230
F28 0.00030 0.00164 -0.00241
F29 0.00020 0.00004 -0.00128
F30 -0.00037 0.00004 -0.00159
F31 -0.00005 0.00046 -0.00233
F32 -0.00023 -0.00109 -0.00303
F33 -0.00126 0.00067 0.00003
F34 -0.00004 -0.00034 -0.00161
F35 -0.00016 -0.00276 -0.00163
F36 -0.00005 -0.00032 -0.00154
K1 0.00101 -0.00993 -0.07264
K2 0.00070 0.00063 0.00259
Ca1 -0.00113 0.00411 0.00167
Ca2 0.00001 -0.00105 0.01308
Ca3 0.00044 -0.00070 -0.00097
Ca4 0.00013 -0.01552 -0.00427
Ca5 0.00017 -0.00053 0.00375
Ca6 0.00024 -0.00313 0.00438
Ca7 0.00004 -0.00131 0.00303
Ca8 -0.00008 0.00053 0.00448
Ca9 -0.00001 -0.00098 0.00310
Ca10 -0.00021 0.00011 0.00245
Ca11 0.00041 0.01416 -0.00220
Ca12 0.00017 0.00070 0.00223
Rb1 -0.00002 0.00784 -0.00320
Rb2 0.00001 0.00074 0.00062
Rb3 0.00027 0.00101 0.00145
Rb4 0.00043 -0.00001 0.00223
Rb5 0.00000 -0.00062 0.00917
Rb6 0.00090 0.00021 0.00070
Au1 0.00028 0.00062 0.00179
Au2 0.00059 0.00110 -0.00616
Au3 0.00028 0.00032 0.00191
Au4 0.00034 -0.00084 -0.00099

K1 moved by -0.00004 -0.00004 -0.01500; energy -126472.967313
F1 0.00013 -0.00038 0.00155
F2 0.00000 0.00058 0.00218
F3 -0.00016 -0.00105 0.00026
F4 -0.00073 -0.00319 -0.00905
F5 0.00019 -0.00499 -0.02644
F6 -0.00078 -0.00069 0.00226
F7 0.00019 0.00061 -0.01112
F8 -0.00026 0.00166 -0.00405
F9 -0.00032 0.00131 0.00406
F10 -0.00086 0.00101 0.00130
F11 0.00011 -0.00126 -0.00066
F12 0.00105 0.00321 0.00168
F13 -0.00032 0.00026 -0.00009
F14 0.00042 0.00108 -0.00925
F15 0.00234 0.00079 0.00499
F16 0.00007 -0.00256 0.00303
F17 -0.00041 -0.00022 0.00122
F18 0.00055 -0.00371 -0.00265
F19 -0.00118 0.00221 -0.00126
F20 0.00260 -0.00221 -0.01656
F21 0.00005 0.00115 0.00098
F22 -0.00014 -0.00034 0.00184
F23 0.00052 -0.00009 0.00223
F24 -0.00035 0.00121 0.00304
F25 0.00025 0.00031 0.00178
F26 -0.00058 -0.00001 0.00172
F27 -0.00022 -0.00081 0.00148
F28 0.00016 -0.00265 0.00157
F29 0.00022 0.00075 0.00204
F30 -0.00029 -0.00074 0.00175
F31 -0.00007 -0.00025 -0.00052
F32 0.00005 -0.00018 0.00031
F33 -0.00119 -0.00046 -0.00004
F34 -0.00003 -0.00002 0.00234
F35 -0.00009 0.00307 0.00061
F36 -0.00008 -0.00015 0.00121
K1 -0.00127 0.01154 0.07330
K2 0.00072 0.00057 -0.00208
Ca1 -0.00126 -0.00180 -0.00480
Ca2 0.00006 0.00021 -0.01308
Ca3 0.00046 0.00137 0.00243
Ca4 0.00017 0.01578 0.00405
Ca5 0.00019 -0.00027 -0.00207
Ca6 0.00032 0.00190 -0.00224
Ca7 -0.00002 0.00245 -0.00272
Ca8 -0.00005 0.00102 -0.00438
Ca9 -0.00002 -0.00110 -0.00185
Ca10 -0.00023 -0.00022 -0.00403
Ca11 0.00099 -0.01427 0.00578
Ca12 0.00008 -0.00338 -0.00463
Rb1 -0.00039 -0.00777 0.00313
Rb2 -0.00002 0.00062 -0.00191
Rb3 0.00028 0.00097 -0.00184
Rb4 0.00040 -0.00017 -0.00133
Rb5 0.00006 0.00242 -0.00774
Rb6 0.00091 0.00037 0.00133
Au1 -0.00032 -0.00135 -0.00271
Au2 -0.00073 -0.00101 0.00374
Au3 -0.00008 -0.00081 -0.00295
Au4 -0.00100 -0.00042 0.00285

K2 moved by 0.01500 -0.00002 0.00001; energy -126472.967565
F1 0.00013 -0.00049 0.00021
F2 0.01913 0.00181 -0.00181
F3 -0.00017 -0.00049 -0.00042
F4 -0.00008 -0.00011 0.00026
F5 0.00035 0.00002 -0.00028
F6 0.00492 0.00649 0.00601
F7 0.00013 -0.00097 -0.00100
F8 -0.00057 0.00011 0.00008
F9 0.00001 0.00186 -0.00344
F10 -0.00084 0.00006 -0.00005
F11 0.00012 0.00022 -0.00074
F12 0.00109 0.00013 0.00012
F13 -0.00033 -0.00063 0.00029
F14 0.00025 -0.00021 -0.00093
F15 0.01497 0.00861 0.00188
F16 0.00015 0.00110 0.00004
F17 0.00068 -0.00023 -0.00066
F18 0.00042 0.00007 0.00013
F19 -0.00114 -0.00012 0.00105
F20 0.00020 0.00010 -0.00021
F21 0.00003 0.00025 0.00019
F22 -0.00013 -0.00029 0.00006
F23 0.00036 -0.00023 -0.00025
F24 -0.00036 0.00011 0.00044
F25 0.00028 0.00039 0.00004
F26 -0.00058 -0.00019 0.00013
F27 -0.00022 -0.00071 -0.00041
F28 0.00023 -0.00051 -0.00042
F29 0.00021 0.00038 0.00039
F30 -0.00033 -0.00035 0.00007
F31 -0.00006 0.00010 -0.00143
F32 -0.00015 -0.00074 -0.00156
F33 -0.00123 0.00011 -0.00002
F34 -0.00004 -0.00017 0.00038
F35 -0.00013 0.00016 -0.00052
F36 -0.00006 -0.00027 -0.00015
K1 -0.00022 0.00085 -0.00044
K2 -0.03985 -0.01832 0.00184
Ca1 -0.00149 0.00201 -0.00213
Ca2 0.00053 -0.00089 0.00076
Ca3 0.00045 0.00053 0.00078
Ca4 0.00015 0.00007 -0.00007
Ca5 0.00101 0.00028 0.00021
Ca6 -0.00093 -0.00075 0.00111
Ca7 0.00001 0.00057 0.00017
Ca8 -0.00007 0.00075 0.00003
Ca9 -0.00001 -0.00101 0.00063
Ca10 -0.00022 -0.00003 -0.00085
Ca11 0.00070 -0.00006 0.00183
Ca12 0.00013 -0.00134 -0.00120
Rb1 -0.00020 0.00008 -0.00012
Rb2 0.00000 0.00087 -0.00064
Rb3 0.00028 0.00108 -0.00021
Rb4 0.00042 -0.00012 0.00050
Rb5 0.00003 0.00090 0.00067
Rb6 0.00090 0.00029 0.00102
Au1 0.00094 -0.00039 -0.00017
Au2 -0.00007 0.00006 -0.00122
Au3 0.00067 -0.00035 -0.00092
Au4 -0.00034 -0.00064 0.00096

K2 moved by -0.01500 0.00002 -0.00001; energy -126472.967545
F1 0.00010 -0.00013 0.00016
F2 -0.01921 -0.00092 0.00166
F3 -0.00017 0.00001 -0.00032
F4 -0.00008 -0.00019 0.00031
F5 0.00036 -0.00008 -0.00047
F6 -0.00639 -0.00602 -0.00531
F7 0.00013 -0.00097 -0.00096
F8 -0.00057 0.00017 0.00007
F9 -0.00055 -0.00207 0.00425
F10 -0.00080 0.00031 -0.00006
F11 0.00012 0.00038 -0.00055
F12 0.00108 0.00015 -0.00004
F13 -0.00032 -0.00033 0.00018
F14 0.00026 -0.00021 -0.00097
F15 -0.01095 -0.00935 0.00337
F16 -0.00002 0.00075 0.00030
F17 -0.00150 0.00030 -0.00097
F18 0.00042 0.00011 0.00021
F19 -0.00114 -0.00011 0.00105
F20 0.00020 0.00009 -0.00021
F21 0.00003 0.00026 0.00018
F22 -0.00017 -0.00030 0.00002
F23 0.00052 -0.00029 -0.00024
F24 -0.00036 0.00010 0.00043
F25 0.00022 0.00042 -0.00019
F26 -0.00058 -0.00015 0.00015
F27 -0.00021 -0.00074 -0.00041
F28 0.00023 -0.00052 -0.00041
F29 0.00021 0.00041 0.00037
F30 -0.00033 -0.00035 0.00009
F31 -0.00006 0.00011 -0.00143
F32 -0.00003 -0.00053 -0.00117
F33 -0.00123 0.00011 -0.00002
F34 -0.00004 -0.00018 0.00035
F35 -0.00013 0.00016 -0.00052
F36 -0.00006 -0.00021 -0.00018
K1 -0.00022 0.00089 -0.00042
K2 0.04115 0.01951 -0.00044
Ca1 -0.00089 0.00036 -0.00099
Ca2 -0.00047 0.00002 -0.00060
Ca3 0.00045 0.00014 0.00066
Ca4 0.00015 0.00010 -0.00027
Ca5 -0.00066 -0.00104 0.00148
Ca6 0.00151 -0.00055 0.00101
Ca7 0.00001 0.00058 0.00015
Ca8 -0.00006 0.00080 0.00007
Ca9 -0.00001 -0.00106 0.00063
Ca10 -0.00022 -0.00007 -0.00072
Ca11 0.00070 -0.00006 0.00181
Ca12 0.00013 -0.00135 -0.00119
Rb1 -0.00020 0.00003 -0.00002
Rb2 -0.00001 0.00049 -0.00064
Rb3 0.00027 0.00090 -0.00019
Rb4 0.00041 -0.00006 0.00040
Rb5 0.00003 0.00091 0.00067
Rb6 0.00090 0.00028 0.00102
Au1 -0.00098 -0.00039 -0.00076
Au2 -0.00007 0.00004 -0.00122
Au3 -0.00048 -0.00014 -0.00016
Au4 -0.00034 -0.00065 0.00098

K2 moved by 0.00039 0.01499 -0.00001; energy -126472.967424
F1 0.00011 -0.00473 0.00103
F2 0.00143 0.00992 -0.00190
F3 -0.00015 -0.00483 -0.00157
F4 -0.00009 0.00061 -0.00033
F5 0.00035 0.00107 0.00040
F6 0.00608 0.01000 0.00285
F7 0.00013 -0.00095 -0.00153
F8 -0.00059 -0.00049 0.00010
F9 0.00146 0.00832 -0.00546
F10 -0.00077 -0.00420 0.00095
F11 0.00014 -0.00179 -0.00296
F12 0.00103 0.00004 0.00275
F13 -0.00033 -0.00329 0.00133
F14 0.00023 -0.00013 -0.00069
F15 0.01077 0.01828 -0.00337
F16 0.00009 0.00332 -0.00363
F17 -0.00006 -0.00546 0.00149
F18 0.00043 -0.00041 -0.00065
F19 -0.00114 -0.00019 0.00097
F20 0.00020 0.00025 -0.00034
F21 0.00003 0.00018 0.00016
F22 -0.00016 0.00049 0.00020
F23 0.00042 0.00057 -0.00059
F24 -0.00036 0.00019 0.00039
F25 0.00026 -0.00049 0.00374
F26 -0.00058 -0.00076 -0.00015
F27 -0.00021 -0.00042 -0.00061
F28 0.00023 -0.00040 -0.00058
F29 0.00022 0.00011 0.00059
F30 -0.00034 -0.00047 -0.00038
F31 -0.00007 -0.00005 -0.00158
F32 -0.00045 -0.00273 -0.00520
F33 -0.00121 0.00007 -0.00012
F34 -0.00003 0.00006 0.00054
F35 -0.00013 0.00017 -0.00069
F36 -0.00006 -0.00095 0.00031
K1 -0.00022 0.00046 -0.00040
K2 -0.01914 -0.05795 0.01185
Ca1 -0.00050 0.00958 -0.01077
Ca2 0.00006 -0.00836 -0.00086
Ca3 0.00045 0.00461 0.00174
Ca4 0.00015 0.00005 0.00220
Ca5 0.00067 0.00736 -0.00960
Ca6 -0.00048 0.01242 0.01430
Ca7 0.00001 0.00053 0.00066
Ca8 -0.00007 0.00009 0.00012
Ca9 -0.00002 -0.00031 0.00080
Ca10 -0.00022 0.00001 -0.00271
Ca11 0.00070 -0.00007 0.00226
Ca12 0.00013 -0.00135 -0.00118
Rb1 -0.00019 0.00043 -0.00099
Rb2 0.00002 0.00548 -0.00049
Rb3 0.00023 0.00360 -0.00044
Rb4 0.00043 -0.00048 0.00176
Rb5 0.00003 0.00079 0.00079
Rb6 0.00091 0.00039 0.00115
Au1 0.00100 0.00582 0.00939
Au2 -0.00006 0.00029 -0.00115
Au3 -0.00028 -0.00386 -0.00482
Au4 -0.00033 -0.00060 0.00092

K2 moved by -0.00039 -0.01499 0.00001; energy -126472.967402
F1 0.00012 0.00411 -0.00066
F2 -0.00150 -0.00960 0.00270
F3 -0.00019 0.00435 0.00082
F4 -0.00008 -0.00091 0.00090
F5 0.00036 -0.00114 -0.00115
F6 -0.00735 -0.00953 -0.00210
F7 0.00013 -0.00099 -0.00043
F8 -0.00055 0.00077 0.00004
F9 -0.00205 -0.00854 0.00649
F10 -0.00088 0.00458 -0.00106
F11 0.00010 0.00240 0.00166
F12 0.00114 0.00022 -0.00268
F13 -0.00032 0.00234 -0.00087
F14 0.00028 -0.00028 -0.00121
F15 -0.00724 -0.01927 0.00867
F16 0.00005 -0.00145 0.00397
F17 -0.00075 0.00571 -0.00313
F18 0.00041 0.00059 0.00098
F19 -0.00114 -0.00004 0.00113
F20 0.00020 -0.00007 -0.00009
F21 0.00003 0.00032 0.00021
F22 -0.00014 -0.00107 -0.00013
F23 0.00046 -0.00109 0.00007
F24 -0.00036 0.00002 0.00047
F25 0.00024 0.00130 -0.00386
F26 -0.00058 0.00041 0.00043
F27 -0.00022 -0.00103 -0.00022
F28 0.00023 -0.00063 -0.00025
F29 0.00020 0.00068 0.00016
F30 -0.00032 -0.00024 0.00053
F31 -0.00005 0.00026 -0.00128
F32 0.00026 0.00146 0.00248
F33 -0.00124 0.00015 0.00008
F34 -0.00004 -0.00041 0.00019
F35 -0.00013 0.00016 -0.00036
F36 -0.00007 0.00048 -0.00064
K1 -0.00023 0.00128 -0.00046
K2 0.02091 0.05978 -0.01189
Ca1 -0.00191 -0.00728 0.00776
Ca2 0.00001 0.00751 0.00095
Ca3 0.00046 -0.00394 -0.00029
Ca4 0.00016 0.00012 -0.00253
Ca5 -0.00030 -0.00814 0.01119
Ca6 0.00102 -0.01361 -0.01197
Ca7 0.00000 0.00063 -0.00033
Ca8 -0.00006 0.00146 -0.00001
Ca9 -0.00001 -0.00176 0.00045
Ca10 -0.00021 -0.00014 0.00113
Ca11 0.00070 -0.00005 0.00139
Ca12 0.00012 -0.00135 -0.00121
Rb1 -0.00021 -0.00031 0.00085
Rb2 -0.00002 -0.00412 -0.00079
Rb3 0.00032 -0.00162 0.00004
Rb4 0.00040 0.00032 -0.00086
Rb5 0.00004 0.00102 0.00055
Rb6 0.00090 0.00018 0.00089
Au1 -0.00102 -0.00663 -0.01036
Au2 -0.00007 -0.00019 -0.00128
Au3 0.00048 0.00338 0.00386
Au4 -0.00035 -0.00069 0.00102

K2 moved by 0.00004 0.00004 0.01500; energy -126472.967307
F1 0.00013 0.00120 0.00256
F2 -0.00235 -0.00831 0.01741
F3 -0.00014 -0.00302 0.00207
F4 -0.00010 -0.00103 -0.00203
F5 0.00035 0.00112 -0.00407
F6 0.00581 0.00165 0.01255
F7 0.00014 -0.00125 -0.00311
F8 -0.00047 0.00063 -0.00118
F9 -0.00467 -0.00603 0.02626
F10 -0.00101 0.00198 0.00410
F11 0.00012 -0.00131 -0.00089
F12 0.00100 0.00377 -0.00096
F13 -0.00034 0.00031 0.00076
F14 0.00050 0.00048 -0.00295
F15 0.00302 0.00151 0.01273
F16 0.00020 -0.00245 -0.00293
F17 -0.00052 0.00174 0.00819
F18 0.00046 -0.00102 -0.00078
F19 -0.00108 0.00019 -0.00042
F20 0.00023 0.00008 -0.00203
F21 0.00008 0.00055 -0.00131
F22 -0.00020 0.00110 -0.00221
F23 0.00039 -0.00114 -0.00405
F24 -0.00036 0.00027 -0.00149
F25 0.00025 0.00267 -0.00026
F26 -0.00059 -0.00065 -0.00100
F27 -0.00022 -0.00125 -0.00239
F28 0.00021 -0.00039 -0.00223
F29 0.00019 0.00063 -0.00130
F30 -0.00037 -0.00060 -0.00170
F31 -0.00014 0.00014 -0.00315
F32 -0.00005 -0.00141 -0.00127
F33 -0.00087 0.00047 -0.00222
F34 -0.00004 0.00028 -0.00161
F35 -0.00014 0.00015 -0.00269
F36 -0.00006 0.00051 -0.00092
K1 -0.00022 0.00081 0.00191
K2 0.00173 0.01209 -0.07397
Ca1 -0.00219 -0.01047 -0.00635
Ca2 0.00060 -0.00031 0.01279
Ca3 0.00045 0.00126 0.00022
Ca4 0.00014 0.00268 0.00341
Ca5 0.00000 -0.01080 -0.00353
Ca6 -0.00005 0.01391 -0.00306
Ca7 -0.00006 0.00103 0.00390
Ca8 -0.00008 0.00021 0.00485
Ca9 0.00001 -0.00113 0.00329
Ca10 -0.00021 -0.00207 0.00194
Ca11 0.00070 0.00005 0.00508
Ca12 0.00016 -0.00174 0.00246
Rb1 -0.00023 -0.00129 0.00162
Rb2 -0.00006 0.00080 -0.00443
Rb3 0.00026 0.00125 -0.00045
Rb4 0.00043 0.00159 0.00198
Rb5 -0.00001 0.00085 0.00268
Rb6 0.00092 0.00022 0.00289
Au1 -0.00070 -0.00015 -0.00464
Au2 -0.00030 -0.00035 0.00057
Au3 0.00025 0.00154 0.00808
Au4 -0.00080 -0.00164 0.00328

K2 moved by -0.00004 -0.00004 -0.01500; energy -126472.967306
F1 0.00010 -0.00181 -0.00220
F2 0.00235 0.00920 -0.01731
F3 -0.00020 0.00255 -0.00279
F4 -0.00007 0.00072 0.00259
F5 0.00036 -0.00117 0.00329
F6 -0.00711 -0.00120 -0.01187
F7 0.00012 -0.00068 0.00114
F8 -0.00067 -0.00034 0.00133
F9 0.00374 0.00501 -0.02353
F10 -0.00063 -0.00161 -0.00418
F11 0.00012 0.00190 -0.00038
F12 0.00117 -0.00345 0.00104
F13 -0.00031 -0.00126 -0.00028
F14 0.00001 -0.00088 0.00105
F15 0.00114 -0.00123 -0.00750
F16 -0.00006 0.00424 0.00326
F17 -0.00029 -0.00165 -0.00982
F18 0.00038 0.00120 0.00112
F19 -0.00120 -0.00042 0.00252
F20 0.00017 0.00010 0.00159
F21 -0.00002 -0.00005 0.00167
F22 -0.00010 -0.00169 0.00228
F23 0.00048 0.00062 0.00356
F24 -0.00036 -0.00006 0.00235
F25 0.00025 -0.00187 0.00010
F26 -0.00056 0.00030 0.00127
F27 -0.00021 -0.00019 0.00156
F28 0.00025 -0.00064 0.00139
F29 0.00022 0.00016 0.00204
F30 -0.00029 -0.00010 0.00184
F31 0.00001 0.00007 0.00029
F32 -0.00014 0.00014 -0.00148
F33 -0.00158 -0.00025 0.00217
F34 -0.00003 -0.00063 0.00233
F35 -0.00012 0.00017 0.00164
F36 -0.00007 -0.00099 0.00058
K1 -0.00022 0.00094 -0.00276
K2 -0.00040 -0.01111 0.07314
Ca1 -0.00021 0.01273 0.00314
Ca2 -0.00051 -0.00055 -0.01249
Ca3 0.00045 -0.00059 0.00119
Ca4 0.00016 -0.00248 -0.00373
Ca5 0.00036 0.01001 0.00529
Ca6 0.00061 -0.01511 0.00509
Ca7 0.00007 0.00012 -0.00357
Ca8 -0.00005 0.00134 -0.00475
Ca9 -0.00004 -0.00095 -0.00201
Ca10 -0.00023 0.00197 -0.00350
Ca11 0.00070 -0.00017 -0.00142
Ca12 0.00009 -0.00095 -0.00483
Rb1 -0.00018 0.00139 -0.00176
Rb2 0.00005 0.00056 0.00313
Rb3 0.00029 0.00073 0.00007
Rb4 0.00039 -0.00177 -0.00107
Rb5 0.00007 0.00096 -0.00133
Rb6 0.00089 0.00036 -0.00084
Au1 0.00068 -0.00056 0.00381
Au2 0.00017 0.00045 -0.00300
Au3 -0.00004 -0.00201 -0.00916
Au4 0.00012 0.00034 -0.00134

Ca1 moved by 0.01500 -0.00002 0.00001; energy -126472.967205
F1 0.00013 -0.00029 0.00040
F2 -0.00004 0.00039 0.00066
F3 -0.00020 -0.00014 -0.00034
F4 -0.00008 -0.00014 0.00022
F5 0.00056 0.00008 -0.00060
F6 -0.00074 -0.00002 0.00030
F7 0.00013 -0.00097 -0.00106
F8 -0.00059 0.00009 -0.00002
F9 0.00382 0.00320 0.00033
F10 0.04064 -0.00494 -0.00395
F11 0.00016 0.00035 -0.00069
F12 0.03641 -0.00377 -0.01061
F13 0.00356 -0.00007 -0.00013
F14 0.00028 -0.00018 -0.00097
F15 0.00170 -0.00091 0.00282
F16 0.00004 0.00081 0.00006
F17 -0.00040 0.00007 -0.00063
F18 0.00042 0.00009 0.00007
F19 -0.00114 -0.00011 0.00100
F20 0.00020 0.00010 -0.00027
F21 0.00003 0.00026 0.00014
F22 -0.00015 -0.00023 -0.00002
F23 0.00044 -0.00025 -0.00037
F24 -0.00036 0.00011 0.00038
F25 0.00025 0.00044 0.00002
F26 -0.00058 -0.00021 0.00010
F27 -0.00021 -0.00072 -0.00047
F28 0.00023 -0.00050 -0.00047
F29 0.00021 0.00039 0.00034
F30 -0.00033 -0.00036 0.00001
F31 -0.00006 0.00010 -0.00148
F32 -0.00016 -0.00089 -0.00166
F33 -0.00122 0.00011 -0.00008
F34 -0.00004 -0.00016 0.00032
F35 -0.00013 0.00016 -0.00059
F36 -0.00006 -0.00024 -0.00017
K1 -0.00022 0.00085 -0.00037
K2 0.00040 0.00128 -0.00069
Ca1 -0.08589 0.00771 0.01351
Ca2 0.00173 -0.00171 -0.00005
Ca3 0.00119 0.00017 0.00102
Ca4 0.00015 0.00010 -0.00001
Ca5 0.00018 -0.00056 0.00060
Ca6 0.00028 -0.00061 0.00095
Ca7 0.00000 0.00058 0.00028
Ca8 -0.00007 0.00074 0.00018
Ca9 -0.00001 -0.00101 0.00071
Ca10 -0.00022 -0.00010 -0.00078
Ca11 0.00070 -0.00006 0.00193
Ca12 0.00013 -0.00136 -0.00109
Rb1 -0.00141 0.00011 0.00005
Rb2 -0.00128 0.00039 -0.00102
Rb3 0.00027 0.00111 -0.00026
Rb4 0.00042 -0.00007 0.00055
Rb5 0.00003 0.00090 0.00073
Rb6 0.00091 0.00029 0.00108
Au1 0.00045 0.00041 0.00074
Au2 -0.00008 0.00004 -0.00115
Au3 0.00010 -0.00031 -0.00054
Au4 -0.00035 -0.00067 0.00102

Ca1 moved by -0.01500 0.00002 -0.00001; energy -126472.967238
F1 0.00010 -0.00031 -0.00002
F2 -0.00005 0.00000 0.00026
F3 -0.00013 -0.00030 -0.00040
F4 -0.00009 -0.00016 0.00036
F5 0.00015 -0.00017 -0.00012
F6 -0.00082 0.00013 0.00004
F7 0.00013 -0.00097 -0.00090
F8 -0.00056 0.00021 0.00016
F9 -0.00438 -0.00347 0.00056
F10 -0.04214 0.00291 0.00203
F11 0.00008 0.00025 -0.00060
F12 -0.03474 0.00490 0.01336
F13 -0.00420 -0.00081 0.00052
F14 0.00024 -0.00023 -0.00093
F15 0.00221 0.00112 0.00228
F16 0.00010 0.00105 0.00029
F17 -0.00040 0.00000 -0.00100
F18 0.00042 0.00011 0.00027
F19 -0.00114 -0.00012 0.00110
F20 0.00020 0.00008 -0.00016
F21 0.00003 0.00025 0.00023
F22 -0.00015 -0.00035 0.00009
F23 0.00044 -0.00027 -0.00013
F24 -0.00036 0.00010 0.00049
F25 0.00025 0.00037 -0.00016
F26 -0.00058 -0.00014 0.00018
F27 -0.00021 -0.00072 -0.00036
F28 0.00023 -0.00052 -0.00036
F29 0.00021 0.00040 0.00041
F30 -0.00033 -0.00034 0.00014
F31 -0.00006 0.00011 -0.00138
F32 -0.00002 -0.00039 -0.00106
F33 -0.00123 0.00010 0.00004
F34 -0.00004 -0.00020 0.00041
F35 -0.00013 0.00016 -0.00045
F36 -0.00006 -0.00023 -0.00016
K1 -0.00022 0.00090 -0.00049
K2 0.00100 -0.00011 0.00127
Ca1 0.08402 -0.00399 -0.01733
Ca2 -0.00164 0.00099 0.00013
Ca3 -0.00029 0.00044 0.00045
Ca4 0.00015 0.00008 -0.00034
Ca5 0.00018 -0.00026 0.00110
Ca6 0.00028 -0.00069 0.00121
Ca7 0.00001 0.00057 0.00004
Ca8 -0.00007 0.00082 -0.00007
Ca9 -0.00001 -0.00107 0.00055
Ca10 -0.00022 -0.00001 -0.00080
Ca11 0.00070 -0.00006 0.00172
Ca12 0.00012 -0.00134 -0.00129
Rb1 0.00100 -0.00001 -0.00020
Rb2 0.00127 0.00097 -0.00027
Rb3 0.00028 0.00087 -0.00014
Rb4 0.00041 -0.00010 0.00035
Rb5 0.00003 0.00091 0.00061
Rb6 0.00090 0.00028 0.00096
Au1 -0.00048 -0.00111 -0.00166
Au2 -0.00005 0.00005 -0.00128
Au3 0.00010 -0.00018 -0.00048
Au4 -0.00033 -0.00063 0.00092

Ca1 moved by 0.00039 0.01499 -0.00001; energy -126472.966627
F1 0.00004 -0.00368 -0.00505
F2 0.00002 -0.00142 0.00387
F3 -0.00016 -0.01062 -0.00104
F4 -0.00009 -0.00471 -0.00256
F5 0.00023 0.00053 -0.01065
F6 -0.00083 -0.01062 0.00146
F7 0.00014 -0.00235 -0.00137
F8 -0.00090 0.00151 0.00748
F9 0.00339 0.04979 0.00270
F10 -0.00469 0.03827 0.01062
F11 0.00013 -0.01027 0.00039
F12 -0.00103 0.02922 0.00563
F13 -0.00008 0.01102 0.00269
F14 0.00045 0.00124 -0.00246
F15 0.00265 0.01297 0.01421
F16 0.00018 -0.00937 -0.00172
F17 -0.00034 -0.00495 -0.00053
F18 0.00039 -0.00484 0.00374
F19 -0.00120 -0.00110 0.00218
F20 0.00022 -0.00046 -0.00117
F21 0.00002 0.00005 0.00027
F22 -0.00014 -0.00101 0.00028
F23 0.00046 -0.00007 0.00045
F24 -0.00036 -0.00009 0.00043
F25 0.00024 -0.00089 -0.00066
F26 -0.00056 0.00019 -0.00029
F27 -0.00021 -0.00067 -0.00023
F28 0.00024 -0.00035 -0.00040
F29 0.00021 0.00027 0.00025
F30 -0.00033 -0.00010 0.00018
F31 -0.00004 0.00029 -0.00138
F32 0.00015 0.00119 0.00028
F33 -0.00120 0.00037 -0.00008
F34 -0.00004 -0.00043 0.00040
F35 -0.00014 -0.00022 -0.00060
F36 -0.00006 -0.00063 -0.00073
K1 -0.00023 0.00115 0.00253
K2 0.00155 0.00904 -0.01146
Ca1 0.00209 -0.16596 -0.03372
Ca2 -0.00119 0.01990 0.02189
Ca3 0.00041 0.02213 -0.01346
Ca4 0.00013 0.01051 0.00015
Ca5 0.00014 0.00674 0.00149
Ca6 0.00036 0.01837 0.00069
Ca7 0.00001 0.00018 0.00002
Ca8 -0.00006 0.00113 -0.00038
Ca9 -0.00002 -0.00124 0.00089
Ca10 -0.00022 0.00100 -0.00030
Ca11 0.00065 0.00196 0.00217
Ca12 0.00013 -0.00090 -0.00120
Rb1 -0.00035 -0.01061 -0.00010
Rb2 0.00014 0.01405 0.01331
Rb3 0.00030 0.00000 0.00199
Rb4 0.00040 -0.00066 0.00016
Rb5 0.00003 0.00082 0.00097
Rb6 0.00088 0.00012 0.00053
Au1 -0.00159 -0.00530 -0.00765
Au2 0.00042 0.00156 -0.00474
Au3 -0.00004 -0.00094 -0.00232
Au4 -0.00060 -0.00115 0.00195

Ca1 moved by -0.00039 -0.01499 0.00001; energy -126472.966606
F1 0.00019 0.00306 0.00545
F2 -0.00011 0.00184 -0.00288
F3 -0.00017 0.01014 0.00032
F4 -0.00008 0.00441 0.00310
F5 0.00047 -0.00053 0.00980
F6 -0.00074 0.01066 -0.00109
F7 0.00012 0.00041 -0.00061
F8 -0.00024 -0.00126 -0.00736
F9 -0.00355 -0.04486 -0.00138
F10 0.00305 -0.03858 -0.01164
F11 0.00011 0.01087 -0.00169
F12 0.00331 -0.02892 -0.00558
F13 -0.00057 -0.01386 -0.00110
F14 0.00007 -0.00164 0.00057
F15 0.00135 -0.01254 -0.00912
F16 -0.00004 0.01119 0.00203
F17 -0.00046 0.00499 -0.00106
F18 0.00045 0.00501 -0.00343
F19 -0.00108 0.00086 -0.00008
F20 0.00017 0.00066 0.00073
F21 0.00004 0.00045 0.00009
F22 -0.00017 0.00043 -0.00021
F23 0.00042 -0.00045 -0.00095
F24 -0.00036 0.00030 0.00043
F25 0.00026 0.00170 0.00053
F26 -0.00059 -0.00054 0.00057
F27 -0.00022 -0.00077 -0.00060
F28 0.00022 -0.00067 -0.00044
F29 0.00021 0.00052 0.00050
F30 -0.00033 -0.00060 -0.00003
F31 -0.00009 -0.00008 -0.00149
F32 -0.00034 -0.00248 -0.00304
F33 -0.00125 -0.00016 0.00004
F34 -0.00003 0.00008 0.00032
F35 -0.00012 0.00054 -0.00045
F36 -0.00007 0.00015 0.00040
K1 -0.00021 0.00058 -0.00337
K2 -0.00012 -0.00781 0.01183
Ca1 -0.00489 0.16558 0.03013
Ca2 0.00123 -0.02068 -0.02144
Ca3 0.00050 -0.02152 0.01502
Ca4 0.00017 -0.01031 -0.00043
Ca5 0.00022 -0.00755 0.00015
Ca6 0.00019 -0.01959 0.00145
Ca7 0.00001 0.00097 0.00031
Ca8 -0.00007 0.00042 0.00049
Ca9 -0.00001 -0.00083 0.00038
Ca10 -0.00022 -0.00111 -0.00128
Ca11 0.00075 -0.00207 0.00150
Ca12 0.00012 -0.00179 -0.00118
Rb1 -0.00006 0.01074 -0.00016
Rb2 -0.00015 -0.01269 -0.01472
Rb3 0.00025 0.00200 -0.00239
Rb4 0.00042 0.00048 0.00076
Rb5 0.00003 0.00099 0.00038
Rb6 0.00093 0.00046 0.00152
Au1 0.00156 0.00457 0.00682
Au2 -0.00055 -0.00145 0.00231
Au3 0.00024 0.00042 0.00127
Au4 -0.00008 -0.00014 -0.00002

Ca1 moved by 0.00004 0.00004 0.01500; energy -126472.966880
F1 0.00009 -0.00276 -0.00058
F2 -0.00001 0.00280 0.00184
F3 -0.00016 -0.00172 0.00738
F4 -0.00006 -0.00250 0.00012
F5 0.00018 -0.00823 -0.00190
F6 -0.00057 0.00060 0.00663
F7 0.00014 -0.00103 -0.00263
F8 -0.00016 0.00513 -0.00397
F9 -0.00046 0.00255 0.02004
F10 -0.00344 0.01395 0.03279
F11 0.00009 0.00375 0.00402
F12 -0.01254 0.00875 0.04925
F13 -0.00034 -0.00244 0.02057
F14 0.00097 -0.00008 -0.00694
F15 0.00235 0.00267 -0.00093
F16 0.00016 -0.00232 0.00541
F17 -0.00043 -0.00048 0.00350
F18 0.00044 0.00125 0.00096
F19 -0.00098 0.00128 -0.00222
F20 0.00024 -0.00052 -0.00300
F21 0.00014 0.00079 -0.00279
F22 -0.00020 0.00074 -0.00326
F23 0.00026 -0.00029 -0.00549
F24 -0.00035 0.00021 -0.00289
F25 0.00025 0.00064 -0.00098
F26 -0.00057 -0.00108 -0.00362
F27 -0.00022 -0.00117 -0.00386
F28 0.00017 -0.00022 -0.00406
F29 0.00019 0.00026 -0.00307
F30 -0.00042 -0.00040 -0.00395
F31 -0.00021 0.00036 -0.00531
F32 -0.00064 -0.00335 -0.00769
F33 -0.00044 0.00110 -0.00489
F34 -0.00005 0.00023 -0.00295
F35 -0.00014 0.00023 -0.00410
F36 -0.00004 -0.00051 -0.00263
K1 -0.00023 0.00298 0.00280
K2 0.00014 -0.00861 -0.00444
Ca1 0.01452 -0.03146 -0.12896
Ca2 -0.00042 0.02020 -0.01008
Ca3 0.00047 -0.01230 -0.00930
Ca4 0.00016 0.00117 -0.00210
Ca5 0.00021 -0.00054 -0.00124
Ca6 0.00038 0.00041 -0.01163
Ca7 -0.00013 0.00082 0.00808
Ca8 -0.00009 -0.00003 0.00746
Ca9 0.00002 -0.00083 0.00718
Ca10 -0.00020 -0.00069 0.00428
Ca11 0.00074 -0.00063 0.00630
Ca12 0.00019 -0.00164 0.00549
Rb1 -0.00012 -0.00237 0.01768
Rb2 0.00005 0.01307 -0.00180
Rb3 0.00023 0.00300 0.00256
Rb4 0.00045 0.00036 0.00512
Rb5 -0.00004 0.00115 0.00428
Rb6 0.00092 -0.00014 0.00490
Au1 0.00159 0.00436 0.01236
Au2 -0.00076 -0.00248 0.00341
Au3 0.00026 -0.00098 0.00228
Au4 -0.00147 -0.00317 0.00659

Ca1 moved by -0.00004 -0.00004 -0.01500; energy -126472.966933
F1 0.00014 0.00216 0.00092
F2 -0.00008 -0.00243 -0.00093
F3 -0.00017 0.00122 -0.00813
F4 -0.00011 0.00219 0.00048
F5 0.00053 0.00808 0.00119
F6 -0.00099 -0.00050 -0.00631
F7 0.00013 -0.00090 0.00069
F8 -0.00098 -0.00481 0.00413
F9 -0.00012 -0.00299 -0.01925
F10 0.00188 -0.01412 -0.03291
F11 0.00016 -0.00318 -0.00529
F12 0.01411 -0.00771 -0.04769
F13 -0.00032 0.00076 -0.01974
F14 -0.00045 -0.00035 0.00502
F15 0.00141 -0.00219 0.00553
F16 -0.00003 0.00418 -0.00504
F17 -0.00038 0.00053 -0.00515
F18 0.00040 -0.00106 -0.00059
F19 -0.00130 -0.00151 0.00432
F20 0.00015 0.00070 0.00258
F21 -0.00008 -0.00028 0.00316
F22 -0.00011 -0.00133 0.00334
F23 0.00062 -0.00023 0.00499
F24 -0.00037 0.00000 0.00376
F25 0.00025 0.00016 0.00082
F26 -0.00058 0.00074 0.00390
F27 -0.00021 -0.00028 0.00303
F28 0.00028 -0.00081 0.00322
F29 0.00023 0.00053 0.00382
F30 -0.00023 -0.00030 0.00411
F31 0.00009 -0.00015 0.00246
F32 0.00046 0.00208 0.00499
F33 -0.00201 -0.00088 0.00486
F34 -0.00002 -0.00059 0.00368
F35 -0.00012 0.00010 0.00307
F36 -0.00009 0.00004 0.00230
K1 -0.00021 -0.00122 -0.00367
K2 0.00129 0.00985 0.00506
Ca1 -0.01604 0.03426 0.12470
Ca2 0.00048 -0.02108 0.01001
Ca3 0.00043 0.01301 0.01060
Ca4 0.00015 -0.00099 0.00171
Ca5 0.00015 -0.00025 0.00298
Ca6 0.00017 -0.00166 0.01381
Ca7 0.00014 0.00033 -0.00776
Ca8 -0.00004 0.00159 -0.00736
Ca9 -0.00005 -0.00125 -0.00592
Ca10 -0.00023 0.00058 -0.00585
Ca11 0.00066 0.00051 -0.00266
Ca12 0.00006 -0.00105 -0.00788
Rb1 -0.00029 0.00246 -0.01764
Rb2 -0.00005 -0.01174 0.00061
Rb3 0.00032 -0.00104 -0.00294
Rb4 0.00038 -0.00054 -0.00422
Rb5 0.00011 0.00066 -0.00294
Rb6 0.00089 0.00071 -0.00285
Au1 -0.00163 -0.00507 -0.01333
Au2 0.00063 0.00257 -0.00585
Au3 -0.00007 0.00048 -0.00330
Au4 0.00078 0.00187 -0.00464

Ca2 moved by 0.01500 -0.00002 0.00001; energy -126472.967228
F1 0.00012 -0.00031 0.00017
F2 -0.00005 0.00019 0.00048
F3 -0.00016 -0.00023 -0.00042
F4 0.00408 -0.00025 0.00039
F5 0.03934 -0.00179 0.00198
F6 0.00198 -0.00025 0.00024
F7 0.00019 -0.00099 -0.00091
F8 -0.00058 0.00018 0.00011
F9 0.01632 -0.00213 -0.00184
F10 -0.00083 0.00020 -0.00010
F11 0.00015 0.00045 -0.00065
F12 0.00575 0.00055 -0.00012
F13 -0.00027 -0.00045 0.00021
F14 0.00028 -0.00019 -0.00098
F15 0.00206 0.00012 0.00268
F16 0.01030 -0.00373 0.00058
F17 -0.00036 -0.00001 -0.00086
F18 0.00042 0.00013 0.00022
F19 -0.00114 -0.00012 0.00106
F20 0.00019 0.00007 -0.00022
F21 0.00003 0.00025 0.00019
F22 -0.00015 -0.00030 0.00004
F23 0.00044 -0.00026 -0.00024
F24 -0.00036 0.00010 0.00044
F25 0.00025 0.00040 -0.00008
F26 -0.00058 -0.00017 0.00014
F27 -0.00021 -0.00072 -0.00041
F28 0.00023 -0.00051 -0.00042
F29 0.00021 0.00040 0.00038
F30 -0.00033 -0.00035 0.00008
F31 -0.00006 0.00011 -0.00143
F32 -0.00009 -0.00063 -0.00135
F33 -0.00123 0.00011 -0.00002
F34 -0.00004 -0.00018 0.00037
F35 -0.00013 0.00016 -0.00051
F36 -0.00006 -0.00024 -0.00017
K1 0.00040 0.00091 -0.00042
K2 0.00122 0.00064 0.00082
Ca1 0.00048 -0.00015 -0.00204
Ca2 -0.08405 0.01017 -0.00076
Ca3 0.00045 0.00025 0.00070
Ca4 0.00192 -0.00018 -0.00065
Ca5 0.00018 -0.00037 0.00086
Ca6 0.00137 -0.00099 0.00166
Ca7 0.00001 0.00057 0.00016
Ca8 -0.00007 0.00078 0.00004
Ca9 -0.00001 -0.00104 0.00063
Ca10 -0.00022 -0.00005 -0.00079
Ca11 0.00070 -0.00003 0.00180
Ca12 0.00013 -0.00134 -0.00120
Rb1 0.00062 -0.00036 0.00010
Rb2 0.00000 0.00066 -0.00061
Rb3 0.00028 0.00098 -0.00019
Rb4 0.00041 -0.00009 0.00045
Rb5 0.00003 0.00091 0.00067
Rb6 0.00090 0.00028 0.00101
Au1 -0.00003 -0.00039 -0.00050
Au2 -0.00006 0.00004 -0.00124
Au3 0.00010 -0.00025 -0.00052
Au4 -0.00034 -0.00066 0.00099

Ca2 moved by -0.01500 0.00002 -0.00001; energy -126472.967227
F1 0.00012 -0.00030 0.00020
F2 -0.00004 0.00020 0.00046
F3 -0.00017 -0.00024 -0.00031
F4 -0.00423 0.00002 0.00029
F5 -0.03859 0.00043 -0.00007
F6 -0.00353 0.00044 0.00000
F7 0.00007 -0.00094 -0.00103
F8 -0.00056 0.00011 0.00005
F9 -0.01680 0.00109 0.00120
F10 -0.00081 0.00017 -0.00002
F11 0.00010 0.00013 -0.00064
F12 -0.00361 -0.00037 0.00018
F13 -0.00038 -0.00051 0.00026
F14 0.00023 -0.00022 -0.00094
F15 0.00203 0.00008 0.00257
F16 -0.01038 0.00688 -0.00029
F17 -0.00044 0.00006 -0.00077
F18 0.00041 0.00007 0.00012
F19 -0.00114 -0.00011 0.00104
F20 0.00020 0.00010 -0.00021
F21 0.00003 0.00025 0.00018
F22 -0.00015 -0.00029 0.00003
F23 0.00044 -0.00026 -0.00026
F24 -0.00036 0.00011 0.00043
F25 0.00025 0.00041 -0.00007
F26 -0.00058 -0.00018 0.00014
F27 -0.00021 -0.00072 -0.00042
F28 0.00023 -0.00051 -0.00042
F29 0.00021 0.00040 0.00037
F30 -0.00033 -0.00035 0.00007
F31 -0.00006 0.00010 -0.00144
F32 -0.00009 -0.00064 -0.00137
F33 -0.00122 0.00011 -0.00002
F34 -0.00004 -0.00017 0.00036
F35 -0.00013 0.00017 -0.00053
F36 -0.00006 -0.00024 -0.00017
K1 -0.00084 0.00086 -0.00039
K2 0.00021 0.00059 -0.00031
Ca1 -0.00290 0.00237 -0.00108
Ca2 0.08422 -0.01018 -0.00022
Ca3 0.00045 0.00043 0.00072
Ca4 -0.00162 0.00041 0.00039
Ca5 0.00018 -0.00043 0.00085
Ca6 -0.00081 -0.00025 0.00041
Ca7 0.00001 0.00058 0.00017
Ca8 -0.00007 0.00077 0.00006
Ca9 -0.00001 -0.00104 0.00064
Ca10 -0.00022 -0.00006 -0.00078
Ca11 0.00070 -0.00008 0.00184
Ca12 0.00013 -0.00135 -0.00118
Rb1 -0.00103 0.00040 -0.00024
Rb2 0.00000 0.00070 -0.00067
Rb3 0.00028 0.00099 -0.00020
Rb4 0.00041 -0.00009 0.00046
Rb5 0.00003 0.00090 0.00067
Rb6 0.00090 0.00029 0.00103
Au1 -0.00001 -0.00034 -0.00042
Au2 -0.00007 0.00005 -0.00119
Au3 0.00010 -0.00025 -0.00051
Au4 -0.00034 -0.00064 0.00096

Ca2 moved by 0.00039 0.01499 -0.00001; energy -126472.967003
F1 0.00011 -0.00220 0.00054
F2 0.00006 0.00226 0.00227
F3 -0.00015 -0.00795 0.00155
F4 -0.00019 0.00780 -0.01146
F5 0.00112 0.02939 -0.01107
F6 -0.00115 0.00276 0.01488
F7 0.00017 -0.00206 -0.00706
F8 -0.00086 -0.00571 0.00226
F9 -0.00021 0.02653 0.00418
F10 -0.00057 -0.00730 -0.00606
F11 0.00015 -0.01089 -0.00085
F12 0.00083 -0.00343 -0.00337
F13 -0.00026 -0.01187 0.00137
F14 -0.00028 0.00016 0.00402
F15 0.00147 0.00070 -0.00340
F16 -0.00602 0.02239 0.00068
F17 -0.00045 -0.00126 0.00508
F18 0.00056 -0.00888 -0.00267
F19 -0.00121 -0.00165 0.00135
F20 0.00018 0.00206 -0.00137
F21 0.00001 -0.00008 -0.00003
F22 -0.00016 0.00007 -0.00005
F23 0.00043 -0.00004 -0.00061
F24 -0.00036 0.00032 0.00008
F25 0.00025 0.00033 0.00139
F26 -0.00058 -0.00045 0.00004
F27 -0.00021 -0.00047 -0.00051
F28 0.00025 -0.00011 -0.00033
F29 0.00021 0.00018 0.00027
F30 -0.00033 -0.00043 -0.00002
F31 -0.00009 -0.00016 -0.00139
F32 -0.00024 -0.00144 -0.00275
F33 -0.00141 -0.00047 0.00095
F34 -0.00004 0.00001 0.00020
F35 -0.00015 0.00002 -0.00210
F36 -0.00006 -0.00048 -0.00003
K1 -0.00013 -0.00665 -0.00109
K2 0.00026 -0.00734 0.00046
Ca1 -0.00248 0.02144 0.01889
Ca2 0.00814 -0.11389 0.00118
Ca3 0.00045 0.01900 0.00019
Ca4 -0.00012 0.01939 0.02000
Ca5 0.00020 0.00020 -0.00384
Ca6 0.00016 0.01779 -0.01772
Ca7 0.00004 0.00040 -0.00010
Ca8 -0.00007 0.00025 0.00041
Ca9 -0.00002 -0.00053 0.00073
Ca10 -0.00022 -0.00012 -0.00127
Ca11 0.00065 0.00103 0.00662
Ca12 0.00014 -0.00119 -0.00029
Rb1 -0.00031 0.01036 -0.01055
Rb2 0.00003 0.00556 -0.00003
Rb3 0.00026 0.00191 -0.00029
Rb4 0.00042 -0.00014 0.00091
Rb5 0.00002 0.00004 0.00104
Rb6 0.00096 0.00111 0.00114
Au1 0.00047 0.00101 0.00290
Au2 0.00023 0.00297 -0.00250
Au3 0.00002 -0.00102 -0.00120
Au4 0.00023 0.00071 -0.00159

Ca2 moved by -0.00039 -0.01499 0.00001; energy -126472.967018
F1 0.00013 0.00159 -0.00015
F2 -0.00015 -0.00186 -0.00134
F3 -0.00018 0.00747 -0.00227
F4 0.00002 -0.00773 0.01225
F5 -0.00047 -0.02929 0.01055
F6 -0.00041 -0.00248 -0.01452
F7 0.00009 0.00014 0.00509
F8 -0.00028 0.00600 -0.00215
F9 -0.00037 -0.02688 -0.00358
F10 -0.00107 0.00769 0.00600
F11 0.00010 0.01148 -0.00044
F12 0.00125 0.00209 0.00333
F13 -0.00039 0.01094 -0.00089
F14 0.00079 -0.00060 -0.00592
F15 0.00261 -0.00054 0.00864
F16 0.00586 -0.01895 -0.00043
F17 -0.00035 0.00132 -0.00668
F18 0.00027 0.00906 0.00297
F19 -0.00107 0.00143 0.00073
F20 0.00021 -0.00186 0.00096
F21 0.00006 0.00059 0.00040
F22 -0.00015 -0.00065 0.00012
F23 0.00045 -0.00048 0.00011
F24 -0.00036 -0.00011 0.00078
F25 0.00025 0.00047 -0.00153
F26 -0.00058 0.00010 0.00024
F27 -0.00022 -0.00097 -0.00032
F28 0.00021 -0.00092 -0.00050
F29 0.00021 0.00062 0.00048
F30 -0.00033 -0.00027 0.00017
F31 -0.00003 0.00037 -0.00147
F32 0.00006 0.00016 0.00002
F33 -0.00104 0.00068 -0.00099
F34 -0.00004 -0.00036 0.00053
F35 -0.00010 0.00031 0.00106
F36 -0.00007 0.00001 -0.00030
K1 -0.00031 0.00838 0.00015
K2 0.00116 0.00852 0.00015
Ca1 0.00013 -0.01915 -0.02226
Ca2 -0.00763 0.11257 -0.00095
Ca3 0.00045 -0.01832 0.00125
Ca4 0.00042 -0.01919 -0.02013
Ca5 0.00016 -0.00101 0.00552
Ca6 0.00039 -0.01900 0.01972
Ca7 -0.00003 0.00075 0.00042
Ca8 -0.00007 0.00130 -0.00031
Ca9 -0.00001 -0.00154 0.00053
Ca10 -0.00022 0.00001 -0.00031
Ca11 0.00075 -0.00118 -0.00297
Ca12 0.00011 -0.00151 -0.00209
Rb1 -0.00009 -0.01025 0.01051
Rb2 -0.00004 -0.00420 -0.00127
Rb3 0.00029 0.00007 -0.00011
Rb4 0.00041 -0.00004 0.00000
Rb5 0.00005 0.00178 0.00030
Rb6 0.00085 -0.00053 0.00091
Au1 -0.00050 -0.00173 -0.00381
Au2 -0.00037 -0.00288 0.00009
Au3 0.00018 0.00053 0.00017
Au4 -0.00091 -0.00200 0.00352

Ca2 moved by 0.00004 0.00004 0.01500; energy -126472.966934
F1 0.00011 0.00064 -0.00084
F2 -0.00019 0.00011 -0.00437
F3 -0.00018 0.00411 0.00386
F4 -0.00022 -0.01386 0.00345
F5 0.00238 -0.01061 0.04889
F6 -0.00007 0.01595 -0.00264
F7 0.00015 -0.00449 -0.00399
F8 -0.00073 0.00147 0.00416
F9 -0.00295 0.00009 0.03141
F10 -0.00081 -0.00256 0.00193
F11 0.00007 0.00061 0.00797
F12 0.00072 -0.00212 0.02187
F13 -0.00029 -0.00279 0.00628
F14 0.00096 0.00457 -0.00616
F15 0.00153 -0.00475 -0.00379
F16 0.00023 0.00098 0.02847
F17 -0.00047 0.00295 -0.00293
F18 0.00044 -0.00607 0.00483
F19 -0.00111 -0.00101 0.00004
F20 0.00030 -0.00099 -0.00555
F21 0.00011 0.00035 -0.00244
F22 -0.00019 0.00024 -0.00321
F23 0.00030 -0.00077 -0.00493
F24 -0.00036 0.00002 -0.00297
F25 0.00025 0.00108 -0.00324
F26 -0.00057 -0.00068 -0.00308
F27 -0.00022 -0.00120 -0.00355
F28 0.00020 0.00018 -0.00370
F29 0.00019 0.00032 -0.00296
F30 -0.00041 -0.00026 -0.00332
F31 -0.00017 0.00045 -0.00465
F32 -0.00044 -0.00199 -0.00494
F33 -0.00055 0.00112 -0.00405
F34 -0.00005 0.00005 -0.00295
F35 -0.00017 -0.00054 -0.00457
F36 -0.00004 -0.00007 -0.00271
K1 -0.00028 0.00071 0.01271
K2 0.00136 -0.00034 0.01284
Ca1 -0.00125 0.02288 -0.01152
Ca2 -0.00043 0.00089 -0.12335
Ca3 0.00045 0.00110 -0.01192
Ca4 -0.00004 0.02080 -0.01276
Ca5 0.00018 -0.00341 0.00575
Ca6 0.00048 -0.01771 -0.01021
Ca7 -0.00010 0.00039 0.00694
Ca8 -0.00009 0.00032 0.00718
Ca9 0.00002 -0.00115 0.00640
Ca10 -0.00020 -0.00068 0.00510
Ca11 0.00062 0.00382 0.00830
Ca12 0.00019 -0.00106 0.00542
Rb1 -0.00010 -0.01139 -0.00381
Rb2 -0.00001 0.00080 -0.00167
Rb3 0.00026 0.00131 0.00237
Rb4 0.00044 0.00057 0.00394
Rb5 -0.00005 0.00054 0.00489
Rb6 0.00091 -0.00001 0.00373
Au1 0.00096 0.00224 0.00519
Au2 0.00011 0.00067 -0.00230
Au3 0.00050 0.00113 0.00476
Au4 -0.00155 -0.00306 0.00640

Ca2 moved by -0.00004 -0.00004 -0.01500; energy -126472.966935
F1 0.00013 -0.00126 0.00120
F2 0.00010 0.00028 0.00534
F3 -0.00016 -0.00459 -0.00462
F4 0.00006 0.01387 -0.00214
F5 -0.00159 0.00972 -0.04845
F6 -0.00149 -0.01591 0.00275
F7 0.00011 0.00253 0.00205
F8 -0.00041 -0.00119 -0.00399
F9 0.00250 -0.00101 -0.03165
F10 -0.00083 0.00292 -0.00208
F11 0.00018 0.00002 -0.00926
F12 0.00144 0.00237 -0.02183
F13 -0.00036 0.00182 -0.00582
F14 -0.00045 -0.00494 0.00424
F15 0.00255 0.00500 0.00906
F16 -0.00005 0.00082 -0.02813
F17 -0.00033 -0.00292 0.00129
F18 0.00040 0.00625 -0.00447
F19 -0.00117 0.00076 0.00207
F20 0.00009 0.00116 0.00510
F21 -0.00005 0.00016 0.00281
F22 -0.00012 -0.00083 0.00329
F23 0.00058 0.00026 0.00444
F24 -0.00036 0.00019 0.00383
F25 0.00025 -0.00028 0.00310
F26 -0.00058 0.00033 0.00336
F27 -0.00021 -0.00025 0.00272
F28 0.00025 -0.00120 0.00286
F29 0.00023 0.00047 0.00371
F30 -0.00025 -0.00044 0.00347
F31 0.00005 -0.00024 0.00179
F32 0.00026 0.00072 0.00222
F33 -0.00190 -0.00090 0.00401
F34 -0.00002 -0.00040 0.00368
F35 -0.00009 0.00086 0.00353
F36 -0.00009 -0.00040 0.00237
K1 -0.00017 0.00103 -0.01345
K2 0.00003 0.00154 -0.01244
Ca1 -0.00113 -0.02055 0.00857
Ca2 0.00029 -0.00052 0.12288
Ca3 0.00045 -0.00042 0.01335
Ca4 0.00034 -0.02057 0.01223
Ca5 0.00018 0.00263 -0.00405
Ca6 0.00008 0.01650 0.01255
Ca7 0.00011 0.00076 -0.00661
Ca8 -0.00005 0.00124 -0.00708
Ca9 -0.00005 -0.00092 -0.00513
Ca10 -0.00023 0.00057 -0.00667
Ca11 0.00078 -0.00391 -0.00465
Ca12 0.00006 -0.00163 -0.00780
Rb1 -0.00030 0.01148 0.00359
Rb2 0.00001 0.00057 0.00040
Rb3 0.00030 0.00066 -0.00276
Rb4 0.00038 -0.00075 -0.00304
Rb5 0.00011 0.00127 -0.00354
Rb6 0.00090 0.00058 -0.00169
Au1 -0.00100 -0.00297 -0.00612
Au2 -0.00024 -0.00057 -0.00016
Au3 -0.00030 -0.00163 -0.00581
Au4 0.00087 0.00177 -0.00445

Ca3 moved by 0.01500 -0.00002 0.00001; energy -126472.966970
F1 0.00008 -0.00031 0.00018
F2 -0.00005 0.00020 0.00047
F3 0.00426 -0.00034 -0.00043
F4 -0.00007 -0.00018 0.00028
F5 0.00036 -0.00002 -0.00039
F6 -0.00079 0.00005 0.00018
F7 0.00017 -0.00097 -0.00097
F8 0.00088 0.00085 0.00092
F9 -0.00027 -0.00010 0.00044
F10 -0.00009 0.00021 -0.00008
F11 0.05219 -0.00302 -0.00068
F12 0.00128 0.00014 0.00005
F13 0.04971 -0.00028 0.00015
F14 0.00024 -0.00021 -0.00094
F15 0.00204 0.00011 0.00261
F16 -0.00006 0.00097 0.00016
F17 -0.00036 0.00002 -0.00079
F18 0.00504 0.00025 -0.00007
F19 -0.00120 -0.00007 0.00102
F20 0.00020 0.00009 -0.00021
F21 0.00003 0.00025 0.00018
F22 -0.00015 -0.00029 0.00003
F23 0.00044 -0.00026 -0.00025
F24 -0.00036 0.00011 0.00043
F25 0.00025 0.00040 -0.00007
F26 -0.00058 -0.00017 0.00014
F27 -0.00021 -0.00072 -0.00042
F28 0.00023 -0.00051 -0.00042
F29 0.00021 0.00040 0.00037
F30 -0.00033 -0.00035 0.00007
F31 -0.00006 0.00011 -0.00143
F32 -0.00009 -0.00064 -0.00137
F33 -0.00122 0.00011 -0.00003
F34 -0.00004 -0.00018 0.00036
F35 -0.00013 0.00016 -0.00052
F36 -0.00006 -0.00024 -0.00017
K1 -0.00022 0.00088 -0.00043
K2 0.00071 0.00059 0.00026
Ca1 -0.00046 0.00113 -0.00156
Ca2 0.00003 -0.00045 0.00009
Ca3 -0.11889 0.00331 0.00030
Ca4 0.00191 -0.00019 0.00010
Ca5 0.00018 -0.00039 0.00084
Ca6 0.00208 -0.00066 0.00096
Ca7 0.00001 0.00058 0.00017
Ca8 -0.00007 0.00078 0.00006
Ca9 -0.00001 -0.00104 0.00064
Ca10 -0.00022 -0.00005 -0.00078
Ca11 0.00070 -0.00007 0.00181
Ca12 0.00013 -0.00135 -0.00119
Rb1 0.00055 -0.00008 -0.00016
Rb2 0.00101 0.00069 -0.00059
Rb3 0.00028 0.00099 -0.00019
Rb4 0.00041 -0.00009 0.00046
Rb5 0.00003 0.00091 0.00067
Rb6 0.00090 0.00029 0.00102
Au1 -0.00002 -0.00036 -0.00045
Au2 -0.00017 -0.00019 -0.00128
Au3 0.00010 -0.00025 -0.00052
Au4 -0.00034 -0.00065 0.00097

Ca3 moved by -0.01500 0.00002 -0.00001; energy -126472.966957
F1 0.00015 -0.00029 0.00020
F2 -0.00005 0.00020 0.00047
F3 -0.00459 -0.00013 -0.00021
F4 -0.00010 -0.00015 0.00027
F5 0.00035 -0.00003 -0.00040
F6 -0.00077 0.00003 0.00017
F7 0.00009 -0.00098 -0.00099
F8 -0.00205 -0.00064 -0.00086
F9 -0.00029 -0.00014 0.00042
F10 -0.00155 0.00017 -0.00002
F11 -0.05189 0.00015 -0.00091
F12 0.00089 0.00014 0.00000
F13 -0.05041 0.00255 -0.00077
F14 0.00027 -0.00019 -0.00097
F15 0.00205 0.00008 0.00264
F16 0.00020 0.00091 0.00015
F17 -0.00045 0.00003 -0.00082
F18 -0.00421 -0.00015 0.00041
F19 -0.00108 -0.00018 0.00111
F20 0.00020 0.00009 -0.00022
F21 0.00003 0.00025 0.00020
F22 -0.00015 -0.00030 0.00005
F23 0.00044 -0.00026 -0.00023
F24 -0.00036 0.00010 0.00044
F25 0.00025 0.00040 -0.00006
F26 -0.00058 -0.00017 0.00016
F27 -0.00021 -0.00072 -0.00040
F28 0.00023 -0.00051 -0.00040
F29 0.00021 0.00040 0.00039
F30 -0.00033 -0.00035 0.00009
F31 -0.00006 0.00011 -0.00141
F32 -0.00009 -0.00063 -0.00135
F33 -0.00123 0.00011 0.00000
F34 -0.00004 -0.00018 0.00038
F35 -0.00013 0.00016 -0.00051
F36 -0.00006 -0.00024 -0.00015
K1 -0.00022 0.00087 -0.00041
K2 0.00071 0.00061 0.00026
Ca1 -0.00193 0.00133 -0.00161
Ca2 0.00004 -0.00041 0.00011
Ca3 0.11979 -0.00225 0.00263
Ca4 -0.00161 0.00033 -0.00024
Ca5 0.00018 -0.00041 0.00084
Ca6 -0.00152 -0.00069 0.00106
Ca7 0.00001 0.00057 0.00013
Ca8 -0.00007 0.00078 0.00002
Ca9 -0.00001 -0.00104 0.00060
Ca10 -0.00022 -0.00005 -0.00081
Ca11 0.00070 -0.00003 0.00183
Ca12 0.00013 -0.00134 -0.00122
Rb1 -0.00095 0.00019 0.00009
Rb2 -0.00101 0.00066 -0.00075
Rb3 0.00028 0.00099 -0.00021
Rb4 0.00041 -0.00009 0.00044
Rb5 0.00003 0.00090 0.00066
Rb6 0.00091 0.00029 0.00100
Au1 -0.00002 -0.00037 -0.00048
Au2 0.00006 0.00030 -0.00125
Au3 0.00010 -0.00025 -0.00053
Au4 -0.00034 -0.00065 0.00097

Ca3 moved by 0.00039 0.01499 -0.00001; energy -126472.966587
F1 0.00015 0.00199 -0.00032
F2 -0.00013 -0.00162 -0.00134
F3 -0.00003 0.01495 -0.00603
F4 -0.00003 -0.00830 0.00315
F5 0.00031 -0.00796 0.00017
F6 -0.00093 -0.00741 -0.00339
F7 0.00012 -0.00112 0.00583
F8 0.00139 0.02032 0.00116
F9 -0.00041 -0.00947 0.00027
F10 -0.00071 -0.00200 0.01244
F11 -0.00010 0.05085 0.00074
F12 0.00081 -0.01207 0.00061
F13 -0.00030 0.04920 -0.00820
F14 0.00056 -0.00192 -0.00379
F15 0.00230 -0.00231 0.00556
F16 0.00024 -0.01072 -0.00008
F17 -0.00035 -0.00017 -0.00712
F18 0.00030 0.01817 0.00407
F19 -0.00100 0.00277 -0.00048
F20 0.00019 -0.00143 0.00093
F21 0.00007 0.00072 0.00008
F22 -0.00015 -0.00060 -0.00012
F23 0.00044 -0.00049 -0.00022
F24 -0.00036 -0.00002 0.00058
F25 0.00025 0.00050 -0.00178
F26 -0.00058 0.00004 -0.00005
F27 -0.00022 -0.00100 -0.00053
F28 0.00021 -0.00093 -0.00069
F29 0.00020 0.00063 0.00019
F30 -0.00033 -0.00030 -0.00009
F31 -0.00007 0.00031 -0.00183
F32 -0.00001 -0.00005 -0.00041
F33 -0.00106 0.00045 -0.00101
F34 -0.00004 -0.00031 0.00028
F35 -0.00009 0.00057 0.00087
F36 -0.00006 0.00001 -0.00052
K1 -0.00025 0.00519 -0.00146
K2 0.00091 0.00488 0.00116
Ca1 -0.00127 0.02300 -0.01434
Ca2 -0.00004 0.01824 0.00079
Ca3 -0.00003 -0.16971 -0.00462
Ca4 -0.00005 0.02156 -0.02025
Ca5 0.00016 -0.00053 0.00599
Ca6 0.00033 0.01800 0.02315
Ca7 -0.00003 0.00087 0.00088
Ca8 -0.00007 0.00123 0.00019
Ca9 -0.00001 -0.00152 0.00108
Ca10 -0.00022 -0.00005 0.00016
Ca11 0.00081 -0.00181 -0.00320
Ca12 0.00012 -0.00170 -0.00154
Rb1 -0.00028 0.01071 0.00837
Rb2 -0.00007 -0.00872 -0.00408
Rb3 0.00029 0.00013 0.00006
Rb4 0.00041 0.00000 0.00030
Rb5 0.00004 0.00176 0.00037
Rb6 0.00087 -0.00031 0.00160
Au1 -0.00017 -0.00091 -0.00259
Au2 -0.00147 -0.01063 0.00614
Au3 0.00019 0.00054 0.00043
Au4 -0.00063 -0.00160 0.00248

Ca3 moved by -0.00039 -0.01499 0.00001; energy -126472.966570
F1 0.00009 -0.00261 0.00067
F2 0.00004 0.00201 0.00228
F3 -0.00030 -0.01580 0.00484
F4 -0.00013 0.00800 -0.00262
F5 0.00040 0.00790 -0.00094
F6 -0.00063 0.00747 0.00377
F7 0.00015 -0.00083 -0.00781
F8 -0.00252 -0.01973 -0.00023
F9 -0.00015 0.00922 0.00062
F10 -0.00093 0.00242 -0.01245
F11 0.00023 -0.05213 -0.00218
F12 0.00135 0.01226 -0.00050
F13 -0.00024 -0.04865 0.00796
F14 -0.00004 0.00152 0.00186
F15 0.00179 0.00251 -0.00029
F16 -0.00010 0.01256 0.00043
F17 -0.00046 0.00020 0.00550
F18 0.00052 -0.01876 -0.00278
F19 -0.00129 -0.00303 0.00261
F20 0.00021 0.00160 -0.00137
F21 0.00000 -0.00022 0.00029
F22 -0.00015 0.00001 0.00019
F23 0.00044 -0.00002 -0.00027
F24 -0.00036 0.00023 0.00029
F25 0.00025 0.00029 0.00164
F26 -0.00058 -0.00038 0.00032
F27 -0.00021 -0.00044 -0.00030
F28 0.00025 -0.00009 -0.00014
F29 0.00021 0.00017 0.00056
F30 -0.00032 -0.00040 0.00025
F31 -0.00005 -0.00009 -0.00103
F32 -0.00018 -0.00121 -0.00230
F33 -0.00139 -0.00023 0.00097
F34 -0.00004 -0.00004 0.00045
F35 -0.00017 -0.00025 -0.00192
F36 -0.00006 -0.00049 0.00018
K1 -0.00019 -0.00344 0.00063
K2 0.00051 -0.00367 -0.00066
Ca1 -0.00111 -0.02066 0.01108
Ca2 0.00011 -0.01908 -0.00064
Ca3 0.00093 0.17169 0.00550
Ca4 0.00036 -0.02142 0.02011
Ca5 0.00020 -0.00024 -0.00429
Ca6 0.00022 -0.01920 -0.02119
Ca7 0.00005 0.00028 -0.00055
Ca8 -0.00007 0.00032 -0.00009
Ca9 -0.00002 -0.00056 0.00018
Ca10 -0.00022 -0.00005 -0.00173
Ca11 0.00059 0.00172 0.00686
Ca12 0.00014 -0.00099 -0.00084
Rb1 -0.00013 -0.01056 -0.00842
Rb2 0.00006 0.01005 0.00288
Rb3 0.00027 0.00185 -0.00045
Rb4 0.00041 -0.00018 0.00061
Rb5 0.00002 0.00005 0.00097
Rb6 0.00093 0.00088 0.00043
Au1 0.00013 0.00018 0.00165
Au2 0.00135 0.01073 -0.00865
Au3 0.00001 -0.00104 -0.00147
Au4 -0.00005 0.00030 -0.00052

Ca3 moved by 0.00004 0.00004 0.01500; energy -126472.966960
F1 0.00006 -0.00149 -0.00569
F2 -0.00012 -0.00141 -0.00139
F3 -0.00014 -0.00477 0.01334
F4 -0.00007 0.00515 0.00410
F5 0.00025 -0.00167 0.00591
F6 -0.00088 -0.00613 0.00243
F7 0.00011 0.00220 -0.00231
F8 0.00149 0.01455 0.02697
F9 -0.00025 0.00174 0.00505
F10 -0.00111 0.01178 -0.00158
F11 -0.00011 0.00255 0.02628
F12 0.00085 0.00260 0.00971
F13 0.00048 -0.01014 0.02633
F14 0.00012 -0.00170 0.00010
F15 0.00216 0.00127 0.00193
F16 -0.00002 -0.00025 0.01114
F17 -0.00041 -0.00335 -0.00448
F18 0.00045 -0.00437 0.02390
F19 -0.00085 0.00294 -0.00515
F20 0.00019 0.00124 -0.00133
F21 0.00015 0.00106 -0.00326
F22 -0.00018 -0.00031 -0.00327
F23 0.00030 -0.00065 -0.00463
F24 -0.00035 0.00044 -0.00280
F25 0.00024 0.00000 -0.00436
F26 -0.00056 -0.00047 -0.00399
F27 -0.00022 -0.00132 -0.00353
F28 0.00017 -0.00038 -0.00371
F29 0.00018 0.00039 -0.00360
F30 -0.00041 -0.00029 -0.00360
F31 -0.00030 0.00025 -0.00561
F32 -0.00028 -0.00083 -0.00412
F33 -0.00061 0.00016 -0.00403
F34 -0.00005 0.00001 -0.00316
F35 -0.00012 0.00102 -0.00440
F36 -0.00004 -0.00033 -0.00358
K1 -0.00022 0.00057 -0.00214
K2 0.00077 0.00163 -0.00021
Ca1 -0.00092 -0.01308 -0.01142
Ca2 0.00004 -0.00091 -0.01256
Ca3 -0.00094 -0.00498 -0.12095
Ca4 0.00045 -0.01855 -0.01397
Ca5 0.00013 0.00341 0.00790
Ca6 0.00041 0.02194 -0.00810
Ca7 -0.00011 0.00105 0.00745
Ca8 -0.00009 0.00056 0.00709
Ca9 0.00003 -0.00134 0.00781
Ca10 -0.00020 0.00003 0.00629
Ca11 0.00085 -0.00506 0.00680
Ca12 0.00019 -0.00206 0.00605
Rb1 -0.00014 0.00923 -0.00690
Rb2 0.00015 -0.00214 0.01137
Rb3 0.00028 0.00043 0.00455
Rb4 0.00044 0.00018 0.00407
Rb5 -0.00004 0.00104 0.00357
Rb6 0.00100 0.00063 0.00626
Au1 0.00012 0.00048 0.00168
Au2 -0.00207 -0.00228 0.01577
Au3 0.00040 0.00062 0.00348
Au4 -0.00053 -0.00099 0.00250

Ca3 moved by -0.00004 -0.00004 -0.01500; energy -126472.966952
F1 0.00017 0.00089 0.00608
F2 0.00003 0.00181 0.00232
F3 -0.00019 0.00331 -0.01582
F4 -0.00010 -0.00545 -0.00350
F5 0.00046 0.00161 -0.00665
F6 -0.00069 0.00622 -0.00211
F7 0.00015 -0.00412 0.00038
F8 -0.00253 -0.01270 -0.02445
F9 -0.00031 -0.00195 -0.00420
F10 -0.00053 -0.01153 0.00142
F11 0.00033 -0.00159 -0.02742
F12 0.00132 -0.00225 -0.00963
F13 -0.00113 0.00916 -0.02551
F14 0.00039 0.00128 -0.00196
F15 0.00192 -0.00108 0.00328
F16 0.00016 0.00205 -0.01081
F17 -0.00039 0.00343 0.00283
F18 0.00036 0.00323 -0.02201
F19 -0.00143 -0.00317 0.00722
F20 0.00020 -0.00105 0.00091
F21 -0.00009 -0.00056 0.00363
F22 -0.00013 -0.00027 0.00334
F23 0.00058 0.00013 0.00413
F24 -0.00037 -0.00022 0.00367
F25 0.00025 0.00081 0.00422
F26 -0.00060 0.00012 0.00427
F27 -0.00021 -0.00012 0.00270
F28 0.00029 -0.00065 0.00287
F29 0.00023 0.00040 0.00435
F30 -0.00025 -0.00042 0.00375
F31 0.00018 -0.00004 0.00275
F32 0.00010 -0.00045 0.00139
F33 -0.00184 0.00005 0.00399
F34 -0.00002 -0.00036 0.00388
F35 -0.00014 -0.00069 0.00336
F36 -0.00009 -0.00014 0.00325
K1 -0.00022 0.00118 0.00126
K2 0.00065 -0.00043 0.00076
Ca1 -0.00147 0.01532 0.00847
Ca2 0.00003 0.00006 0.01271
Ca3 0.00181 0.00621 0.11963
Ca4 -0.00014 0.01870 0.01342
Ca5 0.00022 -0.00424 -0.00620
Ca6 0.00015 -0.02325 0.01045
Ca7 0.00012 0.00010 -0.00712
Ca8 -0.00005 0.00099 -0.00698
Ca9 -0.00005 -0.00074 -0.00654
Ca10 -0.00023 -0.00015 -0.00786
Ca11 0.00055 0.00490 -0.00316
Ca12 0.00006 -0.00064 -0.00843
Rb1 -0.00026 -0.00910 0.00666
Rb2 -0.00016 0.00353 -0.01275
Rb3 0.00028 0.00155 -0.00495
Rb4 0.00039 -0.00035 -0.00316
Rb5 0.00011 0.00077 -0.00223
Rb6 0.00081 -0.00004 -0.00421
Au1 -0.00015 -0.00121 -0.00258
Au2 0.00192 0.00245 -0.01804
Au3 -0.00020 -0.00111 -0.00450
Au4 -0.00015 -0.00030 -0.00058

Ca4 moved by 0.01500 -0.00002 0.00001; energy -126472.967006
F1 0.00012 -0.00031 0.00018
F2 -0.00005 0.00020 0.00047
F3 -0.00008 -0.00024 -0.00038
F4 0.04290 -0.00463 0.00123
F5 0.00070 -0.00002 -0.00037
F6 -0.00073 0.00003 0.00019
F7 0.00305 -0.00109 -0.00133
F8 -0.00063 0.00018 0.00008
F9 -0.00030 -0.00010 0.00046
F10 -0.00082 0.00020 -0.00005
F11 0.00391 0.00045 -0.00106
F12 0.00109 0.00017 0.00004
F13 -0.00033 -0.00047 0.00022
F14 0.00027 -0.00019 -0.00096
F15 0.00204 0.00010 0.00263
F16 0.00350 0.00095 0.00040
F17 -0.00040 0.00002 -0.00081
F18 0.05846 -0.00068 0.00026
F19 -0.00115 -0.00010 0.00106
F20 0.00014 0.00005 -0.00025
F21 0.00003 0.00026 0.00019
F22 -0.00015 -0.00029 0.00004
F23 0.00044 -0.00026 -0.00024
F24 -0.00036 0.00010 0.00044
F25 0.00025 0.00040 -0.00007
F26 -0.00058 -0.00017 0.00014
F27 -0.00021 -0.00072 -0.00041
F28 0.00023 -0.00051 -0.00042
F29 0.00021 0.00040 0.00038
F30 -0.00033 -0.00035 0.00008
F31 -0.00006 0.00011 -0.00143
F32 -0.00009 -0.00063 -0.00136
F33 -0.00122 0.00011 -0.00003
F34 -0.00004 -0.00018 0.00037
F35 -0.00009 0.00016 -0.00048
F36 -0.00006 -0.00024 -0.00016
K1 -0.00158 0.00098 -0.00043
K2 0.00071 0.00060 0.00025
Ca1 -0.00120 0.00113 -0.00157
Ca2 0.00180 -0.00076 -0.00023
Ca3 0.00222 0.00007 0.00093
Ca4 -0.11376 0.00560 -0.00057
Ca5 0.00018 -0.00040 0.00084
Ca6 -0.00073 -0.00060 0.00099
Ca7 0.00001 0.00058 0.00016
Ca8 -0.00007 0.00078 0.00005
Ca9 -0.00001 -0.00104 0.00063
Ca10 -0.00022 -0.00005 -0.00079
Ca11 0.00167 0.00000 0.00186
Ca12 0.00013 -0.00135 -0.00121
Rb1 -0.00021 0.00002 -0.00007
Rb2 0.00000 0.00068 -0.00064
Rb3 0.00028 0.00099 -0.00020
Rb4 0.00041 -0.00009 0.00045
Rb5 0.00003 0.00091 0.00067
Rb6 0.00091 0.00028 0.00102
Au1 -0.00002 -0.00037 -0.00046
Au2 0.00017 0.00012 -0.00121
Au3 0.00010 -0.00025 -0.00052
Au4 -0.00034 -0.00065 0.00098

Ca4 moved by -0.01500 0.00002 -0.00001; energy -126472.967002
F1 0.00012 -0.00030 0.00018
F2 -0.00005 0.00019 0.00046
F3 -0.00026 -0.00022 -0.00036
F4 -0.04297 0.00126 0.00002
F5 0.00001 -0.00006 -0.00035
F6 -0.00084 0.00005 0.00014
F7 -0.00279 -0.00084 -0.00088
F8 -0.00051 0.00006 0.00009
F9 -0.00026 -0.00016 0.00042
F10 -0.00082 0.00018 -0.00005
F11 -0.00366 0.00018 -0.00018
F12 0.00108 0.00011 0.00005
F13 -0.00032 -0.00047 0.00026
F14 0.00024 -0.00022 -0.00093
F15 0.00204 0.00009 0.00261
F16 -0.00335 0.00096 0.00009
F17 -0.00040 0.00003 -0.00084
F18 -0.05770 0.00461 0.00025
F19 -0.00112 -0.00011 0.00101
F20 0.00026 0.00012 -0.00019
F21 0.00003 0.00025 0.00017
F22 -0.00015 -0.00029 0.00003
F23 0.00044 -0.00026 -0.00026
F24 -0.00036 0.00011 0.00042
F25 0.00025 0.00040 -0.00008
F26 -0.00058 -0.00018 0.00013
F27 -0.00021 -0.00072 -0.00042
F28 0.00023 -0.00051 -0.00042
F29 0.00021 0.00040 0.00036
F30 -0.00033 -0.00035 0.00007
F31 -0.00006 0.00010 -0.00144
F32 -0.00009 -0.00064 -0.00137
F33 -0.00122 0.00011 -0.00003
F34 -0.00004 -0.00017 0.00035
F35 -0.00016 0.00017 -0.00055
F36 -0.00006 -0.00024 -0.00018
K1 0.00114 0.00080 -0.00043
K2 0.00071 0.00061 0.00028
Ca1 -0.00119 0.00120 -0.00158
Ca2 -0.00174 -0.00012 0.00023
Ca3 -0.00130 0.00066 0.00033
Ca4 0.11403 -0.00627 -0.00045
Ca5 0.00018 -0.00040 0.00087
Ca6 0.00128 -0.00067 0.00124
Ca7 0.00001 0.00058 0.00018
Ca8 -0.00007 0.00077 0.00007
Ca9 -0.00001 -0.00104 0.00065
Ca10 -0.00022 -0.00006 -0.00077
Ca11 -0.00027 -0.00012 0.00185
Ca12 0.00013 -0.00135 -0.00117
Rb1 -0.00020 0.00010 -0.00009
Rb2 0.00000 0.00067 -0.00064
Rb3 0.00028 0.00099 -0.00019
Rb4 0.00041 -0.00009 0.00046
Rb5 0.00003 0.00090 0.00068
Rb6 0.00090 0.00030 0.00104
Au1 -0.00002 -0.00036 -0.00045
Au2 -0.00031 0.00003 -0.00117
Au3 0.00010 -0.00024 -0.00050
Au4 -0.00034 -0.00064 0.00096

Ca4 moved by 0.00039 0.01499 -0.00001; energy -126472.966540
F1 0.00012 0.00017 0.00102
F2 -0.00006 0.00043 -0.00043
F3 -0.00016 0.00341 0.00644
F4 -0.00177 0.04788 -0.00501
F5 0.00009 -0.01391 -0.00253
F6 -0.00074 0.00427 -0.00447
F7 0.00008 0.01425 -0.00062
F8 -0.00049 -0.00693 -0.00116
F9 -0.00025 -0.00525 -0.00504
F10 -0.00077 -0.00284 0.00056
F11 0.00032 0.01927 0.00022
F12 0.00108 -0.00687 -0.00127
F13 -0.00031 -0.00927 0.00391
F14 -0.00037 -0.00622 0.00326
F15 0.00184 -0.00117 0.00123
F16 0.00025 0.02790 0.01176
F17 -0.00041 0.00146 -0.00088
F18 -0.00011 0.05447 -0.00177
F19 -0.00090 0.00363 -0.00378
F20 0.00008 0.00226 0.00575
F21 0.00008 0.00113 -0.00045
F22 -0.00016 -0.00007 -0.00009
F23 0.00043 -0.00036 -0.00052
F24 -0.00035 0.00066 0.00082
F25 0.00025 0.00068 -0.00011
F26 -0.00058 -0.00030 -0.00009
F27 -0.00022 -0.00092 -0.00043
F28 0.00019 -0.00134 -0.00033
F29 0.00021 0.00062 0.00014
F30 -0.00033 -0.00062 -0.00013
F31 -0.00018 -0.00020 -0.00220
F32 -0.00014 -0.00096 -0.00176
F33 -0.00123 -0.00079 -0.00023
F34 -0.00004 0.00002 0.00034
F35 -0.00008 0.00199 -0.00004
F36 -0.00006 -0.00009 -0.00025
K1 -0.00023 0.01360 -0.01603
K2 0.00069 0.00057 0.00283
Ca1 -0.00118 0.01157 -0.00053
Ca2 -0.00021 0.01886 0.02061
Ca3 0.00027 0.02185 -0.01803
Ca4 0.00292 -0.17601 0.00315
Ca5 0.00019 -0.00199 0.00085
Ca6 0.00013 -0.02116 0.00042
Ca7 -0.00002 0.00164 0.00059
Ca8 -0.00007 0.00072 0.00002
Ca9 -0.00001 -0.00106 0.00133
Ca10 -0.00022 -0.00047 -0.00059
Ca11 0.00095 -0.01246 0.00021
Ca12 0.00012 -0.00273 -0.00109
Rb1 -0.00010 0.01058 -0.00117
Rb2 -0.00002 0.00137 -0.00288
Rb3 0.00027 0.00117 -0.00038
Rb4 0.00042 0.00015 0.00067
Rb5 0.00005 0.00169 -0.00115
Rb6 0.00099 0.00078 0.00346
Au1 0.00018 0.00012 0.00053
Au2 -0.00097 0.00356 0.00746
Au3 0.00014 -0.00006 0.00005
Au4 0.00051 0.00124 -0.00222

Ca4 moved by -0.00039 -0.01499 0.00001; energy -126472.966540
F1 0.00011 -0.00078 -0.00064
F2 -0.00003 -0.00004 0.00137
F3 -0.00017 -0.00386 -0.00717
F4 0.00156 -0.04987 0.00599
F5 0.00062 0.01397 0.00182
F6 -0.00082 -0.00421 0.00480
F7 0.00018 -0.01616 -0.00138
F8 -0.00064 0.00722 0.00127
F9 -0.00030 0.00500 0.00595
F10 -0.00087 0.00322 -0.00064
F11 -0.00006 -0.01797 -0.00238
F12 0.00109 0.00717 0.00137
F13 -0.00034 0.00831 -0.00341
F14 0.00089 0.00583 -0.00520
F15 0.00225 0.00137 0.00403
F16 -0.00010 -0.02652 -0.01262
F17 -0.00039 -0.00140 -0.00075
F18 0.00104 -0.05244 0.00207
F19 -0.00138 -0.00379 0.00584
F20 0.00031 -0.00216 -0.00618
F21 -0.00002 -0.00061 0.00083
F22 -0.00015 -0.00052 0.00017
F23 0.00045 -0.00016 0.00003
F24 -0.00037 -0.00046 0.00006
F25 0.00025 0.00012 -0.00003
F26 -0.00058 -0.00004 0.00037
F27 -0.00021 -0.00053 -0.00039
F28 0.00027 0.00031 -0.00051
F29 0.00021 0.00018 0.00062
F30 -0.00032 -0.00008 0.00028
F31 0.00006 0.00041 -0.00066
F32 -0.00004 -0.00031 -0.00095
F33 -0.00122 0.00102 0.00018
F34 -0.00004 -0.00038 0.00039
F35 -0.00018 -0.00166 -0.00094
F36 -0.00007 -0.00038 -0.00008
K1 -0.00021 -0.01187 0.01534
K2 0.00073 0.00064 -0.00231
Ca1 -0.00122 -0.00925 -0.00264
Ca2 0.00028 -0.01972 -0.02065
Ca3 0.00063 -0.02113 0.01929
Ca4 -0.00270 0.17571 -0.00158
Ca5 0.00017 0.00119 0.00084
Ca6 0.00043 0.01989 0.00183
Ca7 0.00003 -0.00048 -0.00026
Ca8 -0.00007 0.00085 0.00007
Ca9 -0.00002 -0.00102 -0.00007
Ca10 -0.00022 0.00036 -0.00099
Ca11 0.00045 0.01232 0.00325
Ca12 0.00013 0.00003 -0.00133
Rb1 -0.00030 -0.01048 0.00104
Rb2 0.00001 -0.00001 0.00158
Rb3 0.00028 0.00081 -0.00002
Rb4 0.00041 -0.00032 0.00023
Rb5 0.00002 0.00015 0.00249
Rb6 0.00082 -0.00022 -0.00141
Au1 -0.00021 -0.00085 -0.00146
Au2 0.00082 -0.00351 -0.00984
Au3 0.00005 -0.00043 -0.00109
Au4 -0.00119 -0.00256 0.00418

Ca4 moved by 0.00004 0.00004 0.01500; energy -126472.966577
F1 0.00010 0.00042 -0.00291
F2 -0.00017 -0.00129 -0.00310
F3 -0.00019 0.00456 -0.00491
F4 0.00095 -0.00533 0.03051
F5 0.00031 -0.00353 0.01144
F6 -0.00089 -0.00345 -0.00620
F7 -0.00007 -0.00189 0.04027
F8 -0.00122 -0.00075 0.01126
F9 -0.00035 -0.00523 0.00009
F10 -0.00083 0.00156 -0.00020
F11 -0.00002 0.00106 0.01978
F12 0.00097 -0.00140 0.00392
F13 -0.00034 0.00514 0.00264
F14 -0.00002 0.00114 0.00211
F15 0.00174 -0.00123 0.00026
F16 0.00041 0.01338 0.03950
F17 -0.00034 0.00034 -0.00730
F18 0.00032 -0.00004 0.02502
F19 -0.00160 -0.00665 0.00241
F20 0.00021 0.00729 -0.00384
F21 0.00003 -0.00056 -0.00304
F22 -0.00018 -0.00012 -0.00326
F23 0.00031 -0.00065 -0.00455
F24 -0.00036 0.00079 -0.00354
F25 0.00025 0.00059 -0.00428
F26 -0.00057 -0.00063 -0.00322
F27 -0.00021 -0.00077 -0.00322
F28 0.00024 0.00085 -0.00299
F29 0.00019 -0.00006 -0.00349
F30 -0.00039 -0.00030 -0.00289
F31 -0.00023 -0.00012 -0.00434
F32 -0.00031 -0.00123 -0.00404
F33 -0.00107 -0.00027 -0.00128
F34 -0.00005 0.00021 -0.00337
F35 -0.00025 -0.00041 -0.00991
F36 -0.00004 -0.00024 -0.00311
K1 -0.00020 -0.01244 -0.00467
K2 0.00081 0.00296 0.00384
Ca1 -0.00103 0.00148 -0.00345
Ca2 -0.00045 0.01968 -0.01232
Ca3 0.00062 -0.01981 -0.01287
Ca4 -0.00005 0.00248 -0.17063
Ca5 0.00015 -0.00038 0.00822
Ca6 0.00007 -0.00302 0.02534
Ca7 -0.00001 0.00009 0.00532
Ca8 -0.00009 -0.00020 0.00718
Ca9 0.00001 -0.00055 0.00655
Ca10 -0.00020 -0.00018 0.00593
Ca11 0.00049 0.00173 0.02541
Ca12 0.00023 -0.00078 0.00791
Rb1 -0.00016 0.00088 -0.00654
Rb2 0.00001 -0.00149 0.00206
Rb3 0.00027 0.00069 0.00323
Rb4 0.00044 0.00030 0.00361
Rb5 -0.00006 -0.00159 0.00455
Rb6 0.00104 0.00229 0.00372
Au1 0.00038 0.00101 0.00257
Au2 0.00132 0.00493 -0.01005
Au3 0.00045 0.00099 0.00412
Au4 -0.00026 -0.00037 0.00055

Ca4 moved by -0.00004 -0.00004 -0.01500; energy -126472.966580
F1 0.00014 -0.00104 0.00328
F2 0.00008 0.00169 0.00404
F3 -0.00014 -0.00509 0.00416
F4 -0.00114 0.00524 -0.03018
F5 0.00039 0.00342 -0.01224
F6 -0.00067 0.00356 0.00657
F7 0.00029 -0.00012 -0.03783
F8 0.00007 0.00106 -0.01109
F9 -0.00020 0.00501 0.00076
F10 -0.00081 -0.00119 0.00008
F11 0.00030 0.00068 -0.02265
F12 0.00120 0.00168 -0.00386
F13 -0.00031 -0.00609 -0.00220
F14 0.00053 -0.00156 -0.00399
F15 0.00234 0.00143 0.00497
F16 -0.00026 -0.01355 -0.04214
F17 -0.00046 -0.00029 0.00570
F18 0.00055 -0.00016 -0.02485
F19 -0.00069 0.00634 -0.00027
F20 0.00019 -0.00703 0.00341
F21 0.00003 0.00105 0.00341
F22 -0.00012 -0.00047 0.00333
F23 0.00057 0.00013 0.00405
F24 -0.00036 -0.00058 0.00440
F25 0.00025 0.00022 0.00413
F26 -0.00059 0.00028 0.00350
F27 -0.00021 -0.00067 0.00239
F28 0.00022 -0.00187 0.00216
F29 0.00023 0.00085 0.00424
F30 -0.00026 -0.00040 0.00305
F31 0.00011 0.00033 0.00148
F32 0.00013 -0.00005 0.00132
F33 -0.00138 0.00048 0.00126
F34 -0.00002 -0.00056 0.00409
F35 0.00000 0.00073 0.00883
F36 -0.00009 -0.00024 0.00278
K1 -0.00025 0.01412 0.00367
K2 0.00061 -0.00177 -0.00331
Ca1 -0.00136 0.00085 0.00036
Ca2 0.00052 -0.02059 0.01266
Ca3 0.00028 0.02047 0.01451
Ca4 0.00034 -0.00107 0.17068
Ca5 0.00020 -0.00042 -0.00654
Ca6 0.00049 0.00182 -0.02347
Ca7 0.00002 0.00106 -0.00500
Ca8 -0.00005 0.00174 -0.00707
Ca9 -0.00004 -0.00151 -0.00529
Ca10 -0.00023 0.00008 -0.00750
Ca11 0.00090 -0.00183 -0.02151
Ca12 0.00002 -0.00191 -0.01027
Rb1 -0.00024 -0.00077 0.00639
Rb2 -0.00002 0.00287 -0.00334
Rb3 0.00028 0.00129 -0.00362
Rb4 0.00039 -0.00048 -0.00270
Rb5 0.00013 0.00338 -0.00321
Rb6 0.00077 -0.00170 -0.00168
Au1 -0.00042 -0.00174 -0.00348
Au2 -0.00144 -0.00487 0.00749
Au3 -0.00026 -0.00148 -0.00515
Au4 -0.00042 -0.00092 0.00136

Ca5 moved by 0.01500 -0.00002 0.00001; energy -126472.967051
F1 0.00202 0.00034 0.00024
F2 0.00043 -0.00346 0.00112
F3 0.00007 -0.00027 -0.00030
F4 -0.00008 -0.00015 0.00029
F5 0.00035 -0.00003 -0.00038
F6 -0.00046 -0.00001 0.00018
F7 0.00013 -0.00097 -0.00097
F8 -0.00057 0.00014 0.00009
F9 -0.00028 -0.00012 0.00043
F10 -0.00085 0.00024 -0.00005
F11 0.00013 0.00029 -0.00063
F12 0.00108 0.00015 0.00004
F13 -0.00032 -0.00046 0.00025
F14 0.00026 -0.00021 -0.00094
F15 0.00202 0.00011 0.00257
F16 0.00008 0.00092 0.00017
F17 0.04572 -0.00018 0.00116
F18 0.00042 0.00009 0.00018
F19 -0.00114 -0.00012 0.00106
F20 0.00020 0.00009 -0.00021
F21 0.00003 0.00025 0.00019
F22 0.00007 -0.00037 0.00006
F23 0.00044 -0.00023 -0.00014
F24 -0.00036 0.00010 0.00045
F25 0.05387 0.00026 -0.00191
F26 -0.00057 -0.00015 0.00010
F27 -0.00021 -0.00071 -0.00039
F28 0.00023 -0.00051 -0.00041
F29 0.00022 0.00038 0.00037
F30 -0.00033 -0.00033 0.00008
F31 -0.00006 0.00011 -0.00143
F32 -0.00011 -0.00054 -0.00132
F33 -0.00123 0.00011 -0.00001
F34 -0.00002 -0.00019 0.00038
F35 -0.00013 0.00016 -0.00051
F36 0.00022 -0.00028 -0.00022
K1 -0.00022 0.00087 -0.00043
K2 0.00155 0.00103 0.00009
Ca1 -0.00119 0.00112 -0.00155
Ca2 0.00004 -0.00042 0.00008
Ca3 0.00045 0.00033 0.00067
Ca4 0.00015 0.00010 -0.00018
Ca5 -0.10778 0.00284 0.00043
Ca6 0.00114 -0.00057 0.00123
Ca7 0.00001 0.00055 0.00014
Ca8 -0.00006 0.00080 -0.00001
Ca9 -0.00001 -0.00104 0.00066
Ca10 0.00071 0.00005 -0.00085
Ca11 0.00070 -0.00006 0.00181
Ca12 0.00013 -0.00133 -0.00121
Rb1 -0.00020 0.00005 -0.00008
Rb2 0.00114 0.00070 -0.00066
Rb3 0.00175 0.00086 -0.00003
Rb4 0.00040 -0.00015 0.00044
Rb5 0.00003 0.00091 0.00066
Rb6 0.00090 0.00029 0.00102
Au1 -0.00002 -0.00038 -0.00048
Au2 -0.00007 0.00005 -0.00123
Au3 -0.00034 -0.00054 -0.00109
Au4 -0.00034 -0.00064 0.00096

Ca5 moved by -0.01500 0.00002 -0.00001; energy -126472.967046
F1 -0.00181 -0.00134 0.00009
F2 -0.00057 0.00410 -0.00024
F3 -0.00041 -0.00024 -0.00042
F4 -0.00008 -0.00015 0.00028
F5 0.00035 -0.00003 -0.00038
F6 -0.00111 0.00010 0.00017
F7 0.00013 -0.00097 -0.00099
F8 -0.00057 0.00014 0.00006
F9 -0.00028 -0.00011 0.00045
F10 -0.00079 0.00014 -0.00004
F11 0.00011 0.00030 -0.00067
F12 0.00108 0.00014 0.00004
F13 -0.00032 -0.00050 0.00023
F14 0.00026 -0.00020 -0.00095
F15 0.00207 0.00009 0.00269
F16 0.00006 0.00094 0.00015
F17 -0.04651 0.00007 0.00049
F18 0.00042 0.00009 0.00015
F19 -0.00114 -0.00011 0.00104
F20 0.00020 0.00009 -0.00022
F21 0.00003 0.00026 0.00018
F22 -0.00037 -0.00019 0.00001
F23 0.00044 -0.00029 -0.00037
F24 -0.00036 0.00011 0.00042
F25 -0.05335 0.00077 -0.00186
F26 -0.00058 -0.00020 0.00017
F27 -0.00021 -0.00073 -0.00044
F28 0.00023 -0.00052 -0.00043
F29 0.00020 0.00040 0.00039
F30 -0.00033 -0.00037 0.00006
F31 -0.00006 0.00010 -0.00143
F32 -0.00007 -0.00073 -0.00141
F33 -0.00122 0.00011 -0.00003
F34 -0.00005 -0.00015 0.00036
F35 -0.00013 0.00016 -0.00053
F36 -0.00035 -0.00022 -0.00012
K1 -0.00022 0.00087 -0.00042
K2 -0.00012 0.00013 0.00044
Ca1 -0.00120 0.00121 -0.00160
Ca2 0.00003 -0.00045 0.00007
Ca3 0.00045 0.00036 0.00076
Ca4 0.00015 0.00008 -0.00014
Ca5 0.10817 -0.00366 0.00165
Ca6 -0.00058 -0.00068 0.00104
Ca7 0.00001 0.00060 0.00019
Ca8 -0.00007 0.00073 0.00012
Ca9 -0.00002 -0.00102 0.00061
Ca10 -0.00115 -0.00015 -0.00086
Ca11 0.00070 -0.00006 0.00184
Ca12 0.00013 -0.00137 -0.00118
Rb1 -0.00020 0.00006 -0.00006
Rb2 -0.00115 0.00070 -0.00064
Rb3 -0.00119 0.00118 -0.00035
Rb4 0.00042 -0.00002 0.00047
Rb5 0.00003 0.00090 0.00068
Rb6 0.00090 0.00029 0.00103
Au1 -0.00001 -0.00036 -0.00044
Au2 -0.00007 0.00005 -0.00120
Au3 0.00054 0.00008 0.00013
Au4 -0.00034 -0.00065 0.00098

Ca5 moved by 0.00039 0.01499 -0.00001; energy -126472.966484
F1 0.00000 0.07869 0.00465
F2 -0.00468 0.03588 -0.01316
F3 -0.00009 0.00466 -0.00558
F4 -0.00008 0.00030 0.00064
F5 0.00036 -0.00047 0.00044
F6 -0.00078 0.00428 0.00600
F7 0.00013 -0.00078 -0.00105
F8 -0.00054 -0.00005 -0.00079
F9 -0.00061 -0.00230 0.00346
F10 -0.00098 -0.00608 -0.00178
F11 0.00012 0.00180 -0.00168
F12 0.00110 -0.00150 -0.00008
F13 -0.00033 -0.00154 -0.00136
F14 0.00025 -0.00035 -0.00095
F15 0.00200 -0.00405 0.00369
F16 0.00008 0.00208 0.00133
F17 0.00085 0.02197 -0.00166
F18 0.00042 0.00072 -0.00049
F19 -0.00113 0.00006 0.00092
F20 0.00020 0.00021 -0.00034
F21 0.00004 0.00078 0.00054
F22 -0.00025 0.00504 -0.00334
F23 0.00026 -0.00325 -0.00689
F24 -0.00037 0.00081 -0.00037
F25 0.00189 0.02101 -0.00215
F26 -0.00068 -0.00257 0.00431
F27 -0.00023 -0.00154 -0.00207
F28 0.00023 -0.00094 -0.00086
F29 0.00020 0.00171 0.00180
F30 -0.00033 -0.00208 -0.00010
F31 -0.00003 -0.00072 -0.00054
F32 -0.00062 -0.00844 -0.00480
F33 -0.00122 -0.00009 -0.00011
F34 -0.00002 0.00163 -0.00054
F35 -0.00013 0.00039 -0.00062
F36 -0.00008 0.00389 0.00635
K1 -0.00022 0.00090 -0.00056
K2 0.00140 0.00835 -0.01011
Ca1 -0.00134 0.00832 -0.00170
Ca2 0.00007 0.00020 -0.00295
Ca3 0.00046 0.00017 0.00454
Ca4 0.00015 -0.00150 -0.00016
Ca5 0.00028 -0.18351 0.00501
Ca6 0.00027 -0.01246 -0.00049
Ca7 0.00000 0.00262 0.00077
Ca8 -0.00010 -0.00117 0.00488
Ca9 0.00000 0.00010 -0.00330
Ca10 -0.00014 -0.01205 -0.00311
Ca11 0.00071 -0.00050 0.00199
Ca12 0.00011 -0.00322 -0.00118
Rb1 -0.00020 0.00077 0.00009
Rb2 0.00027 0.01087 0.01210
Rb3 0.00008 0.01362 -0.01425
Rb4 0.00044 0.00590 0.00127
Rb5 0.00002 0.00088 0.00112
Rb6 0.00090 0.00034 0.00088
Au1 0.00094 0.00213 0.00335
Au2 -0.00013 -0.00011 -0.00077
Au3 0.00154 0.01097 0.01875
Au4 -0.00033 -0.00064 0.00099

Ca5 moved by -0.00039 -0.01499 0.00001; energy -126472.966510
F1 0.00020 -0.07203 -0.00371
F2 0.00500 -0.03982 0.01448
F3 -0.00024 -0.00505 0.00487
F4 -0.00009 -0.00060 -0.00007
F5 0.00035 0.00040 -0.00120
F6 -0.00078 -0.00429 -0.00564
F7 0.00013 -0.00116 -0.00090
F8 -0.00061 0.00034 0.00093
F9 0.00006 0.00204 -0.00262
F10 -0.00067 0.00645 0.00164
F11 0.00012 -0.00118 0.00042
F12 0.00106 0.00178 0.00015
F13 -0.00032 0.00061 0.00181
F14 0.00026 -0.00006 -0.00095
F15 0.00208 0.00424 0.00152
F16 0.00006 -0.00026 -0.00097
F17 -0.00168 -0.02185 -0.00027
F18 0.00041 -0.00053 0.00083
F19 -0.00115 -0.00029 0.00117
F20 0.00020 -0.00003 -0.00009
F21 0.00002 -0.00027 -0.00018
F22 -0.00005 -0.00573 0.00339
F23 0.00062 0.00274 0.00641
F24 -0.00036 -0.00061 0.00123
F25 -0.00138 -0.02024 0.00234
F26 -0.00047 0.00224 -0.00399
F27 -0.00020 0.00008 0.00126
F28 0.00022 -0.00009 0.00003
F29 0.00022 -0.00089 -0.00108
F30 -0.00032 0.00139 0.00027
F31 -0.00009 0.00094 -0.00231
F32 0.00044 0.00716 0.00209
F33 -0.00123 0.00031 0.00007
F34 -0.00005 -0.00200 0.00124
F35 -0.00013 -0.00007 -0.00042
F36 -0.00004 -0.00426 -0.00670
K1 -0.00022 0.00084 -0.00030
K2 0.00001 -0.00715 0.01075
Ca1 -0.00105 -0.00598 -0.00137
Ca2 0.00000 -0.00101 0.00311
Ca3 0.00045 0.00046 -0.00310
Ca4 0.00015 0.00168 -0.00019
Ca5 -0.00027 0.17983 -0.00428
Ca6 0.00029 0.01123 0.00241
Ca7 0.00001 -0.00147 -0.00046
Ca8 -0.00003 0.00279 -0.00479
Ca9 -0.00003 -0.00222 0.00456
Ca10 -0.00029 0.01192 0.00179
Ca11 0.00069 0.00038 0.00166
Ca12 0.00014 0.00053 -0.00118
Rb1 -0.00021 -0.00066 -0.00022
Rb2 -0.00027 -0.00950 -0.01325
Rb3 0.00047 -0.01162 0.01370
Rb4 0.00039 -0.00608 -0.00039
Rb5 0.00004 0.00093 0.00022
Rb6 0.00090 0.00024 0.00116
Au1 -0.00097 -0.00285 -0.00427
Au2 0.00000 0.00021 -0.00167
Au3 -0.00134 -0.01162 -0.01989
Au4 -0.00035 -0.00065 0.00095

Ca5 moved by 0.00004 0.00004 0.01500; energy -126472.966803
F1 0.00014 0.00473 0.01941
F2 0.00054 0.00101 0.01490
F3 -0.00006 -0.00721 -0.00793
F4 -0.00010 0.00034 -0.00264
F5 0.00035 0.00123 -0.00292
F6 -0.00035 0.00762 -0.00710
F7 0.00015 -0.00103 -0.00470
F8 -0.00037 -0.00004 -0.00357
F9 -0.00016 0.00286 0.00050
F10 -0.00089 -0.00241 0.00132
F11 0.00015 -0.00165 -0.00599
F12 0.00109 0.00077 -0.00069
F13 -0.00033 -0.00267 -0.00072
F14 0.00058 0.00050 -0.00357
F15 0.00288 0.00300 0.00890
F16 0.00007 0.00318 -0.00548
F17 -0.00023 -0.00083 0.05350
F18 0.00050 -0.00058 -0.00343
F19 -0.00101 0.00064 -0.00177
F20 0.00023 0.00018 -0.00287
F21 0.00013 0.00086 -0.00295
F22 -0.00013 -0.00809 -0.00547
F23 0.00049 -0.00185 0.00129
F24 -0.00035 -0.00038 -0.00270
F25 0.00053 -0.00312 0.05593
F26 -0.00060 0.00230 -0.00088
F27 -0.00021 -0.00246 -0.00192
F28 0.00020 -0.00045 -0.00277
F29 0.00014 0.00181 -0.00509
F30 -0.00035 0.00055 -0.00142
F31 -0.00021 0.00128 -0.00446
F32 0.00022 0.00167 0.00279
F33 -0.00069 0.00078 -0.00334
F34 -0.00006 -0.00190 -0.00430
F35 -0.00015 0.00010 -0.00442
F36 -0.00003 0.00620 -0.00776
K1 -0.00022 0.00054 0.00248
K2 0.00007 -0.00977 -0.00419
Ca1 -0.00145 0.00186 -0.00370
Ca2 0.00003 -0.00513 0.00498
Ca3 0.00046 0.00550 0.00777
Ca4 0.00013 0.00009 0.00723
Ca5 -0.00057 0.00373 -0.14149
Ca6 0.00036 -0.00186 0.02472
Ca7 -0.00010 0.00038 0.00463
Ca8 -0.00004 0.00586 0.00514
Ca9 0.00005 -0.00554 0.00681
Ca10 -0.00026 0.00034 0.02205
Ca11 0.00072 -0.00031 0.00745
Ca12 0.00020 -0.00109 0.00634
Rb1 -0.00022 -0.00007 0.00212
Rb2 0.00006 0.01155 -0.00318
Rb3 0.00042 -0.00954 -0.00487
Rb4 0.00040 -0.00026 -0.00020
Rb5 -0.00003 0.00114 0.00363
Rb6 0.00091 -0.00004 0.00438
Au1 -0.00090 -0.00312 -0.00767
Au2 -0.00057 -0.00077 0.00259
Au3 -0.00044 0.00151 -0.00900
Au4 -0.00099 -0.00203 0.00427

Ca5 moved by -0.00004 -0.00004 -0.01500; energy -126472.966777
F1 0.00009 -0.00584 -0.01918
F2 -0.00067 -0.00031 -0.01409
F3 -0.00027 0.00665 0.00713
F4 -0.00007 -0.00063 0.00320
F5 0.00035 -0.00128 0.00216
F6 -0.00120 -0.00746 0.00738
F7 0.00011 -0.00091 0.00274
F8 -0.00077 0.00032 0.00371
F9 -0.00040 -0.00307 0.00039
F10 -0.00075 0.00279 -0.00140
F11 0.00009 0.00224 0.00469
F12 0.00108 -0.00047 0.00078
F13 -0.00032 0.00170 0.00120
F14 -0.00006 -0.00091 0.00167
F15 0.00121 -0.00279 -0.00363
F16 0.00006 -0.00133 0.00580
F17 -0.00055 0.00075 -0.05327
F18 0.00034 0.00076 0.00375
F19 -0.00127 -0.00087 0.00386
F20 0.00016 0.00001 0.00244
F21 -0.00007 -0.00036 0.00332
F22 -0.00017 0.00758 0.00559
F23 0.00039 0.00133 -0.00184
F24 -0.00037 0.00059 0.00357
F25 -0.00006 0.00409 -0.05789
F26 -0.00055 -0.00267 0.00113
F27 -0.00022 0.00103 0.00108
F28 0.00026 -0.00058 0.00193
F29 0.00028 -0.00102 0.00585
F30 -0.00030 -0.00125 0.00156
F31 0.00009 -0.00107 0.00160
F32 -0.00040 -0.00294 -0.00553
F33 -0.00176 -0.00057 0.00329
F34 -0.00001 0.00156 0.00504
F35 -0.00011 0.00023 0.00337
F36 -0.00010 -0.00675 0.00749
K1 -0.00022 0.00120 -0.00333
K2 0.00135 0.01096 0.00463
Ca1 -0.00095 0.00046 0.00053
Ca2 0.00004 0.00423 -0.00483
Ca3 0.00045 -0.00479 -0.00632
Ca4 0.00017 0.00009 -0.00754
Ca5 0.00094 -0.00445 0.14336
Ca6 0.00021 0.00060 -0.02246
Ca7 0.00011 0.00078 -0.00429
Ca8 -0.00010 -0.00435 -0.00503
Ca9 -0.00008 0.00350 -0.00555
Ca10 -0.00018 -0.00045 -0.02374
Ca11 0.00068 0.00020 -0.00379
Ca12 0.00005 -0.00160 -0.00874
Rb1 -0.00019 0.00018 -0.00226
Rb2 -0.00007 -0.01017 0.00179
Rb3 0.00013 0.01151 0.00460
Rb4 0.00043 0.00008 0.00113
Rb5 0.00009 0.00066 -0.00229
Rb6 0.00089 0.00062 -0.00234
Au1 0.00086 0.00239 0.00674
Au2 0.00044 0.00087 -0.00503
Au3 0.00065 -0.00192 0.00814
Au4 0.00031 0.00074 -0.00233

Ca6 moved by 0.01500 -0.00002 0.00001; energy -126472.967205
F1 0.00005 -0.00036 0.00019
F2 -0.00009 0.00023 0.00046
F3 0.02413 0.00032 -0.00044
F4 -0.00004 -0.00015 0.00034
F5 0.00033 -0.00010 -0.00035
F6 0.05288 -0.00010 0.00021
F7 0.00013 -0.00096 -0.00092
F8 -0.00057 0.00014 0.00007
F9 -0.00004 -0.00023 0.00034
F10 -0.00082 0.00016 -0.00011
F11 0.00324 0.00031 -0.00091
F12 0.00109 0.00011 0.00001
F13 -0.00024 -0.00046 0.00019
F14 0.00025 -0.00022 -0.00093
F15 0.00205 0.00012 0.00258
F16 0.00330 0.00146 -0.00069
F17 0.00223 0.00006 -0.00155
F18 0.00047 0.00013 0.00018
F19 -0.00114 -0.00011 0.00107
F20 0.00020 0.00009 -0.00018
F21 0.00003 0.00025 0.00021
F22 -0.00015 -0.00028 0.00006
F23 0.00044 -0.00025 -0.00022
F24 -0.00036 0.00011 0.00046
F25 0.00028 0.00040 0.00002
F26 -0.00058 -0.00018 0.00017
F27 -0.00021 -0.00072 -0.00039
F28 0.00023 -0.00052 -0.00039
F29 0.00021 0.00040 0.00041
F30 -0.00033 -0.00035 0.00010
F31 -0.00006 0.00010 -0.00140
F32 -0.00009 -0.00064 -0.00136
F33 -0.00123 0.00010 0.00001
F34 -0.00004 -0.00017 0.00039
F35 -0.00013 0.00016 -0.00048
F36 -0.00006 -0.00024 -0.00014
K1 -0.00022 0.00089 -0.00047
K2 -0.00052 -0.00012 -0.00008
Ca1 -0.00119 0.00122 -0.00145
Ca2 0.00112 -0.00062 0.00036
Ca3 0.00225 0.00035 0.00088
Ca4 -0.00085 -0.00001 -0.00040
Ca5 0.00104 -0.00041 0.00090
Ca6 -0.08740 -0.00062 0.00305
Ca7 0.00001 0.00058 0.00011
Ca8 -0.00007 0.00077 0.00000
Ca9 -0.00001 -0.00103 0.00058
Ca10 -0.00022 -0.00006 -0.00086
Ca11 0.00070 -0.00007 0.00177
Ca12 0.00013 -0.00135 -0.00125
Rb1 -0.00020 0.00007 -0.00007
Rb2 -0.00110 0.00077 -0.00062
Rb3 0.00027 0.00101 -0.00023
Rb4 0.00041 -0.00009 0.00043
Rb5 0.00003 0.00091 0.00064
Rb6 0.00090 0.00029 0.00099
Au1 -0.00001 -0.00036 -0.00044
Au2 -0.00006 0.00005 -0.00123
Au3 0.00008 -0.00026 -0.00055
Au4 -0.00033 -0.00063 0.00094

Ca6 moved by -0.01500 0.00002 -0.00001; energy -126472.967196
F1 0.00019 -0.00025 0.00020
F2 0.00000 0.00016 0.00051
F3 -0.02448 0.00130 -0.00051
F4 -0.00013 -0.00017 0.00024
F5 0.00038 0.00001 -0.00042
F6 -0.05451 -0.00335 -0.00083
F7 0.00013 -0.00098 -0.00101
F8 -0.00058 0.00014 0.00007
F9 -0.00052 0.00000 0.00049
F10 -0.00083 0.00021 -0.00001
F11 -0.00300 0.00026 -0.00049
F12 0.00108 0.00018 0.00005
F13 -0.00040 -0.00047 0.00025
F14 0.00026 -0.00019 -0.00097
F15 0.00203 0.00010 0.00267
F16 -0.00316 0.00047 0.00083
F17 -0.00304 -0.00005 0.00024
F18 0.00036 0.00007 0.00018
F19 -0.00114 -0.00012 0.00104
F20 0.00020 0.00009 -0.00023
F21 0.00003 0.00025 0.00017
F22 -0.00015 -0.00031 0.00002
F23 0.00044 -0.00026 -0.00026
F24 -0.00036 0.00010 0.00041
F25 0.00021 0.00040 -0.00017
F26 -0.00058 -0.00017 0.00012
F27 -0.00021 -0.00073 -0.00043
F28 0.00023 -0.00051 -0.00043
F29 0.00021 0.00040 0.00035
F30 -0.00033 -0.00035 0.00006
F31 -0.00006 0.00011 -0.00145
F32 -0.00009 -0.00062 -0.00136
F33 -0.00122 0.00011 -0.00004
F34 -0.00004 -0.00018 0.00034
F35 -0.00013 0.00016 -0.00055
F36 -0.00006 -0.00023 -0.00019
K1 -0.00022 0.00086 -0.00040
K2 0.00192 0.00132 0.00060
Ca1 -0.00120 0.00109 -0.00164
Ca2 -0.00106 -0.00026 -0.00005
Ca3 -0.00135 0.00033 0.00070
Ca4 0.00115 0.00020 -0.00002
Ca5 -0.00068 -0.00037 0.00072
Ca6 0.08809 0.00077 0.00014
Ca7 0.00001 0.00057 0.00020
Ca8 -0.00007 0.00078 0.00009
Ca9 -0.00001 -0.00104 0.00067
Ca10 -0.00022 -0.00005 -0.00073
Ca11 0.00070 -0.00005 0.00186
Ca12 0.00013 -0.00135 -0.00115
Rb1 -0.00020 0.00003 -0.00006
Rb2 0.00110 0.00056 -0.00065
Rb3 0.00028 0.00097 -0.00018
Rb4 0.00041 -0.00009 0.00046
Rb5 0.00003 0.00090 0.00069
Rb6 0.00090 0.00029 0.00104
Au1 -0.00002 -0.00037 -0.00048
Au2 -0.00007 0.00005 -0.00121
Au3 0.00011 -0.00024 -0.00051
Au4 -0.00034 -0.00066 0.00099

Ca6 moved by 0.00039 0.01499 -0.00001; energy -126472.966504
F1 0.00015 0.00233 0.00635
F2 -0.00022 0.00107 -0.00573
F3 0.00000 0.03519 -0.00109
F4 -0.00006 0.00341 0.00573
F5 0.00033 -0.00461 0.00527
F6 0.00197 0.05363 0.00742
F7 0.00011 0.00047 -0.00040
F8 -0.00041 -0.00208 -0.00485
F9 -0.00073 -0.01362 0.00176
F10 -0.00081 -0.00906 -0.00095
F11 0.00027 0.02634 0.01029
F12 0.00111 -0.00729 0.00013
F13 -0.00032 -0.01070 -0.00136
F14 0.00012 -0.00142 0.00006
F15 0.00144 -0.00575 -0.00034
F16 0.00080 0.03064 -0.01304
F17 -0.00042 0.01645 -0.00208
F18 0.00041 0.00565 -0.00698
F19 -0.00108 0.00077 0.00000
F20 0.00018 0.00049 0.00065
F21 0.00004 0.00048 0.00007
F22 -0.00017 0.00059 -0.00037
F23 0.00041 -0.00067 -0.00132
F24 -0.00036 0.00030 0.00035
F25 0.00026 0.00206 0.00055
F26 -0.00059 -0.00055 0.00064
F27 -0.00022 -0.00084 -0.00070
F28 0.00022 -0.00069 -0.00052
F29 0.00021 0.00058 0.00047
F30 -0.00033 -0.00063 -0.00006
F31 -0.00008 -0.00006 -0.00151
F32 -0.00025 -0.00206 -0.00239
F33 -0.00122 -0.00009 -0.00010
F34 -0.00003 0.00012 0.00023
F35 -0.00012 0.00051 -0.00047
F36 -0.00007 0.00031 0.00045
K1 -0.00022 0.00123 -0.00294
K2 0.00058 0.01359 0.01465
Ca1 -0.00114 0.02014 -0.00058
Ca2 -0.00027 0.01797 -0.01699
Ca3 0.00051 0.01894 0.02335
Ca4 0.00014 -0.02044 -0.00259
Ca5 0.00025 -0.01226 -0.00027
Ca6 -0.00277 -0.17988 -0.00721
Ca7 0.00000 0.00103 0.00044
Ca8 -0.00007 0.00040 0.00078
Ca9 -0.00001 -0.00089 0.00035
Ca10 -0.00021 -0.00142 -0.00118
Ca11 0.00075 -0.00198 0.00150
Ca12 0.00012 -0.00183 -0.00109
Rb1 -0.00015 0.00479 -0.00020
Rb2 -0.00004 0.01386 -0.01185
Rb3 0.00026 0.00193 -0.00250
Rb4 0.00042 0.00075 0.00071
Rb5 0.00003 0.00102 0.00048
Rb6 0.00092 0.00039 0.00151
Au1 0.00071 0.00114 0.00287
Au2 -0.00045 -0.00065 0.00161
Au3 0.00037 0.00108 0.00265
Au4 -0.00016 -0.00029 0.00033

Ca6 moved by -0.00039 -0.01499 0.00001; energy -126472.966523
F1 0.00008 -0.00285 -0.00595
F2 0.00013 -0.00075 0.00667
F3 -0.00025 -0.03395 0.00030
F4 -0.00011 -0.00373 -0.00516
F5 0.00037 0.00454 -0.00607
F6 -0.00380 -0.05523 -0.00763
F7 0.00015 -0.00240 -0.00155
F8 -0.00073 0.00236 0.00496
F9 0.00018 0.01348 -0.00091
F10 -0.00083 0.00942 0.00086
F11 -0.00004 -0.02505 -0.01036
F12 0.00105 0.00759 -0.00007
F13 -0.00033 0.00973 0.00180
F14 0.00039 0.00101 -0.00197
F15 0.00265 0.00596 0.00563
F16 -0.00070 -0.02960 0.01491
F17 -0.00038 -0.01639 0.00048
F18 0.00043 -0.00543 0.00732
F19 -0.00120 -0.00100 0.00209
F20 0.00022 -0.00031 -0.00108
F21 0.00002 0.00003 0.00029
F22 -0.00014 -0.00118 0.00043
F23 0.00047 0.00014 0.00082
F24 -0.00036 -0.00009 0.00051
F25 0.00024 -0.00125 -0.00077
F26 -0.00056 0.00021 -0.00036
F27 -0.00021 -0.00060 -0.00013
F28 0.00024 -0.00033 -0.00032
F29 0.00021 0.00022 0.00027
F30 -0.00032 -0.00007 0.00021
F31 -0.00004 0.00028 -0.00136
F32 0.00007 0.00080 -0.00031
F33 -0.00123 0.00031 0.00005
F34 -0.00004 -0.00047 0.00049
F35 -0.00014 -0.00019 -0.00057
F36 -0.00006 -0.00077 -0.00080
K1 -0.00022 0.00052 0.00210
K2 0.00085 -0.01241 -0.01428
Ca1 -0.00125 -0.01782 -0.00256
Ca2 0.00035 -0.01883 0.01729
Ca3 0.00040 -0.01826 -0.02173
Ca4 0.00016 0.02062 0.00217
Ca5 0.00011 0.01143 0.00215
Ca6 0.00352 0.17860 0.00717
Ca7 0.00001 0.00013 -0.00011
Ca8 -0.00006 0.00116 -0.00067
Ca9 -0.00002 -0.00120 0.00092
Ca10 -0.00022 0.00131 -0.00036
Ca11 0.00065 0.00186 0.00216
Ca12 0.00013 -0.00087 -0.00128
Rb1 -0.00025 -0.00468 0.00008
Rb2 0.00003 -0.01245 0.01043
Rb3 0.00030 0.00002 0.00210
Rb4 0.00041 -0.00093 0.00019
Rb5 0.00003 0.00079 0.00087
Rb6 0.00089 0.00018 0.00054
Au1 -0.00074 -0.00189 -0.00382
Au2 0.00031 0.00074 -0.00403
Au3 -0.00017 -0.00156 -0.00367
Au4 -0.00052 -0.00101 0.00162

Ca6 moved by 0.00004 0.00004 0.01500; energy -126472.966447
F1 0.00013 0.00764 -0.00183
F2 -0.00038 -0.00687 -0.00492
F3 0.00000 0.00002 0.03005
F4 -0.00013 0.00391 -0.00512
F5 0.00036 0.00478 -0.00061
F6 -0.00045 0.00783 0.03123
F7 0.00016 -0.00106 -0.00740
F8 -0.00049 -0.00166 -0.00127
F9 -0.00047 0.00263 0.01104
F10 -0.00089 0.00256 0.00703
F11 0.00001 0.01144 0.03713
F12 0.00101 0.00182 0.00498
F13 -0.00032 -0.00752 0.00653
F14 0.00051 0.00091 -0.00290
F15 0.00249 -0.00128 0.00707
F16 -0.00108 -0.01467 0.04110
F17 -0.00126 -0.00082 0.03706
F18 0.00055 -0.00477 -0.00674
F19 -0.00102 0.00017 -0.00204
F20 0.00024 0.00084 -0.00360
F21 0.00013 0.00062 -0.00302
F22 -0.00017 -0.00106 -0.00354
F23 0.00033 -0.00113 -0.00426
F24 -0.00035 0.00019 -0.00309
F25 0.00024 0.00095 -0.00948
F26 -0.00056 -0.00006 -0.00345
F27 -0.00022 -0.00146 -0.00344
F28 0.00019 -0.00005 -0.00366
F29 0.00018 0.00055 -0.00377
F30 -0.00040 -0.00012 -0.00321
F31 -0.00023 0.00049 -0.00513
F32 -0.00010 0.00005 -0.00190
F33 -0.00061 0.00065 -0.00390
F34 -0.00005 -0.00025 -0.00345
F35 -0.00016 0.00012 -0.00523
F36 -0.00004 0.00051 -0.00387
K1 -0.00021 -0.00113 0.00288
K2 0.00077 0.01375 -0.00374
Ca1 -0.00131 0.00084 -0.01428
Ca2 0.00066 -0.01914 -0.01138
Ca3 0.00044 0.02260 -0.00866
Ca4 0.00000 -0.00067 0.02437
Ca5 0.00025 -0.00186 0.02432
Ca6 0.00164 -0.00848 -0.18938
Ca7 -0.00010 0.00061 0.00694
Ca8 -0.00008 0.00112 0.00727
Ca9 0.00003 -0.00187 0.00733
Ca10 -0.00020 -0.00013 0.00830
Ca11 0.00070 -0.00019 0.00954
Ca12 0.00020 -0.00140 0.00638
Rb1 -0.00020 0.00018 -0.00070
Rb2 -0.00014 -0.01044 -0.00745
Rb3 0.00030 -0.00147 0.00334
Rb4 0.00043 0.00044 0.00317
Rb5 -0.00005 0.00062 0.00436
Rb6 0.00095 0.00040 0.00491
Au1 -0.00020 -0.00086 -0.00223
Au2 -0.00048 0.00062 0.00239
Au3 0.00057 0.00240 0.00546
Au4 -0.00100 -0.00198 0.00435

Ca6 moved by -0.00004 -0.00004 -0.01500; energy -126472.966420
F1 0.00010 -0.00834 0.00219
F2 0.00029 0.00733 0.00587
F3 -0.00033 -0.00062 -0.03066
F4 -0.00004 -0.00417 0.00568
F5 0.00035 -0.00484 -0.00012
F6 -0.00111 -0.00761 -0.03060
F7 0.00010 -0.00088 0.00542
F8 -0.00066 0.00193 0.00145
F9 -0.00008 -0.00291 -0.01015
F10 -0.00075 -0.00217 -0.00715
F11 0.00022 -0.00897 -0.03592
F12 0.00116 -0.00154 -0.00488
F13 -0.00033 0.00657 -0.00604
F14 0.00000 -0.00132 0.00101
F15 0.00160 0.00146 -0.00186
F16 0.00114 0.01445 -0.03819
F17 0.00059 0.00111 -0.04320
F18 0.00029 0.00490 0.00706
F19 -0.00126 -0.00041 0.00414
F20 0.00015 -0.00065 0.00317
F21 -0.00007 -0.00012 0.00339
F22 -0.00013 0.00048 0.00362
F23 0.00055 0.00061 0.00376
F24 -0.00037 0.00002 0.00396
F25 0.00026 -0.00015 0.00938
F26 -0.00059 -0.00029 0.00374
F27 -0.00021 0.00002 0.00261
F28 0.00027 -0.00098 0.00283
F29 0.00024 0.00024 0.00453
F30 -0.00025 -0.00058 0.00337
F31 0.00011 -0.00028 0.00227
F32 -0.00008 -0.00133 -0.00084
F33 -0.00184 -0.00043 0.00387
F34 -0.00002 -0.00010 0.00418
F35 -0.00010 0.00020 0.00419
F36 -0.00009 -0.00099 0.00354
K1 -0.00024 0.00286 -0.00374
K2 0.00065 -0.01258 0.00441
Ca1 -0.00108 0.00150 0.01116
Ca2 -0.00058 0.01825 0.01137
Ca3 0.00047 -0.02185 0.00989
Ca4 0.00030 0.00082 -0.02443
Ca5 0.00010 0.00108 -0.02286
Ca6 -0.00112 0.00719 0.19058
Ca7 0.00011 0.00054 -0.00663
Ca8 -0.00005 0.00043 -0.00717
Ca9 -0.00006 -0.00020 -0.00608
Ca10 -0.00024 0.00002 -0.00990
Ca11 0.00069 0.00007 -0.00588
Ca12 0.00005 -0.00130 -0.00877
Rb1 -0.00021 -0.00007 0.00054
Rb2 0.00014 0.01181 0.00629
Rb3 0.00026 0.00346 -0.00374
Rb4 0.00039 -0.00062 -0.00226
Rb5 0.00011 0.00119 -0.00302
Rb6 0.00086 0.00017 -0.00287
Au1 0.00017 0.00014 0.00135
Au2 0.00035 -0.00051 -0.00484
Au3 -0.00038 -0.00291 -0.00650
Au4 0.00032 0.00069 -0.00242

Ca7 moved by 0.01500 -0.00002 0.00001; energy -126472.967160
F1 0.00012 -0.00030 0.00023
F2 -0.00004 0.00021 0.00052
F3 -0.00017 -0.00023 -0.00032
F4 -0.00008 -0.00017 0.00029
F5 0.00035 -0.00007 -0.00032
F6 -0.00078 0.00004 0.00022
F7 0.00013 -0.00095 -0.00107
F8 -0.00058 0.00017 0.00014
F9 -0.00028 -0.00012 0.00049
F10 -0.00082 0.00020 0.00000
F11 0.00012 0.00032 -0.00060
F12 0.00108 0.00014 0.00011
F13 -0.00032 -0.00047 0.00029
F14 0.00009 -0.00044 -0.00060
F15 0.00205 0.00011 0.00269
F16 0.00007 0.00091 0.00021
F17 -0.00040 0.00003 -0.00075
F18 0.00042 0.00014 0.00021
F19 -0.00113 0.00000 0.00083
F20 0.00021 0.00003 -0.00041
F21 0.00007 0.00020 0.00009
F22 -0.00015 -0.00028 0.00014
F23 0.00043 -0.00032 -0.00013
F24 -0.00041 0.00019 0.00038
F25 0.00025 0.00040 0.00000
F26 -0.00035 -0.00008 0.00032
F27 0.00347 -0.00043 -0.00015
F28 0.04413 -0.00291 0.00164
F29 0.00018 0.00035 0.00046
F30 0.03869 -0.00535 0.01241
F31 0.00426 0.00233 -0.00127
F32 -0.00007 -0.00062 -0.00134
F33 0.00033 -0.00119 -0.00176
F34 0.00000 -0.00008 0.00040
F35 -0.00013 0.00019 -0.00068
F36 -0.00006 -0.00021 -0.00011
K1 -0.00023 0.00101 -0.00039
K2 0.00071 0.00060 0.00020
Ca1 -0.00120 0.00117 -0.00169
Ca2 0.00004 -0.00039 -0.00002
Ca3 0.00045 0.00030 0.00061
Ca4 0.00015 0.00007 -0.00017
Ca5 0.00018 -0.00041 0.00074
Ca6 0.00028 -0.00063 0.00098
Ca7 -0.09319 0.00714 -0.01341
Ca8 0.00076 0.00064 -0.00019
Ca9 0.00159 -0.00234 0.00077
Ca10 -0.00022 -0.00009 -0.00094
Ca11 0.00070 -0.00013 0.00207
Ca12 0.00013 -0.00136 -0.00108
Rb1 -0.00020 0.00004 -0.00018
Rb2 0.00000 0.00068 -0.00070
Rb3 0.00028 0.00097 -0.00024
Rb4 -0.00089 0.00000 0.00020
Rb5 -0.00126 0.00053 0.00117
Rb6 0.00099 0.00108 0.00211
Au1 -0.00002 -0.00038 -0.00051
Au2 -0.00008 -0.00002 -0.00115
Au3 0.00009 -0.00026 -0.00060
Au4 0.00039 -0.00004 -0.00013

Ca7 moved by -0.01500 0.00002 -0.00001; energy -126472.967162
F1 0.00012 -0.00031 0.00013
F2 -0.00005 0.00018 0.00042
F3 -0.00017 -0.00025 -0.00042
F4 -0.00009 -0.00013 0.00028
F5 0.00035 0.00002 -0.00044
F6 -0.00078 0.00004 0.00013
F7 0.00013 -0.00099 -0.00089
F8 -0.00057 0.00012 -0.00001
F9 -0.00028 -0.00011 0.00038
F10 -0.00082 0.00018 -0.00011
F11 0.00012 0.00028 -0.00069
F12 0.00108 0.00015 -0.00004
F13 -0.00032 -0.00048 0.00018
F14 0.00042 0.00004 -0.00130
F15 0.00203 0.00009 0.00255
F16 0.00007 0.00093 0.00013
F17 -0.00040 0.00002 -0.00088
F18 0.00042 0.00004 0.00012
F19 -0.00115 -0.00024 0.00126
F20 0.00018 0.00014 0.00000
F21 -0.00001 0.00027 0.00028
F22 -0.00015 -0.00032 -0.00006
F23 0.00045 -0.00022 -0.00037
F24 -0.00031 -0.00002 0.00048
F25 0.00025 0.00040 -0.00014
F26 -0.00081 -0.00024 -0.00001
F27 -0.00391 -0.00113 -0.00078
F28 -0.04380 0.00442 -0.00432
F29 0.00024 0.00043 0.00031
F30 -0.03889 0.00363 -0.00950
F31 -0.00438 -0.00208 -0.00157
F32 -0.00011 -0.00065 -0.00139
F33 -0.00267 0.00141 0.00156
F34 -0.00008 -0.00028 0.00033
F35 -0.00013 0.00012 -0.00036
F36 -0.00007 -0.00026 -0.00021
K1 -0.00022 0.00073 -0.00047
K2 0.00071 0.00060 0.00032
Ca1 -0.00119 0.00116 -0.00143
Ca2 0.00004 -0.00047 0.00018
Ca3 0.00045 0.00038 0.00083
Ca4 0.00015 0.00011 -0.00016
Ca5 0.00018 -0.00039 0.00095
Ca6 0.00028 -0.00062 0.00118
Ca7 0.09277 -0.00731 0.01303
Ca8 -0.00090 0.00099 0.00034
Ca9 -0.00165 0.00012 0.00043
Ca10 -0.00022 -0.00001 -0.00065
Ca11 0.00069 0.00003 0.00158
Ca12 0.00012 -0.00129 -0.00130
Rb1 -0.00020 0.00007 0.00005
Rb2 0.00000 0.00069 -0.00058
Rb3 0.00028 0.00100 -0.00015
Rb4 0.00173 -0.00017 0.00069
Rb5 0.00133 0.00127 0.00016
Rb6 0.00085 -0.00049 -0.00003
Au1 -0.00001 -0.00034 -0.00040
Au2 -0.00006 0.00012 -0.00127
Au3 0.00011 -0.00023 -0.00043
Au4 -0.00108 -0.00129 0.00210

Ca7 moved by 0.00039 0.01499 -0.00001; energy -126472.966614
F1 0.00013 -0.00100 0.00114
F2 -0.00009 -0.00063 -0.00057
F3 -0.00017 -0.00043 -0.00037
F4 -0.00008 -0.00050 0.00085
F5 0.00036 0.00031 -0.00008
F6 -0.00079 -0.00016 0.00007
F7 0.00011 -0.00229 -0.00027
F8 -0.00053 0.00037 -0.00068
F9 -0.00027 0.00002 0.00036
F10 -0.00081 0.00040 -0.00014
F11 0.00012 0.00006 -0.00070
F12 0.00109 0.00036 -0.00008
F13 -0.00032 -0.00039 0.00005
F14 0.00061 0.00126 -0.00226
F15 0.00203 0.00029 0.00246
F16 0.00007 0.00080 0.00028
F17 -0.00041 -0.00037 -0.00077
F18 0.00045 -0.00066 -0.00012
F19 -0.00103 -0.00212 -0.00212
F20 0.00010 -0.00248 0.00475
F21 0.00002 -0.01002 -0.00087
F22 -0.00017 -0.00528 -0.00360
F23 0.00024 0.00123 -0.00796
F24 -0.00037 -0.01021 0.00139
F25 0.00026 -0.00099 0.00017
F26 -0.00077 -0.00012 0.01058
F27 -0.00002 0.01725 0.00096
F28 -0.00346 0.04014 -0.01316
F29 0.00037 -0.00984 0.00214
F30 -0.00265 0.02912 -0.00679
F31 0.00187 0.03977 -0.00223
F32 0.00005 0.00092 0.00007
F33 -0.00060 0.01358 -0.00568
F34 -0.00003 -0.01066 -0.00064
F35 -0.00003 -0.00487 -0.00033
F36 -0.00008 -0.00485 0.00269
K1 -0.00019 0.00002 -0.00231
K2 0.00070 0.00055 0.00071
Ca1 -0.00119 0.00077 -0.00133
Ca2 0.00003 -0.00061 -0.00011
Ca3 0.00045 0.00063 0.00119
Ca4 0.00015 0.00115 -0.00066
Ca5 0.00016 0.00164 0.00064
Ca6 0.00028 -0.00017 0.00111
Ca7 0.00478 -0.16637 0.02471
Ca8 -0.00007 0.02309 0.01450
Ca9 -0.00138 0.02000 -0.01986
Ca10 -0.00024 0.01040 -0.00095
Ca11 0.00061 0.00700 0.00067
Ca12 0.00024 0.01726 -0.00101
Rb1 -0.00021 -0.00049 0.00012
Rb2 0.00000 0.00053 -0.00098
Rb3 0.00028 0.00122 -0.00327
Rb4 0.00026 -0.01116 0.00030
Rb5 0.00026 0.01316 -0.01396
Rb6 0.00220 0.00759 0.01333
Au1 -0.00018 -0.00089 -0.00125
Au2 -0.00029 -0.00048 0.00048
Au3 0.00037 0.00098 0.00314
Au4 -0.00215 -0.00406 0.00621

Ca7 moved by -0.00039 -0.01499 0.00001; energy -126472.966586
F1 0.00010 0.00039 -0.00078
F2 -0.00001 0.00103 0.00151
F3 -0.00017 -0.00005 -0.00037
F4 -0.00009 0.00021 -0.00028
F5 0.00034 -0.00036 -0.00069
F6 -0.00078 0.00024 0.00027
F7 0.00015 0.00035 -0.00167
F8 -0.00061 -0.00009 0.00082
F9 -0.00029 -0.00025 0.00051
F10 -0.00083 -0.00003 0.00003
F11 0.00012 0.00054 -0.00059
F12 0.00108 -0.00007 0.00015
F13 -0.00033 -0.00057 0.00042
F14 -0.00009 -0.00164 0.00032
F15 0.00206 -0.00009 0.00278
F16 0.00007 0.00105 0.00006
F17 -0.00040 0.00042 -0.00086
F18 0.00038 0.00083 0.00045
F19 -0.00125 0.00187 0.00426
F20 0.00029 0.00268 -0.00515
F21 0.00004 0.01056 0.00126
F22 -0.00014 0.00470 0.00365
F23 0.00064 -0.00171 0.00744
F24 -0.00036 0.01041 -0.00051
F25 0.00024 0.00180 -0.00033
F26 -0.00038 -0.00029 -0.01040
F27 -0.00042 -0.01668 -0.00049
F28 0.00392 -0.04044 0.01141
F29 0.00005 0.01066 -0.00142
F30 0.00189 -0.02980 0.00696
F31 -0.00225 -0.04447 -0.00043
F32 -0.00023 -0.00220 -0.00277
F33 -0.00179 -0.01350 0.00543
F34 -0.00005 0.01031 0.00134
F35 -0.00023 0.00520 -0.00068
F36 -0.00005 0.00438 -0.00305
K1 -0.00026 0.00170 0.00145
K2 0.00072 0.00065 -0.00018
Ca1 -0.00120 0.00156 -0.00179
Ca2 0.00004 -0.00026 0.00028
Ca3 0.00045 0.00004 0.00025
Ca4 0.00015 -0.00097 0.00032
Ca5 0.00020 -0.00245 0.00107
Ca6 0.00028 -0.00108 0.00105
Ca7 -0.00448 0.16958 -0.02478
Ca8 -0.00006 -0.02147 -0.01427
Ca9 0.00138 -0.02217 0.02140
Ca10 -0.00019 -0.01052 -0.00058
Ca11 0.00079 -0.00712 0.00294
Ca12 0.00001 -0.01998 -0.00139
Rb1 -0.00019 0.00061 -0.00025
Rb2 0.00000 0.00083 -0.00031
Rb3 0.00027 0.00078 0.00289
Rb4 0.00056 0.01096 0.00047
Rb5 -0.00020 -0.01136 0.01518
Rb6 -0.00041 -0.00701 -0.01143
Au1 0.00015 0.00015 0.00033
Au2 0.00016 0.00060 -0.00293
Au3 -0.00018 -0.00148 -0.00417
Au4 0.00146 0.00273 -0.00416

Ca7 moved by 0.00004 0.00004 0.01500; energy -126472.966834
F1 0.00009 0.00024 -0.00278
F2 -0.00016 -0.00120 -0.00278
F3 -0.00017 -0.00032 -0.00364
F4 -0.00010 0.00021 -0.00221
F5 0.00036 0.00095 -0.00425
F6 -0.00083 -0.00038 -0.00281
F7 0.00013 -0.00098 -0.00211
F8 -0.00029 0.00010 -0.00452
F9 -0.00026 -0.00047 -0.00341
F10 -0.00074 -0.00005 -0.00377
F11 0.00014 -0.00006 -0.00394
F12 0.00118 0.00015 -0.00412
F13 -0.00032 -0.00006 -0.00318
F14 0.00119 0.00251 -0.00783
F15 0.00146 -0.00097 -0.00216
F16 0.00009 0.00110 -0.00336
F17 -0.00039 -0.00008 -0.00447
F18 0.00053 -0.00087 -0.00314
F19 -0.00116 -0.00179 0.00158
F20 0.00024 0.00303 -0.00123
F21 -0.00039 -0.00075 0.00668
F22 -0.00018 -0.00161 0.00077
F23 0.00019 -0.00520 -0.00475
F24 -0.00037 0.00167 0.00852
F25 0.00026 0.00049 -0.00165
F26 -0.00039 0.00852 -0.00109
F27 -0.00027 0.00364 0.02147
F28 0.00292 -0.01458 0.03329
F29 0.00008 0.00341 0.00580
F30 0.01212 -0.00991 0.04979
F31 0.00052 -0.00041 0.01841
F32 -0.00060 -0.00103 -0.00747
F33 -0.00197 0.00081 0.00139
F34 0.00000 -0.00396 0.00528
F35 -0.00009 0.00117 0.00348
F36 -0.00010 0.00200 -0.00011
K1 -0.00018 -0.00130 0.00245
K2 0.00072 0.00110 0.00399
Ca1 -0.00108 0.00102 0.00636
Ca2 0.00002 -0.00068 0.00685
Ca3 0.00047 0.00106 0.00800
Ca4 0.00014 0.00052 0.00500
Ca5 0.00015 0.00022 0.00529
Ca6 0.00023 -0.00034 0.00786
Ca7 -0.01374 0.02497 -0.13691
Ca8 -0.00004 0.01427 -0.01042
Ca9 0.00033 -0.02096 -0.01090
Ca10 -0.00022 -0.00087 -0.00294
Ca11 0.00068 -0.00081 0.00024
Ca12 -0.00002 -0.00218 -0.01397
Rb1 -0.00023 0.00000 0.00470
Rb2 0.00004 0.00051 0.00298
Rb3 0.00028 -0.00131 0.00326
Rb4 0.00026 0.00231 0.01899
Rb5 -0.00001 -0.01183 0.00013
Rb6 0.00187 0.01032 -0.00262
Au1 0.00073 0.00236 0.00522
Au2 -0.00038 0.00027 0.00141
Au3 0.00053 0.00206 0.00448
Au4 -0.00313 -0.00612 0.01488

Ca7 moved by -0.00004 -0.00004 -0.01500; energy -126472.966831
F1 0.00015 -0.00085 0.00316
F2 0.00006 0.00159 0.00372
F3 -0.00017 -0.00016 0.00291
F4 -0.00007 -0.00051 0.00277
F5 0.00035 -0.00101 0.00349
F6 -0.00073 0.00046 0.00316
F7 0.00013 -0.00096 0.00014
F8 -0.00085 0.00019 0.00467
F9 -0.00030 0.00024 0.00428
F10 -0.00090 0.00043 0.00366
F11 0.00011 0.00066 0.00265
F12 0.00098 0.00014 0.00421
F13 -0.00033 -0.00089 0.00365
F14 -0.00067 -0.00292 0.00596
F15 0.00263 0.00117 0.00741
F16 0.00005 0.00074 0.00370
F17 -0.00042 0.00013 0.00285
F18 0.00031 0.00106 0.00348
F19 -0.00112 0.00157 0.00050
F20 0.00015 -0.00286 0.00078
F21 0.00045 0.00124 -0.00634
F22 -0.00013 0.00102 -0.00066
F23 0.00069 0.00463 0.00428
F24 -0.00035 -0.00144 -0.00767
F25 0.00024 0.00031 0.00153
F26 -0.00076 -0.00878 0.00142
F27 -0.00016 -0.00419 -0.02185
F28 -0.00257 0.01405 -0.03412
F29 0.00034 -0.00264 -0.00502
F30 -0.01224 0.00839 -0.04826
F31 -0.00062 0.00081 -0.02133
F32 0.00041 -0.00023 0.00471
F33 -0.00004 -0.00107 -0.00274
F34 -0.00007 0.00364 -0.00454
F35 -0.00016 -0.00085 -0.00455
F36 -0.00003 -0.00247 -0.00019
K1 -0.00026 0.00306 -0.00330
K2 0.00070 0.00010 -0.00347
Ca1 -0.00131 0.00131 -0.00949
Ca2 0.00005 -0.00017 -0.00670
Ca3 0.00044 -0.00039 -0.00657
Ca4 0.00016 -0.00035 -0.00532
Ca5 0.00020 -0.00102 -0.00362
Ca6 0.00033 -0.00090 -0.00571
Ca7 0.01285 -0.02416 0.13676
Ca8 -0.00009 -0.01275 0.01039
Ca9 -0.00036 0.01894 0.01195
Ca10 -0.00021 0.00076 0.00131
Ca11 0.00072 0.00068 0.00346
Ca12 0.00027 -0.00051 0.01162
Rb1 -0.00017 0.00011 -0.00485
Rb2 -0.00004 0.00085 -0.00428
Rb3 0.00027 0.00327 -0.00366
Rb4 0.00056 -0.00248 -0.01789
Rb5 0.00007 0.01369 0.00131
Rb6 -0.00007 -0.00981 0.00476
Au1 -0.00076 -0.00308 -0.00613
Au2 0.00025 -0.00017 -0.00383
Au3 -0.00034 -0.00255 -0.00552
Au4 0.00248 0.00481 -0.01304

Ca8 moved by 0.01500 -0.00002 0.00001; energy -126472.966946
F1 0.00012 -0.00030 0.00018
F2 -0.00011 0.00025 0.00052
F3 -0.00017 -0.00024 -0.00036
F4 -0.00008 -0.00015 0.00029
F5 0.00035 -0.00003 -0.00037
F6 -0.00078 0.00005 0.00019
F7 0.00013 -0.00097 -0.00097
F8 -0.00057 0.00014 0.00009
F9 -0.00028 -0.00011 0.00045
F10 -0.00082 0.00018 -0.00004
F11 0.00012 0.00030 -0.00063
F12 0.00108 0.00015 0.00005
F13 -0.00032 -0.00048 0.00025
F14 0.00026 -0.00021 -0.00093
F15 0.00204 0.00010 0.00264
F16 0.00007 0.00092 0.00018
F17 -0.00040 0.00003 -0.00081
F18 0.00042 0.00009 0.00018
F19 -0.00114 -0.00012 0.00105
F20 0.00017 0.00008 -0.00020
F21 0.00002 0.00027 0.00018
F22 0.00459 -0.00007 0.00032
F23 0.00202 0.00050 -0.00118
F24 0.00411 -0.00001 0.00073
F25 0.00029 0.00041 -0.00011
F26 -0.00057 -0.00018 0.00012
F27 0.05191 -0.00324 -0.00101
F28 0.00114 -0.00050 -0.00037
F29 0.00008 0.00039 0.00037
F30 -0.00014 -0.00034 0.00004
F31 -0.00005 0.00013 -0.00144
F32 -0.00011 -0.00066 -0.00139
F33 -0.00122 0.00013 0.00001
F34 0.05143 0.00039 0.00010
F35 -0.00008 0.00016 -0.00053
F36 -0.00005 -0.00026 -0.00019
K1 -0.00022 0.00087 -0.00044
K2 0.00071 0.00060 0.00024
Ca1 -0.00120 0.00117 -0.00159
Ca2 0.00004 -0.00043 0.00005
Ca3 0.00045 0.00034 0.00069
Ca4 0.00015 0.00009 -0.00019
Ca5 0.00018 -0.00044 0.00086
Ca6 0.00028 -0.00063 0.00105
Ca7 0.00084 0.00047 0.00013
Ca8 -0.12157 0.00235 0.00159
Ca9 -0.00002 -0.00104 0.00065
Ca10 0.00165 -0.00030 -0.00089
Ca11 0.00070 -0.00005 0.00182
Ca12 0.00195 -0.00120 -0.00132
Rb1 -0.00020 0.00006 -0.00008
Rb2 0.00000 0.00069 -0.00065
Rb3 0.00028 0.00100 -0.00017
Rb4 0.00122 -0.00025 0.00062
Rb5 0.00085 0.00092 0.00054
Rb6 0.00090 0.00028 0.00102
Au1 -0.00002 -0.00036 -0.00045
Au2 -0.00007 0.00005 -0.00123
Au3 0.00006 -0.00045 -0.00066
Au4 -0.00034 -0.00064 0.00095

Ca8 moved by -0.01500 0.00002 -0.00001; energy -126472.966948
F1 0.00012 -0.00030 0.00019
F2 0.00002 0.00016 0.00044
F3 -0.00017 -0.00024 -0.00037
F4 -0.00008 -0.00015 0.00028
F5 0.00035 -0.00003 -0.00038
F6 -0.00078 0.00004 0.00017
F7 0.00013 -0.00097 -0.00098
F8 -0.00057 0.00014 0.00007
F9 -0.00028 -0.00012 0.00043
F10 -0.00082 0.00019 -0.00006
F11 0.00012 0.00030 -0.00065
F12 0.00108 0.00015 0.00004
F13 -0.00032 -0.00048 0.00023
F14 0.00026 -0.00020 -0.00095
F15 0.00204 0.00010 0.00261
F16 0.00007 0.00092 0.00017
F17 -0.00040 0.00002 -0.00080
F18 0.00042 0.00009 0.00017
F19 -0.00114 -0.00012 0.00105
F20 0.00022 0.00010 -0.00022
F21 0.00004 0.00024 0.00019
F22 -0.00489 -0.00044 -0.00024
F23 -0.00113 -0.00096 0.00060
F24 -0.00484 0.00021 0.00022
F25 0.00021 0.00041 -0.00004
F26 -0.00058 -0.00017 0.00013
F27 -0.05232 -0.00156 -0.00078
F28 -0.00068 -0.00055 -0.00045
F29 0.00034 0.00036 0.00035
F30 -0.00052 -0.00034 0.00008
F31 -0.00007 0.00010 -0.00143
F32 -0.00008 -0.00062 -0.00135
F33 -0.00123 0.00009 -0.00003
F34 -0.05154 0.00270 0.00027
F35 -0.00018 0.00016 -0.00050
F36 -0.00007 -0.00018 -0.00017
K1 -0.00022 0.00087 -0.00042
K2 0.00071 0.00060 0.00027
Ca1 -0.00119 0.00116 -0.00156
Ca2 0.00004 -0.00043 0.00008
Ca3 0.00045 0.00034 0.00072
Ca4 0.00015 0.00009 -0.00016
Ca5 0.00018 -0.00038 0.00081
Ca6 0.00028 -0.00062 0.00107
Ca7 -0.00082 0.00055 0.00014
Ca8 0.12143 -0.00100 -0.00007
Ca9 -0.00001 -0.00104 0.00065
Ca10 -0.00208 0.00023 -0.00050
Ca11 0.00070 -0.00007 0.00182
Ca12 -0.00171 -0.00140 -0.00120
Rb1 -0.00020 0.00006 -0.00007
Rb2 0.00000 0.00068 -0.00065
Rb3 0.00028 0.00098 -0.00021
Rb4 -0.00040 0.00006 0.00035
Rb5 -0.00079 0.00090 0.00076
Rb6 0.00090 0.00030 0.00102
Au1 -0.00002 -0.00036 -0.00046
Au2 -0.00007 0.00005 -0.00122
Au3 0.00012 -0.00006 -0.00047
Au4 -0.00034 -0.00065 0.00098

Ca8 moved by 0.00039 0.01499 -0.00001; energy -126472.966568
F1 0.00012 -0.00162 -0.00088
F2 0.00005 0.00280 0.00199
F3 -0.00017 -0.00035 -0.00050
F4 -0.00008 0.00014 0.00065
F5 0.00035 0.00019 -0.00023
F6 -0.00076 0.00053 0.00028
F7 0.00012 -0.00085 0.00068
F8 -0.00058 -0.00013 0.00024
F9 -0.00027 0.00012 0.00085
F10 -0.00084 -0.00031 0.00030
F11 0.00012 0.00018 -0.00054
F12 0.00108 0.00017 0.00024
F13 -0.00033 -0.00080 0.00039
F14 0.00040 0.00037 -0.00189
F15 0.00216 0.00049 0.00366
F16 0.00006 0.00118 0.00037
F17 -0.00038 0.00052 -0.00222
F18 0.00042 -0.00016 0.00035
F19 -0.00126 -0.00166 0.00255
F20 0.00024 0.00227 0.00013
F21 -0.00023 -0.00719 0.00408
F22 0.00001 0.01842 -0.00213
F23 0.00182 0.01862 0.00071
F24 -0.00021 0.01566 0.00589
F25 0.00024 0.00027 -0.00701
F26 -0.00059 -0.00814 -0.00043
F27 0.00024 0.04880 0.00656
F28 0.00050 -0.00273 -0.01340
F29 0.00043 -0.01139 0.00088
F30 -0.00052 -0.01248 -0.00049
F31 -0.00011 -0.00908 -0.00144
F32 0.00014 -0.00223 0.00170
F33 -0.00090 -0.00214 -0.00372
F34 0.00031 0.05176 -0.00159
F35 -0.00007 0.00044 0.00564
F36 0.00000 -0.00875 -0.00313
K1 -0.00021 0.00002 -0.00067
K2 0.00068 -0.00008 -0.00031
Ca1 -0.00123 0.00152 -0.00238
Ca2 0.00004 -0.00095 -0.00039
Ca3 0.00045 0.00079 0.00049
Ca4 0.00015 0.00002 -0.00114
Ca5 0.00021 -0.00239 0.00595
Ca6 0.00027 -0.00101 0.00142
Ca7 -0.00014 0.02285 0.01355
Ca8 -0.00171 -0.17301 0.00539
Ca9 -0.00020 0.01778 -0.00013
Ca10 -0.00051 0.02241 0.01955
Ca11 0.00068 -0.00046 -0.00315
Ca12 0.00028 0.01648 -0.02388
Rb1 -0.00020 0.00024 0.00009
Rb2 0.00000 0.00154 -0.00033
Rb3 0.00023 0.00546 0.00073
Rb4 0.00030 0.01068 -0.00830
Rb5 -0.00010 -0.00789 0.00391
Rb6 0.00124 0.00458 0.00039
Au1 -0.00022 -0.00156 -0.00198
Au2 0.00008 0.00071 -0.00216
Au3 -0.00084 -0.00936 -0.00849
Au4 -0.00069 -0.00140 0.00326

Ca8 moved by -0.00039 -0.01499 0.00001; energy -126472.966551
F1 0.00012 0.00102 0.00124
F2 -0.00014 -0.00239 -0.00101
F3 -0.00017 -0.00012 -0.00024
F4 -0.00008 -0.00044 -0.00008
F5 0.00035 -0.00026 -0.00054
F6 -0.00080 -0.00044 0.00007
F7 0.00015 -0.00109 -0.00265
F8 -0.00056 0.00041 -0.00010
F9 -0.00029 -0.00035 0.00002
F10 -0.00080 0.00068 -0.00041
F11 0.00012 0.00042 -0.00075
F12 0.00109 0.00012 -0.00016
F13 -0.00032 -0.00016 0.00008
F14 0.00012 -0.00079 0.00000
F15 0.00192 -0.00030 0.00159
F16 0.00007 0.00066 -0.00003
F17 -0.00043 -0.00047 0.00060
F18 0.00041 0.00035 -0.00002
F19 -0.00102 0.00144 -0.00044
F20 0.00015 -0.00208 -0.00057
F21 0.00029 0.00771 -0.00368
F22 -0.00029 -0.01821 0.00319
F23 -0.00096 -0.01942 -0.00048
F24 -0.00051 -0.01512 -0.00544
F25 0.00026 0.00055 0.00685
F26 -0.00057 0.00780 0.00069
F27 -0.00082 -0.05184 -0.00803
F28 -0.00005 0.00165 0.01267
F29 -0.00002 0.01217 -0.00011
F30 -0.00013 0.01187 0.00068
F31 -0.00001 0.00931 -0.00140
F32 -0.00033 0.00095 -0.00446
F33 -0.00155 0.00236 0.00371
F34 -0.00024 -0.05024 0.00213
F35 -0.00019 -0.00010 -0.00668
F36 -0.00012 0.00827 0.00277
K1 -0.00023 0.00173 -0.00018
K2 0.00073 0.00129 0.00083
Ca1 -0.00116 0.00082 -0.00075
Ca2 0.00003 0.00010 0.00054
Ca3 0.00045 -0.00012 0.00094
Ca4 0.00015 0.00016 0.00081
Ca5 0.00015 0.00156 -0.00426
Ca6 0.00029 -0.00025 0.00073
Ca7 0.00015 -0.02172 -0.01336
Ca8 0.00160 0.17339 -0.00588
Ca9 0.00017 -0.01987 0.00139
Ca10 0.00007 -0.02248 -0.02094
Ca11 0.00072 0.00032 0.00681
Ca12 -0.00002 -0.01923 0.02130
Rb1 -0.00020 -0.00013 -0.00023
Rb2 -0.00001 -0.00018 -0.00096
Rb3 0.00032 -0.00348 -0.00110
Rb4 0.00053 -0.01089 0.00930
Rb5 0.00016 0.00974 -0.00249
Rb6 0.00057 -0.00401 0.00163
Au1 0.00019 0.00085 0.00108
Au2 -0.00021 -0.00061 -0.00027
Au3 0.00103 0.00886 0.00738
Au4 0.00001 0.00012 -0.00134

Ca8 moved by 0.00004 0.00004 0.01500; energy -126472.966983
F1 0.00012 -0.00157 -0.00104
F2 -0.00023 -0.00245 -0.00531
F3 -0.00017 -0.00054 -0.00352
F4 -0.00010 -0.00016 -0.00310
F5 0.00035 0.00029 -0.00431
F6 -0.00083 -0.00065 -0.00321
F7 0.00016 -0.00049 -0.00540
F8 -0.00032 0.00056 -0.00415
F9 -0.00022 -0.00043 -0.00357
F10 -0.00073 0.00022 -0.00352
F11 0.00014 0.00012 -0.00413
F12 0.00117 0.00007 -0.00374
F13 -0.00032 0.00017 -0.00291
F14 0.00058 0.00004 -0.00404
F15 0.00150 -0.00022 -0.00185
F16 0.00009 0.00088 -0.00382
F17 -0.00040 -0.00085 -0.00472
F18 0.00049 0.00002 -0.00319
F19 -0.00104 0.00168 -0.00105
F20 0.00028 0.00098 -0.00567
F21 0.00017 0.00667 0.00226
F22 0.00003 0.00423 0.02456
F23 -0.00122 -0.01291 0.02458
F24 -0.00038 0.00473 0.01354
F25 0.00027 -0.00274 -0.00157
F26 -0.00051 0.00139 0.00661
F27 -0.00053 0.00832 0.02459
F28 0.00065 -0.01271 -0.00206
F29 0.00032 0.00174 0.01117
F30 -0.00011 -0.00289 0.00973
F31 -0.00001 -0.00173 0.00308
F32 0.00005 0.00132 -0.00005
F33 -0.00129 -0.00115 -0.00114
F34 0.00053 -0.00245 0.02751
F35 -0.00009 0.00354 -0.00464
F36 -0.00009 -0.00556 0.00383
K1 -0.00024 0.00125 0.00400
K2 0.00069 0.00066 0.00507
Ca1 -0.00108 0.00073 0.00585
Ca2 0.00002 -0.00007 0.00721
Ca3 0.00046 0.00048 0.00775
Ca4 0.00013 0.00008 0.00696
Ca5 0.00011 0.00445 0.00592
Ca6 0.00023 0.00011 0.00829
Ca7 -0.00024 0.01506 -0.01015
Ca8 0.00059 0.00550 -0.11718
Ca9 -0.00006 -0.00057 -0.01193
Ca10 -0.00053 0.01874 -0.01496
Ca11 0.00077 -0.00382 0.00923
Ca12 -0.00011 -0.02431 -0.00954
Rb1 -0.00023 -0.00016 0.00359
Rb2 0.00004 0.00045 0.00217
Rb3 0.00029 0.00109 -0.00198
Rb4 0.00038 -0.00925 -0.00669
Rb5 -0.00024 0.00376 0.01206
Rb6 0.00082 -0.00041 0.00075
Au1 0.00010 -0.00012 0.00148
Au2 -0.00060 -0.00102 0.00275
Au3 0.00116 0.00142 0.01622
Au4 -0.00067 -0.00164 0.00343

Ca8 moved by -0.00004 -0.00004 -0.01500; energy -126472.966995
F1 0.00012 0.00096 0.00143
F2 0.00014 0.00284 0.00623
F3 -0.00016 0.00006 0.00279
F4 -0.00007 -0.00015 0.00367
F5 0.00035 -0.00034 0.00355
F6 -0.00073 0.00072 0.00355
F7 0.00010 -0.00145 0.00344
F8 -0.00083 -0.00027 0.00429
F9 -0.00034 0.00020 0.00443
F10 -0.00091 0.00015 0.00341
F11 0.00011 0.00048 0.00284
F12 0.00099 0.00022 0.00382
F13 -0.00033 -0.00112 0.00338
F14 -0.00006 -0.00045 0.00214
F15 0.00258 0.00042 0.00709
F16 0.00005 0.00096 0.00416
F17 -0.00041 0.00089 0.00310
F18 0.00034 0.00016 0.00352
F19 -0.00124 -0.00191 0.00314
F20 0.00012 -0.00081 0.00526
F21 -0.00011 -0.00617 -0.00191
F22 -0.00030 -0.00345 -0.02289
F23 0.00200 0.01092 -0.02275
F24 -0.00036 -0.00358 -0.01446
F25 0.00023 0.00352 0.00146
F26 -0.00065 -0.00174 -0.00630
F27 0.00009 -0.00966 -0.02506
F28 -0.00019 0.01182 0.00116
F29 0.00010 -0.00090 -0.01042
F30 -0.00054 0.00212 -0.00958
F31 -0.00011 0.00193 -0.00596
F32 -0.00023 -0.00258 -0.00264
F33 -0.00115 0.00138 0.00107
F34 -0.00059 0.00175 -0.02663
F35 -0.00016 -0.00324 0.00358
F36 -0.00004 0.00509 -0.00414
K1 -0.00021 0.00049 -0.00486
K2 0.00073 0.00054 -0.00453
Ca1 -0.00131 0.00160 -0.00897
Ca2 0.00005 -0.00079 -0.00705
Ca3 0.00044 0.00019 -0.00631
Ca4 0.00017 0.00011 -0.00728
Ca5 0.00024 -0.00522 -0.00424
Ca6 0.00033 -0.00135 -0.00614
Ca7 0.00025 -0.01383 0.01066
Ca8 -0.00065 -0.00469 0.11460
Ca9 0.00003 -0.00151 0.01319
Ca10 0.00010 -0.01882 0.01318
Ca11 0.00062 0.00372 -0.00557
Ca12 0.00036 0.02169 0.00736
Rb1 -0.00018 0.00027 -0.00372
Rb2 -0.00004 0.00091 -0.00346
Rb3 0.00027 0.00089 0.00156
Rb4 0.00044 0.00906 0.00749
Rb5 0.00031 -0.00198 -0.01080
Rb6 0.00099 0.00099 0.00132
Au1 -0.00014 -0.00062 -0.00242
Au2 0.00046 0.00112 -0.00517
Au3 -0.00096 -0.00200 -0.01710
Au4 -0.00002 0.00035 -0.00147

Ca9 moved by 0.01500 -0.00002 0.00001; energy -126472.967244
F1 0.00011 -0.00032 0.00017
F2 -0.00005 0.00020 0.00045
F3 -0.00017 -0.00024 -0.00039
F4 -0.00008 -0.00015 0.00027
F5 0.00035 -0.00002 -0.00040
F6 -0.00078 0.00004 0.00015
F7 0.00013 -0.00098 -0.00098
F8 -0.00057 0.00014 0.00004
F9 -0.00028 -0.00012 0.00041
F10 -0.00082 0.00018 -0.00007
F11 0.00012 0.00030 -0.00067
F12 0.00108 0.00015 0.00001
F13 -0.00032 -0.00048 0.00021
F14 0.00026 -0.00019 -0.00099
F15 0.00204 0.00010 0.00260
F16 0.00007 0.00092 0.00014
F17 -0.00040 0.00002 -0.00085
F18 0.00042 0.00008 0.00014
F19 -0.00115 -0.00013 0.00102
F20 0.00020 0.00010 -0.00020
F21 0.00257 -0.00030 0.00007
F22 -0.00015 -0.00021 -0.00001
F23 0.00043 -0.00022 -0.00025
F24 -0.00036 0.00013 0.00053
F25 0.00030 0.00039 -0.00018
F26 0.04031 -0.00104 0.00028
F27 -0.00016 -0.00060 -0.00034
F28 0.00022 -0.00044 -0.00039
F29 0.01108 -0.00747 -0.00008
F30 0.00427 0.00028 0.00030
F31 0.01273 -0.00297 0.00306
F32 -0.00007 -0.00064 -0.00135
F33 -0.00120 0.00015 -0.00014
F34 -0.00001 0.00010 0.00040
F35 -0.00009 0.00012 -0.00044
F36 0.00413 -0.00031 -0.00035
K1 -0.00022 0.00086 -0.00042
K2 0.00071 0.00060 0.00029
Ca1 -0.00119 0.00116 -0.00152
Ca2 0.00004 -0.00043 0.00012
Ca3 0.00045 0.00034 0.00077
Ca4 0.00015 0.00010 -0.00013
Ca5 0.00018 -0.00039 0.00091
Ca6 0.00028 -0.00062 0.00113
Ca7 0.00164 -0.00084 0.00052
Ca8 -0.00007 0.00057 -0.00001
Ca9 -0.08195 0.01300 -0.00278
Ca10 0.00149 -0.00056 -0.00009
Ca11 0.00070 -0.00002 0.00182
Ca12 0.00113 -0.00187 -0.00214
Rb1 -0.00020 0.00005 -0.00004
Rb2 0.00000 0.00069 -0.00062
Rb3 0.00088 0.00103 -0.00010
Rb4 0.00114 -0.00037 0.00028
Rb5 0.00003 0.00085 0.00063
Rb6 0.00110 0.00038 0.00027
Au1 -0.00001 -0.00037 -0.00045
Au2 -0.00007 0.00004 -0.00118
Au3 0.00010 -0.00027 -0.00049
Au4 -0.00036 -0.00069 0.00106

Ca9 moved by -0.01500 0.00002 -0.00001; energy -126472.967244
F1 0.00013 -0.00028 0.00020
F2 -0.00005 0.00019 0.00049
F3 -0.00017 -0.00023 -0.00035
F4 -0.00008 -0.00015 0.00029
F5 0.00035 -0.00004 -0.00036
F6 -0.00078 0.00004 0.00019
F7 0.00013 -0.00096 -0.00098
F8 -0.00057 0.00014 0.00010
F9 -0.00028 -0.00012 0.00046
F10 -0.00082 0.00019 -0.00003
F11 0.00012 0.00030 -0.00063
F12 0.00108 0.00014 0.00006
F13 -0.00032 -0.00048 0.00025
F14 0.00025 -0.00022 -0.00091
F15 0.00205 0.00010 0.00264
F16 0.00007 0.00092 0.00019
F17 -0.00040 0.00003 -0.00077
F18 0.00042 0.00010 0.00019
F19 -0.00113 -0.00009 0.00108
F20 0.00020 0.00008 -0.00023
F21 -0.00254 0.00070 0.00020
F22 -0.00016 -0.00040 0.00009
F23 0.00045 -0.00031 -0.00023
F24 -0.00036 0.00007 0.00034
F25 0.00020 0.00041 0.00005
F26 -0.04155 0.00210 0.00271
F27 -0.00027 -0.00084 -0.00048
F28 0.00024 -0.00058 -0.00046
F29 -0.01039 0.00694 0.00079
F30 -0.00490 -0.00086 -0.00015
F31 -0.01308 0.00391 -0.00724
F32 -0.00011 -0.00064 -0.00139
F33 -0.00126 0.00006 0.00011
F34 -0.00006 -0.00043 0.00033
F35 -0.00017 0.00020 -0.00061
F36 -0.00427 -0.00024 0.00013
K1 -0.00022 0.00089 -0.00043
K2 0.00071 0.00061 0.00024
Ca1 -0.00120 0.00117 -0.00160
Ca2 0.00004 -0.00042 0.00004
Ca3 0.00045 0.00033 0.00067
Ca4 0.00015 0.00008 -0.00019
Ca5 0.00018 -0.00041 0.00077
Ca6 0.00028 -0.00063 0.00103
Ca7 -0.00160 0.00209 -0.00019
Ca8 -0.00007 0.00098 0.00010
Ca9 0.08196 -0.01591 0.00263
Ca10 -0.00193 0.00041 -0.00142
Ca11 0.00070 -0.00010 0.00185
Ca12 -0.00089 -0.00083 -0.00032
Rb1 -0.00020 0.00006 -0.00009
Rb2 0.00000 0.00068 -0.00066
Rb3 -0.00033 0.00091 -0.00024
Rb4 -0.00031 0.00025 0.00062
Rb5 0.00003 0.00096 0.00071
Rb6 0.00068 0.00017 0.00178
Au1 -0.00002 -0.00036 -0.00045
Au2 -0.00006 0.00005 -0.00125
Au3 0.00010 -0.00023 -0.00054
Au4 -0.00032 -0.00061 0.00088

Ca9 moved by 0.00039 0.01499 -0.00001; energy -126472.966997
F1 0.00010 0.00138 0.00105
F2 -0.00009 -0.00121 0.00010
F3 -0.00017 -0.00005 -0.00005
F4 -0.00008 -0.00042 0.00014
F5 0.00035 -0.00031 -0.00024
F6 -0.00079 -0.00028 0.00039
F7 0.00014 -0.00104 -0.00236
F8 -0.00058 0.00037 0.00026
F9 -0.00030 -0.00036 0.00039
F10 -0.00081 0.00058 -0.00014
F11 0.00012 0.00046 -0.00050
F12 0.00108 0.00009 0.00014
F13 -0.00032 -0.00023 0.00032
F14 0.00003 -0.00095 0.00040
F15 0.00195 -0.00041 0.00191
F16 0.00007 0.00069 0.00027
F17 -0.00042 -0.00017 0.00068
F18 0.00040 0.00041 0.00024
F19 -0.00100 0.00170 -0.00021
F20 0.00018 -0.00178 -0.00046
F21 -0.00039 0.00204 -0.01498
F22 -0.00010 -0.00902 0.00276
F23 0.00027 -0.00595 -0.00242
F24 -0.00034 -0.00764 -0.00140
F25 0.00027 -0.00065 0.00583
F26 0.00045 0.02969 0.01168
F27 -0.00016 -0.01224 -0.00168
F28 0.00044 -0.00841 0.00554
F29 -0.00771 0.02106 -0.00015
F30 -0.00053 -0.00193 0.00312
F31 -0.00212 0.02616 -0.00383
F32 -0.00048 -0.00047 -0.00617
F33 -0.00192 0.00056 0.00591
F34 -0.00001 -0.01140 0.00069
F35 -0.00019 -0.00150 -0.00615
F36 -0.00023 0.00759 0.01206
K1 -0.00024 0.00177 -0.00037
K2 0.00074 0.00132 0.00017
Ca1 -0.00117 0.00096 -0.00136
Ca2 0.00003 0.00008 -0.00004
Ca3 0.00045 -0.00014 0.00042
Ca4 0.00015 0.00007 0.00031
Ca5 0.00017 0.00078 -0.00368
Ca6 0.00029 -0.00047 0.00024
Ca7 -0.00116 0.02168 -0.01994
Ca8 -0.00005 0.01960 0.00048
Ca9 0.01193 -0.11410 -0.00200
Ca10 -0.00050 0.01888 -0.02087
Ca11 0.00071 0.00071 0.00632
Ca12 -0.00003 0.01738 0.01696
Rb1 -0.00020 -0.00008 -0.00053
Rb2 -0.00001 -0.00006 -0.00097
Rb3 0.00037 -0.00636 0.00098
Rb4 0.00037 0.00990 0.01088
Rb5 0.00009 0.00572 0.00000
Rb6 0.00016 -0.00762 0.00001
Au1 0.00034 0.00110 0.00182
Au2 -0.00018 -0.00053 -0.00063
Au3 0.00030 0.00231 0.00086
Au4 0.00037 0.00067 -0.00221

Ca9 moved by -0.00039 -0.01499 0.00001; energy -126472.967026
F1 0.00013 -0.00200 -0.00066
F2 0.00000 0.00160 0.00082
F3 -0.00017 -0.00043 -0.00068
F4 -0.00009 0.00011 0.00043
F5 0.00035 0.00025 -0.00052
F6 -0.00077 0.00036 -0.00004
F7 0.00012 -0.00090 0.00041
F8 -0.00056 -0.00008 -0.00012
F9 -0.00026 0.00013 0.00048
F10 -0.00083 -0.00020 0.00003
F11 0.00012 0.00013 -0.00079
F12 0.00108 0.00020 -0.00006
F13 -0.00033 -0.00072 0.00015
F14 0.00048 0.00054 -0.00230
F15 0.00214 0.00061 0.00333
F16 0.00007 0.00115 0.00007
F17 -0.00039 0.00022 -0.00229
F18 0.00043 -0.00023 0.00009
F19 -0.00128 -0.00194 0.00230
F20 0.00022 0.00196 0.00005
F21 0.00045 -0.00172 0.01538
F22 -0.00021 0.00844 -0.00272
F23 0.00061 0.00542 0.00189
F24 -0.00039 0.00785 0.00229
F25 0.00022 0.00144 -0.00599
F26 -0.00154 -0.03018 -0.01112
F27 -0.00027 0.01078 0.00085
F28 0.00002 0.00736 -0.00633
F29 0.00854 -0.02188 0.00082
F30 -0.00005 0.00288 -0.00305
F31 0.00198 -0.02578 0.00069
F32 0.00029 -0.00077 0.00345
F33 -0.00053 -0.00031 -0.00595
F34 -0.00006 0.01106 0.00004
F35 -0.00007 0.00182 0.00513
F36 0.00009 -0.00844 -0.01217
K1 -0.00021 -0.00003 -0.00049
K2 0.00068 -0.00012 0.00036
Ca1 -0.00122 0.00137 -0.00177
Ca2 0.00004 -0.00094 0.00020
Ca3 0.00045 0.00082 0.00102
Ca4 0.00015 0.00011 -0.00064
Ca5 0.00019 -0.00155 0.00537
Ca6 0.00027 -0.00078 0.00191
Ca7 0.00114 -0.02047 0.02003
Ca8 -0.00008 -0.01805 -0.00037
Ca9 -0.01250 0.11241 0.00325
Ca10 0.00007 -0.01901 0.01949
Ca11 0.00068 -0.00081 -0.00268
Ca12 0.00029 -0.02011 -0.01949
Rb1 -0.00021 0.00019 0.00039
Rb2 0.00000 0.00142 -0.00033
Rb3 0.00018 0.00834 -0.00146
Rb4 0.00045 -0.01007 -0.00987
Rb5 -0.00003 -0.00391 0.00132
Rb6 0.00165 0.00821 0.00211
Au1 -0.00038 -0.00183 -0.00274
Au2 0.00004 0.00063 -0.00180
Au3 -0.00010 -0.00280 -0.00187
Au4 -0.00105 -0.00197 0.00415

Ca9 moved by 0.00004 0.00004 0.01500; energy -126472.966947
F1 0.00005 0.00112 -0.00522
F2 -0.00007 0.00084 -0.00066
F3 -0.00017 -0.00014 -0.00376
F4 -0.00010 -0.00037 -0.00221
F5 0.00036 0.00050 -0.00350
F6 -0.00081 0.00004 -0.00244
F7 0.00013 -0.00162 -0.00413
F8 -0.00030 0.00070 -0.00448
F9 -0.00027 -0.00048 -0.00267
F10 -0.00077 -0.00055 -0.00328
F11 0.00014 0.00007 -0.00397
F12 0.00117 0.00007 -0.00337
F13 -0.00032 -0.00002 -0.00291
F14 0.00073 0.00092 -0.00441
F15 0.00159 -0.00084 -0.00099
F16 0.00009 0.00099 -0.00322
F17 -0.00037 0.00075 -0.00488
F18 0.00051 -0.00056 -0.00317
F19 -0.00089 -0.00029 -0.00381
F20 0.00022 -0.00059 -0.00124
F21 -0.00075 -0.01529 -0.00264
F22 -0.00018 0.00583 0.00457
F23 0.00052 -0.00157 0.00372
F24 -0.00035 -0.00407 0.00476
F25 0.00025 0.00387 -0.00289
F26 -0.00305 0.01203 0.04934
F27 -0.00027 0.00137 0.00573
F28 0.00020 0.00201 0.00189
F29 -0.00007 0.00032 0.02838
F30 0.00003 0.00147 0.02192
F31 0.00609 0.00102 0.02687
F32 -0.00051 -0.00534 -0.00576
F33 -0.00051 0.00456 -0.00490
F34 0.00004 -0.00046 0.00899
F35 -0.00001 -0.00260 -0.00234
F36 0.00011 0.01309 0.00309
K1 -0.00021 0.00053 0.00205
K2 0.00071 0.00078 0.00291
Ca1 -0.00112 0.00143 0.00499
Ca2 0.00002 -0.00032 0.00584
Ca3 0.00046 0.00079 0.00789
Ca4 0.00013 0.00079 0.00575
Ca5 0.00020 -0.00434 0.00702
Ca6 0.00023 -0.00090 0.00778
Ca7 0.00016 -0.02002 -0.01117
Ca8 -0.00006 0.00006 -0.01251
Ca9 -0.00259 -0.00458 -0.12220
Ca10 0.00002 -0.02045 -0.01304
Ca11 0.00068 0.00289 0.00650
Ca12 -0.00011 0.01527 -0.01235
Rb1 -0.00023 -0.00055 0.00333
Rb2 0.00004 0.00119 0.00370
Rb3 0.00030 0.00144 0.01333
Rb4 0.00034 0.01069 -0.00309
Rb5 0.00005 0.00078 -0.00039
Rb6 0.00020 0.00047 0.01437
Au1 0.00073 0.00201 0.00450
Au2 -0.00076 -0.00141 0.00393
Au3 0.00001 -0.00065 -0.00146
Au4 -0.00154 -0.00277 0.00590

Ca9 moved by -0.00004 -0.00004 -0.01500; energy -126472.966931
F1 0.00018 -0.00172 0.00557
F2 -0.00002 -0.00044 0.00161
F3 -0.00017 -0.00034 0.00303
F4 -0.00007 0.00007 0.00278
F5 0.00035 -0.00055 0.00274
F6 -0.00075 0.00004 0.00279
F7 0.00013 -0.00032 0.00217
F8 -0.00084 -0.00042 0.00462
F9 -0.00029 0.00025 0.00355
F10 -0.00087 0.00092 0.00318
F11 0.00011 0.00053 0.00269
F12 0.00100 0.00022 0.00345
F13 -0.00033 -0.00093 0.00338
F14 -0.00022 -0.00133 0.00251
F15 0.00250 0.00104 0.00624
F16 0.00005 0.00085 0.00355
F17 -0.00043 -0.00069 0.00326
F18 0.00032 0.00075 0.00350
F19 -0.00139 0.00007 0.00593
F20 0.00018 0.00078 0.00080
F21 0.00081 0.01585 0.00281
F22 -0.00013 -0.00642 -0.00447
F23 0.00036 0.00106 -0.00418
F24 -0.00037 0.00429 -0.00391
F25 0.00025 -0.00305 0.00276
F26 0.00183 -0.01150 -0.04793
F27 -0.00016 -0.00279 -0.00656
F28 0.00026 -0.00302 -0.00276
F29 0.00043 0.00052 -0.02763
F30 -0.00068 -0.00214 -0.02180
F31 -0.00653 -0.00014 -0.03082
F32 0.00033 0.00403 0.00303
F33 -0.00194 -0.00438 0.00486
F34 -0.00011 0.00008 -0.00826
F35 -0.00025 0.00294 0.00128
F36 -0.00026 -0.01389 -0.00267
K1 -0.00023 0.00122 -0.00290
K2 0.00071 0.00042 -0.00239
Ca1 -0.00127 0.00091 -0.00812
Ca2 0.00005 -0.00053 -0.00569
Ca3 0.00044 -0.00012 -0.00646
Ca4 0.00017 -0.00062 -0.00608
Ca5 0.00016 0.00351 -0.00534
Ca6 0.00033 -0.00035 -0.00563
Ca7 -0.00015 0.02116 0.01167
Ca8 -0.00008 0.00149 0.01260
Ca9 0.00299 0.00124 0.12284
Ca10 -0.00045 0.02029 0.01126
Ca11 0.00072 -0.00303 -0.00284
Ca12 0.00036 -0.01800 0.01016
Rb1 -0.00018 0.00066 -0.00347
Rb2 -0.00004 0.00018 -0.00498
Rb3 0.00026 0.00055 -0.01361
Rb4 0.00049 -0.01085 0.00392
Rb5 0.00001 0.00102 0.00175
Rb6 0.00164 0.00011 -0.01245
Au1 -0.00076 -0.00274 -0.00541
Au2 0.00063 0.00151 -0.00637
Au3 0.00018 0.00015 0.00040
Au4 0.00087 0.00148 -0.00397

Ca10 moved by 0.01500 -0.00002 0.00001; energy -126472.966996
F1 0.00007 -0.00033 0.00021
F2 -0.00006 0.00019 0.00043
F3 -0.00017 -0.00024 -0.00038
F4 -0.00008 -0.00015 0.00027
F5 0.00035 -0.00003 -0.00040
F6 -0.00078 0.00004 0.00016
F7 0.00013 -0.00097 -0.00100
F8 -0.00057 0.00014 0.00005
F9 -0.00028 -0.00012 0.00042
F10 -0.00082 0.00019 -0.00006
F11 0.00012 0.00030 -0.00066
F12 0.00108 0.00015 0.00002
F13 -0.00032 -0.00048 0.00022
F14 0.00026 -0.00020 -0.00096
F15 0.00204 0.00010 0.00261
F16 0.00007 0.00092 0.00015
F17 -0.00037 0.00002 -0.00084
F18 0.00042 0.00009 0.00015
F19 -0.00114 -0.00011 0.00103
F20 0.00020 0.00009 -0.00022
F21 0.00009 0.00024 0.00014
F22 0.05745 -0.00486 0.00028
F23 0.00038 -0.00018 -0.00022
F24 -0.00026 0.00008 0.00044
F25 0.00343 0.00030 0.00001
F26 -0.00025 -0.00014 0.00018
F27 -0.00022 -0.00073 -0.00038
F28 0.00023 -0.00051 -0.00041
F29 0.00395 0.00031 0.00039
F30 -0.00032 -0.00032 0.00010
F31 -0.00008 0.00016 -0.00146
F32 -0.00007 -0.00061 -0.00133
F33 -0.00122 0.00012 -0.00003
F34 0.00380 -0.00001 0.00095
F35 -0.00013 0.00015 -0.00056
F36 0.04327 -0.00190 -0.00037
K1 -0.00022 0.00087 -0.00041
K2 0.00071 0.00060 0.00028
Ca1 -0.00119 0.00116 -0.00154
Ca2 0.00004 -0.00043 0.00011
Ca3 0.00045 0.00034 0.00075
Ca4 0.00015 0.00009 -0.00014
Ca5 0.00111 -0.00034 0.00085
Ca6 0.00028 -0.00062 0.00111
Ca7 0.00001 0.00054 0.00015
Ca8 0.00179 0.00040 -0.00039
Ca9 0.00171 -0.00139 0.00079
Ca10 -0.11478 0.00675 -0.00152
Ca11 0.00070 -0.00005 0.00186
Ca12 -0.00083 -0.00129 -0.00096
Rb1 -0.00020 0.00005 -0.00005
Rb2 0.00000 0.00068 -0.00064
Rb3 -0.00097 0.00105 -0.00021
Rb4 0.00041 -0.00014 0.00042
Rb5 0.00003 0.00092 0.00068
Rb6 0.00090 0.00028 0.00105
Au1 -0.00002 -0.00038 -0.00046
Au2 -0.00007 0.00004 -0.00120
Au3 0.00028 -0.00030 -0.00045
Au4 -0.00034 -0.00065 0.00098

Ca10 moved by -0.01500 0.00002 -0.00001; energy -126472.967002
F1 0.00016 -0.00026 0.00015
F2 -0.00003 0.00019 0.00048
F3 -0.00017 -0.00023 -0.00036
F4 -0.00008 -0.00015 0.00029
F5 0.00035 -0.00003 -0.00037
F6 -0.00078 0.00004 0.00018
F7 0.00013 -0.00097 -0.00097
F8 -0.00057 0.00014 0.00008
F9 -0.00028 -0.00012 0.00044
F10 -0.00082 0.00019 -0.00005
F11 0.00012 0.00030 -0.00064
F12 0.00108 0.00014 0.00005
F13 -0.00032 -0.00048 0.00024
F14 0.00026 -0.00021 -0.00094
F15 0.00204 0.00009 0.00262
F16 0.00007 0.00092 0.00018
F17 -0.00044 0.00003 -0.00077
F18 0.00042 0.00009 0.00017
F19 -0.00114 -0.00012 0.00106
F20 0.00020 0.00009 -0.00021
F21 -0.00002 0.00027 0.00021
F22 -0.05767 0.00054 0.00006
F23 0.00050 -0.00030 -0.00026
F24 -0.00046 0.00011 0.00042
F25 -0.00293 0.00050 -0.00036
F26 -0.00090 -0.00019 0.00014
F27 -0.00021 -0.00072 -0.00043
F28 0.00023 -0.00052 -0.00042
F29 -0.00354 0.00044 0.00048
F30 -0.00033 -0.00038 0.00007
F31 -0.00004 0.00008 -0.00140
F32 -0.00011 -0.00066 -0.00139
F33 -0.00123 0.00010 -0.00001
F34 -0.00388 -0.00038 -0.00017
F35 -0.00013 0.00017 -0.00051
F36 -0.04351 0.00451 0.00065
K1 -0.00022 0.00087 -0.00043
K2 0.00071 0.00061 0.00025
Ca1 -0.00120 0.00117 -0.00157
Ca2 0.00004 -0.00043 0.00006
Ca3 0.00045 0.00033 0.00070
Ca4 0.00015 0.00009 -0.00018
Ca5 -0.00075 -0.00046 0.00089
Ca6 0.00028 -0.00063 0.00105
Ca7 0.00001 0.00061 0.00016
Ca8 -0.00194 0.00109 0.00031
Ca9 -0.00172 -0.00066 0.00031
Ca10 0.11438 -0.00607 -0.00077
Ca11 0.00070 -0.00006 0.00181
Ca12 0.00108 -0.00138 -0.00134
Rb1 -0.00020 0.00006 -0.00008
Rb2 0.00000 0.00068 -0.00064
Rb3 0.00152 0.00089 -0.00019
Rb4 0.00042 -0.00005 0.00047
Rb5 0.00003 0.00090 0.00067
Rb6 0.00090 0.00029 0.00101
Au1 -0.00001 -0.00035 -0.00044
Au2 -0.00007 0.00005 -0.00123
Au3 -0.00008 -0.00024 -0.00054
Au4 -0.00034 -0.00064 0.00096

Ca10 moved by 0.00039 0.01499 -0.00001; energy -126472.966544
F1 0.00006 0.00276 -0.00536
F2 0.00011 0.00321 0.00475
F3 -0.00016 0.00034 -0.00080
F4 -0.00008 -0.00001 0.00034
F5 0.00035 -0.00014 -0.00017
F6 -0.00076 0.00083 0.00077
F7 0.00014 -0.00069 -0.00100
F8 -0.00059 0.00003 0.00032
F9 -0.00032 -0.00030 0.00109
F10 -0.00086 -0.00081 0.00005
F11 0.00012 0.00049 -0.00066
F12 0.00108 -0.00008 0.00027
F13 -0.00033 -0.00072 0.00023
F14 0.00020 -0.00047 -0.00063
F15 0.00214 -0.00054 0.00350
F16 0.00007 0.00114 0.00037
F17 -0.00038 0.00183 -0.00102
F18 0.00041 0.00032 0.00028
F19 -0.00117 0.00023 0.00184
F20 0.00020 0.00043 -0.00097
F21 0.00005 0.00465 0.00466
F22 -0.00117 0.05281 0.00065
F23 0.00051 -0.00735 0.00175
F24 -0.00034 0.00344 -0.00650
F25 0.00028 0.01546 -0.00051
F26 -0.00082 -0.01343 0.00215
F27 -0.00019 -0.00985 -0.00384
F28 0.00029 -0.00362 -0.00109
F29 0.00038 0.02599 -0.00953
F30 -0.00033 -0.00741 0.00147
F31 0.00015 -0.00483 0.00396
F32 -0.00053 -0.00733 -0.00555
F33 -0.00146 -0.00111 0.00104
F34 0.00013 0.01894 -0.00046
F35 -0.00014 0.00156 -0.00068
F36 -0.00193 0.04936 0.00442
K1 -0.00023 0.00102 -0.00027
K2 0.00073 0.00068 -0.00175
Ca1 -0.00124 0.00222 -0.00220
Ca2 0.00004 -0.00049 -0.00055
Ca3 0.00045 0.00033 0.00080
Ca4 0.00015 -0.00033 -0.00030
Ca5 0.00029 -0.01238 0.00116
Ca6 0.00027 -0.00198 0.00098
Ca7 -0.00002 0.01104 -0.00070
Ca8 -0.00027 0.02320 0.01867
Ca9 -0.00042 0.01791 -0.01987
Ca10 0.00309 -0.17518 -0.00392
Ca11 0.00072 -0.00159 0.00201
Ca12 -0.00004 -0.02165 0.00021
Rb1 -0.00020 0.00028 -0.00026
Rb2 0.00000 0.00155 0.00136
Rb3 0.00020 0.01325 0.01509
Rb4 0.00050 0.01016 0.00143
Rb5 0.00000 0.00164 0.00284
Rb6 0.00087 0.00038 -0.00149
Au1 0.00055 0.00178 0.00214
Au2 0.00000 0.00020 -0.00171
Au3 -0.00033 0.00301 -0.00900
Au4 -0.00011 -0.00029 0.00017

Ca10 moved by -0.00039 -0.01499 0.00001; energy -126472.966543
F1 0.00018 -0.00329 0.00572
F2 -0.00020 -0.00288 -0.00384
F3 -0.00017 -0.00081 0.00008
F4 -0.00009 -0.00029 0.00023
F5 0.00036 0.00008 -0.00059
F6 -0.00081 -0.00075 -0.00041
F7 0.00013 -0.00124 -0.00095
F8 -0.00055 0.00025 -0.00017
F9 -0.00023 0.00006 -0.00022
F10 -0.00078 0.00119 -0.00015
F11 0.00012 0.00011 -0.00062
F12 0.00109 0.00037 -0.00019
F13 -0.00032 -0.00023 0.00024
F14 0.00032 0.00005 -0.00127
F15 0.00195 0.00073 0.00173
F16 0.00007 0.00069 -0.00003
F17 -0.00043 -0.00178 -0.00054
F18 0.00043 -0.00014 0.00006
F19 -0.00111 -0.00046 0.00025
F20 0.00019 -0.00025 0.00055
F21 0.00001 -0.00413 -0.00430
F22 0.00078 -0.05525 -0.00055
F23 0.00036 0.00682 -0.00229
F24 -0.00038 -0.00325 0.00738
F25 0.00022 -0.01468 0.00034
F26 -0.00034 0.01297 -0.00182
F27 -0.00024 0.00841 0.00304
F28 0.00017 0.00259 0.00027
F29 0.00002 -0.02476 0.00920
F30 -0.00032 0.00669 -0.00129
F31 -0.00026 0.00506 -0.00678
F32 0.00034 0.00604 0.00280
F33 -0.00099 0.00133 -0.00106
F34 -0.00023 -0.02002 0.00026
F35 -0.00011 -0.00124 -0.00037
F36 0.00184 -0.04812 -0.00439
K1 -0.00022 0.00072 -0.00059
K2 0.00069 0.00054 0.00228
Ca1 -0.00115 0.00010 -0.00092
Ca2 0.00003 -0.00036 0.00070
Ca3 0.00045 0.00033 0.00063
Ca4 0.00015 0.00051 -0.00004
Ca5 0.00007 0.01160 0.00034
Ca6 0.00028 0.00074 0.00113
Ca7 0.00004 -0.00988 0.00098
Ca8 0.00014 -0.02169 -0.01876
Ca9 0.00039 -0.01999 0.02094
Ca10 -0.00343 0.17559 0.00416
Ca11 0.00068 0.00148 0.00165
Ca12 0.00029 0.01898 -0.00249
Rb1 -0.00021 -0.00017 0.00012
Rb2 -0.00001 -0.00021 -0.00265
Rb3 0.00035 -0.01126 -0.01532
Rb4 0.00032 -0.01033 -0.00052
Rb5 0.00007 0.00018 -0.00151
Rb6 0.00094 0.00018 0.00353
Au1 -0.00058 -0.00248 -0.00304
Au2 -0.00014 -0.00010 -0.00072
Au3 0.00053 -0.00346 0.00802
Au4 -0.00057 -0.00100 0.00176

Ca10 moved by 0.00004 0.00004 0.01500; energy -126472.966630
F1 0.00013 -0.00710 -0.00342
F2 0.00020 0.00590 0.00169
F3 -0.00017 -0.00093 -0.00423
F4 -0.00010 -0.00022 -0.00262
F5 0.00036 0.00044 -0.00359
F6 -0.00078 0.00086 -0.00308
F7 0.00015 -0.00108 -0.00519
F8 -0.00033 0.00055 -0.00409
F9 -0.00021 0.00008 -0.00236
F10 -0.00079 -0.00112 -0.00256
F11 0.00014 -0.00011 -0.00434
F12 0.00115 0.00011 -0.00294
F13 -0.00032 -0.00043 -0.00257
F14 0.00058 0.00032 -0.00375
F15 0.00188 0.00047 0.00121
F16 0.00009 0.00134 -0.00374
F17 -0.00031 0.00073 -0.01012
F18 0.00050 -0.00019 -0.00317
F19 -0.00096 0.00130 -0.00247
F20 0.00023 -0.00054 -0.00313
F21 0.00025 0.00371 -0.00633
F22 0.00038 -0.00045 0.02537
F23 0.00076 0.00058 0.01092
F24 -0.00031 -0.00467 -0.00407
F25 0.00044 0.00073 0.03660
F26 -0.00058 0.00358 0.01211
F27 -0.00020 -0.00643 0.00231
F28 0.00024 -0.00194 -0.00044
F29 -0.00018 -0.00907 0.03589
F30 -0.00020 0.00116 0.00397
F31 -0.00006 0.00497 -0.00184
F32 0.00013 -0.00192 0.00150
F33 -0.00082 0.00128 -0.00222
F34 0.00014 0.00048 0.02228
F35 -0.00020 -0.00033 -0.00683
F36 -0.00091 0.00477 0.02920
K1 -0.00023 0.00106 0.00281
K2 0.00064 -0.00133 0.00298
Ca1 -0.00119 0.00166 0.00349
Ca2 0.00003 -0.00091 0.00597
Ca3 0.00046 0.00129 0.00779
Ca4 0.00013 0.00029 0.00655
Ca5 0.00017 -0.00288 0.02387
Ca6 0.00020 -0.00103 0.01018
Ca7 -0.00013 0.00043 -0.00194
Ca8 -0.00022 0.02109 -0.01392
Ca9 0.00065 -0.02117 -0.01143
Ca10 -0.00073 -0.00505 -0.16286
Ca11 0.00073 -0.00012 0.00916
Ca12 0.00039 0.00125 0.02251
Rb1 -0.00022 -0.00029 0.00305
Rb2 0.00005 0.00303 0.00311
Rb3 0.00026 0.01371 -0.00453
Rb4 0.00037 -0.00073 -0.00622
Rb5 -0.00001 0.00305 0.00335
Rb6 0.00076 -0.00193 0.00458
Au1 -0.00007 -0.00078 -0.00061
Au2 -0.00067 -0.00126 0.00326
Au3 -0.00064 -0.00440 -0.00882
Au4 -0.00093 -0.00192 0.00391

Ca10 moved by -0.00004 -0.00004 -0.01500; energy -126472.966651
F1 0.00010 0.00642 0.00379
F2 -0.00029 -0.00545 -0.00070
F3 -0.00017 0.00044 0.00349
F4 -0.00007 -0.00008 0.00319
F5 0.00035 -0.00050 0.00283
F6 -0.00079 -0.00077 0.00342
F7 0.00011 -0.00086 0.00323
F8 -0.00082 -0.00027 0.00423
F9 -0.00035 -0.00031 0.00324
F10 -0.00085 0.00149 0.00246
F11 0.00011 0.00070 0.00305
F12 0.00101 0.00019 0.00302
F13 -0.00033 -0.00053 0.00304
F14 -0.00007 -0.00073 0.00184
F15 0.00221 -0.00027 0.00406
F16 0.00005 0.00050 0.00407
F17 -0.00049 -0.00067 0.00846
F18 0.00034 0.00037 0.00350
F19 -0.00132 -0.00154 0.00457
F20 0.00016 0.00073 0.00270
F21 -0.00019 -0.00324 0.00673
F22 -0.00071 0.00025 -0.02548
F23 0.00012 -0.00113 -0.01139
F24 -0.00041 0.00494 0.00493
F25 0.00009 0.00005 -0.03253
F26 -0.00058 -0.00389 -0.01187
F27 -0.00023 0.00498 -0.00316
F28 0.00022 0.00092 -0.00041
F29 0.00058 0.01168 -0.03792
F30 -0.00045 -0.00186 -0.00383
F31 -0.00006 -0.00477 -0.00105
F32 -0.00031 0.00066 -0.00420
F33 -0.00163 -0.00107 0.00217
F34 -0.00025 -0.00206 -0.02320
F35 -0.00006 0.00066 0.00581
F36 0.00081 -0.00547 -0.02977
K1 -0.00022 0.00068 -0.00367
K2 0.00078 0.00251 -0.00246
Ca1 -0.00120 0.00067 -0.00663
Ca2 0.00004 0.00004 -0.00581
Ca3 0.00044 -0.00061 -0.00635
Ca4 0.00017 -0.00011 -0.00688
Ca5 0.00019 0.00205 -0.02194
Ca6 0.00036 -0.00022 -0.00801
Ca7 0.00015 0.00073 0.00230
Ca8 0.00009 -0.01953 0.01423
Ca9 -0.00067 0.01915 0.01288
Ca10 0.00032 0.00412 0.16197
Ca11 0.00067 0.00000 -0.00552
Ca12 -0.00015 -0.00399 -0.02516
Rb1 -0.00018 0.00040 -0.00319
Rb2 -0.00005 -0.00165 -0.00440
Rb3 0.00030 -0.01168 0.00400
Rb4 0.00046 0.00055 0.00712
Rb5 0.00007 -0.00125 -0.00199
Rb6 0.00105 0.00252 -0.00253
Au1 0.00003 0.00005 -0.00033
Au2 0.00054 0.00136 -0.00570
Au3 0.00082 0.00394 0.00767
Au4 0.00025 0.00062 -0.00196

Ca11 moved by 0.01500 -0.00002 0.00001; energy -126472.967053
F1 0.00012 -0.00031 0.00017
F2 -0.00005 0.00019 0.00046
F3 -0.00017 -0.00026 -0.00040
F4 0.00025 -0.00019 0.00041
F5 0.00036 0.00005 -0.00031
F6 -0.00078 0.00003 0.00018
F7 0.05462 -0.00158 -0.00405
F8 -0.00056 0.00023 -0.00026
F9 -0.00028 -0.00009 0.00045
F10 -0.00082 0.00019 -0.00008
F11 0.00013 0.00023 -0.00066
F12 0.00108 0.00019 0.00001
F13 -0.00032 -0.00047 0.00017
F14 0.00026 -0.00003 -0.00099
F15 0.00204 0.00010 0.00261
F16 0.00008 0.00091 0.00022
F17 -0.00040 0.00002 -0.00082
F18 0.00063 -0.00016 0.00010
F19 0.00018 -0.00850 0.00018
F20 0.00250 0.00192 -0.00028
F21 0.00036 0.00013 0.00019
F22 -0.00015 -0.00030 0.00001
F23 0.00044 -0.00026 -0.00028
F24 -0.00015 0.00007 0.00032
F25 0.00025 0.00040 -0.00009
F26 -0.00058 -0.00018 0.00014
F27 -0.00021 -0.00069 -0.00043
F28 0.00019 -0.00042 -0.00043
F29 0.00022 0.00037 0.00036
F30 -0.00033 -0.00033 0.00008
F31 -0.00006 0.00012 -0.00139
F32 -0.00009 -0.00064 -0.00137
F33 -0.00125 0.00014 0.00006
F34 -0.00003 -0.00019 0.00032
F35 0.04468 -0.00010 0.00000
F36 -0.00006 -0.00025 -0.00018
K1 0.00137 0.00056 -0.00073
K2 0.00071 0.00060 0.00027
Ca1 -0.00120 0.00111 -0.00152
Ca2 0.00004 -0.00049 0.00000
Ca3 0.00046 0.00045 0.00088
Ca4 0.00112 0.00032 -0.00042
Ca5 0.00018 -0.00039 0.00087
Ca6 0.00028 -0.00057 0.00108
Ca7 0.00001 0.00048 0.00013
Ca8 -0.00007 0.00075 0.00013
Ca9 -0.00001 -0.00101 0.00061
Ca10 -0.00022 -0.00003 -0.00075
Ca11 -0.10809 0.00758 0.00463
Ca12 0.00094 -0.00122 -0.00131
Rb1 -0.00021 -0.00011 -0.00004
Rb2 0.00000 0.00069 -0.00062
Rb3 0.00028 0.00099 -0.00018
Rb4 0.00041 -0.00010 0.00046
Rb5 0.00143 0.00093 0.00070
Rb6 0.00140 0.00091 0.00114
Au1 -0.00002 -0.00036 -0.00044
Au2 -0.00056 -0.00066 0.00015
Au3 0.00010 -0.00024 -0.00050
Au4 -0.00036 -0.00067 0.00102

Ca11 moved by -0.01500 0.00002 -0.00001; energy -126472.967033
F1 0.00012 -0.00030 0.00020
F2 -0.00005 0.00020 0.00048
F3 -0.00017 -0.00022 -0.00034
F4 -0.00042 -0.00008 0.00014
F5 0.00035 -0.00010 -0.00046
F6 -0.00078 0.00005 0.00017
F7 -0.05433 -0.00051 -0.00157
F8 -0.00059 0.00005 0.00038
F9 -0.00028 -0.00014 0.00043
F10 -0.00082 0.00018 -0.00003
F11 0.00011 0.00036 -0.00062
F12 0.00108 0.00010 0.00006
F13 -0.00033 -0.00050 0.00030
F14 0.00025 -0.00039 -0.00092
F15 0.00204 0.00010 0.00264
F16 0.00006 0.00094 0.00013
F17 -0.00040 0.00003 -0.00080
F18 0.00021 0.00032 0.00023
F19 -0.00237 0.00814 0.00189
F20 -0.00205 -0.00137 -0.00016
F21 -0.00029 0.00036 0.00019
F22 -0.00015 -0.00029 0.00006
F23 0.00044 -0.00026 -0.00022
F24 -0.00057 0.00016 0.00056
F25 0.00025 0.00040 -0.00006
F26 -0.00058 -0.00018 0.00014
F27 -0.00021 -0.00074 -0.00039
F28 0.00027 -0.00061 -0.00040
F29 0.00020 0.00041 0.00038
F30 -0.00033 -0.00037 0.00008
F31 -0.00006 0.00009 -0.00146
F32 -0.00009 -0.00063 -0.00135
F33 -0.00120 0.00007 -0.00008
F34 -0.00004 -0.00016 0.00039
F35 -0.04499 0.00051 0.00217
F36 -0.00006 -0.00023 -0.00016
K1 -0.00182 0.00111 -0.00012
K2 0.00071 0.00060 0.00026
Ca1 -0.00120 0.00122 -0.00161
Ca2 0.00003 -0.00039 0.00015
Ca3 0.00045 0.00024 0.00056
Ca4 -0.00082 -0.00015 -0.00004
Ca5 0.00018 -0.00041 0.00082
Ca6 0.00028 -0.00067 0.00106
Ca7 0.00000 0.00068 0.00017
Ca8 -0.00007 0.00079 -0.00004
Ca9 -0.00001 -0.00105 0.00065
Ca10 -0.00022 -0.00008 -0.00082
Ca11 0.10936 -0.00776 -0.00049
Ca12 -0.00068 -0.00147 -0.00096
Rb1 -0.00020 0.00022 -0.00009
Rb2 0.00000 0.00068 -0.00067
Rb3 0.00028 0.00099 -0.00021
Rb4 0.00041 -0.00008 0.00044
Rb5 -0.00136 0.00083 0.00063
Rb6 0.00040 -0.00031 0.00089
Au1 -0.00002 -0.00037 -0.00047
Au2 0.00042 0.00073 -0.00252
Au3 0.00010 -0.00025 -0.00054
Au4 -0.00032 -0.00061 0.00091

Ca11 moved by 0.00039 0.01499 -0.00001; energy -126472.966515
F1 0.00012 -0.00016 0.00038
F2 -0.00004 0.00035 0.00062
F3 -0.00017 0.00048 0.00049
F4 -0.00009 0.00418 -0.00655
F5 0.00027 -0.00247 -0.00416
F6 -0.00077 0.00058 -0.00015
F7 0.00201 0.01980 0.00038
F8 -0.00098 -0.00295 0.00694
F9 -0.00027 -0.00091 -0.00041
F10 -0.00082 -0.00026 0.00042
F11 0.00013 0.00208 0.00039
F12 0.00108 -0.00151 0.00019
F13 -0.00034 -0.00134 0.00189
F14 -0.00036 -0.00691 0.00079
F15 0.00205 -0.00008 0.00273
F16 0.00006 0.00226 -0.00120
F17 -0.00040 0.00025 -0.00065
F18 0.00026 0.00551 0.00375
F19 -0.01165 0.03816 0.01136
F20 -0.00042 0.07227 -0.00022
F21 -0.00003 0.00440 -0.00555
F22 -0.00015 0.00034 0.00071
F23 0.00046 -0.00041 0.00069
F24 -0.00024 0.00498 0.00540
F25 0.00025 0.00058 0.00006
F26 -0.00057 -0.00066 -0.00062
F27 -0.00022 -0.00154 0.00115
F28 0.00000 -0.00625 0.00213
F29 0.00022 0.00150 -0.00076
F30 -0.00031 -0.00209 0.00041
F31 -0.00064 -0.00227 -0.00461
F32 -0.00009 -0.00078 -0.00129
F33 -0.00160 -0.00446 0.00029
F34 -0.00004 0.00131 0.00136
F35 0.00136 0.02184 -0.00048
F36 -0.00006 0.00018 -0.00049
K1 -0.00048 0.01193 0.01367
K2 0.00071 0.00059 0.00037
Ca1 -0.00120 0.00318 -0.00215
Ca2 0.00006 0.00069 0.00393
Ca3 0.00043 -0.00145 -0.00426
Ca4 0.00022 -0.01229 0.00175
Ca5 0.00018 -0.00084 0.00059
Ca6 0.00027 -0.00254 0.00095
Ca7 -0.00006 0.00763 -0.00058
Ca8 -0.00006 0.00041 -0.00372
Ca9 0.00003 -0.00030 0.00359
Ca10 -0.00022 -0.00159 -0.00085
Ca11 0.00576 -0.17884 -0.00058
Ca12 0.00007 -0.01286 0.00049
Rb1 -0.00019 0.00604 -0.00039
Rb2 -0.00001 0.00067 -0.00116
Rb3 0.00028 0.00105 -0.00014
Rb4 0.00042 0.00058 0.00018
Rb5 0.00058 0.01101 -0.01286
Rb6 0.00215 0.00973 0.01078
Au1 -0.00001 -0.00038 -0.00055
Au2 0.00218 0.01046 -0.02031
Au3 0.00006 -0.00039 -0.00104
Au4 0.00093 0.00164 -0.00308

Ca11 moved by -0.00039 -0.01499 0.00001; energy -126472.966500
F1 0.00012 -0.00045 -0.00001
F2 -0.00005 0.00004 0.00032
F3 -0.00016 -0.00095 -0.00122
F4 -0.00008 -0.00458 0.00710
F5 0.00044 0.00238 0.00344
F6 -0.00079 -0.00050 0.00049
F7 -0.00175 -0.02174 -0.00199
F8 -0.00016 0.00323 -0.00679
F9 -0.00029 0.00067 0.00129
F10 -0.00082 0.00063 -0.00052
F11 0.00011 -0.00146 -0.00169
F12 0.00109 0.00179 -0.00009
F13 -0.00031 0.00040 -0.00141
F14 0.00088 0.00651 -0.00268
F15 0.00203 0.00027 0.00252
F16 0.00008 -0.00045 0.00151
F17 -0.00040 -0.00020 -0.00097
F18 0.00057 -0.00522 -0.00343
F19 0.00850 -0.03422 -0.00917
F20 0.00089 -0.07934 -0.00008
F21 0.00009 -0.00380 0.00593
F22 -0.00015 -0.00093 -0.00063
F23 0.00042 -0.00011 -0.00119
F24 -0.00048 -0.00486 -0.00450
F25 0.00025 0.00022 -0.00020
F26 -0.00059 0.00032 0.00089
F27 -0.00021 0.00008 -0.00199
F28 0.00046 0.00524 -0.00300
F29 0.00020 -0.00068 0.00153
F30 -0.00035 0.00140 -0.00027
F31 0.00051 0.00251 0.00172
F32 -0.00009 -0.00049 -0.00143
F33 -0.00085 0.00468 -0.00036
F34 -0.00003 -0.00169 -0.00061
F35 -0.00157 -0.02157 -0.00087
F36 -0.00007 -0.00065 0.00016
K1 0.00004 -0.01020 -0.01469
K2 0.00071 0.00061 0.00016
Ca1 -0.00119 -0.00085 -0.00100
Ca2 0.00001 -0.00151 -0.00378
Ca3 0.00047 0.00207 0.00568
Ca4 0.00008 0.01247 -0.00184
Ca5 0.00018 0.00004 0.00110
Ca6 0.00029 0.00129 0.00121
Ca7 0.00008 -0.00649 0.00095
Ca8 -0.00008 0.00119 0.00382
Ca9 -0.00005 -0.00182 -0.00232
Ca10 -0.00022 0.00148 -0.00074
Ca11 -0.00361 0.18191 0.00397
Ca12 0.00018 0.01014 -0.00310
Rb1 -0.00021 -0.00592 0.00022
Rb2 0.00000 0.00069 -0.00013
Rb3 0.00028 0.00092 -0.00025
Rb4 0.00041 -0.00075 0.00073
Rb5 -0.00053 -0.00920 0.01435
Rb6 -0.00033 -0.00913 -0.00863
Au1 -0.00002 -0.00035 -0.00037
Au2 -0.00232 -0.01023 0.01779
Au3 0.00014 -0.00010 0.00001
Au4 -0.00161 -0.00294 0.00502

Ca11 moved by 0.00004 0.00004 0.01500; energy -126472.966817
F1 0.00009 -0.00031 -0.00259
F2 -0.00013 -0.00057 -0.00230
F3 -0.00017 0.00029 -0.00347
F4 -0.00012 -0.00648 -0.00822
F5 0.00037 -0.00293 -0.00159
F6 -0.00082 -0.00048 -0.00299
F7 -0.00149 0.00182 0.05572
F8 -0.00068 0.00165 0.00142
F9 -0.00025 -0.00146 -0.00258
F10 -0.00078 0.00015 -0.00247
F11 0.00014 0.00210 -0.00524
F12 0.00111 -0.00083 -0.00146
F13 -0.00032 0.00122 -0.00135
F14 -0.00029 -0.00267 0.00371
F15 0.00163 -0.00068 -0.00076
F16 0.00013 -0.00047 -0.00556
F17 -0.00038 0.00007 -0.00480
F18 0.00021 0.00832 -0.00470
F19 -0.00145 -0.00280 0.01443
F20 0.00017 -0.00054 0.01898
F21 -0.00069 -0.00773 -0.00649
F22 -0.00018 0.00022 -0.00355
F23 0.00034 -0.00009 -0.00416
F24 -0.00054 0.00657 -0.00759
F25 0.00025 0.00052 -0.00377
F26 -0.00057 -0.00136 -0.00245
F27 -0.00021 0.00142 -0.00160
F28 0.00033 0.00220 0.00042
F29 0.00021 -0.00195 -0.00506
F30 -0.00035 -0.00083 -0.00081
F31 0.00000 -0.00242 -0.00111
F32 -0.00030 -0.00137 -0.00388
F33 -0.00233 -0.00227 0.00586
F34 -0.00007 0.00155 -0.00507
F35 -0.00066 0.00056 0.05332
F36 -0.00004 -0.00081 -0.00310
K1 -0.00036 0.01235 -0.00435
K2 0.00072 0.00104 0.00351
Ca1 -0.00109 0.00150 0.00292
Ca2 0.00002 0.00435 0.00655
Ca3 0.00044 -0.00467 0.00571
Ca4 0.00013 -0.00145 0.02324
Ca5 0.00016 -0.00023 0.00647
Ca6 0.00022 -0.00095 0.00878
Ca7 0.00025 -0.00055 -0.00147
Ca8 -0.00008 -0.00422 0.00746
Ca9 -0.00003 0.00349 0.00530
Ca10 -0.00020 0.00013 0.00656
Ca11 0.00306 -0.00302 -0.14060
Ca12 -0.00006 0.00097 0.02195
Rb1 -0.00018 0.00022 -0.00093
Rb2 0.00003 0.00045 0.00235
Rb3 0.00027 0.00121 0.00285
Rb4 0.00043 0.00004 0.00271
Rb5 -0.00010 -0.01093 -0.00183
Rb6 0.00177 0.00915 -0.00451
Au1 0.00042 0.00109 0.00294
Au2 0.00079 -0.00235 -0.00831
Au3 0.00039 0.00050 0.00346
Au4 0.00098 0.00213 -0.00594

Ca11 moved by -0.00004 -0.00004 -0.01500; energy -126472.966762
F1 0.00014 -0.00030 0.00296
F2 0.00004 0.00096 0.00324
F3 -0.00016 -0.00078 0.00273
F4 -0.00005 0.00626 0.00886
F5 0.00034 0.00289 0.00080
F6 -0.00074 0.00056 0.00334
F7 0.00179 -0.00385 -0.05952
F8 -0.00046 -0.00137 -0.00132
F9 -0.00030 0.00124 0.00345
F10 -0.00087 0.00023 0.00236
F11 0.00011 -0.00152 0.00396
F12 0.00105 0.00113 0.00152
F13 -0.00032 -0.00218 0.00181
F14 0.00081 0.00225 -0.00563
F15 0.00246 0.00088 0.00600
F16 0.00001 0.00232 0.00591
F17 -0.00042 -0.00002 0.00318
F18 0.00063 -0.00822 0.00507
F19 -0.00074 0.00224 -0.01237
F20 0.00023 0.00129 -0.01942
F21 0.00074 0.00814 0.00680
F22 -0.00013 -0.00080 0.00361
F23 0.00055 -0.00043 0.00366
F24 -0.00018 -0.00628 0.00838
F25 0.00025 0.00028 0.00362
F26 -0.00059 0.00100 0.00274
F27 -0.00022 -0.00285 0.00078
F28 0.00012 -0.00323 -0.00122
F29 0.00021 0.00273 0.00579
F30 -0.00031 0.00012 0.00098
F31 -0.00011 0.00261 -0.00173
F32 0.00012 0.00010 0.00116
F33 -0.00013 0.00248 -0.00588
F34 0.00000 -0.00189 0.00577
F35 0.00040 -0.00015 -0.05253
F36 -0.00009 0.00033 0.00276
K1 -0.00008 -0.01062 0.00362
K2 0.00070 0.00016 -0.00299
Ca1 -0.00130 0.00082 -0.00603
Ca2 0.00005 -0.00525 -0.00640
Ca3 0.00047 0.00539 -0.00426
Ca4 0.00016 0.00164 -0.02369
Ca5 0.00020 -0.00057 -0.00478
Ca6 0.00033 -0.00029 -0.00664
Ca7 -0.00024 0.00171 0.00175
Ca8 -0.00006 0.00574 -0.00735
Ca9 0.00000 -0.00553 -0.00403
Ca10 -0.00023 -0.00024 -0.00812
Ca11 -0.00176 0.00280 0.14427
Ca12 0.00030 -0.00366 -0.02422
Rb1 -0.00023 -0.00012 0.00082
Rb2 -0.00003 0.00091 -0.00363
Rb3 0.00029 0.00077 -0.00324
Rb4 0.00040 -0.00022 -0.00181
Rb5 0.00016 0.01272 0.00306
Rb6 0.00004 -0.00858 0.00646
Au1 -0.00045 -0.00181 -0.00385
Au2 -0.00094 0.00236 0.00604
Au3 -0.00019 -0.00100 -0.00449
Au4 -0.00166 -0.00342 0.00786

Ca12 moved by 0.01500 -0.00002 0.00001; energy -126472.967155
F1 0.00012 -0.00031 0.00015
F2 -0.00005 0.00020 0.00045
F3 -0.00017 -0.00024 -0.00040
F4 -0.00008 -0.00016 0.00024
F5 0.00035 -0.00004 -0.00041
F6 -0.00078 0.00004 0.00014
F7 0.00017 -0.00097 -0.00114
F8 -0.00057 0.00015 0.00004
F9 -0.00028 -0.00012 0.00040
F10 -0.00082 0.00018 -0.00008
F11 0.00012 0.00030 -0.00068
F12 0.00108 0.00014 0.00001
F13 -0.00032 -0.00047 0.00021
F14 0.00026 -0.00022 -0.00095
F15 0.00204 0.00009 0.00259
F16 0.00007 0.00092 0.00012
F17 -0.00040 0.00003 -0.00085
F18 0.00042 0.00011 0.00014
F19 -0.00117 -0.00007 0.00111
F20 0.00016 0.00000 -0.00021
F21 0.06001 0.00440 -0.00097
F22 -0.00009 -0.00026 0.00004
F23 0.00044 -0.00026 -0.00025
F24 0.02249 -0.00106 0.00036
F25 0.00025 0.00041 -0.00013
F26 -0.00060 -0.00025 0.00009
F27 -0.00014 -0.00071 -0.00038
F28 0.00023 -0.00056 -0.00034
F29 0.00378 0.00088 0.00114
F30 -0.00032 -0.00041 0.00011
F31 0.00017 -0.00007 -0.00133
F32 -0.00009 -0.00065 -0.00139
F33 -0.00122 0.00012 0.00005
F34 0.00315 -0.00021 0.00079
F35 0.00284 0.00032 0.00099
F36 -0.00001 -0.00023 -0.00024
K1 -0.00022 0.00091 -0.00039
K2 0.00071 0.00060 0.00030
Ca1 -0.00119 0.00117 -0.00150
Ca2 0.00004 -0.00042 0.00014
Ca3 0.00045 0.00033 0.00078
Ca4 0.00015 0.00008 -0.00006
Ca5 0.00018 -0.00041 0.00091
Ca6 0.00028 -0.00063 0.00115
Ca7 0.00001 0.00068 0.00003
Ca8 0.00176 0.00084 -0.00010
Ca9 0.00100 -0.00122 0.00044
Ca10 -0.00118 -0.00019 -0.00054
Ca11 0.00151 -0.00013 0.00163
Ca12 -0.09394 -0.00376 -0.00275
Rb1 -0.00020 0.00006 -0.00005
Rb2 0.00000 0.00068 -0.00061
Rb3 0.00028 0.00100 -0.00015
Rb4 0.00041 -0.00006 0.00046
Rb5 -0.00101 0.00108 0.00064
Rb6 0.00038 -0.00059 0.00143
Au1 -0.00001 -0.00035 -0.00042
Au2 -0.00007 0.00004 -0.00120
Au3 0.00010 -0.00025 -0.00049
Au4 -0.00033 -0.00064 0.00094

Ca12 moved by -0.01500 0.00002 -0.00001; energy -126472.967152
F1 0.00012 -0.00030 0.00023
F2 -0.00005 0.00020 0.00050
F3 -0.00017 -0.00024 -0.00033
F4 -0.00008 -0.00014 0.00033
F5 0.00035 -0.00003 -0.00034
F6 -0.00078 0.00004 0.00021
F7 0.00009 -0.00097 -0.00082
F8 -0.00057 0.00013 0.00011
F9 -0.00028 -0.00011 0.00048
F10 -0.00082 0.00019 -0.00001
F11 0.00012 0.00030 -0.00060
F12 0.00108 0.00015 0.00008
F13 -0.00032 -0.00049 0.00027
F14 0.00026 -0.00019 -0.00094
F15 0.00205 0.00011 0.00267
F16 0.00007 0.00092 0.00022
F17 -0.00040 0.00002 -0.00075
F18 0.00042 0.00008 0.00021
F19 -0.00111 -0.00016 0.00102
F20 0.00024 0.00018 -0.00021
F21 -0.05986 -0.00011 0.00027
F22 -0.00022 -0.00034 0.00006
F23 0.00044 -0.00026 -0.00024
F24 -0.02319 -0.00076 0.00031
F25 0.00025 0.00039 0.00001
F26 -0.00055 -0.00008 0.00018
F27 -0.00029 -0.00077 -0.00048
F28 0.00023 -0.00046 -0.00051
F29 -0.00337 -0.00015 -0.00055
F30 -0.00033 -0.00030 0.00003
F31 -0.00029 0.00027 -0.00157
F32 -0.00009 -0.00061 -0.00133
F33 -0.00123 0.00008 -0.00009
F34 -0.00322 -0.00012 -0.00016
F35 -0.00309 0.00005 -0.00178
F36 -0.00012 -0.00023 -0.00009
K1 -0.00022 0.00084 -0.00047
K2 0.00071 0.00060 0.00022
Ca1 -0.00120 0.00116 -0.00164
Ca2 0.00004 -0.00044 0.00000
Ca3 0.00045 0.00034 0.00063
Ca4 0.00015 0.00010 -0.00029
Ca5 0.00018 -0.00039 0.00075
Ca6 0.00028 -0.00062 0.00098
Ca7 0.00000 0.00049 0.00034
Ca8 -0.00190 0.00071 0.00035
Ca9 -0.00101 -0.00084 0.00097
Ca10 0.00073 0.00006 -0.00112
Ca11 -0.00011 -0.00001 0.00196
Ca12 0.09404 -0.00072 0.00152
Rb1 -0.00020 0.00006 -0.00010
Rb2 0.00000 0.00068 -0.00069
Rb3 0.00028 0.00097 -0.00025
Rb4 0.00041 -0.00011 0.00045
Rb5 0.00107 0.00076 0.00072
Rb6 0.00146 0.00119 0.00059
Au1 -0.00002 -0.00038 -0.00050
Au2 -0.00006 0.00006 -0.00125
Au3 0.00010 -0.00024 -0.00055
Au4 -0.00034 -0.00065 0.00099

Ca12 moved by 0.00039 0.01499 -0.00001; energy -126472.966508
F1 0.00010 0.00020 -0.00065
F2 -0.00001 0.00093 0.00138
F3 -0.00017 -0.00005 -0.00032
F4 -0.00009 0.00032 -0.00040
F5 0.00034 -0.00040 -0.00079
F6 -0.00078 0.00025 0.00026
F7 0.00017 0.00068 -0.00210
F8 -0.00064 -0.00027 0.00116
F9 -0.00029 -0.00025 0.00049
F10 -0.00083 -0.00004 0.00008
F11 0.00012 0.00059 -0.00054
F12 0.00108 -0.00011 0.00016
F13 -0.00033 -0.00061 0.00050
F14 0.00009 -0.00136 -0.00030
F15 0.00206 -0.00003 0.00284
F16 0.00007 0.00109 0.00003
F17 -0.00040 0.00038 -0.00087
F18 0.00037 0.00107 0.00058
F19 -0.00142 0.00152 0.00632
F20 0.00024 0.00189 -0.00572
F21 0.00356 0.05775 -0.00830
F22 -0.00022 0.00529 0.00691
F23 0.00051 -0.00236 0.00470
F24 0.00001 0.03321 0.00091
F25 0.00024 0.00182 -0.00057
F26 -0.00056 -0.00489 -0.00555
F27 -0.00020 -0.01066 0.00134
F28 0.00023 -0.00975 0.00062
F29 0.00107 0.02895 0.01194
F30 -0.00032 -0.00777 0.00003
F31 -0.00031 -0.01301 -0.00245
F32 -0.00018 -0.00193 -0.00225
F33 -0.00197 -0.00544 0.00210
F34 0.00005 0.02477 -0.00916
F35 -0.00015 0.01669 0.00118
F36 -0.00001 0.00322 -0.00579
K1 -0.00025 0.00172 0.00161
K2 0.00071 0.00060 -0.00013
Ca1 -0.00120 0.00161 -0.00186
Ca2 0.00004 -0.00027 0.00037
Ca3 0.00045 -0.00002 0.00001
Ca4 0.00015 -0.00129 0.00042
Ca5 0.00020 -0.00228 0.00110
Ca6 0.00028 -0.00110 0.00103
Ca7 -0.00001 0.01920 -0.00072
Ca8 0.00011 0.01864 -0.02290
Ca9 -0.00051 0.01772 0.01729
Ca10 -0.00022 -0.02038 0.00183
Ca11 0.00083 -0.01155 0.00425
Ca12 -0.00412 -0.17863 0.00640
Rb1 -0.00020 0.00087 -0.00022
Rb2 0.00000 0.00084 -0.00040
Rb3 0.00026 0.00144 0.00233
Rb4 0.00046 0.00450 0.00050
Rb5 -0.00005 0.01386 0.01193
Rb6 0.00091 0.01204 -0.01167
Au1 0.00009 0.00000 0.00002
Au2 0.00034 0.00105 -0.00395
Au3 -0.00011 -0.00080 -0.00328
Au4 0.00050 0.00044 -0.00177

Ca12 moved by -0.00039 -0.01499 0.00001; energy -126472.966549
F1 0.00013 -0.00081 0.00102
F2 -0.00008 -0.00054 -0.00044
F3 -0.00017 -0.00043 -0.00042
F4 -0.00008 -0.00063 0.00096
F5 0.00037 0.00033 0.00002
F6 -0.00079 -0.00017 0.00008
F7 0.00010 -0.00263 0.00008
F8 -0.00050 0.00055 -0.00102
F9 -0.00027 0.00002 0.00038
F10 -0.00081 0.00041 -0.00018
F11 0.00012 0.00001 -0.00076
F12 0.00109 0.00040 -0.00009
F13 -0.00032 -0.00034 -0.00004
F14 0.00042 0.00094 -0.00158
F15 0.00202 0.00023 0.00240
F16 0.00007 0.00075 0.00030
F17 -0.00041 -0.00033 -0.00075
F18 0.00046 -0.00087 -0.00025
F19 -0.00086 -0.00169 -0.00423
F20 0.00015 -0.00178 0.00532
F21 -0.00319 -0.05559 0.00806
F22 -0.00009 -0.00590 -0.00684
F23 0.00037 0.00184 -0.00522
F24 -0.00083 -0.03472 -0.00007
F25 0.00026 -0.00101 0.00043
F26 -0.00060 0.00456 0.00580
F27 -0.00023 0.00923 -0.00221
F28 0.00023 0.00874 -0.00145
F29 -0.00061 -0.02732 -0.00974
F30 -0.00033 0.00706 0.00010
F31 0.00018 0.01314 -0.00043
F32 0.00000 0.00066 -0.00049
F33 -0.00049 0.00564 -0.00210
F34 -0.00010 -0.02574 0.01104
F35 -0.00011 -0.01637 -0.00226
F36 -0.00012 -0.00367 0.00546
K1 -0.00019 0.00005 -0.00247
K2 0.00071 0.00060 0.00066
Ca1 -0.00119 0.00072 -0.00126
Ca2 0.00003 -0.00058 -0.00020
Ca3 0.00046 0.00069 0.00143
Ca4 0.00015 0.00147 -0.00072
Ca5 0.00016 0.00148 0.00059
Ca6 0.00028 -0.00014 0.00113
Ca7 0.00003 -0.01804 0.00104
Ca8 -0.00026 -0.01708 0.02319
Ca9 0.00047 -0.01978 -0.01587
Ca10 -0.00022 0.02026 -0.00351
Ca11 0.00057 0.01146 -0.00041
Ca12 0.00416 0.17587 -0.01080
Rb1 -0.00021 -0.00076 0.00008
Rb2 0.00000 0.00052 -0.00088
Rb3 0.00029 0.00053 -0.00272
Rb4 0.00037 -0.00467 0.00042
Rb5 0.00012 -0.01210 -0.01073
Rb6 0.00088 -0.01146 0.01359
Au1 -0.00012 -0.00072 -0.00093
Au2 -0.00048 -0.00097 0.00153
Au3 0.00031 0.00032 0.00226
Au4 -0.00117 -0.00171 0.00368

Ca12 moved by 0.00004 0.00004 0.01500; energy -126472.966483
F1 0.00009 -0.00090 -0.00324
F2 -0.00012 -0.00012 -0.00247
F3 -0.00017 -0.00031 -0.00383
F4 -0.00010 -0.00099 -0.00343
F5 0.00036 -0.00019 -0.00375
F6 -0.00082 -0.00023 -0.00298
F7 0.00021 -0.00132 -0.01026
F8 -0.00033 0.00105 -0.00405
F9 -0.00024 -0.00059 -0.00309
F10 -0.00076 -0.00020 -0.00332
F11 0.00014 0.00035 -0.00442
F12 0.00116 -0.00006 -0.00326
F13 -0.00031 0.00028 -0.00282
F14 0.00025 -0.00097 -0.00159
F15 0.00157 -0.00053 -0.00127
F16 0.00010 0.00071 -0.00400
F17 -0.00038 0.00007 -0.00551
F18 0.00046 0.00074 -0.00342
F19 -0.00068 0.00668 -0.00403
F20 0.00017 -0.00730 -0.00224
F21 -0.00006 -0.00833 0.03044
F22 -0.00016 0.00418 -0.00679
F23 0.00039 0.00151 -0.00194
F24 -0.00035 -0.00005 0.03102
F25 0.00024 0.00056 -0.00633
F26 -0.00058 -0.00485 -0.00009
F27 -0.00024 0.00652 0.00540
F28 0.00019 -0.00290 0.00678
F29 0.00155 0.01320 0.03729
F30 -0.00027 -0.00204 0.00494
F31 0.00035 -0.00239 0.00907
F32 -0.00024 -0.00170 -0.00311
F33 -0.00174 0.00129 0.00439
F34 0.00028 -0.01149 0.03889
F35 0.00111 0.00162 0.03228
F36 0.00000 -0.00441 -0.00550
K1 -0.00026 0.00323 0.00300
K2 0.00070 0.00062 0.00391
Ca1 -0.00110 0.00116 0.00512
Ca2 0.00002 0.00047 0.00668
Ca3 0.00046 -0.00001 0.00795
Ca4 0.00012 0.00021 0.00892
Ca5 0.00016 -0.00040 0.00839
Ca6 0.00022 -0.00052 0.00865
Ca7 0.00013 0.00080 -0.01264
Ca8 -0.00014 -0.02182 -0.00850
Ca9 -0.00089 0.01727 -0.01071
Ca10 -0.00005 0.00127 0.02318
Ca11 0.00052 0.00171 0.02481
Ca12 -0.00207 0.00694 -0.18242
Rb1 -0.00022 -0.00054 0.00256
Rb2 0.00004 0.00097 0.00303
Rb3 0.00025 0.00283 0.00313
Rb4 0.00041 -0.00025 -0.00017
Rb5 0.00026 0.01214 -0.00584
Rb6 0.00068 -0.01079 -0.00293
Au1 0.00041 0.00095 0.00299
Au2 -0.00086 -0.00250 0.00459
Au3 0.00032 -0.00071 0.00318
Au4 -0.00001 -0.00004 -0.00067

Ca12 moved by -0.00004 -0.00004 -0.01500; energy -126472.966526
F1 0.00014 0.00029 0.00361
F2 0.00003 0.00052 0.00341
F3 -0.00017 -0.00017 0.00310
F4 -0.00007 0.00069 0.00400
F5 0.00035 0.00013 0.00299
F6 -0.00074 0.00031 0.00333
F7 0.00005 -0.00061 0.00834
F8 -0.00081 -0.00077 0.00419
F9 -0.00031 0.00036 0.00397
F10 -0.00088 0.00058 0.00322
F11 0.00011 0.00024 0.00313
F12 0.00100 0.00035 0.00334
F13 -0.00033 -0.00124 0.00329
F14 0.00027 0.00057 -0.00032
F15 0.00252 0.00073 0.00653
F16 0.00004 0.00113 0.00434
F17 -0.00043 -0.00002 0.00389
F18 0.00038 -0.00056 0.00375
F19 -0.00160 -0.00698 0.00614
F20 0.00023 0.00755 0.00180
F21 0.00011 0.00866 -0.02974
F22 -0.00014 -0.00471 0.00685
F23 0.00049 -0.00202 0.00148
F24 -0.00037 0.00039 -0.03003
F25 0.00026 0.00024 0.00616
F26 -0.00058 0.00450 0.00040
F27 -0.00019 -0.00796 -0.00620
F28 0.00027 0.00186 -0.00763
F29 -0.00104 -0.01052 -0.03420
F30 -0.00038 0.00134 -0.00476
F31 -0.00048 0.00266 -0.01191
F32 0.00006 0.00043 0.00039
F33 -0.00070 -0.00107 -0.00446
F34 -0.00031 0.00927 -0.03557
F35 -0.00155 -0.00175 -0.03748
F36 -0.00013 0.00390 0.00516
K1 -0.00019 -0.00151 -0.00386
K2 0.00072 0.00058 -0.00338
Ca1 -0.00129 0.00117 -0.00825
Ca2 0.00005 -0.00134 -0.00653
Ca3 0.00044 0.00069 -0.00652
Ca4 0.00018 -0.00003 -0.00927
Ca5 0.00020 -0.00040 -0.00669
Ca6 0.00033 -0.00073 -0.00650
Ca7 -0.00012 0.00034 0.01296
Ca8 0.00000 0.02328 0.00841
Ca9 0.00086 -0.01932 0.01181
Ca10 -0.00038 -0.00134 -0.02449
Ca11 0.00089 -0.00186 -0.02137
Ca12 0.00240 -0.00915 0.17871
Rb1 -0.00019 0.00065 -0.00269
Rb2 -0.00005 0.00040 -0.00432
Rb3 0.00030 -0.00084 -0.00353
Rb4 0.00042 0.00007 0.00106
Rb5 -0.00020 -0.01034 0.00731
Rb6 0.00113 0.01137 0.00510
Au1 -0.00044 -0.00168 -0.00392
Au2 0.00072 0.00261 -0.00704
Au3 -0.00012 0.00020 -0.00422
Au4 -0.00067 -0.00127 0.00264

Rb1 moved by 0.01500 -0.00002 0.00001; energy -126472.967569
F1 0.00012 -0.00031 0.00019
F2 -0.00005 0.00020 0.00048
F3 -0.00016 -0.00025 -0.00038
F4 -0.00009 -0.00018 0.00025
F5 -0.00046 0.00135 -0.00081
F6 -0.00078 0.00002 0.00018
F7 0.00012 -0.00098 -0.00099
F8 0.02090 -0.00100 0.00010
F9 -0.00019 -0.00013 0.00049
F10 -0.00083 0.00022 -0.00003
F11 0.00012 0.00027 -0.00066
F12 0.00666 0.00026 -0.00010
F13 0.00074 -0.00041 0.00023
F14 0.00967 -0.00113 -0.00270
F15 0.00204 0.00010 0.00265
F16 0.00007 0.00087 0.00017
F17 -0.00040 0.00002 -0.00081
F18 0.00039 0.00006 0.00017
F19 -0.00123 -0.00013 0.00106
F20 0.00020 0.00011 -0.00022
F21 0.00003 0.00025 0.00019
F22 -0.00015 -0.00030 0.00005
F23 0.00044 -0.00026 -0.00023
F24 -0.00036 0.00011 0.00044
F25 0.00025 0.00040 -0.00006
F26 -0.00058 -0.00017 0.00015
F27 -0.00021 -0.00072 -0.00041
F28 0.00023 -0.00051 -0.00042
F29 0.00021 0.00040 0.00038
F30 -0.00033 -0.00035 0.00009
F31 -0.00006 0.00010 -0.00142
F32 -0.00009 -0.00063 -0.00135
F33 -0.00128 0.00011 0.00003
F34 -0.00004 -0.00018 0.00037
F35 -0.00013 0.00016 -0.00052
F36 -0.00006 -0.00024 -0.00016
K1 -0.00085 0.00096 -0.00027
K2 0.00071 0.00061 0.00024
Ca1 -0.00240 0.00107 -0.00143
Ca2 0.00086 -0.00057 0.00019
Ca3 0.00120 0.00022 0.00074
Ca4 0.00015 0.00017 -0.00014
Ca5 0.00018 -0.00039 0.00083
Ca6 0.00028 -0.00058 0.00108
Ca7 0.00001 0.00057 0.00014
Ca8 -0.00007 0.00078 0.00003
Ca9 -0.00001 -0.00103 0.00061
Ca10 -0.00022 -0.00005 -0.00080
Ca11 0.00069 -0.00006 0.00185
Ca12 0.00013 -0.00134 -0.00121
Rb1 -0.03814 0.00141 0.00125
Rb2 0.00000 0.00068 -0.00064
Rb3 0.00028 0.00099 -0.00020
Rb4 0.00041 -0.00009 0.00044
Rb5 0.00003 0.00090 0.00066
Rb6 0.00091 0.00030 0.00101
Au1 -0.00002 -0.00037 -0.00048
Au2 0.00096 -0.00052 -0.00092
Au3 0.00010 -0.00025 -0.00053
Au4 0.00014 -0.00063 0.00114

Rb1 moved by -0.01500 0.00002 -0.00001; energy -126472.967576
F1 0.00012 -0.00030 0.00018
F2 -0.00005 0.00020 0.00046
F3 -0.00017 -0.00023 -0.00035
F4 -0.00008 -0.00011 0.00032
F5 0.00116 -0.00153 0.00007
F6 -0.00078 0.00006 0.00016
F7 0.00014 -0.00095 -0.00096
F8 -0.02204 0.00004 0.00008
F9 -0.00037 -0.00010 0.00037
F10 -0.00081 0.00015 -0.00007
F11 0.00012 0.00034 -0.00062
F12 -0.00450 0.00015 -0.00029
F13 -0.00139 -0.00056 0.00024
F14 -0.00917 0.00101 0.00137
F15 0.00204 0.00009 0.00259
F16 0.00007 0.00098 0.00016
F17 -0.00040 0.00003 -0.00082
F18 0.00044 0.00013 0.00017
F19 -0.00105 -0.00009 0.00103
F20 0.00019 0.00008 -0.00020
F21 0.00003 0.00026 0.00017
F22 -0.00015 -0.00029 0.00003
F23 0.00044 -0.00026 -0.00026
F24 -0.00036 0.00011 0.00042
F25 0.00025 0.00040 -0.00008
F26 -0.00058 -0.00018 0.00013
F27 -0.00021 -0.00072 -0.00042
F28 0.00023 -0.00052 -0.00042
F29 0.00021 0.00040 0.00036
F30 -0.00033 -0.00035 0.00006
F31 -0.00006 0.00011 -0.00145
F32 -0.00009 -0.00064 -0.00138
F33 -0.00117 0.00011 -0.00007
F34 -0.00004 -0.00018 0.00035
F35 -0.00013 0.00017 -0.00052
F36 -0.00006 -0.00024 -0.00018
K1 0.00040 0.00075 -0.00062
K2 0.00071 0.00059 0.00029
Ca1 0.00001 0.00127 -0.00165
Ca2 -0.00078 -0.00027 -0.00002
Ca3 -0.00030 0.00042 0.00065
Ca4 0.00015 -0.00001 -0.00020
Ca5 0.00018 -0.00041 0.00086
Ca6 0.00028 -0.00067 0.00107
Ca7 0.00001 0.00059 0.00019
Ca8 -0.00007 0.00078 0.00007
Ca9 -0.00001 -0.00104 0.00066
Ca10 -0.00022 -0.00006 -0.00077
Ca11 0.00071 -0.00007 0.00180
Ca12 0.00013 -0.00135 -0.00118
Rb1 0.03763 -0.00029 -0.00158
Rb2 0.00000 0.00069 -0.00065
Rb3 0.00028 0.00099 -0.00019
Rb4 0.00041 -0.00009 0.00047
Rb5 0.00003 0.00091 0.00068
Rb6 0.00090 0.00027 0.00104
Au1 -0.00001 -0.00035 -0.00044
Au2 -0.00110 0.00056 -0.00149
Au3 0.00010 -0.00025 -0.00050
Au4 -0.00082 -0.00065 0.00083

Rb1 moved by 0.00039 0.01499 -0.00001; energy -126472.967176
F1 0.00011 -0.00053 -0.00012
F2 -0.00004 0.00006 0.00095
F3 -0.00016 -0.00217 -0.00214
F4 -0.00005 -0.00650 -0.00031
F5 0.00219 0.03039 -0.00770
F6 -0.00081 -0.00186 0.00116
F7 0.00015 -0.00430 -0.00169
F8 -0.00129 0.02596 0.00411
F9 -0.00034 0.00082 0.00474
F10 -0.00087 0.00272 -0.00056
F11 0.00013 -0.00401 -0.00198
F12 0.00127 0.00962 0.00041
F13 -0.00034 0.00259 -0.00442
F14 0.00030 0.00915 -0.00007
F15 0.00219 0.00081 0.00372
F16 0.00013 -0.00396 0.00124
F17 -0.00040 -0.00056 -0.00074
F18 0.00044 -0.00590 -0.00044
F19 -0.00127 -0.00312 0.00468
F20 0.00027 -0.00210 -0.00259
F21 0.00001 -0.00020 0.00078
F22 -0.00015 -0.00044 0.00022
F23 0.00045 -0.00022 0.00003
F24 -0.00036 -0.00032 0.00041
F25 0.00025 0.00026 0.00006
F26 -0.00058 -0.00006 0.00038
F27 -0.00021 -0.00069 -0.00036
F28 0.00025 -0.00026 -0.00051
F29 0.00021 0.00033 0.00069
F30 -0.00033 -0.00016 0.00022
F31 0.00005 0.00045 -0.00091
F32 -0.00005 -0.00042 -0.00103
F33 -0.00102 0.00123 -0.00081
F34 -0.00003 -0.00035 0.00054
F35 -0.00016 -0.00098 -0.00031
F36 -0.00007 -0.00029 -0.00001
K1 -0.00012 0.00813 0.00743
K2 0.00074 0.00097 -0.00109
Ca1 -0.00118 -0.00952 -0.00390
Ca2 -0.00031 0.00991 -0.01146
Ca3 0.00034 0.01096 0.00981
Ca4 0.00012 0.01064 0.00063
Ca5 0.00018 0.00031 0.00071
Ca6 0.00030 0.00412 0.00118
Ca7 -0.00001 0.00003 0.00010
Ca8 -0.00007 0.00096 -0.00017
Ca9 -0.00002 -0.00117 0.00002
Ca10 -0.00022 0.00017 -0.00114
Ca11 0.00054 0.00593 0.00200
Ca12 0.00013 -0.00053 -0.00179
Rb1 -0.00049 -0.09122 0.00516
Rb2 0.00001 0.00063 0.00050
Rb3 0.00028 0.00088 -0.00022
Rb4 0.00041 -0.00022 0.00024
Rb5 0.00003 0.00089 0.00152
Rb6 0.00081 -0.00060 -0.00091
Au1 -0.00015 -0.00073 -0.00119
Au2 0.00041 0.00809 -0.01053
Au3 0.00007 -0.00035 -0.00091
Au4 -0.00157 -0.00335 0.00632

Rb1 moved by -0.00039 -0.01499 0.00001; energy -126472.967178
F1 0.00012 -0.00008 0.00049
F2 -0.00005 0.00034 -0.00001
F3 -0.00017 0.00169 0.00141
F4 -0.00012 0.00617 0.00088
F5 -0.00136 -0.02818 0.00622
F6 -0.00076 0.00194 -0.00080
F7 0.00011 0.00236 -0.00029
F8 0.00011 -0.02706 -0.00394
F9 -0.00022 -0.00102 -0.00384
F10 -0.00077 -0.00236 0.00044
F11 0.00012 0.00461 0.00070
F12 0.00090 -0.00928 -0.00041
F13 -0.00031 -0.00371 0.00478
F14 0.00020 -0.00953 -0.00159
F15 0.00189 -0.00061 0.00152
F16 0.00001 0.00579 -0.00089
F17 -0.00041 0.00061 -0.00087
F18 0.00040 0.00608 0.00077
F19 -0.00101 0.00288 -0.00259
F20 0.00012 0.00230 0.00213
F21 0.00005 0.00070 -0.00041
F22 -0.00016 -0.00015 -0.00014
F23 0.00043 -0.00030 -0.00052
F24 -0.00036 0.00054 0.00045
F25 0.00025 0.00054 -0.00020
F26 -0.00058 -0.00029 -0.00010
F27 -0.00021 -0.00075 -0.00047
F28 0.00021 -0.00076 -0.00032
F29 0.00021 0.00046 0.00006
F30 -0.00033 -0.00054 -0.00006
F31 -0.00017 -0.00024 -0.00195
F32 -0.00013 -0.00085 -0.00169
F33 -0.00143 -0.00103 0.00080
F34 -0.00004 -0.00001 0.00019
F35 -0.00009 0.00131 -0.00075
F36 -0.00006 -0.00018 -0.00032
K1 -0.00032 -0.00633 -0.00816
K2 0.00068 0.00023 0.00160
Ca1 -0.00122 0.01184 0.00089
Ca2 0.00037 -0.01072 0.01145
Ca3 0.00057 -0.01032 -0.00846
Ca4 0.00018 -0.01043 -0.00096
Ca5 0.00018 -0.00111 0.00097
Ca6 0.00025 -0.00536 0.00095
Ca7 0.00002 0.00112 0.00021
Ca8 -0.00007 0.00059 0.00027
Ca9 -0.00001 -0.00090 0.00124
Ca10 -0.00022 -0.00028 -0.00044
Ca11 0.00086 -0.00604 0.00168
Ca12 0.00013 -0.00217 -0.00059
Rb1 -0.00003 0.09054 -0.00470
Rb2 -0.00001 0.00074 -0.00179
Rb3 0.00027 0.00110 -0.00017
Rb4 0.00042 0.00004 0.00066
Rb5 0.00003 0.00090 -0.00017
Rb6 0.00100 0.00119 0.00296
Au1 0.00012 0.00000 0.00027
Au2 -0.00052 -0.00808 0.00817
Au3 0.00013 -0.00015 -0.00013
Au4 0.00090 0.00208 -0.00447

Rb1 moved by 0.00004 0.00004 0.01500; energy -126472.967491
F1 0.00010 -0.00067 -0.00136
F2 -0.00008 0.00011 -0.00079
F3 -0.00017 -0.00115 -0.00018
F4 -0.00008 0.00039 0.00405
F5 -0.00011 -0.00754 0.00795
F6 -0.00078 0.00091 0.00000
F7 0.00012 -0.00074 0.00130
F8 -0.00089 -0.00111 0.00740
F9 -0.00023 0.00403 -0.00097
F10 -0.00071 -0.00196 -0.00375
F11 0.00012 -0.00156 0.00160
F12 0.00132 -0.00117 0.01041
F13 -0.00031 -0.00500 0.00339
F14 -0.00127 0.00721 0.01119
F15 0.00161 0.00012 -0.00056
F16 0.00000 0.00267 0.00235
F17 -0.00040 -0.00005 -0.00181
F18 0.00028 0.00086 0.00468
F19 -0.00113 0.00098 0.00066
F20 0.00019 -0.00167 -0.00023
F21 0.00012 0.00078 -0.00108
F22 -0.00017 -0.00011 -0.00163
F23 0.00036 -0.00050 -0.00272
F24 -0.00036 -0.00014 -0.00101
F25 0.00025 0.00048 -0.00171
F26 -0.00057 -0.00035 -0.00183
F27 -0.00022 -0.00124 -0.00221
F28 0.00018 -0.00083 -0.00262
F29 0.00020 0.00053 -0.00133
F30 -0.00038 -0.00023 -0.00205
F31 -0.00008 0.00065 -0.00350
F32 -0.00026 -0.00124 -0.00337
F33 -0.00065 0.00138 -0.00394
F34 -0.00004 -0.00018 -0.00124
F35 -0.00013 0.00013 -0.00108
F36 -0.00005 -0.00021 -0.00164
K1 -0.00016 0.00662 -0.00361
K2 0.00066 -0.00031 0.00195
Ca1 -0.00109 0.00118 0.01598
Ca2 0.00020 -0.01093 -0.00359
Ca3 0.00034 0.00876 -0.00602
Ca4 0.00017 -0.00099 -0.00663
Ca5 0.00017 -0.00024 0.00303
Ca6 0.00028 -0.00075 0.00047
Ca7 -0.00012 0.00077 0.00494
Ca8 -0.00008 0.00094 0.00370
Ca9 0.00001 -0.00150 0.00403
Ca10 -0.00021 -0.00025 0.00233
Ca11 0.00072 -0.00034 0.00094
Ca12 0.00015 -0.00149 0.00143
Rb1 0.00120 0.00431 -0.04888
Rb2 0.00003 0.00202 0.00123
Rb3 0.00027 0.00111 0.00165
Rb4 0.00043 0.00017 0.00251
Rb5 0.00001 0.00211 0.00216
Rb6 0.00082 -0.00118 0.00245
Au1 0.00034 0.00082 0.00234
Au2 0.00095 -0.00203 -0.00513
Au3 0.00026 0.00016 0.00173
Au4 -0.00102 -0.00264 0.00857

Rb1 moved by -0.00004 -0.00004 -0.01500; energy -126472.967491
F1 0.00014 0.00006 0.00173
F2 -0.00001 0.00028 0.00173
F3 -0.00017 0.00067 -0.00057
F4 -0.00009 -0.00069 -0.00348
F5 0.00081 0.00749 -0.00862
F6 -0.00078 -0.00083 0.00034
F7 0.00014 -0.00120 -0.00325
F8 -0.00026 0.00156 -0.00723
F9 -0.00033 -0.00429 0.00183
F10 -0.00093 0.00235 0.00366
F11 0.00012 0.00215 -0.00290
F12 0.00085 0.00172 -0.01112
F13 -0.00035 0.00388 -0.00319
F14 0.00169 -0.00720 -0.01248
F15 0.00248 0.00007 0.00581
F16 0.00014 -0.00083 -0.00203
F17 -0.00040 0.00010 0.00018
F18 0.00055 -0.00069 -0.00435
F19 -0.00115 -0.00122 0.00146
F20 0.00020 0.00184 -0.00019
F21 -0.00005 -0.00027 0.00145
F22 -0.00013 -0.00048 0.00171
F23 0.00052 -0.00002 0.00222
F24 -0.00037 0.00035 0.00188
F25 0.00025 0.00032 0.00156
F26 -0.00058 0.00001 0.00211
F27 -0.00021 -0.00020 0.00139
F28 0.00027 -0.00020 0.00178
F29 0.00022 0.00027 0.00208
F30 -0.00028 -0.00047 0.00220
F31 -0.00004 -0.00044 0.00064
F32 0.00008 -0.00003 0.00065
F33 -0.00180 -0.00116 0.00389
F34 -0.00003 -0.00017 0.00196
F35 -0.00013 0.00019 0.00005
F36 -0.00008 -0.00027 0.00131
K1 -0.00028 -0.00485 0.00271
K2 0.00076 0.00152 -0.00143
Ca1 -0.00131 0.00117 -0.01933
Ca2 -0.00013 0.01009 0.00381
Ca3 0.00056 -0.00809 0.00753
Ca4 0.00013 0.00117 0.00630
Ca5 0.00019 -0.00056 -0.00134
Ca6 0.00028 -0.00050 0.00170
Ca7 0.00013 0.00039 -0.00461
Ca8 -0.00006 0.00062 -0.00360
Ca9 -0.00004 -0.00058 -0.00277
Ca10 -0.00023 0.00014 -0.00391
Ca11 0.00067 0.00024 0.00269
Ca12 0.00010 -0.00120 -0.00382
Rb1 -0.00153 -0.00491 0.04918
Rb2 -0.00003 -0.00067 -0.00252
Rb3 0.00029 0.00086 -0.00204
Rb4 0.00040 -0.00034 -0.00160
Rb5 0.00006 -0.00029 -0.00081
Rb6 0.00099 0.00174 -0.00042
Au1 -0.00037 -0.00155 -0.00326
Au2 -0.00107 0.00212 0.00262
Au3 -0.00007 -0.00066 -0.00276
Au4 0.00036 0.00137 -0.00655

Rb2 moved by 0.01500 -0.00002 0.00001; energy -126472.967592
F1 0.01504 0.00035 0.00181
F2 -0.00003 0.00019 0.00050
F3 0.00657 -0.00078 0.00030
F4 -0.00008 -0.00015 0.00028
F5 0.00035 -0.00004 -0.00039
F6 -0.00078 0.00006 0.00022
F7 0.00013 -0.00097 -0.00100
F8 -0.00056 0.00014 0.00003
F9 -0.00028 -0.00016 0.00046
F10 0.01187 0.00238 0.00137
F11 0.00023 0.00034 -0.00064
F12 0.00110 0.00011 0.00001
F13 0.00047 -0.00047 0.00016
F14 0.00026 -0.00020 -0.00097
F15 0.00203 0.00012 0.00268
F16 0.00007 0.00092 0.00018
F17 0.00073 -0.00005 -0.00072
F18 0.00042 0.00011 0.00014
F19 -0.00114 -0.00011 0.00103
F20 0.00020 0.00009 -0.00023
F21 0.00003 0.00025 0.00016
F22 -0.00015 -0.00030 0.00001
F23 0.00044 -0.00026 -0.00028
F24 -0.00036 0.00011 0.00041
F25 0.00031 0.00039 -0.00010
F26 -0.00058 -0.00017 0.00011
F27 -0.00021 -0.00073 -0.00043
F28 0.00023 -0.00051 -0.00044
F29 0.00021 0.00040 0.00035
F30 -0.00033 -0.00035 0.00006
F31 -0.00006 0.00011 -0.00145
F32 -0.00014 -0.00062 -0.00135
F33 -0.00122 0.00011 -0.00005
F34 -0.00004 -0.00018 0.00034
F35 -0.00013 0.00016 -0.00055
F36 -0.00006 -0.00024 -0.00019
K1 -0.00022 0.00087 -0.00041
K2 0.00071 0.00062 0.00020
Ca1 -0.00247 0.00132 -0.00153
Ca2 0.00004 -0.00040 0.00007
Ca3 0.00146 0.00025 0.00090
Ca4 0.00015 0.00007 -0.00014
Ca5 0.00132 -0.00018 0.00088
Ca6 -0.00082 -0.00064 0.00093
Ca7 0.00001 0.00058 0.00020
Ca8 -0.00007 0.00078 0.00009
Ca9 -0.00001 -0.00104 0.00068
Ca10 -0.00022 -0.00005 -0.00074
Ca11 0.00070 -0.00007 0.00186
Ca12 0.00013 -0.00135 -0.00115
Rb1 -0.00020 0.00007 -0.00004
Rb2 -0.03551 -0.00156 -0.00464
Rb3 -0.00030 0.00095 -0.00020
Rb4 0.00041 -0.00009 0.00047
Rb5 0.00003 0.00091 0.00069
Rb6 0.00090 0.00029 0.00105
Au1 0.00014 -0.00064 -0.00033
Au2 -0.00007 0.00004 -0.00118
Au3 0.00010 -0.00026 -0.00050
Au4 -0.00034 -0.00066 0.00099

Rb2 moved by -0.01500 0.00002 -0.00001; energy -126472.967588
F1 -0.01481 -0.00136 -0.00233
F2 -0.00006 0.00020 0.00043
F3 -0.00690 -0.00008 -0.00067
F4 -0.00008 -0.00015 0.00029
F5 0.00035 -0.00002 -0.00037
F6 -0.00079 0.00003 0.00013
F7 0.00013 -0.00097 -0.00096
F8 -0.00058 0.00014 0.00012
F9 -0.00028 -0.00007 0.00041
F10 -0.01349 -0.00129 -0.00103
F11 0.00001 0.00026 -0.00064
F12 0.00107 0.00018 0.00007
F13 -0.00111 -0.00048 0.00033
F14 0.00025 -0.00021 -0.00093
F15 0.00206 0.00007 0.00256
F16 0.00007 0.00092 0.00016
F17 -0.00153 0.00008 -0.00090
F18 0.00041 0.00008 0.00019
F19 -0.00114 -0.00012 0.00107
F20 0.00020 0.00009 -0.00020
F21 0.00003 0.00025 0.00020
F22 -0.00015 -0.00029 0.00006
F23 0.00044 -0.00025 -0.00021
F24 -0.00036 0.00011 0.00045
F25 0.00019 0.00042 -0.00005
F26 -0.00057 -0.00018 0.00016
F27 -0.00021 -0.00072 -0.00040
F28 0.00023 -0.00051 -0.00040
F29 0.00021 0.00040 0.00040
F30 -0.00033 -0.00035 0.00010
F31 -0.00006 0.00010 -0.00141
F32 -0.00005 -0.00066 -0.00138
F33 -0.00123 0.00010 0.00001
F34 -0.00004 -0.00018 0.00039
F35 -0.00013 0.00016 -0.00050
F36 -0.00007 -0.00024 -0.00014
K1 -0.00022 0.00087 -0.00044
K2 0.00071 0.00059 0.00032
Ca1 0.00008 0.00097 -0.00161
Ca2 0.00003 -0.00046 0.00009
Ca3 -0.00056 0.00042 0.00058
Ca4 0.00015 0.00011 -0.00019
Ca5 -0.00096 -0.00067 0.00079
Ca6 0.00138 -0.00058 0.00119
Ca7 0.00001 0.00058 0.00012
Ca8 -0.00007 0.00077 0.00001
Ca9 -0.00001 -0.00103 0.00059
Ca10 -0.00022 -0.00006 -0.00084
Ca11 0.00070 -0.00005 0.00179
Ca12 0.00013 -0.00135 -0.00124
Rb1 -0.00020 0.00004 -0.00010
Rb2 0.03606 0.00303 0.00344
Rb3 0.00085 0.00103 -0.00018
Rb4 0.00041 -0.00009 0.00044
Rb5 0.00003 0.00090 0.00065
Rb6 0.00090 0.00029 0.00100
Au1 -0.00017 -0.00008 -0.00060
Au2 -0.00006 0.00006 -0.00125
Au3 0.00010 -0.00024 -0.00053
Au4 -0.00033 -0.00064 0.00094

Rb2 moved by 0.00039 0.01499 -0.00001; energy -126472.967473
F1 0.00136 0.00849 0.00568
F2 -0.00017 -0.00423 -0.00197
F3 -0.00050 0.01071 -0.00236
F4 -0.00008 -0.00088 0.00070
F5 0.00036 -0.00123 -0.00074
F6 -0.00091 -0.00467 0.00106
F7 0.00013 -0.00099 -0.00053
F8 -0.00051 0.00103 -0.00032
F9 -0.00042 -0.00438 -0.00027
F10 0.00157 0.01673 0.00815
F11 0.00009 0.00192 0.00331
F12 0.00123 -0.00194 -0.00326
F13 -0.00029 0.00449 -0.00369
F14 0.00031 -0.00028 -0.00140
F15 0.00225 -0.00300 0.00359
F16 0.00007 -0.00154 0.00241
F17 -0.00034 -0.00440 -0.00230
F18 0.00041 0.00059 0.00122
F19 -0.00113 0.00003 0.00096
F20 0.00020 -0.00008 -0.00019
F21 0.00004 0.00029 0.00004
F22 -0.00014 -0.00157 -0.00001
F23 0.00049 -0.00060 0.00075
F24 -0.00036 -0.00004 0.00040
F25 0.00025 -0.00073 -0.00409
F26 -0.00057 0.00054 -0.00020
F27 -0.00021 -0.00094 -0.00020
F28 0.00023 -0.00056 -0.00038
F29 0.00020 0.00053 -0.00011
F30 -0.00032 -0.00007 0.00033
F31 -0.00006 0.00034 -0.00156
F32 0.00014 0.00131 0.00163
F33 -0.00120 0.00020 -0.00013
F34 -0.00004 -0.00057 0.00013
F35 -0.00013 0.00014 -0.00052
F36 -0.00006 0.00002 -0.00122
K1 -0.00023 0.00130 -0.00037
K2 0.00091 0.00540 0.00037
Ca1 -0.00152 0.01459 0.01088
Ca2 0.00002 0.00445 0.00019
Ca3 0.00049 -0.00905 -0.00213
Ca4 0.00016 0.00079 -0.00235
Ca5 0.00021 0.00980 0.01161
Ca6 0.00038 0.01250 -0.01001
Ca7 0.00000 0.00043 -0.00001
Ca8 -0.00006 0.00164 -0.00019
Ca9 -0.00001 -0.00178 0.00114
Ca10 -0.00022 0.00084 0.00155
Ca11 0.00070 -0.00007 0.00160
Ca12 0.00013 -0.00118 -0.00091
Rb1 -0.00021 -0.00001 0.00128
Rb2 -0.00330 -0.05199 -0.01685
Rb3 0.00030 -0.00290 0.00145
Rb4 0.00040 -0.00037 -0.00057
Rb5 0.00003 0.00102 0.00067
Rb6 0.00090 0.00017 0.00110
Au1 -0.00055 -0.00052 -0.00397
Au2 -0.00011 -0.00035 -0.00100
Au3 0.00021 0.00133 0.00036
Au4 -0.00040 -0.00078 0.00123

Rb2 moved by -0.00039 -0.01499 0.00001; energy -126472.967453
F1 -0.00115 -0.00912 -0.00546
F2 0.00008 0.00463 0.00292
F3 0.00017 -0.01154 0.00201
F4 -0.00009 0.00058 -0.00013
F5 0.00034 0.00117 -0.00003
F6 -0.00065 0.00476 -0.00073
F7 0.00013 -0.00095 -0.00143
F8 -0.00063 -0.00075 0.00047
F9 -0.00013 0.00414 0.00113
F10 -0.00308 -0.01570 -0.00770
F11 0.00015 -0.00135 -0.00459
F12 0.00094 0.00224 0.00332
F13 -0.00036 -0.00540 0.00418
F14 0.00021 -0.00012 -0.00050
F15 0.00184 0.00319 0.00168
F16 0.00006 0.00337 -0.00209
F17 -0.00046 0.00417 0.00064
F18 0.00043 -0.00041 -0.00088
F19 -0.00115 -0.00026 0.00113
F20 0.00020 0.00026 -0.00024
F21 0.00003 0.00021 0.00032
F22 -0.00017 0.00097 0.00009
F23 0.00039 0.00009 -0.00124
F24 -0.00036 0.00025 0.00046
F25 0.00025 0.00151 0.00397
F26 -0.00059 -0.00088 0.00047
F27 -0.00021 -0.00050 -0.00062
F28 0.00023 -0.00046 -0.00046
F29 0.00022 0.00026 0.00086
F30 -0.00033 -0.00062 -0.00018
F31 -0.00006 -0.00013 -0.00131
F32 -0.00032 -0.00255 -0.00434
F33 -0.00125 0.00002 0.00009
F34 -0.00003 0.00021 0.00060
F35 -0.00013 0.00018 -0.00053
F36 -0.00006 -0.00051 0.00088
K1 -0.00022 0.00044 -0.00049
K2 0.00051 -0.00419 0.00015
Ca1 -0.00088 -0.01217 -0.01385
Ca2 0.00005 -0.00530 -0.00002
Ca3 0.00042 0.00973 0.00350
Ca4 0.00014 -0.00059 0.00202
Ca5 0.00015 -0.01058 -0.01004
Ca6 0.00018 -0.01381 0.01231
Ca7 0.00001 0.00072 0.00033
Ca8 -0.00007 -0.00008 0.00028
Ca9 -0.00002 -0.00030 0.00013
Ca10 -0.00022 -0.00093 -0.00312
Ca11 0.00070 -0.00004 0.00206
Ca12 0.00012 -0.00151 -0.00147
Rb1 -0.00020 0.00011 -0.00141
Rb2 0.00321 0.05328 0.01468
Rb3 0.00026 0.00487 -0.00178
Rb4 0.00042 0.00019 0.00147
Rb5 0.00003 0.00078 0.00068
Rb6 0.00091 0.00040 0.00094
Au1 0.00050 -0.00017 0.00298
Au2 -0.00003 0.00045 -0.00143
Au3 -0.00002 -0.00183 -0.00140
Au4 -0.00028 -0.00051 0.00071

Rb2 moved by 0.00004 0.00004 0.01500; energy -126472.967422
F1 0.00231 0.00620 0.02209
F2 0.00005 -0.00100 0.00223
F3 0.00022 -0.00244 0.01124
F4 -0.00009 0.00045 -0.00046
F5 0.00035 -0.00048 -0.00073
F6 -0.00071 0.00207 0.00347
F7 0.00014 -0.00076 -0.00279
F8 -0.00038 0.00010 -0.00358
F9 -0.00035 -0.00184 0.00252
F10 0.00043 0.00627 0.01049
F11 0.00014 0.00405 -0.00279
F12 0.00112 -0.00215 -0.00069
F13 -0.00033 -0.00282 -0.00409
F14 0.00045 -0.00004 -0.00255
F15 0.00269 0.00028 0.00888
F16 0.00007 0.00201 0.00052
F17 -0.00042 -0.00256 0.00781
F18 0.00047 0.00108 -0.00236
F19 -0.00105 0.00053 -0.00083
F20 0.00022 0.00019 -0.00159
F21 0.00008 0.00041 -0.00151
F22 -0.00015 -0.00131 -0.00110
F23 0.00042 -0.00011 -0.00115
F24 -0.00036 0.00003 -0.00115
F25 0.00025 -0.00214 -0.00140
F26 -0.00054 0.00027 -0.00309
F27 -0.00021 -0.00090 -0.00172
F28 0.00020 -0.00026 -0.00208
F29 0.00020 0.00009 -0.00185
F30 -0.00037 0.00010 -0.00173
F31 -0.00016 0.00044 -0.00363
F32 0.00019 0.00228 -0.00021
F33 -0.00087 0.00048 -0.00223
F34 -0.00005 -0.00043 -0.00129
F35 -0.00013 0.00020 -0.00261
F36 -0.00004 -0.00137 -0.00280
K1 -0.00022 0.00089 0.00083
K2 0.00071 0.00076 -0.00351
Ca1 -0.00156 0.01525 -0.00282
Ca2 0.00007 0.00020 -0.00097
Ca3 0.00052 -0.00319 0.01283
Ca4 0.00015 -0.00215 0.00253
Ca5 0.00018 0.01227 -0.00162
Ca6 0.00029 -0.01173 -0.00583
Ca7 -0.00005 0.00025 0.00379
Ca8 -0.00007 0.00109 0.00287
Ca9 0.00000 -0.00136 0.00497
Ca10 -0.00022 0.00195 0.00297
Ca11 0.00072 -0.00058 0.00481
Ca12 0.00016 -0.00111 0.00248
Rb1 -0.00020 0.00121 0.00181
Rb2 -0.00407 -0.01485 -0.05738
Rb3 0.00025 -0.00059 0.00927
Rb4 0.00042 -0.00107 0.00184
Rb5 -0.00001 0.00092 0.00239
Rb6 0.00093 0.00024 0.00318
Au1 -0.00058 -0.00271 -0.00577
Au2 -0.00047 -0.00086 0.00173
Au3 0.00009 -0.00035 -0.00064
Au4 -0.00074 -0.00150 0.00302

Rb2 moved by -0.00004 -0.00004 -0.01500; energy -126472.967438
F1 -0.00219 -0.00737 -0.02264
F2 -0.00015 0.00139 -0.00130
F3 -0.00054 0.00160 -0.01170
F4 -0.00008 -0.00075 0.00103
F5 0.00036 0.00042 -0.00002
F6 -0.00086 -0.00199 -0.00312
F7 0.00013 -0.00118 0.00083
F8 -0.00076 0.00018 0.00371
F9 -0.00021 0.00161 -0.00164
F10 -0.00205 -0.00561 -0.01053
F11 0.00010 -0.00341 0.00150
F12 0.00104 0.00243 0.00079
F13 -0.00032 0.00187 0.00466
F14 0.00006 -0.00037 0.00066
F15 0.00139 -0.00007 -0.00364
F16 0.00006 -0.00017 -0.00017
F17 -0.00038 0.00260 -0.00947
F18 0.00037 -0.00089 0.00269
F19 -0.00123 -0.00076 0.00293
F20 0.00018 -0.00001 0.00117
F21 -0.00002 0.00010 0.00188
F22 -0.00016 0.00074 0.00117
F23 0.00046 -0.00042 0.00064
F24 -0.00037 0.00018 0.00202
F25 0.00025 0.00297 0.00125
F26 -0.00062 -0.00062 0.00338
F27 -0.00022 -0.00055 0.00089
F28 0.00026 -0.00077 0.00125
F29 0.00022 0.00071 0.00260
F30 -0.00029 -0.00080 0.00189
F31 0.00004 -0.00023 0.00077
F32 -0.00038 -0.00359 -0.00254
F33 -0.00158 -0.00027 0.00219
F34 -0.00003 0.00009 0.00202
F35 -0.00012 0.00012 0.00157
F36 -0.00009 0.00092 0.00248
K1 -0.00022 0.00085 -0.00169
K2 0.00070 0.00044 0.00404
Ca1 -0.00083 -0.01288 -0.00040
Ca2 0.00000 -0.00106 0.00110
Ca3 0.00039 0.00382 -0.01129
Ca4 0.00016 0.00231 -0.00287
Ca5 0.00017 -0.01314 0.00337
Ca6 0.00027 0.01049 0.00790
Ca7 0.00007 0.00091 -0.00347
Ca8 -0.00006 0.00046 -0.00276
Ca9 -0.00003 -0.00072 -0.00372
Ca10 -0.00022 -0.00208 -0.00455
Ca11 0.00068 0.00046 -0.00116
Ca12 0.00009 -0.00159 -0.00487
Rb1 -0.00021 -0.00109 -0.00195
Rb2 0.00414 0.01686 0.05672
Rb3 0.00031 0.00258 -0.00982
Rb4 0.00041 0.00090 -0.00093
Rb5 0.00007 0.00089 -0.00105
Rb6 0.00088 0.00034 -0.00113
Au1 0.00055 0.00201 0.00490
Au2 0.00033 0.00096 -0.00416
Au3 0.00011 -0.00015 -0.00038
Au4 0.00006 0.00021 -0.00108

Rb3 moved by 0.01500 -0.00002 0.00001; energy -126472.967638
F1 0.01622 -0.00142 0.00238
F2 -0.00004 0.00028 0.00050
F3 -0.00016 -0.00024 -0.00039
F4 -0.00008 -0.00015 0.00029
F5 0.00035 -0.00003 -0.00037
F6 -0.00078 0.00007 0.00017
F7 0.00013 -0.00097 -0.00098
F8 -0.00057 0.00014 0.00007
F9 -0.00028 -0.00011 0.00045
F10 -0.00082 0.00015 -0.00005
F11 0.00012 0.00030 -0.00065
F12 0.00108 0.00014 0.00005
F13 -0.00032 -0.00049 0.00024
F14 0.00026 -0.00021 -0.00095
F15 0.00200 0.00014 0.00268
F16 0.00007 0.00093 0.00017
F17 -0.00033 0.00005 -0.00086
F18 0.00042 0.00009 0.00017
F19 -0.00114 -0.00012 0.00105
F20 0.00020 0.00009 -0.00021
F21 0.00003 0.00025 0.00019
F22 -0.00016 -0.00021 0.00003
F23 0.00046 -0.00024 -0.00029
F24 -0.00036 0.00011 0.00044
F25 0.00138 0.00060 -0.00010
F26 -0.00119 -0.00018 -0.00038
F27 -0.00022 -0.00071 -0.00042
F28 0.00023 -0.00051 -0.00042
F29 0.00028 0.00038 0.00041
F30 -0.00033 -0.00035 0.00005
F31 -0.00006 0.00009 -0.00143
F32 0.00808 -0.00308 -0.00146
F33 -0.00123 0.00011 -0.00002
F34 -0.00004 -0.00016 0.00038
F35 -0.00013 0.00016 -0.00051
F36 0.00472 -0.00092 -0.00086
K1 -0.00022 0.00087 -0.00043
K2 0.00071 0.00055 0.00025
Ca1 -0.00120 0.00120 -0.00160
Ca2 0.00004 -0.00044 0.00006
Ca3 0.00045 0.00035 0.00073
Ca4 0.00015 0.00008 -0.00016
Ca5 0.00165 -0.00070 0.00100
Ca6 0.00028 -0.00065 0.00110
Ca7 0.00001 0.00057 0.00018
Ca8 -0.00007 0.00073 0.00006
Ca9 0.00059 -0.00094 0.00066
Ca10 -0.00147 -0.00007 -0.00081
Ca11 0.00070 -0.00006 0.00182
Ca12 0.00013 -0.00136 -0.00122
Rb1 -0.00020 0.00006 -0.00007
Rb2 -0.00058 0.00072 -0.00066
Rb3 -0.02955 0.00537 -0.00088
Rb4 -0.00032 0.00003 0.00041
Rb5 0.00003 0.00090 0.00067
Rb6 0.00090 0.00029 0.00102
Au1 0.00036 -0.00073 -0.00073
Au2 -0.00007 0.00005 -0.00122
Au3 0.00010 -0.00028 -0.00051
Au4 -0.00034 -0.00065 0.00097

Rb3 moved by -0.01500 0.00002 -0.00001; energy -126472.967633
F1 -0.01598 0.00040 -0.00111
F2 -0.00005 0.00012 0.00045
F3 -0.00017 -0.00024 -0.00035
F4 -0.00008 -0.00015 0.00028
F5 0.00035 -0.00003 -0.00039
F6 -0.00078 0.00002 0.00017
F7 0.00013 -0.00097 -0.00099
F8 -0.00057 0.00014 0.00007
F9 -0.00028 -0.00013 0.00042
F10 -0.00082 0.00022 -0.00006
F11 0.00012 0.00030 -0.00064
F12 0.00108 0.00015 0.00003
F13 -0.00032 -0.00047 0.00023
F14 0.00026 -0.00020 -0.00096
F15 0.00208 0.00005 0.00256
F16 0.00007 0.00091 0.00017
F17 -0.00047 0.00000 -0.00076
F18 0.00042 0.00009 0.00016
F19 -0.00114 -0.00011 0.00104
F20 0.00020 0.00009 -0.00022
F21 0.00003 0.00025 0.00017
F22 -0.00015 -0.00037 0.00005
F23 0.00042 -0.00027 -0.00019
F24 -0.00036 0.00010 0.00043
F25 -0.00088 0.00021 -0.00003
F26 0.00003 -0.00020 0.00075
F27 -0.00021 -0.00073 -0.00041
F28 0.00023 -0.00052 -0.00042
F29 0.00014 0.00040 0.00034
F30 -0.00033 -0.00034 0.00010
F31 -0.00006 0.00012 -0.00144
F32 -0.00828 0.00236 -0.00119
F33 -0.00122 0.00011 -0.00003
F34 -0.00004 -0.00020 0.00035
F35 -0.00013 0.00016 -0.00053
F36 -0.00484 0.00015 0.00021
K1 -0.00022 0.00087 -0.00042
K2 0.00071 0.00065 0.00028
Ca1 -0.00119 0.00114 -0.00152
Ca2 0.00004 -0.00042 0.00010
Ca3 0.00045 0.00033 0.00072
Ca4 0.00015 0.00009 -0.00016
Ca5 -0.00129 -0.00018 0.00071
Ca6 0.00028 -0.00060 0.00105
Ca7 0.00001 0.00057 0.00016
Ca8 -0.00007 0.00082 0.00004
Ca9 -0.00062 -0.00111 0.00060
Ca10 0.00103 0.00001 -0.00075
Ca11 0.00070 -0.00006 0.00184
Ca12 0.00013 -0.00133 -0.00116
Rb1 -0.00020 0.00005 -0.00006
Rb2 0.00057 0.00065 -0.00062
Rb3 0.02965 -0.00316 -0.00030
Rb4 0.00114 -0.00025 0.00049
Rb5 0.00003 0.00091 0.00068
Rb6 0.00090 0.00028 0.00103
Au1 -0.00039 0.00002 -0.00018
Au2 -0.00007 0.00005 -0.00121
Au3 0.00009 -0.00021 -0.00054
Au4 -0.00034 -0.00065 0.00098

Rb3 moved by 0.00039 0.01499 -0.00001; energy -126472.967462
F1 -0.00023 0.00945 -0.00599
F2 -0.00015 -0.00412 -0.00101
F3 -0.00017 0.00012 0.00068
F4 -0.00008 -0.00031 0.00032
F5 0.00035 -0.00019 -0.00053
F6 -0.00083 -0.00119 0.00060
F7 0.00013 -0.00099 -0.00099
F8 -0.00057 0.00028 0.00014
F9 -0.00035 -0.00081 -0.00027
F10 -0.00079 0.00181 -0.00081
F11 0.00012 0.00051 -0.00012
F12 0.00110 0.00014 -0.00044
F13 -0.00032 0.00018 0.00012
F14 0.00025 -0.00025 -0.00092
F15 0.00167 -0.00177 -0.00068
F16 0.00007 0.00040 0.00055
F17 -0.00044 -0.00157 0.00316
F18 0.00041 0.00013 0.00036
F19 -0.00113 -0.00001 0.00098
F20 0.00020 -0.00007 -0.00021
F21 0.00005 0.00066 -0.00047
F22 -0.00011 -0.00549 -0.00057
F23 0.00040 -0.00320 0.00013
F24 -0.00036 -0.00050 0.00005
F25 0.00029 -0.00062 0.00047
F26 -0.00054 0.00531 -0.00476
F27 -0.00023 -0.00261 0.00049
F28 0.00025 -0.00104 0.00021
F29 0.00014 0.00207 -0.00266
F30 -0.00027 0.00021 0.00253
F31 -0.00007 0.00127 -0.00098
F32 -0.00356 0.01168 -0.00487
F33 -0.00128 0.00022 0.00035
F34 -0.00006 -0.00209 -0.00126
F35 -0.00013 0.00008 -0.00090
F36 -0.00041 0.00754 0.00014
K1 -0.00022 0.00099 -0.00041
K2 0.00080 0.00321 0.00052
Ca1 -0.00108 0.00015 0.00046
Ca2 0.00003 0.00049 0.00040
Ca3 0.00045 -0.00052 0.00015
Ca4 0.00015 0.00027 -0.00047
Ca5 0.00008 0.01220 -0.00964
Ca6 0.00031 0.00034 -0.00139
Ca7 -0.00001 0.00079 -0.00214
Ca8 -0.00005 0.00525 0.00013
Ca9 0.00005 -0.00839 0.00113
Ca10 -0.00017 0.01219 0.01179
Ca11 0.00070 0.00001 0.00205
Ca12 0.00014 -0.00089 0.00064
Rb1 -0.00020 -0.00006 0.00006
Rb2 -0.00006 -0.00321 -0.00225
Rb3 0.00379 -0.05400 0.01293
Rb4 0.00053 0.00776 -0.00619
Rb5 0.00004 0.00133 0.00057
Rb6 0.00087 -0.00012 0.00101
Au1 0.00072 0.00519 0.00762
Au2 -0.00007 -0.00002 -0.00121
Au3 0.00028 0.00229 0.00056
Au4 -0.00031 -0.00058 0.00079

Rb3 moved by -0.00039 -0.01499 0.00001; energy -126472.967432
F1 0.00045 -0.01005 0.00653
F2 0.00006 0.00452 0.00195
F3 -0.00016 -0.00061 -0.00140
F4 -0.00009 0.00001 0.00025
F5 0.00035 0.00013 -0.00024
F6 -0.00073 0.00127 -0.00026
F7 0.00013 -0.00095 -0.00097
F8 -0.00057 0.00000 0.00001
F9 -0.00021 0.00058 0.00113
F10 -0.00085 -0.00142 0.00070
F11 0.00013 0.00009 -0.00117
F12 0.00107 0.00016 0.00052
F13 -0.00033 -0.00114 0.00035
F14 0.00027 -0.00016 -0.00098
F15 0.00241 0.00196 0.00591
F16 0.00007 0.00144 -0.00021
F17 -0.00036 0.00161 -0.00480
F18 0.00042 0.00005 -0.00002
F19 -0.00115 -0.00022 0.00111
F20 0.00020 0.00025 -0.00022
F21 0.00001 -0.00016 0.00083
F22 -0.00020 0.00489 0.00067
F23 0.00048 0.00267 -0.00062
F24 -0.00037 0.00071 0.00082
F25 0.00020 0.00087 -0.00054
F26 -0.00062 -0.00571 0.00506
F27 -0.00020 0.00117 -0.00130
F28 0.00021 0.00002 -0.00104
F29 0.00027 -0.00130 0.00340
F30 -0.00038 -0.00089 -0.00237
F31 -0.00005 -0.00105 -0.00189
F32 0.00324 -0.01207 0.00225
F33 -0.00117 0.00000 -0.00039
F34 -0.00002 0.00173 0.00200
F35 -0.00012 0.00024 -0.00015
F36 0.00029 -0.00830 -0.00078
K1 -0.00022 0.00075 -0.00044
K2 0.00061 -0.00201 0.00002
Ca1 -0.00131 0.00216 -0.00358
Ca2 0.00004 -0.00135 -0.00024
Ca3 0.00045 0.00120 0.00128
Ca4 0.00015 -0.00008 0.00014
Ca5 0.00028 -0.01303 0.01146
Ca6 0.00025 -0.00157 0.00355
Ca7 0.00002 0.00034 0.00245
Ca8 -0.00008 -0.00369 -0.00005
Ca9 -0.00008 0.00631 0.00022
Ca10 -0.00027 -0.01232 -0.01353
Ca11 0.00070 -0.00013 0.00161
Ca12 0.00011 -0.00179 -0.00302
Rb1 -0.00020 0.00017 -0.00019
Rb2 0.00005 0.00456 0.00091
Rb3 -0.00308 0.05594 -0.01326
Rb4 0.00030 -0.00784 0.00696
Rb5 0.00003 0.00048 0.00077
Rb6 0.00094 0.00069 0.00104
Au1 -0.00077 -0.00585 -0.00850
Au2 -0.00006 0.00012 -0.00122
Au3 -0.00009 -0.00279 -0.00160
Au4 -0.00037 -0.00072 0.00115

Rb3 moved by 0.00004 0.00004 0.01500; energy -126472.967260
F1 0.00195 -0.00593 0.02067
F2 -0.00003 0.00231 0.00260
F3 -0.00016 0.00109 -0.00316
F4 -0.00009 -0.00007 -0.00114
F5 0.00036 0.00015 -0.00195
F6 -0.00076 0.00103 -0.00060
F7 0.00014 -0.00102 -0.00294
F8 -0.00043 0.00031 -0.00244
F9 -0.00029 -0.00047 -0.00046
F10 -0.00086 -0.00238 -0.00196
F11 0.00013 0.00050 -0.00274
F12 0.00113 -0.00028 -0.00169
F13 -0.00032 -0.00066 -0.00183
F14 0.00048 0.00022 -0.00275
F15 0.00207 -0.00032 0.00296
F16 0.00008 0.00131 -0.00158
F17 -0.00038 0.00301 -0.00170
F18 0.00046 0.00001 -0.00177
F19 -0.00106 0.00028 -0.00079
F20 0.00022 0.00008 -0.00160
F21 0.00007 -0.00043 -0.00194
F22 -0.00009 -0.00395 0.00287
F23 0.00062 0.00141 0.00438
F24 -0.00035 -0.00065 -0.00023
F25 0.00027 0.00156 0.00974
F26 -0.00096 -0.00428 0.02705
F27 -0.00021 0.00015 -0.00008
F28 0.00019 0.00041 -0.00182
F29 0.00022 -0.00314 -0.00244
F30 -0.00036 0.00280 -0.00182
F31 -0.00022 0.00141 -0.00517
F32 0.00002 0.00101 0.00567
F33 -0.00083 0.00076 -0.00242
F34 -0.00005 -0.00170 0.00037
F35 -0.00013 -0.00008 -0.00258
F36 -0.00071 -0.00181 0.01026
K1 -0.00022 0.00079 0.00121
K2 0.00070 0.00037 0.00000
Ca1 -0.00125 0.00337 0.00118
Ca2 0.00004 -0.00052 0.00263
Ca3 0.00046 0.00059 0.00546
Ca4 0.00014 -0.00009 0.00326
Ca5 0.00033 -0.01435 -0.00392
Ca6 0.00025 -0.00293 0.00461
Ca7 -0.00005 -0.00249 0.00362
Ca8 -0.00005 0.00170 -0.00171
Ca9 0.00005 0.00016 0.01401
Ca10 -0.00021 0.01514 -0.00500
Ca11 0.00071 0.00000 0.00487
Ca12 0.00018 0.00117 0.00213
Rb1 -0.00021 0.00003 0.00177
Rb2 -0.00002 0.00229 0.00895
Rb3 -0.00009 0.01411 -0.07940
Rb4 0.00021 -0.00893 -0.00246
Rb5 0.00000 0.00083 0.00201
Rb6 0.00094 0.00029 0.00357
Au1 -0.00041 -0.00092 -0.00254
Au2 -0.00040 -0.00062 0.00127
Au3 -0.00029 -0.00114 -0.00580
Au4 -0.00081 -0.00162 0.00325

Rb3 moved by -0.00004 -0.00004 -0.01500; energy -126472.967258
F1 -0.00162 0.00475 -0.01940
F2 -0.00006 -0.00192 -0.00166
F3 -0.00017 -0.00156 0.00242
F4 -0.00008 -0.00023 0.00171
F5 0.00035 -0.00021 0.00120
F6 -0.00080 -0.00094 0.00096
F7 0.00012 -0.00091 0.00098
F8 -0.00072 -0.00003 0.00259
F9 -0.00027 0.00024 0.00135
F10 -0.00078 0.00273 0.00186
F11 0.00011 0.00010 0.00145
F12 0.00104 0.00057 0.00178
F13 -0.00032 -0.00030 0.00230
F14 0.00003 -0.00063 0.00086
F15 0.00201 0.00053 0.00232
F16 0.00006 0.00054 0.00193
F17 -0.00042 -0.00295 0.00010
F18 0.00037 0.00018 0.00211
F19 -0.00122 -0.00052 0.00289
F20 0.00018 0.00010 0.00118
F21 -0.00001 0.00095 0.00231
F22 -0.00022 0.00337 -0.00282
F23 0.00026 -0.00194 -0.00491
F24 -0.00037 0.00087 0.00109
F25 0.00023 -0.00078 -0.00990
F26 -0.00015 0.00444 -0.02887
F27 -0.00022 -0.00160 -0.00076
F28 0.00027 -0.00144 0.00099
F29 0.00020 0.00398 0.00320
F30 -0.00030 -0.00354 0.00198
F31 0.00010 -0.00121 0.00233
F32 -0.00018 -0.00227 -0.00838
F33 -0.00162 -0.00055 0.00239
F34 -0.00002 0.00136 0.00034
F35 -0.00012 0.00041 0.00154
F36 0.00061 0.00109 -0.01097
K1 -0.00022 0.00095 -0.00208
K2 0.00072 0.00083 0.00052
Ca1 -0.00114 -0.00102 -0.00433
Ca2 0.00003 -0.00034 -0.00249
Ca3 0.00045 0.00008 -0.00404
Ca4 0.00016 0.00027 -0.00360
Ca5 0.00003 0.01355 0.00553
Ca6 0.00031 0.00167 -0.00247
Ca7 0.00006 0.00367 -0.00331
Ca8 -0.00009 -0.00015 0.00184
Ca9 -0.00008 -0.00226 -0.01293
Ca10 -0.00022 -0.01534 0.00354
Ca11 0.00069 -0.00012 -0.00122
Ca12 0.00007 -0.00389 -0.00453
Rb1 -0.00019 0.00008 -0.00192
Rb2 0.00001 -0.00092 -0.01012
Rb3 0.00048 -0.01175 0.08056
Rb4 0.00061 0.00882 0.00345
Rb5 0.00006 0.00098 -0.00067
Rb6 0.00087 0.00029 -0.00153
Au1 0.00036 0.00015 0.00154
Au2 0.00027 0.00072 -0.00371
Au3 0.00048 0.00065 0.00478
Au4 0.00013 0.00033 -0.00133

Rb4 moved by 0.01500 -0.00002 0.00001; energy -126472.967570
F1 0.00014 -0.00030 0.00020
F2 -0.00012 0.00016 0.00044
F3 -0.00017 -0.00024 -0.00038
F4 -0.00008 -0.00015 0.00027
F5 0.00035 -0.00003 -0.00040
F6 -0.00078 0.00003 0.00016
F7 0.00013 -0.00097 -0.00099
F8 -0.00057 0.00014 0.00005
F9 -0.00028 -0.00012 0.00041
F10 -0.00082 0.00019 -0.00006
F11 0.00012 0.00030 -0.00066
F12 0.00108 0.00015 0.00002
F13 -0.00032 -0.00047 0.00022
F14 0.00026 -0.00020 -0.00097
F15 0.00199 0.00010 0.00256
F16 0.00007 0.00092 0.00015
F17 -0.00040 0.00002 -0.00081
F18 0.00042 0.00009 0.00015
F19 -0.00114 -0.00012 0.00103
F20 0.00020 0.00009 -0.00022
F21 0.00003 0.00023 0.00018
F22 -0.00018 -0.00033 0.00007
F23 0.02257 -0.00004 -0.00017
F24 -0.00036 0.00010 0.00045
F25 0.00024 0.00038 -0.00005
F26 -0.00131 0.00087 0.00053
F27 0.00086 -0.00057 -0.00046
F28 0.00022 -0.00047 -0.00045
F29 0.00021 0.00034 0.00038
F30 0.00509 -0.00012 0.00058
F31 0.00003 0.00008 -0.00149
F32 0.00996 -0.00157 0.00101
F33 -0.00122 0.00012 -0.00006
F34 -0.00004 -0.00020 0.00039
F35 -0.00013 0.00016 -0.00053
F36 -0.00007 -0.00028 -0.00012
K1 -0.00022 0.00087 -0.00041
K2 0.00071 0.00062 0.00028
Ca1 -0.00119 0.00115 -0.00152
Ca2 0.00004 -0.00043 0.00011
Ca3 0.00045 0.00034 0.00075
Ca4 0.00015 0.00009 -0.00014
Ca5 0.00017 -0.00037 0.00082
Ca6 0.00028 -0.00062 0.00110
Ca7 -0.00131 0.00047 0.00006
Ca8 0.00074 0.00065 0.00000
Ca9 0.00071 -0.00110 0.00054
Ca10 -0.00022 0.00004 -0.00084
Ca11 0.00070 -0.00006 0.00185
Ca12 0.00013 -0.00130 -0.00120
Rb1 -0.00020 0.00005 -0.00005
Rb2 0.00000 0.00067 -0.00064
Rb3 -0.00045 0.00112 -0.00041
Rb4 -0.03882 -0.00022 -0.00217
Rb5 0.00003 0.00089 0.00068
Rb6 0.00091 0.00030 0.00105
Au1 0.00044 -0.00038 -0.00042
Au2 -0.00007 0.00004 -0.00119
Au3 0.00120 -0.00055 -0.00071
Au4 -0.00035 -0.00066 0.00100

Rb4 moved by -0.01500 0.00002 -0.00001; energy -126472.967563
F1 0.00009 -0.00032 0.00018
F2 0.00003 0.00022 0.00049
F3 -0.00017 -0.00024 -0.00036
F4 -0.00008 -0.00015 0.00030
F5 0.00035 -0.00003 -0.00037
F6 -0.00078 0.00005 0.00018
F7 0.00013 -0.00097 -0.00097
F8 -0.00057 0.00014 0.00009
F9 -0.00028 -0.00011 0.00046
F10 -0.00082 0.00018 -0.00004
F11 0.00012 0.00030 -0.00063
F12 0.00108 0.00014 0.00006
F13 -0.00032 -0.00048 0.00025
F14 0.00026 -0.00021 -0.00093
F15 0.00210 0.00010 0.00267
F16 0.00007 0.00092 0.00018
F17 -0.00040 0.00003 -0.00081
F18 0.00042 0.00009 0.00018
F19 -0.00114 -0.00012 0.00106
F20 0.00020 0.00009 -0.00021
F21 0.00003 0.00027 0.00019
F22 -0.00012 -0.00027 0.00002
F23 -0.02170 0.00081 -0.00026
F24 -0.00037 0.00011 0.00042
F25 0.00026 0.00041 -0.00009
F26 0.00016 -0.00112 -0.00023
F27 -0.00129 -0.00087 -0.00035
F28 0.00024 -0.00056 -0.00038
F29 0.00021 0.00044 0.00037
F30 -0.00575 -0.00071 -0.00089
F31 -0.00015 0.00013 -0.00139
F32 -0.01013 0.00006 -0.00312
F33 -0.00123 0.00010 0.00001
F34 -0.00004 -0.00015 0.00034
F35 -0.00013 0.00016 -0.00052
F36 -0.00006 -0.00021 -0.00021
K1 -0.00022 0.00087 -0.00044
K2 0.00071 0.00059 0.00025
Ca1 -0.00120 0.00117 -0.00160
Ca2 0.00004 -0.00043 0.00005
Ca3 0.00045 0.00034 0.00069
Ca4 0.00015 0.00009 -0.00019
Ca5 0.00019 -0.00041 0.00086
Ca6 0.00028 -0.00063 0.00105
Ca7 0.00131 0.00068 0.00032
Ca8 -0.00088 0.00095 0.00006
Ca9 -0.00074 -0.00099 0.00073
Ca10 -0.00021 -0.00012 -0.00074
Ca11 0.00070 -0.00006 0.00181
Ca12 0.00013 -0.00138 -0.00118
Rb1 -0.00020 0.00006 -0.00009
Rb2 0.00000 0.00069 -0.00065
Rb3 0.00101 0.00089 -0.00002
Rb4 0.03898 -0.00103 0.00277
Rb5 0.00003 0.00092 0.00067
Rb6 0.00090 0.00028 0.00100
Au1 -0.00047 -0.00035 -0.00047
Au2 -0.00006 0.00005 -0.00123
Au3 -0.00100 0.00011 -0.00029
Au4 -0.00033 -0.00064 0.00094

Rb4 moved by 0.00039 0.01499 -0.00001; energy -126472.967192
F1 0.00016 -0.00258 0.00273
F2 -0.00013 -0.00226 -0.00270
F3 -0.00017 -0.00064 -0.00030
F4 -0.00009 -0.00022 0.00011
F5 0.00035 0.00007 -0.00066
F6 -0.00079 -0.00041 -0.00041
F7 0.00013 -0.00110 -0.00113
F8 -0.00055 0.00020 -0.00024
F9 -0.00023 0.00009 -0.00008
F10 -0.00079 0.00063 -0.00017
F11 0.00012 0.00015 -0.00081
F12 0.00109 0.00029 -0.00020
F13 -0.00032 -0.00037 0.00013
F14 0.00031 -0.00002 -0.00129
F15 0.00207 0.00092 0.00255
F16 0.00007 0.00083 -0.00015
F17 -0.00042 -0.00113 -0.00096
F18 0.00043 -0.00005 -0.00004
F19 -0.00113 -0.00029 0.00056
F20 0.00019 -0.00005 0.00001
F21 0.00001 -0.00158 -0.00072
F22 -0.00014 -0.00614 0.00045
F23 0.00018 0.02817 -0.00427
F24 -0.00035 -0.00171 0.00224
F25 0.00026 -0.00298 0.00055
F26 0.00063 0.02509 0.00702
F27 -0.00018 0.00406 0.00256
F28 0.00017 0.00214 0.00012
F29 0.00030 -0.00434 -0.00064
F30 0.00009 0.00882 -0.00065
F31 -0.00017 0.00090 -0.00555
F32 -0.00010 0.00777 -0.00177
F33 -0.00104 0.00079 -0.00096
F34 -0.00003 -0.00445 0.00168
F35 -0.00012 -0.00039 -0.00055
F36 -0.00003 -0.00633 0.00032
K1 -0.00022 0.00077 -0.00035
K2 0.00068 0.00019 0.00194
Ca1 -0.00118 0.00060 -0.00112
Ca2 0.00003 -0.00048 0.00073
Ca3 0.00045 0.00043 0.00098
Ca4 0.00015 0.00032 0.00022
Ca5 0.00012 0.00558 0.00067
Ca6 0.00028 0.00021 0.00160
Ca7 0.00005 -0.01048 0.00263
Ca8 -0.00019 0.01158 -0.00918
Ca9 -0.00030 0.00893 0.01130
Ca10 -0.00025 0.01018 -0.00145
Ca11 0.00069 0.00060 0.00195
Ca12 0.00016 0.00323 -0.00138
Rb1 -0.00021 -0.00007 0.00018
Rb2 0.00000 0.00041 -0.00163
Rb3 0.00041 0.00874 -0.00902
Rb4 -0.00025 -0.08870 -0.00253
Rb5 0.00005 0.00079 -0.00038
Rb6 0.00096 0.00059 0.00241
Au1 -0.00081 -0.00309 -0.00466
Au2 -0.00012 -0.00006 -0.00080
Au3 0.00034 0.00669 0.00942
Au4 -0.00052 -0.00095 0.00163

Rb4 moved by -0.00039 -0.01499 0.00001; energy -126472.967192
F1 0.00007 0.00197 -0.00238
F2 0.00004 0.00267 0.00364
F3 -0.00016 0.00016 -0.00043
F4 -0.00008 -0.00008 0.00046
F5 0.00035 -0.00013 -0.00010
F6 -0.00077 0.00050 0.00075
F7 0.00013 -0.00083 -0.00083
F8 -0.00059 0.00008 0.00038
F9 -0.00033 -0.00032 0.00096
F10 -0.00085 -0.00027 0.00008
F11 0.00012 0.00044 -0.00048
F12 0.00108 0.00000 0.00028
F13 -0.00033 -0.00059 0.00034
F14 0.00020 -0.00039 -0.00061
F15 0.00202 -0.00070 0.00272
F16 0.00007 0.00102 0.00049
F17 -0.00038 0.00119 -0.00067
F18 0.00041 0.00024 0.00038
F19 -0.00115 0.00006 0.00154
F20 0.00020 0.00024 -0.00044
F21 0.00005 0.00209 0.00110
F22 -0.00016 0.00556 -0.00039
F23 0.00074 -0.02728 0.00383
F24 -0.00037 0.00193 -0.00136
F25 0.00024 0.00379 -0.00071
F26 -0.00187 -0.02749 -0.00746
F27 -0.00024 -0.00529 -0.00357
F28 0.00029 -0.00315 -0.00097
F29 0.00012 0.00515 0.00140
F30 -0.00075 -0.00957 0.00074
F31 0.00005 -0.00072 0.00272
F32 -0.00008 -0.00901 -0.00077
F33 -0.00141 -0.00058 0.00092
F34 -0.00004 0.00410 -0.00094
F35 -0.00014 0.00072 -0.00049
F36 -0.00010 0.00588 -0.00066
K1 -0.00023 0.00097 -0.00051
K2 0.00074 0.00099 -0.00141
Ca1 -0.00121 0.00174 -0.00202
Ca2 0.00004 -0.00038 -0.00058
Ca3 0.00045 0.00025 0.00046
Ca4 0.00015 -0.00014 -0.00055
Ca5 0.00024 -0.00640 0.00104
Ca6 0.00028 -0.00146 0.00055
Ca7 -0.00003 0.01164 -0.00219
Ca8 0.00005 -0.00999 0.00919
Ca9 0.00028 -0.01106 -0.01018
Ca10 -0.00018 -0.01032 -0.00012
Ca11 0.00071 -0.00072 0.00169
Ca12 0.00010 -0.00594 -0.00103
Rb1 -0.00020 0.00019 -0.00032
Rb2 -0.00001 0.00097 0.00034
Rb3 0.00014 -0.00685 0.00878
Rb4 0.00114 0.08902 0.00410
Rb5 0.00001 0.00101 0.00172
Rb6 0.00085 -0.00001 -0.00037
Au1 0.00076 0.00233 0.00365
Au2 -0.00001 0.00016 -0.00164
Au3 -0.00016 -0.00712 -0.01038
Au4 -0.00016 -0.00034 0.00031

Rb4 moved by 0.00004 0.00004 0.01500; energy -126472.967464
F1 0.00012 0.00089 0.00000
F2 -0.00006 -0.00123 -0.00024
F3 -0.00017 -0.00007 -0.00177
F4 -0.00009 -0.00021 -0.00120
F5 0.00036 0.00018 -0.00232
F6 -0.00082 -0.00048 -0.00111
F7 0.00014 -0.00100 -0.00267
F8 -0.00043 0.00039 -0.00226
F9 -0.00031 -0.00066 -0.00166
F10 -0.00078 0.00060 -0.00224
F11 0.00013 0.00029 -0.00224
F12 0.00114 0.00007 -0.00213
F13 -0.00032 0.00005 -0.00154
F14 0.00052 0.00036 -0.00305
F15 0.00166 -0.00112 -0.00092
F16 0.00008 0.00077 -0.00158
F17 -0.00040 -0.00013 -0.00149
F18 0.00046 -0.00014 -0.00153
F19 -0.00109 0.00005 -0.00035
F20 0.00023 0.00050 -0.00173
F21 0.00004 -0.00054 0.00004
F22 -0.00010 -0.00096 0.00458
F23 0.00067 0.00151 0.00768
F24 -0.00036 0.00108 0.00062
F25 0.00026 0.00010 0.00216
F26 -0.00024 0.00688 0.00876
F27 -0.00029 0.00243 0.00483
F28 0.00014 0.00181 -0.00413
F29 0.00030 -0.00139 0.00256
F30 0.00032 0.00086 0.01013
F31 -0.00012 -0.00395 -0.00298
F32 0.00161 -0.00748 0.01208
F33 -0.00067 0.00008 -0.00342
F34 -0.00004 0.00176 0.00264
F35 -0.00012 0.00032 -0.00154
F36 -0.00008 -0.00076 0.00384
K1 -0.00022 0.00069 0.00135
K2 0.00076 0.00192 0.00178
Ca1 -0.00110 0.00086 0.00312
Ca2 0.00003 0.00003 0.00357
Ca3 0.00046 0.00018 0.00433
Ca4 0.00014 0.00031 0.00299
Ca5 0.00017 0.00044 0.00017
Ca6 0.00026 -0.00036 0.00378
Ca7 -0.00025 0.00046 0.01849
Ca8 0.00007 -0.00800 -0.00700
Ca9 -0.00017 0.00936 -0.00284
Ca10 -0.00024 0.00094 -0.00746
Ca11 0.00071 -0.00033 0.00409
Ca12 0.00013 -0.00130 -0.00180
Rb1 -0.00022 -0.00015 0.00198
Rb2 0.00001 -0.00035 0.00074
Rb3 0.00023 -0.00559 -0.00318
Rb4 -0.00215 -0.00328 -0.05296
Rb5 -0.00002 -0.00040 0.00258
Rb6 0.00101 0.00127 0.00291
Au1 0.00060 0.00230 0.00701
Au2 -0.00036 -0.00047 0.00098
Au3 -0.00050 0.00235 -0.00427
Au4 -0.00089 -0.00184 0.00378

Rb4 moved by -0.00004 -0.00004 -0.01500; energy -126472.967448
F1 0.00012 -0.00149 0.00038
F2 -0.00003 0.00162 0.00120
F3 -0.00016 -0.00040 0.00104
F4 -0.00008 -0.00009 0.00176
F5 0.00035 -0.00024 0.00156
F6 -0.00074 0.00056 0.00146
F7 0.00013 -0.00094 0.00071
F8 -0.00071 -0.00011 0.00240
F9 -0.00025 0.00043 0.00253
F10 -0.00086 -0.00023 0.00213
F11 0.00012 0.00031 0.00095
F12 0.00103 0.00022 0.00220
F13 -0.00033 -0.00101 0.00201
F14 -0.00001 -0.00077 0.00115
F15 0.00243 0.00132 0.00616
F16 0.00006 0.00107 0.00192
F17 -0.00040 0.00018 -0.00012
F18 0.00037 0.00032 0.00186
F19 -0.00119 -0.00028 0.00245
F20 0.00017 -0.00031 0.00131
F21 0.00002 0.00105 0.00032
F22 -0.00021 0.00038 -0.00451
F23 0.00022 -0.00219 -0.00815
F24 -0.00036 -0.00087 0.00024
F25 0.00024 0.00071 -0.00230
F26 -0.00092 -0.00728 -0.00840
F27 -0.00012 -0.00361 -0.00602
F28 0.00032 -0.00285 0.00331
F29 0.00012 0.00218 -0.00182
F30 -0.00102 -0.00183 -0.01076
F31 0.00001 0.00419 0.00011
F32 -0.00168 0.00582 -0.01407
F33 -0.00178 0.00014 0.00339
F34 -0.00004 -0.00211 -0.00193
F35 -0.00013 0.00001 0.00049
F36 -0.00005 0.00028 -0.00416
K1 -0.00022 0.00106 -0.00221
K2 0.00066 -0.00071 -0.00126
Ca1 -0.00129 0.00147 -0.00623
Ca2 0.00004 -0.00088 -0.00341
Ca3 0.00045 0.00049 -0.00290
Ca4 0.00016 -0.00013 -0.00332
Ca5 0.00019 -0.00125 0.00150
Ca6 0.00030 -0.00089 -0.00164
Ca7 0.00027 0.00067 -0.01840
Ca8 -0.00020 0.00956 0.00718
Ca9 0.00015 -0.01146 0.00417
Ca10 -0.00020 -0.00106 0.00588
Ca11 0.00069 0.00021 -0.00043
Ca12 0.00012 -0.00140 -0.00057
Rb1 -0.00019 0.00026 -0.00212
Rb2 -0.00001 0.00170 -0.00203
Rb3 0.00032 0.00752 0.00274
Rb4 0.00292 0.00375 0.05431
Rb5 0.00009 0.00222 -0.00124
Rb6 0.00080 -0.00070 -0.00087
Au1 -0.00064 -0.00304 -0.00786
Au2 0.00022 0.00057 -0.00341
Au3 0.00068 -0.00283 0.00315
Au4 0.00022 0.00055 -0.00184

Rb5 moved by 0.01500 -0.00002 0.00001; energy -126472.967616
F1 0.00012 -0.00031 0.00021
F2 -0.00004 0.00021 0.00051
F3 -0.00017 -0.00024 -0.00033
F4 -0.00008 -0.00015 0.00033
F5 0.00035 -0.00002 -0.00034
F6 -0.00078 0.00005 0.00021
F7 0.00018 -0.00100 -0.00093
F8 -0.00057 0.00013 0.00012
F9 -0.00028 -0.00011 0.00048
F10 -0.00082 0.00019 -0.00002
F11 0.00012 0.00030 -0.00061
F12 0.00108 0.00015 0.00007
F13 -0.00032 -0.00049 0.00027
F14 0.00022 -0.00016 -0.00099
F15 0.00205 0.00011 0.00267
F16 0.00007 0.00092 0.00021
F17 -0.00040 0.00003 -0.00077
F18 0.00042 0.00008 0.00020
F19 -0.00113 -0.00014 0.00100
F20 0.01254 0.00135 -0.00386
F21 0.00003 0.00028 0.00011
F22 -0.00015 -0.00027 0.00008
F23 0.00045 -0.00025 -0.00017
F24 0.00526 -0.00017 -0.00010
F25 0.00025 0.00040 -0.00004
F26 -0.00058 -0.00019 0.00015
F27 0.00039 -0.00071 -0.00030
F28 0.01289 0.00263 -0.00278
F29 0.00021 0.00040 0.00036
F30 -0.00031 -0.00042 0.00013
F31 -0.00006 0.00004 -0.00148
F32 -0.00009 -0.00063 -0.00133
F33 -0.00118 0.00015 -0.00010
F34 0.00006 -0.00011 0.00037
F35 0.00103 -0.00004 -0.00067
F36 -0.00006 -0.00023 -0.00015
K1 -0.00068 0.00081 -0.00044
K2 0.00071 0.00060 0.00022
Ca1 -0.00120 0.00116 -0.00164
Ca2 0.00004 -0.00044 0.00000
Ca3 0.00045 0.00034 0.00065
Ca4 0.00015 0.00010 -0.00025
Ca5 0.00018 -0.00041 0.00079
Ca6 0.00028 -0.00062 0.00100
Ca7 -0.00129 0.00083 0.00012
Ca8 0.00076 0.00064 -0.00020
Ca9 -0.00001 -0.00098 0.00065
Ca10 -0.00022 -0.00009 -0.00082
Ca11 0.00210 0.00046 0.00169
Ca12 -0.00092 -0.00143 -0.00100
Rb1 -0.00020 0.00006 -0.00009
Rb2 0.00000 0.00068 -0.00068
Rb3 0.00028 0.00100 -0.00023
Rb4 0.00041 -0.00007 0.00040
Rb5 -0.03217 -0.00269 0.00809
Rb6 0.00091 0.00032 0.00113
Au1 -0.00002 -0.00038 -0.00050
Au2 -0.00006 0.00004 -0.00124
Au3 0.00009 -0.00027 -0.00058
Au4 -0.00004 -0.00153 0.00041

Rb5 moved by -0.01500 0.00002 -0.00001; energy -126472.967613
F1 0.00012 -0.00031 0.00015
F2 -0.00005 0.00018 0.00043
F3 -0.00017 -0.00024 -0.00040
F4 -0.00009 -0.00015 0.00023
F5 0.00036 -0.00004 -0.00042
F6 -0.00078 0.00004 0.00014
F7 0.00008 -0.00094 -0.00103
F8 -0.00057 0.00015 0.00003
F9 -0.00028 -0.00012 0.00040
F10 -0.00082 0.00018 -0.00009
F11 0.00012 0.00030 -0.00068
F12 0.00108 0.00014 0.00000
F13 -0.00032 -0.00047 0.00020
F14 0.00029 -0.00025 -0.00091
F15 0.00204 0.00009 0.00258
F16 0.00007 0.00092 0.00012
F17 -0.00040 0.00002 -0.00085
F18 0.00042 0.00010 0.00013
F19 -0.00115 -0.00009 0.00109
F20 -0.01213 -0.00088 0.00265
F21 0.00003 0.00022 0.00026
F22 -0.00016 -0.00032 0.00000
F23 0.00043 -0.00026 -0.00033
F24 -0.00599 0.00070 0.00129
F25 0.00025 0.00040 -0.00010
F26 -0.00058 -0.00015 0.00013
F27 -0.00082 -0.00074 -0.00051
F28 -0.01246 -0.00432 0.00244
F29 0.00021 0.00040 0.00040
F30 -0.00034 -0.00028 0.00002
F31 -0.00006 0.00018 -0.00138
F32 -0.00009 -0.00064 -0.00140
F33 -0.00127 0.00006 0.00007
F34 -0.00013 -0.00024 0.00036
F35 -0.00129 0.00038 -0.00038
F36 -0.00006 -0.00024 -0.00018
K1 0.00024 0.00093 -0.00040
K2 0.00071 0.00060 0.00030
Ca1 -0.00119 0.00117 -0.00149
Ca2 0.00004 -0.00042 0.00015
Ca3 0.00045 0.00033 0.00079
Ca4 0.00015 0.00008 -0.00007
Ca5 0.00018 -0.00039 0.00090
Ca6 0.00028 -0.00062 0.00115
Ca7 0.00130 0.00035 0.00018
Ca8 -0.00089 0.00092 0.00034
Ca9 -0.00001 -0.00109 0.00061
Ca10 -0.00022 -0.00002 -0.00075
Ca11 -0.00070 -0.00053 0.00194
Ca12 0.00117 -0.00130 -0.00142
Rb1 -0.00020 0.00005 -0.00005
Rb2 0.00000 0.00068 -0.00061
Rb3 0.00028 0.00098 -0.00017
Rb4 0.00041 -0.00010 0.00050
Rb5 0.03249 0.00451 -0.00677
Rb6 0.00090 0.00026 0.00092
Au1 -0.00001 -0.00035 -0.00041
Au2 -0.00007 0.00006 -0.00120
Au3 0.00010 -0.00023 -0.00046
Au4 -0.00066 0.00022 0.00152

Rb5 moved by 0.00039 0.01499 -0.00001; energy -126472.967466
F1 0.00012 -0.00046 0.00017
F2 -0.00004 0.00033 0.00054
F3 -0.00017 -0.00037 -0.00032
F4 -0.00009 0.00026 0.00142
F5 0.00036 0.00080 -0.00027
F6 -0.00078 0.00010 0.00030
F7 0.00010 -0.00204 0.00327
F8 -0.00053 -0.00030 -0.00050
F9 -0.00028 0.00013 0.00050
F10 -0.00082 0.00011 -0.00011
F11 0.00012 -0.00007 -0.00038
F12 0.00109 0.00038 -0.00030
F13 -0.00033 -0.00074 0.00006
F14 0.00066 0.00182 -0.00409
F15 0.00205 0.00018 0.00269
F16 0.00006 0.00114 0.00066
F17 -0.00040 0.00002 -0.00082
F18 0.00047 -0.00115 0.00024
F19 -0.00126 -0.00431 0.00317
F20 0.00169 0.00842 -0.00411
F21 -0.00020 -0.00464 -0.00059
F22 -0.00015 0.00015 -0.00098
F23 0.00048 0.00058 0.00008
F24 -0.00093 0.01020 0.00173
F25 0.00025 0.00038 -0.00052
F26 -0.00057 -0.00136 0.00051
F27 -0.00018 0.00389 0.00327
F28 0.00423 0.01456 -0.00839
F29 0.00022 -0.00206 -0.00179
F30 -0.00020 -0.00240 0.00327
F31 -0.00016 -0.00395 -0.00073
F32 -0.00006 -0.00068 -0.00092
F33 -0.00066 -0.00353 -0.00166
F34 -0.00006 0.00131 -0.00348
F35 -0.00016 -0.00039 0.00030
F36 -0.00006 -0.00097 -0.00059
K1 -0.00020 -0.00290 -0.00192
K2 0.00070 0.00049 0.00021
Ca1 -0.00120 0.00108 -0.00132
Ca2 0.00004 -0.00130 -0.00029
Ca3 0.00046 0.00119 0.00085
Ca4 0.00016 0.00085 -0.00266
Ca5 0.00018 -0.00043 0.00108
Ca6 0.00028 -0.00051 0.00078
Ca7 -0.00037 0.01282 -0.01255
Ca8 -0.00005 -0.00805 0.00290
Ca9 -0.00006 0.00378 0.00051
Ca10 -0.00021 0.00067 0.00136
Ca11 0.00081 0.01005 -0.01009
Ca12 0.00026 0.01166 0.01010
Rb1 -0.00021 0.00005 0.00113
Rb2 0.00000 0.00080 -0.00063
Rb3 0.00027 0.00141 -0.00027
Rb4 0.00040 -0.00020 -0.00086
Rb5 -0.00441 -0.05309 0.01618
Rb6 0.00126 0.00539 0.00095
Au1 -0.00005 -0.00051 -0.00068
Au2 0.00012 0.00143 -0.00227
Au3 0.00007 -0.00058 -0.00071
Au4 -0.00197 0.00042 0.00659

Rb5 moved by -0.00039 -0.01499 0.00001; energy -126472.967440
F1 0.00012 -0.00015 0.00020
F2 -0.00005 0.00007 0.00040
F3 -0.00017 -0.00010 -0.00041
F4 -0.00008 -0.00055 -0.00086
F5 0.00035 -0.00086 -0.00050
F6 -0.00078 -0.00002 0.00005
F7 0.00017 0.00012 -0.00520
F8 -0.00062 0.00058 0.00065
F9 -0.00028 -0.00036 0.00037
F10 -0.00082 0.00026 0.00001
F11 0.00012 0.00067 -0.00091
F12 0.00108 -0.00009 0.00037
F13 -0.00032 -0.00021 0.00041
F14 -0.00015 -0.00225 0.00221
F15 0.00203 0.00002 0.00256
F16 0.00008 0.00071 -0.00033
F17 -0.00040 0.00003 -0.00080
F18 0.00037 0.00134 0.00010
F19 -0.00102 0.00407 -0.00105
F20 -0.00128 -0.00822 0.00359
F21 0.00026 0.00513 0.00095
F22 -0.00016 -0.00073 0.00106
F23 0.00040 -0.00110 -0.00057
F24 0.00020 -0.00968 -0.00054
F25 0.00025 0.00042 0.00037
F26 -0.00059 0.00101 -0.00024
F27 -0.00025 -0.00537 -0.00408
F28 -0.00396 -0.01613 0.00812
F29 0.00020 0.00285 0.00252
F30 -0.00046 0.00169 -0.00312
F31 0.00004 0.00417 -0.00214
F32 -0.00013 -0.00059 -0.00180
F33 -0.00181 0.00377 0.00166
F34 -0.00001 -0.00164 0.00420
F35 -0.00011 0.00123 -0.00144
F36 -0.00007 0.00050 0.00025
K1 -0.00025 0.00465 0.00112
K2 0.00071 0.00071 0.00032
Ca1 -0.00119 0.00125 -0.00181
Ca2 0.00003 0.00044 0.00045
Ca3 0.00045 -0.00052 0.00059
Ca4 0.00014 -0.00069 0.00233
Ca5 0.00018 -0.00038 0.00061
Ca6 0.00028 -0.00074 0.00137
Ca7 0.00039 -0.01174 0.01303
Ca8 -0.00009 0.00959 -0.00285
Ca9 0.00003 -0.00586 0.00077
Ca10 -0.00022 -0.00079 -0.00293
Ca11 0.00060 -0.01018 0.01361
Ca12 -0.00001 -0.01428 -0.01232
Rb1 -0.00020 0.00006 -0.00127
Rb2 0.00000 0.00056 -0.00066
Rb3 0.00028 0.00057 -0.00012
Rb4 0.00042 0.00003 0.00177
Rb5 0.00462 0.05468 -0.01563
Rb6 0.00055 -0.00481 0.00109
Au1 0.00002 -0.00022 -0.00024
Au2 -0.00025 -0.00133 -0.00017
Au3 0.00012 0.00008 -0.00033
Au4 0.00135 -0.00180 -0.00480

Rb5 moved by 0.00004 0.00004 0.01500; energy -126472.967451
F1 0.00010 -0.00039 -0.00126
F2 -0.00010 -0.00040 -0.00131
F3 -0.00017 -0.00017 -0.00194
F4 -0.00010 0.00078 -0.00232
F5 0.00033 -0.00043 -0.00325
F6 -0.00080 -0.00007 -0.00149
F7 0.00013 0.00164 -0.00252
F8 -0.00052 0.00002 -0.00096
F9 -0.00026 -0.00048 -0.00165
F10 -0.00078 -0.00002 -0.00175
F11 0.00013 0.00053 -0.00230
F12 0.00113 -0.00024 -0.00180
F13 -0.00032 -0.00028 -0.00112
F14 -0.00013 -0.00274 -0.00029
F15 0.00177 -0.00033 0.00040
F16 0.00008 0.00116 -0.00205
F17 -0.00039 -0.00002 -0.00291
F18 0.00041 0.00103 -0.00104
F19 -0.00134 0.00126 0.00271
F20 -0.00326 -0.00425 0.01998
F21 -0.00013 -0.00206 0.00355
F22 -0.00017 -0.00129 -0.00241
F23 0.00033 -0.00023 -0.00394
F24 -0.00087 0.00104 0.01104
F25 0.00025 0.00024 -0.00186
F26 -0.00058 0.00031 -0.00024
F27 -0.00023 0.00163 -0.00540
F28 -0.00244 -0.00694 0.01120
F29 0.00020 -0.00070 0.00070
F30 -0.00038 0.00198 -0.00082
F31 0.00010 0.00188 0.00091
F32 -0.00022 -0.00083 -0.00292
F33 -0.00222 -0.00005 0.00725
F34 -0.00006 -0.00368 -0.00178
F35 -0.00009 0.00219 0.00860
F36 -0.00006 -0.00085 -0.00090
K1 -0.00022 0.00210 0.00796
K2 0.00071 0.00072 0.00227
Ca1 -0.00114 0.00146 0.00205
Ca2 0.00003 -0.00006 0.00428
Ca3 0.00046 0.00004 0.00362
Ca4 0.00014 -0.00171 0.00371
Ca5 0.00017 0.00006 0.00380
Ca6 0.00025 -0.00081 0.00476
Ca7 0.00049 -0.01401 -0.00047
Ca8 -0.00018 0.00399 0.01152
Ca9 -0.00005 -0.00168 -0.00045
Ca10 -0.00021 0.00213 0.00188
Ca11 0.00073 -0.01360 -0.00058
Ca12 0.00010 0.01002 -0.00781
Rb1 -0.00021 0.00090 0.00142
Rb2 0.00002 0.00068 0.00107
Rb3 0.00027 0.00089 0.00115
Rb4 0.00041 -0.00114 0.00236
Rb5 0.00738 0.01621 -0.05493
Rb6 0.00089 0.00024 -0.00298
Au1 0.00024 0.00053 0.00164
Au2 -0.00008 0.00006 -0.00117
Au3 0.00032 0.00052 0.00246
Au4 0.00024 0.00309 -0.00372

Rb5 moved by -0.00004 -0.00004 -0.01500; energy -126472.967428
F1 0.00013 -0.00022 0.00163
F2 0.00001 0.00079 0.00225
F3 -0.00017 -0.00031 0.00121
F4 -0.00007 -0.00109 0.00290
F5 0.00037 0.00038 0.00250
F6 -0.00076 0.00015 0.00184
F7 0.00013 -0.00361 0.00055
F8 -0.00063 0.00026 0.00109
F9 -0.00030 0.00025 0.00253
F10 -0.00086 0.00039 0.00165
F11 0.00011 0.00007 0.00101
F12 0.00104 0.00053 0.00188
F13 -0.00033 -0.00068 0.00159
F14 0.00065 0.00237 -0.00165
F15 0.00231 0.00053 0.00485
F16 0.00006 0.00067 0.00239
F17 -0.00041 0.00007 0.00129
F18 0.00042 -0.00086 0.00137
F19 -0.00094 -0.00149 -0.00062
F20 0.00382 0.00489 -0.02136
F21 0.00019 0.00257 -0.00318
F22 -0.00013 0.00069 0.00248
F23 0.00054 -0.00028 0.00343
F24 0.00013 -0.00049 -0.00989
F25 0.00025 0.00056 0.00172
F26 -0.00058 -0.00066 0.00053
F27 -0.00020 -0.00306 0.00461
F28 0.00284 0.00556 -0.01191
F29 0.00021 0.00149 0.00006
F30 -0.00028 -0.00268 0.00099
F31 -0.00022 -0.00166 -0.00376
F32 0.00004 -0.00044 0.00020
F33 -0.00022 0.00025 -0.00730
F34 -0.00002 0.00329 0.00250
F35 -0.00016 -0.00186 -0.00968
F36 -0.00007 0.00037 0.00058
K1 -0.00023 -0.00037 -0.00893
K2 0.00071 0.00048 -0.00174
Ca1 -0.00125 0.00087 -0.00518
Ca2 0.00004 -0.00080 -0.00414
Ca3 0.00045 0.00063 -0.00218
Ca4 0.00016 0.00191 -0.00405
Ca5 0.00019 -0.00085 -0.00211
Ca6 0.00031 -0.00043 -0.00261
Ca7 -0.00048 0.01510 0.00071
Ca8 0.00005 -0.00239 -0.01133
Ca9 0.00002 -0.00039 0.00169
Ca10 -0.00022 -0.00223 -0.00346
Ca11 0.00067 0.01356 0.00431
Ca12 0.00015 -0.01271 0.00535
Rb1 -0.00019 -0.00080 -0.00155
Rb2 -0.00002 0.00069 -0.00236
Rb3 0.00028 0.00109 -0.00154
Rb4 0.00041 0.00096 -0.00146
Rb5 -0.00742 -0.01483 0.05687
Rb6 0.00092 0.00034 0.00503
Au1 -0.00028 -0.00126 -0.00256
Au2 -0.00005 0.00004 -0.00125
Au3 -0.00013 -0.00102 -0.00349
Au4 -0.00092 -0.00445 0.00569

Rb6 moved by 0.01500 -0.00002 0.00001; energy -126472.967594
F1 0.00012 -0.00029 0.00017
F2 -0.00005 0.00019 0.00046
F3 -0.00017 -0.00024 -0.00039
F4 -0.00008 -0.00022 0.00026
F5 0.00035 -0.00006 -0.00035
F6 -0.00078 0.00003 0.00016
F7 0.00016 -0.00103 -0.00114
F8 -0.00067 0.00020 -0.00001
F9 -0.00028 -0.00012 0.00043
F10 -0.00082 0.00020 -0.00007
F11 0.00012 0.00030 -0.00069
F12 0.00108 0.00015 0.00005
F13 -0.00033 -0.00044 0.00021
F14 0.00015 -0.00036 -0.00062
F15 0.00204 0.00009 0.00260
F16 0.00007 0.00089 0.00014
F17 -0.00040 0.00002 -0.00083
F18 0.00045 0.00007 0.00011
F19 0.01709 0.00190 0.00311
F20 0.00021 -0.00026 -0.00023
F21 0.00337 0.00841 -0.00661
F22 -0.00015 -0.00032 0.00009
F23 0.00044 -0.00031 -0.00027
F24 -0.00036 -0.00029 0.00052
F25 0.00025 0.00041 -0.00006
F26 -0.00058 -0.00010 -0.00002
F27 -0.00021 -0.00098 -0.00051
F28 0.00025 -0.00074 -0.00042
F29 0.00024 0.00071 0.00058
F30 -0.00033 -0.00037 -0.00007
F31 0.00046 0.00321 0.00602
F32 -0.00009 -0.00064 -0.00141
F33 0.01084 0.01013 0.00141
F34 -0.00003 -0.00031 0.00052
F35 0.00048 -0.00009 -0.00066
F36 -0.00006 -0.00017 -0.00014
K1 -0.00022 0.00104 -0.00044
K2 0.00071 0.00061 0.00028
Ca1 -0.00119 0.00114 -0.00155
Ca2 0.00003 -0.00038 0.00008
Ca3 0.00045 0.00031 0.00081
Ca4 0.00015 0.00017 -0.00003
Ca5 0.00018 -0.00040 0.00085
Ca6 0.00028 -0.00061 0.00112
Ca7 0.00006 0.00187 0.00112
Ca8 -0.00007 0.00111 -0.00004
Ca9 0.00020 -0.00178 -0.00008
Ca10 -0.00022 -0.00009 -0.00093
Ca11 0.00120 0.00115 0.00268
Ca12 -0.00042 -0.00133 -0.00142
Rb1 -0.00020 -0.00004 -0.00016
Rb2 0.00000 0.00067 -0.00062
Rb3 0.00028 0.00096 -0.00016
Rb4 0.00041 -0.00004 0.00055
Rb5 0.00004 0.00126 0.00066
Rb6 -0.03597 -0.02377 -0.00460
Au1 -0.00001 -0.00035 -0.00042
Au2 0.00072 -0.00004 -0.00016
Au3 0.00010 -0.00023 -0.00050
Au4 0.00086 -0.00092 0.00062

Rb6 moved by -0.01500 0.00002 -0.00001; energy -126472.967567
F1 0.00012 -0.00032 0.00021
F2 -0.00005 0.00021 0.00049
F3 -0.00017 -0.00024 -0.00034
F4 -0.00009 -0.00008 0.00031
F5 0.00035 0.00000 -0.00040
F6 -0.00078 0.00005 0.00019
F7 0.00010 -0.00091 -0.00082
F8 -0.00048 0.00008 0.00017
F9 -0.00028 -0.00011 0.00045
F10 -0.00082 0.00018 -0.00003
F11 0.00012 0.00030 -0.00060
F12 0.00108 0.00014 0.00003
F13 -0.00032 -0.00051 0.00026
F14 0.00036 -0.00005 -0.00128
F15 0.00205 0.00011 0.00265
F16 0.00007 0.00095 0.00020
F17 -0.00040 0.00003 -0.00079
F18 0.00039 0.00012 0.00023
F19 -0.01936 -0.00272 -0.00192
F20 0.00019 0.00044 -0.00020
F21 -0.00332 -0.00814 0.00717
F22 -0.00015 -0.00027 -0.00001
F23 0.00044 -0.00021 -0.00022
F24 -0.00036 0.00050 0.00034
F25 0.00025 0.00040 -0.00008
F26 -0.00057 -0.00025 0.00031
F27 -0.00022 -0.00046 -0.00031
F28 0.00021 -0.00028 -0.00042
F29 0.00018 0.00007 0.00017
F30 -0.00032 -0.00033 0.00023
F31 -0.00059 -0.00297 -0.00883
F32 -0.00009 -0.00063 -0.00131
F33 -0.01327 -0.00911 -0.00142
F34 -0.00004 -0.00005 0.00021
F35 -0.00072 0.00040 -0.00039
F36 -0.00006 -0.00031 -0.00019
K1 -0.00022 0.00070 -0.00042
K2 0.00071 0.00059 0.00025
Ca1 -0.00120 0.00119 -0.00158
Ca2 0.00004 -0.00048 0.00007
Ca3 0.00046 0.00036 0.00061
Ca4 0.00015 0.00000 -0.00030
Ca5 0.00018 -0.00040 0.00083
Ca6 0.00028 -0.00064 0.00102
Ca7 -0.00007 -0.00074 -0.00079
Ca8 -0.00007 0.00045 0.00014
Ca9 -0.00022 -0.00029 0.00133
Ca10 -0.00022 -0.00002 -0.00065
Ca11 0.00021 -0.00130 0.00098
Ca12 0.00065 -0.00133 -0.00098
Rb1 -0.00020 0.00015 0.00002
Rb2 0.00000 0.00069 -0.00067
Rb3 0.00028 0.00102 -0.00024
Rb4 0.00041 -0.00014 0.00035
Rb5 0.00003 0.00055 0.00069
Rb6 0.03780 0.02433 0.00736
Au1 -0.00002 -0.00039 -0.00050
Au2 -0.00084 0.00012 -0.00232
Au3 0.00010 -0.00027 -0.00054
Au4 -0.00153 -0.00033 0.00130

Rb6 moved by 0.00039 0.01499 -0.00001; energy -126472.967381
F1 0.00012 -0.00017 0.00026
F2 -0.00005 0.00009 0.00048
F3 -0.00017 -0.00019 -0.00043
F4 -0.00008 -0.00109 -0.00017
F5 0.00036 -0.00066 0.00013
F6 -0.00078 -0.00008 0.00017
F7 0.00017 -0.00224 -0.00443
F8 -0.00057 0.00115 -0.00033
F9 -0.00028 -0.00026 0.00059
F10 -0.00082 0.00033 0.00006
F11 0.00012 0.00045 -0.00093
F12 0.00107 0.00012 0.00051
F13 -0.00032 -0.00009 0.00029
F14 -0.00033 -0.00233 0.00321
F15 0.00205 0.00007 0.00269
F16 0.00008 0.00053 -0.00007
F17 -0.00040 0.00001 -0.00071
F18 0.00039 0.00060 -0.00015
F19 0.00156 0.01172 0.00714
F20 0.00018 -0.00481 -0.00078
F21 0.00882 0.01186 -0.00559
F22 -0.00015 -0.00082 0.00073
F23 0.00042 -0.00085 -0.00040
F24 -0.00034 -0.00453 0.00148
F25 0.00025 0.00040 0.00042
F26 -0.00059 0.00101 -0.00053
F27 -0.00021 -0.00348 -0.00170
F28 0.00033 -0.00501 -0.00181
F29 0.00024 0.00251 0.00404
F30 -0.00036 -0.00013 -0.00279
F31 0.00265 0.00724 0.00254
F32 -0.00011 -0.00058 -0.00167
F33 0.00845 0.02267 0.00589
F34 -0.00001 -0.00224 0.00249
F35 0.00042 -0.00650 -0.00235
F36 -0.00007 0.00046 0.00047
K1 -0.00028 0.00364 -0.00052
K2 0.00071 0.00071 0.00019
Ca1 -0.00119 0.00099 -0.00199
Ca2 0.00003 0.00039 -0.00022
Ca3 0.00045 -0.00026 0.00106
Ca4 0.00014 0.00060 0.00182
Ca5 0.00018 -0.00035 0.00051
Ca6 0.00028 -0.00051 0.00119
Ca7 0.00080 0.00789 0.01029
Ca8 -0.00007 0.00508 -0.00065
Ca9 0.00009 -0.00898 0.00077
Ca10 -0.00022 0.00005 -0.00302
Ca11 0.00132 0.00938 0.01064
Ca12 -0.00075 0.01042 -0.01224
Rb1 -0.00019 -0.00085 -0.00153
Rb2 0.00000 0.00057 -0.00069
Rb3 0.00028 0.00058 -0.00020
Rb4 0.00042 0.00021 0.00144
Rb5 0.00007 0.00601 0.00061
Rb6 -0.02424 -0.06352 -0.01045
Au1 0.00000 -0.00029 -0.00038
Au2 -0.00074 -0.00349 0.00417
Au3 0.00011 -0.00001 -0.00047
Au4 0.00089 0.00648 -0.00908

Rb6 moved by -0.00039 -0.01499 0.00001; energy -126472.967375
F1 0.00012 -0.00044 0.00011
F2 -0.00004 0.00030 0.00045
F3 -0.00017 -0.00029 -0.00031
F4 -0.00009 0.00078 0.00074
F5 0.00035 0.00060 -0.00088
F6 -0.00078 0.00016 0.00017
F7 0.00009 0.00029 0.00250
F8 -0.00057 -0.00086 0.00045
F9 -0.00028 0.00003 0.00028
F10 -0.00082 0.00004 -0.00016
F11 0.00012 0.00015 -0.00036
F12 0.00109 0.00018 -0.00043
F13 -0.00033 -0.00086 0.00018
F14 0.00084 0.00192 -0.00510
F15 0.00203 0.00013 0.00256
F16 0.00006 0.00130 0.00041
F17 -0.00040 0.00004 -0.00091
F18 0.00044 -0.00043 0.00048
F19 -0.00389 -0.01195 -0.00537
F20 0.00022 0.00500 0.00036
F21 -0.00915 -0.01190 0.00654
F22 -0.00015 0.00023 -0.00066
F23 0.00046 0.00034 -0.00010
F24 -0.00039 0.00474 -0.00064
F25 0.00025 0.00040 -0.00056
F26 -0.00057 -0.00135 0.00083
F27 -0.00022 0.00203 0.00086
F28 0.00014 0.00397 0.00095
F29 0.00018 -0.00174 -0.00329
F30 -0.00029 -0.00055 0.00293
F31 -0.00275 -0.00705 -0.00535
F32 -0.00007 -0.00069 -0.00106
F33 -0.01031 -0.02119 -0.00585
F34 -0.00006 0.00189 -0.00178
F35 -0.00067 0.00676 0.00131
F36 -0.00006 -0.00094 -0.00080
K1 -0.00016 -0.00190 -0.00034
K2 0.00070 0.00049 0.00034
Ca1 -0.00120 0.00134 -0.00114
Ca2 0.00004 -0.00125 0.00037
Ca3 0.00045 0.00093 0.00039
Ca4 0.00016 -0.00040 -0.00216
Ca5 0.00018 -0.00045 0.00118
Ca6 0.00028 -0.00073 0.00096
Ca7 -0.00077 -0.00674 -0.00984
Ca8 -0.00006 -0.00352 0.00078
Ca9 -0.00012 0.00690 0.00042
Ca10 -0.00021 -0.00015 0.00145
Ca11 0.00006 -0.00952 -0.00708
Ca12 0.00102 -0.01314 0.00999
Rb1 -0.00022 0.00095 0.00139
Rb2 0.00000 0.00080 -0.00060
Rb3 0.00027 0.00139 -0.00020
Rb4 0.00040 -0.00039 -0.00053
Rb5 0.00000 -0.00420 0.00073
Rb6 0.02588 0.06340 0.01207
Au1 -0.00003 -0.00044 -0.00054
Au2 0.00060 0.00358 -0.00654
Au3 0.00009 -0.00048 -0.00056
Au4 -0.00158 -0.00765 0.01094

Rb6 moved by 0.00004 0.00004 0.01500; energy -126472.967312
F1 0.00010 -0.00023 -0.00180
F2 -0.00009 -0.00015 -0.00105
F3 -0.00017 -0.00043 -0.00240
F4 -0.00009 -0.00101 -0.00038
F5 0.00037 0.00047 -0.00150
F6 -0.00081 -0.00024 -0.00138
F7 0.00012 -0.00336 -0.00077
F8 -0.00039 0.00109 -0.00425
F9 -0.00027 -0.00019 -0.00129
F10 -0.00079 0.00010 -0.00199
F11 0.00013 -0.00023 -0.00276
F12 0.00113 0.00043 -0.00183
F13 -0.00031 0.00012 -0.00190
F14 0.00015 0.00038 -0.00053
F15 0.00177 -0.00032 0.00036
F16 0.00008 0.00063 -0.00159
F17 -0.00039 0.00003 -0.00312
F18 0.00054 -0.00172 -0.00241
F19 0.00221 0.01107 0.01905
F20 0.00018 -0.00109 0.00211
F21 -0.00832 -0.00546 0.01438
F22 -0.00017 0.00073 -0.00095
F23 0.00038 -0.00080 -0.00177
F24 -0.00040 0.00262 0.00281
F25 0.00025 0.00073 -0.00223
F26 -0.00055 -0.00124 -0.00382
F27 -0.00019 -0.00174 -0.00019
F28 0.00043 -0.00289 0.00359
F29 0.00003 0.00382 -0.00248
F30 -0.00023 -0.00405 -0.00148
F31 0.00906 0.00433 0.02338
F32 -0.00026 -0.00138 -0.00339
F33 -0.00202 -0.00060 0.00916
F34 -0.00004 0.00126 0.00014
F35 -0.00001 -0.00092 0.00768
F36 -0.00005 0.00067 -0.00256
K1 -0.00020 0.00073 -0.00074
K2 0.00071 0.00073 0.00213
Ca1 -0.00114 0.00067 0.00232
Ca2 0.00002 -0.00031 0.00280
Ca3 0.00046 0.00092 0.00595
Ca4 0.00014 0.00252 0.00254
Ca5 0.00017 -0.00054 0.00421
Ca6 0.00025 -0.00014 0.00497
Ca7 0.00110 0.01300 -0.00358
Ca8 -0.00007 0.00017 -0.00025
Ca9 -0.00079 -0.00209 0.01413
Ca10 -0.00021 -0.00257 0.00277
Ca11 0.00084 0.00966 -0.00363
Ca12 0.00054 -0.01399 -0.00525
Rb1 -0.00022 -0.00188 0.00137
Rb2 0.00002 0.00076 0.00151
Rb3 0.00027 0.00097 0.00236
Rb4 0.00044 0.00131 0.00235
Rb5 0.00014 0.00084 -0.00334
Rb6 -0.00522 -0.01079 -0.07402
Au1 0.00030 0.00072 0.00198
Au2 0.00006 -0.00043 0.00811
Au3 0.00025 0.00017 0.00149
Au4 0.00088 -0.00098 -0.00302

Rb6 moved by -0.00004 -0.00004 -0.01500; energy -126472.967288
F1 0.00014 -0.00038 0.00216
F2 0.00000 0.00054 0.00198
F3 -0.00017 -0.00005 0.00166
F4 -0.00008 0.00072 0.00094
F5 0.00033 -0.00053 0.00073
F6 -0.00076 0.00032 0.00172
F7 0.00014 0.00144 -0.00120
F8 -0.00075 -0.00081 0.00440
F9 -0.00029 -0.00004 0.00216
F10 -0.00085 0.00027 0.00188
F11 0.00012 0.00083 0.00147
F12 0.00104 -0.00014 0.00191
F13 -0.00033 -0.00107 0.00237
F14 0.00037 -0.00078 -0.00141
F15 0.00232 0.00051 0.00488
F16 0.00006 0.00121 0.00192
F17 -0.00041 0.00002 0.00149
F18 0.00030 0.00191 0.00275
F19 -0.00462 -0.01190 -0.01763
F20 0.00021 0.00127 -0.00254
F21 0.00806 0.00546 -0.01365
F22 -0.00013 -0.00131 0.00103
F23 0.00050 0.00028 0.00127
F24 -0.00032 -0.00242 -0.00192
F25 0.00025 0.00008 0.00208
F26 -0.00060 0.00088 0.00408
F27 -0.00024 0.00030 -0.00063
F28 0.00003 0.00186 -0.00439
F29 0.00038 -0.00298 0.00322
F30 -0.00042 0.00331 0.00163
F31 -0.00854 -0.00355 -0.02455
F32 0.00008 0.00011 0.00066
F33 -0.00049 0.00074 -0.00923
F34 -0.00003 -0.00161 0.00060
F35 -0.00024 0.00122 -0.00872
F36 -0.00008 -0.00113 0.00221
K1 -0.00024 0.00101 -0.00011
K2 0.00071 0.00047 -0.00160
Ca1 -0.00125 0.00166 -0.00543
Ca2 0.00005 -0.00055 -0.00263
Ca3 0.00045 -0.00025 -0.00452
Ca4 0.00016 -0.00236 -0.00286
Ca5 0.00019 -0.00026 -0.00251
Ca6 0.00030 -0.00111 -0.00281
Ca7 -0.00107 -0.01175 0.00382
Ca8 -0.00007 0.00138 0.00032
Ca9 0.00073 0.00001 -0.01270
Ca10 -0.00023 0.00244 -0.00434
Ca11 0.00055 -0.00979 0.00734
Ca12 -0.00028 0.01124 0.00277
Rb1 -0.00018 0.00200 -0.00150
Rb2 -0.00003 0.00060 -0.00280
Rb3 0.00028 0.00100 -0.00274
Rb4 0.00039 -0.00147 -0.00144
Rb5 -0.00008 0.00096 0.00467
Rb6 0.00698 0.01202 0.07476
Au1 -0.00033 -0.00144 -0.00289
Au2 -0.00024 0.00048 -0.01068
Au3 -0.00005 -0.00067 -0.00252
Au4 -0.00158 -0.00032 0.00505

Au1 moved by 0.01500 -0.00002 0.00001; energy -126472.967392
F1 0.00018 -0.00089 0.00097
F2 -0.00018 -0.00009 0.00134
F3 -0.00016 -0.00044 -0.00017
F4 -0.00009 -0.00025 0.00004
F5 0.00035 -0.00002 -0.00079
F6 -0.00081 -0.00059 0.00007
F7 0.00013 -0.00099 -0.00125
F8 -0.00055 0.00024 -0.00021
F9 -0.00020 -0.00028 -0.00006
F10 -0.00067 0.00138 0.00011
F11 0.00012 0.00025 -0.00070
F12 0.00110 0.00037 -0.00052
F13 -0.00032 -0.00018 0.00012
F14 0.00030 -0.00012 -0.00126
F15 0.03132 0.01110 0.02733
F16 0.00007 0.00065 -0.00003
F17 -0.00040 -0.00035 -0.00030
F18 0.00042 0.00002 0.00000
F19 -0.00113 -0.00006 0.00081
F20 0.00020 0.00009 -0.00045
F21 0.00004 0.00021 -0.00004
F22 -0.00016 -0.00048 0.00021
F23 0.00038 0.00033 0.00053
F24 -0.00036 0.00010 0.00027
F25 0.00024 0.00001 0.00033
F26 -0.00050 -0.00049 -0.00042
F27 -0.00021 -0.00052 -0.00060
F28 0.00022 -0.00040 -0.00071
F29 0.00021 0.00018 0.00016
F30 -0.00034 -0.00030 -0.00045
F31 -0.00007 0.00009 -0.00181
F32 0.02925 0.01314 0.02398
F33 -0.00117 0.00018 -0.00039
F34 -0.00004 -0.00018 0.00028
F35 -0.00013 0.00015 -0.00080
F36 -0.00006 -0.00070 -0.00033
K1 -0.00022 0.00088 -0.00013
K2 0.00166 0.00159 -0.00040
Ca1 -0.00074 -0.00039 0.00004
Ca2 0.00003 0.00005 0.00105
Ca3 0.00045 0.00019 0.00085
Ca4 0.00015 0.00028 0.00023
Ca5 0.00017 0.00057 -0.00003
Ca6 0.00028 0.00009 0.00090
Ca7 0.00000 0.00041 0.00091
Ca8 -0.00007 0.00057 0.00015
Ca9 -0.00001 -0.00067 0.00138
Ca10 -0.00022 0.00053 -0.00085
Ca11 0.00070 -0.00005 0.00226
Ca12 0.00013 -0.00123 -0.00077
Rb1 -0.00021 -0.00008 0.00028
Rb2 0.00015 0.00014 -0.00120
Rb3 0.00065 0.00173 -0.00060
Rb4 0.00086 -0.00091 0.00107
Rb5 0.00003 0.00087 0.00093
Rb6 0.00091 0.00030 0.00134
Au1 -0.06219 -0.02457 -0.05135
Au2 -0.00011 -0.00004 -0.00090
Au3 0.00108 -0.00071 -0.00180
Au4 -0.00041 -0.00081 0.00134

Au1 moved by -0.01500 0.00002 -0.00001; energy -126472.967392
F1 0.00005 0.00027 -0.00059
F2 0.00008 0.00043 -0.00050
F3 -0.00018 -0.00003 -0.00057
F4 -0.00008 -0.00005 0.00053
F5 0.00035 -0.00004 0.00004
F6 -0.00075 0.00069 0.00027
F7 0.00013 -0.00094 -0.00071
F8 -0.00059 0.00004 0.00035
F9 -0.00034 0.00007 0.00096
F10 -0.00098 -0.00104 -0.00027
F11 0.00012 0.00035 -0.00060
F12 0.00107 -0.00008 0.00061
F13 -0.00033 -0.00079 0.00035
F14 0.00022 -0.00029 -0.00063
F15 -0.02762 -0.01089 -0.02197
F16 0.00006 0.00120 0.00037
F17 -0.00041 0.00040 -0.00134
F18 0.00041 0.00016 0.00033
F19 -0.00115 -0.00017 0.00129
F20 0.00019 0.00009 0.00003
F21 0.00002 0.00028 0.00041
F22 -0.00015 -0.00013 -0.00011
F23 0.00050 -0.00082 -0.00093
F24 -0.00036 0.00011 0.00061
F25 0.00026 0.00078 -0.00047
F26 -0.00066 0.00013 0.00068
F27 -0.00022 -0.00091 -0.00022
F28 0.00023 -0.00062 -0.00012
F29 0.00021 0.00061 0.00059
F30 -0.00032 -0.00040 0.00060
F31 -0.00005 0.00012 -0.00105
F32 -0.02897 -0.01450 -0.02677
F33 -0.00129 0.00004 0.00035
F34 -0.00003 -0.00018 0.00045
F35 -0.00013 0.00017 -0.00023
F36 -0.00007 0.00021 0.00000
K1 -0.00022 0.00086 -0.00073
K2 -0.00025 -0.00038 0.00100
Ca1 -0.00167 0.00279 -0.00319
Ca2 0.00005 -0.00092 -0.00091
Ca3 0.00045 0.00049 0.00059
Ca4 0.00015 -0.00011 -0.00057
Ca5 0.00018 -0.00133 0.00174
Ca6 0.00027 -0.00136 0.00127
Ca7 0.00001 0.00073 -0.00059
Ca8 -0.00007 0.00098 -0.00009
Ca9 -0.00002 -0.00139 -0.00011
Ca10 -0.00022 -0.00060 -0.00074
Ca11 0.00070 -0.00006 0.00139
Ca12 0.00012 -0.00145 -0.00162
Rb1 -0.00020 0.00019 -0.00043
Rb2 -0.00016 0.00121 -0.00007
Rb3 -0.00010 0.00026 0.00018
Rb4 -0.00004 0.00068 -0.00017
Rb5 0.00004 0.00094 0.00041
Rb6 0.00090 0.00027 0.00070
Au1 0.06209 0.02396 0.05035
Au2 -0.00002 0.00014 -0.00153
Au3 -0.00088 0.00020 0.00078
Au4 -0.00026 -0.00049 0.00060

Au1 moved by 0.00039 0.01499 -0.00001; energy -126472.966846
F1 0.00014 -0.00198 0.00326
F2 0.00040 0.00320 0.00629
F3 -0.00018 -0.00046 -0.00002
F4 -0.00009 -0.00042 -0.00051
F5 0.00035 -0.00003 -0.00170
F6 -0.00087 -0.00152 -0.00004
F7 0.00013 -0.00104 -0.00189
F8 -0.00050 0.00044 -0.00096
F9 -0.00047 -0.00154 -0.00199
F10 -0.00060 0.00352 0.00035
F11 0.00012 0.00027 -0.00093
F12 0.00111 0.00055 -0.00163
F13 -0.00031 0.00053 -0.00037
F14 0.00039 0.00006 -0.00201
F15 0.01501 0.06402 0.08727
F16 0.00008 0.00016 -0.00046
F17 -0.00038 -0.00084 0.00087
F18 0.00044 -0.00008 -0.00046
F19 -0.00111 0.00007 0.00023
F20 0.00021 0.00011 -0.00101
F21 0.00005 0.00011 -0.00054
F22 -0.00011 -0.00124 0.00121
F23 0.00036 0.00199 -0.00106
F24 -0.00036 0.00013 -0.00011
F25 0.00024 -0.00098 0.00124
F26 -0.00056 -0.00146 -0.00169
F27 -0.00020 0.00017 -0.00116
F28 0.00021 -0.00010 -0.00145
F29 0.00022 -0.00042 -0.00024
F30 -0.00038 -0.00030 -0.00190
F31 -0.00011 -0.00003 -0.00273
F32 0.01269 0.06405 0.07420
F33 -0.00102 0.00032 -0.00131
F34 -0.00004 -0.00009 0.00026
F35 -0.00013 0.00013 -0.00146
F36 -0.00005 -0.00191 -0.00064
K1 -0.00022 0.00090 0.00056
K2 0.00073 0.00685 0.00048
Ca1 -0.00044 -0.00377 0.00319
Ca2 0.00001 0.00095 0.00269
Ca3 0.00046 -0.00021 0.00157
Ca4 0.00015 0.00058 0.00121
Ca5 0.00017 0.00214 -0.00192
Ca6 0.00029 0.00090 0.00057
Ca7 -0.00002 0.00004 0.00289
Ca8 -0.00007 -0.00043 0.00028
Ca9 -0.00002 0.00045 0.00303
Ca10 -0.00023 0.00212 -0.00122
Ca11 0.00070 -0.00007 0.00328
Ca12 0.00014 -0.00098 0.00012
Rb1 -0.00021 -0.00031 0.00112
Rb2 -0.00027 0.00047 -0.00301
Rb3 -0.00008 0.00654 -0.00076
Rb4 0.00041 -0.00285 0.00315
Rb5 0.00001 0.00076 0.00156
Rb6 0.00092 0.00037 0.00211
Au1 -0.02584 -0.13392 -0.16586
Au2 -0.00022 -0.00028 -0.00011
Au3 -0.00038 -0.00458 -0.00405
Au4 -0.00059 -0.00119 0.00223

Au1 moved by -0.00039 -0.01499 0.00001; energy -126472.966853
F1 0.00009 0.00132 -0.00289
F2 -0.00049 -0.00275 -0.00540
F3 -0.00015 -0.00002 -0.00071
F4 -0.00008 0.00012 0.00108
F5 0.00035 -0.00003 0.00095
F6 -0.00069 0.00162 0.00039
F7 0.00013 -0.00090 -0.00006
F8 -0.00064 -0.00016 0.00110
F9 -0.00007 0.00133 0.00292
F10 -0.00103 -0.00316 -0.00053
F11 0.00012 0.00033 -0.00035
F12 0.00105 -0.00028 0.00172
F13 -0.00034 -0.00149 0.00083
F14 0.00013 -0.00047 0.00012
F15 -0.01034 -0.06368 -0.07829
F16 0.00006 0.00169 0.00080
F17 -0.00042 0.00088 -0.00251
F18 0.00040 0.00027 0.00080
F19 -0.00117 -0.00030 0.00187
F20 0.00018 0.00008 0.00059
F21 0.00001 0.00039 0.00091
F22 -0.00020 0.00061 -0.00108
F23 0.00053 -0.00247 0.00062
F24 -0.00036 0.00008 0.00099
F25 0.00026 0.00175 -0.00140
F26 -0.00059 0.00111 0.00195
F27 -0.00023 -0.00159 0.00035
F28 0.00025 -0.00092 0.00063
F29 0.00020 0.00120 0.00100
F30 -0.00028 -0.00039 0.00205
F31 -0.00001 0.00024 -0.00013
F32 -0.01350 -0.06640 -0.08108
F33 -0.00143 -0.00010 0.00127
F34 -0.00003 -0.00028 0.00049
F35 -0.00013 0.00019 0.00043
F36 -0.00008 0.00140 0.00030
K1 -0.00022 0.00084 -0.00143
K2 0.00067 -0.00564 0.00014
Ca1 -0.00197 0.00621 -0.00634
Ca2 0.00006 -0.00182 -0.00256
Ca3 0.00045 0.00088 -0.00013
Ca4 0.00015 -0.00041 -0.00155
Ca5 0.00018 -0.00288 0.00365
Ca6 0.00027 -0.00216 0.00158
Ca7 0.00003 0.00109 -0.00257
Ca8 -0.00006 0.00199 -0.00023
Ca9 -0.00001 -0.00250 -0.00175
Ca10 -0.00021 -0.00216 -0.00037
Ca11 0.00069 -0.00005 0.00036
Ca12 0.00011 -0.00170 -0.00252
Rb1 -0.00019 0.00042 -0.00126
Rb2 0.00028 0.00083 0.00173
Rb3 0.00064 -0.00455 0.00035
Rb4 0.00042 0.00260 -0.00222
Rb5 0.00005 0.00105 -0.00023
Rb6 0.00089 0.00021 -0.00007
Au1 0.02584 0.13396 0.16550
Au2 0.00008 0.00038 -0.00233
Au3 0.00057 0.00420 0.00282
Au4 -0.00008 -0.00010 -0.00030

Au1 moved by 0.00004 0.00004 0.01500; energy -126472.965035
F1 0.00020 -0.00288 0.00654
F2 0.00015 -0.00125 0.00689
F3 -0.00016 -0.00051 0.00082
F4 -0.00009 -0.00077 -0.00147
F5 0.00036 -0.00015 -0.00332
F6 -0.00094 -0.00344 0.00005
F7 0.00014 -0.00110 -0.00308
F8 -0.00040 0.00086 -0.00242
F9 -0.00077 -0.00335 -0.00477
F10 -0.00020 0.00762 0.00088
F11 0.00012 0.00051 -0.00113
F12 0.00119 0.00050 -0.00403
F13 -0.00030 0.00215 -0.00172
F14 0.00055 0.00036 -0.00339
F15 0.02738 0.07762 0.19397
F16 0.00009 -0.00083 -0.00106
F17 -0.00038 -0.00167 0.00338
F18 0.00047 -0.00019 -0.00127
F19 -0.00106 0.00036 -0.00085
F20 0.00023 0.00010 -0.00207
F21 0.00008 0.00014 -0.00154
F22 -0.00013 -0.00053 0.00017
F23 0.00080 0.00350 0.00446
F24 -0.00036 0.00016 -0.00110
F25 0.00023 -0.00142 0.00310
F26 -0.00057 -0.00239 -0.00336
F27 -0.00018 0.00050 -0.00219
F28 0.00019 0.00020 -0.00270
F29 0.00022 -0.00084 -0.00125
F30 -0.00041 -0.00028 -0.00373
F31 -0.00016 -0.00005 -0.00418
F32 0.02424 0.08122 0.17365
F33 -0.00077 0.00059 -0.00288
F34 -0.00005 0.00002 -0.00063
F35 -0.00013 0.00013 -0.00279
F36 -0.00004 -0.00279 -0.00114
K1 -0.00022 0.00099 0.00183
K2 0.00102 0.01052 -0.00400
Ca1 0.00000 -0.00613 0.01135
Ca2 -0.00001 0.00294 0.00574
Ca3 0.00046 -0.00179 0.00286
Ca4 0.00014 0.00109 0.00286
Ca5 0.00017 0.00340 -0.00640
Ca6 0.00030 0.00273 -0.00073
Ca7 -0.00005 -0.00021 0.00585
Ca8 -0.00006 -0.00076 0.00202
Ca9 -0.00001 0.00124 0.00559
Ca10 -0.00023 0.00253 -0.00093
Ca11 0.00071 -0.00015 0.00523
Ca12 0.00017 -0.00087 0.00227
Rb1 -0.00023 -0.00068 0.00274
Rb2 0.00013 -0.00280 -0.00598
Rb3 0.00001 0.00906 -0.00227
Rb4 0.00043 -0.00424 0.00788
Rb5 -0.00002 0.00069 0.00278
Rb6 0.00094 0.00037 0.00347
Au1 -0.05110 -0.16538 -0.37566
Au2 -0.00042 -0.00075 0.00140
Au3 -0.00065 -0.00216 -0.00759
Au4 -0.00091 -0.00187 0.00382

Au1 moved by -0.00004 -0.00004 -0.01500; energy -126472.965055
F1 0.00004 0.00229 -0.00617
F2 -0.00023 0.00167 -0.00587
F3 -0.00017 0.00003 -0.00155
F4 -0.00008 0.00046 0.00204
F5 0.00035 0.00009 0.00255
F6 -0.00063 0.00351 0.00029
F7 0.00012 -0.00083 0.00112
F8 -0.00074 -0.00058 0.00256
F9 0.00023 0.00311 0.00564
F10 -0.00144 -0.00725 -0.00081
F11 0.00012 0.00009 -0.00016
F12 0.00097 -0.00021 0.00409
F13 -0.00035 -0.00310 0.00218
F14 -0.00004 -0.00077 0.00149
F15 -0.02080 -0.06999 -0.17580
F16 0.00005 0.00266 0.00139
F17 -0.00042 0.00172 -0.00499
F18 0.00037 0.00038 0.00160
F19 -0.00122 -0.00059 0.00295
F20 0.00017 0.00009 0.00164
F21 -0.00002 0.00037 0.00191
F22 -0.00018 -0.00004 -0.00012
F23 0.00008 -0.00406 -0.00508
F24 -0.00037 0.00006 0.00196
F25 0.00027 0.00225 -0.00324
F26 -0.00058 0.00205 0.00365
F27 -0.00025 -0.00195 0.00136
F28 0.00027 -0.00123 0.00186
F29 0.00019 0.00164 0.00200
F30 -0.00024 -0.00042 0.00389
F31 0.00004 0.00026 0.00132
F32 -0.02680 -0.09058 -0.18821
F33 -0.00168 -0.00037 0.00284
F34 -0.00003 -0.00037 0.00134
F35 -0.00012 0.00020 0.00174
F36 -0.00009 0.00234 0.00081
K1 -0.00022 0.00075 -0.00268
K2 0.00039 -0.00925 0.00452
Ca1 -0.00237 0.00843 -0.01440
Ca2 0.00008 -0.00379 -0.00557
Ca3 0.00045 0.00246 -0.00142
Ca4 0.00016 -0.00091 -0.00318
Ca5 0.00019 -0.00424 0.00806
Ca6 0.00025 -0.00397 0.00287
Ca7 0.00007 0.00137 -0.00552
Ca8 -0.00007 0.00231 -0.00189
Ca9 -0.00001 -0.00333 -0.00433
Ca10 -0.00021 -0.00268 -0.00064
Ca11 0.00069 0.00003 -0.00157
Ca12 0.00009 -0.00183 -0.00465
Rb1 -0.00018 0.00078 -0.00287
Rb2 -0.00014 0.00416 0.00469
Rb3 0.00054 -0.00712 0.00185
Rb4 0.00040 0.00409 -0.00703
Rb5 0.00008 0.00112 -0.00143
Rb6 0.00087 0.00021 -0.00142
Au1 0.05092 0.16511 0.37357
Au2 0.00029 0.00085 -0.00383
Au3 0.00086 0.00185 0.00653
Au4 0.00023 0.00057 -0.00187

Au2 moved by 0.01500 -0.00002 0.00001; energy -126472.967455
F1 0.00012 -0.00028 0.00049
F2 -0.00004 0.00026 0.00069
F3 -0.00016 -0.00002 0.00005
F4 -0.00008 -0.00002 -0.00024
F5 0.00034 -0.00038 -0.00062
F6 -0.00078 0.00014 0.00030
F7 -0.00002 -0.00149 -0.00231
F8 0.02482 0.01059 -0.02369
F9 -0.00028 -0.00028 0.00055
F10 -0.00082 0.00013 0.00033
F11 0.00012 0.00087 -0.00050
F12 0.00106 -0.00024 0.00030
F13 0.00013 -0.00063 0.00082
F14 0.00032 -0.00012 -0.00194
F15 0.00208 0.00012 0.00296
F16 0.00007 0.00101 0.00006
F17 -0.00040 0.00007 -0.00049
F18 -0.00008 0.00043 -0.00122
F19 0.02504 0.01184 -0.02159
F20 0.00021 -0.00064 -0.00048
F21 0.00004 0.00007 0.00077
F22 -0.00015 -0.00035 0.00031
F23 0.00045 -0.00023 0.00011
F24 -0.00036 -0.00013 0.00066
F25 0.00025 0.00039 0.00025
F26 -0.00058 -0.00010 0.00048
F27 -0.00021 -0.00072 -0.00023
F28 0.00023 -0.00052 -0.00035
F29 0.00021 0.00040 0.00078
F30 -0.00032 -0.00027 0.00031
F31 0.00000 0.00030 -0.00100
F32 -0.00007 -0.00056 -0.00108
F33 -0.00117 0.00060 -0.00044
F34 -0.00003 -0.00027 0.00067
F35 0.00002 -0.00017 -0.00035
F36 -0.00007 -0.00024 0.00012
K1 -0.00022 0.00114 0.00021
K2 0.00071 0.00060 0.00003
Ca1 -0.00121 0.00163 -0.00224
Ca2 0.00004 -0.00014 0.00025
Ca3 0.00034 -0.00101 -0.00122
Ca4 0.00039 -0.00080 0.00119
Ca5 0.00018 -0.00046 0.00035
Ca6 0.00028 -0.00100 0.00067
Ca7 0.00000 0.00035 -0.00013
Ca8 -0.00007 0.00093 -0.00047
Ca9 -0.00002 -0.00115 -0.00005
Ca10 -0.00022 0.00001 -0.00139
Ca11 0.00020 0.00223 0.00270
Ca12 0.00012 -0.00094 -0.00198
Rb1 0.00083 0.00048 0.00090
Rb2 -0.00001 0.00064 -0.00104
Rb3 0.00028 0.00099 -0.00052
Rb4 0.00041 -0.00014 0.00017
Rb5 0.00004 0.00110 0.00066
Rb6 0.00168 -0.00042 0.00120
Au1 -0.00006 -0.00051 -0.00080
Au2 -0.05369 -0.02186 0.04591
Au3 0.00007 -0.00032 -0.00088
Au4 0.00016 -0.00102 0.00199

Au2 moved by -0.01500 0.00002 -0.00001; energy -126472.967457
F1 0.00011 -0.00033 -0.00012
F2 -0.00005 0.00013 0.00024
F3 -0.00017 -0.00047 -0.00080
F4 -0.00009 -0.00028 0.00082
F5 0.00037 0.00032 -0.00013
F6 -0.00079 -0.00006 0.00004
F7 0.00028 -0.00045 0.00034
F8 -0.02637 -0.01030 0.02374
F9 -0.00028 0.00006 0.00033
F10 -0.00082 0.00025 -0.00044
F11 0.00013 -0.00029 -0.00078
F12 0.00111 0.00055 -0.00023
F13 -0.00077 -0.00032 -0.00038
F14 0.00018 -0.00033 0.00012
F15 0.00200 0.00008 0.00228
F16 0.00007 0.00083 0.00029
F17 -0.00040 -0.00002 -0.00113
F18 0.00088 -0.00017 0.00172
F19 -0.02688 -0.01219 0.02373
F20 0.00018 0.00079 0.00005
F21 0.00003 0.00044 -0.00039
F22 -0.00016 -0.00024 -0.00024
F23 0.00043 -0.00029 -0.00061
F24 -0.00036 0.00032 0.00020
F25 0.00025 0.00041 -0.00040
F26 -0.00058 -0.00025 -0.00021
F27 -0.00021 -0.00073 -0.00061
F28 0.00022 -0.00052 -0.00050
F29 0.00021 0.00040 -0.00003
F30 -0.00033 -0.00043 -0.00017
F31 -0.00012 -0.00008 -0.00186
F32 -0.00011 -0.00071 -0.00165
F33 -0.00127 -0.00036 0.00034
F34 -0.00004 -0.00008 0.00005
F35 -0.00029 0.00047 -0.00068
F36 -0.00006 -0.00023 -0.00045
K1 -0.00022 0.00062 -0.00109
K2 0.00071 0.00060 0.00050
Ca1 -0.00118 0.00067 -0.00087
Ca2 0.00003 -0.00073 -0.00011
Ca3 0.00057 0.00176 0.00273
Ca4 -0.00009 0.00099 -0.00155
Ca5 0.00018 -0.00034 0.00135
Ca6 0.00028 -0.00024 0.00148
Ca7 0.00001 0.00080 0.00049
Ca8 -0.00007 0.00064 0.00058
Ca9 -0.00001 -0.00093 0.00133
Ca10 -0.00022 -0.00012 -0.00018
Ca11 0.00118 -0.00225 0.00098
Ca12 0.00013 -0.00175 -0.00041
Rb1 -0.00123 -0.00037 -0.00111
Rb2 0.00000 0.00072 -0.00024
Rb3 0.00028 0.00099 0.00014
Rb4 0.00042 -0.00003 0.00074
Rb5 0.00003 0.00073 0.00069
Rb6 0.00012 0.00094 0.00089
Au1 0.00003 -0.00022 -0.00010
Au2 0.05359 0.02192 -0.04849
Au3 0.00013 -0.00018 -0.00015
Au4 -0.00084 -0.00028 -0.00007

Au2 moved by 0.00039 0.01499 -0.00001; energy -126472.966870
F1 0.00012 -0.00014 0.00081
F2 -0.00004 0.00025 0.00084
F3 -0.00018 0.00080 0.00022
F4 -0.00008 -0.00243 -0.00094
F5 0.00030 -0.00261 -0.00046
F6 -0.00078 -0.00003 0.00010
F7 -0.00019 -0.00312 -0.00264
F8 0.01156 0.05695 -0.07265
F9 -0.00028 -0.00115 0.00070
F10 -0.00084 0.00021 0.00118
F11 0.00010 0.00283 -0.00263
F12 0.00102 -0.00133 0.00155
F13 -0.00042 0.00020 0.00330
F14 0.00078 0.00007 -0.00398
F15 0.00214 0.00003 0.00347
F16 0.00010 0.00001 -0.00115
F17 -0.00040 0.00016 -0.00044
F18 -0.00018 0.00795 0.00517
F19 0.01235 0.06536 -0.07900
F20 0.00021 -0.00307 -0.00045
F21 0.00015 0.00006 0.00174
F22 -0.00015 -0.00045 0.00064
F23 0.00046 -0.00025 0.00047
F24 -0.00036 -0.00077 0.00109
F25 0.00025 0.00038 0.00056
F26 -0.00058 0.00007 0.00084
F27 -0.00022 -0.00092 -0.00018
F28 0.00021 -0.00082 -0.00073
F29 0.00021 0.00053 0.00139
F30 -0.00032 -0.00006 0.00038
F31 0.00011 0.00088 -0.00060
F32 -0.00004 -0.00045 -0.00077
F33 -0.00103 0.00188 -0.00105
F34 -0.00003 -0.00053 0.00114
F35 -0.00013 -0.00158 0.00137
F36 -0.00007 -0.00020 0.00044
K1 -0.00025 0.00337 0.00063
K2 0.00072 0.00083 -0.00015
Ca1 -0.00120 0.00267 -0.00410
Ca2 0.00003 0.00249 0.00069
Ca3 0.00020 -0.01028 -0.00165
Ca4 0.00020 0.00357 0.00478
Ca5 0.00018 -0.00056 0.00002
Ca6 0.00028 -0.00132 0.00162
Ca7 -0.00007 0.00003 0.00041
Ca8 -0.00007 0.00145 -0.00103
Ca9 -0.00002 -0.00163 -0.00084
Ca10 -0.00022 0.00010 -0.00211
Ca11 0.00000 0.01045 -0.00052
Ca12 0.00012 -0.00032 -0.00380
Rb1 -0.00072 0.00817 -0.00221
Rb2 -0.00002 0.00028 -0.00156
Rb3 0.00028 0.00092 -0.00087
Rb4 0.00041 -0.00020 -0.00007
Rb5 0.00003 0.00231 0.00068
Rb6 0.00084 -0.00332 0.00056
Au1 -0.00011 -0.00069 -0.00126
Au2 -0.02354 -0.13086 0.15090
Au3 0.00005 -0.00034 -0.00120
Au4 -0.00078 -0.00592 0.00135

Au2 moved by -0.00039 -0.01499 0.00001; energy -126472.966863
F1 0.00011 -0.00047 -0.00045
F2 -0.00006 0.00015 0.00010
F3 -0.00016 -0.00129 -0.00096
F4 -0.00009 0.00215 0.00150
F5 0.00041 0.00257 -0.00029
F6 -0.00078 0.00011 0.00025
F7 0.00046 0.00104 0.00064
F8 -0.01224 -0.05658 0.06936
F9 -0.00027 0.00093 0.00018
F10 -0.00080 0.00017 -0.00130
F11 0.00014 -0.00227 0.00137
F12 0.00114 0.00165 -0.00149
F13 -0.00022 -0.00116 -0.00288
F14 -0.00027 -0.00047 0.00218
F15 0.00194 0.00017 0.00177
F16 0.00004 0.00184 0.00151
F17 -0.00040 -0.00011 -0.00118
F18 0.00104 -0.00784 -0.00514
F19 -0.01528 -0.06671 0.08558
F20 0.00019 0.00318 0.00003
F21 -0.00008 0.00045 -0.00135
F22 -0.00016 -0.00014 -0.00057
F23 0.00042 -0.00027 -0.00097
F24 -0.00036 0.00095 -0.00022
F25 0.00025 0.00042 -0.00070
F26 -0.00057 -0.00041 -0.00057
F27 -0.00021 -0.00053 -0.00066
F28 0.00025 -0.00022 -0.00013
F29 0.00021 0.00027 -0.00064
F30 -0.00033 -0.00063 -0.00024
F31 -0.00023 -0.00065 -0.00227
F32 -0.00014 -0.00082 -0.00196
F33 -0.00141 -0.00162 0.00094
F34 -0.00004 0.00017 -0.00042
F35 -0.00014 0.00186 -0.00237
F36 -0.00006 -0.00027 -0.00078
K1 -0.00020 -0.00160 -0.00150
K2 0.00070 0.00036 0.00068
Ca1 -0.00119 -0.00037 0.00100
Ca2 0.00004 -0.00338 -0.00055
Ca3 0.00071 0.01115 0.00314
Ca4 0.00010 -0.00345 -0.00508
Ca5 0.00018 -0.00024 0.00168
Ca6 0.00028 0.00008 0.00051
Ca7 0.00007 0.00112 -0.00002
Ca8 -0.00007 0.00013 0.00114
Ca9 -0.00001 -0.00046 0.00211
Ca10 -0.00022 -0.00021 0.00054
Ca11 0.00139 -0.01040 0.00419
Ca12 0.00013 -0.00236 0.00137
Rb1 0.00028 -0.00806 0.00194
Rb2 0.00001 0.00109 0.00028
Rb3 0.00027 0.00106 0.00049
Rb4 0.00042 0.00002 0.00099
Rb5 0.00004 -0.00045 0.00067
Rb6 0.00096 0.00378 0.00146
Au1 0.00008 -0.00003 0.00035
Au2 0.02359 0.13211 -0.15397
Au3 0.00015 -0.00015 0.00017
Au4 0.00011 0.00456 0.00055

Au2 moved by 0.00004 0.00004 0.01500; energy -126472.965012
F1 0.00009 -0.00049 -0.00211
F2 -0.00010 -0.00033 -0.00127
F3 -0.00016 -0.00166 -0.00349
F4 -0.00007 -0.00199 0.00412
F5 0.00043 0.00210 0.00136
F6 -0.00081 -0.00081 -0.00095
F7 0.00044 0.00159 0.00940
F8 -0.02402 -0.06588 0.17960
F9 -0.00027 0.00085 -0.00040
F10 -0.00079 0.00075 -0.00279
F11 0.00012 -0.00374 -0.00271
F12 0.00116 0.00257 -0.00152
F13 -0.00025 0.00146 -0.00513
F14 -0.00051 -0.00070 0.00608
F15 0.00175 -0.00007 0.00014
F16 0.00007 -0.00010 0.00056
F17 -0.00039 -0.00028 -0.00332
F18 -0.00085 0.00170 0.01385
F19 -0.02678 -0.08343 0.17446
F20 0.00019 0.00434 0.00221
F21 0.00002 0.00169 -0.00357
F22 -0.00017 0.00007 -0.00204
F23 0.00035 -0.00050 -0.00299
F24 -0.00036 0.00167 -0.00128
F25 0.00025 0.00048 -0.00255
F26 -0.00056 -0.00069 -0.00248
F27 -0.00021 -0.00084 -0.00189
F28 0.00020 -0.00064 -0.00119
F29 0.00020 0.00045 -0.00256
F30 -0.00036 -0.00093 -0.00183
F31 -0.00052 -0.00115 -0.00482
F32 -0.00026 -0.00120 -0.00346
F33 -0.00190 -0.00327 0.00265
F34 -0.00005 0.00048 -0.00193
F35 0.00017 0.00467 -0.00261
F36 -0.00005 -0.00019 -0.00228
K1 -0.00022 -0.00021 -0.00537
K2 0.00071 0.00067 0.00205
Ca1 -0.00114 -0.00235 0.00307
Ca2 0.00001 -0.00171 -0.00098
Ca3 0.00043 0.00771 0.01751
Ca4 0.00015 0.00873 -0.00894
Ca5 0.00017 0.00005 0.00464
Ca6 0.00026 0.00219 0.00468
Ca7 0.00007 0.00228 0.00277
Ca8 -0.00008 -0.00017 0.00400
Ca9 0.00002 -0.00045 0.00577
Ca10 -0.00021 -0.00055 0.00368
Ca11 0.00202 -0.01916 -0.00529
Ca12 0.00014 -0.00408 0.00462
Rb1 0.00007 -0.00926 -0.00392
Rb2 0.00003 0.00089 0.00230
Rb3 0.00027 0.00100 0.00229
Rb4 0.00043 0.00033 0.00264
Rb5 0.00001 -0.00015 0.00071
Rb6 0.00200 0.00563 0.01047
Au1 0.00030 0.00074 0.00214
Au2 0.04725 0.15144 -0.37843
Au3 0.00030 0.00031 0.00222
Au4 0.00115 0.00001 -0.00591

Au2 moved by -0.00004 -0.00004 -0.01500; energy -126472.965033
F1 0.00014 -0.00012 0.00249
F2 0.00001 0.00073 0.00221
F3 -0.00017 0.00119 0.00277
F4 -0.00010 0.00170 -0.00355
F5 0.00027 -0.00215 -0.00213
F6 -0.00075 0.00090 0.00130
F7 -0.00017 -0.00351 -0.01136
F8 0.02527 0.07329 -0.19262
F9 -0.00029 -0.00109 0.00128
F10 -0.00085 -0.00038 0.00269
F11 0.00012 0.00437 0.00143
F12 0.00101 -0.00229 0.00159
F13 -0.00039 -0.00244 0.00561
F14 0.00104 0.00031 -0.00802
F15 0.00234 0.00027 0.00511
F16 0.00007 0.00195 -0.00023
F17 -0.00041 0.00033 0.00170
F18 0.00177 -0.00223 -0.01407
F19 0.02244 0.07546 -0.16169
F20 0.00020 -0.00412 -0.00265
F21 0.00004 -0.00119 0.00393
F22 -0.00013 -0.00065 0.00212
F23 0.00053 -0.00002 0.00250
F24 -0.00036 -0.00145 0.00214
F25 0.00025 0.00032 0.00241
F26 -0.00059 0.00034 0.00277
F27 -0.00022 -0.00059 0.00107
F28 0.00026 -0.00038 0.00036
F29 0.00022 0.00034 0.00332
F30 -0.00029 0.00022 0.00199
F31 0.00040 0.00136 0.00197
F32 0.00008 -0.00007 0.00075
F33 -0.00056 0.00346 -0.00264
F34 -0.00002 -0.00083 0.00265
F35 -0.00043 -0.00434 0.00155
F36 -0.00008 -0.00028 0.00195
K1 -0.00022 0.00193 0.00452
K2 0.00071 0.00053 -0.00152
Ca1 -0.00125 0.00469 -0.00620
Ca2 0.00006 0.00085 0.00115
Ca3 0.00048 -0.00705 -0.01625
Ca4 0.00015 -0.00858 0.00861
Ca5 0.00019 -0.00085 -0.00296
Ca6 0.00029 -0.00345 -0.00254
Ca7 -0.00005 -0.00112 -0.00247
Ca8 -0.00006 0.00172 -0.00391
Ca9 -0.00004 -0.00162 -0.00452
Ca10 -0.00023 0.00044 -0.00527
Ca11 -0.00062 0.01896 0.00897
Ca12 0.00011 0.00139 -0.00700
Rb1 -0.00049 0.00941 0.00379
Rb2 -0.00004 0.00047 -0.00359
Rb3 0.00028 0.00098 -0.00268
Rb4 0.00039 -0.00051 -0.00174
Rb5 0.00005 0.00195 0.00063
Rb6 -0.00016 -0.00502 -0.00828
Au1 -0.00033 -0.00147 -0.00307
Au2 -0.04783 -0.15008 0.37900
Au3 -0.00010 -0.00081 -0.00326
Au4 -0.00183 -0.00125 0.00788

Au3 moved by 0.01500 -0.00002 0.00001; energy -126472.967500
F1 0.00013 -0.00072 0.00034
F2 0.02251 0.00686 0.01437
F3 -0.00017 -0.00038 -0.00049
F4 -0.00009 -0.00016 0.00012
F5 0.00035 0.00002 -0.00058
F6 -0.00080 -0.00008 -0.00021
F7 0.00013 -0.00097 -0.00118
F8 -0.00056 0.00016 -0.00013
F9 -0.00026 0.00000 0.00020
F10 -0.00081 0.00020 -0.00009
F11 0.00012 0.00024 -0.00083
F12 0.00108 0.00019 -0.00011
F13 -0.00032 -0.00047 0.00013
F14 0.00028 -0.00016 -0.00113
F15 0.00196 0.00046 0.00292
F16 0.00007 0.00092 -0.00008
F17 -0.00012 -0.00018 -0.00091
F18 0.00042 0.00006 0.00000
F19 -0.00113 -0.00007 0.00091
F20 0.00020 0.00011 -0.00039
F21 0.00004 0.00031 0.00011
F22 -0.00034 0.00010 0.00070
F23 0.02305 0.00552 0.01433
F24 -0.00036 0.00025 0.00018
F25 0.00018 0.00010 0.00067
F26 -0.00059 -0.00041 0.00028
F27 0.00031 -0.00080 -0.00075
F28 0.00024 -0.00054 -0.00065
F29 0.00021 0.00043 0.00045
F30 -0.00034 -0.00059 -0.00010
F31 -0.00006 0.00000 -0.00151
F32 -0.00019 -0.00048 -0.00066
F33 -0.00119 0.00011 -0.00024
F34 -0.00004 0.00019 0.00031
F35 -0.00013 0.00019 -0.00071
F36 -0.00006 -0.00019 0.00013
K1 -0.00022 0.00086 -0.00024
K2 0.00129 0.00024 0.00042
Ca1 -0.00120 0.00103 -0.00137
Ca2 0.00003 -0.00050 0.00049
Ca3 0.00045 0.00042 0.00102
Ca4 0.00015 0.00013 0.00020
Ca5 -0.00026 0.00100 0.00031
Ca6 0.00027 -0.00036 0.00154
Ca7 -0.00001 0.00087 0.00061
Ca8 -0.00010 -0.00020 0.00116
Ca9 -0.00001 -0.00083 0.00054
Ca10 -0.00004 -0.00051 -0.00154
Ca11 0.00070 -0.00010 0.00213
Ca12 0.00013 -0.00157 -0.00097
Rb1 -0.00020 0.00003 0.00010
Rb2 0.00000 0.00078 -0.00065
Rb3 0.00028 0.00116 -0.00060
Rb4 0.00151 0.00013 -0.00019
Rb5 0.00003 0.00088 0.00090
Rb6 0.00091 0.00030 0.00117
Au1 0.00096 -0.00084 -0.00123
Au2 -0.00009 0.00000 -0.00101
Au3 -0.04779 -0.01250 -0.02940
Au4 -0.00038 -0.00074 0.00118

Au3 moved by -0.01500 0.00002 -0.00001; energy -126472.967498
F1 0.00010 0.00016 0.00003
F2 -0.02287 -0.00641 -0.01355
F3 -0.00017 -0.00008 -0.00024
F4 -0.00008 -0.00015 0.00045
F5 0.00035 -0.00008 -0.00019
F6 -0.00076 0.00017 0.00058
F7 0.00013 -0.00097 -0.00079
F8 -0.00058 0.00012 0.00027
F9 -0.00030 -0.00025 0.00067
F10 -0.00083 0.00018 -0.00004
F11 0.00012 0.00037 -0.00046
F12 0.00108 0.00009 0.00017
F13 -0.00032 -0.00047 0.00033
F14 0.00024 -0.00025 -0.00078
F15 0.00211 -0.00030 0.00223
F16 0.00007 0.00092 0.00042
F17 -0.00068 0.00026 -0.00071
F18 0.00041 0.00013 0.00033
F19 -0.00115 -0.00016 0.00119
F20 0.00019 0.00007 -0.00005
F21 0.00003 0.00019 0.00026
F22 0.00005 -0.00074 -0.00048
F23 -0.02189 -0.00594 -0.01469
F24 -0.00037 -0.00002 0.00068
F25 0.00032 0.00070 -0.00083
F26 -0.00057 0.00005 0.00001
F27 -0.00074 -0.00065 -0.00011
F28 0.00022 -0.00049 -0.00019
F29 0.00021 0.00037 0.00031
F30 -0.00031 -0.00013 0.00025
F31 -0.00006 0.00021 -0.00135
F32 0.00002 -0.00073 -0.00196
F33 -0.00126 0.00010 0.00019
F34 -0.00003 -0.00051 0.00042
F35 -0.00013 0.00014 -0.00034
F36 -0.00007 -0.00027 -0.00044
K1 -0.00022 0.00088 -0.00061
K2 0.00014 0.00103 0.00012
Ca1 -0.00119 0.00131 -0.00171
Ca2 0.00004 -0.00034 -0.00032
Ca3 0.00045 0.00024 0.00043
Ca4 0.00015 0.00004 -0.00052
Ca5 0.00063 -0.00191 0.00143
Ca6 0.00029 -0.00091 0.00059
Ca7 0.00002 0.00031 -0.00026
Ca8 -0.00004 0.00167 -0.00099
Ca9 -0.00001 -0.00123 0.00071
Ca10 -0.00040 0.00038 -0.00008
Ca11 0.00070 -0.00002 0.00154
Ca12 0.00012 -0.00114 -0.00141
Rb1 -0.00020 0.00008 -0.00023
Rb2 0.00000 0.00055 -0.00063
Rb3 0.00027 0.00080 0.00018
Rb4 -0.00069 -0.00031 0.00101
Rb5 0.00004 0.00093 0.00045
Rb6 0.00090 0.00028 0.00087
Au1 -0.00100 0.00016 0.00029
Au2 -0.00004 0.00010 -0.00142
Au3 0.04797 0.01193 0.02822
Au4 -0.00030 -0.00056 0.00077

Au3 moved by 0.00039 0.01499 -0.00001; energy -126472.966982
F1 0.00012 -0.00348 0.00043
F2 0.00756 0.05574 0.07480
F3 -0.00016 -0.00125 -0.00094
F4 -0.00009 -0.00012 -0.00027
F5 0.00035 0.00024 -0.00099
F6 -0.00073 -0.00033 -0.00166
F7 0.00013 -0.00098 -0.00156
F8 -0.00054 0.00013 -0.00049
F9 -0.00012 0.00089 -0.00030
F10 -0.00084 -0.00018 0.00061
F11 0.00013 -0.00013 -0.00138
F12 0.00108 0.00049 -0.00010
F13 -0.00033 -0.00075 0.00014
F14 0.00032 -0.00004 -0.00149
F15 0.00211 0.00247 0.00319
F16 0.00007 0.00107 -0.00087
F17 -0.00038 -0.00193 -0.00265
F18 0.00043 -0.00009 -0.00038
F19 -0.00113 -0.00006 0.00069
F20 0.00021 0.00024 -0.00074
F21 0.00003 0.00020 0.00024
F22 -0.00022 0.00505 -0.00261
F23 0.00738 0.05047 0.06784
F24 -0.00038 0.00099 -0.00009
F25 0.00008 -0.00120 0.00160
F26 -0.00061 -0.00241 0.00013
F27 -0.00029 -0.00011 -0.00312
F28 0.00022 -0.00044 -0.00150
F29 0.00024 -0.00044 0.00148
F30 -0.00037 -0.00160 -0.00130
F31 -0.00007 -0.00078 -0.00173
F32 0.00041 0.00093 0.00196
F33 -0.00111 0.00005 -0.00083
F34 -0.00006 0.00200 0.00213
F35 -0.00013 0.00029 -0.00086
F36 -0.00006 -0.00235 0.00078
K1 -0.00022 0.00078 0.00014
K2 0.00062 -0.00296 0.00202
Ca1 -0.00126 0.00049 -0.00225
Ca2 0.00003 -0.00119 0.00147
Ca3 0.00045 0.00112 0.00159
Ca4 0.00015 0.00028 0.00108
Ca5 -0.00013 0.01084 0.00254
Ca6 0.00027 0.00069 0.00370
Ca7 -0.00001 0.00183 0.00249
Ca8 -0.00028 -0.00845 0.00184
Ca9 -0.00003 0.00154 0.00021
Ca10 -0.00023 0.00320 -0.00497
Ca11 0.00070 -0.00021 0.00259
Ca12 0.00012 -0.00192 -0.00165
Rb1 -0.00021 -0.00004 0.00035
Rb2 -0.00001 0.00223 -0.00074
Rb3 0.00025 0.00351 -0.00112
Rb4 0.00013 0.00684 0.00294
Rb5 0.00001 0.00057 0.00145
Rb6 0.00093 0.00052 0.00145
Au1 -0.00045 -0.00479 -0.00240
Au2 -0.00014 -0.00004 -0.00065
Au3 -0.01339 -0.11658 -0.14395
Au4 -0.00047 -0.00094 0.00168

Au3 moved by -0.00039 -0.01499 0.00001; energy -126472.966995
F1 0.00011 0.00297 -0.00005
F2 -0.00733 -0.05442 -0.06997
F3 -0.00017 0.00081 0.00020
F4 -0.00008 -0.00018 0.00084
F5 0.00035 -0.00030 0.00022
F6 -0.00084 0.00041 0.00205
F7 0.00013 -0.00096 -0.00040
F8 -0.00060 0.00015 0.00062
F9 -0.00044 -0.00116 0.00117
F10 -0.00080 0.00058 -0.00077
F11 0.00012 0.00074 0.00009
F12 0.00109 -0.00021 0.00015
F13 -0.00032 -0.00019 0.00031
F14 0.00019 -0.00037 -0.00042
F15 0.00195 -0.00235 0.00194
F16 0.00007 0.00077 0.00121
F17 -0.00042 0.00204 0.00107
F18 0.00040 0.00028 0.00071
F19 -0.00115 -0.00017 0.00141
F20 0.00019 -0.00005 0.00031
F21 0.00003 0.00031 0.00013
F22 -0.00009 -0.00560 0.00252
F23 -0.00671 -0.05072 -0.07134
F24 -0.00035 -0.00077 0.00095
F25 0.00041 0.00215 -0.00180
F26 -0.00054 0.00204 0.00017
F27 -0.00014 -0.00133 0.00224
F28 0.00024 -0.00058 0.00065
F29 0.00018 0.00123 -0.00071
F30 -0.00028 0.00087 0.00145
F31 -0.00005 0.00098 -0.00113
F32 -0.00059 -0.00221 -0.00454
F33 -0.00134 0.00017 0.00077
F34 -0.00001 -0.00231 -0.00137
F35 -0.00013 0.00004 -0.00018
F36 -0.00007 0.00186 -0.00111
K1 -0.00022 0.00096 -0.00099
K2 0.00081 0.00429 -0.00155
Ca1 -0.00113 0.00185 -0.00079
Ca2 0.00004 0.00036 -0.00130
Ca3 0.00045 -0.00047 -0.00014
Ca4 0.00015 -0.00010 -0.00140
Ca5 0.00049 -0.01182 -0.00081
Ca6 0.00029 -0.00197 -0.00161
Ca7 0.00002 -0.00064 -0.00213
Ca8 0.00014 0.00980 -0.00167
Ca9 0.00000 -0.00359 0.00103
Ca10 -0.00020 -0.00326 0.00342
Ca11 0.00070 0.00009 0.00107
Ca12 0.00013 -0.00079 -0.00075
Rb1 -0.00020 0.00015 -0.00048
Rb2 0.00001 -0.00094 -0.00053
Rb3 0.00031 -0.00158 0.00070
Rb4 0.00072 -0.00698 -0.00218
Rb5 0.00005 0.00123 -0.00010
Rb6 0.00088 0.00006 0.00060
Au1 0.00041 0.00400 0.00160
Au2 0.00001 0.00014 -0.00178
Au3 0.01348 0.11495 0.14216
Au4 -0.00021 -0.00036 0.00027

Au3 moved by 0.00004 0.00004 0.01500; energy -126472.964986
F1 0.00012 -0.00471 0.00266
F2 0.01559 0.07822 0.17800
F3 -0.00017 -0.00195 -0.00199
F4 -0.00010 -0.00024 -0.00188
F5 0.00035 0.00052 -0.00299
F6 -0.00080 -0.00160 -0.00398
F7 0.00014 -0.00100 -0.00357
F8 -0.00041 0.00039 -0.00260
F9 0.00003 0.00124 -0.00286
F10 -0.00076 0.00054 -0.00086
F11 0.00013 -0.00042 -0.00297
F12 0.00112 0.00073 -0.00194
F13 -0.00032 -0.00032 -0.00124
F14 0.00053 0.00035 -0.00324
F15 0.00263 0.00425 0.00606
F16 0.00008 0.00084 -0.00293
F17 -0.00057 -0.00489 -0.00265
F18 0.00047 -0.00035 -0.00200
F19 -0.00106 0.00046 -0.00084
F20 0.00023 0.00030 -0.00246
F21 0.00010 0.00117 -0.00102
F22 0.00027 0.00145 0.01082
F23 0.01468 0.06004 0.18323
F24 -0.00037 0.00151 -0.00279
F25 0.00008 -0.00160 0.01021
F26 -0.00066 -0.00244 0.00197
F27 -0.00029 -0.00274 -0.00600
F28 0.00022 -0.00102 -0.00325
F29 0.00021 0.00140 0.00069
F30 -0.00038 -0.00285 -0.00159
F31 -0.00012 -0.00094 -0.00245
F32 0.00047 0.00025 0.00617
F33 -0.00081 0.00024 -0.00272
F34 -0.00004 0.00389 -0.00166
F35 -0.00014 0.00048 -0.00311
F36 -0.00009 0.00172 0.00353
K1 -0.00022 0.00078 0.00200
K2 0.00031 -0.00376 0.00895
Ca1 -0.00123 -0.00064 0.00121
Ca2 0.00002 -0.00112 0.00537
Ca3 0.00046 0.00129 0.00470
Ca4 0.00014 0.00066 0.00447
Ca5 -0.00041 0.01902 -0.00777
Ca6 0.00026 0.00255 0.00706
Ca7 -0.00008 0.00423 0.00515
Ca8 -0.00018 -0.00716 0.01666
Ca9 0.00001 0.00033 -0.00030
Ca10 -0.00017 -0.00856 -0.00902
Ca11 0.00072 -0.00058 0.00580
Ca12 0.00015 -0.00411 0.00251
Rb1 -0.00022 -0.00034 0.00218
Rb2 0.00001 0.00158 -0.00079
Rb3 0.00030 0.00209 -0.00549
Rb4 0.00022 0.00981 -0.00327
Rb5 -0.00003 0.00072 0.00365
Rb6 0.00093 0.00033 0.00302
Au1 -0.00131 -0.00391 -0.00748
Au2 -0.00043 -0.00062 0.00153
Au3 -0.02864 -0.14386 -0.38160
Au4 -0.00086 -0.00179 0.00368

Au3 moved by -0.00004 -0.00004 -0.01500; energy -126472.964985
F1 0.00011 0.00406 -0.00230
F2 -0.01439 -0.07037 -0.16575
F3 -0.00017 0.00146 0.00125
F4 -0.00007 -0.00006 0.00245
F5 0.00035 -0.00057 0.00223
F6 -0.00076 0.00167 0.00432
F7 0.00012 -0.00093 0.00162
F8 -0.00073 -0.00012 0.00275
F9 -0.00059 -0.00145 0.00373
F10 -0.00088 -0.00017 0.00077
F11 0.00011 0.00101 0.00168
F12 0.00105 -0.00043 0.00203
F13 -0.00033 -0.00064 0.00172
F14 -0.00002 -0.00076 0.00134
F15 0.00147 -0.00400 -0.00071
F16 0.00006 0.00100 0.00326
F17 -0.00023 0.00492 0.00101
F18 0.00036 0.00053 0.00234
F19 -0.00122 -0.00070 0.00294
F20 0.00016 -0.00011 0.00204
F21 -0.00004 -0.00067 0.00139
F22 -0.00060 -0.00151 -0.01122
F23 -0.01526 -0.06730 -0.19782
F24 -0.00035 -0.00131 0.00367
F25 0.00041 0.00239 -0.01034
F26 -0.00050 0.00209 -0.00170
F27 -0.00014 0.00131 0.00520
F28 0.00024 0.00000 0.00243
F29 0.00021 -0.00061 0.00006
F30 -0.00028 0.00215 0.00174
F31 0.00000 0.00115 -0.00042
F32 -0.00066 -0.00156 -0.00897
F33 -0.00164 -0.00002 0.00269
F34 -0.00003 -0.00428 0.00238
F35 -0.00012 -0.00015 0.00207
F36 -0.00004 -0.00220 -0.00386
K1 -0.00022 0.00096 -0.00286
K2 0.00110 0.00492 -0.00834
Ca1 -0.00116 0.00296 -0.00437
Ca2 0.00005 0.00025 -0.00522
Ca3 0.00045 -0.00061 -0.00328
Ca4 0.00016 -0.00048 -0.00481
Ca5 0.00076 -0.01972 0.00947
Ca6 0.00030 -0.00378 -0.00490
Ca7 0.00009 -0.00309 -0.00484
Ca8 0.00005 0.00875 -0.01673
Ca9 -0.00004 -0.00241 0.00157
Ca10 -0.00026 0.00847 0.00745
Ca11 0.00068 0.00047 -0.00216
Ca12 0.00010 0.00143 -0.00490
Rb1 -0.00019 0.00045 -0.00232
Rb2 -0.00002 -0.00019 -0.00051
Rb3 0.00026 -0.00008 0.00511
Rb4 0.00061 -0.01005 0.00419
Rb5 0.00010 0.00109 -0.00231
Rb6 0.00088 0.00025 -0.00098
Au1 0.00127 0.00293 0.00663
Au2 0.00030 0.00073 -0.00397
Au3 0.02904 0.14234 0.38377
Au4 0.00018 0.00049 -0.00175

Au4 moved by 0.01500 -0.00002 0.00001; energy -126472.967302
F1 0.00012 -0.00032 0.00056
F2 -0.00004 0.00028 0.00082
F3 -0.00017 -0.00026 -0.00011
F4 -0.00008 -0.00084 0.00048
F5 0.00052 -0.00051 0.00054
F6 -0.00078 -0.00003 0.00052
F7 0.00013 -0.00147 -0.00155
F8 -0.00051 0.00093 -0.00073
F9 -0.00028 -0.00012 0.00101
F10 -0.00083 0.00034 0.00040
F11 0.00012 0.00029 -0.00051
F12 0.00106 0.00025 0.00082
F13 -0.00032 -0.00021 0.00051
F14 0.03513 0.01915 -0.03973
F15 0.00211 0.00021 0.00318
F16 0.00007 0.00058 0.00050
F17 -0.00040 0.00001 -0.00037
F18 0.00043 -0.00019 -0.00005
F19 -0.00110 -0.00036 -0.00018
F20 0.00030 -0.00074 -0.00152
F21 -0.00003 -0.00051 0.00029
F22 -0.00015 -0.00036 0.00030
F23 0.00046 -0.00012 0.00024
F24 -0.00035 -0.00004 0.00016
F25 0.00025 0.00036 0.00033
F26 -0.00058 -0.00019 0.00076
F27 -0.00020 -0.00021 -0.00009
F28 0.00050 0.00118 -0.00045
F29 0.00021 0.00002 0.00063
F30 -0.00032 -0.00019 0.00089
F31 -0.00045 -0.00053 -0.00042
F32 -0.00005 -0.00050 -0.00090
F33 0.03367 0.01585 -0.03653
F34 -0.00004 -0.00018 0.00044
F35 -0.00012 -0.00027 -0.00130
F36 -0.00007 -0.00037 0.00019
K1 0.00013 0.00189 0.00022
K2 0.00071 0.00061 -0.00020
Ca1 -0.00120 0.00091 -0.00268
Ca2 0.00004 0.00013 -0.00112
Ca3 0.00045 0.00005 0.00052
Ca4 0.00015 0.00092 -0.00009
Ca5 0.00018 -0.00039 0.00019
Ca6 0.00029 -0.00045 0.00042
Ca7 0.00075 -0.00127 -0.00264
Ca8 -0.00007 0.00043 -0.00027
Ca9 -0.00003 -0.00033 -0.00057
Ca10 -0.00022 0.00018 -0.00137
Ca11 0.00068 0.00119 0.00314
Ca12 0.00013 -0.00051 -0.00086
Rb1 0.00028 -0.00117 -0.00076
Rb2 -0.00001 0.00063 -0.00104
Rb3 0.00028 0.00102 -0.00067
Rb4 0.00041 -0.00027 -0.00010
Rb5 0.00035 -0.00075 0.00126
Rb6 0.00210 0.00147 0.00227
Au1 -0.00009 -0.00062 -0.00103
Au2 0.00043 -0.00040 0.00026
Au3 0.00006 -0.00038 -0.00103
Au4 -0.07392 -0.03395 0.07702

Au4 moved by -0.01500 0.00002 -0.00001; energy -126472.967311
F1 0.00011 -0.00030 -0.00019
F2 -0.00006 0.00011 0.00011
F3 -0.00017 -0.00022 -0.00062
F4 -0.00009 0.00056 0.00009
F5 0.00019 0.00046 -0.00131
F6 -0.00078 0.00011 -0.00017
F7 0.00013 -0.00045 -0.00041
F8 -0.00064 -0.00067 0.00093
F9 -0.00028 -0.00011 -0.00014
F10 -0.00081 0.00003 -0.00050
F11 0.00012 0.00031 -0.00077
F12 0.00110 0.00004 -0.00075
F13 -0.00033 -0.00075 -0.00003
F14 -0.03523 -0.01929 0.03731
F15 0.00197 -0.00001 0.00206
F16 0.00007 0.00126 -0.00016
F17 -0.00040 0.00004 -0.00125
F18 0.00040 0.00039 0.00040
F19 -0.00118 0.00016 0.00223
F20 0.00009 0.00092 0.00111
F21 0.00009 0.00101 0.00007
F22 -0.00016 -0.00023 -0.00022
F23 0.00042 -0.00040 -0.00073
F24 -0.00038 0.00025 0.00070
F25 0.00025 0.00044 -0.00047
F26 -0.00058 -0.00016 -0.00047
F27 -0.00023 -0.00122 -0.00074
F28 -0.00003 -0.00218 -0.00042
F29 0.00020 0.00076 0.00012
F30 -0.00034 -0.00051 -0.00072
F31 0.00032 0.00071 -0.00241
F32 -0.00013 -0.00076 -0.00182
F33 -0.03570 -0.01589 0.03715
F34 -0.00004 -0.00017 0.00028
F35 -0.00014 0.00060 0.00025
F36 -0.00006 -0.00011 -0.00052
K1 -0.00057 -0.00015 -0.00111
K2 0.00071 0.00059 0.00072
Ca1 -0.00119 0.00143 -0.00045
Ca2 0.00003 -0.00100 0.00129
Ca3 0.00045 0.00063 0.00090
Ca4 0.00015 -0.00077 -0.00025
Ca5 0.00018 -0.00041 0.00149
Ca6 0.00027 -0.00080 0.00173
Ca7 -0.00072 0.00237 0.00293
Ca8 -0.00007 0.00112 0.00038
Ca9 0.00000 -0.00173 0.00183
Ca10 -0.00022 -0.00028 -0.00020
Ca11 0.00072 -0.00133 0.00052
Ca12 0.00012 -0.00217 -0.00151
Rb1 -0.00068 0.00132 0.00060
Rb2 0.00000 0.00074 -0.00025
Rb3 0.00028 0.00096 0.00027
Rb4 0.00042 0.00009 0.00100
Rb5 -0.00027 0.00258 0.00011
Rb6 -0.00029 -0.00092 -0.00016
Au1 0.00006 -0.00011 0.00011
Au2 -0.00057 0.00050 -0.00271
Au3 0.00014 -0.00012 0.00000
Au4 0.07341 0.03265 -0.07523

Au4 moved by 0.00039 0.01499 -0.00001; energy -126472.966881
F1 0.00013 -0.00031 0.00099
F2 -0.00002 0.00038 0.00125
F3 -0.00017 -0.00024 0.00018
F4 -0.00007 -0.00169 0.00069
F5 0.00037 -0.00123 0.00154
F6 -0.00077 -0.00012 0.00090
F7 0.00013 -0.00210 -0.00217
F8 -0.00062 0.00194 0.00014
F9 -0.00029 -0.00019 0.00168
F10 -0.00085 0.00054 0.00096
F11 0.00012 0.00035 -0.00046
F12 0.00104 0.00027 0.00188
F13 -0.00031 0.00022 0.00092
F14 0.01920 0.06363 -0.08012
F15 0.00220 0.00033 0.00386
F16 0.00008 0.00016 0.00082
F17 -0.00040 -0.00001 0.00013
F18 0.00049 -0.00073 -0.00066
F19 -0.00076 0.00111 -0.00286
F20 0.00029 -0.00159 -0.00350
F21 -0.00008 -0.00106 0.00035
F22 -0.00014 -0.00039 0.00066
F23 0.00048 0.00003 0.00088
F24 -0.00039 0.00013 0.00010
F25 0.00025 0.00033 0.00080
F26 -0.00058 -0.00025 0.00137
F27 -0.00020 0.00039 0.00041
F28 0.00048 0.00281 -0.00054
F29 0.00022 -0.00026 0.00090
F30 -0.00030 -0.00027 0.00174
F31 -0.00018 -0.00142 0.00041
F32 -0.00001 -0.00036 -0.00036
F33 0.01620 0.05900 -0.07537
F34 -0.00004 -0.00008 0.00063
F35 -0.00010 -0.00049 -0.00227
F36 -0.00007 -0.00046 0.00057
K1 -0.00078 0.00635 -0.00066
K2 0.00072 0.00065 -0.00074
Ca1 -0.00121 0.00066 -0.00412
Ca2 0.00003 0.00093 -0.00237
Ca3 0.00045 -0.00062 0.00035
Ca4 0.00015 0.00199 0.00010
Ca5 0.00018 -0.00040 -0.00056
Ca6 0.00029 -0.00027 -0.00028
Ca7 0.00066 -0.00294 -0.00539
Ca8 -0.00006 0.00001 -0.00095
Ca9 -0.00005 0.00031 -0.00154
Ca10 -0.00022 0.00031 -0.00208
Ca11 0.00067 0.00226 0.00465
Ca12 0.00014 -0.00024 -0.00057
Rb1 -0.00018 -0.00267 -0.00209
Rb2 -0.00001 0.00054 -0.00152
Rb3 0.00028 0.00106 -0.00119
Rb4 0.00040 -0.00040 -0.00076
Rb5 -0.00086 0.00205 0.00449
Rb6 0.00067 0.00737 0.00076
Au1 -0.00018 -0.00091 -0.00170
Au2 -0.00043 -0.00517 -0.00053
Au3 0.00001 -0.00054 -0.00167
Au4 -0.03585 -0.12882 0.16189

Au4 moved by -0.00039 -0.01499 0.00001; energy -126472.966904
F1 0.00011 -0.00030 -0.00061
F2 -0.00007 0.00001 -0.00031
F3 -0.00017 -0.00023 -0.00090
F4 -0.00010 0.00141 -0.00012
F5 0.00033 0.00118 -0.00233
F6 -0.00079 0.00020 -0.00055
F7 0.00013 0.00018 0.00021
F8 -0.00053 -0.00168 0.00003
F9 -0.00027 -0.00005 -0.00081
F10 -0.00080 -0.00017 -0.00106
F11 0.00013 0.00026 -0.00082
F12 0.00113 0.00001 -0.00180
F13 -0.00034 -0.00119 -0.00044
F14 -0.01787 -0.06346 0.07460
F15 0.00189 -0.00013 0.00139
F16 0.00006 0.00170 -0.00048
F17 -0.00040 0.00006 -0.00175
F18 0.00034 0.00095 0.00104
F19 -0.00151 -0.00135 0.00492
F20 0.00011 0.00183 0.00307
F21 0.00013 0.00154 0.00002
F22 -0.00016 -0.00020 -0.00059
F23 0.00040 -0.00054 -0.00137
F24 -0.00034 0.00007 0.00076
F25 0.00025 0.00048 -0.00094
F26 -0.00057 -0.00010 -0.00108
F27 -0.00023 -0.00182 -0.00125
F28 -0.00003 -0.00380 -0.00036
F29 0.00020 0.00104 -0.00015
F30 -0.00035 -0.00042 -0.00157
F31 0.00005 0.00161 -0.00322
F32 -0.00018 -0.00090 -0.00236
F33 -0.01944 -0.05872 0.07855
F34 -0.00004 -0.00028 0.00009
F35 -0.00015 0.00081 0.00121
F36 -0.00006 -0.00002 -0.00090
K1 0.00031 -0.00460 -0.00025
K2 0.00070 0.00055 0.00127
Ca1 -0.00118 0.00169 0.00099
Ca2 0.00004 -0.00181 0.00254
Ca3 0.00046 0.00130 0.00105
Ca4 0.00016 -0.00186 -0.00044
Ca5 0.00017 -0.00040 0.00224
Ca6 0.00027 -0.00099 0.00242
Ca7 -0.00064 0.00399 0.00567
Ca8 -0.00007 0.00155 0.00106
Ca9 0.00002 -0.00237 0.00278
Ca10 -0.00021 -0.00041 0.00050
Ca11 0.00073 -0.00240 -0.00096
Ca12 0.00012 -0.00244 -0.00180
Rb1 -0.00023 0.00284 0.00195
Rb2 0.00001 0.00082 0.00022
Rb3 0.00027 0.00092 0.00079
Rb4 0.00042 0.00022 0.00166
Rb5 0.00088 -0.00013 -0.00308
Rb6 0.00118 -0.00684 0.00140
Au1 0.00014 0.00018 0.00078
Au2 0.00030 0.00532 -0.00191
Au3 0.00019 0.00005 0.00063
Au4 0.03517 0.12675 -0.15963

Au4 moved by 0.00004 0.00004 0.01500; energy -126472.964985
F1 0.00010 -0.00028 -0.00169
F2 -0.00010 -0.00026 -0.00135
F3 -0.00017 -0.00023 -0.00178
F4 -0.00010 0.00284 -0.00052
F5 0.00035 0.00237 -0.00452
F6 -0.00080 0.00030 -0.00155
F7 0.00013 0.00093 0.00213
F8 -0.00105 -0.00370 0.00394
F9 -0.00026 -0.00004 -0.00234
F10 -0.00077 -0.00052 -0.00234
F11 0.00013 0.00020 -0.00147
F12 0.00117 -0.00012 -0.00385
F13 -0.00035 -0.00172 -0.00137
F14 -0.03596 -0.07789 0.18188
F15 0.00169 -0.00043 -0.00020
F16 0.00006 0.00238 -0.00145
F17 -0.00039 0.00008 -0.00305
F18 0.00036 0.00077 0.00065
F19 -0.00140 0.00087 0.00696
F20 0.00003 0.00302 0.00652
F21 0.00025 0.00319 -0.00005
F22 -0.00017 -0.00013 -0.00142
F23 0.00034 -0.00093 -0.00292
F24 -0.00038 0.00004 0.00150
F25 0.00025 0.00057 -0.00209
F26 -0.00057 0.00003 -0.00268
F27 -0.00023 -0.00328 -0.00269
F28 -0.00060 -0.00770 -0.00144
F29 0.00018 0.00193 -0.00076
F30 -0.00044 -0.00029 -0.00387
F31 0.00047 0.00357 -0.00591
F32 -0.00029 -0.00124 -0.00368
F33 -0.03992 -0.07395 0.19481
F34 -0.00004 -0.00052 -0.00016
F35 -0.00017 0.00156 0.00339
F36 -0.00005 0.00027 -0.00185
K1 0.00015 -0.00807 -0.00233
K2 0.00070 0.00055 0.00257
Ca1 -0.00115 0.00215 0.00404
Ca2 0.00004 -0.00298 0.00550
Ca3 0.00045 0.00184 0.00226
Ca4 0.00016 -0.00309 -0.00056
Ca5 0.00017 -0.00037 0.00414
Ca6 0.00025 -0.00126 0.00446
Ca7 -0.00112 0.00579 0.01413
Ca8 -0.00008 0.00308 0.00249
Ca9 0.00007 -0.00422 0.00557
Ca10 -0.00021 -0.00085 0.00215
Ca11 0.00075 -0.00410 -0.00506
Ca12 0.00010 -0.00408 -0.00284
Rb1 -0.00006 0.00543 0.00744
Rb2 0.00002 0.00094 0.00140
Rb3 0.00027 0.00081 0.00209
Rb4 0.00044 0.00058 0.00326
Rb5 -0.00053 0.00663 -0.00403
Rb6 0.00057 -0.00973 -0.00298
Au1 0.00035 0.00089 0.00238
Au2 0.00097 0.00038 -0.00810
Au3 0.00030 0.00046 0.00219
Au4 0.07619 0.15739 -0.38497

Au4 moved by -0.00004 -0.00004 -0.01500; energy -126472.964958
F1 0.00014 -0.00034 0.00206
F2 0.00001 0.00065 0.00229
F3 -0.00017 -0.00026 0.00104
F4 -0.00007 -0.00316 0.00109
F5 0.00036 -0.00243 0.00376
F6 -0.00076 -0.00022 0.00189
F7 0.00013 -0.00289 -0.00408
F8 -0.00008 0.00401 -0.00386
F9 -0.00030 -0.00019 0.00321
F10 -0.00088 0.00090 0.00223
F11 0.00011 0.00039 0.00017
F12 0.00099 0.00041 0.00392
F13 -0.00030 0.00076 0.00183
F14 0.04012 0.08523 -0.19640
F15 0.00239 0.00063 0.00544
F16 0.00008 -0.00054 0.00179
F17 -0.00041 -0.00003 0.00143
F18 0.00047 -0.00061 -0.00033
F19 -0.00089 -0.00113 -0.00480
F20 0.00036 -0.00286 -0.00696
F21 -0.00019 -0.00268 0.00042
F22 -0.00013 -0.00046 0.00149
F23 0.00054 0.00041 0.00242
F24 -0.00034 0.00017 -0.00063
F25 0.00025 0.00024 0.00194
F26 -0.00058 -0.00038 0.00295
F27 -0.00020 0.00183 0.00186
F28 0.00105 0.00665 0.00071
F29 0.00023 -0.00113 0.00151
F30 -0.00022 -0.00041 0.00401
F31 -0.00060 -0.00336 0.00305
F32 0.00010 -0.00003 0.00095
F33 0.03369 0.06711 -0.18176
F34 -0.00004 0.00016 0.00089
F35 -0.00009 -0.00124 -0.00442
F36 -0.00008 -0.00074 0.00152
K1 -0.00060 0.00985 0.00146
K2 0.00072 0.00065 -0.00204
Ca1 -0.00124 0.00018 -0.00716
Ca2 0.00003 0.00212 -0.00535
Ca3 0.00046 -0.00116 -0.00080
Ca4 0.00014 0.00329 0.00023
Ca5 0.00019 -0.00042 -0.00244
Ca6 0.00031 0.00002 -0.00230
Ca7 0.00112 -0.00463 -0.01372
Ca8 -0.00005 -0.00152 -0.00239
Ca9 -0.00009 0.00214 -0.00430
Ca10 -0.00023 0.00073 -0.00372
Ca11 0.00065 0.00400 0.00870
Ca12 0.00015 0.00137 0.00045
Rb1 -0.00037 -0.00535 -0.00765
Rb2 -0.00003 0.00042 -0.00269
Rb3 0.00028 0.00117 -0.00248
Rb4 0.00039 -0.00075 -0.00235
Rb5 0.00058 -0.00478 0.00538
Rb6 0.00125 0.01024 0.00503
Au1 -0.00039 -0.00162 -0.00329
Au2 -0.00111 -0.00032 0.00568
Au3 -0.00011 -0.00095 -0.00322
Au4 -0.07667 -0.15928 0.38634
```

The force constants are Φ(iα, jβ) = −ΔF(jβ)/Δu(iα), with the forces at rest taken off. In the first cell the force on F1 changes by -0.04003 eV/Å along its shift, so its spring that way is 0.04003/0.015 = 2.669 eV/Å² from this one sense. The two senses are averaged, and symmetry supplies the other atoms.

An exact Φ is symmetric, and each row sums to zero over the atoms, since moving the whole crystal costs nothing. The raw one is asymmetric by 0.00031 eV/Å² in root mean square and 0.011 at most, and its sums miss zero by up to 0.015. Both faults were taken out. That repair, weighted by the masses and applied to a mode's eigenvector, measures the mode's noise, which is taken as no less than the root-mean-square asymmetry divided by the mode's mean mass, weighted by the squared displacements. For the lowest mode its size is 1.87e-05 eV/Å²/amu, which is worth 521.47 × √1.87e-05 = 2.3 cm⁻¹. A mode whose frequency is under its own noise can't be told from zero.

Each site's own block of Φ gives the springs that hold it when all other atoms stand still, and the frequencies at which it would rattle alone:

| Site | Atoms | Principal springs (eV/Å²) | Lone frequencies (cm⁻¹) |
| --- | --- | --- | --- |
| F1 | 1 | 2.62 4.01 7.26 | 194 240 322 |
| F2 | 1 | 2.24 5.06 15.32 | 179 269 468 |
| F3 | 1 | 4.12 4.35 4.70 | 243 250 259 |
| F4 | 1 | 2.79 5.19 5.97 | 200 272 292 |
| F5 | 1 | 3.56 4.85 7.26 | 226 263 322 |
| F6 | 1 | 2.43 5.21 6.42 | 187 273 303 |
| F7 | 1 | 1.99 5.15 8.85 | 169 272 356 |
| F8 | 1 | 2.34 5.39 16.03 | 183 278 479 |
| F9 | 1 | 2.60 6.26 6.88 | 193 299 314 |
| F10 | 1 | 2.49 4.53 6.08 | 189 255 295 |
| F11 | 1 | 6.57 6.90 7.94 | 307 314 337 |
| F12 | 1 | 3.36 4.30 6.28 | 219 248 300 |
| F13 | 1 | 2.22 5.12 7.21 | 178 271 321 |
| F14 | 1 | 2.00 2.73 16.77 | 169 198 490 |
| F15 | 1 | 1.45 3.88 16.22 | 144 236 482 |
| F16 | 1 | 2.17 7.14 8.47 | 176 320 348 |
| F17 | 1 | 1.93 4.79 8.75 | 166 262 354 |
| F18 | 1 | 4.20 5.96 6.85 | 245 292 313 |
| F19 | 1 | 2.29 5.16 15.87 | 181 272 477 |
| F20 | 1 | 2.26 3.84 7.19 | 180 235 321 |
| F21 | 1 | 2.20 5.31 6.95 | 177 276 315 |
| F22 | 1 | 4.03 5.92 6.85 | 240 291 313 |
| F23 | 1 | 2.36 5.32 15.84 | 184 276 476 |
| F24 | 1 | 3.89 4.37 4.58 | 236 250 256 |
| F25 | 1 | 1.92 4.99 8.47 | 166 267 348 |
| F26 | 1 | 3.63 4.71 7.35 | 228 260 324 |
| F27 | 1 | 2.47 5.30 7.55 | 188 275 329 |
| F28 | 1 | 2.38 4.95 6.19 | 184 266 298 |
| F29 | 1 | 2.25 6.85 8.03 | 179 313 339 |
| F30 | 1 | 3.35 4.47 6.49 | 219 253 305 |
| F31 | 1 | 2.10 6.09 6.30 | 173 295 300 |
| F32 | 1 | 2.00 2.67 16.10 | 169 196 480 |
| F33 | 1 | 1.47 4.25 16.80 | 145 247 490 |
| F34 | 1 | 6.45 6.98 7.97 | 304 316 338 |
| F35 | 1 | 2.04 4.57 8.38 | 171 256 346 |
| F36 | 1 | 2.77 5.17 6.03 | 199 272 294 |
| K1 | 1 | 1.73 3.17 5.16 | 110 148 189 |
| K2 | 1 | 1.85 4.11 5.54 | 114 169 196 |
| Ca1 | 1 | 5.30 7.49 12.39 | 190 225 290 |
| Ca2 | 1 | 5.40 7.77 8.22 | 191 230 236 |
| Ca3 | 1 | 7.88 8.06 11.43 | 231 234 278 |
| Ca4 | 1 | 7.56 11.33 11.82 | 226 277 283 |
| Ca5 | 1 | 7.19 9.46 12.16 | 221 253 287 |
| Ca6 | 1 | 5.85 11.70 12.91 | 199 282 296 |
| Ca7 | 1 | 5.96 8.33 12.25 | 201 238 288 |
| Ca8 | 1 | 7.68 8.11 11.59 | 228 235 280 |
| Ca9 | 1 | 5.08 7.91 8.22 | 186 232 236 |
| Ca10 | 1 | 7.60 10.75 11.82 | 227 270 283 |
| Ca11 | 1 | 7.19 9.49 12.11 | 221 254 287 |
| Ca12 | 1 | 6.26 11.35 12.51 | 206 278 291 |
| Rb1 | 1 | 2.51 3.25 6.10 | 89 102 139 |
| Rb2 | 1 | 2.33 2.61 4.75 | 86 91 123 |
| Rb3 | 1 | 1.92 3.35 5.71 | 78 103 135 |
| Rb4 | 1 | 2.57 3.58 5.95 | 90 107 138 |
| Rb5 | 1 | 2.01 2.65 4.81 | 80 92 124 |
| Rb6 | 1 | 1.50 4.21 5.90 | 69 116 137 |
| Au1 | 1 | 3.29 3.64 31.04 | 67 71 207 |
| Au2 | 1 | 3.12 3.97 30.50 | 66 74 205 |
| Au3 | 1 | 3.03 3.58 29.77 | 65 70 203 |
| Au4 | 1 | 3.37 3.83 31.92 | 68 73 210 |

#### The modes

Dividing Φ by the square roots of the two masses gives the dynamical matrix, whose eigenvalues are the squared frequencies. Three are the crystal's rigid translations, which leaves 177 optical modes. The matrix was first split by the point group's representations, so that each mode has a label however close two frequencies lie. By symmetry the optical modes are 177A, allowed in both Raman and infrared spectra.

For the highest mode the eigenvalue is 1.0906 eV/Å²/amu, and 521.47 × √1.0906 = 544.6 cm⁻¹. These are transverse frequencies, without the field of a long polar wave. The number of atoms that take part is the inverse of the sum of the squares of their shares of the kinetic energy.

| Mode | cm⁻¹ | THz | Symmetry | Allowed in | Atoms taking part | Kinetic energy and motion |
| --- | --- | --- | --- | --- | --- | --- |
| 1 | 10.7 | 0.32 | A | Raman and infrared | 6.3 | Au 42%, Rb 34%, F 18% |
| 2 | 22.1 | 0.66 | A | Raman and infrared | 9.7 | Au 44%, F 25% |
| 3 | 25.9 | 0.78 | A | Raman and infrared | 24.8 | Au 30%, F 27%, Ca 20% |
| 4 | 28.7 | 0.86 | A | Raman and infrared | 12.3 | Au 52%, F 21%, Rb 15%; shifts AuF₂ groups |
| 5 | 31.7 | 0.95 | A | Raman and infrared | 25.9 | F 34%, Rb 33%, Ca 22% |
| 6 | 37.4 | 1.12 | A | Raman and infrared | 16.1 | Au 40%, F 25%, Rb 23% |
| 7 | 38.4 | 1.15 | A | Raman and infrared | 10.4 | Au 45%, Rb 27%, F 20% |
| 8 | 39.9 | 1.20 | A | Raman and infrared | 16.4 | Au 39%, F 29%, Rb 19% |
| 9 | 41.3 | 1.24 | A | Raman and infrared | 6.8 | Au 62%, Rb 18%; shifts AuF₂ groups |
| 10 | 43.3 | 1.30 | A | Raman and infrared | 5.4 | Au 73%; shifts AuF₂ groups |
| 11 | 45.3 | 1.36 | A | Raman and infrared | 8.0 | Au 48%, Rb 21%, F 20% |
| 12 | 46.8 | 1.40 | A | Raman and infrared | 7.6 | Au 70%, F 16%; shifts AuF₂ groups |
| 13 | 47.9 | 1.44 | A | Raman and infrared | 13.3 | Au 49%, F 22%, Rb 19% |
| 14 | 51.0 | 1.53 | A | Raman and infrared | 10.3 | Au 48%, Rb 24%, F 20% |
| 15 | 52.7 | 1.58 | A | Raman and infrared | 22.8 | Rb 31%, Au 28%, F 28% |
| 16 | 55.8 | 1.67 | A | Raman and infrared | 12.6 | Rb 37%, Au 31%, F 20% |
| 17 | 56.5 | 1.69 | A | Raman and infrared | 14.4 | Rb 40%, F 23%, Au 20% |
| 18 | 58.4 | 1.75 | A | Raman and infrared | 20.0 | Au 31%, Rb 28%, F 23% |
| 19 | 63.9 | 1.92 | A | Raman and infrared | 23.1 | Rb 33%, F 25%, Au 22% |
| 20 | 65.4 | 1.96 | A | Raman and infrared | 15.3 | Rb 49%, F 22% |
| 21 | 67.6 | 2.03 | A | Raman and infrared | 17.7 | Rb 41%, F 21%, Au 17% |
| 22 | 70.0 | 2.10 | A | Raman and infrared | 16.4 | Rb 39%, F 30%, Ca 16% |
| 23 | 72.7 | 2.18 | A | Raman and infrared | 10.4 | Rb 53%, F 25% |
| 24 | 73.6 | 2.21 | A | Raman and infrared | 21.8 | F 34%, Rb 25%, Au 20% |
| 25 | 75.7 | 2.27 | A | Raman and infrared | 5.6 | Rb 62%, Au 24% |
| 26 | 77.0 | 2.31 | A | Raman and infrared | 5.7 | Rb 64%, F 17% |
| 27 | 80.7 | 2.42 | A | Raman and infrared | 25.4 | F 32%, Rb 31%, Ca 18% |
| 28 | 81.3 | 2.44 | A | Raman and infrared | 14.5 | Rb 46%, F 25%, Ca 18% |
| 29 | 85.2 | 2.55 | A | Raman and infrared | 24.4 | Rb 41%, F 35%, Ca 16% |
| 30 | 86.6 | 2.60 | A | Raman and infrared | 21.4 | F 38%, Ca 28%, Rb 26% |
| 31 | 87.4 | 2.62 | A | Raman and infrared | 19.9 | Rb 31%, F 31%, Ca 22% |
| 32 | 88.4 | 2.65 | A | Raman and infrared | 13.7 | Rb 36%, F 21%, K 17% |
| 33 | 89.3 | 2.68 | A | Raman and infrared | 12.6 | Rb 34%, F 26%, K 18% |
| 34 | 93.8 | 2.81 | A | Raman and infrared | 25.4 | F 40%, Ca 23% |
| 35 | 94.6 | 2.84 | A | Raman and infrared | 17.3 | F 35%, Ca 23%, K 21% |
| 36 | 97.0 | 2.91 | A | Raman and infrared | 30.9 | F 36%, Ca 26%, Rb 25% |
| 37 | 99.1 | 2.97 | A | Raman and infrared | 21.9 | F 36%, Rb 26%, Ca 20% |
| 38 | 101.1 | 3.03 | A | Raman and infrared | 31.6 | F 40%, Ca 31%, Rb 20% |
| 39 | 101.4 | 3.04 | A | Raman and infrared | 26.3 | F 31%, Rb 31%, Ca 27% |
| 40 | 104.7 | 3.14 | A | Raman and infrared | 18.3 | Rb 45%, F 28%, Ca 19% |
| 41 | 106.0 | 3.18 | A | Raman and infrared | 22.1 | F 33%, Ca 32%, Rb 28% |
| 42 | 107.4 | 3.22 | A | Raman and infrared | 29.5 | Ca 41%, F 40% |
| 43 | 110.6 | 3.31 | A | Raman and infrared | 23.2 | F 35%, Rb 32%, Ca 28% |
| 44 | 111.3 | 3.34 | A | Raman and infrared | 25.7 | Ca 42%, F 41% |
| 45 | 113.1 | 3.39 | A | Raman and infrared | 27.2 | F 33%, Rb 27%, Ca 27% |
| 46 | 115.0 | 3.45 | A | Raman and infrared | 22.9 | Ca 50%, F 36% |
| 47 | 118.8 | 3.56 | A | Raman and infrared | 21.8 | F 57%, Ca 20% |
| 48 | 120.6 | 3.62 | A | Raman and infrared | 30.0 | F 49%, Ca 28% |
| 49 | 122.6 | 3.67 | A | Raman and infrared | 25.4 | F 47%, Ca 24%, Rb 21% |
| 50 | 123.9 | 3.71 | A | Raman and infrared | 27.2 | F 52%, Ca 36% |
| 51 | 125.4 | 3.76 | A | Raman and infrared | 24.2 | F 41%, Ca 40% |
| 52 | 126.8 | 3.80 | A | Raman and infrared | 24.5 | F 54%, Ca 24%, Rb 15% |
| 53 | 128.8 | 3.86 | A | Raman and infrared | 24.5 | F 57%, Ca 23%, Rb 17% |
| 54 | 131.9 | 3.96 | A | Raman and infrared | 20.2 | F 51%, Rb 22%, Ca 18% |
| 55 | 134.2 | 4.02 | A | Raman and infrared | 18.9 | F 50%, Ca 25%, K 18% |
| 56 | 140.2 | 4.20 | A | Raman and infrared | 21.9 | F 52%, Ca 25% |
| 57 | 142.5 | 4.27 | A | Raman and infrared | 32.7 | F 50%, Ca 32% |
| 58 | 144.8 | 4.34 | A | Raman and infrared | 25.3 | F 49%, Ca 32% |
| 59 | 146.0 | 4.38 | A | Raman and infrared | 23.3 | F 45%, Ca 28%, K 18% |
| 60 | 150.3 | 4.51 | A | Raman and infrared | 27.1 | F 51%, Ca 38% |
| 61 | 152.3 | 4.57 | A | Raman and infrared | 19.1 | Ca 52%, F 41% |
| 62 | 154.3 | 4.62 | A | Raman and infrared | 30.0 | F 49%, Ca 31%, Rb 16% |
| 63 | 155.8 | 4.67 | A | Raman and infrared | 34.0 | F 59%, Ca 27% |
| 64 | 157.8 | 4.73 | A | Raman and infrared | 27.8 | F 53%, Ca 35% |
| 65 | 161.7 | 4.85 | A | Raman and infrared | 23.9 | F 60%, Ca 25% |
| 66 | 163.1 | 4.89 | A | Raman and infrared | 32.1 | F 61%, Ca 22% |
| 67 | 165.1 | 4.95 | A | Raman and infrared | 23.9 | F 54%, Ca 20%, K 18% |
| 68 | 165.6 | 4.96 | A | Raman and infrared | 29.9 | F 65%, Ca 17% |
| 69 | 166.5 | 4.99 | A | Raman and infrared | 25.8 | F 65%, Ca 20% |
| 70 | 169.2 | 5.07 | A | Raman and infrared | 22.2 | F 63%, Ca 18% |
| 71 | 171.4 | 5.14 | A | Raman and infrared | 14.4 | F 73%, Ca 16% |
| 72 | 173.7 | 5.21 | A | Raman and infrared | 29.6 | F 65%, Ca 23% |
| 73 | 177.6 | 5.32 | A | Raman and infrared | 6.9 | F 73%, Ca 17% |
| 74 | 179.0 | 5.37 | A | Raman and infrared | 19.0 | F 65%, Ca 24% |
| 75 | 180.6 | 5.41 | A | Raman and infrared | 11.2 | F 67%, Ca 19% |
| 76 | 182.2 | 5.46 | A | Raman and infrared | 15.9 | F 65% |
| 77 | 183.6 | 5.50 | A | Raman and infrared | 23.7 | F 61%, Ca 19%, K 15% |
| 78 | 185.8 | 5.57 | A | Raman and infrared | 16.8 | F 70%, Ca 16% |
| 79 | 187.0 | 5.61 | A | Raman and infrared | 16.9 | F 70%, Ca 20% |
| 80 | 190.3 | 5.70 | A | Raman and infrared | 16.7 | F 73%, Ca 18% |
| 81 | 191.7 | 5.75 | A | Raman and infrared | 11.4 | F 80% |
| 82 | 194.0 | 5.82 | A | Raman and infrared | 12.1 | F 75%, Ca 17% |
| 83 | 197.7 | 5.93 | A | Raman and infrared | 23.2 | F 74%, Ca 17% |
| 84 | 199.6 | 5.98 | A | Raman and infrared | 11.9 | F 73%, Ca 23% |
| 85 | 200.8 | 6.02 | A | Raman and infrared | 1.6 | F 90% |
| 86 | 205.6 | 6.16 | A | Raman and infrared | 32.7 | F 77%, Ca 19% |
| 87 | 208.8 | 6.26 | A | Raman and infrared | 28.0 | F 77%, Ca 17% |
| 88 | 210.2 | 6.30 | A | Raman and infrared | 8.0 | F 86% |
| 89 | 212.7 | 6.38 | A | Raman and infrared | 14.0 | F 84% |
| 90 | 213.4 | 6.40 | A | Raman and infrared | 15.8 | F 72%, Ca 19% |
| 91 | 218.1 | 6.54 | A | Raman and infrared | 14.8 | F 75% |
| 92 | 219.0 | 6.56 | A | Raman and infrared | 20.7 | F 67%, Ca 24% |
| 93 | 221.6 | 6.64 | A | Raman and infrared | 12.8 | F 82% |
| 94 | 224.2 | 6.72 | A | Raman and infrared | 12.3 | F 77% |
| 95 | 225.7 | 6.77 | A | Raman and infrared | 17.9 | F 80% |
| 96 | 231.9 | 6.95 | A | Raman and infrared | 10.5 | F 83% |
| 97 | 236.3 | 7.08 | A | Raman and infrared | 13.4 | F 80% |
| 98 | 239.9 | 7.19 | A | Raman and infrared | 10.7 | F 74% |
| 99 | 241.6 | 7.24 | A | Raman and infrared | 23.6 | F 66%, Ca 24% |
| 100 | 243.3 | 7.29 | A | Raman and infrared | 17.7 | F 81%, Ca 15% |
| 101 | 245.2 | 7.35 | A | Raman and infrared | 3.6 | F 86% |
| 102 | 248.8 | 7.46 | A | Raman and infrared | 3.9 | F 85% |
| 103 | 249.4 | 7.48 | A | Raman and infrared | 20.7 | F 70%, Ca 26% |
| 104 | 250.0 | 7.50 | A | Raman and infrared | 8.6 | F 86% |
| 105 | 255.1 | 7.65 | A | Raman and infrared | 21.0 | F 73%, Ca 25% |
| 106 | 255.8 | 7.67 | A | Raman and infrared | 16.6 | F 79%, Ca 17% |
| 107 | 259.0 | 7.76 | A | Raman and infrared | 13.8 | F 80%, Ca 17% |
| 108 | 259.4 | 7.78 | A | Raman and infrared | 18.2 | F 74%, Ca 23% |
| 109 | 261.9 | 7.85 | A | Raman and infrared | 18.4 | F 79%, Ca 18% |
| 110 | 265.2 | 7.95 | A | Raman and infrared | 11.0 | F 74%, Ca 25% |
| 111 | 266.7 | 8.00 | A | Raman and infrared | 10.9 | F 72%, Ca 25% |
| 112 | 269.3 | 8.07 | A | Raman and infrared | 24.5 | F 77%, Ca 21% |
| 113 | 270.9 | 8.12 | A | Raman and infrared | 23.1 | F 75%, Ca 22% |
| 114 | 271.7 | 8.15 | A | Raman and infrared | 4.8 | F 88% |
| 115 | 272.7 | 8.18 | A | Raman and infrared | 21.6 | F 77%, Ca 18% |
| 116 | 273.7 | 8.20 | A | Raman and infrared | 2.7 | F 94% |
| 117 | 274.9 | 8.24 | A | Raman and infrared | 26.3 | F 69%, Ca 30% |
| 118 | 279.8 | 8.39 | A | Raman and infrared | 9.1 | F 82%, Ca 16% |
| 119 | 281.5 | 8.44 | A | Raman and infrared | 15.3 | F 85% |
| 120 | 283.0 | 8.48 | A | Raman and infrared | 12.4 | F 85% |
| 121 | 284.7 | 8.54 | A | Raman and infrared | 20.7 | F 86% |
| 122 | 286.0 | 8.58 | A | Raman and infrared | 22.3 | F 85% |
| 123 | 288.7 | 8.66 | A | Raman and infrared | 13.9 | F 83%, Ca 17% |
| 124 | 293.6 | 8.80 | A | Raman and infrared | 22.2 | F 64%, Ca 35% |
| 125 | 297.1 | 8.91 | A | Raman and infrared | 21.5 | F 73%, Ca 26% |
| 126 | 298.5 | 8.95 | A | Raman and infrared | 17.6 | F 73%, Ca 25% |
| 127 | 301.3 | 9.03 | A | Raman and infrared | 14.7 | F 78%, Ca 21% |
| 128 | 302.8 | 9.08 | A | Raman and infrared | 18.2 | F 81%, Ca 18% |
| 129 | 304.0 | 9.11 | A | Raman and infrared | 27.3 | F 72%, Ca 27% |
| 130 | 304.5 | 9.13 | A | Raman and infrared | 19.9 | F 78%, Ca 22% |
| 131 | 306.6 | 9.19 | A | Raman and infrared | 19.8 | F 74%, Ca 25% |
| 132 | 309.0 | 9.26 | A | Raman and infrared | 21.1 | F 72%, Ca 27% |
| 133 | 312.0 | 9.36 | A | Raman and infrared | 23.5 | F 72%, Ca 26% |
| 134 | 315.4 | 9.46 | A | Raman and infrared | 17.9 | F 77%, Ca 23% |
| 135 | 319.4 | 9.57 | A | Raman and infrared | 24.8 | F 62%, Ca 37% |
| 136 | 321.6 | 9.64 | A | Raman and infrared | 5.0 | F 64%, Ca 35% |
| 137 | 323.4 | 9.69 | A | Raman and infrared | 11.5 | F 78%, Ca 22% |
| 138 | 324.9 | 9.74 | A | Raman and infrared | 10.3 | F 73%, Ca 26% |
| 139 | 326.7 | 9.79 | A | Raman and infrared | 6.4 | F 71%, Ca 28% |
| 140 | 328.0 | 9.83 | A | Raman and infrared | 11.8 | F 90% |
| 141 | 329.4 | 9.88 | A | Raman and infrared | 5.0 | F 71%, Ca 29% |
| 142 | 332.9 | 9.98 | A | Raman and infrared | 10.4 | F 66%, Ca 34% |
| 143 | 333.7 | 10.00 | A | Raman and infrared | 14.1 | F 69%, Ca 31% |
| 144 | 334.2 | 10.02 | A | Raman and infrared | 20.9 | F 79%, Ca 21% |
| 145 | 335.4 | 10.06 | A | Raman and infrared | 16.5 | F 88% |
| 146 | 341.2 | 10.23 | A | Raman and infrared | 7.2 | F 89% |
| 147 | 342.9 | 10.28 | A | Raman and infrared | 4.4 | F 91% |
| 148 | 351.2 | 10.53 | A | Raman and infrared | 23.4 | F 68%, Ca 32% |
| 149 | 352.7 | 10.57 | A | Raman and infrared | 18.9 | F 77%, Ca 21% |
| 150 | 354.1 | 10.62 | A | Raman and infrared | 17.6 | F 72%, Ca 27% |
| 151 | 357.2 | 10.71 | A | Raman and infrared | 16.0 | F 66%, Ca 33% |
| 152 | 358.7 | 10.75 | A | Raman and infrared | 12.6 | F 72%, Ca 28% |
| 153 | 361.5 | 10.84 | A | Raman and infrared | 10.1 | F 76%, Ca 24% |
| 154 | 362.4 | 10.87 | A | Raman and infrared | 8.8 | F 77%, Ca 23% |
| 155 | 363.7 | 10.90 | A | Raman and infrared | 16.9 | F 73%, Ca 26% |
| 156 | 369.7 | 11.08 | A | Raman and infrared | 21.1 | F 65%, Ca 35% |
| 157 | 372.3 | 11.16 | A | Raman and infrared | 31.3 | F 63%, Ca 35% |
| 158 | 378.2 | 11.34 | A | Raman and infrared | 25.2 | F 76%, Ca 23% |
| 159 | 384.6 | 11.53 | A | Raman and infrared | 22.7 | F 81%, Ca 18% |
| 160 | 396.2 | 11.88 | A | Raman and infrared | 18.9 | F 86% |
| 161 | 397.9 | 11.93 | A | Raman and infrared | 10.7 | F 69%, Ca 31% |
| 162 | 398.8 | 11.95 | A | Raman and infrared | 14.4 | F 80%, Ca 20% |
| 163 | 401.7 | 12.04 | A | Raman and infrared | 12.8 | F 82%, Ca 16% |
| 164 | 411.2 | 12.33 | A | Raman and infrared | 14.7 | F 74%, Ca 25% |
| 165 | 423.2 | 12.69 | A | Raman and infrared | 21.3 | F 67%, Ca 32% |
| 166 | 428.4 | 12.84 | A | Raman and infrared | 24.1 | F 65%, Ca 35% |
| 167 | 430.3 | 12.90 | A | Raman and infrared | 19.0 | F 66%, Ca 34% |
| 168 | 436.7 | 13.09 | A | Raman and infrared | 16.1 | F 65%, Ca 34% |
| 169 | 446.1 | 13.37 | A | Raman and infrared | 23.0 | F 62%, Ca 37% |
| 170 | 463.1 | 13.88 | A | Raman and infrared | 4.0 | F 98%; stretches Au–F symmetrically |
| 171 | 475.4 | 14.25 | A | Raman and infrared | 3.4 | F 98%; stretches Au–F symmetrically |
| 172 | 493.3 | 14.79 | A | Raman and infrared | 3.5 | F 98%; stretches Au–F symmetrically |
| 173 | 500.0 | 14.99 | A | Raman and infrared | 3.2 | F 99%; stretches Au–F symmetrically |
| 174 | 513.0 | 15.38 | A | Raman and infrared | 5.0 | F 85%; stretches Au–F out of phase |
| 175 | 518.8 | 15.55 | A | Raman and infrared | 5.1 | F 85%; stretches Au–F out of phase |
| 176 | 529.5 | 15.87 | A | Raman and infrared | 9.3 | F 84%; stretches Au–F out of phase |
| 177 | 544.6 | 16.33 | A | Raman and infrared | 9.2 | F 85%; stretches Au–F out of phase |

The eigenvectors of the lowest and highest modes follow, weighted by mass and of unit length, with one partner of any degenerate set:

| Atom | 11 cm⁻¹ (A) | 22 cm⁻¹ (A) | 26 cm⁻¹ (A) | 529 cm⁻¹ (A) | 545 cm⁻¹ (A) |
| --- | --- | --- | --- | --- | --- |
| F1 | -0.035 0.004 -0.001 | -0.029 -0.007 0.017 | -0.001 0.023 0.007 | 0.000 -0.045 0.020 | 0.001 -0.026 0.032 |
| F2 | -0.058 0.007 -0.003 | 0.170 -0.002 -0.002 | -0.080 0.022 -0.016 | 0.022 0.122 0.263 | 0.016 0.088 0.195 |
| F3 | -0.020 -0.013 -0.015 | -0.053 0.040 0.004 | -0.003 0.093 0.008 | 0.000 -0.022 -0.013 | 0.000 -0.007 0.011 |
| F4 | -0.013 -0.009 -0.002 | -0.058 0.041 0.021 | 0.004 0.075 0.006 | 0.000 0.011 -0.012 | 0.000 -0.016 -0.015 |
| F5 | -0.013 -0.009 -0.002 | -0.060 0.045 -0.002 | 0.000 0.086 -0.013 | -0.001 0.022 -0.046 | 0.000 -0.011 -0.010 |
| F6 | -0.022 -0.013 -0.012 | -0.042 0.035 0.049 | -0.009 0.088 0.018 | -0.002 -0.030 -0.023 | 0.000 -0.013 -0.002 |
| F7 | -0.004 -0.004 -0.011 | -0.050 0.026 0.014 | 0.016 0.016 0.016 | 0.000 0.009 0.021 | 0.000 -0.014 -0.076 |
| F8 | 0.023 0.002 -0.040 | -0.085 0.057 -0.016 | -0.005 0.090 0.028 | -0.022 -0.075 0.143 | 0.039 0.130 -0.279 |
| F9 | -0.012 -0.010 -0.002 | -0.061 0.051 -0.012 | -0.007 0.092 -0.002 | -0.006 -0.002 -0.062 | -0.005 -0.007 -0.011 |
| F10 | -0.013 -0.008 -0.006 | -0.083 0.077 -0.026 | 0.005 0.081 -0.010 | 0.001 0.030 0.004 | -0.001 0.024 0.028 |
| F11 | -0.015 -0.012 -0.015 | -0.063 0.039 0.009 | 0.001 0.097 0.016 | 0.000 -0.029 -0.026 | 0.000 0.008 -0.011 |
| F12 | -0.009 -0.010 0.000 | -0.075 0.049 -0.003 | 0.000 0.092 -0.023 | 0.006 0.008 -0.052 | -0.002 0.001 0.003 |
| F13 | -0.011 -0.013 -0.023 | -0.071 0.032 -0.024 | 0.002 0.098 0.008 | 0.001 0.019 -0.030 | -0.001 0.014 0.012 |
| F14 | 0.013 -0.027 0.035 | -0.076 0.001 0.026 | -0.003 -0.002 -0.007 | -0.070 -0.143 0.302 | 0.087 0.174 -0.386 |
| F15 | -0.070 0.011 0.010 | 0.249 -0.039 -0.071 | -0.113 0.122 -0.004 | 0.069 0.199 0.361 | 0.048 0.132 0.258 |
| F16 | -0.017 -0.011 -0.009 | -0.051 0.044 0.022 | -0.002 0.095 0.009 | 0.000 -0.004 -0.037 | 0.001 -0.020 -0.017 |
| F17 | -0.036 -0.003 -0.012 | -0.013 -0.004 0.013 | -0.006 0.031 0.014 | -0.002 -0.025 -0.001 | -0.001 -0.016 0.029 |
| F18 | -0.017 -0.009 -0.018 | -0.060 0.043 0.009 | 0.004 0.080 0.015 | 0.000 -0.002 0.005 | 0.002 -0.012 -0.032 |
| F19 | 0.209 -0.003 -0.021 | 0.064 0.017 -0.013 | 0.005 -0.007 -0.013 | -0.021 -0.079 0.153 | 0.033 0.128 -0.247 |
| F20 | -0.008 -0.017 -0.007 | -0.051 0.008 0.006 | 0.026 -0.007 0.002 | 0.000 0.030 0.011 | 0.002 -0.036 -0.039 |
| F21 | -0.061 0.028 -0.055 | -0.056 -0.009 0.006 | 0.038 -0.090 0.050 | 0.002 0.023 -0.018 | 0.000 -0.015 0.006 |
| F22 | -0.048 0.024 -0.017 | -0.045 -0.019 0.006 | 0.031 -0.075 0.015 | 0.000 0.000 0.020 | 0.001 -0.007 0.030 |
| F23 | -0.061 0.027 -0.008 | 0.019 -0.016 0.015 | 0.018 -0.083 0.013 | 0.025 0.123 0.290 | 0.020 0.097 0.243 |
| F24 | -0.047 0.031 -0.017 | -0.049 -0.010 0.003 | 0.036 -0.096 0.009 | 0.000 0.016 -0.017 | 0.000 -0.007 -0.007 |
| F25 | -0.040 0.014 -0.013 | -0.018 -0.009 0.011 | 0.003 -0.013 0.018 | 0.000 -0.015 0.050 | 0.000 -0.011 0.060 |
| F26 | -0.056 0.025 0.020 | -0.049 -0.020 0.011 | 0.039 -0.080 -0.011 | 0.001 -0.022 -0.031 | 0.000 -0.006 0.022 |
| F27 | -0.049 0.020 0.008 | -0.038 -0.020 0.005 | 0.035 -0.089 -0.019 | -0.002 -0.019 -0.038 | -0.001 0.020 -0.002 |
| F28 | -0.045 0.059 0.026 | -0.044 -0.002 0.002 | 0.041 -0.113 -0.043 | -0.002 -0.025 -0.007 | 0.002 0.033 -0.025 |
| F29 | -0.056 0.027 -0.019 | -0.051 -0.020 0.009 | 0.034 -0.092 0.020 | 0.000 -0.001 -0.020 | 0.001 -0.016 0.022 |
| F30 | -0.057 0.038 0.013 | -0.042 -0.009 -0.003 | 0.042 -0.087 -0.021 | -0.005 -0.006 -0.048 | 0.001 -0.002 0.014 |
| F31 | -0.081 0.036 0.042 | -0.056 -0.014 0.027 | 0.050 -0.095 -0.004 | 0.002 0.006 -0.048 | -0.005 -0.017 0.025 |
| F32 | -0.055 0.013 0.008 | 0.017 -0.029 -0.036 | 0.007 0.000 0.030 | 0.057 0.186 0.356 | 0.040 0.127 0.255 |
| F33 | 0.206 -0.067 0.066 | 0.072 -0.073 0.030 | 0.028 -0.119 -0.047 | -0.075 -0.144 0.288 | 0.094 0.174 -0.372 |
| F34 | -0.048 0.023 -0.017 | -0.043 -0.022 0.007 | 0.035 -0.093 0.020 | 0.000 0.031 -0.017 | 0.000 0.007 0.016 |
| F35 | -0.008 0.019 -0.018 | -0.047 0.024 0.007 | 0.022 -0.022 0.017 | 0.002 0.016 -0.009 | -0.002 -0.019 -0.022 |
| F36 | -0.050 0.022 -0.013 | -0.042 -0.021 0.007 | 0.028 -0.070 0.017 | 0.000 -0.012 -0.004 | 0.000 -0.009 0.016 |
| K1 | 0.001 -0.033 -0.001 | -0.080 0.024 0.006 | 0.031 0.041 -0.011 | 0.000 -0.007 -0.003 | -0.001 0.011 0.029 |
| K2 | -0.086 0.006 -0.007 | 0.264 -0.037 -0.017 | -0.119 0.165 0.018 | -0.006 -0.005 -0.010 | -0.004 -0.002 -0.021 |
| Ca1 | -0.017 -0.011 -0.005 | -0.118 0.063 -0.005 | 0.005 0.138 -0.028 | -0.002 -0.042 0.042 | 0.002 -0.024 -0.018 |
| Ca2 | -0.020 -0.016 -0.009 | -0.083 0.078 -0.002 | -0.002 0.138 -0.014 | 0.000 -0.006 0.063 | 0.000 0.016 0.011 |
| Ca3 | -0.020 -0.016 -0.032 | -0.098 0.052 0.001 | 0.002 0.139 0.027 | 0.000 0.013 0.014 | 0.001 -0.016 0.017 |
| Ca4 | -0.022 -0.014 -0.016 | -0.087 0.061 0.023 | 0.006 0.114 0.025 | 0.000 0.001 0.013 | -0.001 0.019 0.046 |
| Ca5 | -0.055 0.008 -0.018 | -0.023 -0.009 0.021 | -0.002 0.032 0.024 | 0.001 0.040 -0.036 | 0.000 0.023 -0.049 |
| Ca6 | -0.030 -0.017 -0.017 | -0.071 0.049 0.017 | -0.008 0.140 0.025 | 0.000 0.038 0.038 | 0.000 0.017 -0.005 |
| Ca7 | -0.070 0.034 0.004 | -0.063 -0.028 -0.010 | 0.064 -0.141 -0.037 | 0.003 0.029 0.045 | -0.001 -0.022 0.006 |
| Ca8 | -0.071 0.026 -0.019 | -0.059 -0.033 0.010 | 0.051 -0.130 0.019 | 0.001 -0.015 0.003 | 0.001 -0.016 -0.023 |
| Ca9 | -0.079 0.059 0.019 | -0.069 -0.021 0.015 | 0.056 -0.139 -0.007 | 0.001 0.008 0.045 | -0.001 0.015 -0.025 |
| Ca10 | -0.071 0.034 -0.022 | -0.063 -0.029 0.014 | 0.043 -0.108 0.031 | 0.000 0.003 -0.010 | -0.001 0.013 -0.041 |
| Ca11 | -0.009 -0.026 -0.022 | -0.072 0.011 0.011 | 0.026 -0.010 0.019 | -0.001 -0.025 -0.015 | 0.001 0.027 0.055 |
| Ca12 | -0.081 0.034 -0.019 | -0.079 -0.022 0.019 | 0.054 -0.137 0.033 | 0.000 -0.028 0.031 | 0.000 0.018 -0.005 |
| Rb1 | 0.037 -0.012 0.018 | -0.179 0.103 -0.006 | -0.006 0.172 -0.071 | 0.002 0.000 0.003 | -0.003 -0.007 0.013 |
| Rb2 | -0.053 -0.011 -0.004 | -0.114 0.094 0.006 | 0.001 0.182 -0.027 | 0.000 0.000 -0.003 | 0.000 -0.001 -0.012 |
| Rb3 | -0.091 0.032 0.018 | -0.032 -0.054 0.012 | 0.000 -0.046 -0.014 | 0.000 0.005 -0.008 | 0.000 0.004 -0.017 |
| Rb4 | -0.126 0.059 0.023 | 0.027 -0.037 -0.029 | 0.040 -0.166 -0.036 | -0.003 -0.002 -0.003 | -0.002 -0.006 -0.014 |
| Rb5 | -0.054 0.039 -0.005 | -0.105 -0.012 0.000 | 0.075 -0.178 -0.042 | 0.000 0.001 0.000 | -0.001 -0.002 0.013 |
| Rb6 | 0.514 -0.194 0.002 | 0.177 -0.164 0.040 | 0.009 -0.206 0.046 | 0.003 0.001 -0.002 | -0.004 -0.002 0.013 |
| Au1 | -0.204 0.034 0.032 | 0.464 -0.109 -0.183 | -0.195 0.249 0.016 | -0.034 -0.108 -0.212 | -0.023 -0.074 -0.147 |
| Au2 | 0.393 0.012 -0.088 | -0.034 0.171 -0.016 | -0.004 0.227 0.078 | 0.013 0.042 -0.085 | -0.022 -0.070 0.147 |
| Au3 | -0.197 0.066 -0.026 | 0.345 -0.036 0.021 | -0.117 -0.159 0.037 | -0.014 -0.069 -0.155 | -0.010 -0.051 -0.120 |
| Au4 | 0.354 -0.145 0.167 | -0.009 -0.140 0.077 | 0.044 -0.281 -0.131 | 0.041 0.082 -0.175 | -0.051 -0.101 0.218 |

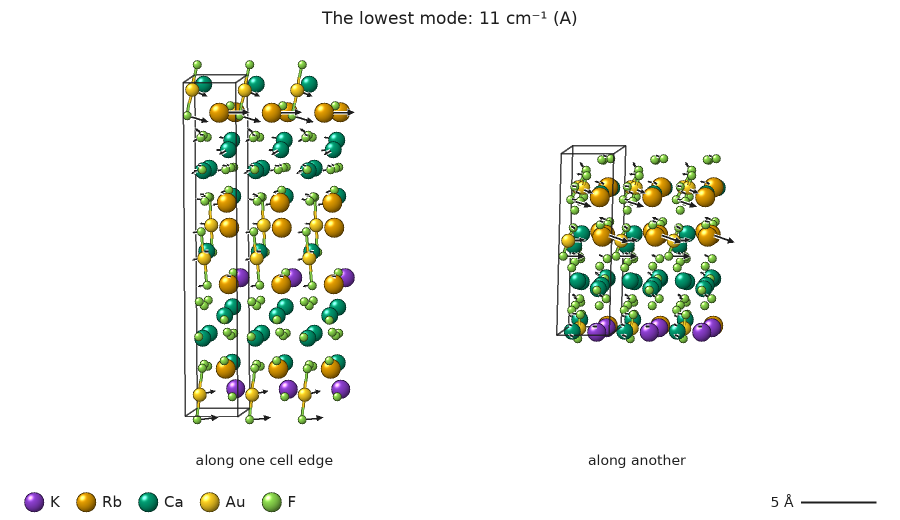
The lowest mode of ordering F1-10 (P1), at 11 cm⁻¹ (A). Its kinetic energy and motion: Au 42%, Rb 34%, F 18%. The arrows give the atoms' displacements, much enlarged and seen along two edges of the cell. Those under 15% of the largest are left out.

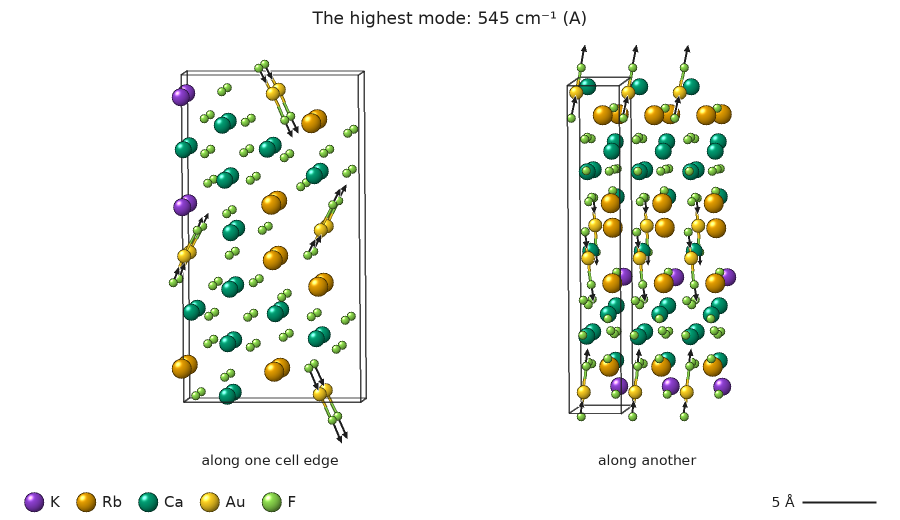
The highest mode of ordering F1-10 (P1), at 545 cm⁻¹ (A). Its kinetic energy and motion: F 85%; stretches Au–F out of phase. The arrows give the atoms' displacements, much enlarged and seen along two edges of the cell. Those under 15% of the largest are left out.

#### Convergence and error bars

To test the settings, a mode was frozen in, by 0.03 Å for the atom that moves most, in both senses. The table has its normal coordinate Q in Å √amu, and the returned forces projected on it, in eV/(Å √amu). The frequency is 521.47 times the root of (F₋ − F₊)/2Q.

| Mode | k-mesh | Cutoff (eV) | Q | F₊ | F₋ | cm⁻¹ |
| --- | --- | --- | --- | --- | --- | --- |
| 11 cm⁻¹ (A) | 7×2×1 | 500 | 0.50475 | -0.000380 | 0.000054 | 10.81 |
| 11 cm⁻¹ (A) | 10×3×2 | 500 | 0.50475 | -0.000384 | 0.000049 | 10.81 |
| 11 cm⁻¹ (A) | 7×2×1 | 650 | 0.50475 | -0.000343 | 0.000084 | 10.72 |
| 545 cm⁻¹ (A) | 7×2×1 | 500 | 0.30249 | -0.329955 | 0.331505 | 545.27 |
| 545 cm⁻¹ (A) | 10×3×2 | 500 | 0.30249 | -0.329962 | 0.331510 | 545.27 |
| 545 cm⁻¹ (A) | 7×2×1 | 650 | 0.30249 | -0.329816 | 0.331067 | 545.03 |

So the mode at 11 cm⁻¹ (A) moves by 0.00 for the finer mesh, 0.09 for the higher cutoff, 0.10 for freezing the mode in place of single atoms and 0.23 for the noise in the force constants, which add in quadrature to ±0.3 cm⁻¹.

So the mode at 545 cm⁻¹ (A) moves by 0.01 for the finer mesh, 0.24 for the higher cutoff, 0.69 for freezing the mode in place of single atoms and 0.05 for the noise in the force constants, which add in quadrature to ±0.8 cm⁻¹.

The error bars are numerical, and rounded up. They leave out the functional's own error, which is usually the larger, and all effects of temperature.

#### Against the learned potential

The search for structures calculated the same modes in its learned interatomic potential, which is neither PET-MAD nor PET-OMat, and returned the frequencies in the last column.

| Place | DFT (cm⁻¹) | Potential (cm⁻¹) |
| --- | --- | --- |
| 1 | 11 | 16 |
| 2 | 22 | 25 |
| 3 | 26 | 28 |
| 4 | 29 | 30 |
| 5 | 32 | 32 |
| 6 | 37 | 37 |
| 7 | 38 | 38 |
| 8 | 40 | 40 |
| 9 | 41 | 41 |
| 10 | 43 | 43 |
| 11 | 45 | 44 |
| 12 | 47 | 47 |
| 13 | 48 | 49 |
| 14 | 51 | 51 |
| 15 | 53 | 53 |
| 16 | 56 | 55 |
| 17 | 57 | 56 |
| 18 | 58 | 59 |
| 19 | 64 | 63 |
| 20 | 65 | 65 |
| 21 | 68 | 67 |
| 22 | 70 | 71 |
| 23 | 73 | 71 |
| 24 | 74 | 73 |
| 25 | 76 | 74 |
| 26 | 77 | 75 |
| 27 | 81 | 79 |
| 28 | 81 | 80 |
| 29 | 85 | 82 |
| 30 | 87 | 84 |
| 31 | 87 | 87 |
| 32 | 88 | 87 |
| 33 | 89 | 88 |
| 34 | 94 | 92 |
| 35 | 95 | 94 |
| 36 | 97 | 97 |
| 37 | 99 | 98 |
| 38 | 101 | 100 |
| 39 | 101 | 102 |
| 40 | 105 | 104 |
| 41 | 106 | 106 |
| 42 | 107 | 109 |
| 43 | 111 | 110 |
| 44 | 111 | 111 |
| 45 | 113 | 113 |
| 46 | 115 | 114 |
| 47 | 119 | 116 |
| 48 | 121 | 119 |
| 49 | 123 | 120 |
| 50 | 124 | 122 |
| 51 | 125 | 125 |
| 52 | 127 | 127 |
| 53 | 129 | 129 |
| 54 | 132 | 132 |
| 55 | 134 | 133 |
| 56 | 140 | 138 |
| 57 | 143 | 141 |
| 58 | 145 | 143 |
| 59 | 146 | 145 |
| 60 | 150 | 148 |
| 61 | 152 | 151 |
| 62 | 154 | 153 |
| 63 | 156 | 156 |
| 64 | 158 | 156 |
| 65 | 162 | 158 |
| 66 | 163 | 160 |
| 67 | 165 | 162 |
| 68 | 166 | 163 |
| 69 | 166 | 164 |
| 70 | 169 | 168 |
| 71 | 171 | 168 |
| 72 | 174 | 173 |
| 73 | 178 | 175 |
| 74 | 179 | 176 |
| 75 | 181 | 178 |
| 76 | 182 | 180 |
| 77 | 184 | 181 |
| 78 | 186 | 183 |
| 79 | 187 | 185 |
| 80 | 190 | 188 |
| 81 | 192 | 191 |
| 82 | 194 | 192 |
| 83 | 198 | 195 |
| 84 | 200 | 196 |
| 85 | 201 | 198 |
| 86 | 206 | 204 |
| 87 | 209 | 208 |
| 88 | 210 | 212 |
| 89 | 213 | 214 |
| 90 | 213 | 215 |
| 91 | 218 | 218 |
| 92 | 219 | 220 |
| 93 | 222 | 221 |
| 94 | 224 | 224 |
| 95 | 226 | 226 |
| 96 | 232 | 232 |
| 97 | 236 | 235 |
| 98 | 240 | 239 |
| 99 | 242 | 242 |
| 100 | 243 | 244 |
| 101 | 245 | 245 |
| 102 | 249 | 248 |
| 103 | 249 | 250 |
| 104 | 250 | 251 |
| 105 | 255 | 254 |
| 106 | 256 | 255 |
| 107 | 259 | 257 |
| 108 | 259 | 259 |
| 109 | 262 | 261 |
| 110 | 265 | 266 |
| 111 | 267 | 268 |
| 112 | 269 | 270 |
| 113 | 271 | 272 |
| 114 | 272 | 273 |
| 115 | 273 | 273 |
| 116 | 274 | 275 |
| 117 | 275 | 276 |
| 118 | 280 | 281 |
| 119 | 281 | 282 |
| 120 | 283 | 282 |
| 121 | 285 | 285 |
| 122 | 286 | 286 |
| 123 | 289 | 289 |
| 124 | 294 | 294 |
| 125 | 297 | 297 |
| 126 | 298 | 298 |
| 127 | 301 | 301 |
| 128 | 303 | 303 |
| 129 | 304 | 304 |
| 130 | 304 | 307 |
| 131 | 307 | 308 |
| 132 | 309 | 310 |
| 133 | 312 | 315 |
| 134 | 315 | 317 |
| 135 | 319 | 321 |
| 136 | 322 | 324 |
| 137 | 323 | 326 |
| 138 | 325 | 329 |
| 139 | 327 | 329 |
| 140 | 328 | 331 |
| 141 | 329 | 332 |
| 142 | 333 | 335 |
| 143 | 334 | 336 |
| 144 | 334 | 338 |
| 145 | 335 | 339 |
| 146 | 341 | 343 |
| 147 | 343 | 344 |
| 148 | 351 | 353 |
| 149 | 353 | 355 |
| 150 | 354 | 357 |
| 151 | 357 | 360 |
| 152 | 359 | 362 |
| 153 | 362 | 365 |
| 154 | 362 | 366 |
| 155 | 364 | 367 |
| 156 | 370 | 372 |
| 157 | 372 | 374 |
| 158 | 378 | 378 |
| 159 | 385 | 384 |
| 160 | 396 | 395 |
| 161 | 398 | 398 |
| 162 | 399 | 400 |
| 163 | 402 | 401 |
| 164 | 411 | 411 |
| 165 | 423 | 424 |
| 166 | 428 | 429 |
| 167 | 430 | 431 |
| 168 | 437 | 438 |
| 169 | 446 | 445 |
| 170 | 463 | 480 |
| 171 | 475 | 489 |
| 172 | 493 | 509 |
| 173 | 500 | 513 |
| 174 | 513 | 528 |
| 175 | 519 | 532 |
| 176 | 529 | 545 |
| 177 | 545 | 560 |

Paired in order of frequency, the learned potential's 177 optical modes differ from DFT's by 4 cm⁻¹ in root mean square, and by 17 at most. Above 100 cm⁻¹ the potential is 0.0% higher at the median. Its lowest is 16 cm⁻¹ and its highest 560. Each method is on its own relaxed cell.

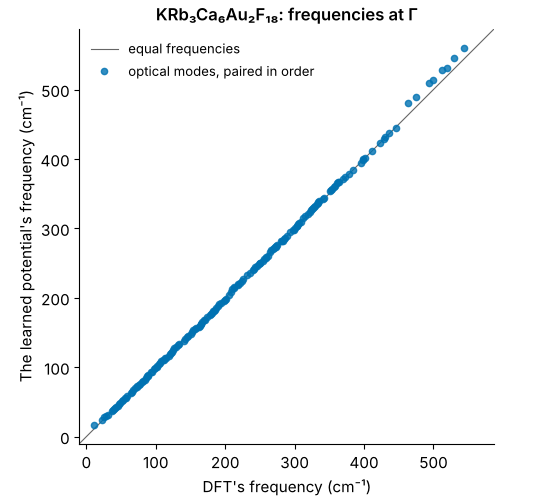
The optical frequencies at Γ of ordering F1-10 (P1), in the learned potential against DFT, paired in order of frequency and not by symmetry. An imaginary frequency is drawn as negative.

```
Our DFT code, r²SCAN+rVV10, a relaxation of the cell and the atoms: 60 atoms (P2_1 at rest), 7×2×1 k-points, 500 eV, 8 s on one NVIDIA H100 GPU
Our DFT code, r²SCAN+rVV10, the forces and stress at rest: 60 atoms (P2_1 at rest), 7×2×1 k-points, 500 eV, 4 s on one NVIDIA H100 GPU
Our DFT code, r²SCAN+rVV10, the forces of a displaced cell: 60 atoms (P2_1 at rest), 7×2×1 k-points, 500 eV, 4 s (median of 180 runs) on one NVIDIA H100 GPU
Our DFT code, r²SCAN+rVV10, the forces of a frozen mode: 60 atoms (P2_1 at rest), 7×2×1 k-points, 500 eV, 4 s (median of 4 runs) on one NVIDIA H100 GPU
Our DFT code, r²SCAN+rVV10, the forces of a frozen mode: 60 atoms (P2_1 at rest), 10×3×2 k-points, 500 eV, 7 s (median of 4 runs) on one NVIDIA H100 GPU
Our DFT code, r²SCAN+rVV10, the forces of a frozen mode: 60 atoms (P2_1 at rest), 7×2×1 k-points, 650 eV, 5 s (median of 4 runs) on one NVIDIA H100 GPU
Our DFT code, r²SCAN+rVV10, a relaxation of the cell and the atoms: 60 atoms (P1 at rest), 7×2×1 k-points, 500 eV, 37 s on one NVIDIA GB200 GPU
Our DFT code, r²SCAN+rVV10, the forces and stress at rest: 60 atoms (P1 at rest), 7×2×1 k-points, 500 eV, 4 s on one NVIDIA GB200 GPU
Our DFT code, r²SCAN+rVV10, the forces of a displaced cell: 60 atoms (P1 at rest), 7×2×1 k-points, 500 eV, 4 s (median of 360 runs) on one NVIDIA GB200 GPU
Our DFT code, r²SCAN+rVV10, the forces of a frozen mode: 60 atoms (P1 at rest), 7×2×1 k-points, 500 eV, 4 s (median of 4 runs) on one NVIDIA GB200 GPU
Our DFT code, r²SCAN+rVV10, the forces of a frozen mode: 60 atoms (P1 at rest), 10×3×2 k-points, 500 eV, 8 s (median of 4 runs) on one NVIDIA GB200 GPU
Our DFT code, r²SCAN+rVV10, the forces of a frozen mode: 60 atoms (P1 at rest), 7×2×1 k-points, 650 eV, 6 s (median of 4 runs) on one NVIDIA GB200 GPU
```

### Limits

Only Γ was calculated, so these modes say nothing of distortions that enlarge the cell. They are harmonic, at 0 K.

## Permittivity and Born charges: polymorph F1 of KRb3Ca6Au2F18

Polymorph F1 of KRb3Ca6Au2F18 has several orderings, and each that is calculated stands for those nearest to it. At 300 K, ordering F1-1 (P2_1) stands for 82% and ordering F1-10 (P1) stands for 13% of the polymorph. Orderings that stand for the other 4% weren't taken further.

### Ordering F1-1 (P2_1)

#### The electrons' response

A steady field polarises the electrons while the nuclei stay where they are. Density-functional perturbation theory gives that response, local fields included, here in r²SCAN in our DFT code, starting from a mesh of 5×2×1 k-points. The cell is the one that was relaxed for the vibrations, in r²SCAN+rVV10, and the axes are its Cartesian ones. The gap in this run is 2.99 eV.

It returned the following, as our script lays it out, with the sites numbered from 0 in the order F1, F2, F3, F4, F5, F6, F7, F8, F9, F10, F11, F12, F13, F14, F15, F16, F17, F18, F19, F20, F21, F22, F23, F24, F25, F26, F27, F28, F29, F30, F31, F32, F33, F34, F35, F36, K1, K2, Ca1, Ca2, Ca3, Ca4, Ca5, Ca6, Ca7, Ca8, Ca9, Ca10, Ca11, Ca12, Rb1, Rb2, Rb3, Rb4, Rb5, Rb6, Au1, Au2, Au3, Au4.

```
  ε∞ (high-frequency dielectric tensor):
        2.520203     0.000000     0.002307
        0.000000     2.338706     0.000000
        0.002307     0.000000     2.366884
  Born effective charges Z* (e; rows j = field, columns β = displacement):
    site 0:
         -1.098362    -0.007374    -0.000032
         -0.011478    -1.115039     0.008235
          0.001822     0.062046    -1.498526
    site 1:
         -0.625447    -0.033161     0.007781
         -0.030197    -1.057114     0.289011
          0.022451     0.562802    -1.226051
    site 2:
         -1.250284    -0.001041    -0.002820
         -0.000966    -1.147254     0.030348
         -0.003920     0.020558    -1.234544
    site 3:
         -1.326637    -0.006894    -0.004416
         -0.005137    -1.031757     0.005984
         -0.006841    -0.055428    -1.285087
    site 4:
         -1.233473    -0.006543     0.005108
         -0.002426    -1.285497    -0.147794
          0.005434    -0.145498    -1.150768
    site 5:
         -1.334664    -0.014212     0.027482
         -0.016516    -1.047432     0.104206
          0.029295     0.099115    -1.202843
    site 6:
         -1.262220    -0.000608    -0.003420
          0.001802    -1.314386     0.054283
         -0.001814    -0.006727    -1.036421
    site 7:
         -0.666968     0.048278     0.016135
          0.050856    -1.618755    -0.140428
          0.010107     0.037115    -0.795721
    site 8:
         -1.122935     0.015103     0.038112
          0.007209    -1.252879     0.129769
          0.031104     0.091439    -1.235525
    site 9:
         -1.371885     0.025775     0.001627
          0.021043    -1.176606     0.116837
          0.008343     0.033159    -1.130518
    site 10:
         -1.181912     0.001210    -0.002617
          0.003713    -1.187918     0.075080
         -0.001429     0.091381    -1.208451
    site 11:
         -1.318168     0.027756    -0.000988
          0.030943    -1.269545     0.023423
         -0.000989     0.012691    -1.038926
    site 12:
         -1.216499    -0.001819    -0.002800
          0.001060    -1.118621    -0.190809
         -0.001669    -0.189858    -1.285203
    site 13:
         -0.713762     0.107311     0.045339
          0.095297    -1.157402    -0.299715
          0.067645    -0.552220    -0.974181
    site 14:
         -0.674144    -0.140946     0.052696
         -0.178308    -1.464606     0.272297
          0.035746     0.087596    -0.682461
    site 15:
         -1.035374     0.003024    -0.012745
          0.006365    -1.287045    -0.009972
         -0.013983    -0.009053    -1.275514
    site 16:
         -1.209200     0.011587    -0.003160
          0.005662    -1.430538     0.008458
         -0.003167     0.044070    -0.969347
    site 17:
         -1.166850     0.005874    -0.001810
          0.011560    -1.153381     0.098750
         -0.011275     0.177749    -1.390892
    site 18:
         -0.625447     0.033161     0.007781
          0.030197    -1.057114    -0.289011
          0.022451    -0.562802    -1.226051
    site 19:
         -1.098362     0.007374    -0.000032
          0.011478    -1.115039    -0.008235
          0.001822    -0.062046    -1.498526
    site 20:
         -1.334664     0.014212     0.027482
          0.016516    -1.047432    -0.104206
          0.029295    -0.099115    -1.202843
    site 21:
         -1.166850    -0.005874    -0.001810
         -0.011560    -1.153381    -0.098750
         -0.011275    -0.177749    -1.390892
    site 22:
         -0.666968    -0.048278     0.016135
         -0.050856    -1.618755     0.140428
          0.010107    -0.037115    -0.795721
    site 23:
         -1.250284     0.001041    -0.002820
          0.000966    -1.147254    -0.030348
         -0.003920    -0.020558    -1.234544
    site 24:
         -1.262220     0.000608    -0.003420
         -0.001802    -1.314386    -0.054283
         -0.001814     0.006727    -1.036421
    site 25:
         -1.233473     0.006543     0.005108
          0.002426    -1.285497     0.147794
          0.005434     0.145498    -1.150768
    site 26:
         -1.216499     0.001819    -0.002800
         -0.001060    -1.118621     0.190809
         -0.001669     0.189858    -1.285203
    site 27:
         -1.371885    -0.025775     0.001627
         -0.021043    -1.176606    -0.116837
          0.008343    -0.033159    -1.130518
    site 28:
         -1.035374    -0.003024    -0.012745
         -0.006365    -1.287045     0.009972
         -0.013983     0.009053    -1.275514
    site 29:
         -1.318168    -0.027756    -0.000988
         -0.030943    -1.269545    -0.023423
         -0.000989    -0.012691    -1.038926
    site 30:
         -1.122935    -0.015103     0.038112
         -0.007209    -1.252879    -0.129769
          0.031104    -0.091439    -1.235525
    site 31:
         -0.713762    -0.107311     0.045339
         -0.095297    -1.157402     0.299715
          0.067645     0.552220    -0.974181
    site 32:
         -0.674144     0.140946     0.052696
          0.178308    -1.464606    -0.272297
          0.035746    -0.087596    -0.682461
    site 33:
         -1.181912    -0.001210    -0.002617
         -0.003713    -1.187918    -0.075080
         -0.001429    -0.091381    -1.208451
    site 34:
         -1.209200    -0.011587    -0.003160
         -0.005662    -1.430538    -0.008458
         -0.003167    -0.044070    -0.969347
    site 35:
         -1.326637     0.006894    -0.004416
          0.005137    -1.031757    -0.005984
         -0.006841     0.055428    -1.285087
    site 36:
          1.174669    -0.024287    -0.037873
         -0.000201     1.263555    -0.073369
         -0.045578    -0.068004     1.114566
    site 37:
          1.174669     0.024287    -0.037873
          0.000201     1.263555     0.073369
         -0.045578     0.068004     1.114566
    site 38:
          2.470585     0.027439     0.022106
          0.038683     2.478133     0.029984
          0.011155     0.050560     2.269831
    site 39:
          2.624085     0.003784     0.008716
         -0.000969     2.268343    -0.070083
          0.009963    -0.038832     2.336481
    site 40:
          2.405791     0.003870     0.004470
          0.008081     2.492556    -0.115615
          0.000404    -0.062116     2.288698
    site 41:
          2.422570    -0.002359     0.003768
         -0.004815     2.266739    -0.105055
          0.007078    -0.038798     2.486066
    site 42:
          2.442639    -0.014862     0.021902
         -0.005524     2.068428    -0.094781
          0.033080    -0.142443     2.719941
    site 43:
          2.326242    -0.010996    -0.006898
         -0.016136     2.436272    -0.064491
         -0.005774    -0.080491     2.367745
    site 44:
          2.470585    -0.027439     0.022106
         -0.038683     2.478133    -0.029984
          0.011155    -0.050560     2.269831
    site 45:
          2.405791    -0.003870     0.004470
         -0.008081     2.492556     0.115615
          0.000404     0.062116     2.288698
    site 46:
          2.624085    -0.003784     0.008716
          0.000969     2.268343     0.070083
          0.009963     0.038832     2.336481
    site 47:
          2.422570     0.002359     0.003768
          0.004815     2.266739     0.105055
          0.007078     0.038798     2.486066
    site 48:
          2.442639     0.014862     0.021902
          0.005524     2.068428     0.094781
          0.033080     0.142443     2.719941
    site 49:
          2.326242     0.010996    -0.006898
          0.016136     2.436272     0.064491
         -0.005774     0.080491     2.367745
    site 50:
          1.177509     0.008420     0.013045
          0.000797     1.252983    -0.018099
          0.018930     0.030807     1.368790
    site 51:
          1.197607    -0.005568    -0.002782
         -0.008461     1.262962     0.168920
         -0.008742     0.136646     1.269479
    site 52:
          1.270860     0.010422    -0.004354
          0.015593     1.255705    -0.034217
         -0.002688    -0.066311     1.305397
    site 53:
          1.177509    -0.008420     0.013045
         -0.000797     1.252983     0.018099
          0.018930    -0.030807     1.368790
    site 54:
          1.197607     0.005568    -0.002782
          0.008461     1.262962    -0.168920
         -0.008742    -0.136646     1.269479
    site 55:
          1.270860    -0.010422    -0.004354
         -0.015593     1.255705     0.034217
         -0.002688     0.066311     1.305397
    site 56:
          0.104516     0.189212    -0.137367
          0.185757     1.478541    -0.633708
         -0.134937    -0.597162     0.379015
    site 57:
          0.191708    -0.110197    -0.044205
         -0.117547     1.591556     0.339071
         -0.049753     0.349594     0.714969
    site 58:
          0.191708     0.110197    -0.044205
          0.117547     1.591556    -0.339071
         -0.049753    -0.349594     0.714969
    site 59:
          0.104516    -0.189212    -0.137367
         -0.185757     1.478541     0.633708
         -0.134937     0.597162     0.379015
  Z* charge neutrality: 0.04246121 e pre-enforcement
  ε∞ is read to err by 0.000045, Z* by 0.001159 e
```

This build chooses its own k-points for the field. Its relative estimates, times the values, put the error of ε∞ at 4.5e-05 and that of the charges at 0.00116 e.

The principal values of the electronic permittivity ε∞ are 2.339, 2.367 and 2.520, with a mean of 2.409. Their square roots, 1.529, 1.538 and 1.588, are the refractive indices well below the gap and above the vibrations.

#### Born charges

A Born charge Z*(αβ) is the dipole along α that appears for each Å that the atom moves along β, which is also the force along β in a field along α. The charges have to sum to zero over the cell. Our DFT code's raw ones missed that by 0.042 e, which it took off itself. The printed tensors come to the following in e, for one atom of each site:

| Site | Atoms | Mean | Principal values of the symmetric part |
| --- | --- | --- | --- |
| F1 | 2 | -1.237 | -1.50 -1.12 -1.09 |
| F2 | 2 | -0.970 | -1.58 -0.71 -0.62 |
| F3 | 2 | -1.211 | -1.25 -1.24 -1.14 |
| F4 | 2 | -1.214 | -1.33 -1.29 -1.03 |
| F5 | 2 | -1.223 | -1.38 -1.23 -1.06 |
| F6 | 2 | -1.195 | -1.35 -1.24 -1.00 |
| F7 | 2 | -1.204 | -1.32 -1.26 -1.03 |
| F8 | 2 | -1.027 | -1.62 -0.79 -0.66 |
| F9 | 2 | -1.204 | -1.36 -1.16 -1.09 |
| F10 | 2 | -1.226 | -1.37 -1.23 -1.07 |
| F11 | 2 | -1.193 | -1.28 -1.18 -1.11 |
| F12 | 2 | -1.209 | -1.33 -1.26 -1.04 |
| F13 | 2 | -1.207 | -1.41 -1.22 -0.99 |
| F14 | 2 | -0.948 | -1.52 -0.70 -0.62 |
| F15 | 2 | -0.940 | -1.54 -0.65 -0.63 |
| F16 | 2 | -1.199 | -1.29 -1.27 -1.03 |
| F17 | 2 | -1.203 | -1.43 -1.21 -0.97 |
| F18 | 2 | -1.237 | -1.45 -1.17 -1.09 |
| K1 | 2 | 1.184 | 1.07 1.19 1.29 |
| Ca1 | 2 | 2.406 | 2.26 2.44 2.51 |
| Ca2 | 2 | 2.410 | 2.24 2.37 2.62 |
| Ca3 | 2 | 2.396 | 2.26 2.41 2.53 |
| Ca4 | 2 | 2.392 | 2.25 2.42 2.51 |
| Ca5 | 2 | 2.410 | 2.05 2.44 2.74 |
| Ca6 | 2 | 2.377 | 2.31 2.34 2.48 |
| Rb1 | 2 | 1.266 | 1.18 1.25 1.37 |
| Rb2 | 2 | 1.243 | 1.11 1.20 1.42 |
| Rb3 | 2 | 1.277 | 1.22 1.27 1.34 |
| Au1 | 2 | 0.654 | 0.04 0.14 1.78 |
| Au2 | 2 | 0.833 | 0.18 0.60 1.72 |

The mean Born charges are -1.16 on F (nominally -1), +1.18 on K (nominally +1), +2.40 on Ca (nominally +2), +1.26 on Rb (nominally +1) and +0.74 on Au (nominally +1). A Born charge differs from the ion's own charge because electrons shift along the bonds as their lengths change. The nominal charges are only those assumed for the formula, and needn't be the ions' own.

#### The lattice's part

In a slow field the ions move too, along the modes that were calculated for the vibrations at Γ. A mode with the mass-weighted eigenvector e has the dipole p(α) = Σ Z*(αβ) e(β)/√m, summed over the atoms, and adds 4π(e²/4πε₀) p(α) p(β)/(V ω²) to the permittivity, where e²/4πε₀ = 14.400 eV Å.

For the mode that adds most, at 267 cm⁻¹ (B), |p|² is 0.88299 e²/amu, ω² is 0.26151 eV/Å²/amu and V is 963.30 Å³. So it adds 4π × 14.400 × 0.88299/(963.30 × 0.26151) = 0.634 to the trace, or 0.211 to the mean. All the real modes that carry a dipole follow.

| cm⁻¹ | Symmetry | Dipole p (e/√amu) | Δε xx | yy | zz | yz | xz | xy | Mean |
| --- | --- | --- | --- | --- | --- | --- | --- | --- | --- |
| 17.0 | A | 0.0000 0.0159 0.0000 | 0.000 | 0.045 | 0.000 | 0.000 | 0.000 | 0.000 | 0.015 |
| 24.4 | B | -0.0201 0.0000 0.0224 | 0.035 | 0.000 | 0.043 | 0.000 | -0.039 | 0.000 | 0.026 |
| 26.6 | A | 0.0000 -0.0516 0.0000 | 0.000 | 0.192 | 0.000 | 0.000 | 0.000 | 0.000 | 0.064 |
| 29.1 | A | 0.0000 -0.0343 0.0000 | 0.000 | 0.071 | 0.000 | 0.000 | 0.000 | 0.000 | 0.024 |
| 31.8 | A | 0.0000 0.0101 0.0000 | 0.000 | 0.005 | 0.000 | 0.000 | 0.000 | 0.000 | 0.002 |
| 37.7 | B | 0.0181 0.0000 0.0172 | 0.012 | 0.000 | 0.011 | 0.000 | 0.011 | 0.000 | 0.007 |
| 37.8 | A | 0.0000 -0.0147 0.0000 | 0.000 | 0.008 | 0.000 | 0.000 | 0.000 | 0.000 | 0.003 |
| 40.9 | B | 0.0296 0.0000 0.0170 | 0.027 | 0.000 | 0.009 | 0.000 | 0.015 | 0.000 | 0.012 |
| 41.9 | A | 0.0000 -0.0021 0.0000 | 0.000 | 0.000 | 0.000 | 0.000 | 0.000 | 0.000 | 0.000 |
| 44.8 | A | 0.0000 0.0091 0.0000 | 0.000 | 0.002 | 0.000 | 0.000 | 0.000 | 0.000 | 0.001 |
| 46.0 | B | -0.0105 0.0000 -0.0415 | 0.003 | 0.000 | 0.042 | 0.000 | 0.011 | 0.000 | 0.015 |
| 47.3 | B | 0.0197 0.0000 -0.0394 | 0.009 | 0.000 | 0.035 | 0.000 | -0.018 | 0.000 | 0.015 |
| 49.9 | B | 0.0160 0.0000 0.0375 | 0.005 | 0.000 | 0.029 | 0.000 | 0.012 | 0.000 | 0.011 |
| 50.0 | A | 0.0000 -0.0117 0.0000 | 0.000 | 0.003 | 0.000 | 0.000 | 0.000 | 0.000 | 0.001 |
| 53.4 | B | 0.0060 0.0000 0.0401 | 0.001 | 0.000 | 0.029 | 0.000 | 0.004 | 0.000 | 0.010 |
| 55.3 | A | 0.0000 -0.0842 0.0000 | 0.000 | 0.119 | 0.000 | 0.000 | 0.000 | 0.000 | 0.040 |
| 56.0 | B | 0.0309 0.0000 -0.0295 | 0.016 | 0.000 | 0.014 | 0.000 | -0.015 | 0.000 | 0.010 |
| 58.6 | A | 0.0000 0.1142 0.0000 | 0.000 | 0.194 | 0.000 | 0.000 | 0.000 | 0.000 | 0.065 |
| 61.8 | B | 0.0961 0.0000 -0.0239 | 0.123 | 0.000 | 0.008 | 0.000 | -0.031 | 0.000 | 0.044 |
| 65.3 | A | 0.0000 -0.1584 0.0000 | 0.000 | 0.301 | 0.000 | 0.000 | 0.000 | 0.000 | 0.100 |
| 65.6 | B | 0.0111 0.0000 0.1235 | 0.001 | 0.000 | 0.181 | 0.000 | 0.016 | 0.000 | 0.061 |
| 71.9 | B | -0.0099 0.0000 0.0636 | 0.001 | 0.000 | 0.040 | 0.000 | -0.006 | 0.000 | 0.014 |
| 72.8 | A | 0.0000 -0.2276 0.0000 | 0.000 | 0.500 | 0.000 | 0.000 | 0.000 | 0.000 | 0.167 |
| 76.3 | B | -0.0312 0.0000 -0.0395 | 0.009 | 0.000 | 0.014 | 0.000 | 0.011 | 0.000 | 0.007 |
| 77.4 | B | -0.0474 0.0000 0.0029 | 0.019 | 0.000 | 0.000 | 0.000 | -0.001 | 0.000 | 0.006 |
| 77.4 | A | 0.0000 0.0072 0.0000 | 0.000 | 0.000 | 0.000 | 0.000 | 0.000 | 0.000 | 0.000 |
| 80.1 | A | 0.0000 -0.0107 0.0000 | 0.000 | 0.001 | 0.000 | 0.000 | 0.000 | 0.000 | 0.000 |
| 84.5 | A | 0.0000 -0.1197 0.0000 | 0.000 | 0.102 | 0.000 | 0.000 | 0.000 | 0.000 | 0.034 |
| 84.7 | B | -0.0286 0.0000 0.1196 | 0.006 | 0.000 | 0.102 | 0.000 | -0.024 | 0.000 | 0.036 |
| 86.7 | A | 0.0000 -0.0293 0.0000 | 0.000 | 0.006 | 0.000 | 0.000 | 0.000 | 0.000 | 0.002 |
| 88.4 | B | -0.1210 0.0000 -0.0311 | 0.096 | 0.000 | 0.006 | 0.000 | 0.025 | 0.000 | 0.034 |
| 88.7 | B | 0.0271 0.0000 -0.0751 | 0.005 | 0.000 | 0.037 | 0.000 | -0.013 | 0.000 | 0.014 |
| 88.9 | A | 0.0000 0.1714 0.0000 | 0.000 | 0.190 | 0.000 | 0.000 | 0.000 | 0.000 | 0.063 |
| 92.6 | B | 0.0974 0.0000 0.1941 | 0.057 | 0.000 | 0.224 | 0.000 | 0.113 | 0.000 | 0.094 |
| 93.8 | A | 0.0000 0.0566 0.0000 | 0.000 | 0.019 | 0.000 | 0.000 | 0.000 | 0.000 | 0.006 |
| 95.1 | A | 0.0000 -0.0451 0.0000 | 0.000 | 0.011 | 0.000 | 0.000 | 0.000 | 0.000 | 0.004 |
| 99.3 | B | -0.0071 0.0000 -0.2173 | 0.000 | 0.000 | 0.245 | 0.000 | 0.008 | 0.000 | 0.082 |
| 99.6 | A | 0.0000 -0.0944 0.0000 | 0.000 | 0.046 | 0.000 | 0.000 | 0.000 | 0.000 | 0.015 |
| 104.2 | B | -0.0557 0.0000 -0.1223 | 0.015 | 0.000 | 0.070 | 0.000 | 0.032 | 0.000 | 0.028 |
| 105.4 | A | 0.0000 0.1339 0.0000 | 0.000 | 0.082 | 0.000 | 0.000 | 0.000 | 0.000 | 0.027 |
| 106.2 | B | 0.0430 0.0000 0.0018 | 0.008 | 0.000 | 0.000 | 0.000 | 0.000 | 0.000 | 0.003 |
| 106.2 | A | 0.0000 0.0364 0.0000 | 0.000 | 0.006 | 0.000 | 0.000 | 0.000 | 0.000 | 0.002 |
| 111.0 | B | 0.0076 0.0000 0.1544 | 0.000 | 0.000 | 0.099 | 0.000 | 0.005 | 0.000 | 0.033 |
| 111.4 | A | 0.0000 -0.0447 0.0000 | 0.000 | 0.008 | 0.000 | 0.000 | 0.000 | 0.000 | 0.003 |
| 113.0 | B | 0.0308 0.0000 -0.2516 | 0.004 | 0.000 | 0.253 | 0.000 | -0.031 | 0.000 | 0.086 |
| 116.4 | A | 0.0000 -0.0436 0.0000 | 0.000 | 0.007 | 0.000 | 0.000 | 0.000 | 0.000 | 0.002 |
| 116.5 | B | 0.0042 0.0000 -0.0108 | 0.000 | 0.000 | 0.000 | 0.000 | 0.000 | 0.000 | 0.000 |
| 118.8 | B | -0.0046 0.0000 -0.0844 | 0.000 | 0.000 | 0.026 | 0.000 | 0.001 | 0.000 | 0.009 |
| 123.9 | A | 0.0000 -0.0829 0.0000 | 0.000 | 0.023 | 0.000 | 0.000 | 0.000 | 0.000 | 0.008 |
| 124.0 | B | -0.0334 0.0000 -0.0376 | 0.004 | 0.000 | 0.005 | 0.000 | 0.004 | 0.000 | 0.003 |
| 125.1 | B | 0.0426 0.0000 -0.0225 | 0.006 | 0.000 | 0.002 | 0.000 | -0.003 | 0.000 | 0.003 |
| 126.5 | A | 0.0000 0.0513 0.0000 | 0.000 | 0.008 | 0.000 | 0.000 | 0.000 | 0.000 | 0.003 |
| 127.7 | A | 0.0000 -0.1639 0.0000 | 0.000 | 0.084 | 0.000 | 0.000 | 0.000 | 0.000 | 0.028 |
| 129.5 | A | 0.0000 0.1823 0.0000 | 0.000 | 0.101 | 0.000 | 0.000 | 0.000 | 0.000 | 0.034 |
| 133.8 | B | 0.0012 0.0000 -0.0692 | 0.000 | 0.000 | 0.014 | 0.000 | 0.000 | 0.000 | 0.005 |
| 138.7 | B | -0.0219 0.0000 0.0712 | 0.001 | 0.000 | 0.013 | 0.000 | -0.004 | 0.000 | 0.005 |
| 142.9 | A | 0.0000 -0.0039 0.0000 | 0.000 | 0.000 | 0.000 | 0.000 | 0.000 | 0.000 | 0.000 |
| 144.9 | B | 0.0384 0.0000 -0.1295 | 0.004 | 0.000 | 0.041 | 0.000 | -0.012 | 0.000 | 0.015 |
| 145.0 | A | 0.0000 0.2215 0.0000 | 0.000 | 0.119 | 0.000 | 0.000 | 0.000 | 0.000 | 0.040 |
| 149.9 | A | 0.0000 -0.1098 0.0000 | 0.000 | 0.027 | 0.000 | 0.000 | 0.000 | 0.000 | 0.009 |
| 151.4 | B | -0.0061 0.0000 -0.0829 | 0.000 | 0.000 | 0.015 | 0.000 | 0.001 | 0.000 | 0.005 |
| 154.5 | A | 0.0000 0.2208 0.0000 | 0.000 | 0.104 | 0.000 | 0.000 | 0.000 | 0.000 | 0.035 |
| 155.3 | B | -0.0040 0.0000 -0.3880 | 0.000 | 0.000 | 0.319 | 0.000 | 0.003 | 0.000 | 0.106 |
| 160.5 | A | 0.0000 -0.1694 0.0000 | 0.000 | 0.057 | 0.000 | 0.000 | 0.000 | 0.000 | 0.019 |
| 160.8 | B | 0.0345 0.0000 -0.2063 | 0.002 | 0.000 | 0.084 | 0.000 | -0.014 | 0.000 | 0.029 |
| 162.0 | B | 0.0161 0.0000 0.2129 | 0.001 | 0.000 | 0.088 | 0.000 | 0.007 | 0.000 | 0.030 |
| 163.8 | A | 0.0000 0.2021 0.0000 | 0.000 | 0.078 | 0.000 | 0.000 | 0.000 | 0.000 | 0.026 |
| 164.7 | B | -0.0627 0.0000 -0.0490 | 0.007 | 0.000 | 0.005 | 0.000 | 0.006 | 0.000 | 0.004 |
| 165.1 | A | 0.0000 -0.0815 0.0000 | 0.000 | 0.012 | 0.000 | 0.000 | 0.000 | 0.000 | 0.004 |
| 171.1 | B | -0.0418 0.0000 0.0019 | 0.003 | 0.000 | 0.000 | 0.000 | 0.000 | 0.000 | 0.001 |
| 175.4 | A | 0.0000 0.0697 0.0000 | 0.000 | 0.008 | 0.000 | 0.000 | 0.000 | 0.000 | 0.003 |
| 178.2 | B | 0.0771 0.0000 0.0445 | 0.010 | 0.000 | 0.003 | 0.000 | 0.006 | 0.000 | 0.004 |
| 179.1 | A | 0.0000 0.0557 0.0000 | 0.000 | 0.005 | 0.000 | 0.000 | 0.000 | 0.000 | 0.002 |
| 180.2 | A | 0.0000 0.0209 0.0000 | 0.000 | 0.001 | 0.000 | 0.000 | 0.000 | 0.000 | 0.000 |
| 181.6 | B | 0.1431 0.0000 0.0332 | 0.032 | 0.000 | 0.002 | 0.000 | 0.007 | 0.000 | 0.011 |
| 184.1 | A | 0.0000 0.1078 0.0000 | 0.000 | 0.018 | 0.000 | 0.000 | 0.000 | 0.000 | 0.006 |
| 184.4 | B | -0.1014 0.0000 0.0066 | 0.015 | 0.000 | 0.000 | 0.000 | -0.001 | 0.000 | 0.005 |
| 188.0 | B | -0.3364 0.0000 0.3744 | 0.164 | 0.000 | 0.203 | 0.000 | -0.182 | 0.000 | 0.122 |
| 188.4 | A | 0.0000 0.1287 0.0000 | 0.000 | 0.024 | 0.000 | 0.000 | 0.000 | 0.000 | 0.008 |
| 190.0 | A | 0.0000 -0.4634 0.0000 | 0.000 | 0.304 | 0.000 | 0.000 | 0.000 | 0.000 | 0.101 |
| 197.1 | B | -0.0216 0.0000 -0.2197 | 0.001 | 0.000 | 0.063 | 0.000 | 0.006 | 0.000 | 0.021 |
| 198.1 | A | 0.0000 -0.2029 0.0000 | 0.000 | 0.054 | 0.000 | 0.000 | 0.000 | 0.000 | 0.018 |
| 198.9 | B | -0.3383 0.0000 -0.0075 | 0.148 | 0.000 | 0.000 | 0.000 | 0.003 | 0.000 | 0.049 |
| 198.9 | A | 0.0000 0.1529 0.0000 | 0.000 | 0.030 | 0.000 | 0.000 | 0.000 | 0.000 | 0.010 |
| 200.0 | B | 0.3014 0.0000 0.2823 | 0.116 | 0.000 | 0.102 | 0.000 | 0.109 | 0.000 | 0.073 |
| 205.2 | A | 0.0000 -0.0257 0.0000 | 0.000 | 0.001 | 0.000 | 0.000 | 0.000 | 0.000 | 0.000 |
| 207.7 | B | -0.1111 0.0000 -0.2475 | 0.015 | 0.000 | 0.073 | 0.000 | 0.033 | 0.000 | 0.029 |
| 208.6 | B | -0.1457 0.0000 0.0621 | 0.025 | 0.000 | 0.005 | 0.000 | -0.011 | 0.000 | 0.010 |
| 210.4 | A | 0.0000 0.1969 0.0000 | 0.000 | 0.045 | 0.000 | 0.000 | 0.000 | 0.000 | 0.015 |
| 212.7 | A | 0.0000 -0.2039 0.0000 | 0.000 | 0.047 | 0.000 | 0.000 | 0.000 | 0.000 | 0.016 |
| 215.8 | B | -0.0740 0.0000 -0.1329 | 0.006 | 0.000 | 0.019 | 0.000 | 0.011 | 0.000 | 0.008 |
| 218.6 | B | -0.2713 0.0000 -0.2043 | 0.079 | 0.000 | 0.045 | 0.000 | 0.059 | 0.000 | 0.041 |
| 222.2 | A | 0.0000 -0.1299 0.0000 | 0.000 | 0.017 | 0.000 | 0.000 | 0.000 | 0.000 | 0.006 |
| 224.4 | A | 0.0000 0.4181 0.0000 | 0.000 | 0.177 | 0.000 | 0.000 | 0.000 | 0.000 | 0.059 |
| 225.0 | B | -0.3048 0.0000 0.4740 | 0.094 | 0.000 | 0.227 | 0.000 | -0.146 | 0.000 | 0.107 |
| 232.6 | B | -0.1001 0.0000 -0.3455 | 0.009 | 0.000 | 0.113 | 0.000 | 0.033 | 0.000 | 0.041 |
| 234.8 | A | 0.0000 -0.3311 0.0000 | 0.000 | 0.102 | 0.000 | 0.000 | 0.000 | 0.000 | 0.034 |
| 237.1 | A | 0.0000 -0.5811 0.0000 | 0.000 | 0.307 | 0.000 | 0.000 | 0.000 | 0.000 | 0.102 |
| 242.2 | B | -0.2242 0.0000 0.3486 | 0.044 | 0.000 | 0.106 | 0.000 | -0.068 | 0.000 | 0.050 |
| 242.4 | A | 0.0000 -0.3915 0.0000 | 0.000 | 0.133 | 0.000 | 0.000 | 0.000 | 0.000 | 0.044 |
| 247.9 | A | 0.0000 0.4156 0.0000 | 0.000 | 0.144 | 0.000 | 0.000 | 0.000 | 0.000 | 0.048 |
| 250.0 | B | -0.0424 0.0000 -0.1513 | 0.001 | 0.000 | 0.019 | 0.000 | 0.005 | 0.000 | 0.007 |
| 250.9 | B | -0.3062 0.0000 0.0192 | 0.076 | 0.000 | 0.000 | 0.000 | -0.005 | 0.000 | 0.025 |
| 251.0 | A | 0.0000 -0.0169 0.0000 | 0.000 | 0.000 | 0.000 | 0.000 | 0.000 | 0.000 | 0.000 |
| 253.9 | B | 0.2642 0.0000 0.4219 | 0.055 | 0.000 | 0.141 | 0.000 | 0.088 | 0.000 | 0.065 |
| 255.1 | A | 0.0000 -0.1847 0.0000 | 0.000 | 0.027 | 0.000 | 0.000 | 0.000 | 0.000 | 0.009 |
| 257.7 | B | 0.1621 0.0000 0.0578 | 0.020 | 0.000 | 0.003 | 0.000 | 0.007 | 0.000 | 0.008 |
| 262.4 | B | -0.0493 0.0000 0.4088 | 0.002 | 0.000 | 0.124 | 0.000 | -0.015 | 0.000 | 0.042 |
| 263.2 | A | 0.0000 -0.0522 0.0000 | 0.000 | 0.002 | 0.000 | 0.000 | 0.000 | 0.000 | 0.001 |
| 266.7 | B | 0.9275 0.0000 -0.1505 | 0.618 | 0.000 | 0.016 | 0.000 | -0.100 | 0.000 | 0.211 |
| 267.0 | A | 0.0000 -0.0199 0.0000 | 0.000 | 0.000 | 0.000 | 0.000 | 0.000 | 0.000 | 0.000 |
| 270.8 | B | 0.1583 0.0000 0.0749 | 0.017 | 0.000 | 0.004 | 0.000 | 0.008 | 0.000 | 0.007 |
| 272.0 | A | 0.0000 0.3362 0.0000 | 0.000 | 0.078 | 0.000 | 0.000 | 0.000 | 0.000 | 0.026 |
| 273.6 | A | 0.0000 -0.1086 0.0000 | 0.000 | 0.008 | 0.000 | 0.000 | 0.000 | 0.000 | 0.003 |
| 273.7 | B | -0.1708 0.0000 -0.0106 | 0.020 | 0.000 | 0.000 | 0.000 | 0.001 | 0.000 | 0.007 |
| 274.4 | B | -0.1431 0.0000 -0.1860 | 0.014 | 0.000 | 0.023 | 0.000 | 0.018 | 0.000 | 0.012 |
| 274.7 | A | 0.0000 0.0345 0.0000 | 0.000 | 0.001 | 0.000 | 0.000 | 0.000 | 0.000 | 0.000 |
| 279.7 | B | 0.3170 0.0000 -0.0465 | 0.066 | 0.000 | 0.001 | 0.000 | -0.010 | 0.000 | 0.022 |
| 280.3 | A | 0.0000 0.0099 0.0000 | 0.000 | 0.000 | 0.000 | 0.000 | 0.000 | 0.000 | 0.000 |
| 281.1 | B | -0.1911 0.0000 0.1297 | 0.024 | 0.000 | 0.011 | 0.000 | -0.016 | 0.000 | 0.011 |
| 282.0 | A | 0.0000 -0.2258 0.0000 | 0.000 | 0.033 | 0.000 | 0.000 | 0.000 | 0.000 | 0.011 |
| 284.5 | B | -0.1287 0.0000 -0.1527 | 0.010 | 0.000 | 0.015 | 0.000 | 0.012 | 0.000 | 0.008 |
| 286.5 | A | 0.0000 -0.2178 0.0000 | 0.000 | 0.030 | 0.000 | 0.000 | 0.000 | 0.000 | 0.010 |
| 293.5 | A | 0.0000 -0.3457 0.0000 | 0.000 | 0.071 | 0.000 | 0.000 | 0.000 | 0.000 | 0.024 |
| 294.6 | B | -0.5187 0.0000 -0.4048 | 0.158 | 0.000 | 0.096 | 0.000 | 0.124 | 0.000 | 0.085 |
| 298.3 | A | 0.0000 -0.1214 0.0000 | 0.000 | 0.008 | 0.000 | 0.000 | 0.000 | 0.000 | 0.003 |
| 299.7 | A | 0.0000 -0.1823 0.0000 | 0.000 | 0.019 | 0.000 | 0.000 | 0.000 | 0.000 | 0.006 |
| 300.7 | B | 0.2502 0.0000 -0.0571 | 0.035 | 0.000 | 0.002 | 0.000 | -0.008 | 0.000 | 0.012 |
| 303.7 | B | -0.0417 0.0000 0.1538 | 0.001 | 0.000 | 0.013 | 0.000 | -0.004 | 0.000 | 0.005 |
| 304.5 | A | 0.0000 -0.3179 0.0000 | 0.000 | 0.056 | 0.000 | 0.000 | 0.000 | 0.000 | 0.019 |
| 306.5 | A | 0.0000 0.2442 0.0000 | 0.000 | 0.032 | 0.000 | 0.000 | 0.000 | 0.000 | 0.011 |
| 308.0 | B | 0.0932 0.0000 0.9137 | 0.005 | 0.000 | 0.450 | 0.000 | 0.046 | 0.000 | 0.151 |
| 312.6 | B | -0.3698 0.0000 0.2473 | 0.071 | 0.000 | 0.032 | 0.000 | -0.048 | 0.000 | 0.034 |
| 313.4 | A | 0.0000 -0.0217 0.0000 | 0.000 | 0.000 | 0.000 | 0.000 | 0.000 | 0.000 | 0.000 |
| 320.0 | B | -0.2133 0.0000 -0.1751 | 0.023 | 0.000 | 0.015 | 0.000 | 0.019 | 0.000 | 0.013 |
| 322.2 | B | -1.1017 0.0000 0.2340 | 0.597 | 0.000 | 0.027 | 0.000 | -0.127 | 0.000 | 0.208 |
| 322.7 | A | 0.0000 0.0546 0.0000 | 0.000 | 0.001 | 0.000 | 0.000 | 0.000 | 0.000 | 0.000 |
| 325.5 | A | 0.0000 0.3762 0.0000 | 0.000 | 0.068 | 0.000 | 0.000 | 0.000 | 0.000 | 0.023 |
| 326.4 | A | 0.0000 0.0388 0.0000 | 0.000 | 0.001 | 0.000 | 0.000 | 0.000 | 0.000 | 0.000 |
| 327.0 | B | 0.2628 0.0000 0.1817 | 0.033 | 0.000 | 0.016 | 0.000 | 0.023 | 0.000 | 0.016 |
| 329.1 | B | -0.1856 0.0000 -0.1244 | 0.016 | 0.000 | 0.007 | 0.000 | 0.011 | 0.000 | 0.008 |
| 332.8 | A | 0.0000 -0.1387 0.0000 | 0.000 | 0.009 | 0.000 | 0.000 | 0.000 | 0.000 | 0.003 |
| 332.8 | B | -0.6376 0.0000 -0.0444 | 0.187 | 0.000 | 0.001 | 0.000 | 0.013 | 0.000 | 0.063 |
| 334.4 | B | -0.2725 0.0000 0.0336 | 0.034 | 0.000 | 0.001 | 0.000 | -0.004 | 0.000 | 0.011 |
| 336.2 | A | 0.0000 0.1463 0.0000 | 0.000 | 0.010 | 0.000 | 0.000 | 0.000 | 0.000 | 0.003 |
| 341.7 | A | 0.0000 0.0390 0.0000 | 0.000 | 0.001 | 0.000 | 0.000 | 0.000 | 0.000 | 0.000 |
| 342.3 | B | -0.1595 0.0000 0.2740 | 0.011 | 0.000 | 0.033 | 0.000 | -0.019 | 0.000 | 0.015 |
| 351.5 | A | 0.0000 -0.4116 0.0000 | 0.000 | 0.070 | 0.000 | 0.000 | 0.000 | 0.000 | 0.023 |
| 354.0 | B | 0.0829 0.0000 0.0594 | 0.003 | 0.000 | 0.001 | 0.000 | 0.002 | 0.000 | 0.001 |
| 354.9 | A | 0.0000 -0.5961 0.0000 | 0.000 | 0.144 | 0.000 | 0.000 | 0.000 | 0.000 | 0.048 |
| 356.3 | A | 0.0000 0.9713 0.0000 | 0.000 | 0.380 | 0.000 | 0.000 | 0.000 | 0.000 | 0.127 |
| 359.0 | B | 0.2038 0.0000 0.3262 | 0.016 | 0.000 | 0.042 | 0.000 | 0.026 | 0.000 | 0.020 |
| 361.4 | B | -0.0063 0.0000 -0.1732 | 0.000 | 0.000 | 0.012 | 0.000 | 0.000 | 0.000 | 0.004 |
| 361.5 | A | 0.0000 0.1016 0.0000 | 0.000 | 0.004 | 0.000 | 0.000 | 0.000 | 0.000 | 0.001 |
| 365.6 | A | 0.0000 0.2373 0.0000 | 0.000 | 0.022 | 0.000 | 0.000 | 0.000 | 0.000 | 0.007 |
| 370.4 | B | -0.0838 0.0000 -0.4258 | 0.003 | 0.000 | 0.068 | 0.000 | 0.013 | 0.000 | 0.023 |
| 372.6 | B | -0.0580 0.0000 -0.3936 | 0.001 | 0.000 | 0.057 | 0.000 | 0.008 | 0.000 | 0.019 |
| 377.2 | A | 0.0000 0.1617 0.0000 | 0.000 | 0.009 | 0.000 | 0.000 | 0.000 | 0.000 | 0.003 |
| 385.8 | B | 0.0272 0.0000 -0.1787 | 0.000 | 0.000 | 0.011 | 0.000 | -0.002 | 0.000 | 0.004 |
| 396.2 | B | -0.0166 0.0000 -0.1944 | 0.000 | 0.000 | 0.012 | 0.000 | 0.001 | 0.000 | 0.004 |
| 397.7 | A | 0.0000 -0.1035 0.0000 | 0.000 | 0.003 | 0.000 | 0.000 | 0.000 | 0.000 | 0.001 |
| 401.2 | B | -0.0012 0.0000 0.5655 | 0.000 | 0.000 | 0.102 | 0.000 | 0.000 | 0.000 | 0.034 |
| 401.6 | A | 0.0000 0.1650 0.0000 | 0.000 | 0.009 | 0.000 | 0.000 | 0.000 | 0.000 | 0.003 |
| 411.6 | A | 0.0000 -0.4762 0.0000 | 0.000 | 0.068 | 0.000 | 0.000 | 0.000 | 0.000 | 0.023 |
| 423.9 | A | 0.0000 0.0934 0.0000 | 0.000 | 0.002 | 0.000 | 0.000 | 0.000 | 0.000 | 0.001 |
| 428.3 | B | 0.0255 0.0000 -0.3093 | 0.000 | 0.000 | 0.027 | 0.000 | -0.002 | 0.000 | 0.009 |
| 434.2 | A | 0.0000 -0.0440 0.0000 | 0.000 | 0.001 | 0.000 | 0.000 | 0.000 | 0.000 | 0.000 |
| 436.3 | B | -0.0121 0.0000 0.5486 | 0.000 | 0.000 | 0.081 | 0.000 | -0.002 | 0.000 | 0.027 |
| 446.4 | B | 0.0413 0.0000 0.1984 | 0.000 | 0.000 | 0.010 | 0.000 | 0.002 | 0.000 | 0.004 |
| 458.8 | A | 0.0000 -0.1777 0.0000 | 0.000 | 0.008 | 0.000 | 0.000 | 0.000 | 0.000 | 0.003 |
| 459.6 | B | 0.0187 0.0000 0.1355 | 0.000 | 0.000 | 0.004 | 0.000 | 0.001 | 0.000 | 0.002 |
| 491.9 | B | -0.0119 0.0000 -0.0840 | 0.000 | 0.000 | 0.001 | 0.000 | 0.000 | 0.000 | 0.001 |
| 492.2 | A | 0.0000 0.0385 0.0000 | 0.000 | 0.000 | 0.000 | 0.000 | 0.000 | 0.000 | 0.000 |
| 508.3 | A | 0.0000 -0.1986 0.0000 | 0.000 | 0.008 | 0.000 | 0.000 | 0.000 | 0.000 | 0.003 |
| 511.5 | B | -0.0244 0.0000 -0.0613 | 0.000 | 0.000 | 0.001 | 0.000 | 0.000 | 0.000 | 0.000 |
| 526.0 | A | 0.0000 0.5911 0.0000 | 0.000 | 0.065 | 0.000 | 0.000 | 0.000 | 0.000 | 0.022 |
| 539.9 | B | 0.1072 0.0000 -0.3144 | 0.002 | 0.000 | 0.017 | 0.000 | -0.006 | 0.000 | 0.006 |

With ε∞, the static permittivity is:

```
 5.877   0.000  -0.002
 0.000   7.534   0.000
-0.002   0.000   6.924
```

Its principal values are 5.88, 6.92 and 7.53, with a mean of 6.78, of which the lattice gives 64%. It is the value at fixed cell shape, harmonic and at 0 K.

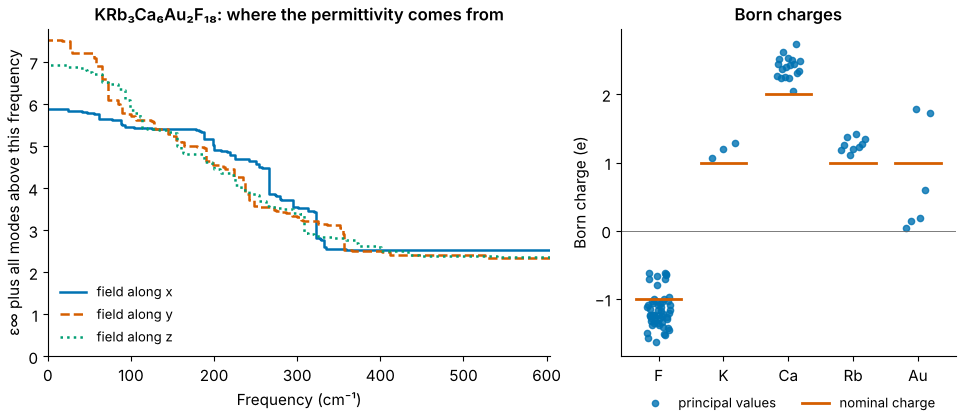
Left: the diagonal entries of the permittivity of ordering F1-1 (P2_1), as ε∞ plus what each real polar mode adds, summed from the highest mode down, so that they reach the static values at zero frequency. Right: the three principal values of the Born charge of each site, by element.

#### Longitudinal modes

A long longitudinal wave of polarisation carries its own field, which stiffens it. For a wave along the unit vector q, the dynamical matrix gains 4π(e²/4πε₀) (q·p)(q·p)′/(V q·ε∞·q) between any two polar modes. The table has the polar modes' frequencies in cm⁻¹, in order, without that field and for waves along each axis. A row needn't be one mode throughout, since the field mixes them.

| No field | q along x | q along y | q along z |
| --- | --- | --- | --- |
| 17.0 | 17.0 | 17.0 | 17.0 |
| 24.4 | 24.4 | 24.4 | 24.4 |
| 26.6 | 26.6 | 26.9 | 26.6 |
| 29.1 | 29.1 | 29.2 | 29.1 |
| 31.8 | 31.8 | 31.8 | 31.8 |
| 37.7 | 37.7 | 37.7 | 37.7 |
| 37.8 | 37.8 | 37.8 | 37.8 |
| 40.9 | 41.0 | 40.9 | 41.0 |
| 41.9 | 41.9 | 41.9 | 41.9 |
| 44.8 | 44.8 | 44.8 | 44.8 |
| 46.0 | 46.0 | 46.0 | 46.1 |
| 47.3 | 47.4 | 47.3 | 47.4 |
| 49.9 | 49.9 | 49.9 | 50.0 |
| 50.0 | 50.0 | 50.0 | 50.0 |
| 53.4 | 53.4 | 53.4 | 53.5 |
| 55.3 | 55.3 | 55.6 | 55.3 |
| 56.0 | 56.0 | 56.0 | 56.0 |
| 58.6 | 58.6 | 59.2 | 58.6 |
| 61.8 | 62.5 | 61.8 | 61.9 |
| 65.3 | 65.3 | 65.6 | 65.3 |
| 65.6 | 65.6 | 66.4 | 66.3 |
| 71.9 | 71.9 | 71.9 | 72.0 |
| 72.8 | 72.8 | 75.6 | 72.8 |
| 76.3 | 76.3 | 76.3 | 76.4 |
| 77.4 | 77.4 | 77.4 | 77.4 |
| 77.4 | 77.5 | 77.4 | 77.4 |
| 80.1 | 80.1 | 80.1 | 80.1 |
| 84.5 | 84.5 | 84.7 | 84.5 |
| 84.7 | 84.7 | 85.1 | 85.1 |
| 86.7 | 86.7 | 86.7 | 86.7 |
| 88.4 | 88.7 | 88.4 | 88.5 |
| 88.7 | 88.9 | 88.7 | 88.9 |
| 88.9 | 89.2 | 90.5 | 88.9 |
| 92.6 | 93.1 | 92.6 | 93.8 |
| 93.8 | 93.8 | 93.9 | 93.8 |
| 95.1 | 95.1 | 95.3 | 95.1 |
| 99.3 | 99.3 | 99.3 | 99.6 |
| 99.6 | 99.6 | 100.0 | 100.9 |
| 104.2 | 104.3 | 104.2 | 104.8 |
| 105.4 | 105.4 | 106.0 | 105.4 |
| 106.2 | 106.2 | 106.2 | 106.2 |
| 106.2 | 106.3 | 106.5 | 106.2 |
| 111.0 | 111.0 | 111.0 | 111.4 |
| 111.4 | 111.4 | 111.5 | 111.4 |
| 113.0 | 113.0 | 113.0 | 116.0 |
| 116.4 | 116.4 | 116.5 | 116.4 |
| 116.5 | 116.5 | 116.5 | 116.5 |
| 118.8 | 118.8 | 118.8 | 119.3 |
| 123.9 | 123.9 | 124.0 | 123.9 |
| 124.0 | 124.0 | 124.1 | 124.1 |
| 125.1 | 125.2 | 125.1 | 125.1 |
| 126.5 | 126.5 | 126.5 | 126.5 |
| 127.7 | 127.7 | 128.2 | 127.7 |
| 129.5 | 129.5 | 130.9 | 129.5 |
| 133.8 | 133.8 | 133.8 | 134.0 |
| 138.7 | 138.7 | 138.7 | 138.8 |
| 142.9 | 142.9 | 142.9 | 142.9 |
| 144.9 | 145.0 | 144.9 | 145.0 |
| 145.0 | 145.0 | 146.1 | 145.3 |
| 149.9 | 149.9 | 150.2 | 149.9 |
| 151.4 | 151.4 | 151.4 | 151.5 |
| 154.5 | 154.5 | 155.3 | 154.5 |
| 155.3 | 155.3 | 155.7 | 157.9 |
| 160.5 | 160.5 | 160.8 | 160.5 |
| 160.8 | 160.8 | 161.1 | 161.4 |
| 162.0 | 162.0 | 162.0 | 163.8 |
| 163.8 | 163.8 | 164.7 | 164.4 |
| 164.7 | 164.7 | 164.7 | 165.1 |
| 165.1 | 165.1 | 165.7 | 165.5 |
| 171.1 | 171.2 | 171.1 | 171.1 |
| 175.4 | 175.4 | 175.5 | 175.4 |
| 178.2 | 178.3 | 178.2 | 178.2 |
| 179.1 | 179.1 | 179.2 | 179.1 |
| 180.2 | 180.2 | 180.3 | 180.2 |
| 181.6 | 181.8 | 181.6 | 181.6 |
| 184.1 | 184.1 | 184.2 | 184.1 |
| 184.4 | 184.6 | 184.4 | 184.4 |
| 188.0 | 188.4 | 188.0 | 188.4 |
| 188.4 | 189.7 | 188.5 | 190.0 |
| 190.0 | 190.0 | 193.8 | 190.6 |
| 197.1 | 197.1 | 197.1 | 197.8 |
| 198.1 | 198.1 | 198.6 | 198.1 |
| 198.9 | 198.9 | 198.9 | 198.9 |
| 198.9 | 199.4 | 200.0 | 198.9 |
| 200.0 | 202.9 | 200.4 | 202.0 |
| 205.2 | 205.2 | 205.2 | 205.2 |
| 207.7 | 207.9 | 207.7 | 208.5 |
| 208.6 | 209.2 | 208.6 | 209.3 |
| 210.4 | 210.4 | 210.9 | 210.4 |
| 212.7 | 212.7 | 213.6 | 212.7 |
| 215.8 | 215.9 | 215.8 | 216.1 |
| 218.6 | 219.8 | 218.6 | 219.2 |
| 222.2 | 222.2 | 222.3 | 222.2 |
| 224.4 | 224.4 | 225.0 | 224.4 |
| 225.0 | 226.7 | 226.6 | 228.4 |
| 232.6 | 232.8 | 232.6 | 234.8 |
| 234.8 | 234.8 | 235.3 | 235.6 |
| 237.1 | 237.1 | 240.4 | 237.1 |
| 242.2 | 242.4 | 242.2 | 242.4 |
| 242.4 | 242.8 | 245.5 | 244.9 |
| 247.9 | 247.9 | 250.0 | 247.9 |
| 250.0 | 250.0 | 250.9 | 250.3 |
| 250.9 | 251.0 | 251.0 | 250.9 |
| 251.0 | 251.6 | 253.9 | 251.0 |
| 253.9 | 254.6 | 254.0 | 255.1 |
| 255.1 | 255.1 | 257.7 | 257.0 |
| 257.7 | 257.9 | 260.5 | 257.9 |
| 262.4 | 262.4 | 262.4 | 263.2 |
| 263.2 | 263.2 | 263.4 | 265.8 |
| 266.7 | 267.0 | 266.7 | 267.0 |
| 267.0 | 270.6 | 267.0 | 268.8 |
| 270.8 | 272.0 | 270.8 | 271.1 |
| 272.0 | 273.2 | 273.3 | 272.0 |
| 273.6 | 273.6 | 273.7 | 273.6 |
| 273.7 | 274.2 | 274.4 | 273.7 |
| 274.4 | 274.7 | 274.6 | 274.7 |
| 274.7 | 276.8 | 275.9 | 275.6 |
| 279.7 | 280.3 | 279.7 | 279.8 |
| 280.3 | 280.7 | 280.3 | 280.3 |
| 281.1 | 282.0 | 281.1 | 281.5 |
| 282.0 | 283.5 | 283.2 | 282.0 |
| 284.5 | 285.5 | 284.5 | 284.9 |
| 286.5 | 286.5 | 287.7 | 286.5 |
| 293.5 | 293.5 | 294.6 | 293.5 |
| 294.6 | 298.1 | 295.9 | 296.4 |
| 298.3 | 298.3 | 298.6 | 298.3 |
| 299.7 | 299.7 | 300.5 | 299.7 |
| 300.7 | 302.2 | 300.7 | 300.7 |
| 303.7 | 303.8 | 303.7 | 303.8 |
| 304.5 | 304.5 | 305.6 | 304.5 |
| 306.5 | 306.5 | 308.0 | 306.5 |
| 308.0 | 308.1 | 310.4 | 312.2 |
| 312.6 | 313.4 | 312.6 | 313.4 |
| 313.4 | 313.5 | 313.4 | 319.3 |
| 320.0 | 320.1 | 320.0 | 321.4 |
| 322.2 | 322.7 | 322.2 | 322.7 |
| 322.7 | 325.5 | 322.8 | 325.5 |
| 325.5 | 326.4 | 326.4 | 326.1 |
| 326.4 | 326.6 | 327.0 | 326.4 |
| 327.0 | 328.8 | 328.0 | 328.8 |
| 329.1 | 330.6 | 329.1 | 332.7 |
| 332.8 | 332.8 | 332.8 | 332.8 |
| 332.8 | 334.2 | 333.1 | 334.3 |
| 334.4 | 336.2 | 334.4 | 336.2 |
| 336.2 | 341.7 | 336.6 | 336.7 |
| 341.7 | 342.1 | 341.7 | 341.7 |
| 342.3 | 351.5 | 342.3 | 347.1 |
| 351.5 | 353.8 | 352.0 | 351.5 |
| 354.0 | 354.9 | 354.0 | 354.1 |
| 354.9 | 356.3 | 355.3 | 354.9 |
| 356.3 | 358.2 | 359.0 | 356.3 |
| 359.0 | 361.4 | 361.4 | 360.5 |
| 361.4 | 361.5 | 361.5 | 361.5 |
| 361.5 | 365.6 | 365.2 | 363.0 |
| 365.6 | 370.2 | 370.4 | 365.6 |
| 370.4 | 372.6 | 372.6 | 371.6 |
| 372.6 | 377.2 | 376.8 | 377.2 |
| 377.2 | 385.7 | 385.8 | 382.4 |
| 385.8 | 396.2 | 395.8 | 387.9 |
| 396.2 | 397.7 | 396.2 | 396.8 |
| 397.7 | 401.2 | 399.0 | 397.7 |
| 401.2 | 401.6 | 401.2 | 401.6 |
| 401.6 | 411.6 | 403.9 | 411.6 |
| 411.6 | 422.1 | 423.5 | 415.7 |
| 423.9 | 423.9 | 428.3 | 423.9 |
| 428.3 | 428.6 | 434.0 | 430.3 |
| 434.2 | 434.2 | 436.3 | 434.2 |
| 436.3 | 436.3 | 442.0 | 445.3 |
| 446.4 | 446.6 | 446.4 | 458.0 |
| 458.8 | 458.8 | 459.6 | 458.8 |
| 459.6 | 459.7 | 461.9 | 471.1 |
| 491.9 | 491.9 | 491.9 | 492.2 |
| 492.2 | 492.2 | 492.2 | 492.5 |
| 508.3 | 508.3 | 509.3 | 508.3 |
| 511.5 | 511.5 | 511.5 | 511.7 |
| 526.0 | 526.0 | 539.9 | 526.0 |
| 539.9 | 540.3 | 541.2 | 544.0 |

The Lyddane–Sachs–Teller relation checks the bookkeeping: the product of the squared frequencies with the field, over that without it, has to equal ε(0)/ε∞ along q. Along x the product is 2.332, and 5.877/2.520 = 2.332. Along y the product is 3.222, and 7.534/2.339 = 3.222. Along z the product is 2.925, and 6.924/2.367 = 2.925.

Over all directions the highest polar vibration reaches 544 cm⁻¹, against 540 without the field.

#### Error bars

The mean of ε∞ is 2.41 ± 0.01. None of the tests changes it in these digits.

The mean static permittivity is 6.78 ± 0.02. Worked out again, it changes by 0.019 with every frequency raised by 0.16%, as the tests moved the first frozen mode, with its noise added in quadrature; by 0.004 with the Born charges raised by the program's estimate of their error. In quadrature those give 0.019.

The error bars are numerical, and rounded up. They leave out the functional's own error, which is usually the larger, and all effects of temperature.

### Ordering F1-10 (P1)

#### The electrons' response

A steady field polarises the electrons while the nuclei stay where they are. Density-functional perturbation theory gives that response, local fields included, here in r²SCAN in our DFT code, starting from a mesh of 5×2×1 k-points. The cell is the one that was relaxed for the vibrations, in r²SCAN+rVV10, and the axes are its Cartesian ones. The gap in this run is 3.00 eV.

It printed the following, with the sites numbered from 0 in the order F1, F2, F3, F4, F5, F6, F7, F8, F9, F10, F11, F12, F13, F14, F15, F16, F17, F18, F19, F20, F21, F22, F23, F24, F25, F26, F27, F28, F29, F30, F31, F32, F33, F34, F35, F36, K1, K2, Ca1, Ca2, Ca3, Ca4, Ca5, Ca6, Ca7, Ca8, Ca9, Ca10, Ca11, Ca12, Rb1, Rb2, Rb3, Rb4, Rb5, Rb6, Au1, Au2, Au3, Au4.

```
  ε∞ (high-frequency dielectric tensor):
        2.512645    -0.002830     0.000321
       -0.002830     2.360005    -0.005079
        0.000321    -0.005079     2.338257
  Born effective charges Z* (e; rows j = field, columns β = displacement):
    site 0:
        -1.10343   -0.00200   -0.00677
        -0.00437   -1.49616   -0.06295
        -0.01209   -0.01125   -1.11108
    site 1:
        -0.62209   -0.00926   -0.03450
        -0.02612   -1.21136   -0.54756
        -0.03421   -0.29072   -1.06001
    site 2:
        -1.24873    0.00341   -0.00299
         0.00431   -1.23345   -0.01783
        -0.00249   -0.03071   -1.14816
    site 3:
        -1.30824    0.00438   -0.00919
         0.00737   -1.26254    0.01343
        -0.00702   -0.03329   -1.02670
    site 4:
        -1.24131   -0.00829   -0.00510
        -0.01085   -1.17144    0.15488
        -0.00102    0.15434   -1.24219
    site 5:
        -1.34574   -0.02686   -0.01284
        -0.02937   -1.20276   -0.10656
        -0.01622   -0.11183   -1.03935
    site 6:
        -1.26290    0.00000    0.00368
        -0.00258   -0.99867    0.03018
         0.00526   -0.02590   -1.32955
    site 7:
        -0.67339   -0.02763    0.08564
        -0.02343   -0.80115    0.05466
         0.09025    0.16035   -1.53290
    site 8:
        -1.12474   -0.03794    0.01815
        -0.03280   -1.23919   -0.09078
         0.00915   -0.12913   -1.24517
    site 9:
        -1.36948    0.00054    0.02923
        -0.00749   -1.12644   -0.02582
         0.02282   -0.11489   -1.18277
    site 10:
        -1.18107    0.00251   -0.00020
         0.00174   -1.20175   -0.08857
         0.00336   -0.06965   -1.18984
    site 11:
        -1.31431    0.00067    0.02786
         0.00085   -1.04606   -0.01389
         0.03052   -0.02694   -1.26894
    site 12:
        -1.22439    0.00240   -0.00273
         0.00069   -1.29148    0.20312
         0.00019    0.19445   -1.10716
    site 13:
        -0.72961   -0.06389    0.15299
        -0.08657   -0.84605    0.43742
         0.14470    0.28043   -1.21233
    site 14:
        -0.67604   -0.05321   -0.14088
        -0.03891   -0.68728   -0.08940
        -0.18162   -0.27009   -1.45472
    site 15:
        -1.03224    0.01513    0.00230
         0.01527   -1.27654    0.00857
         0.00503    0.00959   -1.28731
    site 16:
        -1.21255    0.00231    0.01265
         0.00135   -0.96562   -0.04252
         0.00594   -0.00856   -1.42839
    site 17:
        -1.15484    0.01149    0.01905
         0.03015   -1.38938   -0.19623
         0.02780   -0.12363   -1.16592
    site 18:
        -0.66293   -0.01640    0.05478
        -0.01924   -1.18101    0.46763
         0.04744    0.30542   -1.10765
    site 19:
        -1.06360   -0.00543    0.01253
        -0.01056   -1.53540    0.07654
         0.01454    0.03497   -1.06433
    site 20:
        -1.34292   -0.05042    0.02992
        -0.05448   -1.24350    0.14219
         0.03353    0.15134   -1.05179
    site 21:
        -1.17196    0.00320   -0.00536
         0.01224   -1.38399    0.17687
        -0.01312    0.09625   -1.14873
    site 22:
        -0.66401   -0.01729   -0.04660
        -0.01293   -0.78865    0.02096
        -0.05175   -0.15023   -1.59725
    site 23:
        -1.24222    0.00467    0.00194
         0.00556   -1.23149    0.01663
        -0.00044    0.03817   -1.16315
    site 24:
        -1.26001    0.00234    0.00069
        -0.00013   -1.04559   -0.00196
        -0.00172    0.05585   -1.30899
    site 25:
        -1.24452   -0.00569    0.00991
        -0.00475   -1.14342   -0.14078
         0.00429   -0.14446   -1.28477
    site 26:
        -1.22662    0.00358    0.00217
         0.00149   -1.29058   -0.18296
        -0.00250   -0.18959   -1.10126
    site 27:
        -1.38183   -0.00288   -0.02552
        -0.01120   -1.09522    0.07948
        -0.01776    0.13888   -1.16567
    site 28:
        -1.03986    0.02379   -0.00410
         0.02094   -1.28274   -0.00914
        -0.01040   -0.01331   -1.27459
    site 29:
        -1.31553   -0.00244   -0.02491
        -0.00157   -1.05991    0.02609
        -0.03051    0.03034   -1.24959
    site 30:
        -1.12776   -0.03596   -0.05967
        -0.02481   -1.22364    0.07380
        -0.05940    0.10090   -1.29210
    site 31:
        -0.71716   -0.04505   -0.10732
        -0.06924   -0.97494   -0.54441
        -0.09842   -0.30220   -1.15507
    site 32:
        -0.70383   -0.09238    0.20294
        -0.07023   -0.71165    0.12319
         0.23324    0.24430   -1.46948
    site 33:
        -1.17749    0.00354   -0.00204
         0.00095   -1.20462    0.08744
        -0.00739    0.07382   -1.19501
    site 34:
        -1.21281    0.00356   -0.01388
         0.00314   -0.99097    0.03446
        -0.00712    0.01029   -1.41511
    site 35:
        -1.32132    0.00677    0.00781
         0.00811   -1.28462   -0.04045
         0.00660    0.01378   -1.03706
    site 36:
         1.13311   -0.01441    0.01433
        -0.01939    1.31101   -0.05020
         0.00068   -0.02377    1.19844
    site 37:
         1.17824    0.03742   -0.02576
         0.04665    1.12199    0.06417
        -0.00005    0.07053    1.25719
    site 38:
         2.46462   -0.02407    0.02612
        -0.01166    2.28037   -0.05780
         0.03666   -0.02991    2.47285
    site 39:
         2.62180   -0.01158    0.00110
        -0.01263    2.35126    0.04770
        -0.00283    0.07878    2.26161
    site 40:
         2.41251   -0.00846    0.00294
        -0.00271    2.27279    0.03947
         0.00582    0.10349    2.48619
    site 41:
         2.41908   -0.00084    0.00068
        -0.00842    2.45688    0.04239
        -0.00351    0.11290    2.27433
    site 42:
         2.44258   -0.02083   -0.01547
        -0.03065    2.72299    0.13709
        -0.00536    0.09142    2.06094
    site 43:
         2.33012    0.00503   -0.01081
         0.00493    2.36325    0.08359
        -0.01549    0.06780    2.43596
    site 44:
         2.43717   -0.02522   -0.03840
        -0.01400    2.26895    0.03655
        -0.03863    0.04273    2.49519
    site 45:
         2.41156   -0.00588   -0.00502
         0.00000    2.29384   -0.06071
        -0.00491   -0.11920    2.48591
    site 46:
         2.61985   -0.02354    0.00700
        -0.02688    2.35010   -0.05082
         0.01489   -0.07617    2.26080
    site 47:
         2.42216   -0.00898    0.00484
        -0.01109    2.48672   -0.04398
         0.00774   -0.09944    2.26230
    site 48:
         2.45367   -0.04323    0.01834
        -0.06830    2.68907   -0.14237
         0.01039   -0.13423    2.08413
    site 49:
         2.34858    0.00499    0.01571
         0.00828    2.37645   -0.06464
         0.02664   -0.06149    2.41978
    site 50:
         1.19507   -0.00017   -0.00241
         0.00955    1.29348   -0.11063
        -0.00699   -0.13495    1.25816
    site 51:
         1.26926    0.00488    0.01044
         0.00230    1.30549    0.06410
         0.01567    0.03326    1.25089
    site 52:
         1.17700   -0.01318   -0.01009
        -0.01943    1.36477    0.02691
        -0.00222   -0.01701    1.25747
    site 53:
         1.19623    0.00416    0.00696
         0.00998    1.27047    0.12356
         0.01149    0.15878    1.26153
    site 54:
         1.25403    0.01311   -0.01776
         0.00516    1.29597   -0.04166
        -0.02485   -0.02183    1.24471
    site 55:
         1.20923    0.08159    0.03429
         0.08402    1.19744   -0.03463
         0.01377   -0.03655    1.33450
    site 56:
         0.10983    0.14376    0.18862
         0.14609    0.38411    0.59056
         0.18935    0.63321    1.47162
    site 57:
         0.20289    0.07736   -0.19165
         0.08611    0.66615   -0.37634
        -0.19934   -0.41752    1.54127
    site 58:
         0.19402    0.04808    0.10970
         0.05956    0.67909    0.35536
         0.12099    0.35499    1.58600
    site 59:
         0.19883    0.18874   -0.29334
         0.19001    0.31660   -0.60341
        -0.27932   -0.62289    1.45229
  Z* charge neutrality: 7.866e-2 e pre-enforcement
  solved inside a basis spanned on kpoints, on 10×4×2 k-points, taken by the longest dipole's decay: ε∞ is read to err by 3.0e-2, Z* by 1.3e-1 e
```

From the change between its meshes, our DFT code puts the error of ε∞ at 0.03 and that of the charges at 0.13 e.

The principal values of the electronic permittivity ε∞ are 2.337, 2.361 and 2.513, with a mean of 2.404. Their square roots, 1.529, 1.537 and 1.585, are the refractive indices well below the gap and above the vibrations.

#### Born charges

A Born charge Z*(αβ) is the dipole along α that appears for each Å that the atom moves along β, which is also the force along β in a field along α. The charges have to sum to zero over the cell. Our DFT code's raw ones missed that by 0.079 e, which it took off itself. The printed tensors come to the following in e, for one atom of each site:

| Site | Atoms | Mean | Principal values of the symmetric part |
| --- | --- | --- | --- |
| F1 | 1 | -1.237 | -1.50 -1.11 -1.10 |
| F2 | 1 | -0.964 | -1.56 -0.71 -0.62 |
| F3 | 1 | -1.210 | -1.25 -1.24 -1.14 |
| F4 | 1 | -1.199 | -1.31 -1.26 -1.03 |
| F5 | 1 | -1.218 | -1.37 -1.24 -1.05 |
| F6 | 1 | -1.196 | -1.36 -1.25 -0.98 |
| F7 | 1 | -1.197 | -1.33 -1.26 -1.00 |
| F8 | 1 | -1.002 | -1.56 -0.79 -0.66 |
| F9 | 1 | -1.203 | -1.35 -1.16 -1.09 |
| F10 | 1 | -1.226 | -1.37 -1.23 -1.08 |
| F11 | 1 | -1.191 | -1.28 -1.18 -1.12 |
| F12 | 1 | -1.210 | -1.33 -1.26 -1.04 |
| F13 | 1 | -1.208 | -1.42 -1.22 -0.98 |
| F14 | 1 | -0.929 | -1.47 -0.69 -0.62 |
| F15 | 1 | -0.939 | -1.53 -0.66 -0.64 |
| F16 | 1 | -1.199 | -1.29 -1.27 -1.03 |
| F17 | 1 | -1.202 | -1.43 -1.21 -0.96 |
| F18 | 1 | -1.237 | -1.48 -1.15 -1.08 |
| F19 | 1 | -0.984 | -1.54 -0.76 -0.65 |
| F20 | 1 | -1.221 | -1.54 -1.07 -1.05 |
| F21 | 1 | -1.213 | -1.39 -1.27 -0.97 |
| F22 | 1 | -1.235 | -1.45 -1.17 -1.09 |
| F23 | 1 | -1.017 | -1.61 -0.78 -0.66 |
| F24 | 1 | -1.212 | -1.25 -1.24 -1.15 |
| F25 | 1 | -1.205 | -1.31 -1.26 -1.04 |
| F26 | 1 | -1.224 | -1.37 -1.24 -1.05 |
| F27 | 1 | -1.206 | -1.40 -1.23 -0.99 |
| F28 | 1 | -1.214 | -1.38 -1.24 -1.01 |
| F29 | 1 | -1.199 | -1.29 -1.27 -1.04 |
| F30 | 1 | -1.208 | -1.33 -1.24 -1.06 |
| F31 | 1 | -1.214 | -1.36 -1.20 -1.08 |
| F32 | 1 | -0.949 | -1.51 -0.71 -0.63 |
| F33 | 1 | -0.962 | -1.57 -0.69 -0.62 |
| F34 | 1 | -1.192 | -1.28 -1.18 -1.12 |
| F35 | 1 | -1.206 | -1.42 -1.21 -0.99 |
| F36 | 1 | -1.214 | -1.32 -1.28 -1.04 |
| K1 | 1 | 1.214 | 1.13 1.19 1.32 |
| K2 | 1 | 1.186 | 1.08 1.20 1.29 |
| Ca1 | 1 | 2.406 | 2.27 2.44 2.51 |
| Ca2 | 1 | 2.412 | 2.23 2.38 2.62 |
| Ca3 | 1 | 2.390 | 2.25 2.41 2.51 |
| Ca4 | 1 | 2.383 | 2.25 2.42 2.49 |
| Ca5 | 1 | 2.409 | 2.04 2.44 2.74 |
| Ca6 | 1 | 2.376 | 2.31 2.34 2.48 |
| Ca7 | 1 | 2.400 | 2.26 2.42 2.52 |
| Ca8 | 1 | 2.397 | 2.26 2.41 2.52 |
| Ca9 | 1 | 2.410 | 2.23 2.38 2.62 |
| Ca10 | 1 | 2.390 | 2.24 2.42 2.51 |
| Ca11 | 1 | 2.409 | 2.05 2.44 2.73 |
| Ca12 | 1 | 2.382 | 2.32 2.36 2.47 |
| Rb1 | 1 | 1.249 | 1.15 1.19 1.40 |
| Rb2 | 1 | 1.275 | 1.22 1.27 1.34 |
| Rb3 | 1 | 1.266 | 1.18 1.26 1.37 |
| Rb4 | 1 | 1.243 | 1.12 1.20 1.41 |
| Rb5 | 1 | 1.265 | 1.22 1.26 1.32 |
| Rb6 | 1 | 1.247 | 1.11 1.29 1.34 |
| Au1 | 1 | 0.655 | 0.04 0.15 1.78 |
| Au2 | 1 | 0.803 | 0.17 0.51 1.72 |
| Au3 | 1 | 0.820 | 0.18 0.56 1.72 |
| Au4 | 1 | 0.656 | 0.02 0.16 1.79 |

The mean Born charges are -1.16 on F (nominally -1), +1.20 on K (nominally +1), +2.40 on Ca (nominally +2), +1.26 on Rb (nominally +1) and +0.73 on Au (nominally +1). A Born charge differs from the ion's own charge because electrons shift along the bonds as their lengths change. The nominal charges are only those assumed for the formula, and needn't be the ions' own.

#### The lattice's part

In a slow field the ions move too, along the modes that were calculated for the vibrations at Γ. A mode with the mass-weighted eigenvector e has the dipole p(α) = Σ Z*(αβ) e(β)/√m, summed over the atoms, and adds 4π(e²/4πε₀) p(α) p(β)/(V ω²) to the permittivity, where e²/4πε₀ = 14.400 eV Å.

For the mode that adds most, at 11 cm⁻¹ (A), |p|² is 0.00165 e²/amu, ω² is 0.00042 eV/Å²/amu and V is 964.40 Å³. So it adds 4π × 14.400 × 0.00165/(964.40 × 0.00042) = 0.735 to the trace, or 0.245 to the mean. All the real modes that carry a dipole follow.

| cm⁻¹ | Symmetry | Dipole p (e/√amu) | Δε xx | yy | zz | yz | xz | xy | Mean |
| --- | --- | --- | --- | --- | --- | --- | --- | --- | --- |
| 10.7 | A | 0.0244 -0.0324 0.0019 | 0.265 | 0.468 | 0.002 | -0.028 | 0.021 | -0.352 | 0.245 |
| 22.1 | A | -0.0011 -0.0279 -0.0071 | 0.000 | 0.081 | 0.005 | 0.021 | 0.001 | 0.003 | 0.029 |
| 25.9 | A | 0.0005 0.0099 -0.0055 | 0.000 | 0.007 | 0.002 | -0.004 | 0.000 | 0.000 | 0.003 |
| 28.7 | A | -0.0055 0.0036 -0.0678 | 0.002 | 0.001 | 0.285 | -0.015 | 0.023 | -0.001 | 0.096 |
| 31.7 | A | 0.0017 -0.0007 -0.0040 | 0.000 | 0.000 | 0.001 | 0.000 | 0.000 | 0.000 | 0.000 |
| 37.4 | A | -0.0197 0.0028 0.0231 | 0.014 | 0.000 | 0.019 | 0.002 | -0.017 | -0.002 | 0.011 |
| 38.4 | A | 0.0082 -0.0137 -0.0049 | 0.002 | 0.006 | 0.001 | 0.002 | -0.001 | -0.004 | 0.003 |
| 39.9 | A | 0.0224 -0.0176 0.0109 | 0.016 | 0.010 | 0.004 | -0.006 | 0.008 | -0.013 | 0.010 |
| 41.3 | A | 0.0046 -0.0134 0.0100 | 0.001 | 0.005 | 0.003 | -0.004 | 0.001 | -0.002 | 0.003 |
| 43.3 | A | -0.0159 0.0285 -0.0144 | 0.007 | 0.022 | 0.006 | -0.011 | 0.006 | -0.012 | 0.012 |
| 45.3 | A | -0.0055 -0.0276 -0.0087 | 0.001 | 0.019 | 0.002 | 0.006 | 0.001 | 0.004 | 0.007 |
| 46.8 | A | -0.0347 -0.0160 -0.0090 | 0.028 | 0.006 | 0.002 | 0.003 | 0.007 | 0.013 | 0.012 |
| 47.9 | A | -0.0056 0.0393 -0.0168 | 0.001 | 0.034 | 0.006 | -0.015 | 0.002 | -0.005 | 0.014 |
| 51.0 | A | -0.0222 0.0334 0.0227 | 0.010 | 0.022 | 0.010 | 0.015 | -0.010 | -0.015 | 0.014 |
| 52.7 | A | 0.0074 0.0108 -0.0248 | 0.001 | 0.002 | 0.011 | -0.005 | -0.003 | 0.001 | 0.005 |
| 55.8 | A | 0.0089 0.0312 -0.0652 | 0.001 | 0.016 | 0.070 | -0.033 | -0.010 | 0.005 | 0.029 |
| 56.5 | A | 0.0213 0.0176 0.0373 | 0.007 | 0.005 | 0.022 | 0.011 | 0.013 | 0.006 | 0.011 |
| 58.4 | A | -0.0172 -0.0095 -0.0576 | 0.004 | 0.001 | 0.050 | 0.008 | 0.015 | 0.002 | 0.018 |
| 63.9 | A | -0.0400 -0.0962 -0.1713 | 0.020 | 0.116 | 0.367 | 0.206 | 0.086 | 0.048 | 0.168 |
| 65.4 | A | 0.0898 0.0431 -0.0702 | 0.096 | 0.022 | 0.059 | -0.036 | -0.075 | 0.046 | 0.059 |
| 67.6 | A | 0.0546 -0.0897 0.0903 | 0.033 | 0.090 | 0.091 | -0.090 | 0.055 | -0.055 | 0.071 |
| 70.0 | A | -0.0082 -0.0655 -0.1068 | 0.001 | 0.045 | 0.119 | 0.073 | 0.009 | 0.006 | 0.055 |
| 72.7 | A | 0.0329 0.0072 -0.0322 | 0.010 | 0.001 | 0.010 | -0.002 | -0.010 | 0.002 | 0.007 |
| 73.6 | A | 0.0117 -0.0524 0.1865 | 0.001 | 0.026 | 0.327 | -0.092 | 0.021 | -0.006 | 0.118 |
| 75.7 | A | 0.1049 -0.0623 -0.0809 | 0.098 | 0.035 | 0.058 | 0.045 | -0.076 | -0.058 | 0.064 |
| 77.0 | A | -0.0335 0.0011 0.0552 | 0.010 | 0.000 | 0.026 | 0.001 | -0.016 | 0.000 | 0.012 |
| 80.7 | A | -0.0215 -0.0198 -0.0151 | 0.004 | 0.003 | 0.002 | 0.002 | 0.003 | 0.003 | 0.003 |
| 81.3 | A | 0.0181 -0.0198 -0.1031 | 0.003 | 0.003 | 0.082 | 0.016 | -0.014 | -0.003 | 0.029 |
| 85.2 | A | 0.0046 0.0577 -0.0837 | 0.000 | 0.023 | 0.049 | -0.034 | -0.003 | 0.002 | 0.024 |
| 86.6 | A | -0.0352 0.0036 0.0306 | 0.008 | 0.000 | 0.006 | 0.001 | -0.007 | -0.001 | 0.005 |
| 87.4 | A | -0.0231 0.0919 -0.1024 | 0.004 | 0.056 | 0.070 | -0.063 | 0.016 | -0.014 | 0.043 |
| 88.4 | A | 0.0771 -0.0977 -0.0918 | 0.039 | 0.062 | 0.055 | 0.059 | -0.046 | -0.049 | 0.052 |
| 89.3 | A | -0.0551 -0.1273 0.0155 | 0.019 | 0.104 | 0.002 | -0.013 | -0.005 | 0.045 | 0.042 |
| 93.8 | A | 0.0523 -0.1249 0.0219 | 0.016 | 0.091 | 0.003 | -0.016 | 0.007 | -0.038 | 0.036 |
| 94.6 | A | -0.0180 -0.0494 -0.0728 | 0.002 | 0.014 | 0.030 | 0.021 | 0.007 | 0.005 | 0.015 |
| 97.0 | A | 0.0062 -0.1107 0.0573 | 0.000 | 0.066 | 0.018 | -0.034 | 0.002 | -0.004 | 0.028 |
| 99.1 | A | 0.0025 -0.1123 -0.0704 | 0.000 | 0.066 | 0.026 | 0.041 | -0.001 | -0.001 | 0.030 |
| 101.1 | A | 0.0291 -0.1390 0.0645 | 0.004 | 0.097 | 0.021 | -0.045 | 0.009 | -0.020 | 0.041 |
| 101.4 | A | 0.0238 -0.0564 -0.0319 | 0.003 | 0.016 | 0.005 | 0.009 | -0.004 | -0.007 | 0.008 |
| 104.7 | A | -0.0321 -0.0266 0.0017 | 0.005 | 0.003 | 0.000 | 0.000 | 0.000 | 0.004 | 0.003 |
| 106.0 | A | 0.0078 -0.0649 -0.0628 | 0.000 | 0.019 | 0.018 | 0.019 | -0.002 | -0.002 | 0.012 |
| 107.4 | A | -0.0386 0.0375 -0.0163 | 0.007 | 0.006 | 0.001 | -0.003 | 0.003 | -0.006 | 0.005 |
| 110.6 | A | -0.0067 -0.1133 0.0091 | 0.000 | 0.054 | 0.000 | -0.004 | 0.000 | 0.003 | 0.018 |
| 111.3 | A | 0.0079 -0.0048 -0.0029 | 0.000 | 0.000 | 0.000 | 0.000 | 0.000 | 0.000 | 0.000 |
| 113.1 | A | -0.0454 -0.0192 0.0118 | 0.008 | 0.001 | 0.001 | -0.001 | -0.002 | 0.003 | 0.003 |
| 115.0 | A | 0.0046 -0.0477 -0.0332 | 0.000 | 0.009 | 0.004 | 0.006 | -0.001 | -0.001 | 0.004 |
| 118.8 | A | 0.0003 0.1433 -0.0339 | 0.000 | 0.074 | 0.004 | -0.018 | 0.000 | 0.000 | 0.026 |
| 120.6 | A | -0.0048 -0.0544 -0.1242 | 0.000 | 0.010 | 0.054 | 0.024 | 0.002 | 0.001 | 0.022 |
| 122.6 | A | -0.0100 -0.1609 -0.1247 | 0.000 | 0.088 | 0.053 | 0.068 | 0.004 | 0.005 | 0.047 |
| 123.9 | A | 0.0028 -0.0508 -0.0237 | 0.000 | 0.009 | 0.002 | 0.004 | 0.000 | 0.000 | 0.003 |
| 125.4 | A | 0.0151 0.0267 0.0609 | 0.001 | 0.002 | 0.012 | 0.005 | 0.003 | 0.001 | 0.005 |
| 126.8 | A | -0.0206 -0.0270 -0.1064 | 0.001 | 0.002 | 0.036 | 0.009 | 0.007 | 0.002 | 0.013 |
| 128.8 | A | -0.0197 -0.0733 -0.0568 | 0.001 | 0.017 | 0.010 | 0.013 | 0.003 | 0.004 | 0.009 |
| 131.9 | A | 0.0035 0.0200 0.0531 | 0.000 | 0.001 | 0.008 | 0.003 | 0.001 | 0.000 | 0.003 |
| 134.2 | A | -0.0379 -0.1174 -0.0766 | 0.004 | 0.039 | 0.017 | 0.025 | 0.008 | 0.013 | 0.020 |
| 140.2 | A | -0.0243 -0.2162 -0.0258 | 0.002 | 0.121 | 0.002 | 0.014 | 0.002 | 0.014 | 0.042 |
| 142.5 | A | -0.0052 0.0115 0.0074 | 0.000 | 0.000 | 0.000 | 0.000 | 0.000 | 0.000 | 0.000 |
| 144.8 | A | -0.0469 -0.1350 0.1180 | 0.005 | 0.044 | 0.034 | -0.039 | -0.013 | 0.015 | 0.028 |
| 146.0 | A | 0.0055 0.0683 -0.1419 | 0.000 | 0.011 | 0.048 | -0.023 | -0.002 | 0.001 | 0.020 |
| 150.3 | A | 0.0070 0.0021 0.0123 | 0.000 | 0.000 | 0.000 | 0.000 | 0.000 | 0.000 | 0.000 |
| 152.3 | A | 0.0403 -0.0159 0.0205 | 0.004 | 0.001 | 0.001 | -0.001 | 0.002 | -0.001 | 0.002 |
| 154.3 | A | -0.0212 0.1540 -0.0286 | 0.001 | 0.051 | 0.002 | -0.009 | 0.001 | -0.007 | 0.018 |
| 155.8 | A | 0.0107 -0.2696 -0.0794 | 0.000 | 0.153 | 0.013 | 0.045 | -0.002 | -0.006 | 0.055 |
| 157.8 | A | -0.0067 -0.2004 0.3415 | 0.000 | 0.082 | 0.239 | -0.140 | -0.005 | 0.003 | 0.107 |
| 161.7 | A | 0.0202 0.0319 0.0611 | 0.001 | 0.002 | 0.007 | 0.004 | 0.002 | 0.001 | 0.003 |
| 163.1 | A | 0.0706 -0.1146 0.0241 | 0.010 | 0.025 | 0.001 | -0.005 | 0.003 | -0.016 | 0.012 |
| 165.1 | A | -0.0094 -0.0277 0.1182 | 0.000 | 0.001 | 0.026 | -0.006 | -0.002 | 0.000 | 0.009 |
| 165.6 | A | -0.1102 -0.0885 -0.0892 | 0.023 | 0.015 | 0.015 | 0.015 | 0.018 | 0.018 | 0.017 |
| 166.5 | A | -0.0493 0.0138 0.1047 | 0.004 | 0.000 | 0.020 | 0.003 | -0.010 | -0.001 | 0.008 |
| 169.2 | A | -0.0438 -0.0039 0.0472 | 0.003 | 0.000 | 0.004 | 0.000 | -0.004 | 0.000 | 0.002 |
| 171.4 | A | -0.0541 0.1293 0.1259 | 0.005 | 0.029 | 0.028 | 0.028 | -0.012 | -0.012 | 0.021 |
| 173.7 | A | -0.0645 -0.0595 0.1092 | 0.007 | 0.006 | 0.020 | -0.011 | -0.012 | 0.006 | 0.011 |
| 177.6 | A | -0.0784 -0.1324 -0.0071 | 0.010 | 0.028 | 0.000 | 0.002 | 0.001 | 0.017 | 0.013 |
| 179.0 | A | 0.0513 -0.0247 -0.0020 | 0.004 | 0.001 | 0.000 | 0.000 | 0.000 | -0.002 | 0.002 |
| 180.6 | A | -0.0345 0.0615 0.0555 | 0.002 | 0.006 | 0.005 | 0.005 | -0.003 | -0.003 | 0.004 |
| 182.2 | A | 0.1875 0.0199 -0.0490 | 0.054 | 0.001 | 0.004 | -0.001 | -0.014 | 0.006 | 0.019 |
| 183.6 | A | -0.1268 -0.1469 -0.0522 | 0.024 | 0.033 | 0.004 | 0.012 | 0.010 | 0.028 | 0.020 |
| 185.8 | A | 0.2408 0.1970 -0.0378 | 0.086 | 0.057 | 0.002 | -0.011 | -0.013 | 0.070 | 0.048 |
| 187.0 | A | -0.2611 -0.2963 -0.1238 | 0.099 | 0.128 | 0.022 | 0.054 | 0.047 | 0.113 | 0.083 |
| 190.3 | A | -0.0462 0.0635 -0.4745 | 0.003 | 0.006 | 0.317 | -0.042 | 0.031 | -0.004 | 0.109 |
| 191.7 | A | 0.1684 -0.1181 -0.1682 | 0.039 | 0.019 | 0.039 | 0.028 | -0.039 | -0.028 | 0.033 |
| 194.0 | A | 0.0534 0.0465 0.0111 | 0.004 | 0.003 | 0.000 | 0.001 | 0.001 | 0.003 | 0.002 |
| 197.7 | A | 0.0419 0.0459 0.0392 | 0.002 | 0.003 | 0.002 | 0.002 | 0.002 | 0.003 | 0.002 |
| 199.6 | A | 0.1896 -0.3111 0.0958 | 0.046 | 0.124 | 0.012 | -0.038 | 0.023 | -0.076 | 0.061 |
| 200.8 | A | 0.2837 -0.0129 -0.1193 | 0.102 | 0.000 | 0.018 | 0.002 | -0.043 | -0.005 | 0.040 |
| 205.6 | A | -0.0077 0.0206 -0.0233 | 0.000 | 0.001 | 0.001 | -0.001 | 0.000 | 0.000 | 0.000 |
| 208.8 | A | -0.0071 0.2312 -0.0286 | 0.000 | 0.063 | 0.001 | -0.008 | 0.000 | -0.002 | 0.021 |
| 210.2 | A | 0.1398 -0.0305 0.0812 | 0.023 | 0.001 | 0.008 | -0.003 | 0.013 | -0.005 | 0.010 |
| 212.7 | A | 0.0280 -0.0146 0.0030 | 0.001 | 0.000 | 0.000 | 0.000 | 0.000 | 0.000 | 0.000 |
| 213.4 | A | -0.0962 0.0060 0.1901 | 0.010 | 0.000 | 0.041 | 0.001 | -0.021 | -0.001 | 0.017 |
| 218.1 | A | 0.2916 -0.1611 0.0673 | 0.091 | 0.028 | 0.005 | -0.012 | 0.021 | -0.050 | 0.041 |
| 219.0 | A | 0.1506 -0.1414 -0.0183 | 0.024 | 0.021 | 0.000 | 0.003 | -0.003 | -0.023 | 0.015 |
| 221.6 | A | -0.0877 -0.0071 -0.1991 | 0.008 | 0.000 | 0.041 | 0.001 | 0.018 | 0.001 | 0.016 |
| 224.2 | A | 0.2468 0.1582 0.2271 | 0.062 | 0.025 | 0.052 | 0.036 | 0.057 | 0.040 | 0.047 |
| 225.7 | A | -0.1777 -0.2963 0.1975 | 0.032 | 0.088 | 0.039 | -0.059 | -0.035 | 0.053 | 0.053 |
| 231.9 | A | 0.0137 0.4325 -0.2259 | 0.000 | 0.177 | 0.048 | -0.093 | -0.003 | 0.006 | 0.075 |
| 236.3 | A | 0.0079 -0.1563 -0.2045 | 0.000 | 0.022 | 0.038 | 0.029 | -0.001 | -0.001 | 0.020 |
| 239.9 | A | -0.2040 -0.0842 0.5844 | 0.037 | 0.006 | 0.303 | -0.044 | -0.106 | 0.015 | 0.115 |
| 241.6 | A | 0.2207 0.2293 0.3857 | 0.043 | 0.046 | 0.130 | 0.077 | 0.074 | 0.044 | 0.073 |
| 243.3 | A | -0.1455 -0.1031 -0.1788 | 0.018 | 0.009 | 0.028 | 0.016 | 0.022 | 0.013 | 0.018 |
| 245.2 | A | -0.2138 0.1220 -0.1422 | 0.039 | 0.013 | 0.017 | -0.015 | 0.026 | -0.022 | 0.023 |
| 248.8 | A | -0.2184 0.0515 0.2543 | 0.039 | 0.002 | 0.053 | 0.011 | -0.046 | -0.009 | 0.032 |
| 249.4 | A | -0.0770 0.0458 -0.3622 | 0.005 | 0.002 | 0.108 | -0.014 | 0.023 | -0.003 | 0.038 |
| 250.0 | A | 0.0563 0.1677 0.0892 | 0.003 | 0.023 | 0.006 | 0.012 | 0.004 | 0.008 | 0.011 |
| 255.1 | A | 0.0823 -0.3542 -0.0313 | 0.005 | 0.098 | 0.001 | 0.009 | -0.002 | -0.023 | 0.035 |
| 255.8 | A | 0.0028 0.1081 -0.1375 | 0.000 | 0.009 | 0.015 | -0.012 | 0.000 | 0.000 | 0.008 |
| 259.0 | A | 0.2277 -0.2118 -0.0493 | 0.039 | 0.034 | 0.002 | 0.008 | -0.009 | -0.037 | 0.025 |
| 259.4 | A | 0.1525 0.4676 -0.0248 | 0.018 | 0.166 | 0.000 | -0.009 | -0.003 | 0.054 | 0.061 |
| 261.9 | A | -0.1345 -0.0628 -0.0892 | 0.013 | 0.003 | 0.006 | 0.004 | 0.009 | 0.006 | 0.007 |
| 265.2 | A | -0.2044 0.1484 0.1787 | 0.030 | 0.016 | 0.023 | 0.019 | -0.026 | -0.022 | 0.023 |
| 266.7 | A | -0.7769 -0.0373 0.0527 | 0.433 | 0.001 | 0.002 | -0.001 | -0.029 | 0.021 | 0.145 |
| 269.3 | A | -0.1230 -0.1017 0.1628 | 0.011 | 0.007 | 0.019 | -0.012 | -0.014 | 0.009 | 0.012 |
| 270.9 | A | 0.2612 0.0931 0.2976 | 0.047 | 0.006 | 0.062 | 0.019 | 0.054 | 0.017 | 0.038 |
| 271.7 | A | -0.0363 0.0260 0.0197 | 0.001 | 0.000 | 0.000 | 0.000 | 0.000 | -0.001 | 0.001 |
| 272.7 | A | -0.2228 0.1815 0.0194 | 0.034 | 0.023 | 0.000 | 0.002 | -0.003 | -0.028 | 0.019 |
| 273.7 | A | 0.1145 -0.0492 -0.0567 | 0.009 | 0.002 | 0.002 | 0.002 | -0.004 | -0.004 | 0.004 |
| 274.9 | A | -0.2247 -0.1059 0.0215 | 0.034 | 0.008 | 0.000 | -0.002 | -0.003 | 0.016 | 0.014 |
| 279.8 | A | 0.2067 0.0571 -0.0134 | 0.028 | 0.002 | 0.000 | -0.001 | -0.002 | 0.008 | 0.010 |
| 281.5 | A | 0.0065 0.0714 0.0665 | 0.000 | 0.003 | 0.003 | 0.003 | 0.000 | 0.000 | 0.002 |
| 283.0 | A | 0.0854 -0.0704 0.1452 | 0.005 | 0.003 | 0.013 | -0.007 | 0.008 | -0.004 | 0.007 |
| 284.7 | A | -0.1844 0.0603 0.0309 | 0.021 | 0.002 | 0.001 | 0.001 | -0.004 | -0.007 | 0.008 |
| 286.0 | A | 0.0304 0.2089 -0.0639 | 0.001 | 0.027 | 0.003 | -0.008 | -0.001 | 0.004 | 0.010 |
| 288.7 | A | 0.0250 -0.1337 -0.0702 | 0.000 | 0.011 | 0.003 | 0.006 | -0.001 | -0.002 | 0.005 |
| 293.6 | A | 0.1251 -0.1576 -0.4263 | 0.009 | 0.015 | 0.108 | 0.040 | -0.032 | -0.012 | 0.044 |
| 297.1 | A | -0.5356 0.3703 -0.2301 | 0.166 | 0.079 | 0.031 | -0.049 | 0.071 | -0.115 | 0.092 |
| 298.5 | A | 0.0661 0.0063 0.1553 | 0.003 | 0.000 | 0.014 | 0.001 | 0.006 | 0.000 | 0.005 |
| 301.3 | A | 0.0015 0.1154 0.0995 | 0.000 | 0.007 | 0.006 | 0.006 | 0.000 | 0.000 | 0.004 |
| 302.8 | A | -0.1404 -0.0778 0.0803 | 0.011 | 0.003 | 0.004 | -0.003 | -0.006 | 0.006 | 0.006 |
| 304.0 | A | -0.0519 0.2393 0.2011 | 0.001 | 0.032 | 0.022 | 0.027 | -0.006 | -0.007 | 0.018 |
| 304.5 | A | -0.0653 0.0169 -0.1010 | 0.002 | 0.000 | 0.006 | -0.001 | 0.004 | -0.001 | 0.003 |
| 306.6 | A | -0.0205 -0.6142 0.2074 | 0.000 | 0.205 | 0.023 | -0.069 | -0.002 | 0.007 | 0.076 |
| 309.0 | A | 0.0206 0.6393 0.1395 | 0.000 | 0.218 | 0.010 | 0.048 | 0.002 | 0.007 | 0.076 |
| 312.0 | A | -0.3612 0.0648 0.0715 | 0.068 | 0.002 | 0.003 | 0.002 | -0.014 | -0.012 | 0.024 |
| 315.4 | A | 0.4136 0.1477 -0.0584 | 0.088 | 0.011 | 0.002 | -0.004 | -0.012 | 0.031 | 0.034 |
| 319.4 | A | -0.1058 0.1863 0.0268 | 0.006 | 0.017 | 0.000 | 0.002 | -0.001 | -0.010 | 0.008 |
| 321.6 | A | -0.7902 -0.1458 -0.0671 | 0.308 | 0.010 | 0.002 | 0.005 | 0.026 | 0.057 | 0.107 |
| 323.4 | A | 0.3693 -0.0363 0.2873 | 0.067 | 0.001 | 0.040 | -0.005 | 0.052 | -0.007 | 0.036 |
| 324.9 | A | -0.5263 0.0000 0.2239 | 0.134 | 0.000 | 0.024 | 0.000 | -0.057 | 0.000 | 0.053 |
| 326.7 | A | 0.0380 0.1402 0.0711 | 0.001 | 0.009 | 0.002 | 0.005 | 0.001 | 0.003 | 0.004 |
| 328.0 | A | 0.0117 0.1883 -0.0411 | 0.000 | 0.017 | 0.001 | -0.004 | 0.000 | 0.001 | 0.006 |
| 329.4 | A | -0.4041 -0.0484 0.0579 | 0.077 | 0.001 | 0.002 | -0.001 | -0.011 | 0.009 | 0.026 |
| 332.9 | A | -0.3013 0.0769 0.1410 | 0.042 | 0.003 | 0.009 | 0.005 | -0.020 | -0.011 | 0.018 |
| 333.7 | A | 0.6256 -0.0049 0.0828 | 0.179 | 0.000 | 0.003 | 0.000 | 0.024 | -0.001 | 0.061 |
| 334.2 | A | 0.0633 0.0228 -0.0683 | 0.002 | 0.000 | 0.002 | -0.001 | -0.002 | 0.001 | 0.001 |
| 335.4 | A | 0.0554 -0.0377 -0.2095 | 0.001 | 0.001 | 0.020 | 0.004 | -0.005 | -0.001 | 0.007 |
| 341.2 | A | 0.1435 0.1531 0.0230 | 0.009 | 0.010 | 0.000 | 0.002 | 0.001 | 0.010 | 0.007 |
| 342.9 | A | 0.1109 0.2092 0.0513 | 0.005 | 0.019 | 0.001 | 0.005 | 0.002 | 0.010 | 0.008 |
| 351.2 | A | 0.0083 -0.0357 0.5159 | 0.000 | 0.001 | 0.110 | -0.008 | 0.002 | 0.000 | 0.037 |
| 352.7 | A | -0.0488 0.0401 0.5098 | 0.001 | 0.001 | 0.107 | 0.008 | -0.010 | -0.001 | 0.036 |
| 354.1 | A | 0.1010 0.0504 0.5814 | 0.004 | 0.001 | 0.138 | 0.012 | 0.024 | 0.002 | 0.048 |
| 357.2 | A | -0.0689 -0.0499 0.6632 | 0.002 | 0.001 | 0.176 | -0.013 | -0.018 | 0.001 | 0.060 |
| 358.7 | A | -0.2155 0.2482 0.1769 | 0.018 | 0.024 | 0.012 | 0.017 | -0.015 | -0.021 | 0.018 |
| 361.5 | A | -0.0789 0.1992 -0.0832 | 0.002 | 0.015 | 0.003 | -0.006 | 0.003 | -0.006 | 0.007 |
| 362.4 | A | -0.0328 0.2333 -0.0745 | 0.000 | 0.021 | 0.002 | -0.007 | 0.001 | -0.003 | 0.008 |
| 363.7 | A | -0.0203 -0.0331 -0.3043 | 0.000 | 0.000 | 0.036 | 0.004 | 0.002 | 0.000 | 0.012 |
| 369.7 | A | -0.1264 0.4918 -0.0673 | 0.006 | 0.090 | 0.002 | -0.012 | 0.003 | -0.023 | 0.033 |
| 372.3 | A | 0.0079 -0.2919 0.1113 | 0.000 | 0.031 | 0.005 | -0.012 | 0.000 | -0.001 | 0.012 |
| 378.2 | A | -0.0085 -0.0934 -0.1580 | 0.000 | 0.003 | 0.009 | 0.005 | 0.000 | 0.000 | 0.004 |
| 384.6 | A | 0.0090 0.2865 -0.0243 | 0.000 | 0.028 | 0.000 | -0.002 | 0.000 | 0.001 | 0.010 |
| 396.2 | A | 0.0261 -0.1297 0.0470 | 0.000 | 0.005 | 0.001 | -0.002 | 0.000 | -0.001 | 0.002 |
| 397.9 | A | -0.0127 -0.2023 -0.0780 | 0.000 | 0.013 | 0.002 | 0.005 | 0.000 | 0.001 | 0.005 |
| 398.8 | A | 0.0027 -0.3785 0.0538 | 0.000 | 0.046 | 0.001 | -0.007 | 0.000 | 0.000 | 0.016 |
| 401.7 | A | 0.0076 -0.3210 -0.2030 | 0.000 | 0.033 | 0.013 | 0.021 | 0.000 | -0.001 | 0.015 |
| 411.2 | A | 0.0116 -0.0138 0.4761 | 0.000 | 0.000 | 0.068 | -0.002 | 0.002 | 0.000 | 0.023 |
| 423.2 | A | 0.0116 0.0504 -0.0148 | 0.000 | 0.001 | 0.000 | 0.000 | 0.000 | 0.000 | 0.000 |
| 428.4 | A | -0.0274 -0.2403 0.0062 | 0.000 | 0.016 | 0.000 | 0.000 | 0.000 | 0.002 | 0.005 |
| 430.3 | A | -0.0292 -0.3558 0.0509 | 0.000 | 0.035 | 0.001 | -0.005 | 0.000 | 0.003 | 0.012 |
| 436.7 | A | 0.0087 0.3780 -0.0195 | 0.000 | 0.038 | 0.000 | -0.002 | 0.000 | 0.001 | 0.013 |
| 446.1 | A | -0.0429 0.2863 0.0377 | 0.000 | 0.021 | 0.000 | 0.003 | 0.000 | -0.003 | 0.007 |
| 463.1 | A | 0.0092 -0.1012 0.0988 | 0.000 | 0.002 | 0.002 | -0.002 | 0.000 | 0.000 | 0.002 |
| 475.4 | A | -0.0209 0.1328 0.1108 | 0.000 | 0.004 | 0.003 | 0.003 | -0.001 | -0.001 | 0.002 |
| 493.3 | A | -0.0086 0.0648 -0.0160 | 0.000 | 0.001 | 0.000 | 0.000 | 0.000 | 0.000 | 0.000 |
| 500.0 | A | -0.0030 0.0551 0.0010 | 0.000 | 0.001 | 0.000 | 0.000 | 0.000 | 0.000 | 0.000 |
| 513.0 | A | -0.0174 0.0090 0.1139 | 0.000 | 0.000 | 0.003 | 0.000 | 0.000 | 0.000 | 0.001 |
| 518.8 | A | -0.0273 0.0642 -0.1214 | 0.000 | 0.001 | 0.003 | -0.001 | 0.001 | 0.000 | 0.001 |
| 529.5 | A | 0.0105 -0.0580 -0.5989 | 0.000 | 0.001 | 0.065 | 0.006 | -0.001 | 0.000 | 0.022 |
| 544.6 | A | -0.1421 -0.3065 0.1036 | 0.003 | 0.016 | 0.002 | -0.005 | -0.003 | 0.007 | 0.007 |

With ε∞, the static permittivity is:

```
 6.197  -0.313   0.033
-0.313   7.350  -0.001
 0.033  -0.001   7.542
```

Its principal values are 6.12, 7.43 and 7.54, with a mean of 7.03, of which the lattice gives 66%. It is the value at fixed cell shape, harmonic and at 0 K.

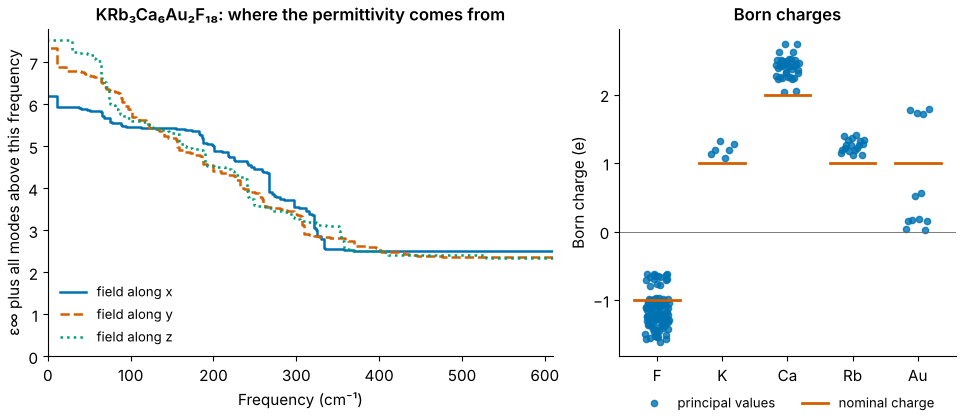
Left: the diagonal entries of the permittivity of ordering F1-10 (P1), as ε∞ plus what each real polar mode adds, summed from the highest mode down, so that they reach the static values at zero frequency. Right: the three principal values of the Born charge of each site, by element.

#### Longitudinal modes

A long longitudinal wave of polarisation carries its own field, which stiffens it. For a wave along the unit vector q, the dynamical matrix gains 4π(e²/4πε₀) (q·p)(q·p)′/(V q·ε∞·q) between any two polar modes. The table has the polar modes' frequencies in cm⁻¹, in order, without that field and for waves along each axis. A row needn't be one mode throughout, since the field mixes them.

| No field | q along x | q along y | q along z |
| --- | --- | --- | --- |
| 10.7 | 10.9 | 11.1 | 10.7 |
| 22.1 | 22.1 | 22.2 | 22.1 |
| 25.9 | 25.9 | 25.9 | 25.9 |
| 28.7 | 28.7 | 28.7 | 29.2 |
| 31.7 | 31.7 | 31.7 | 31.7 |
| 37.4 | 37.4 | 37.4 | 37.4 |
| 38.4 | 38.5 | 38.5 | 38.4 |
| 39.9 | 40.0 | 40.0 | 40.0 |
| 41.3 | 41.3 | 41.3 | 41.3 |
| 43.3 | 43.3 | 43.4 | 43.3 |
| 45.3 | 45.3 | 45.4 | 45.3 |
| 46.8 | 46.9 | 46.8 | 46.8 |
| 47.9 | 47.9 | 48.0 | 47.9 |
| 51.0 | 51.1 | 51.1 | 51.0 |
| 52.7 | 52.7 | 52.7 | 52.7 |
| 55.8 | 55.8 | 55.8 | 55.9 |
| 56.5 | 56.6 | 56.5 | 56.6 |
| 58.4 | 58.5 | 58.4 | 58.6 |
| 63.9 | 64.0 | 64.3 | 64.8 |
| 65.4 | 65.9 | 65.5 | 65.8 |
| 67.6 | 67.8 | 68.0 | 68.0 |
| 70.0 | 70.0 | 70.2 | 70.5 |
| 72.7 | 72.8 | 72.7 | 72.7 |
| 73.6 | 73.7 | 73.8 | 75.0 |
| 75.7 | 76.3 | 75.9 | 76.4 |
| 77.0 | 77.1 | 77.0 | 77.5 |
| 80.7 | 80.7 | 80.7 | 80.7 |
| 81.3 | 81.4 | 81.4 | 82.0 |
| 85.2 | 85.2 | 85.3 | 85.5 |
| 86.6 | 86.6 | 86.6 | 86.6 |
| 87.4 | 87.4 | 87.6 | 87.8 |
| 88.4 | 88.6 | 88.6 | 89.2 |
| 89.3 | 89.5 | 90.0 | 89.4 |
| 93.8 | 93.9 | 94.2 | 93.8 |
| 94.6 | 94.6 | 94.7 | 94.9 |
| 97.0 | 97.0 | 97.4 | 97.2 |
| 99.1 | 99.1 | 99.5 | 99.4 |
| 101.1 | 101.1 | 101.3 | 101.2 |
| 101.4 | 101.4 | 102.3 | 101.5 |
| 104.7 | 104.8 | 104.7 | 104.7 |
| 106.0 | 106.0 | 106.2 | 106.2 |
| 107.4 | 107.5 | 107.5 | 107.4 |
| 110.6 | 110.6 | 111.1 | 110.6 |
| 111.3 | 111.3 | 111.3 | 111.3 |
| 113.1 | 113.2 | 113.1 | 113.1 |
| 115.0 | 115.0 | 115.1 | 115.0 |
| 118.8 | 118.8 | 119.3 | 118.8 |
| 120.6 | 120.6 | 120.7 | 121.0 |
| 122.6 | 122.6 | 123.4 | 123.1 |
| 123.9 | 123.9 | 124.1 | 123.9 |
| 125.4 | 125.4 | 125.5 | 125.5 |
| 126.8 | 126.8 | 126.9 | 127.3 |
| 128.8 | 128.8 | 129.0 | 128.9 |
| 131.9 | 131.9 | 132.0 | 132.0 |
| 134.2 | 134.2 | 134.5 | 134.4 |
| 140.2 | 140.2 | 141.3 | 140.2 |
| 142.5 | 142.5 | 142.5 | 142.5 |
| 144.8 | 144.9 | 145.3 | 145.1 |
| 146.0 | 146.0 | 146.2 | 146.6 |
| 150.3 | 150.3 | 150.3 | 150.3 |
| 152.3 | 152.3 | 152.3 | 152.3 |
| 154.3 | 154.3 | 154.5 | 154.3 |
| 155.8 | 155.8 | 156.9 | 155.9 |
| 157.8 | 157.8 | 159.9 | 160.3 |
| 161.7 | 161.7 | 161.8 | 161.9 |
| 163.1 | 163.2 | 163.7 | 163.2 |
| 165.1 | 165.1 | 165.2 | 165.3 |
| 165.6 | 165.8 | 165.9 | 165.9 |
| 166.5 | 166.5 | 166.5 | 167.0 |
| 169.2 | 169.3 | 169.2 | 169.3 |
| 171.4 | 171.5 | 171.8 | 171.8 |
| 173.7 | 173.8 | 173.8 | 174.0 |
| 177.6 | 177.7 | 178.0 | 177.6 |
| 179.0 | 179.0 | 179.0 | 179.0 |
| 180.6 | 180.6 | 180.7 | 180.7 |
| 182.2 | 182.5 | 182.2 | 182.2 |
| 183.6 | 183.8 | 183.8 | 183.6 |
| 185.8 | 186.2 | 186.1 | 185.8 |
| 187.0 | 188.6 | 189.2 | 187.1 |
| 190.3 | 190.3 | 190.5 | 191.5 |
| 191.7 | 192.3 | 192.2 | 194.0 |
| 194.0 | 194.0 | 194.0 | 195.7 |
| 197.7 | 197.7 | 197.7 | 197.7 |
| 199.6 | 199.9 | 200.8 | 199.8 |
| 200.8 | 202.7 | 201.9 | 201.4 |
| 205.6 | 205.6 | 205.6 | 205.6 |
| 208.8 | 208.8 | 210.0 | 208.9 |
| 210.2 | 210.5 | 210.3 | 210.3 |
| 212.7 | 212.7 | 212.7 | 212.7 |
| 213.4 | 213.5 | 213.4 | 214.0 |
| 218.1 | 218.7 | 218.4 | 218.2 |
| 219.0 | 219.9 | 219.4 | 219.0 |
| 221.6 | 221.7 | 221.6 | 222.0 |
| 224.2 | 224.9 | 224.4 | 224.7 |
| 225.7 | 226.8 | 227.0 | 226.4 |
| 231.9 | 231.9 | 234.9 | 232.4 |
| 236.3 | 236.3 | 237.3 | 236.5 |
| 239.9 | 240.2 | 240.0 | 241.0 |
| 241.6 | 242.1 | 242.6 | 243.1 |
| 243.3 | 243.6 | 243.7 | 244.9 |
| 245.2 | 245.9 | 245.6 | 246.6 |
| 248.8 | 249.2 | 248.8 | 249.0 |
| 249.4 | 249.7 | 249.4 | 250.0 |
| 250.0 | 250.1 | 250.4 | 255.0 |
| 255.1 | 255.1 | 255.7 | 255.3 |
| 255.8 | 255.8 | 256.4 | 258.7 |
| 259.0 | 259.2 | 259.1 | 259.3 |
| 259.4 | 259.7 | 261.9 | 260.0 |
| 261.9 | 262.0 | 264.4 | 262.4 |
| 265.2 | 265.3 | 266.6 | 266.1 |
| 266.7 | 269.2 | 267.5 | 266.8 |
| 269.3 | 270.3 | 269.7 | 269.6 |
| 270.9 | 271.7 | 271.2 | 271.7 |
| 271.7 | 272.2 | 271.7 | 272.7 |
| 272.7 | 273.5 | 273.5 | 273.5 |
| 273.7 | 274.4 | 274.0 | 274.8 |
| 274.9 | 278.1 | 275.6 | 275.6 |
| 279.8 | 281.5 | 279.9 | 279.8 |
| 281.5 | 281.6 | 281.6 | 281.6 |
| 283.0 | 283.2 | 283.1 | 283.6 |
| 284.7 | 285.8 | 284.8 | 284.8 |
| 286.0 | 286.1 | 286.7 | 286.1 |
| 288.7 | 288.7 | 289.0 | 288.8 |
| 293.6 | 293.7 | 293.8 | 295.7 |
| 297.1 | 298.5 | 298.4 | 298.0 |
| 298.5 | 300.7 | 298.5 | 300.1 |
| 301.3 | 301.3 | 301.4 | 301.6 |
| 302.8 | 303.2 | 302.9 | 302.9 |
| 304.0 | 304.1 | 304.2 | 304.4 |
| 304.5 | 304.6 | 304.5 | 305.2 |
| 306.6 | 306.6 | 307.8 | 308.1 |
| 309.0 | 309.0 | 312.0 | 310.5 |
| 312.0 | 312.8 | 315.2 | 312.3 |
| 315.4 | 316.4 | 318.7 | 315.5 |
| 319.4 | 319.4 | 321.2 | 319.4 |
| 321.6 | 322.9 | 323.3 | 321.6 |
| 323.4 | 324.1 | 324.9 | 324.1 |
| 324.9 | 326.7 | 325.7 | 326.2 |
| 326.7 | 328.0 | 327.3 | 327.1 |
| 328.0 | 328.3 | 329.4 | 328.0 |
| 329.4 | 331.4 | 332.6 | 329.5 |
| 332.9 | 333.1 | 333.7 | 333.1 |
| 333.7 | 334.2 | 334.1 | 333.8 |
| 334.2 | 335.4 | 335.3 | 334.3 |
| 335.4 | 341.0 | 336.8 | 336.2 |
| 341.2 | 342.8 | 341.8 | 341.2 |
| 342.9 | 351.2 | 346.5 | 342.9 |
| 351.2 | 352.7 | 351.3 | 351.7 |
| 352.7 | 353.9 | 352.8 | 353.3 |
| 354.1 | 357.1 | 354.2 | 355.8 |
| 357.2 | 357.9 | 357.3 | 358.6 |
| 358.7 | 361.4 | 359.5 | 361.5 |
| 361.5 | 362.4 | 361.8 | 362.4 |
| 362.4 | 363.7 | 363.6 | 363.1 |
| 363.7 | 369.3 | 364.1 | 369.7 |
| 369.7 | 372.3 | 371.6 | 372.2 |
| 372.3 | 378.2 | 377.8 | 377.7 |
| 378.2 | 384.6 | 380.7 | 384.6 |
| 384.6 | 396.1 | 389.1 | 395.0 |
| 396.2 | 397.8 | 396.3 | 396.5 |
| 397.9 | 398.8 | 398.1 | 398.3 |
| 398.8 | 401.7 | 400.6 | 399.1 |
| 401.7 | 411.2 | 411.2 | 404.2 |
| 411.2 | 422.3 | 414.8 | 423.2 |
| 423.2 | 423.5 | 423.3 | 428.4 |
| 428.4 | 428.6 | 428.9 | 430.1 |
| 430.3 | 430.6 | 433.5 | 436.6 |
| 436.7 | 436.7 | 443.4 | 442.2 |
| 446.1 | 446.3 | 461.2 | 446.6 |
| 463.1 | 463.1 | 467.9 | 463.9 |
| 475.4 | 475.4 | 478.4 | 476.2 |
| 493.3 | 493.3 | 493.7 | 493.3 |
| 500.0 | 500.0 | 500.2 | 500.0 |
| 513.0 | 513.0 | 513.0 | 513.3 |
| 518.8 | 518.8 | 519.0 | 519.1 |
| 529.5 | 529.5 | 529.6 | 542.2 |
| 544.6 | 545.2 | 548.4 | 547.1 |

The Lyddane–Sachs–Teller relation checks the bookkeeping: the product of the squared frequencies with the field, over that without it, has to equal ε(0)/ε∞ along q. Along x the product is 2.466, and 6.197/2.513 = 2.466. Along y the product is 3.115, and 7.350/2.360 = 3.115. Along z the product is 3.226, and 7.542/2.338 = 3.226.

Over all directions the highest polar vibration reaches 550 cm⁻¹, against 545 without the field.

#### Error bars

The mean of ε∞ is 2.40 ± 0.03. Worked out again, it changes by 0.030 with ε∞ raised by the program's estimate of its error.

The mean static permittivity is 7.03 ± 0.47. Worked out again, it changes by 0.124 with every frequency raised by 1.21%, as the tests moved the first frozen mode, with its noise added in quadrature; by 0.452 with the Born charges raised by the program's estimate of their error; by 0.030 with ε∞ raised by the program's estimate of its error. In quadrature those give 0.470.

The error bars are numerical, and rounded up. They leave out the functional's own error, which is usually the larger, and all effects of temperature.

Weighted over these orderings, which stand for 96% of the polymorph, the mean of ε∞ is 2.41 ± 0.01, with a spread among them of 0.00, and that of the static permittivity is 6.8 ± 0.1, with a spread among them of 0.1.

```
Our DFT code, r²SCAN, ε∞ and the Born charges: 60 atoms (P2_1 at rest), 5×2×1 k-points, 500 eV, 8 s on one NVIDIA H100 GPU
Our DFT code, r²SCAN, ε∞ and the Born charges: 60 atoms (P1 at rest), 5×2×1 k-points, 500 eV, 3.2 min on one NVIDIA GB200 GPU
```

### Limits

The static value is harmonic, at 0 K and fixed cell shape, and leaves out any conduction by ions or electrons.

## Piezoelectricity, polarisation and second harmonics: polymorph F1 of KRb3Ca6Au2F18

Polymorph F1 of KRb3Ca6Au2F18 has several orderings, and each that is calculated stands for those nearest to it. At 300 K, ordering F1-1 (P2_1) stands for 82% and ordering F1-10 (P1) stands for 13% of the polymorph. Orderings that stand for the other 4% weren't taken further.

### Ordering F1-1 (P2_1)

#### Strained cells

The point group 2 has no inversion centre, so a strain can polarise the crystal. The relaxed cell was strained in each of the six ways, in both senses, with the atoms held at their fractional places. Each cell gave its polarisation as a Berry phase, its stress and its forces, in r²SCAN+rVV10 in our DFT code, on a mesh of 8×3×2 k-points. Shears are engineering strains, and a positive stress is a tension. The phases are along the cell's three vectors, in cycles, and only their changes mean anything. For each cell our DFT code printed the axis, the mesh, and the electronic, ionic and total phases, and returned the stress in GPa, as xx, yy, zz, yz, xz and xy, and the forces in eV/Å:

```
strain xx +1%
b1 8×3×2 0.00000000 260.00000000 260.00000000
b2 8×3×2 -0.00000000 260.00000000 260.00000000
b3 8×3×2 0.85459295 265.61508041 266.46967335
stress 1.0810 0.4121 0.3986 0.0000 0.0048 0.0000
F1 0.00069 0.00197 0.00054
F2 -0.00414 0.01698 0.00568
F3 0.00001 0.02243 0.02438
F4 -0.00295 -0.02474 -0.03381
F5 -0.00340 -0.04015 -0.02462
F6 -0.00586 0.02677 -0.04022
F7 -0.00038 0.04916 0.00192
F8 -0.00084 -0.00170 -0.02930
F9 -0.00095 0.02000 0.00952
F10 -0.01034 0.02587 -0.01644
F11 -0.00127 0.01020 -0.05500
F12 0.01668 -0.03441 -0.01303
F13 0.00191 0.01198 0.03242
F14 -0.00165 -0.00094 0.00102
F15 0.01353 -0.01187 -0.01336
F16 0.00745 -0.00238 0.01316
F17 -0.00096 -0.04081 -0.00110
F18 0.00196 -0.03663 0.05979
F19 0.00414 0.01698 -0.00568
F20 -0.00069 0.00197 -0.00054
F21 0.00586 0.02677 0.04022
F22 -0.00196 -0.03663 -0.05979
F23 0.00084 -0.00170 0.02930
F24 -0.00001 0.02243 -0.02438
F25 0.00038 0.04916 -0.00192
F26 0.00340 -0.04015 0.02462
F27 -0.00191 0.01198 -0.03242
F28 0.01034 0.02587 0.01644
F29 -0.00745 -0.00238 -0.01316
F30 -0.01668 -0.03441 0.01303
F31 0.00095 0.02000 -0.00952
F32 0.00165 -0.00094 -0.00102
F33 -0.01353 -0.01187 0.01336
F34 0.00127 0.01020 0.05500
F35 0.00096 -0.04081 0.00110
F36 0.00295 -0.02474 0.03381
K1 0.00009 -0.01926 0.00217
K2 -0.00009 -0.01926 -0.00217
Ca1 -0.01366 0.02246 0.02476
Ca2 -0.00204 0.02410 0.02084
Ca3 0.00042 -0.02887 0.01348
Ca4 0.00082 0.00972 -0.01417
Ca5 0.00176 -0.00871 -0.00849
Ca6 -0.00357 -0.00927 0.01992
Ca7 0.01366 0.02246 -0.02476
Ca8 -0.00042 -0.02887 -0.01348
Ca9 0.00204 0.02410 -0.02084
Ca10 -0.00082 0.00972 0.01417
Ca11 -0.00176 -0.00871 0.00849
Ca12 0.00357 -0.00927 -0.01992
Rb1 -0.00035 0.01395 -0.00393
Rb2 -0.00031 0.00715 0.02542
Rb3 0.00068 -0.00002 -0.00022
Rb4 0.00035 0.01395 0.00393
Rb5 0.00031 0.00715 -0.02542
Rb6 -0.00068 -0.00002 0.00022
Au1 -0.00003 -0.00001 0.00007
Au2 0.00012 -0.00293 -0.00004
Au3 -0.00012 -0.00293 0.00004
Au4 0.00003 -0.00001 -0.00007

strain xx -1%
b1 8×3×2 0.00000000 260.00000000 260.00000000
b2 8×3×2 0.00000000 260.00000000 260.00000000
b3 8×3×2 0.85493232 265.61508041 266.47001273
stress -1.1546 -0.4410 -0.4279 0.0000 -0.0048 0.0000
F1 -0.00090 -0.00231 0.00108
F2 0.00432 -0.01662 -0.00540
F3 -0.00019 -0.02335 -0.02758
F4 0.00296 0.02585 0.03848
F5 0.00325 0.04480 0.02744
F6 0.00602 -0.02892 0.04588
F7 0.00014 -0.05590 -0.00176
F8 0.00102 0.00111 0.03040
F9 0.00133 -0.02248 -0.00755
F10 0.00997 -0.02761 0.01934
F11 0.00117 -0.01092 0.06124
F12 -0.01669 0.03884 0.01234
F13 -0.00184 -0.01388 -0.03798
F14 0.00190 0.00275 0.00010
F15 -0.01278 0.01236 0.01348
F16 -0.00777 0.00219 -0.01653
F17 0.00106 0.04711 0.00231
F18 -0.00197 0.03801 -0.06556
F19 -0.00432 -0.01662 0.00540
F20 0.00090 -0.00231 -0.00108
F21 -0.00602 -0.02892 -0.04588
F22 0.00197 0.03801 0.06556
F23 -0.00102 0.00111 -0.03040
F24 0.00019 -0.02335 0.02758
F25 -0.00014 -0.05590 0.00176
F26 -0.00325 0.04480 -0.02744
F27 0.00184 -0.01388 0.03798
F28 -0.00997 -0.02761 -0.01934
F29 0.00777 0.00219 0.01653
F30 0.01669 0.03884 -0.01234
F31 -0.00133 -0.02248 0.00755
F32 -0.00190 0.00275 -0.00010
F33 0.01278 0.01236 -0.01348
F34 -0.00117 -0.01092 -0.06124
F35 -0.00106 0.04711 -0.00231
F36 -0.00296 0.02585 -0.03848
K1 0.00016 0.02149 -0.00322
K2 -0.00016 0.02149 0.00322
Ca1 0.01375 -0.02366 -0.02879
Ca2 0.00201 -0.02670 -0.02207
Ca3 -0.00048 0.03085 -0.01395
Ca4 -0.00050 -0.01113 0.01535
Ca5 -0.00172 0.00869 0.00813
Ca6 0.00339 0.01247 -0.02195
Ca7 -0.01375 -0.02366 0.02879
Ca8 0.00048 0.03085 0.01395
Ca9 -0.00201 -0.02670 0.02207
Ca10 0.00050 -0.01113 -0.01535
Ca11 0.00172 0.00869 -0.00813
Ca12 -0.00339 0.01247 0.02195
Rb1 0.00009 -0.01538 0.00371
Rb2 0.00060 -0.00771 -0.02634
Rb3 -0.00014 0.00025 0.00051
Rb4 -0.00009 -0.01538 -0.00371
Rb5 -0.00060 -0.00771 0.02634
Rb6 0.00014 0.00025 -0.00051
Au1 -0.00018 -0.00162 0.00080
Au2 0.00011 0.00141 0.00036
Au3 -0.00011 0.00141 -0.00036
Au4 0.00018 -0.00162 -0.00080

strain yy +1%
b1 8×3×2 0.00000000 260.00000000 260.00000000
b2 8×3×2 -0.00000000 260.00000000 260.00000000
b3 8×3×2 0.85449639 265.61508041 266.46957680
stress 0.4111 1.3799 0.4176 0.0000 -0.0303 0.0000
F1 0.00064 0.00166 -0.02171
F2 -0.01934 -0.15554 0.09426
F3 -0.00029 0.03814 -0.00386
F4 0.00018 -0.00964 -0.01476
F5 0.00018 -0.02428 -0.02385
F6 -0.00379 0.01047 -0.01673
F7 -0.00024 0.00209 -0.00078
F8 -0.01845 0.15523 0.10088
F9 0.00063 0.00969 -0.00727
F10 -0.00268 0.02631 -0.01911
F11 0.00088 -0.01175 0.02521
F12 0.00817 -0.04452 0.01521
F13 0.00035 -0.00084 -0.00217
F14 -0.02837 0.18037 0.10703
F15 -0.02682 -0.20009 0.09728
F16 -0.00063 -0.00234 -0.03603
F17 -0.00080 0.00948 0.00049
F18 -0.00235 -0.03482 -0.02083
F19 0.01934 -0.15554 -0.09426
F20 -0.00064 0.00166 0.02171
F21 0.00379 0.01047 0.01673
F22 0.00235 -0.03482 0.02083
F23 0.01845 0.15523 -0.10088
F24 0.00029 0.03814 0.00386
F25 0.00024 0.00209 0.00078
F26 -0.00018 -0.02428 0.02385
F27 -0.00035 -0.00084 0.00217
F28 0.00268 0.02631 0.01911
F29 0.00063 -0.00234 0.03603
F30 -0.00817 -0.04452 -0.01521
F31 -0.00063 0.00969 0.00727
F32 0.02837 0.18037 -0.10703
F33 0.02682 -0.20009 -0.09728
F34 -0.00088 -0.01175 -0.02521
F35 0.00080 0.00948 -0.00049
F36 -0.00018 -0.00964 0.01476
K1 0.00468 0.03434 -0.00787
K2 -0.00468 0.03434 0.00787
Ca1 -0.00966 0.05930 -0.00201
Ca2 0.00021 0.01969 0.03874
Ca3 0.00102 0.04266 -0.00356
Ca4 0.00057 0.00312 0.02544
Ca5 0.00090 0.00004 -0.00241
Ca6 0.00015 0.00939 0.01329
Ca7 0.00966 0.05930 0.00201
Ca8 -0.00102 0.04266 0.00356
Ca9 -0.00021 0.01969 -0.03874
Ca10 -0.00057 0.00312 -0.02544
Ca11 -0.00090 0.00004 0.00241
Ca12 -0.00015 0.00939 -0.01329
Rb1 -0.00316 -0.03379 -0.01405
Rb2 -0.00156 -0.02480 -0.01947
Rb3 -0.00130 -0.01723 0.02054
Rb4 0.00316 -0.03379 0.01405
Rb5 0.00156 -0.02480 0.01947
Rb6 0.00130 -0.01723 -0.02054
Au1 0.00165 0.00484 -0.01655
Au2 0.00283 -0.04713 0.00619
Au3 -0.00283 -0.04713 -0.00619
Au4 -0.00165 0.00484 0.01655

strain yy -1%
b1 8×3×2 -0.00000000 260.00000000 260.00000000
b2 8×3×2 0.00000000 260.00000000 260.00000000
b3 8×3×2 0.85504133 265.61508041 266.47012174
stress -0.4420 -1.4972 -0.4495 0.0000 0.0348 0.0000
F1 -0.00090 -0.00195 0.02404
F2 0.02162 0.17254 -0.10414
F3 0.00012 -0.04275 0.00680
F4 -0.00017 0.01128 0.01356
F5 -0.00043 0.02154 0.02603
F6 0.00433 -0.01201 0.01644
F7 -0.00004 0.00518 0.00056
F8 0.02106 -0.17246 -0.11551
F9 -0.00077 -0.00773 0.01026
F10 0.00232 -0.02565 0.01965
F11 -0.00103 0.01326 -0.02991
F12 -0.00828 0.04496 -0.01658
F13 -0.00029 0.00130 0.00322
F14 0.03196 -0.19530 -0.11830
F15 0.03049 0.21831 -0.11025
F16 0.00040 0.00141 0.04206
F17 0.00115 -0.01690 0.00007
F18 0.00250 0.03719 0.02530
F19 -0.02162 0.17254 0.10414
F20 0.00090 -0.00195 -0.02404
F21 -0.00433 -0.01201 -0.01644
F22 -0.00250 0.03719 -0.02530
F23 -0.02106 -0.17246 0.11551
F24 -0.00012 -0.04275 -0.00680
F25 0.00004 0.00518 -0.00056
F26 0.00043 0.02154 -0.02603
F27 0.00029 0.00130 -0.00322
F28 -0.00232 -0.02565 -0.01965
F29 -0.00040 0.00141 -0.04206
F30 0.00828 0.04496 0.01658
F31 0.00077 -0.00773 -0.01026
F32 -0.03196 -0.19530 0.11830
F33 -0.03049 0.21831 0.11025
F34 0.00103 0.01326 0.02991
F35 -0.00115 -0.01690 -0.00007
F36 0.00017 0.01128 -0.01356
K1 -0.00427 -0.03757 0.00591
K2 0.00427 -0.03757 -0.00591
Ca1 0.01051 -0.06035 0.00166
Ca2 -0.00026 -0.02110 -0.03869
Ca3 -0.00122 -0.04707 0.00262
Ca4 -0.00025 -0.00570 -0.02643
Ca5 -0.00091 -0.00051 0.00207
Ca6 -0.00052 -0.00590 -0.01365
Ca7 -0.01051 -0.06035 -0.00166
Ca8 0.00122 -0.04707 -0.00262
Ca9 0.00026 -0.02110 0.03869
Ca10 0.00025 -0.00570 0.02643
Ca11 0.00091 -0.00051 -0.00207
Ca12 0.00052 -0.00590 0.01365
Rb1 0.00310 0.03837 0.01349
Rb2 0.00197 0.02652 0.02095
Rb3 0.00197 0.01842 -0.02140
Rb4 -0.00310 0.03837 -0.01349
Rb5 -0.00197 0.02652 -0.02095
Rb6 -0.00197 0.01842 0.02140
Au1 -0.00217 -0.00913 0.01828
Au2 -0.00307 0.05180 -0.00592
Au3 0.00307 0.05180 0.00592
Au4 0.00217 -0.00913 -0.01828

strain zz +1%
b1 8×3×2 0.00000000 260.00000000 260.00000000
b2 8×3×2 0.00000000 260.00000000 260.00000000
b3 8×3×2 0.85462543 265.61508041 266.46970584
stress 0.3971 0.4198 1.0817 0.0000 -0.0096 0.0000
F1 -0.00021 -0.00744 0.12124
F2 -0.01098 -0.05671 -0.05191
F3 -0.00052 -0.00824 0.03607
F4 -0.00023 0.00116 -0.05459
F5 -0.00196 -0.00276 0.01919
F6 -0.00319 -0.00657 -0.05742
F7 0.00010 0.00493 0.00474
F8 -0.00577 0.02213 0.01201
F9 -0.00358 0.01383 0.05121
F10 0.00160 -0.00005 -0.03168
F11 -0.00201 -0.01231 -0.00643
F12 -0.00277 -0.02165 0.00383
F13 0.00038 0.00499 0.04181
F14 -0.01288 0.05118 0.01600
F15 -0.00070 -0.03530 0.01734
F16 0.00562 0.00172 -0.01730
F17 -0.00108 -0.00641 -0.00200
F18 0.00327 0.00596 0.03980
F19 0.01098 -0.05671 0.05191
F20 0.00021 -0.00744 -0.12124
F21 0.00319 -0.00657 0.05742
F22 -0.00327 0.00596 -0.03980
F23 0.00577 0.02213 -0.01201
F24 0.00052 -0.00824 -0.03607
F25 -0.00010 0.00493 -0.00474
F26 0.00196 -0.00276 -0.01919
F27 -0.00038 0.00499 -0.04181
F28 -0.00160 -0.00005 0.03168
F29 -0.00562 0.00172 0.01730
F30 0.00277 -0.02165 -0.00383
F31 0.00358 0.01383 -0.05121
F32 0.01288 0.05118 -0.01600
F33 0.00070 -0.03530 -0.01734
F34 0.00201 -0.01231 0.00643
F35 0.00108 -0.00641 0.00200
F36 0.00023 0.00116 0.05459
K1 -0.00687 0.01669 0.01510
K2 0.00687 0.01669 -0.01510
Ca1 0.00422 -0.00407 -0.03172
Ca2 -0.00307 -0.00310 -0.01215
Ca3 0.00058 0.01707 0.03320
Ca4 0.00051 -0.03011 -0.00660
Ca5 0.00620 0.01413 -0.04464
Ca6 -0.00021 0.03050 0.00911
Ca7 -0.00422 -0.00407 0.03172
Ca8 -0.00058 0.01707 -0.03320
Ca9 0.00307 -0.00310 0.01215
Ca10 -0.00051 -0.03011 0.00660
Ca11 -0.00620 0.01413 0.04464
Ca12 0.00021 0.03050 -0.00911
Rb1 0.00289 -0.01080 -0.00317
Rb2 0.00274 -0.00703 -0.01190
Rb3 0.00207 0.02463 -0.00110
Rb4 -0.00289 -0.01080 0.00317
Rb5 -0.00274 -0.00703 0.01190
Rb6 -0.00207 0.02463 0.00110
Au1 -0.00146 -0.00940 0.00239
Au2 -0.00242 0.01305 0.01991
Au3 0.00242 0.01305 -0.01991
Au4 0.00146 -0.00940 -0.00239

strain zz -1%
b1 8×3×2 -0.00000000 260.00000000 260.00000000
b2 8×3×2 0.00000000 260.00000000 260.00000000
b3 8×3×2 0.85491288 265.61508041 266.46999329
stress -0.4294 -0.4468 -1.1548 0.0000 0.0104 0.0000
F1 -0.00001 0.00863 -0.13726
F2 0.01237 0.06057 0.06448
F3 0.00033 0.00786 -0.03813
F4 0.00022 -0.00020 0.05675
F5 0.00209 0.00142 -0.02412
F6 0.00366 0.00544 0.05956
F7 -0.00034 -0.00508 -0.00656
F8 0.00618 -0.02179 -0.01238
F9 0.00477 -0.01276 -0.06124
F10 -0.00233 0.00177 0.03136
F11 0.00205 0.01292 0.00624
F12 0.00294 0.02193 0.00072
F13 -0.00030 -0.00375 -0.04066
F14 0.01381 -0.05122 -0.01372
F15 0.00112 0.03560 -0.01718
F16 -0.00626 -0.00190 0.01610
F17 0.00119 0.00679 0.00308
F18 -0.00350 -0.00572 -0.03869
F19 -0.01237 0.06057 -0.06448
F20 0.00001 0.00863 0.13726
F21 -0.00366 0.00544 -0.05956
F22 0.00350 -0.00572 0.03869
F23 -0.00618 -0.02179 0.01238
F24 -0.00033 0.00786 0.03813
F25 0.00034 -0.00508 0.00656
F26 -0.00209 0.00142 0.02412
F27 0.00030 -0.00375 0.04066
F28 0.00233 0.00177 -0.03136
F29 0.00626 -0.00190 -0.01610
F30 -0.00294 0.02193 -0.00072
F31 -0.00477 -0.01276 0.06124
F32 -0.01381 -0.05122 0.01372
F33 -0.00112 0.03560 0.01718
F34 -0.00205 0.01292 -0.00624
F35 -0.00119 0.00679 -0.00308
F36 -0.00022 -0.00020 -0.05675
K1 0.00789 -0.01667 -0.01708
K2 -0.00789 -0.01667 0.01708
Ca1 -0.00521 0.00126 0.03901
Ca2 0.00345 0.00275 0.01034
Ca3 -0.00064 -0.01843 -0.03465
Ca4 -0.00018 0.03177 0.00761
Ca5 -0.00724 -0.01690 0.04867
Ca6 -0.00005 -0.03084 -0.00875
Ca7 0.00521 0.00126 -0.03901
Ca8 0.00064 -0.01843 0.03465
Ca9 -0.00345 0.00275 -0.01034
Ca10 0.00018 0.03177 -0.00761
Ca11 0.00724 -0.01690 -0.04867
Ca12 0.00005 -0.03084 0.00875
Rb1 -0.00353 0.01062 0.00278
Rb2 -0.00279 0.00894 0.01594
Rb3 -0.00166 -0.02591 0.00068
Rb4 0.00353 0.01062 -0.00278
Rb5 0.00279 0.00894 -0.01594
Rb6 0.00166 -0.02591 -0.00068
Au1 0.00135 0.00886 -0.00077
Au2 0.00280 -0.01598 -0.01946
Au3 -0.00280 -0.01598 0.01946
Au4 -0.00135 0.00886 0.00077

strain yz +2%
b1 8×3×2 -0.00181323 260.00000000 259.99818677
b2 8×3×2 -0.00049834 260.00000000 259.99950166
b3 8×3×2 0.85476301 265.61508041 266.46984342
stress -0.0121 -0.0361 -0.0201 0.7064 0.0015 -0.0617
F1 -0.00507 -0.02200 -0.01234
F2 0.01400 0.20370 -0.07304
F3 0.00062 -0.00500 0.00196
F4 -0.00174 -0.01463 -0.02006
F5 -0.00457 -0.05401 -0.00841
F6 0.01421 -0.02212 0.00050
F7 -0.00207 0.00503 -0.00495
F8 -0.00871 0.16902 0.02271
F9 0.01526 -0.03363 0.02015
F10 0.01466 -0.04312 -0.00676
F11 0.00009 0.05949 -0.02010
F12 -0.00802 0.01079 -0.03799
F13 0.00166 -0.01580 0.01647
F14 -0.03348 0.21443 0.09346
F15 0.01764 0.18782 -0.07696
F16 0.00130 -0.06583 0.00119
F17 0.00249 0.00740 -0.00557
F18 -0.00045 -0.00990 -0.00806
F19 0.01193 -0.18205 -0.06643
F20 -0.00485 0.02198 -0.01274
F21 0.01263 0.02480 0.00182
F22 -0.00035 0.01453 -0.01233
F23 -0.01065 -0.17998 0.03130
F24 0.00062 0.00319 -0.00272
F25 -0.00172 -0.00464 -0.00427
F26 -0.00426 0.05399 -0.00842
F27 0.00176 0.01889 0.01214
F28 0.01519 0.04171 -0.01000
F29 0.00154 0.06714 -0.00401
F30 -0.00866 -0.01013 -0.03960
F31 0.01535 0.03602 0.01750
F32 -0.03753 -0.23444 0.10191
F33 0.01333 -0.16902 -0.06678
F34 0.00013 -0.05677 -0.01205
F35 0.00239 -0.00884 -0.00635
F36 -0.00155 0.01283 -0.01604
K1 -0.01598 -0.01650 0.03850
K2 -0.01533 0.01382 0.03742
Ca1 0.00670 0.03650 -0.00098
Ca2 -0.00342 0.09276 0.00901
Ca3 -0.00209 -0.01478 0.00793
Ca4 0.00046 0.03761 -0.02150
Ca5 -0.00173 -0.02844 0.02306
Ca6 -0.00120 0.00028 0.02920
Ca7 0.00628 -0.03437 0.00625
Ca8 -0.00185 0.00403 0.01419
Ca9 -0.00310 -0.09539 0.00615
Ca10 0.00022 -0.02231 -0.02197
Ca11 -0.00191 0.02758 0.02207
Ca12 -0.00101 -0.01834 0.03119
Rb1 0.00316 -0.02876 -0.01578
Rb2 0.00357 -0.03839 -0.02795
Rb3 0.00000 0.03155 0.04971
Rb4 0.00322 0.03030 -0.01826
Rb5 0.00335 0.03846 -0.02988
Rb6 -0.00048 -0.03241 0.04882
Au1 0.00453 0.02643 0.00781
Au2 -0.00511 0.05228 0.00424
Au3 -0.00605 -0.05765 0.00623
Au4 0.00467 -0.02510 0.00938

strain yz -2%
b1 8×3×2 0.00181323 260.00000000 260.00181323
b2 8×3×2 0.00049834 260.00000000 260.00049834
b3 8×3×2 0.85476301 265.61508041 266.46984342
stress -0.0121 -0.0361 -0.0201 -0.7064 0.0015 0.0617
F1 0.00485 0.02198 0.01274
F2 -0.01193 -0.18205 0.06643
F3 -0.00062 0.00319 0.00272
F4 0.00155 0.01283 0.01604
F5 0.00426 0.05399 0.00842
F6 -0.01263 0.02480 -0.00182
F7 0.00172 -0.00464 0.00427
F8 0.01065 -0.17998 -0.03130
F9 -0.01535 0.03602 -0.01750
F10 -0.01519 0.04171 0.01000
F11 -0.00013 -0.05677 0.01205
F12 0.00866 -0.01013 0.03960
F13 -0.00176 0.01889 -0.01214
F14 0.03753 -0.23444 -0.10191
F15 -0.01333 -0.16902 0.06678
F16 -0.00154 0.06714 0.00401
F17 -0.00239 -0.00884 0.00635
F18 0.00035 0.01453 0.01233
F19 -0.01400 0.20370 0.07304
F20 0.00507 -0.02200 0.01234
F21 -0.01421 -0.02212 -0.00050
F22 0.00045 -0.00990 0.00806
F23 0.00871 0.16902 -0.02271
F24 -0.00062 -0.00500 -0.00196
F25 0.00207 0.00503 0.00495
F26 0.00457 -0.05401 0.00841
F27 -0.00166 -0.01580 -0.01647
F28 -0.01466 -0.04312 0.00676
F29 -0.00130 -0.06583 -0.00119
F30 0.00802 0.01079 0.03799
F31 -0.01526 -0.03363 -0.02015
F32 0.03348 0.21443 -0.09346
F33 -0.01764 0.18782 0.07696
F34 -0.00009 0.05949 0.02010
F35 -0.00249 0.00740 0.00557
F36 0.00174 -0.01463 0.02006
K1 0.01533 0.01382 -0.03742
K2 0.01598 -0.01650 -0.03850
Ca1 -0.00628 -0.03437 -0.00625
Ca2 0.00310 -0.09539 -0.00615
Ca3 0.00185 0.00403 -0.01419
Ca4 -0.00022 -0.02231 0.02197
Ca5 0.00191 0.02758 -0.02207
Ca6 0.00101 -0.01834 -0.03119
Ca7 -0.00670 0.03650 0.00098
Ca8 0.00209 -0.01478 -0.00793
Ca9 0.00342 0.09276 -0.00901
Ca10 -0.00046 0.03761 0.02150
Ca11 0.00173 -0.02844 -0.02306
Ca12 0.00120 0.00028 -0.02920
Rb1 -0.00322 0.03030 0.01826
Rb2 -0.00335 0.03846 0.02988
Rb3 0.00048 -0.03241 -0.04882
Rb4 -0.00316 -0.02876 0.01578
Rb5 -0.00357 -0.03839 0.02795
Rb6 0.00000 0.03155 -0.04971
Au1 -0.00467 -0.02510 -0.00938
Au2 0.00605 -0.05765 -0.00623
Au3 0.00511 0.05228 -0.00424
Au4 -0.00453 0.02643 -0.00781

strain xz +2%
b1 8×3×2 0.00000000 260.00000000 260.00000000
b2 8×3×2 -0.00000000 260.00000000 260.00000000
b3 8×3×2 0.85440049 265.61508041 266.46948090
stress -0.0272 -0.0763 -0.0517 0.0000 0.7031 0.0000
F1 -0.01319 -0.00607 0.00334
F2 0.01052 0.01133 -0.01579
F3 0.05421 0.00089 -0.00437
F4 -0.07416 -0.00027 0.00492
F5 -0.04394 -0.00370 -0.00199
F6 -0.09037 0.01076 -0.00032
F7 0.00686 -0.00013 0.00218
F8 -0.06649 -0.01355 -0.00769
F9 0.01766 0.01262 -0.00686
F10 -0.02117 0.01528 0.00320
F11 -0.12241 -0.00166 0.00227
F12 -0.01084 -0.01045 -0.00461
F13 0.06826 -0.00091 -0.00619
F14 -0.00753 -0.03688 -0.02285
F15 -0.03732 0.01850 0.00074
F16 0.02768 0.00124 0.00848
F17 -0.00300 0.00236 -0.00188
F18 0.13126 -0.00107 0.00174
F19 -0.01052 0.01133 0.01579
F20 0.01319 -0.00607 -0.00334
F21 0.09037 0.01076 0.00032
F22 -0.13126 -0.00107 -0.00174
F23 0.06649 -0.01355 0.00769
F24 -0.05421 0.00089 0.00437
F25 -0.00686 -0.00013 -0.00218
F26 0.04394 -0.00370 0.00199
F27 -0.06826 -0.00091 0.00619
F28 0.02117 0.01528 -0.00320
F29 -0.02768 0.00124 -0.00848
F30 0.01084 -0.01045 0.00461
F31 -0.01766 0.01262 0.00686
F32 0.00753 -0.03688 0.02285
F33 0.03732 0.01850 -0.00074
F34 0.12241 -0.00166 -0.00227
F35 0.00300 0.00236 0.00188
F36 0.07416 -0.00027 -0.00492
K1 0.00230 -0.01820 -0.01823
K2 -0.00230 -0.01820 0.01823
Ca1 0.03087 0.00832 0.01066
Ca2 0.02629 -0.00104 -0.00580
Ca3 0.03049 0.00154 0.00078
Ca4 -0.02953 -0.00028 -0.00039
Ca5 -0.01274 -0.00237 0.00964
Ca6 0.04221 0.00186 -0.00286
Ca7 -0.03087 0.00832 -0.01066
Ca8 -0.03049 0.00154 -0.00078
Ca9 -0.02629 -0.00104 0.00580
Ca10 0.02953 -0.00028 0.00039
Ca11 0.01274 -0.00237 -0.00964
Ca12 -0.04221 0.00186 0.00286
Rb1 -0.01218 0.00302 0.00471
Rb2 0.05645 0.00454 0.00280
Rb3 0.00866 -0.00129 0.00517
Rb4 0.01218 0.00302 -0.00471
Rb5 -0.05645 0.00454 -0.00280
Rb6 -0.00866 -0.00129 -0.00517
Au1 -0.00005 0.00675 -0.00035
Au2 -0.00258 -0.00114 -0.00015
Au3 0.00258 -0.00114 0.00015
Au4 0.00005 0.00675 0.00035

strain xz -2%
b1 8×3×2 0.00000000 260.00000000 260.00000000
b2 8×3×2 0.00000000 260.00000000 260.00000000
b3 8×3×2 0.85513171 265.61508041 266.47021212
stress -0.0464 0.0537 -0.0117 0.0000 -0.7037 0.0000
F1 0.01303 0.00595 -0.00291
F2 -0.01054 -0.01227 0.01819
F3 -0.05439 -0.00023 -0.00445
F4 0.07448 0.00198 0.00402
F5 0.04385 0.00593 0.00406
F6 0.09109 -0.01329 0.00988
F7 -0.00712 0.00049 -0.00326
F8 0.06640 0.01445 0.01629
F9 -0.01732 -0.01499 0.00833
F10 0.02216 -0.01627 -0.00156
F11 0.12255 0.00018 0.01144
F12 0.01092 0.01180 0.00664
F13 -0.06839 -0.00362 -0.00391
F14 0.00768 0.03999 0.02937
F15 0.03551 -0.01905 0.00445
F16 -0.02916 -0.00178 -0.01660
F17 0.00297 -0.00224 0.00293
F18 -0.13165 0.00173 -0.01571
F19 0.01054 -0.01227 -0.01819
F20 -0.01303 0.00595 0.00291
F21 -0.09109 -0.01329 -0.00988
F22 0.13165 0.00173 0.01571
F23 -0.06640 0.01445 -0.01629
F24 0.05439 -0.00023 0.00445
F25 0.00712 0.00049 0.00326
F26 -0.04385 0.00593 -0.00406
F27 0.06839 -0.00362 0.00391
F28 -0.02216 -0.01627 0.00156
F29 0.02916 -0.00178 0.01660
F30 -0.01092 0.01180 -0.00664
F31 0.01732 -0.01499 -0.00833
F32 -0.00768 0.03999 -0.02937
F33 -0.03551 -0.01905 -0.00445
F34 -0.12255 0.00018 -0.01144
F35 -0.00297 -0.00224 -0.00293
F36 -0.07448 0.00198 -0.00402
K1 -0.00163 0.01952 0.01215
K2 0.00163 0.01952 -0.01215
Ca1 -0.03120 -0.00458 -0.01718
Ca2 -0.02513 0.00069 0.01328
Ca3 -0.03066 0.00424 -0.00371
Ca4 0.02996 -0.00141 0.00232
Ca5 0.01270 0.00127 -0.01041
Ca6 -0.04165 0.00219 0.00163
Ca7 0.03120 -0.00458 0.01718
Ca8 0.03066 0.00424 0.00371
Ca9 0.02513 0.00069 -0.01328
Ca10 -0.02996 -0.00141 -0.00232
Ca11 -0.01270 0.00127 0.01041
Ca12 0.04165 0.00219 -0.00163
Rb1 0.01170 -0.00451 -0.00850
Rb2 -0.05605 -0.00584 -0.01267
Rb3 -0.00843 -0.00188 -0.00255
Rb4 -0.01170 -0.00451 0.00850
Rb5 0.05605 -0.00584 0.01267
Rb6 0.00843 -0.00188 0.00255
Au1 -0.00033 -0.00919 0.00114
Au2 0.00273 0.00079 0.00119
Au3 -0.00273 0.00079 -0.00119
Au4 0.00033 -0.00919 -0.00114

strain xy +2%
b1 8×3×2 -0.00119728 260.00000000 259.99880272
b2 8×3×2 -0.00042368 260.00000000 259.99957632
b3 8×3×2 0.85477163 265.61508041 266.46985204
stress -0.0263 -0.0271 -0.0098 -0.0615 -0.0009 0.7040
F1 0.00247 0.00269 -0.00311
F2 0.04564 -0.04324 0.01235
F3 0.04340 -0.00097 -0.00068
F4 -0.04141 0.00061 -0.00129
F5 -0.07635 0.00411 -0.00062
F6 0.04658 -0.00831 0.01218
F7 0.10022 -0.00595 -0.00110
F8 -0.01390 -0.03576 -0.01322
F9 0.04317 0.00463 0.02042
F10 0.06470 -0.00324 0.01846
F11 0.01573 0.00174 -0.00146
F12 -0.07015 0.01931 -0.00898
F13 0.01268 -0.00030 -0.00107
F14 -0.02098 -0.05552 -0.03554
F15 -0.01027 -0.05746 0.02054
F16 -0.00185 -0.00059 0.00234
F17 -0.08328 0.00430 0.00200
F18 -0.06635 -0.00457 0.00200
F19 0.04604 0.03793 0.01256
F20 0.00289 -0.00360 -0.00762
F21 0.04549 0.00659 0.01236
F22 -0.06645 0.00901 0.00134
F23 -0.01317 0.03867 -0.01359
F24 0.04358 -0.00162 -0.00189
F25 0.10040 -0.00779 -0.00151
F26 -0.07644 0.00432 -0.00514
F27 0.01272 0.00097 -0.00051
F28 0.06448 0.00082 0.01695
F29 -0.00161 0.00095 0.00462
F30 -0.06848 -0.01277 -0.00675
F31 0.04275 -0.00911 0.01807
F32 -0.01975 0.06156 -0.03414
F33 -0.00862 0.05564 0.02182
F34 0.01589 -0.00258 -0.00235
F35 -0.08338 0.00891 0.00057
F36 -0.04138 -0.00003 -0.00015
K1 -0.04149 0.00879 -0.01522
K2 -0.04072 -0.00411 -0.01900
Ca1 0.03158 -0.02915 0.00048
Ca2 0.03488 -0.00149 -0.01003
Ca3 -0.04371 0.00192 0.00148
Ca4 0.01115 0.00095 -0.00099
Ca5 -0.01253 0.00130 0.00184
Ca6 -0.01858 -0.00008 0.00106
Ca7 0.02885 0.02100 0.00084
Ca8 -0.04364 -0.00088 0.00145
Ca9 0.03581 -0.00148 -0.00170
Ca10 0.01076 -0.00152 -0.00110
Ca11 -0.01269 -0.00170 0.00058
Ca12 -0.01830 0.00210 0.00131
Rb1 0.03528 -0.00647 0.00448
Rb2 0.01541 -0.00247 0.00614
Rb3 -0.00394 -0.00275 -0.00027
Rb4 0.03530 0.00276 -0.00033
Rb5 0.01505 0.00181 0.00203
Rb6 -0.00467 0.00628 0.00320
Au1 0.00277 0.00430 -0.00463
Au2 -0.00208 0.00140 -0.00179
Au3 -0.00241 -0.00393 -0.00240
Au4 0.00286 -0.00586 -0.00521

strain xy -2%
b1 8×3×2 0.00119728 260.00000000 260.00119728
b2 8×3×2 0.00042369 260.00000000 260.00042369
b3 8×3×2 0.85477163 265.61508041 266.46985204
stress -0.0263 -0.0271 -0.0098 0.0615 -0.0009 -0.7040
F1 -0.00289 -0.00360 0.00762
F2 -0.04604 0.03793 -0.01256
F3 -0.04358 -0.00162 0.00189
F4 0.04138 -0.00003 0.00015
F5 0.07644 0.00432 0.00514
F6 -0.04549 0.00659 -0.01236
F7 -0.10040 -0.00779 0.00151
F8 0.01317 0.03867 0.01359
F9 -0.04275 -0.00911 -0.01807
F10 -0.06448 0.00082 -0.01695
F11 -0.01589 -0.00258 0.00235
F12 0.06848 -0.01277 0.00675
F13 -0.01272 0.00097 0.00051
F14 0.01975 0.06156 0.03414
F15 0.00862 0.05564 -0.02182
F16 0.00161 0.00095 -0.00462
F17 0.08338 0.00891 -0.00057
F18 0.06645 0.00901 -0.00134
F19 -0.04564 -0.04324 -0.01235
F20 -0.00247 0.00269 0.00311
F21 -0.04658 -0.00831 -0.01218
F22 0.06635 -0.00457 -0.00200
F23 0.01390 -0.03576 0.01322
F24 -0.04340 -0.00097 0.00068
F25 -0.10022 -0.00595 0.00110
F26 0.07635 0.00411 0.00062
F27 -0.01268 -0.00030 0.00107
F28 -0.06470 -0.00324 -0.01846
F29 0.00185 -0.00059 -0.00234
F30 0.07015 0.01931 0.00898
F31 -0.04317 0.00463 -0.02042
F32 0.02098 -0.05552 0.03554
F33 0.01027 -0.05746 -0.02054
F34 -0.01573 0.00174 0.00146
F35 0.08328 0.00430 -0.00200
F36 0.04141 0.00061 0.00129
K1 0.04072 -0.00411 0.01900
K2 0.04149 0.00879 0.01522
Ca1 -0.02885 0.02100 -0.00084
Ca2 -0.03581 -0.00148 0.00170
Ca3 0.04364 -0.00088 -0.00145
Ca4 -0.01076 -0.00152 0.00110
Ca5 0.01269 -0.00170 -0.00058
Ca6 0.01830 0.00210 -0.00131
Ca7 -0.03158 -0.02915 -0.00048
Ca8 0.04371 0.00192 -0.00148
Ca9 -0.03488 -0.00149 0.01003
Ca10 -0.01115 0.00095 0.00099
Ca11 0.01253 0.00130 -0.00184
Ca12 0.01858 -0.00008 -0.00106
Rb1 -0.03530 0.00276 0.00033
Rb2 -0.01505 0.00181 -0.00203
Rb3 0.00467 0.00628 -0.00320
Rb4 -0.03528 -0.00647 -0.00448
Rb5 -0.01541 -0.00247 -0.00614
Rb6 0.00394 -0.00275 0.00027
Au1 -0.00286 -0.00586 0.00521
Au2 0.00241 -0.00393 0.00240
Au3 0.00208 0.00140 0.00179
Au4 -0.00277 0.00430 0.00463
```

A change of one cycle is a polarisation of one electron's charge times that vector over the volume. For the strain yy the phases change by 0.00000, 0.00000, -0.00054 over 2%. Multiplying by the unstrained vectors, dividing by 963.30 Å³ and by the strain, and taking 1 e/Å² as 16.022 C/m² gives 0.000, 0.010, 0.000 C/m² along x, y and z. Here and below a 3×6 matrix has the polarisation along x, y and z as rows and the strains xx, yy, zz, yz, xz and xy as columns. With the atoms held, and averaged over the symmetry, the piezoelectric tensor e in C/m² is:

```
0.000  0.000  0.000  0.005  0.000  0.003
0.006  0.010  0.005  0.000  0.007  0.000
0.000  0.000  0.000  0.005  0.000  0.004
```

Real atoms don't stay put. The strain's forces on them, Λ, shift them by Φ⁻¹Λ, where Φ is the force constants, and the Born charges turn those shifts into a polarisation. The shifts, in Å for a strain of 1, are the following for one atom of each site, along x, y and z:

| Site | xx | yy | zz | yz | xz | xy |
| --- | --- | --- | --- | --- | --- | --- |
| F1 | 0.16 0.65 -0.21 | 0.07 -0.82 -0.40 | -0.09 1.08 0.68 | 0.16 -0.01 -0.13 | -0.13 -0.40 -0.35 | 1.06 0.02 -0.08 |
| F2 | 2.72 0.07 0.16 | -0.34 -0.74 0.62 | -1.40 -0.41 -2.39 | -1.72 0.44 0.04 | -4.27 -0.01 -0.55 | 0.10 -0.32 -0.16 |
| F3 | -0.69 0.28 0.32 | -0.65 0.97 -0.49 | -0.29 0.94 2.33 | 0.40 1.16 0.66 | 0.93 -0.25 0.40 | 0.88 -0.15 0.35 |
| F4 | -0.66 -0.51 -0.43 | -0.65 -0.87 0.69 | -0.09 -0.29 1.28 | 0.31 -0.83 -0.50 | 0.02 -0.30 0.35 | -0.90 -0.13 -0.07 |
| F5 | -1.01 -0.19 -0.23 | -0.96 -0.65 0.25 | -0.45 0.38 2.20 | 0.41 -0.53 -0.44 | -0.19 -0.24 0.34 | -1.29 -0.23 0.07 |
| F6 | -0.73 0.94 -0.89 | -0.67 -0.07 -0.44 | -0.27 -0.53 0.32 | 0.42 -1.34 0.43 | -0.81 -0.54 0.41 | 0.88 -0.57 0.35 |
| F7 | -0.50 0.70 0.37 | -0.10 -0.27 0.55 | 0.19 0.19 2.09 | 0.02 0.12 0.43 | 1.19 -0.32 0.32 | 1.15 -0.04 -0.25 |
| F8 | -1.38 0.07 0.03 | -1.99 1.02 1.62 | -1.18 -0.07 2.16 | 0.11 1.56 -1.07 | -1.75 -0.25 0.03 | -0.64 -0.19 0.15 |
| F9 | -1.03 0.07 0.00 | -1.24 0.09 0.54 | -0.58 0.35 2.06 | 0.73 -0.26 0.60 | 0.75 0.03 0.56 | 1.06 -0.09 0.34 |
| F10 | -1.41 1.07 -0.91 | -0.89 2.39 0.54 | -0.43 -2.32 -1.44 | 0.76 0.00 0.98 | 1.45 1.28 1.65 | 1.92 -0.07 0.75 |
| F11 | -0.81 -0.13 -0.81 | -0.73 -0.13 0.75 | -0.31 0.66 2.53 | 0.42 0.93 -0.03 | 0.40 -0.30 0.25 | -0.06 -0.19 0.09 |
| F12 | -0.99 0.21 -0.65 | -1.13 0.39 0.16 | -0.61 -0.46 2.16 | 0.62 0.19 -0.21 | 0.97 0.02 0.30 | 0.11 -0.42 0.25 |
| F13 | -0.96 0.41 0.39 | -0.87 2.36 -0.02 | -0.42 -2.20 4.00 | 0.49 0.57 0.18 | 1.75 0.84 0.01 | 0.29 -0.19 0.09 |
| F14 | -0.98 -1.04 -0.85 | -1.57 -0.14 1.56 | -0.95 -0.55 0.51 | -0.04 1.23 -0.66 | -0.39 0.47 0.12 | -0.69 -1.02 -0.35 |
| F15 | 5.31 -1.83 1.17 | 1.40 -1.68 1.80 | -0.84 -1.28 -1.11 | -2.71 1.19 0.45 | -8.32 1.42 -1.45 | -2.13 0.55 -0.93 |
| F16 | -0.36 0.14 0.01 | -0.68 -0.39 0.04 | -0.05 0.02 2.11 | 0.35 -0.62 0.02 | 0.50 -0.40 0.43 | -0.05 -0.23 0.15 |
| F17 | 0.35 -0.39 0.12 | -0.13 -0.02 -0.46 | -0.29 0.51 -0.39 | 0.00 0.02 -1.02 | -1.13 -0.28 -0.33 | -0.39 -0.09 0.05 |
| F18 | -0.62 -1.11 1.05 | -0.64 -1.26 0.91 | -0.07 0.53 2.69 | 0.38 0.69 -0.55 | 1.89 -0.34 0.37 | -1.12 -0.22 0.01 |
| K1 | 3.58 -0.38 1.10 | 0.36 0.69 0.66 | -1.11 0.03 0.04 | -1.99 -0.37 0.88 | -5.26 -0.16 -0.89 | -1.74 -0.01 -1.01 |
| Ca1 | -1.43 1.11 0.16 | -1.05 1.82 0.99 | -0.50 -0.77 0.88 | 0.74 0.10 0.51 | 1.62 0.46 0.56 | 1.30 -0.47 0.18 |
| Ca2 | -0.92 0.53 0.00 | -1.00 0.03 0.58 | -0.45 0.51 1.79 | 0.42 -0.06 0.04 | 0.39 -0.38 0.43 | -0.08 -0.32 0.27 |
| Ca3 | -0.86 -0.46 0.33 | -0.79 0.91 0.68 | -0.36 0.90 3.15 | 0.44 1.04 -0.02 | 1.21 -0.22 0.16 | -0.19 -0.21 0.05 |
| Ca4 | -0.62 -0.05 -0.05 | -0.63 -0.44 0.77 | -0.09 0.10 2.07 | 0.34 0.08 -0.54 | 0.85 -0.36 0.38 | -0.83 -0.14 -0.01 |
| Ca5 | 0.46 0.25 -0.13 | 0.03 -0.19 -0.06 | -0.22 0.53 -1.09 | 0.00 -0.31 0.00 | -1.22 -0.37 -0.38 | 0.37 -0.09 -0.08 |
| Ca6 | -0.75 0.08 0.15 | -0.65 0.10 -0.17 | -0.25 0.44 1.56 | 0.42 -0.01 0.53 | 0.20 -0.23 0.26 | 0.61 -0.10 0.17 |
| Rb1 | -0.57 0.20 -0.63 | -0.59 -1.19 0.23 | -0.15 0.69 0.71 | 0.20 -0.66 -0.89 | -0.21 -0.25 0.41 | 1.19 -0.32 -0.29 |
| Rb2 | -1.20 0.24 0.39 | -1.76 -0.19 0.67 | -0.92 -0.37 1.84 | 0.11 -0.03 -0.91 | 0.21 0.43 0.22 | -0.26 -0.52 0.16 |
| Rb3 | -0.46 0.54 -0.41 | -0.39 -0.67 0.10 | -0.26 2.44 1.49 | 0.37 1.24 2.10 | 0.73 -0.19 0.54 | 1.12 -0.06 0.36 |
| Au1 | 3.06 -1.34 1.05 | 1.49 -0.76 0.12 | 0.02 -0.94 -0.85 | -1.33 0.15 0.10 | -3.88 0.98 -0.75 | -1.31 0.77 -0.64 |
| Au2 | -2.08 -0.13 0.30 | -0.85 -0.29 1.05 | 0.06 -0.10 2.35 | -0.82 0.91 -0.95 | 1.30 -0.17 0.35 | -0.36 0.02 0.03 |

They add this to e, in C/m²:

```
 0.000   0.000   0.000   0.004   0.000   0.030
 0.087   0.078   0.303   0.000  -0.033   0.000
 0.000   0.000   0.000   0.088   0.000  -0.034
```

So the whole tensor is:

```
 0.000   0.000   0.000   0.009   0.000   0.034
 0.093   0.088   0.308   0.000  -0.026   0.000
 0.000   0.000   0.000   0.093   0.000  -0.030
```

Its largest entry has a size of 0.31 ± 0.01 C/m². Worked out again, it changes by 0.002 with every frequency raised by 0.16%, as the tests moved the first frozen mode, with its noise added in quadrature.

The same shifts lower the elastic constants by ΛᵀΦ⁻¹Λ/V, from a mean of 122.5 GPa for C₁₁, C₂₂ and C₃₃ with the atoms held to 86.5. At zero field, in GPa, they are:

```
92.3  36.9  36.6   0.0   2.1   0.0
36.9  87.9  37.2   0.0  -1.2   0.0
36.6  37.2  79.4   0.0  -1.0   0.0
 0.0   0.0   0.0  15.0   0.0  -1.8
 2.1  -1.2  -1.0   0.0  18.4   0.0
 0.0   0.0   0.0  -1.8   0.0  20.8
```

The response to a stress is d = e C⁻¹, in pC/N:

```
 0.00   0.00   0.00   0.83   0.00   1.69
-0.43  -0.69   4.39   0.00  -1.18   0.00
 0.00   0.00   0.00   6.10   0.00  -0.89
```

Over all directions, the largest longitudinal coefficient, the charge on two faces for a force across them, is 3.9 ± 0.1 pC/N, along (-0.04, 0.56, 0.83). Worked out again, it changes by 0.03 with every frequency raised by 0.16%, as the tests moved the first frozen mode, with its noise added in quadrature. The strained cells' mesh, cutoff and step weren't tested, and aren't in these error bars. In Kelvin's form, which doubles the shear constants, the lowest eigenvalue of the elastic constants is 28.9 GPa.

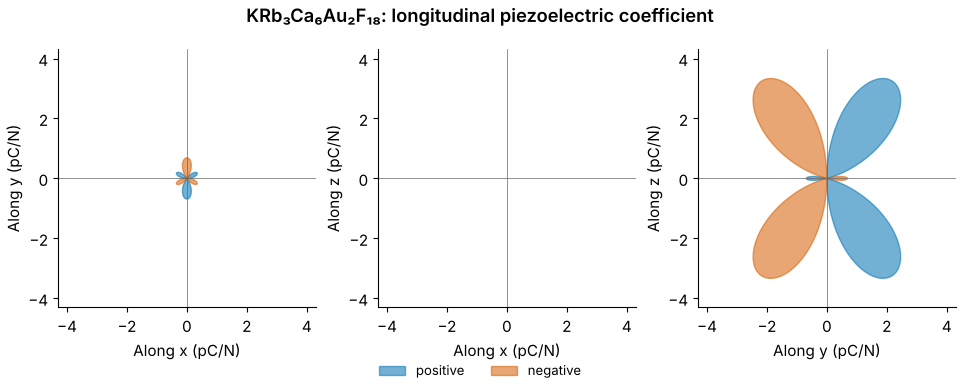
The longitudinal piezoelectric coefficient of ordering F1-1 (P2_1) in the three Cartesian planes. The distance from the centre is its size along that direction, and the colour its sign. A plane that looks empty has almost none.

#### Polarisation

The point group 2 is polar. A polarisation has a meaning only against a non-polar reference, and the nearest centrosymmetric arrangement that was found in this cell needs an atom to move by 3.07 Å, so none is given.

#### Second harmonics

Third-order perturbation theory in r²SCAN gives the electrons' static second-order susceptibility, half of which is the second-harmonic tensor. In pm/V, with the harmonic's polarisation as rows and the pump's pairs xx, yy, zz, yz, xz and xy as columns, it returned the susceptibility:

```
 0.0000   0.0000   0.0000  -0.1237   0.0000  -0.1762
-0.1762  -0.0391  -0.4327   0.0000  -0.1237   0.0000
 0.0000   0.0000   0.0000  -0.4327   0.0000  -0.1237
```

Halved and averaged over the symmetry, that is:

```
 0.000   0.000   0.000  -0.062   0.000  -0.088
-0.088  -0.020  -0.216   0.000  -0.062   0.000
 0.000   0.000   0.000  -0.216   0.000  -0.062
```

The largest static second-harmonic coefficient is d₂₃ = -0.2163 ± 0.0001 pm/V, and the root mean square for a powder is 0.170. That error bar is the program's own estimate, and leaves out the cutoff and the relaxation's tolerance, which can matter more. These are the limits at long wavelength. The indices' dispersion, which decides whether the phases can be matched, isn't included.

### Ordering F1-10 (P1)

#### Strained cells

The point group 1 has no inversion centre, so a strain can polarise the crystal. The relaxed cell was strained in each of the six ways, in both senses, with the atoms held at their fractional places. Each cell gave its polarisation as a Berry phase, its stress and its forces, in r²SCAN+rVV10 in our DFT code, on a mesh of 8×3×2 k-points. Shears are engineering strains, and a positive stress is a tension. The phases are along the cell's three vectors, in cycles, and only their changes mean anything. For each cell our DFT code printed the axis, the mesh, and the electronic, ionic and total phases, and returned the stress in GPa, as xx, yy, zz, yz, xz and xy, and the forces in eV/Å:

```
strain xx +1%
b1 8×3×2 0.90107997 240.08516864 240.98624861
b2 8×3×2 0.72507673 235.28627250 236.01134923
b3 8×3×2 -0.76709044 254.29304026 253.52594983
stress 1.0757 0.4001 0.4138 -0.0007 0.0015 -0.0077
F1 0.00065 -0.00049 0.00151
F2 -0.00399 -0.00471 0.01632
F3 0.00001 -0.02340 0.02291
F4 -0.00367 0.03346 -0.02619
F5 -0.00260 0.02602 -0.03954
F6 -0.00706 0.04153 0.02660
F7 -0.00201 -0.00521 0.04772
F8 -0.00232 0.02596 0.00307
F9 -0.00239 -0.01022 0.02051
F10 -0.01152 0.01650 0.02553
F11 -0.00139 0.05426 0.00959
F12 0.01871 0.01413 -0.03380
F13 0.00187 -0.03532 0.01163
F14 -0.00436 -0.00861 0.00622
F15 0.01545 0.01257 -0.00881
F16 0.00868 -0.01148 -0.00128
F17 -0.00106 0.00102 -0.04201
F18 0.00331 -0.05896 -0.03648
F19 0.00624 0.01080 0.01376
F20 -0.00057 0.00708 0.00334
F21 0.00540 -0.04716 0.02955
F22 -0.00300 0.05904 -0.03721
F23 0.00129 -0.02894 -0.00271
F24 -0.00011 0.02559 0.02219
F25 0.00008 0.00198 0.04755
F26 0.00270 -0.02561 -0.04150
F27 -0.00148 0.03765 0.00878
F28 0.01128 -0.02404 0.02289
F29 -0.01149 0.01235 -0.00138
F30 -0.01595 -0.01195 -0.03564
F31 0.00449 0.00926 0.01688
F32 0.00173 0.00039 -0.00349
F33 -0.00964 -0.00574 -0.01567
F34 0.00077 -0.05409 0.01051
F35 0.00218 -0.00098 -0.04151
F36 0.00422 -0.03252 -0.02504
K1 -0.00086 0.00179 0.01218
K2 0.00064 -0.00137 -0.01855
Ca1 -0.01471 -0.02393 0.01926
Ca2 -0.00264 -0.02125 0.02574
Ca3 0.00094 -0.00946 -0.02819
Ca4 0.00066 0.01596 0.00813
Ca5 0.00196 0.00890 -0.00544
Ca6 -0.00337 -0.02249 -0.00958
Ca7 0.01187 0.02303 0.01861
Ca8 -0.00070 0.00637 -0.02664
Ca9 -0.00169 0.01992 0.03311
Ca10 -0.00105 -0.01486 0.00903
Ca11 -0.00206 -0.01003 -0.00700
Ca12 0.00451 0.02754 -0.01296
Rb1 -0.00095 -0.02206 0.00500
Rb2 0.00032 -0.00005 -0.00065
Rb3 0.00048 -0.00272 0.01495
Rb4 0.00073 0.02434 0.00800
Rb5 -0.00137 -0.00202 0.00338
Rb6 0.00229 0.00258 -0.01574
Au1 -0.00002 -0.00040 0.00022
Au2 0.00032 -0.00066 -0.00395
Au3 0.00014 -0.00035 -0.00266
Au4 0.00019 0.00090 -0.00109

strain xx -1%
b1 8×3×2 0.90096255 240.08516864 240.98613119
b2 8×3×2 0.72521893 235.28627250 236.01149143
b3 8×3×2 -0.76728726 254.29304026 253.52575300
stress -1.1489 -0.4311 -0.4450 -0.0014 0.0011 0.0066
F1 -0.00041 -0.00150 -0.00131
F2 0.00399 0.00656 -0.01601
F3 -0.00035 0.02640 -0.02408
F4 0.00356 -0.03853 0.02768
F5 0.00329 -0.02856 0.04354
F6 0.00531 -0.04671 -0.02770
F7 0.00234 0.00302 -0.05623
F8 0.00127 -0.02709 -0.00390
F9 0.00190 0.00862 -0.02260
F10 0.00992 -0.01914 -0.02812
F11 0.00165 -0.05975 -0.01178
F12 -0.01684 -0.01248 0.03801
F13 -0.00252 0.03991 -0.01333
F14 0.00500 0.00829 -0.00818
F15 -0.01109 -0.01325 0.01515
F16 -0.00863 0.01586 0.00156
F17 0.00023 -0.00117 0.04633
F18 -0.00253 0.06566 0.03814
F19 -0.00859 -0.01263 -0.01205
F20 0.00094 -0.00574 -0.00371
F21 -0.00502 0.05368 -0.03117
F22 0.00276 -0.06610 0.03866
F23 -0.00049 0.02991 0.00121
F24 -0.00062 -0.02889 -0.02168
F25 0.00046 -0.00077 -0.05415
F26 -0.00391 0.02785 0.04665
F27 0.00105 -0.04489 -0.01155
F28 -0.01085 0.02641 -0.02615
F29 0.01203 -0.01412 0.00209
F30 0.01555 0.00960 0.04004
F31 -0.00483 -0.00777 -0.02236
F32 -0.00209 -0.00183 0.00066
F33 0.00692 0.00666 0.01678
F34 -0.00084 0.05980 -0.01072
F35 -0.00250 0.00137 0.04634
F36 -0.00441 0.03690 0.02561
K1 0.00044 -0.00013 -0.01407
K2 0.00081 0.00262 0.02043
Ca1 0.01251 0.02953 -0.02382
Ca2 0.00278 0.02190 -0.02743
Ca3 -0.00005 0.01034 0.03235
Ca4 -0.00036 -0.01691 -0.01048
Ca5 -0.00162 -0.00970 0.00776
Ca6 0.00399 0.02307 0.01426
Ca7 -0.01201 -0.02516 -0.01996
Ca8 0.00056 -0.00474 0.02931
Ca9 0.00168 -0.02347 -0.03408
Ca10 0.00064 0.01581 -0.01270
Ca11 0.00345 0.00988 0.01142
Ca12 -0.00434 -0.03255 0.01319
Rb1 0.00056 0.02339 -0.00548
Rb2 -0.00032 0.00127 -0.00047
Rb3 0.00006 0.00485 -0.01639
Rb4 0.00009 -0.02585 -0.00759
Rb5 0.00144 0.00416 -0.00208
Rb6 -0.00052 -0.00210 0.01909
Au1 -0.00003 -0.00047 -0.00100
Au2 -0.00046 0.00076 0.00146
Au3 0.00010 -0.00009 0.00154
Au4 -0.00086 -0.00208 0.00307

strain yy +1%
b1 8×3×2 0.90114691 240.08516864 240.98631555
b2 8×3×2 0.72498867 235.28627250 236.01126116
b3 8×3×2 -0.76704327 254.29304026 253.52599699
stress 0.3994 1.0725 0.4220 -0.0014 -0.0026 0.0080
F1 -0.00015 -0.12029 -0.00746
F2 -0.01089 0.05348 -0.05791
F3 -0.00051 -0.03452 -0.00775
F4 -0.00049 0.05301 -0.00302
F5 -0.00233 -0.02100 -0.00272
F6 -0.00434 0.05865 -0.00641
F7 0.00112 -0.00430 0.00458
F8 -0.00981 -0.01649 0.03073
F9 -0.00435 -0.05156 0.01443
F10 0.00106 0.03306 -0.00124
F11 -0.00210 0.00744 -0.01336
F12 -0.00177 -0.00276 -0.02154
F13 0.00002 -0.04124 0.00161
F14 -0.01586 -0.01525 0.04389
F15 0.00088 -0.01884 -0.03308
F16 0.00649 0.01869 0.00340
F17 -0.00159 0.00248 -0.00759
F18 0.00338 -0.03803 0.01004
F19 0.02126 -0.04575 -0.05348
F20 0.00030 0.12205 -0.00121
F21 0.00635 -0.05660 -0.01049
F22 -0.00424 0.04010 0.00464
F23 0.00650 0.01166 0.02579
F24 0.00072 0.03532 -0.00604
F25 0.00010 0.00656 0.00463
F26 0.00115 0.01599 -0.00345
F27 -0.00034 0.03505 -0.00334
F28 -0.00045 -0.03064 -0.00030
F29 -0.00814 -0.01428 0.00518
F30 0.00191 0.00271 -0.02186
F31 0.00525 0.04684 0.01342
F32 0.01343 0.01506 0.04885
F33 0.00120 -0.00095 -0.02817
F34 0.00176 -0.00577 -0.01000
F35 0.00198 -0.00655 -0.00596
F36 0.00018 -0.05241 0.00001
K1 0.00381 0.00419 -0.00963
K2 -0.00602 -0.01394 0.01712
Ca1 0.00338 0.02999 -0.00304
Ca2 -0.00358 0.01085 -0.00006
Ca3 0.00105 -0.03257 0.01704
Ca4 0.00063 0.00550 -0.03087
Ca5 0.00626 0.04319 0.01622
Ca6 0.00002 -0.01002 0.03011
Ca7 -0.00299 -0.01355 -0.00353
Ca8 -0.00080 0.02934 0.01626
Ca9 0.00501 -0.01214 0.00197
Ca10 -0.00073 -0.00856 -0.03120
Ca11 -0.01320 -0.04579 0.00812
Ca12 -0.00022 0.00847 0.02520
Rb1 0.00304 0.01733 -0.00885
Rb2 0.00145 0.00038 0.02313
Rb3 -0.00302 -0.00275 -0.00970
Rb4 -0.00210 -0.00797 -0.00730
Rb5 -0.00217 0.00624 0.01989
Rb6 0.00462 0.01375 0.01478
Au1 -0.00128 -0.00333 -0.00772
Au2 -0.00302 -0.02894 0.00264
Au3 0.00263 0.01873 0.01152
Au4 -0.00029 0.01079 0.00306

strain yy -1%
b1 8×3×2 0.90089642 240.08516864 240.98606506
b2 8×3×2 0.72531959 235.28627250 236.01159209
b3 8×3×2 -0.76734632 254.29304026 253.52569395
stress -0.4316 -1.1462 -0.4515 -0.0006 0.0054 -0.0097
F1 0.00042 0.13578 0.00919
F2 0.01203 -0.06395 0.06188
F3 0.00017 0.03644 0.00711
F4 0.00033 -0.05568 0.00468
F5 0.00344 0.02643 0.00056
F6 0.00291 -0.06027 0.00641
F7 -0.00089 0.00384 -0.00652
F8 0.00908 0.01664 -0.03096
F9 0.00470 0.06189 -0.01302
F10 -0.00304 -0.03254 0.00205
F11 0.00249 -0.00665 0.01246
F12 0.00382 -0.00098 0.02170
F13 -0.00065 0.03874 0.00002
F14 0.01728 0.01371 -0.04719
F15 0.00318 0.01811 0.03928
F16 -0.00680 -0.01639 -0.00304
F17 0.00080 -0.00261 0.00596
F18 -0.00275 0.03788 -0.00976
F19 -0.02612 0.05613 0.05772
F20 0.00008 -0.13771 0.00118
F21 -0.00662 0.05843 0.01096
F22 0.00423 -0.04034 -0.00434
F23 -0.00595 -0.01210 -0.02651
F24 -0.00147 -0.03759 0.00702
F25 0.00039 -0.00757 -0.00471
F26 -0.00260 -0.02123 0.00239
F27 -0.00012 -0.03496 0.00397
F28 0.00110 0.02907 -0.00003
F29 0.00916 0.01475 -0.00443
F30 -0.00244 0.00069 0.02211
F31 -0.00609 -0.05678 -0.01619
F32 -0.01452 -0.01532 -0.05353
F33 -0.00342 0.00333 0.02913
F34 -0.00196 0.00530 0.01089
F35 -0.00235 0.00817 0.00484
F36 -0.00030 0.05436 0.00053
K1 -0.00469 -0.00283 0.00882
K2 0.00824 0.01622 -0.01747
Ca1 -0.00670 -0.03541 -0.00348
Ca2 0.00415 -0.00944 0.00055
Ca3 -0.00017 0.03470 -0.01605
Ca4 -0.00036 -0.00611 0.03165
Ca5 -0.00698 -0.04840 -0.01673
Ca6 0.00052 0.00802 -0.02893
Ca7 0.00370 0.02194 0.00065
Ca8 0.00069 -0.02911 -0.01666
Ca9 -0.00571 0.00762 -0.00039
Ca10 0.00034 0.00934 0.03069
Ca11 0.01689 0.05097 -0.00494
Ca12 0.00053 -0.01039 -0.02856
Rb1 -0.00388 -0.02089 0.01082
Rb2 -0.00155 0.00154 -0.02567
Rb3 0.00396 0.00487 0.00950
Rb4 0.00324 0.01096 0.01023
Rb5 0.00235 -0.00598 -0.01922
Rb6 -0.00346 -0.01498 -0.01375
Au1 0.00132 0.00181 0.00791
Au2 0.00305 0.02984 -0.00559
Au3 -0.00256 -0.01914 -0.01396
Au4 -0.00033 -0.01230 -0.00120

strain zz +1%
b1 8×3×2 0.90072615 240.08516864 240.98589478
b2 8×3×2 0.72542907 235.28627250 236.01170157
b3 8×3×2 -0.76692367 254.29304026 253.52611659
stress 0.4139 0.4202 1.3655 -0.0017 -0.0132 0.0384
F1 0.00062 0.02145 0.00096
F2 -0.01957 -0.09431 -0.15862
F3 -0.00042 0.00429 0.03929
F4 0.00009 0.01498 -0.01298
F5 0.00101 0.02416 -0.03039
F6 -0.00421 0.01663 0.00948
F7 -0.00080 -0.00109 -0.00298
F8 -0.03080 -0.10803 0.14954
F9 -0.00037 0.00724 0.00996
F10 -0.00335 0.01900 0.02529
F11 0.00116 -0.02580 -0.01388
F12 0.00999 -0.01327 -0.04352
F13 0.00006 0.00305 -0.00347
F14 -0.04542 -0.10525 0.19042
F15 -0.02507 -0.09844 -0.19498
F16 -0.00041 0.03670 0.00384
F17 -0.00112 -0.00066 0.00964
F18 -0.00361 0.02432 -0.03232
F19 0.03042 0.10622 -0.15053
F20 -0.00133 -0.01513 0.00515
F21 0.00527 -0.01099 0.00839
F22 0.00255 -0.02086 -0.03561
F23 0.01927 0.10154 0.16194
F24 0.00012 -0.00187 0.03955
F25 0.00026 -0.00100 0.00463
F26 -0.00096 -0.02398 -0.02178
F27 -0.00051 -0.00967 -0.00311
F28 0.00314 -0.01995 0.02445
F29 0.00105 -0.03075 0.00431
F30 -0.00704 0.01618 -0.04265
F31 -0.00506 -0.00174 0.00745
F32 0.02840 0.10694 0.17657
F33 0.04266 0.09656 -0.19164
F34 -0.00096 0.02558 -0.01203
F35 0.00130 0.00307 0.00155
F36 -0.00006 -0.01429 -0.01206
K1 -0.00408 0.00810 -0.02896
K2 0.00486 0.00837 0.03239
Ca1 -0.01145 0.00202 0.05569
Ca2 0.00043 -0.03714 0.02161
Ca3 0.00099 0.00133 0.04313
Ca4 0.00047 -0.02827 0.00534
Ca5 0.00105 0.00332 0.00298
Ca6 0.00040 -0.01189 0.00860
Ca7 0.01011 -0.00236 0.04700
Ca8 -0.00108 0.00388 0.04210
Ca9 -0.00305 0.03674 0.02349
Ca10 -0.00097 0.02307 -0.00010
Ca11 -0.00008 -0.00444 -0.00318
Ca12 -0.00024 0.00189 0.01173
Rb1 -0.00220 0.02061 -0.02603
Rb2 -0.00131 -0.01951 -0.01739
Rb3 0.00374 -0.01255 -0.03335
Rb4 0.00201 -0.01850 -0.02650
Rb5 0.00213 0.01436 -0.01407
Rb6 -0.00159 -0.01644 0.03860
Au1 0.00169 0.01492 0.00548
Au2 0.00660 -0.01787 -0.05161
Au3 -0.00285 0.00399 -0.04923
Au4 -0.00187 -0.00458 0.00243

strain zz -1%
b1 8×3×2 0.90134047 240.08516864 240.98650911
b2 8×3×2 0.72486844 235.28627250 236.01114094
b3 8×3×2 -0.76746219 254.29304026 253.52557807
stress -0.4449 -0.4538 -1.4837 -0.0007 0.0173 -0.0454
F1 -0.00041 -0.02413 -0.00069
F2 0.02169 0.10647 0.17574
F3 0.00010 -0.00742 -0.04420
F4 -0.00022 -0.01422 0.01517
F5 -0.00039 -0.02615 0.02754
F6 0.00278 -0.01590 -0.00986
F7 0.00105 -0.00102 0.00879
F8 0.03351 0.12269 -0.16478
F9 -0.00063 -0.00988 -0.00762
F10 0.00174 -0.01924 -0.02550
F11 -0.00096 0.03122 0.01397
F12 -0.00829 0.01555 0.04379
F13 -0.00071 -0.00527 0.00403
F14 0.05149 0.11713 -0.21064
F15 0.03233 0.11086 0.21862
F16 0.00056 -0.04165 -0.00440
F17 0.00057 0.00116 -0.01920
F18 0.00470 -0.02800 0.03489
F19 -0.03605 -0.11854 0.16750
F20 0.00181 0.01691 -0.00575
F21 -0.00544 0.01059 -0.00866
F22 -0.00299 0.02396 0.03788
F23 -0.02094 -0.11640 -0.18038
F24 -0.00089 0.00463 -0.04308
F25 0.00029 0.00186 0.00238
F26 -0.00012 0.02550 0.01919
F27 0.00010 0.00995 0.00198
F28 -0.00281 0.01924 -0.02566
F29 -0.00068 0.03788 -0.00469
F30 0.00666 -0.01899 0.04274
F31 0.00615 0.00395 -0.00885
F32 -0.03210 -0.12077 -0.19598
F33 -0.04999 -0.10821 0.20855
F34 0.00093 -0.03082 0.01431
F35 -0.00196 -0.00386 -0.00960
F36 -0.00014 0.01274 0.01334
K1 0.00393 -0.00566 0.03252
K2 -0.00321 -0.00616 -0.03578
Ca1 0.01007 -0.00007 -0.06005
Ca2 -0.00036 0.03639 -0.02230
Ca3 -0.00020 0.00044 -0.04498
Ca4 -0.00017 0.03002 -0.00913
Ca5 -0.00076 -0.00411 -0.00094
Ca6 0.00004 0.01049 -0.00346
Ca7 -0.01134 0.00429 -0.04615
Ca8 0.00110 -0.00353 -0.04504
Ca9 0.00314 -0.03913 -0.02306
Ca10 0.00059 -0.02426 -0.00444
Ca11 0.00152 0.00432 0.00711
Ca12 0.00068 -0.00347 -0.01194
Rb1 0.00191 -0.02154 0.02783
Rb2 0.00142 0.02180 0.01727
Rb3 -0.00346 0.01431 0.03800
Rb4 -0.00131 0.01923 0.02931
Rb5 -0.00229 -0.01330 0.01685
Rb6 0.00283 0.01683 -0.04040
Au1 -0.00203 -0.01657 -0.00884
Au2 -0.00784 0.01859 0.05422
Au3 0.00355 -0.00434 0.05431
Au4 0.00155 0.00350 -0.00178

strain yz +2%
b1 8×3×2 0.89873119 240.08516864 240.98389982
b2 8×3×2 0.72586645 235.28627250 236.01213895
b3 8×3×2 -0.76688838 254.29304026 253.52615188
stress -0.0117 -0.0216 -0.0385 0.7197 0.0822 -0.0093
F1 0.00492 -0.01318 0.02194
F2 -0.01246 -0.06932 -0.18573
F3 -0.00058 -0.00197 0.00360
F4 0.00211 -0.02199 0.01664
F5 0.00435 -0.00450 0.05115
F6 -0.01381 0.00122 0.02444
F7 0.00426 -0.00128 -0.00456
F8 0.02240 0.05024 -0.20399
F9 -0.01600 0.01923 0.03422
F10 -0.01611 -0.01124 0.03976
F11 0.00013 -0.01155 -0.05961
F12 0.00965 -0.03983 -0.00861
F13 -0.00238 0.00558 0.02199
F14 0.05515 0.09408 -0.22841
F15 -0.01266 -0.06873 -0.16877
F16 -0.00192 0.00023 0.06725
F17 -0.00269 -0.00638 -0.01192
F18 0.00005 -0.00592 0.02010
F19 -0.02813 -0.08868 0.22578
F20 0.00656 -0.00515 -0.01093
F21 -0.02080 -0.00761 -0.01143
F22 0.00072 -0.00992 -0.01027
F23 0.01009 0.02962 0.17199
F24 -0.00131 0.00202 0.00043
F25 0.00208 -0.00538 0.00309
F26 0.00419 -0.00950 -0.05424
F27 -0.00158 0.00281 -0.03053
F28 -0.02098 -0.00266 -0.04666
F29 -0.00222 0.00676 -0.05917
F30 0.00631 -0.03705 0.01254
F31 -0.02003 0.02634 -0.02346
F32 0.03476 0.09345 0.21366
F33 -0.03345 -0.05891 0.20288
F34 0.00014 -0.01584 0.05968
F35 -0.00407 -0.00241 0.01225
F36 0.00237 -0.02172 -0.01329
K1 -0.00468 -0.01657 0.01715
K2 0.01609 0.03867 0.01605
Ca1 -0.00709 0.01303 -0.03556
Ca2 0.00446 0.00902 -0.08985
Ca3 0.00224 0.01090 0.00211
Ca4 -0.00029 -0.02425 -0.03305
Ca5 0.00175 0.02333 0.03285
Ca6 0.00131 0.02762 -0.01323
Ca7 -0.00520 -0.00696 0.03204
Ca8 0.00099 0.00785 -0.00038
Ca9 0.00852 0.01476 0.09230
Ca10 -0.00066 -0.02270 0.03356
Ca11 0.00401 0.01143 -0.02891
Ca12 0.00111 0.02156 -0.01883
Rb1 -0.00476 -0.03046 0.04105
Rb2 0.00020 0.04757 -0.03193
Rb3 -0.00327 -0.01268 -0.02720
Rb4 -0.00376 -0.02932 -0.03395
Rb5 0.00332 0.04061 0.01837
Rb6 0.02581 0.03481 -0.03671
Au1 -0.00483 0.01044 -0.02535
Au2 0.00982 0.00694 -0.05631
Au3 0.00500 0.00215 0.04688
Au4 -0.00908 0.01130 0.02710

strain yz -2%
b1 8×3×2 0.90328572 240.08516864 240.98845435
b2 8×3×2 0.72441225 235.28627250 236.01068475
b3 8×3×2 -0.76749263 254.29304026 253.52554763
stress -0.0130 -0.0200 -0.0366 -0.7224 -0.0782 0.0040
F1 -0.00470 0.01243 -0.02151
F2 0.01440 0.07804 0.20743
F3 0.00042 -0.00289 -0.00585
F4 -0.00242 0.02523 -0.01746
F5 -0.00380 0.00458 -0.05230
F6 0.01340 0.00043 -0.02049
F7 -0.00428 -0.00038 0.00336
F8 -0.02015 -0.03980 0.19019
F9 0.01505 -0.02150 -0.03145
F10 0.01434 0.00834 -0.04191
F11 0.00019 0.02043 0.06097
F12 -0.00711 0.03938 0.00921
F13 0.00157 -0.01138 -0.01845
F14 -0.04955 -0.08752 0.20767
F15 0.02068 0.07868 0.19367
F16 0.00206 -0.00429 -0.06601
F17 0.00189 0.00656 0.00839
F18 0.00073 0.00203 -0.01600
F19 0.02210 0.07808 -0.20164
F20 -0.00611 0.00579 0.01048
F21 0.01887 0.00582 0.01630
F22 -0.00085 0.01299 0.01490
F23 -0.01113 -0.03831 -0.18502
F24 0.00029 0.00237 -0.00095
F25 -0.00148 0.00565 -0.00273
F26 -0.00515 0.00874 0.05449
F27 0.00128 0.00204 0.03272
F28 0.02154 0.00488 0.04496
F29 0.00258 -0.00026 0.06098
F30 -0.00728 0.03704 -0.01156
F31 0.02005 -0.02476 0.02184
F32 -0.03901 -0.10469 -0.23861
F33 0.02587 0.05189 -0.18767
F34 -0.00026 0.00734 -0.05663
F35 0.00371 0.00263 -0.01535
F36 -0.00232 0.01725 0.01142
K1 0.00441 0.01587 -0.01567
K2 -0.01551 -0.03953 -0.01878
Ca1 0.00527 -0.00404 0.03424
Ca2 -0.00465 -0.01252 0.08755
Ca3 -0.00148 -0.00375 -0.01023
Ca4 0.00046 0.02440 0.04762
Ca5 -0.00127 -0.02527 -0.03108
Ca6 -0.00070 -0.02749 -0.00334
Ca7 0.00475 0.00026 -0.03024
Ca8 -0.00093 -0.01309 -0.00908
Ca9 -0.00807 -0.01423 -0.09397
Ca10 0.00037 0.02311 -0.02061
Ca11 -0.00281 -0.01045 0.03254
Ca12 -0.00090 -0.02603 -0.00122
Rb1 0.00433 0.02880 -0.04157
Rb2 -0.00026 -0.04713 0.02964
Rb3 0.00356 0.01739 0.02895
Rb4 0.00464 0.03060 0.03548
Rb5 -0.00311 -0.03725 -0.01861
Rb6 -0.02219 -0.03042 0.03653
Au1 0.00483 -0.00871 0.02737
Au2 -0.00894 -0.00272 0.05183
Au3 -0.00544 -0.00483 -0.05124
Au4 0.00837 -0.01587 -0.02350

strain xz +2%
b1 8×3×2 0.90131856 240.08516864 240.98648719
b2 8×3×2 0.72456073 235.28627250 236.01083323
b3 8×3×2 -0.76723951 254.29304026 253.52580075
stress -0.0251 -0.0191 -0.0599 0.0794 0.7128 0.0002
F1 0.00148 0.00260 0.00271
F2 0.04499 -0.01177 -0.04372
F3 0.04360 0.00083 -0.00105
F4 -0.04400 0.00117 0.00078
F5 -0.07133 0.00041 0.00453
F6 0.04378 -0.01196 -0.00656
F7 0.09902 0.00269 -0.00815
F8 -0.00778 0.02680 -0.06196
F9 0.04293 -0.02066 0.00378
F10 0.06443 -0.01867 -0.00354
F11 0.01619 0.00207 0.00121
F12 -0.06826 0.00953 0.02093
F13 0.01141 0.00018 0.00017
F14 -0.00479 0.05352 -0.09520
F15 -0.00842 -0.02187 -0.05465
F16 -0.00094 -0.00242 -0.00029
F17 -0.08423 -0.00132 0.00363
F18 -0.06733 -0.00405 -0.00778
F19 0.03619 -0.02670 0.06275
F20 0.00346 0.00896 -0.00603
F21 0.05261 -0.01852 0.00894
F22 -0.06750 -0.00150 0.00980
F23 -0.01474 0.01430 0.03923
F24 0.04128 0.00176 0.00011
F25 0.09730 0.00190 -0.00801
F26 -0.08096 0.00428 0.00502
F27 0.00807 0.00104 0.00089
F28 0.06060 -0.02352 0.00061
F29 -0.00019 -0.00553 0.00251
F30 -0.07082 0.00460 -0.00959
F31 0.04245 -0.02227 -0.01829
F32 -0.02051 0.03428 0.05927
F33 -0.01859 -0.03602 0.09508
F34 0.01799 0.00305 -0.00242
F35 -0.08126 -0.00195 0.00992
F36 -0.04153 0.00070 -0.00003
K1 0.03204 -0.00451 -0.00769
K2 -0.03921 0.01546 0.00775
Ca1 0.02804 0.00063 -0.03234
Ca2 0.03709 0.01127 -0.00089
Ca3 -0.04300 -0.00167 0.00128
Ca4 0.01120 0.00129 0.00025
Ca5 -0.00889 -0.00262 0.00243
Ca6 -0.01881 -0.00206 0.00036
Ca7 0.02178 -0.00150 0.02258
Ca8 -0.04112 -0.00221 -0.00073
Ca9 0.04959 0.00785 -0.00925
Ca10 0.01104 0.00079 -0.00356
Ca11 -0.01377 -0.00069 0.00224
Ca12 -0.02282 -0.00342 0.00016
Rb1 0.01099 -0.00735 -0.00158
Rb2 -0.00381 0.00090 -0.00314
Rb3 0.03761 0.00145 0.00387
Rb4 0.01669 -0.00314 0.00169
Rb5 -0.00158 0.00122 0.00768
Rb6 -0.03759 0.02860 0.00092
Au1 0.00286 0.00424 0.00470
Au2 -0.00054 0.00697 0.00976
Au3 -0.00243 0.00187 -0.00431
Au4 0.00006 0.00057 -0.00676

strain xz -2%
b1 8×3×2 0.90070576 240.08516864 240.98587440
b2 8×3×2 0.72572299 235.28627250 236.01199549
b3 8×3×2 -0.76714815 254.29304026 253.52589211
stress -0.0259 -0.0031 0.0010 -0.0808 -0.7106 0.0002
F1 -0.00143 -0.00753 -0.00289
F2 -0.04563 0.01411 0.03843
F3 -0.04392 -0.00211 -0.00181
F4 0.04381 -0.00112 0.00014
F5 0.07225 -0.00454 0.00334
F6 -0.04464 0.01269 0.00592
F7 -0.09837 -0.00485 -0.00727
F8 0.00548 -0.02658 0.06324
F9 -0.04330 0.01863 -0.00790
F10 -0.06543 0.01763 0.00029
F11 -0.01602 -0.00220 -0.00361
F12 0.06836 -0.00643 -0.01461
F13 -0.01218 -0.00103 0.00071
F14 0.00399 -0.04972 0.09398
F15 0.01039 0.02265 0.05868
F16 0.00107 0.00582 0.00115
F17 0.08338 0.00104 0.00748
F18 0.06819 0.00421 0.01257
F19 -0.03769 0.02325 -0.06500
F20 -0.00288 -0.00565 0.00468
F21 -0.05309 0.01857 -0.00996
F22 0.06706 0.00088 -0.00548
F23 0.01647 -0.01403 -0.03691
F24 -0.04200 -0.00109 -0.00095
F25 -0.09682 -0.00037 -0.00557
F26 0.07963 -0.00043 0.00373
F27 -0.00841 -0.00243 -0.00128
F28 -0.06079 0.02389 -0.00385
F29 0.00062 0.00502 -0.00120
F30 0.07180 -0.00848 0.01578
F31 -0.04326 0.02472 0.01152
F32 0.02166 -0.03832 -0.05801
F33 0.01763 0.03354 -0.09282
F34 -0.01802 -0.00247 0.00210
F35 0.08090 0.00256 0.00183
F36 0.04139 -0.00206 0.00005
K1 -0.03201 0.00202 0.00360
K2 0.03969 -0.01896 -0.00336
Ca1 -0.02752 0.00128 0.02098
Ca2 -0.03793 -0.00356 -0.00148
Ca3 0.04385 0.00243 0.00197
Ca4 -0.01086 -0.00099 -0.00172
Ca5 0.00934 0.00004 -0.00053
Ca6 0.01932 0.00071 0.00314
Ca7 -0.02410 0.00352 -0.03021
Ca8 0.04106 0.00334 0.00237
Ca9 -0.04774 -0.01833 0.00754
Ca10 -0.01156 -0.00099 0.00081
Ca11 0.01481 0.00231 0.00204
Ca12 0.02316 0.00073 -0.00142
Rb1 -0.01124 0.00352 0.00163
Rb2 0.00408 0.00393 0.00513
Rb3 -0.03733 0.00574 -0.00758
Rb4 -0.01601 0.00665 -0.00149
Rb5 0.00147 -0.00169 -0.00350
Rb6 0.03988 -0.02358 0.00347
Au1 -0.00279 -0.00481 -0.00536
Au2 0.00062 -0.00730 -0.01341
Au3 0.00256 -0.00203 0.00217
Au4 -0.00082 -0.00185 0.00870

strain xy +2%
b1 8×3×2 0.90079862 240.08516864 240.98596726
b2 8×3×2 0.72526637 235.28627250 236.01153887
b3 8×3×2 -0.76763124 254.29304026 253.52540902
stress -0.0508 -0.0151 0.0706 -0.0078 0.0012 0.7089
F1 0.01327 0.00234 0.00624
F2 -0.01050 -0.01699 -0.01287
F3 -0.05277 0.00451 0.00004
F4 0.07258 -0.00394 0.00257
F5 0.04659 -0.00525 0.00495
F6 0.09175 -0.00977 -0.01274
F7 -0.01260 0.00560 0.00011
F8 0.06014 -0.02340 0.02731
F9 -0.01996 -0.00858 -0.01520
F10 0.02174 0.00166 -0.01693
F11 0.12112 -0.01172 0.00006
F12 0.01289 -0.00604 0.01175
F13 -0.07318 0.00330 -0.00369
F14 -0.00614 -0.03505 0.05421
F15 0.03631 -0.00523 -0.01701
F16 -0.02663 0.01855 -0.00216
F17 0.00166 -0.00261 -0.00290
F18 -0.13152 0.01733 0.00166
F19 0.02022 0.03595 -0.02151
F20 -0.00091 -0.00681 0.00689
F21 -0.10542 0.01541 -0.01847
F22 0.13047 -0.01802 0.00211
F23 -0.06494 0.01679 0.01502
F24 0.05480 -0.00346 -0.00006
F25 0.00659 -0.00266 0.00068
F26 -0.04563 0.00324 0.00647
F27 0.07843 -0.00436 -0.00315
F28 -0.03867 0.00164 -0.02276
F29 0.02686 -0.02078 -0.00291
F30 -0.00659 0.00414 0.01055
F31 0.02022 0.00999 -0.02119
F32 -0.00682 0.02946 0.03920
F33 -0.01858 0.00696 -0.03404
F34 -0.12171 0.01101 0.00134
F35 -0.00347 0.00508 -0.00382
F36 -0.07158 0.00385 0.00246
K1 0.00723 0.01110 -0.00546
K2 -0.00029 -0.01171 0.01945
Ca1 -0.03265 0.01884 -0.00609
Ca2 -0.02494 -0.01539 0.00292
Ca3 -0.02359 0.00470 0.00450
Ca4 0.03343 -0.00352 -0.00157
Ca5 0.01458 0.00991 0.00195
Ca6 -0.04395 -0.00283 0.00229
Ca7 0.02596 -0.01340 -0.00480
Ca8 0.01768 -0.00271 0.00338
Ca9 0.02413 0.01765 0.00683
Ca10 -0.03099 0.00154 -0.00270
Ca11 -0.01424 -0.02301 0.00603
Ca12 0.05833 0.00016 -0.00051
Rb1 -0.05067 0.01481 -0.00745
Rb2 -0.01000 0.00265 -0.00267
Rb3 -0.01178 -0.00787 -0.00503
Rb4 0.05483 -0.01291 -0.00639
Rb5 0.00471 -0.00271 0.00170
Rb6 0.00206 0.00563 0.03047
Au1 -0.00029 -0.00115 -0.00919
Au2 0.00374 -0.00115 -0.00070
Au3 -0.00266 0.00090 0.00047
Au4 0.00144 -0.00190 -0.00961

strain xy -2%
b1 8×3×2 0.90123331 240.08516864 240.98640195
b2 8×3×2 0.72506175 235.28627250 236.01133425
b3 8×3×2 -0.76674884 254.29304026 253.52629143
stress -0.0223 -0.0504 -0.0967 0.0055 0.0012 -0.7095
F1 -0.01300 -0.00309 -0.00593
F2 0.01029 0.01676 0.01182
F3 0.05241 0.00401 0.00036
F4 -0.07234 -0.00526 0.00006
F5 -0.04582 0.00338 -0.00369
F6 -0.09290 0.00079 0.01131
F7 0.01281 -0.00675 -0.00161
F8 -0.06151 0.01489 -0.02729
F9 0.01941 0.00764 0.01322
F10 -0.02196 -0.00339 0.01509
F11 -0.12058 -0.00130 -0.00292
F12 -0.01093 0.00510 -0.01042
F13 0.07232 0.00607 -0.00060
F14 0.00703 0.03054 -0.05496
F15 -0.03452 -0.00046 0.02231
F16 0.02536 -0.00957 0.00192
F17 -0.00258 0.00256 0.00097
F18 0.13173 -0.00251 -0.00082
F19 -0.02258 -0.03548 0.02122
F20 0.00118 0.00674 -0.00747
F21 0.10537 -0.00543 0.01680
F22 -0.13018 0.00286 -0.00120
F23 0.06600 -0.00836 -0.01527
F24 -0.05559 -0.00562 0.00195
F25 -0.00607 0.00256 -0.00029
F26 0.04431 -0.00180 -0.00375
F27 -0.07873 -0.00807 -0.00198
F28 0.03775 0.00112 0.02060
F29 -0.02448 0.01416 0.00311
F30 0.00623 -0.00379 -0.00902
F31 -0.02052 -0.00875 0.01566
F32 0.00654 -0.02558 -0.04064
F33 0.01774 -0.00071 0.03439
F34 0.12147 0.00213 -0.00232
F35 0.00342 -0.00468 0.00244
F36 0.07094 0.00473 -0.00125
K1 -0.00811 -0.00629 0.00360
K2 0.00213 0.01787 -0.01860
Ca1 0.02996 -0.01076 0.00637
Ca2 0.02642 0.00736 -0.00204
Ca3 0.02434 -0.00149 0.00346
Ca4 -0.03290 0.00191 -0.00106
Ca5 -0.01431 -0.01028 -0.00049
Ca6 0.04534 0.00249 0.00331
Ca7 -0.02556 0.00830 0.00827
Ca8 -0.01770 0.00259 0.00299
Ca9 -0.02572 -0.01267 -0.00530
Ca10 0.03047 0.00004 -0.00129
Ca11 0.01593 0.02167 -0.00266
Ca12 -0.05919 -0.00409 0.00181
Rb1 0.05038 -0.00501 0.00596
Rb2 0.00980 -0.00353 -0.00172
Rb3 0.01258 0.00639 0.00342
Rb4 -0.05413 0.00253 0.00613
Rb5 -0.00417 0.00665 -0.00355
Rb6 -0.00058 -0.01022 -0.02758
Au1 0.00006 0.00038 0.00761
Au2 -0.00394 0.00052 -0.00097
Au3 0.00298 -0.00057 -0.00040
Au4 -0.00202 0.00075 0.01094
```

A change of one cycle is a polarisation of one electron's charge times that vector over the volume. For the strain zz the phases change by -0.00061, 0.00056, 0.00054 over 2%. Multiplying by the unstrained vectors, dividing by 964.40 Å³ and by the strain, and taking 1 e/Å² as 16.022 C/m² gives -0.002, 0.006, 0.010 C/m² along x, y and z. Here and below a 3×6 matrix has the polarisation along x, y and z as rows and the strains xx, yy, zz, yz, xz and xy as columns. With the atoms held, and averaged over the symmetry, the piezoelectric tensor e in C/m² is:

```
 0.000   0.001  -0.002  -0.006   0.001  -0.001
-0.001  -0.003   0.006   0.007  -0.006   0.001
 0.004   0.006   0.010   0.006  -0.001  -0.008
```

Real atoms don't stay put. The strain's forces on them, Λ, shift them by Φ⁻¹Λ, where Φ is the force constants, and the Born charges turn those shifts into a polarisation. The shifts, in Å for a strain of 1, are the following for one atom of each site, along x, y and z:

| Site | xx | yy | zz | yz | xz | xy |
| --- | --- | --- | --- | --- | --- | --- |
| F1 | 0.12 0.28 0.59 | -0.65 -0.57 1.17 | -0.64 0.32 -0.64 | -0.43 -0.41 0.10 | 1.61 0.14 -0.14 | -0.23 -0.16 0.41 |
| F2 | 2.35 -0.16 0.02 | -1.79 2.62 -0.36 | -1.17 -0.61 -0.80 | 0.88 -0.19 -0.46 | 1.32 0.11 -0.35 | 3.47 -0.34 0.03 |
| F3 | -0.72 -0.23 0.36 | -0.55 -2.61 0.53 | -1.00 -0.23 0.46 | -0.39 0.22 -1.60 | 0.95 0.24 0.25 | -0.98 0.18 0.15 |
| F4 | -0.71 0.46 -0.55 | -0.20 -1.75 -0.65 | -0.82 -1.09 -0.57 | -0.20 -0.68 0.67 | -1.06 0.50 -0.18 | 0.02 0.04 0.32 |
| F5 | -1.05 0.31 -0.07 | -0.64 -2.63 0.56 | -1.09 -0.67 -0.54 | -0.26 -0.72 0.48 | -1.26 0.33 -0.36 | 0.25 0.06 0.30 |
| F6 | -0.71 1.02 0.75 | -0.48 -0.52 -1.06 | -0.99 -0.24 -0.23 | -0.44 -0.07 1.19 | 0.97 0.20 -0.27 | 0.80 0.23 0.24 |
| F7 | -0.50 -0.36 0.68 | 0.41 -2.01 -0.28 | 0.12 -0.35 -0.63 | 0.23 0.45 -0.42 | 0.79 0.67 0.21 | -1.00 0.28 0.22 |
| F8 | -1.68 -0.08 0.29 | -0.94 -2.24 -1.38 | -1.56 -1.57 -1.06 | 0.66 -1.09 -2.66 | -1.60 -0.25 1.27 | 1.75 -0.07 -0.18 |
| F9 | -1.16 -0.03 0.16 | -0.75 -2.53 0.54 | -1.38 -0.91 0.10 | -0.50 0.24 0.32 | 0.93 0.11 -0.20 | -0.80 0.30 0.01 |
| F10 | -1.47 0.90 1.09 | -0.71 1.53 -2.38 | -1.17 -0.69 1.92 | -0.57 0.60 0.16 | 1.78 -0.45 0.04 | -1.45 1.66 -1.42 |
| F11 | -0.87 0.85 -0.05 | -0.54 -3.02 0.21 | -1.02 -1.40 -0.65 | -0.33 -0.37 -1.40 | -0.13 0.47 0.22 | -0.41 -0.07 0.18 |
| F12 | -1.04 0.65 0.22 | -0.78 -2.65 0.19 | -1.25 -0.58 0.36 | -0.36 -0.58 0.15 | -0.10 0.18 -0.58 | -0.94 0.04 0.11 |
| F13 | -1.04 -0.38 0.52 | -0.61 -4.60 -3.20 | -1.09 -0.71 1.08 | -0.31 -0.21 -0.94 | 0.10 0.53 0.59 | -1.74 -0.34 -1.21 |
| F14 | -1.31 0.44 -0.95 | -0.77 -0.93 1.87 | -1.70 -3.26 2.01 | 0.77 -0.35 0.24 | -1.37 1.40 -2.65 | 0.04 -0.71 0.34 |
| F15 | 4.98 -1.12 -1.88 | -1.22 1.02 -1.07 | 0.49 -1.84 -1.44 | 1.54 0.53 -0.77 | -0.55 0.69 0.07 | 7.22 -1.15 -1.39 |
| F16 | -0.30 0.03 0.11 | -0.17 -2.58 -0.34 | -0.89 -0.59 -0.41 | -0.29 -0.30 0.41 | -0.06 0.37 -0.05 | -0.43 0.13 0.28 |
| F17 | 0.29 -0.01 -0.36 | -0.82 0.48 0.11 | -0.81 0.02 -0.22 | -0.32 -1.54 -0.34 | 0.25 0.23 0.19 | 0.72 -0.22 0.13 |
| F18 | -0.66 -0.99 -0.97 | -0.28 -3.14 -0.04 | -0.96 -1.23 -1.81 | -0.34 -0.71 -1.19 | -1.21 0.42 0.29 | -1.86 0.07 0.15 |
| F19 | -2.60 0.44 0.44 | 8.84 -2.56 -0.80 | 9.91 1.00 -1.21 | 6.20 -0.09 0.06 | -7.82 0.43 1.45 | 1.23 0.62 -0.03 |
| F20 | -0.33 0.10 0.63 | 0.22 0.10 0.61 | -0.05 -0.67 -0.75 | 0.08 -0.58 0.00 | 0.80 0.80 -0.04 | -0.22 -0.01 0.23 |
| F21 | 1.27 -1.11 1.24 | -1.58 0.16 -3.59 | -1.10 0.59 -1.69 | -1.63 0.91 -3.00 | 3.06 -1.45 2.47 | -1.63 -0.23 -0.69 |
| F22 | 0.67 0.97 -1.09 | -0.97 3.54 0.05 | -0.55 1.57 -1.79 | -1.04 -0.26 0.22 | 0.14 -0.72 0.76 | 1.03 0.13 0.19 |
| F23 | 1.38 -0.06 -0.04 | 0.16 3.08 -0.16 | 0.60 2.47 0.73 | -0.88 -0.68 1.40 | 0.43 -1.03 0.42 | -2.57 0.48 0.18 |
| F24 | 0.91 0.20 0.35 | -0.82 2.63 0.60 | -0.51 0.78 0.48 | -1.11 1.18 0.58 | 2.18 -1.53 0.81 | 0.16 -0.07 0.17 |
| F25 | 0.46 0.28 0.74 | -0.86 2.68 -0.29 | -0.73 0.75 -0.47 | -0.45 0.34 -0.24 | 1.96 -0.04 0.36 | 0.68 0.07 0.14 |
| F26 | 1.12 -0.28 -0.32 | -0.75 2.95 1.52 | -0.66 1.01 0.44 | -1.27 -0.13 0.14 | 0.41 -0.83 -0.83 | -0.99 0.16 0.53 |
| F27 | 1.01 0.48 -0.18 | -0.51 4.31 -2.19 | -0.30 0.66 2.22 | -1.11 0.35 1.09 | 1.33 -0.74 -0.13 | 0.62 0.32 -0.77 |
| F28 | 1.19 -1.42 0.36 | -0.19 0.20 -1.70 | -0.17 2.78 2.83 | -1.18 2.42 1.39 | 2.58 -2.87 -0.97 | -0.29 -0.75 -1.09 |
| F29 | 0.43 -0.08 0.23 | -1.51 2.87 -0.92 | -0.96 0.89 -0.72 | -1.32 0.49 -1.16 | 1.77 -1.00 0.74 | -0.33 0.06 -0.02 |
| F30 | 1.12 -0.74 -0.26 | -0.55 3.36 0.35 | -0.46 1.68 0.56 | -1.52 0.44 1.02 | 1.56 -1.64 -0.25 | -0.17 0.35 0.04 |
| F31 | 1.93 -0.22 -0.28 | -1.46 3.08 2.29 | -1.35 1.77 2.13 | -2.52 1.39 0.95 | 4.09 -1.58 -1.99 | 0.24 0.16 0.49 |
| F32 | 1.02 -0.63 -1.26 | 0.07 0.81 -0.37 | 0.39 1.96 -0.07 | -0.59 -0.75 1.73 | 0.34 0.07 0.60 | -1.07 0.20 -0.48 |
| F33 | -4.31 1.39 -1.51 | 7.57 -3.70 2.04 | 7.73 -0.84 2.41 | 5.53 0.28 3.09 | -9.13 3.61 -2.92 | -0.92 -0.75 -0.17 |
| F34 | 0.91 -0.88 -0.05 | -0.70 3.09 0.24 | -0.43 1.38 -0.62 | -1.08 0.37 0.36 | 1.16 -0.80 0.78 | -0.58 0.17 0.17 |
| F35 | -0.19 -0.01 -0.33 | 0.42 -0.69 -0.17 | 0.29 1.02 -0.73 | 0.07 -0.45 -0.49 | -0.51 -1.07 0.67 | -0.89 0.24 0.03 |
| F36 | 0.74 -0.44 -0.43 | -1.00 2.11 -0.93 | -0.63 1.28 -1.02 | -1.02 -0.29 -1.03 | 0.46 -0.57 0.42 | -0.74 0.16 0.02 |
| K1 | -0.79 0.49 0.37 | 0.12 -1.31 0.68 | -0.46 -1.37 -0.81 | 0.11 -0.93 0.37 | 0.69 1.21 -0.53 | 0.12 -0.12 0.33 |
| K2 | 3.16 -0.92 -0.28 | -1.50 -0.36 -0.03 | -0.51 -0.87 0.48 | 1.07 0.80 0.34 | -0.41 1.01 0.01 | 4.37 -0.76 0.18 |
| Ca1 | -1.49 -0.15 1.07 | -0.76 -1.34 -0.35 | -1.29 -1.33 1.55 | -0.52 0.21 0.12 | 1.14 0.20 -0.49 | -1.62 0.36 -0.40 |
| Ca2 | -0.99 0.00 0.65 | -0.65 -2.30 0.61 | -1.16 -1.08 -0.09 | -0.27 -0.26 -0.05 | -0.10 0.25 -0.24 | -0.38 0.10 0.42 |
| Ca3 | -0.94 -0.27 -0.31 | -0.58 -3.63 0.19 | -1.07 -1.28 -0.08 | -0.31 -0.29 -1.72 | -0.29 0.45 0.49 | -1.20 -0.15 0.08 |
| Ca4 | -0.66 0.10 -0.01 | -0.24 -2.50 -0.37 | -0.87 -1.17 -0.66 | -0.26 -0.68 -0.47 | -0.96 0.47 0.12 | -0.80 0.10 0.27 |
| Ca5 | 0.42 0.17 0.31 | -0.82 1.25 0.15 | -0.73 0.04 -0.39 | -0.38 -0.24 -0.02 | 1.11 0.09 0.19 | 0.77 -0.18 0.24 |
| Ca6 | -0.75 -0.07 0.11 | -0.49 -1.91 -0.03 | -0.99 -0.50 -0.20 | -0.43 0.11 -0.33 | 0.69 0.37 0.20 | -0.23 0.04 0.10 |
| Ca7 | 1.29 -0.11 0.58 | -0.30 1.71 -0.53 | -0.18 1.57 1.32 | -1.34 1.01 0.75 | 2.19 -0.92 0.26 | 0.08 -0.11 -0.48 |
| Ca8 | 0.95 0.23 -0.53 | -0.62 3.55 0.63 | -0.38 1.16 0.48 | -1.10 0.20 0.70 | 1.00 -0.59 0.64 | 0.12 0.20 0.16 |
| Ca9 | 1.05 -0.15 0.57 | -0.66 3.38 1.49 | -0.57 2.01 0.81 | -1.26 0.90 0.36 | 1.61 -1.66 -0.46 | -0.33 0.38 0.65 |
| Ca10 | 0.67 -0.14 0.00 | -0.97 2.87 -0.52 | -0.60 1.40 -0.77 | -1.02 -0.25 -0.38 | 0.48 -0.65 0.55 | 0.04 0.12 0.14 |
| Ca11 | -0.43 0.15 0.25 | 0.38 -1.75 0.03 | 0.14 -0.46 -0.82 | 0.18 -0.52 -0.60 | 0.10 0.84 0.54 | -1.04 0.04 0.18 |
| Ca12 | 1.13 0.07 0.14 | -1.33 1.75 -0.14 | -0.91 0.54 -0.07 | -1.43 0.92 -0.52 | 2.41 -1.02 0.44 | -0.59 -0.06 0.03 |
| Rb1 | -1.47 -0.37 0.17 | -0.69 -1.89 0.87 | -1.48 -0.95 0.08 | 0.54 -1.02 0.86 | -1.15 0.04 -1.03 | -0.15 0.00 -0.15 |
| Rb2 | -0.50 0.37 0.57 | -0.68 -1.52 2.43 | -0.87 -0.41 -0.54 | -0.41 1.93 -1.31 | 1.34 -0.08 -0.14 | -0.94 0.42 0.30 |
| Rb3 | 0.56 -0.51 0.19 | -0.56 1.13 1.24 | -0.32 0.64 -0.62 | -0.65 -0.90 -0.34 | 2.06 -0.03 -0.20 | -0.71 -0.04 0.45 |
| Rb4 | 1.23 0.36 -0.13 | -0.06 2.85 0.03 | 0.42 1.56 -0.13 | -0.87 -0.56 0.67 | 0.87 -1.04 -0.03 | -0.64 0.33 -0.32 |
| Rb5 | 0.28 -0.33 0.63 | 0.10 2.00 1.97 | -0.07 0.75 -0.46 | -0.37 1.86 1.04 | 1.38 -0.86 0.02 | -0.08 -0.20 0.10 |
| Rb6 | -3.87 1.58 0.18 | 9.45 -3.40 0.28 | 10.30 -3.49 1.49 | 7.16 -0.75 -0.79 | -11.14 5.02 0.14 | 0.64 -0.91 0.88 |
| Au1 | 2.91 -0.90 -1.48 | -0.61 0.82 -0.66 | 0.46 -0.02 -0.57 | 0.44 0.11 0.30 | -0.02 0.44 0.30 | 3.00 -0.44 -0.95 |
| Au2 | -2.17 -0.31 0.07 | 3.99 -2.78 -1.08 | 4.38 -0.78 -1.49 | 3.56 -1.24 -1.73 | -4.85 -0.13 1.18 | 1.52 0.48 0.03 |
| Au3 | 1.90 0.21 -0.18 | -0.77 3.07 -0.22 | -0.27 1.55 -0.53 | 0.01 -0.76 0.73 | 0.81 -0.61 0.18 | 0.48 0.05 0.12 |
| Au4 | -2.73 0.90 -1.18 | 3.35 -1.60 2.31 | 2.91 -1.96 2.33 | 3.08 0.58 1.99 | -5.14 2.33 -2.86 | -0.41 -0.89 0.01 |

They add this to e, in C/m²:

```
-0.045   0.065   0.062   0.061  -0.063  -0.021
 0.017  -0.054  -0.138   0.034   0.144  -0.027
 0.107   0.343   0.062  -0.032  -0.001   0.091
```

So the whole tensor is:

```
-0.044   0.065   0.060   0.055  -0.062  -0.022
 0.016  -0.058  -0.132   0.042   0.138  -0.026
 0.111   0.349   0.072  -0.026  -0.002   0.083
```

Its largest entry has a size of 0.35 ± 0.02 C/m². Worked out again, it changes by 0.009 with every frequency raised by 1.21%, as the tests moved the first frozen mode, with its noise added in quadrature; by 0.016 with the Born charges raised by the program's estimate of their error. In quadrature those give 0.019.

The same shifts lower the elastic constants by ΛᵀΦ⁻¹Λ/V, from a mean of 121.5 GPa for C₁₁, C₂₂ and C₃₃ with the atoms held to 84.3. At zero field, in GPa, they are:

```
92.5  36.5  38.1   0.7  -0.5  -1.1
36.5  75.2  35.2  -1.3   1.8  -0.2
38.1  35.2  85.3  -1.2   2.0   1.0
 0.7  -1.3  -1.2  14.2   3.0  -0.6
-0.5   1.8   2.0   3.0  18.5   1.0
-1.1  -0.2   1.0  -0.6   1.0  20.4
```

The response to a stress is d = e C⁻¹, in pC/N:

```
-1.48   1.31   1.01   5.03  -4.41  -0.80
 1.26  -0.61  -2.01   0.97   7.71  -1.48
-0.36   5.41  -1.28  -1.16  -0.55   4.14
```

Over all directions, the largest longitudinal coefficient, the charge on two faces for a force across them, is 5.0 ± 0.4 pC/N, along (-0.35, -0.74, 0.57). Worked out again, it changes by 0.23 with every frequency raised by 1.21%, as the tests moved the first frozen mode, with its noise added in quadrature; by 0.24 with the Born charges raised by the program's estimate of their error. In quadrature those give 0.34. The strained cells' mesh, cutoff and step weren't tested, and aren't in these error bars. In Kelvin's form, which doubles the shear constants, the lowest eigenvalue of the elastic constants is 24.6 GPa.

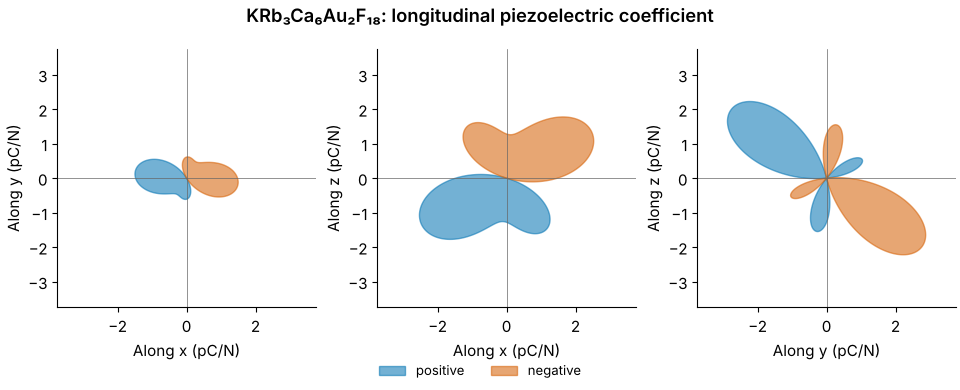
The longitudinal piezoelectric coefficient of ordering F1-10 (P1) in the three Cartesian planes. The distance from the centre is its size along that direction, and the colour its sign. A plane that looks empty has almost none.

#### Polarisation

The point group 1 is polar. A polarisation has a meaning only against a non-polar reference, and the nearest centrosymmetric arrangement that was found in this cell needs an atom to move by 2.89 Å, so none is given.

#### Second harmonics

Third-order perturbation theory in r²SCAN gives the electrons' static second-order susceptibility, half of which is the second-harmonic tensor. In pm/V, with the harmonic's polarisation as rows and the pump's pairs xx, yy, zz, yz, xz and xy as columns, it returned the susceptibility:

```
 0.0069  -0.0107   0.0417   0.1504  -0.1904   0.0548
 0.0548   0.1148  -0.0697  -0.4489   0.1504  -0.0107
-0.1904  -0.4489  -0.1397  -0.0697   0.0417   0.1504
```

Halved and averaged over the symmetry, that is:

```
 0.003  -0.005   0.021   0.075  -0.095   0.027
 0.027   0.057  -0.035  -0.224   0.075  -0.005
-0.095  -0.224  -0.070  -0.035   0.021   0.075
```

The largest static second-harmonic coefficient is d₂₄ = -0.22 ± 0.07 pm/V, and the root mean square for a powder is 0.192. That error bar is the program's own estimate, and leaves out the cutoff and the relaxation's tolerance, which can matter more. These are the limits at long wavelength. The indices' dispersion, which decides whether the phases can be matched, isn't included.

These values belong to single orderings and aren't averaged. A disordered crystal that holds each ordering and its inverse equally has no net piezoelectricity, polarisation or second harmonic.

The error bars are numerical, and rounded up. They leave out the functional's own error, which is usually the larger, and all effects of temperature.

These are this log's own runs. The modes and the unstrained crystal's tensors are from those of the earlier logs, whose wall times name their builds.

```
Our DFT code, r²SCAN+rVV10, the stress and forces of a strained cell: 60 atoms (P2_1 at rest), 8×3×2 k-points, 500 eV, 42 s (median of 12 runs) on one NVIDIA H100 GPU
Our DFT code, r²SCAN+rVV10, the stress and forces of a strained cell: 60 atoms (P1 at rest), 8×3×2 k-points, 500 eV, 34 s (median of 12 runs) on one NVIDIA GB200 GPU
```

### Limits

All values are at 0 K, for a single domain.
